# Simulated properties of AlCrGaAgBr8O, polymorph F1 (part 3 of 5)

The nominal charges in AlCrGaAgBr8O are Al +3, Cr +3, Ga +3, Ag +1, Br -1 and O -2. A structure search gave the polymorphs and their orderings their names. “The learned potential” is the interatomic potential of that search. PET-MAD and PET-OMat are open learned potentials, and are named wherever they're used. Our DFT code, like VASP, is a plane-wave DFT code. These logs supplement a report on the compound, whose other calculations supply the inputs that aren't derived here.

F1-7, an ordering of polymorph F1, as relaxed in r²SCAN+rVV10 with no U, in fractional coordinates:
P1; a 9.284, b 13.245, c 13.277, α 70.3, β 88.1, γ 84.3
Al 0.346 0.540 0.821
Al 0.655 0.461 0.179
Al 0.454 0.251 0.251
Al 0.546 0.750 0.749
Cr 0.896 0.177 0.591
Cr 0.104 0.823 0.409
Cr 0.395 0.678 0.592
Cr 0.605 0.323 0.408
Ga 0.949 0.748 0.250
Ga 0.052 0.253 0.750
Ga 0.842 0.034 0.826
Ga 0.158 0.967 0.174
Ag 0.276 0.516 0.234
Ag 0.724 0.485 0.766
Ag 0.778 0.016 0.235
Ag 0.222 0.984 0.765
Br 0.728 0.496 0.334
Br 0.014 0.896 0.915
Br 0.158 0.577 0.917
Br 0.156 0.783 0.603
Br 0.986 0.104 0.085
Br 0.272 0.504 0.666
Br 0.844 0.217 0.398
Br 0.843 0.423 0.083
Br 0.961 0.358 0.850
Br 0.022 0.348 0.561
Br 0.375 0.424 0.429
Br 0.040 0.642 0.149
Br 0.776 0.679 0.803
Br 0.626 0.577 0.571
Br 0.978 0.652 0.439
Br 0.224 0.321 0.197
Br 0.227 0.998 0.336
Br 0.511 0.399 0.912
Br 0.652 0.079 0.919
Br 0.655 0.282 0.601
Br 0.490 0.601 0.088
Br 0.773 0.003 0.665
Br 0.345 0.719 0.399
Br 0.348 0.921 0.081
Br 0.460 0.856 0.847
Br 0.523 0.847 0.564
Br 0.873 0.922 0.430
Br 0.539 0.144 0.153
Br 0.283 0.178 0.803
Br 0.127 0.077 0.570
Br 0.477 0.153 0.437
Br 0.717 0.823 0.197
O 0.069 0.847 0.259
O 0.932 0.153 0.741
O 0.568 0.347 0.255
O 0.433 0.653 0.745
Al has 4 Br/O at 1.75–2.39 Å; Cr has 6 Br/O at 1.95–2.56 Å; Ga has 4 Br/O at 1.84–2.43 Å; Ag has 4 Br at 2.61–2.89 Å.
By those neighbours, the Al polyhedra share corners with one another and form isolated groups; the Cr polyhedra share edges with one another and form isolated groups; the Ga polyhedra share corners with one another and form isolated groups; no two Ag share an anion. All the bonds between cations and anions together form chains.

F1-3, an ordering of polymorph F1, as relaxed in r²SCAN+rVV10 with no U, in fractional coordinates:
P1; a 9.293, b 13.234, c 13.268, α 70.3, β 88.2, γ 84.3
Al 0.046 0.250 0.749
Al 0.845 0.040 0.822
Al 0.454 0.248 0.252
Al 0.546 0.749 0.750
Cr 0.895 0.177 0.592
Cr 0.104 0.822 0.409
Cr 0.396 0.677 0.592
Cr 0.604 0.323 0.409
Ga 0.343 0.533 0.826
Ga 0.657 0.464 0.174
Ga 0.948 0.748 0.250
Ga 0.157 0.967 0.175
Ag 0.274 0.513 0.234
Ag 0.725 0.486 0.766
Ag 0.778 0.016 0.236
Ag 0.222 0.982 0.767
Br 0.727 0.496 0.335
Br 0.009 0.900 0.914
Br 0.153 0.578 0.919
Br 0.156 0.781 0.603
Br 0.985 0.105 0.086
Br 0.275 0.502 0.664
Br 0.844 0.217 0.399
Br 0.847 0.418 0.082
Br 0.963 0.358 0.846
Br 0.023 0.347 0.563
Br 0.374 0.424 0.429
Br 0.039 0.642 0.149
Br 0.776 0.679 0.805
Br 0.627 0.577 0.570
Br 0.978 0.651 0.439
Br 0.223 0.319 0.197
Br 0.226 0.997 0.337
Br 0.515 0.395 0.915
Br 0.656 0.079 0.917
Br 0.656 0.283 0.602
Br 0.485 0.602 0.085
Br 0.772 0.004 0.667
Br 0.345 0.718 0.399
Br 0.346 0.922 0.081
Br 0.461 0.856 0.848
Br 0.523 0.847 0.564
Br 0.873 0.921 0.431
Br 0.538 0.141 0.154
Br 0.276 0.178 0.803
Br 0.125 0.076 0.572
Br 0.476 0.152 0.439
Br 0.716 0.822 0.197
O 0.067 0.847 0.259
O 0.932 0.154 0.746
O 0.566 0.344 0.258
O 0.434 0.653 0.744
Al has 4 Br/O at 1.74–2.39 Å; Cr has 6 Br/O at 1.95–2.56 Å; Ga has 4 Br/O at 1.84–2.43 Å; Ag has 4 Br at 2.61–2.89 Å.
By those neighbours, the Al polyhedra share corners with one another and form isolated groups; the Cr polyhedra share edges with one another and form isolated groups; the Ga polyhedra share corners with one another and form isolated groups; no two Ag share an anion. All the bonds between cations and anions together form chains.

F1-20, an ordering of polymorph F1, as relaxed in r²SCAN+rVV10 with no U, in fractional coordinates:
P1; a 9.273, b 13.252, c 13.277, α 70.3, β 88.1, γ 84.3
Al 0.346 0.538 0.821
Al 0.655 0.460 0.179
Al 0.844 0.040 0.822
Al 0.454 0.250 0.251
Cr 0.895 0.177 0.592
Cr 0.104 0.823 0.409
Cr 0.396 0.678 0.592
Cr 0.605 0.322 0.409
Ga 0.949 0.748 0.249
Ga 0.052 0.253 0.750
Ga 0.158 0.967 0.175
Ga 0.552 0.752 0.751
Ag 0.275 0.516 0.234
Ag 0.722 0.483 0.765
Ag 0.777 0.015 0.235
Ag 0.221 0.982 0.766
Br 0.729 0.495 0.333
Br 0.009 0.900 0.914
Br 0.157 0.575 0.918
Br 0.155 0.782 0.603
Br 0.986 0.106 0.086
Br 0.273 0.503 0.666
Br 0.844 0.216 0.399
Br 0.844 0.421 0.083
Br 0.960 0.358 0.850
Br 0.023 0.347 0.561
Br 0.375 0.424 0.429
Br 0.040 0.643 0.148
Br 0.783 0.677 0.804
Br 0.627 0.578 0.570
Br 0.979 0.652 0.438
Br 0.223 0.321 0.198
Br 0.226 0.997 0.337
Br 0.510 0.398 0.912
Br 0.656 0.079 0.918
Br 0.655 0.283 0.601
Br 0.491 0.600 0.088
Br 0.771 0.004 0.667
Br 0.345 0.719 0.398
Br 0.348 0.923 0.081
Br 0.459 0.856 0.852
Br 0.522 0.848 0.563
Br 0.872 0.922 0.431
Br 0.539 0.143 0.153
Br 0.283 0.176 0.803
Br 0.125 0.076 0.571
Br 0.476 0.154 0.437
Br 0.716 0.822 0.197
O 0.068 0.848 0.258
O 0.930 0.152 0.744
O 0.568 0.346 0.255
O 0.431 0.651 0.744
Al has 4 Br/O at 1.75–2.39 Å; Cr has 6 Br/O at 1.95–2.56 Å; Ga has 4 Br/O at 1.84–2.43 Å; Ag has 4 Br at 2.61–2.90 Å.
By those neighbours, the Al polyhedra share corners with one another and form isolated groups; the Cr polyhedra share edges with one another and form isolated groups; the Ga polyhedra share corners with one another and form isolated groups; no two Ag share an anion. All the bonds between cations and anions together form chains.

F1-1, one ordering of polymorph F1, as relaxed in r²SCAN+rVV10 with no U, in fractional coordinates:
P-1; a 7.700, b 8.461, c 13.257, α 73.6, β 74.2, γ 70.2
Al 2i 0.205 0.298 0.748
Cr 2i 0.718 0.926 0.409
Ga 2i 0.808 0.121 0.174
Ag 2i 0.762 0.211 0.765
Br 2i 0.228 0.778 0.665
Br 2i 0.119 0.087 0.085
Br 2i 0.574 0.267 0.081
Br 2i 0.374 0.062 0.398
Br 2i 0.603 0.680 0.154
Br 2i 0.674 0.629 0.438
Br 2i 0.952 0.204 0.569
Br 2i 0.096 0.543 0.198
O 2i 0.221 0.089 0.743
Al has 4 Br/O at 1.74–2.37 Å; Cr has 6 Br/O at 1.97–2.56 Å; Ga has 4 Br/O at 1.86–2.42 Å; Ag has 4 Br at 2.61–2.87 Å.
By those neighbours, no two Al share an anion; the Cr polyhedra share edges with one another and form isolated groups; no two Ga share an anion; no two Ag share an anion. All the bonds between cations and anions together form chains.

A calculation below may use another cell or other axes, or relax the structure again.

## Infrared spectrum and reflectivity: polymorph F1 of AlCrGaAgBr8O

Polymorph F1 of AlCrGaAgBr8O has several orderings, and each that is calculated stands for those nearest to it. At 300 K, ordering F1-7 (P-1) stands for 50%, ordering F1-3 (P1) stands for 33% and ordering F1-20 (P1) stands for 14% of the polymorph. Orderings that stand for the other 3% weren't taken further.

### Ordering F1-7 (P-1)

#### The lines

A vibration absorbs infrared light if it moves charge. Its dipole p is the sum over the atoms of the Born charge times the mass-weighted eigenvector over the root of the mass. The modes are from r²SCAN+rVV10 with a Hubbard U of 3.67 eV on Cr and the Born charges from HSE06, both in our DFT code. A line's strength, averaged over directions, is 974.88 |p|² in km/mol of cells, with p in e/√amu. For the strongest, at 550 cm⁻¹ (Au), that is 974.88 × 1.55312 = 1514.1 km/mol, or 378.5 for each of the cell's 4 formula units.

The log of the vibrations tells of the spins and the U.

| cm⁻¹ | µm | Symmetry | Strength (km/mol per formula unit) | Share of all (%) | Share along x, y, z (%) | Kinetic energy and motion |
| --- | --- | --- | --- | --- | --- | --- |
| 11.0 | 912.2 | Au | 0.0032 | 0.0 | 17 80 3 | Br 87% |
| 21.1 | 473.5 | Au | 0.0145 | 0.0 | 14 75 11 | Br 62%, Ag 29% |
| 24.3 | 410.9 | Au | 0.181 | 0.0 | 65 3 32 | Br 52%, Ag 43% |
| 25.0 | 400.2 | Au | 0.566 | 0.0 | 64 9 27 | Br 69%, Ag 25% |
| 26.1 | 383.0 | Au | 0.0688 | 0.0 | 42 3 55 | Br 76%, Ag 19% |
| 27.5 | 363.5 | Au | 0.593 | 0.0 | 3 76 21 | Br 69%, Ag 24% |
| 30.7 | 325.2 | Au | 3.84 | 0.2 | 1 98 1 | Br 50%, Ag 44% |
| 37.1 | 269.8 | Au | 0.114 | 0.0 | 5 8 87 | Br 80%, Ag 16% |
| 38.8 | 257.6 | Au | 2.16 | 0.1 | 15 10 75 | Br 77%, Ag 22% |
| 43.0 | 232.4 | Au | 0.0087 | 0.0 | 1 36 63 | Br 83% |
| 46.0 | 217.4 | Au | 0.630 | 0.0 | 25 23 52 | Br 94% |
| 47.9 | 208.7 | Au | 0.0056 | 0.0 | 85 15 1 | Br 85% |
| 48.9 | 204.3 | Au | 0.203 | 0.0 | 79 0 21 | Br 87% |
| 49.8 | 200.7 | Au | 0.402 | 0.0 | 70 1 29 | Br 76%, Ag 20% |
| 51.6 | 193.7 | Au | 0.430 | 0.0 | 74 6 20 | Br 70%, Ag 25% |
| 52.5 | 190.6 | Au | 1.27 | 0.1 | 90 0 10 | Br 85% |
| 55.6 | 179.9 | Au | 2.94 | 0.1 | 35 62 3 | Br 80%, Ag 18% |
| 56.2 | 177.9 | Au | 0.0803 | 0.0 | 22 4 74 | Br 81% |
| 65.0 | 153.9 | Au | 0.116 | 0.0 | 100 0 0 | Br 79% |
| 66.8 | 149.8 | Au | 1.89 | 0.1 | 6 2 92 | Br 73% |
| 74.4 | 134.5 | Au | 0.0096 | 0.0 | 49 8 43 | Br 72% |
| 77.0 | 129.8 | Au | 0.852 | 0.0 | 85 13 2 | Br 71%, Ga 18% |
| 79.0 | 126.5 | Au | 0.428 | 0.0 | 42 55 3 | Br 75% |
| 81.2 | 123.1 | Au | 3.24 | 0.1 | 75 24 1 | Br 73%, Ga 19% |
| 85.6 | 116.8 | Au | 7.05 | 0.3 | 4 93 3 | Br 83% |
| 86.1 | 116.2 | Au | 1.06 | 0.0 | 0 86 14 | Br 85% |
| 88.4 | 113.1 | Au | 6.06 | 0.3 | 7 92 1 | Br 77%, Ga 19% |
| 91.6 | 109.2 | Au | 0.401 | 0.0 | 98 2 0 | Br 82% |
| 93.3 | 107.2 | Au | 1.10 | 0.0 | 9 90 0 | Br 85% |
| 96.0 | 104.1 | Au | 0.505 | 0.0 | 95 3 3 | Br 87% |
| 99.2 | 100.8 | Au | 1.54 | 0.1 | 46 23 31 | Br 88% |
| 101.9 | 98.1 | Au | 1.92 | 0.1 | 14 48 39 | Br 88% |
| 104.2 | 96.0 | Au | 4.43 | 0.2 | 16 80 4 | Br 80% |
| 106.6 | 93.8 | Au | 6.49 | 0.3 | 32 9 59 | Br 85% |
| 108.4 | 92.3 | Au | 2.67 | 0.1 | 26 7 67 | Br 86% |
| 113.4 | 88.2 | Au | 1.41 | 0.1 | 70 8 22 | Br 88% |
| 114.6 | 87.3 | Au | 0.862 | 0.0 | 26 25 49 | Br 81% |
| 119.3 | 83.8 | Au | 1.76 | 0.1 | 10 10 80 | Br 87% |
| 124.3 | 80.4 | Au | 2.02 | 0.1 | 0 89 11 | Br 86% |
| 128.0 | 78.2 | Au | 7.51 | 0.3 | 28 69 3 | Br 91% |
| 133.1 | 75.1 | Au | 2.45 | 0.1 | 0 3 97 | Br 92% |
| 138.2 | 72.4 | Au | 11.7 | 0.5 | 44 37 19 | Br 76%, Ga 19% |
| 140.2 | 71.3 | Au | 13.2 | 0.5 | 9 2 89 | Br 89% |
| 147.9 | 67.6 | Au | 1.94 | 0.1 | 52 20 28 | Br 89% |
| 153.0 | 65.3 | Au | 8.02 | 0.3 | 2 37 61 | Br 83% |
| 156.6 | 63.8 | Au | 0.818 | 0.0 | 56 10 34 | Br 94% |
| 158.3 | 63.2 | Au | 12.1 | 0.5 | 58 4 38 | Br 80% |
| 168.3 | 59.4 | Au | 0.323 | 0.0 | 0 99 1 | Br 64%, Ag 33% |
| 170.7 | 58.6 | Au | 13.0 | 0.5 | 56 10 34 | Br 79%, Ag 20% |
| 183.4 | 54.5 | Au | 2.41 | 0.1 | 56 0 44 | Br 73%, Ga 23% |
| 190.1 | 52.6 | Au | 0.862 | 0.0 | 37 16 47 | Br 50%, Ga 26%, Cr 23% |
| 194.4 | 51.4 | Au | 0.797 | 0.0 | 69 6 26 | Br 96% |
| 220.1 | 45.4 | Au | 5.47 | 0.2 | 6 4 90 | Ga 40%, Br 40% |
| 232.4 | 43.0 | Au | 25.6 | 1.1 | 20 69 11 | Cr 68%, Al 17% |
| 235.7 | 42.4 | Au | 29.4 | 1.2 | 22 59 19 | Br 38%, O 34%, Cr 20% |
| 240.0 | 41.7 | Au | 28.2 | 1.2 | 12 84 4 | Br 35%, O 29%, Cr 25% |
| 251.0 | 39.8 | Au | 63.4 | 2.6 | 22 3 74 | Br 41%, Cr 29%, Ga 23% |
| 258.7 | 38.6 | Au | 64.4 | 2.7 | 65 8 27 | Cr 54%, O 22%, Br 21% |
| 263.0 | 38.0 | Au | 35.6 | 1.5 | 9 7 84 | Cr 40%, O 27%, Br 26% |
| 273.8 | 36.5 | Au | 53.8 | 2.2 | 18 70 12 | Br 43%, Al 38% |
| 283.4 | 35.3 | Au | 8.41 | 0.4 | 18 56 26 | Cr 36%, Ga 34%, Br 26% |
| 292.2 | 34.2 | Au | 4.66 | 0.2 | 59 24 16 | Cr 34%, Ga 30%, Br 29% |
| 296.8 | 33.7 | Au | 167 | 7.0 | 57 43 0 | Ga 35%, Cr 27%, Br 26% |
| 303.1 | 33.0 | Au | 11.9 | 0.5 | 54 46 0 | O 45%, Cr 34% |
| 317.7 | 31.5 | Au | 132 | 5.5 | 62 37 1 | Ga 57%, Br 33% |
| 340.7 | 29.4 | Au | 8.92 | 0.4 | 10 12 78 | Ga 55%, Cr 31% |
| 355.8 | 28.1 | Au | 145 | 6.0 | 8 1 90 | Al 82%, Br 16% |
| 394.1 | 25.4 | Au | 11.3 | 0.5 | 43 26 31 | Al 75% |
| 421.2 | 23.7 | Au | 101 | 4.2 | 43 57 0 | Al 82%, Br 17% |
| 454.2 | 22.0 | Au | 211 | 8.8 | 58 38 4 | Al 80% |
| 469.9 | 21.3 | Au | 63.2 | 2.6 | 33 2 65 | O 40%, Al 37%, Cr 19% |
| 550.2 | 18.2 | Au | 379 | 15.8 | 5 3 93 | O 84% |
| 569.7 | 17.6 | Au | 206 | 8.6 | 2 5 93 | Al 54%, O 44% |
| 742.0 | 13.5 | Au | 245 | 10.2 | 37 56 7 | O 92%; stretches Ga–O |
| 868.3 | 11.5 | Au | 266 | 11.1 | 35 58 6 | O 79%, Al 20%; stretches Al–O |

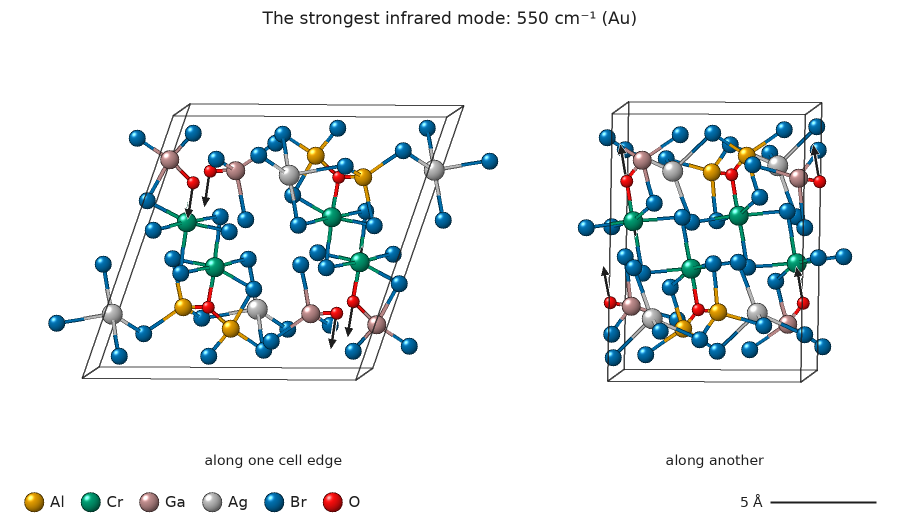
The strongest infrared mode of ordering F1-7 (P-1), at 550 cm⁻¹ (Au). Its kinetic energy and motion: O 84%. The arrows give the atoms' displacements, much enlarged and seen along two edges of the cell. Those under 15% of the largest are left out.

#### The spectrum

A line's oscillator tensor is S(αβ) = 4π(e²/4πε₀) p(α) p(β)/V, with e²/4πε₀ = 14.400 eV Å and V = 1535.49 Å³, times 521.47² to put it in cm⁻². With ε∞, from the permittivity's run, in the last row:

| cm⁻¹ | S xx | yy | zz | yz | xz | xy |
| --- | --- | --- | --- | --- | --- | --- |
| 11.0 | 0 | 0 | 0 | 0 | 0 | 0 |
| 21.1 | 0 | 1 | 0 | 1 | 0 | -1 |
| 24.3 | 15 | 1 | 8 | 2 | -11 | -4 |
| 25.0 | 48 | 7 | 20 | 12 | -31 | -18 |
| 26.1 | 4 | 0 | 5 | -1 | -4 | 1 |
| 27.5 | 3 | 59 | 17 | -31 | -6 | 12 |
| 30.7 | 3 | 494 | 7 | 59 | -5 | -39 |
| 37.1 | 1 | 1 | 13 | -4 | 3 | -1 |
| 38.8 | 43 | 29 | 212 | 79 | 95 | 35 |
| 43.0 | 0 | 0 | 1 | 1 | 0 | 0 |
| 46.0 | 21 | 19 | 43 | -29 | -30 | 20 |
| 47.9 | 1 | 0 | 0 | 0 | 0 | 0 |
| 48.9 | 21 | 0 | 6 | 0 | -11 | 1 |
| 49.8 | 37 | 1 | 15 | 3 | -24 | -5 |
| 51.6 | 42 | 3 | 11 | 6 | -22 | -12 |
| 52.5 | 150 | 0 | 17 | 0 | -50 | -1 |
| 55.6 | 137 | 239 | 11 | -51 | 39 | -181 |
| 56.2 | 2 | 0 | 8 | -2 | -4 | 1 |
| 65.0 | 15 | 0 | 0 | 0 | 0 | 1 |
| 66.8 | 15 | 5 | 228 | 34 | 59 | 9 |
| 74.4 | 1 | 0 | 1 | 0 | -1 | 0 |
| 77.0 | 95 | 14 | 2 | 6 | -15 | -37 |
| 79.0 | 24 | 31 | 2 | 8 | 7 | 27 |
| 81.2 | 319 | 103 | 3 | 18 | -32 | -182 |
| 85.6 | 36 | 864 | 27 | 154 | -31 | -175 |
| 86.1 | 0 | 120 | 19 | 48 | 0 | -1 |
| 88.4 | 54 | 736 | 6 | 66 | 18 | 200 |
| 91.6 | 52 | 1 | 0 | 0 | 3 | 7 |
| 93.3 | 13 | 131 | 1 | -10 | 3 | -41 |
| 96.0 | 63 | 2 | 2 | -2 | 11 | -10 |
| 99.2 | 92 | 46 | 64 | 54 | -77 | -65 |
| 101.9 | 34 | 121 | 98 | 109 | -58 | -64 |
| 104.2 | 95 | 467 | 21 | 98 | 44 | 211 |
| 106.6 | 275 | 77 | 503 | 196 | -371 | -145 |
| 108.4 | 93 | 23 | 235 | 74 | -148 | -46 |
| 113.4 | 130 | 14 | 41 | -24 | -73 | 43 |
| 114.6 | 30 | 28 | 56 | -39 | -41 | 29 |
| 119.3 | 23 | 22 | 186 | 64 | 65 | 23 |
| 124.3 | 0 | 237 | 29 | -83 | 0 | 0 |
| 128.0 | 272 | 685 | 31 | -145 | 91 | -431 |
| 133.1 | 1 | 9 | 312 | -53 | -14 | 2 |
| 138.2 | 670 | 574 | 289 | -407 | -440 | 620 |
| 140.2 | 164 | 32 | 1539 | 222 | 502 | 72 |
| 147.9 | 133 | 50 | 72 | 60 | 98 | 82 |
| 153.0 | 19 | 395 | 640 | -503 | -111 | 87 |
| 156.6 | 60 | 11 | 37 | 20 | 47 | 25 |
| 158.3 | 918 | 68 | 604 | 203 | 744 | 250 |
| 168.3 | 0 | 42 | 0 | -4 | 0 | 2 |
| 170.7 | 962 | 174 | 574 | -316 | 743 | -410 |
| 183.4 | 176 | 1 | 140 | -9 | 157 | -10 |
| 190.1 | 42 | 18 | 54 | -31 | -47 | 27 |
| 194.4 | 72 | 6 | 27 | -12 | 44 | -20 |
| 220.1 | 42 | 29 | 647 | 137 | -165 | -35 |
| 232.4 | 668 | 2323 | 379 | -938 | -503 | 1246 |
| 235.7 | 852 | 2288 | 732 | -1294 | -790 | 1396 |
| 240.0 | 455 | 3103 | 147 | -675 | -259 | 1188 |
| 251.0 | 1847 | 280 | 6213 | 1319 | 3388 | 719 |
| 258.7 | 5515 | 699 | 2255 | -1255 | 3527 | -1963 |
| 263.0 | 437 | 306 | 3939 | 1098 | 1313 | 366 |
| 273.8 | 1293 | 4954 | 825 | -2022 | -1033 | 2531 |
| 283.4 | 202 | 619 | 285 | -420 | -240 | 353 |
| 292.2 | 362 | 150 | 101 | -123 | -191 | 233 |
| 296.8 | 12403 | 9521 | 24 | 479 | -546 | -10867 |
| 303.1 | 844 | 723 | 0 | 10 | -10 | -781 |
| 317.7 | 10731 | 6387 | 174 | 1053 | -1365 | -8278 |
| 340.7 | 115 | 143 | 914 | 362 | -324 | -128 |
| 355.8 | 1614 | 216 | 17248 | 1932 | 5277 | 591 |
| 394.1 | 635 | 386 | 461 | 422 | -541 | -495 |
| 421.2 | 5773 | 7566 | 4 | -178 | 155 | -6609 |
| 454.2 | 16096 | 10627 | 1021 | 3294 | -4054 | -13079 |
| 469.9 | 2743 | 198 | 5366 | -1030 | 3836 | -736 |
| 550.2 | 2302 | 1293 | 46176 | 7727 | 10310 | 1725 |
| 569.7 | 659 | 1227 | 25139 | 5555 | 4069 | 899 |
| 742.0 | 11838 | 18177 | 2183 | -6299 | -5084 | 14669 |
| 868.3 | 12378 | 20274 | 2260 | -6770 | -5289 | 15842 |
| ε∞ | 3.339 | 3.240 | 3.185 | -0.024 | 0.119 | -0.234 |

Each line is a damped oscillator, which adds S/(ω₀² − ω² − iγω) to ε∞. A harmonic calculation gives no γ, so for drawing and tabulating the curves it is set to 3 cm⁻¹ plus 2% of ω₀, which is a setting and not a result. The peaks' heights rest on that, and their areas don't. With the complex index N = √ε, the reflectivity at normal incidence is |(N − 1)/(N + 1)|² and the absorption coefficient is 4πω Im N, with ω in cm⁻¹. Where a line is strong enough for its longitudinal frequency to lie well above it compared with the damping, the real part of the permittivity along its polarisation is negative over much of the range between the two, so light of that polarisation is strongly reflected there (a reststrahlen band), with a peak reflectivity that depends on the assumed damping. The permittivity has off-diagonal entries, which mix the polarisations, so these curves from its diagonal are approximate.

| cm⁻¹ | ε xx (real, imaginary) | ε yy (real, imaginary) | ε zz (real, imaginary) | Reflectivity along x, y, z (%) | Mean absorption (cm⁻¹) |
| --- | --- | --- | --- | --- | --- |
| 10 | 4.60, 0.02 | 5.10, 0.04 | 4.51, 0.01 | 13.3 14.9 12.9 | 0.694 |
| 20 | 4.80, 0.11 | 5.52, 0.19 | 4.67, 0.08 | 13.9 16.3 13.5 | 6.83 |
| 30 | 4.39, 0.15 | 5.84, 4.11 | 4.52, 0.23 | 12.5 23.0 13.0 | 113 |
| 40 | 4.50, 0.29 | 3.70, 0.36 | 3.68, 1.10 | 13.0 10.1 11.0 | 74.5 |
| 50 | 4.88, 0.81 | 4.42, 0.23 | 4.08, 0.29 | 14.6 12.7 11.5 | 64.5 |
| 60 | 3.96, 0.23 | 4.00, 0.26 | 4.28, 0.13 | 11.0 11.2 12.1 | 38.5 |
| 70 | 4.38, 0.14 | 4.63, 0.16 | 3.86, 0.28 | 12.5 13.4 10.6 | 41.5 |
| 80 | 4.55, 0.89 | 5.55, 0.85 | 4.24, 0.09 | 13.6 16.7 12.0 | 137 |
| 90 | 4.16, 0.35 | 2.53, 1.96 | 4.38, 0.12 | 11.8 10.7 12.5 | 261 |
| 100 | 4.32, 0.45 | 3.82, 0.70 | 4.77, 0.46 | 12.4 10.9 13.9 | 164 |
| 110 | 3.91, 0.49 | 3.33, 0.38 | 3.76, 0.78 | 11.0 8.7 10.8 | 198 |
| 120 | 4.15, 0.20 | 4.02, 0.35 | 4.13, 0.46 | 11.7 11.3 11.8 | 126 |
| 130 | 4.24, 0.41 | 3.32, 0.83 | 4.73, 0.49 | 12.1 9.3 13.8 | 238 |
| 140 | 3.86, 0.90 | 3.26, 0.68 | 3.98, 2.31 | 11.3 8.8 15.0 | 569 |
| 150 | 4.19, 0.35 | 3.73, 0.36 | 3.87, 0.71 | 11.9 10.2 11.1 | 225 |
| 160 | 3.75, 0.88 | 3.55, 0.20 | 3.25, 0.73 | 10.9 9.4 8.8 | 322 |
| 170 | 4.02, 0.96 | 3.75, 0.25 | 3.66, 0.63 | 11.9 10.2 10.2 | 332 |
| 180 | 3.84, 0.23 | 3.85, 0.08 | 3.69, 0.19 | 10.6 10.6 10.0 | 95.7 |
| 190 | 4.00, 0.16 | 4.03, 0.08 | 3.84, 0.15 | 11.1 11.2 10.5 | 78.7 |
| 200 | 4.17, 0.10 | 4.22, 0.09 | 4.04, 0.10 | 11.7 11.9 11.3 | 58.1 |
| 210 | 4.40, 0.10 | 4.48, 0.13 | 4.32, 0.14 | 12.6 12.9 12.3 | 78.6 |
| 220 | 4.69, 0.18 | 4.94, 0.31 | 4.47, 0.55 | 13.6 14.5 13.0 | 223 |
| 230 | 5.15, 0.59 | 5.84, 1.62 | 4.81, 0.52 | 15.3 18.3 14.1 | 559 |
| 240 | 4.74, 0.83 | 3.12, 2.59 | 4.92, 0.81 | 14.2 14.3 14.7 | 1063 |
| 250 | 5.41, 1.53 | 3.42, 0.69 | 5.20, 3.38 | 17.0 9.4 20.3 | 1277 |
| 260 | 3.52, 2.84 | 3.99, 0.80 | 3.17, 2.76 | 15.9 11.6 15.1 | 1770 |
| 270 | 3.89, 0.91 | 4.78, 1.49 | 2.19, 0.97 | 11.4 15.2 5.7 | 1000 |
| 280 | 4.40, 0.76 | 3.37, 1.18 | 2.68, 0.43 | 13.0 10.2 6.2 | 735 |
| 290 | 5.86, 1.80 | 4.61, 1.47 | 3.05, 0.23 | 18.6 14.6 7.5 | 938 |
| 300 | 1.94, 3.63 | 1.75, 2.80 | 3.34, 0.14 | 19.0 15.0 8.6 | 2466 |
| 310 | 3.33, 1.62 | 2.74, 1.10 | 3.62, 0.14 | 11.3 7.9 9.7 | 1029 |
| 320 | 1.01, 3.12 | 1.52, 1.91 | 3.84, 0.20 | 18.7 10.0 10.6 | 2406 |
| 330 | 1.64, 0.60 | 1.99, 0.39 | 4.22, 0.27 | 2.7 3.3 12.0 | 599 |
| 340 | 2.38, 0.31 | 2.46, 0.21 | 4.71, 0.75 | 4.7 5.0 14.0 | 487 |
| 350 | 2.82, 0.35 | 2.72, 0.14 | 5.61, 2.18 | 6.6 6.0 18.6 | 876 |
| 360 | 2.64, 0.37 | 2.85, 0.12 | 0.98, 2.85 | 5.9 6.6 17.4 | 1747 |
| 370 | 2.92, 0.15 | 3.02, 0.08 | 1.91, 0.58 | 6.9 7.3 3.5 | 423 |
| 380 | 3.16, 0.12 | 3.19, 0.09 | 2.54, 0.25 | 7.9 8.0 5.4 | 219 |
| 390 | 3.38, 0.21 | 3.36, 0.15 | 2.88, 0.20 | 8.8 8.7 6.7 | 258 |
| 400 | 3.46, 0.22 | 3.47, 0.19 | 2.99, 0.15 | 9.1 9.1 7.2 | 259 |
| 410 | 3.81, 0.35 | 3.83, 0.39 | 3.17, 0.09 | 10.5 10.6 7.9 | 371 |
| 420 | 3.74, 1.28 | 3.61, 1.59 | 3.32, 0.08 | 11.6 12.0 8.5 | 1333 |
| 430 | 3.22, 0.56 | 2.75, 0.59 | 3.46, 0.09 | 8.4 6.7 9.1 | 644 |
| 440 | 3.86, 0.59 | 3.31, 0.45 | 3.63, 0.12 | 10.9 8.7 9.7 | 560 |
| 450 | 4.36, 2.08 | 3.69, 1.38 | 3.82, 0.27 | 15.3 11.7 10.5 | 1712 |
| 460 | 1.69, 1.70 | 1.92, 1.06 | 3.89, 0.42 | 8.6 5.4 10.9 | 2063 |
| 470 | 2.02, 0.87 | 2.29, 0.31 | 3.59, 1.02 | 4.8 4.4 10.6 | 1320 |
| 480 | 2.19, 0.31 | 2.55, 0.14 | 3.35, 0.35 | 4.0 5.3 8.7 | 485 |
| 490 | 2.48, 0.14 | 2.71, 0.08 | 3.66, 0.20 | 5.0 6.0 9.8 | 250 |
| 500 | 2.66, 0.09 | 2.81, 0.06 | 3.93, 0.20 | 5.8 6.4 10.9 | 196 |
| 510 | 2.79, 0.07 | 2.90, 0.04 | 4.24, 0.25 | 6.3 6.7 12.0 | 202 |
| 520 | 2.89, 0.06 | 2.96, 0.04 | 4.66, 0.39 | 6.7 7.0 13.6 | 262 |
| 530 | 2.98, 0.07 | 3.03, 0.05 | 5.33, 0.76 | 7.1 7.3 15.9 | 438 |
| 540 | 3.09, 0.13 | 3.10, 0.08 | 6.47, 2.11 | 7.6 7.6 20.5 | 1064 |
| 550 | 3.01, 0.33 | 3.07, 0.20 | 4.12, 6.36 | 7.4 7.5 27.9 | 3385 |
| 560 | 2.91, 0.15 | 3.04, 0.13 | 1.64, 3.13 | 6.8 7.4 17.0 | 2468 |
| 570 | 2.94, 0.13 | 3.02, 0.18 | 0.98, 3.73 | 7.0 7.3 21.9 | 3082 |
| 580 | 2.97, 0.06 | 2.99, 0.07 | 0.27, 1.31 | 7.0 7.2 13.2 | 1872 |
| 590 | 3.02, 0.03 | 3.05, 0.04 | 1.06, 0.53 | 7.3 7.4 1.5 | 661 |
| 600 | 3.06, 0.02 | 3.09, 0.03 | 1.55, 0.28 | 7.4 7.5 1.5 | 322 |
| 610 | 3.10, 0.02 | 3.12, 0.02 | 1.85, 0.18 | 7.6 7.7 2.4 | 200 |
| 620 | 3.13, 0.02 | 3.15, 0.02 | 2.06, 0.13 | 7.7 7.8 3.2 | 142 |
| 630 | 3.15, 0.02 | 3.18, 0.02 | 2.21, 0.09 | 7.8 7.9 3.8 | 111 |
| 640 | 3.18, 0.02 | 3.20, 0.02 | 2.33, 0.07 | 7.9 8.0 4.3 | 92.1 |
| 650 | 3.20, 0.02 | 3.23, 0.02 | 2.42, 0.06 | 8.0 8.1 4.7 | 81.4 |
| 660 | 3.23, 0.02 | 3.26, 0.02 | 2.49, 0.05 | 8.1 8.2 5.0 | 76.2 |
| 670 | 3.26, 0.02 | 3.29, 0.03 | 2.56, 0.04 | 8.2 8.4 5.3 | 75.7 |
| 680 | 3.29, 0.03 | 3.33, 0.04 | 2.61, 0.04 | 8.3 8.5 5.6 | 80.5 |
| 690 | 3.32, 0.03 | 3.38, 0.05 | 2.66, 0.03 | 8.5 8.7 5.8 | 92.9 |
| 700 | 3.36, 0.05 | 3.44, 0.07 | 2.71, 0.03 | 8.7 9.0 5.9 | 119 |
| 710 | 3.43, 0.07 | 3.52, 0.11 | 2.75, 0.03 | 8.9 9.3 6.1 | 173 |
| 720 | 3.52, 0.13 | 3.66, 0.20 | 2.79, 0.04 | 9.3 9.9 6.3 | 306 |
| 730 | 3.64, 0.33 | 3.85, 0.50 | 2.84, 0.08 | 9.9 10.8 6.5 | 719 |
| 740 | 3.42, 0.86 | 3.49, 1.32 | 2.82, 0.17 | 9.7 10.9 6.5 | 1951 |
| 750 | 2.79, 0.50 | 2.53, 0.77 | 2.73, 0.11 | 6.7 6.2 6.1 | 1323 |
| 760 | 2.89, 0.19 | 2.68, 0.28 | 2.77, 0.05 | 6.8 6.0 6.2 | 491 |
| 770 | 3.00, 0.09 | 2.85, 0.14 | 2.80, 0.03 | 7.2 6.6 6.4 | 247 |
| 780 | 3.08, 0.06 | 2.96, 0.09 | 2.83, 0.02 | 7.5 7.0 6.5 | 159 |
| 790 | 3.13, 0.04 | 3.04, 0.07 | 2.85, 0.02 | 7.7 7.3 6.6 | 121 |
| 800 | 3.17, 0.04 | 3.10, 0.06 | 2.88, 0.02 | 7.9 7.6 6.7 | 107 |
| 810 | 3.21, 0.04 | 3.16, 0.06 | 2.89, 0.01 | 8.1 7.8 6.7 | 107 |
| 820 | 3.25, 0.04 | 3.22, 0.07 | 2.91, 0.02 | 8.2 8.1 6.8 | 122 |
| 830 | 3.30, 0.06 | 3.30, 0.09 | 2.93, 0.02 | 8.4 8.4 6.9 | 160 |
| 840 | 3.36, 0.09 | 3.39, 0.14 | 2.95, 0.02 | 8.7 8.8 7.0 | 247 |
| 850 | 3.45, 0.17 | 3.53, 0.28 | 2.98, 0.04 | 9.0 9.4 7.1 | 474 |
| 860 | 3.50, 0.43 | 3.62, 0.70 | 3.00, 0.08 | 9.4 10.1 7.2 | 1162 |
| 870 | 3.05, 0.69 | 2.87, 1.12 | 2.92, 0.13 | 8.0 8.4 6.9 | 2033 |
| 880 | 2.83, 0.31 | 2.51, 0.50 | 2.89, 0.06 | 6.6 5.5 6.7 | 976 |
| 890 | 2.92, 0.13 | 2.64, 0.21 | 2.91, 0.03 | 6.9 5.8 6.8 | 416 |
| 900 | 2.99, 0.07 | 2.76, 0.11 | 2.93, 0.02 | 7.1 6.2 6.9 | 222 |
| 910 | 3.04, 0.04 | 2.83, 0.07 | 2.95, 0.01 | 7.3 6.5 7.0 | 139 |
| 920 | 3.07, 0.03 | 2.89, 0.05 | 2.96, 0.01 | 7.5 6.7 7.0 | 96.3 |
| 930 | 3.09, 0.02 | 2.93, 0.03 | 2.97, 0.01 | 7.6 6.9 7.0 | 71.8 |
| 940 | 3.11, 0.02 | 2.95, 0.03 | 2.98, 0.01 | 7.7 7.0 7.1 | 56.3 |
| 950 | 3.13, 0.01 | 2.98, 0.02 | 2.98, 0.01 | 7.7 7.1 7.1 | 45.8 |
| 960 | 3.14, 0.01 | 3.00, 0.02 | 2.99, 0.01 | 7.8 7.2 7.1 | 38.3 |
| 970 | 3.15, 0.01 | 3.01, 0.01 | 3.00, 0.00 | 7.8 7.2 7.2 | 32.8 |
| 980 | 3.16, 0.01 | 3.03, 0.01 | 3.00, 0.00 | 7.9 7.3 7.2 | 28.6 |
| 990 | 3.17, 0.01 | 3.04, 0.01 | 3.01, 0.00 | 7.9 7.3 7.2 | 25.3 |
| 1000 | 3.18, 0.01 | 3.05, 0.01 | 3.02, 0.00 | 7.9 7.4 7.2 | 22.6 |
| 1010 | 3.19, 0.01 | 3.06, 0.01 | 3.02, 0.00 | 7.9 7.4 7.3 | 20.4 |

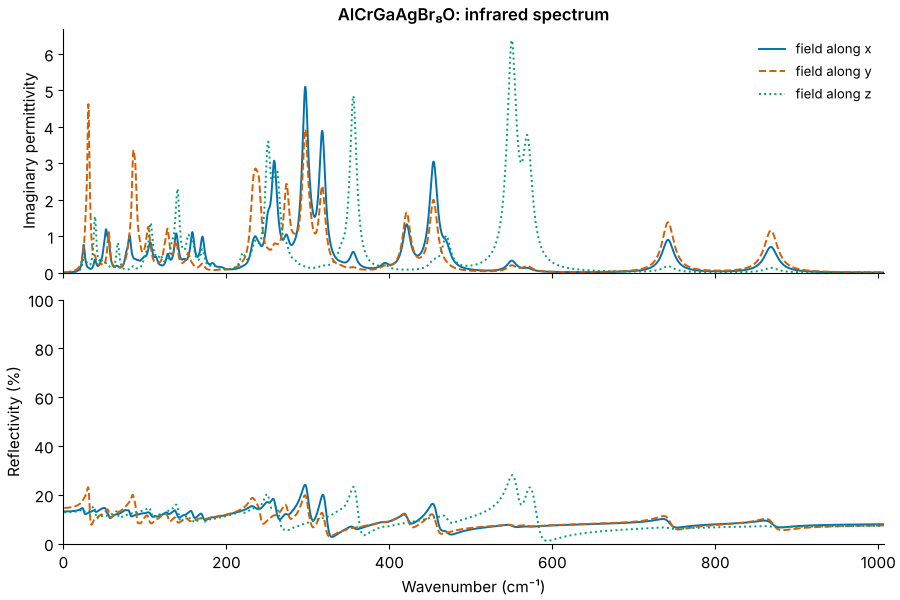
The imaginary permittivity (top) and the reflectivity at normal incidence (bottom) of ordering F1-7 (P-1), for light polarised along each Cartesian axis. Each line has an assumed width of 3 cm⁻¹ plus 2% of its frequency.

Without damping, the widest bands of negative permittivity are 318–324 cm⁻¹ along x; 318–322 cm⁻¹ along y; 570–582 cm⁻¹ along z.

#### Error bars

The whole strength is 2399 ± 1 km/mol per formula unit. Worked out again, it changes by 0.2 with the field's response from the other k-mesh.

The error bars are numerical, and rounded up. They leave out the functional's own error, which is usually the larger, and all effects of temperature.

### Ordering F1-3 (P1)

#### The lines

A vibration absorbs infrared light if it moves charge. Its dipole p is the sum over the atoms of the Born charge times the mass-weighted eigenvector over the root of the mass. The modes are from r²SCAN+rVV10 with a Hubbard U of 3.67 eV on Cr and the Born charges from HSE06, both in our DFT code. A line's strength, averaged over directions, is 974.88 |p|² in km/mol of cells, with p in e/√amu. For the strongest, at 538 cm⁻¹ (A), that is 974.88 × 1.59906 = 1558.9 km/mol, or 389.7 for each of the cell's 4 formula units.

The log of the vibrations tells of the spins and the U.

| cm⁻¹ | µm | Symmetry | Strength (km/mol per formula unit) | Share of all (%) | Share along x, y, z (%) | Kinetic energy and motion |
| --- | --- | --- | --- | --- | --- | --- |
| 11.2 | 896.2 | A | 0.0003 | 0.0 | 55 9 36 | Br 87% |
| 16.4 | 611.0 | A | 0.0026 | 0.0 | 74 25 1 | Br 61%, Ag 30% |
| 20.8 | 481.2 | A | 0.0005 | 0.0 | 43 42 14 | Br 56%, Ag 40% |
| 21.2 | 471.4 | A | 0.0036 | 0.0 | 71 28 1 | Br 62%, Ag 30% |
| 23.7 | 422.3 | A | 0.0153 | 0.0 | 78 4 18 | Br 69%, Ag 25% |
| 24.0 | 417.3 | A | 0.0052 | 0.0 | 2 87 11 | Br 57%, Ag 36% |
| 24.7 | 404.7 | A | 0.0330 | 0.0 | 23 52 25 | Br 51%, Ag 44% |
| 24.8 | 402.6 | A | 0.815 | 0.0 | 66 5 29 | Br 70%, Ag 23% |
| 25.4 | 393.6 | A | 0.0156 | 0.0 | 25 4 71 | Br 65%, Ag 18% |
| 26.1 | 383.5 | A | 0.0017 | 0.0 | 14 57 29 | Br 75%, Ag 18% |
| 27.5 | 363.2 | A | 0.452 | 0.0 | 5 74 21 | Br 73%, Ag 20% |
| 29.7 | 337.0 | A | 0.0494 | 0.0 | 2 94 4 | Br 66%, Ag 25% |
| 30.6 | 327.1 | A | 0.461 | 0.0 | 1 98 1 | Br 67%, Ag 27% |
| 30.8 | 324.2 | A | 3.16 | 0.1 | 0 99 1 | Br 53%, Ag 42% |
| 34.7 | 288.2 | A | 0.0162 | 0.0 | 3 93 4 | Br 76%, Ag 17% |
| 36.9 | 271.0 | A | 0.0121 | 0.0 | 34 6 60 | Br 69%, Ag 24% |
| 37.0 | 270.1 | A | 0.0028 | 0.0 | 4 38 58 | Br 73%, Ag 21% |
| 38.6 | 259.2 | A | 0.329 | 0.0 | 15 7 78 | Br 66%, Ag 29% |
| 38.7 | 258.3 | A | 1.94 | 0.1 | 12 9 79 | Br 76%, Ag 22% |
| 41.5 | 241.2 | A | 0.0047 | 0.0 | 3 95 2 | Br 73% |
| 42.4 | 236.0 | A | 0.0018 | 0.0 | 82 0 18 | Br 94% |
| 42.9 | 233.1 | A | 0.0057 | 0.0 | 75 7 18 | Br 78%, Ag 19% |
| 43.1 | 232.2 | A | 0.0054 | 0.0 | 18 6 76 | Br 79% |
| 45.9 | 217.9 | A | 0.281 | 0.0 | 28 26 46 | Br 88% |
| 46.2 | 216.5 | A | 0.457 | 0.0 | 35 25 41 | Br 90% |
| 46.7 | 214.2 | A | 0.0151 | 0.0 | 1 64 35 | Br 92% |
| 47.7 | 209.6 | A | 0.0519 | 0.0 | 86 1 14 | Br 79%, Ag 15% |
| 48.1 | 207.8 | A | 0.0540 | 0.0 | 87 0 13 | Br 83% |
| 48.3 | 206.9 | A | 0.0331 | 0.0 | 61 4 35 | Br 87% |
| 49.1 | 203.5 | A | 0.170 | 0.0 | 59 1 40 | Br 88% |
| 50.0 | 199.9 | A | 0.0520 | 0.0 | 63 5 32 | Br 79%, Ag 15% |
| 51.6 | 193.6 | A | 0.170 | 0.0 | 82 0 18 | Br 69%, Ag 27% |
| 51.9 | 192.7 | A | 1.58 | 0.1 | 85 0 15 | Br 80%, Ag 16% |
| 53.4 | 187.4 | A | 0.125 | 0.0 | 46 29 25 | Br 79% |
| 54.7 | 182.9 | A | 0.515 | 0.0 | 46 53 0 | Br 75%, Ag 22% |
| 55.6 | 179.9 | A | 2.17 | 0.1 | 36 61 3 | Br 78%, Ag 19% |
| 56.1 | 178.2 | A | 0.136 | 0.0 | 30 66 3 | Br 79% |
| 56.9 | 175.8 | A | 0.0664 | 0.0 | 0 73 27 | Br 84% |
| 58.3 | 171.4 | A | 0.0189 | 0.0 | 48 2 50 | Br 91% |
| 62.4 | 160.3 | A | 0.0420 | 0.0 | 87 3 11 | Br 81% |
| 65.1 | 153.5 | A | 0.0223 | 0.0 | 30 8 62 | Br 79% |
| 65.4 | 152.9 | A | 0.399 | 0.0 | 5 0 95 | Br 79% |
| 67.5 | 148.1 | A | 1.37 | 0.1 | 5 2 93 | Br 77% |
| 73.6 | 135.9 | A | 0.138 | 0.0 | 91 8 1 | Br 73% |
| 76.6 | 130.5 | A | 0.530 | 0.0 | 90 10 0 | Br 70%, Ga 16% |
| 77.7 | 128.7 | A | 0.109 | 0.0 | 92 4 4 | Br 78% |
| 78.7 | 127.1 | A | 0.0413 | 0.0 | 52 47 1 | Br 74%, Ga 18% |
| 80.3 | 124.5 | A | 0.160 | 0.0 | 54 42 4 | Br 78% |
| 81.3 | 122.9 | A | 1.49 | 0.1 | 91 9 0 | Br 77% |
| 83.1 | 120.3 | A | 1.93 | 0.1 | 15 81 4 | Br 76% |
| 83.8 | 119.3 | A | 0.175 | 0.0 | 0 99 1 | Br 83% |
| 85.2 | 117.3 | A | 0.189 | 0.0 | 73 26 0 | Br 87% |
| 85.8 | 116.6 | A | 0.474 | 0.0 | 9 90 1 | Br 81% |
| 86.5 | 115.7 | A | 5.43 | 0.2 | 14 85 1 | Br 79% |
| 87.7 | 114.1 | A | 2.64 | 0.1 | 6 89 5 | Br 80% |
| 89.3 | 111.9 | A | 3.06 | 0.1 | 14 85 2 | Br 77% |
| 90.5 | 110.6 | A | 0.735 | 0.0 | 0 100 0 | Br 83% |
| 91.2 | 109.6 | A | 0.210 | 0.0 | 69 0 31 | Br 80% |
| 91.3 | 109.5 | A | 0.299 | 0.0 | 85 13 3 | Br 80% |
| 93.5 | 107.0 | A | 0.0520 | 0.0 | 59 2 39 | Br 87% |
| 95.0 | 105.2 | A | 3.99 | 0.2 | 39 53 8 | Br 75% |
| 95.8 | 104.4 | A | 0.345 | 0.0 | 28 47 25 | Br 82% |
| 96.5 | 103.6 | A | 1.55 | 0.1 | 1 98 0 | Br 80% |
| 97.9 | 102.2 | A | 0.342 | 0.0 | 6 84 10 | Br 79% |
| 98.9 | 101.1 | A | 1.87 | 0.1 | 30 41 29 | Br 87% |
| 101.0 | 99.0 | A | 0.151 | 0.0 | 89 4 8 | Br 87% |
| 101.7 | 98.3 | A | 0.224 | 0.0 | 1 84 15 | Br 89% |
| 104.0 | 96.2 | A | 5.22 | 0.2 | 36 13 51 | Br 86% |
| 104.3 | 95.9 | A | 0.0208 | 0.0 | 44 31 26 | Br 87% |
| 105.6 | 94.7 | A | 1.78 | 0.1 | 0 72 28 | Br 81% |
| 107.1 | 93.4 | A | 0.685 | 0.0 | 63 27 10 | Br 83% |
| 107.7 | 92.9 | A | 2.50 | 0.1 | 26 17 57 | Br 83% |
| 108.4 | 92.2 | A | 1.57 | 0.1 | 22 5 73 | Br 85% |
| 108.9 | 91.9 | A | 1.12 | 0.0 | 63 10 27 | Br 89% |
| 110.3 | 90.6 | A | 0.651 | 0.0 | 68 8 23 | Br 89% |
| 114.2 | 87.6 | A | 0.328 | 0.0 | 59 4 37 | Br 87% |
| 114.3 | 87.5 | A | 0.639 | 0.0 | 38 22 39 | Br 83% |
| 118.9 | 84.1 | A | 1.53 | 0.1 | 3 0 97 | Br 85% |
| 121.8 | 82.1 | A | 0.363 | 0.0 | 18 69 13 | Br 87% |
| 124.4 | 80.4 | A | 0.308 | 0.0 | 6 90 4 | Br 86% |
| 126.4 | 79.1 | A | 1.50 | 0.1 | 6 84 10 | Br 89% |
| 126.7 | 78.9 | A | 0.0225 | 0.0 | 70 1 29 | Br 89% |
| 128.5 | 77.8 | A | 7.02 | 0.3 | 19 79 2 | Br 92% |
| 133.3 | 75.0 | A | 0.144 | 0.0 | 48 52 0 | Br 93% |
| 136.5 | 73.3 | A | 1.19 | 0.0 | 66 15 19 | Br 90% |
| 137.4 | 72.8 | A | 10.2 | 0.4 | 2 5 93 | Br 87% |
| 138.1 | 72.4 | A | 5.41 | 0.2 | 34 38 28 | Br 82% |
| 142.0 | 70.4 | A | 8.52 | 0.4 | 10 0 89 | Br 88% |
| 144.6 | 69.2 | A | 1.54 | 0.1 | 16 47 37 | Br 80% |
| 146.5 | 68.3 | A | 0.204 | 0.0 | 47 52 0 | Br 85% |
| 146.8 | 68.1 | A | 6.80 | 0.3 | 47 52 0 | Br 82% |
| 152.2 | 65.7 | A | 0.869 | 0.0 | 6 28 66 | Br 89% |
| 152.6 | 65.5 | A | 2.33 | 0.1 | 0 26 74 | Br 84% |
| 156.6 | 63.9 | A | 1.29 | 0.1 | 34 0 65 | Br 94% |
| 157.4 | 63.5 | A | 6.77 | 0.3 | 45 0 55 | Br 83% |
| 158.4 | 63.1 | A | 0.372 | 0.0 | 62 23 16 | Br 94% |
| 159.4 | 62.7 | A | 5.59 | 0.2 | 61 8 31 | Br 87% |
| 167.3 | 59.8 | A | 0.0501 | 0.0 | 72 6 22 | Br 63%, Ag 35% |
| 168.3 | 59.4 | A | 0.0949 | 0.0 | 78 1 21 | Br 64%, Ag 34% |
| 170.1 | 58.8 | A | 3.29 | 0.1 | 51 17 32 | Br 75%, Ag 23% |
| 170.7 | 58.6 | A | 9.87 | 0.4 | 59 9 32 | Br 78%, Ag 21% |
| 183.4 | 54.5 | A | 0.922 | 0.0 | 51 1 49 | Br 73%, Ga 22% |
| 188.9 | 52.9 | A | 1.67 | 0.1 | 84 2 14 | Br 79% |
| 189.2 | 52.9 | A | 0.0757 | 0.0 | 83 15 2 | Br 76% |
| 190.2 | 52.6 | A | 0.305 | 0.0 | 29 19 52 | Br 53%, Ga 25%, Cr 21% |
| 194.8 | 51.3 | A | 0.362 | 0.0 | 75 7 18 | Br 94% |
| 200.0 | 50.0 | A | 4.40 | 0.2 | 3 4 92 | Br 56%, Ga 23%, Cr 19% |
| 201.1 | 49.7 | A | 0.230 | 0.0 | 3 8 89 | Br 56%, Ga 22%, Cr 18% |
| 221.2 | 45.2 | A | 2.48 | 0.1 | 12 4 84 | Ga 39%, Br 39%, Cr 16% |
| 233.4 | 42.8 | A | 13.8 | 0.6 | 18 67 15 | Cr 67%, Al 17% |
| 235.6 | 42.4 | A | 16.8 | 0.7 | 20 65 15 | Br 42%, Cr 25%, O 23% |
| 238.5 | 41.9 | A | 14.4 | 0.6 | 9 88 2 | O 39%, Br 29%, Cr 24% |
| 240.8 | 41.5 | A | 46.4 | 1.9 | 2 70 28 | Br 42%, Cr 38% |
| 242.1 | 41.3 | A | 2.73 | 0.1 | 31 69 0 | Br 42%, Cr 35% |
| 249.6 | 40.1 | A | 6.49 | 0.3 | 54 4 42 | Cr 37%, O 30%, Br 28% |
| 250.3 | 40.0 | A | 5.90 | 0.2 | 12 8 81 | Cr 34%, O 30%, Br 28% |
| 253.0 | 39.5 | A | 18.1 | 0.8 | 90 10 0 | Cr 48%, Br 30%, O 15% |
| 254.0 | 39.4 | A | 14.2 | 0.6 | 1 0 99 | Br 31%, Cr 28%, O 25% |
| 256.2 | 39.0 | A | 43.5 | 1.8 | 46 8 46 | Cr 46%, Br 31% |
| 259.8 | 38.5 | A | 51.1 | 2.1 | 47 1 52 | Cr 45%, O 28%, Br 21% |
| 265.2 | 37.7 | A | 25.0 | 1.0 | 27 10 63 | Cr 40%, O 30%, Br 24% |
| 272.7 | 36.7 | A | 28.8 | 1.2 | 12 77 12 | Br 33%, Al 20%, Ga 19% |
| 274.1 | 36.5 | A | 15.9 | 0.7 | 1 12 88 | Br 33%, Al 22%, Ga 19% |
| 278.8 | 35.9 | A | 7.06 | 0.3 | 50 48 3 | Ga 33%, Br 28%, Cr 23% |
| 284.2 | 35.2 | A | 3.17 | 0.1 | 36 13 50 | Cr 34%, Ga 33%, Br 28% |
| 291.0 | 34.4 | A | 1.71 | 0.1 | 81 6 13 | Cr 45%, Br 21%, Ga 18% |
| 295.3 | 33.9 | A | 49.8 | 2.1 | 53 47 0 | Ga 33%, Br 26%, Cr 25% |
| 297.0 | 33.7 | A | 79.1 | 3.3 | 62 37 1 | Cr 47%, O 27%, Br 16% |
| 299.6 | 33.4 | A | 15.3 | 0.6 | 47 51 2 | Cr 41%, O 26%, Br 18% |
| 306.3 | 32.6 | A | 26.7 | 1.1 | 54 43 4 | Cr 40%, O 39% |
| 317.0 | 31.5 | A | 57.1 | 2.4 | 62 37 1 | Ga 57%, Br 34% |
| 320.8 | 31.2 | A | 54.8 | 2.3 | 63 30 6 | Ga 57%, Br 35% |
| 322.0 | 31.1 | A | 20.8 | 0.9 | 51 28 21 | Ga 56%, Br 34% |
| 341.1 | 29.3 | A | 7.07 | 0.3 | 3 1 97 | Ga 54%, Cr 30% |
| 356.6 | 28.0 | A | 52.1 | 2.2 | 0 0 100 | Al 65%, Br 15% |
| 357.2 | 28.0 | A | 6.47 | 0.3 | 23 5 72 | Al 67%, Br 16% |
| 364.0 | 27.5 | A | 44.0 | 1.8 | 4 3 93 | Al 76% |
| 394.1 | 25.4 | A | 15.5 | 0.6 | 54 37 9 | Al 75% |
| 415.6 | 24.1 | A | 127 | 5.3 | 46 54 0 | Al 81%, Br 16% |
| 419.9 | 23.8 | A | 123 | 5.1 | 49 51 1 | Al 81%, Br 16% |
| 426.6 | 23.4 | A | 8.59 | 0.4 | 40 59 2 | Al 81%, Br 16% |
| 436.2 | 22.9 | A | 7.42 | 0.3 | 3 2 95 | Al 57%, Cr 16% |
| 437.8 | 22.8 | A | 0.177 | 0.0 | 22 21 57 | Al 56%, Cr 16% |
| 452.4 | 22.1 | A | 80.0 | 3.3 | 62 35 3 | Al 79% |
| 471.3 | 21.2 | A | 32.7 | 1.4 | 31 2 67 | O 39%, Al 39%, Cr 19% |
| 537.8 | 18.6 | A | 390 | 16.2 | 3 1 95 | O 81% |
| 543.0 | 18.4 | A | 38.3 | 1.6 | 2 1 97 | O 80% |
| 553.1 | 18.1 | A | 97.7 | 4.1 | 5 3 91 | O 82% |
| 574.7 | 17.4 | A | 85.8 | 3.6 | 3 5 93 | Al 51%, O 47% |
| 742.6 | 13.5 | A | 125 | 5.2 | 36 58 6 | O 92%; stretches Ga–O |
| 822.0 | 12.2 | A | 132 | 5.5 | 38 61 1 | O 80%, Al 18%; stretches Al–O and Ga–O |
| 823.9 | 12.1 | A | 142 | 5.9 | 38 61 1 | O 80%, Al 18%; stretches Al–O and Ga–O |
| 868.5 | 11.5 | A | 126 | 5.3 | 36 57 7 | O 79%, Al 20%; stretches Al–O |

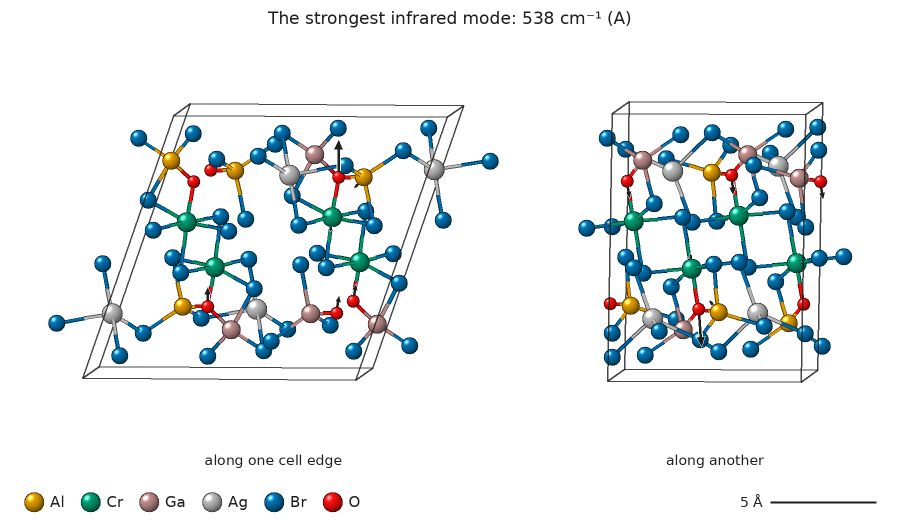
The strongest infrared mode of ordering F1-3 (P1), at 538 cm⁻¹ (A). Its kinetic energy and motion: O 81%. The arrows give the atoms' displacements, much enlarged and seen along two edges of the cell. Those under 15% of the largest are left out.

#### The spectrum

A line's oscillator tensor is S(αβ) = 4π(e²/4πε₀) p(α) p(β)/V, with e²/4πε₀ = 14.400 eV Å and V = 1535.50 Å³, times 521.47² to put it in cm⁻². With ε∞, from the permittivity's run, in the last row:

| cm⁻¹ | S xx | yy | zz | yz | xz | xy |
| --- | --- | --- | --- | --- | --- | --- |
| 11.2 | 0 | 0 | 0 | 0 | 0 | 0 |
| 16.4 | 0 | 0 | 0 | 0 | 0 | 0 |
| 20.8 | 0 | 0 | 0 | 0 | 0 | 0 |
| 21.2 | 0 | 0 | 0 | 0 | 0 | 0 |
| 23.7 | 2 | 0 | 0 | 0 | -1 | 0 |
| 24.0 | 0 | 1 | 0 | 0 | 0 | 0 |
| 24.7 | 1 | 2 | 1 | 2 | -1 | -1 |
| 24.8 | 70 | 6 | 31 | 13 | -47 | -20 |
| 25.4 | 1 | 0 | 1 | 0 | -1 | 0 |
| 26.1 | 0 | 0 | 0 | 0 | 0 | 0 |
| 27.5 | 3 | 44 | 12 | -23 | -6 | 12 |
| 29.7 | 0 | 6 | 0 | 1 | 0 | -1 |
| 30.6 | 0 | 59 | 1 | 7 | -1 | -4 |
| 30.8 | 2 | 411 | 3 | 34 | -2 | -26 |
| 34.7 | 0 | 2 | 0 | 0 | 0 | 0 |
| 36.9 | 1 | 0 | 1 | 0 | 1 | 0 |
| 37.0 | 0 | 0 | 0 | 0 | 0 | 0 |
| 38.6 | 7 | 3 | 34 | 10 | 15 | 4 |
| 38.7 | 30 | 23 | 202 | 68 | 78 | 26 |
| 41.5 | 0 | 1 | 0 | 0 | 0 | 0 |
| 42.4 | 0 | 0 | 0 | 0 | 0 | 0 |
| 42.9 | 1 | 0 | 0 | 0 | 0 | 0 |
| 43.1 | 0 | 0 | 1 | 0 | 0 | 0 |
| 45.9 | 10 | 10 | 17 | -13 | -13 | 10 |
| 46.2 | 21 | 15 | 24 | -19 | -23 | 18 |
| 46.7 | 0 | 1 | 1 | -1 | 0 | 0 |
| 47.7 | 6 | 0 | 1 | 0 | -2 | 1 |
| 48.1 | 6 | 0 | 1 | 0 | -2 | 0 |
| 48.3 | 3 | 0 | 2 | 1 | -2 | -1 |
| 49.1 | 13 | 0 | 9 | 1 | -11 | -2 |
| 50.0 | 4 | 0 | 2 | 1 | -3 | -1 |
| 51.6 | 18 | 0 | 4 | 0 | -9 | 0 |
| 51.9 | 177 | 0 | 30 | 2 | -73 | -5 |
| 53.4 | 8 | 5 | 4 | 4 | -6 | -6 |
| 54.7 | 31 | 36 | 0 | -2 | 2 | -34 |
| 55.6 | 103 | 173 | 10 | -41 | 32 | -133 |
| 56.1 | 5 | 12 | 1 | -3 | 2 | -8 |
| 56.9 | 0 | 6 | 2 | -4 | 0 | 0 |
| 58.3 | 1 | 0 | 1 | 0 | 1 | 0 |
| 62.4 | 5 | 0 | 1 | 0 | 2 | -1 |
| 65.1 | 1 | 0 | 2 | 1 | -1 | 0 |
| 65.4 | 2 | 0 | 50 | -2 | 11 | 0 |
| 67.5 | 9 | 4 | 168 | 27 | 38 | 6 |
| 73.6 | 17 | 1 | 0 | -1 | 2 | -5 |
| 76.6 | 63 | 7 | 0 | 1 | -4 | -21 |
| 77.7 | 13 | 1 | 1 | 1 | 3 | 3 |
| 78.7 | 3 | 3 | 0 | 0 | 0 | -3 |
| 80.3 | 11 | 9 | 1 | 3 | -3 | -10 |
| 81.3 | 177 | 18 | 0 | 3 | -9 | -56 |
| 83.1 | 38 | 205 | 11 | 48 | -21 | -88 |
| 83.8 | 0 | 23 | 0 | 2 | 0 | 1 |
| 85.2 | 18 | 7 | 0 | -1 | 1 | -11 |
| 85.8 | 6 | 56 | 1 | -7 | 2 | -18 |
| 86.5 | 98 | 611 | 5 | 57 | -23 | -245 |
| 87.7 | 21 | 309 | 17 | 73 | 19 | 80 |
| 89.3 | 55 | 340 | 7 | 48 | 19 | 136 |
| 90.5 | 0 | 96 | 0 | 1 | 0 | -6 |
| 91.2 | 19 | 0 | 9 | -1 | 13 | -2 |
| 91.3 | 33 | 5 | 1 | 2 | 6 | 13 |
| 93.5 | 4 | 0 | 3 | 1 | 3 | 1 |
| 95.0 | 206 | 279 | 40 | 105 | 90 | 240 |
| 95.8 | 13 | 21 | 12 | 16 | 12 | 16 |
| 96.5 | 3 | 201 | 1 | 14 | -2 | -24 |
| 97.9 | 3 | 38 | 4 | 13 | -3 | -10 |
| 98.9 | 74 | 100 | 72 | 85 | -73 | -86 |
| 101.0 | 18 | 1 | 2 | 1 | 5 | 4 |
| 101.7 | 0 | 25 | 4 | 10 | 1 | 3 |
| 104.0 | 247 | 92 | 347 | 179 | -292 | -151 |
| 104.3 | 1 | 1 | 1 | -1 | -1 | 1 |
| 105.6 | 0 | 169 | 66 | 105 | 4 | 6 |
| 107.1 | 56 | 25 | 9 | -15 | -23 | 37 |
| 107.7 | 86 | 54 | 189 | 101 | -127 | -68 |
| 108.4 | 45 | 11 | 151 | 40 | -82 | -22 |
| 108.9 | 93 | 15 | 40 | -24 | -61 | 37 |
| 110.3 | 58 | 7 | 20 | -12 | -34 | 20 |
| 114.2 | 26 | 2 | 16 | -5 | -20 | 7 |
| 114.3 | 32 | 19 | 33 | -25 | -33 | 25 |
| 118.9 | 6 | 0 | 196 | 3 | 33 | 1 |
| 121.8 | 8 | 33 | 6 | 15 | -7 | -17 |
| 124.4 | 2 | 36 | 2 | -8 | 2 | -9 |
| 126.4 | 11 | 165 | 21 | -58 | 15 | -43 |
| 126.7 | 2 | 0 | 1 | 0 | -1 | 0 |
| 128.5 | 177 | 725 | 21 | -124 | 61 | -358 |
| 133.3 | 9 | 10 | 0 | -1 | -1 | 9 |
| 136.5 | 103 | 24 | 30 | 27 | 56 | 49 |
| 137.4 | 20 | 70 | 1253 | -297 | -159 | 38 |
| 138.1 | 241 | 271 | 199 | -233 | -219 | 256 |
| 142.0 | 116 | 4 | 999 | 65 | 341 | 22 |
| 144.6 | 32 | 95 | 76 | -85 | -49 | 55 |
| 146.5 | 13 | 14 | 0 | 1 | 1 | 13 |
| 146.8 | 421 | 469 | 4 | -44 | -42 | 444 |
| 152.2 | 6 | 33 | 75 | -49 | -22 | 15 |
| 152.6 | 0 | 80 | 225 | -135 | -6 | 4 |
| 156.6 | 58 | 0 | 111 | -6 | 80 | -4 |
| 157.4 | 401 | 2 | 487 | 28 | 442 | 25 |
| 158.4 | 30 | 11 | 8 | 9 | 15 | 18 |
| 159.4 | 449 | 58 | 228 | 115 | 320 | 162 |
| 167.3 | 5 | 0 | 1 | 1 | 3 | 1 |
| 168.3 | 10 | 0 | 3 | 1 | 5 | 1 |
| 170.1 | 221 | 72 | 139 | -100 | 175 | -126 |
| 170.7 | 761 | 115 | 421 | -220 | 566 | -296 |
| 183.4 | 62 | 1 | 59 | -7 | 60 | -7 |
| 188.9 | 185 | 5 | 30 | -13 | 74 | -31 |
| 189.2 | 8 | 1 | 0 | 1 | 1 | 3 |
| 190.2 | 12 | 8 | 21 | -13 | -15 | 9 |
| 194.8 | 36 | 3 | 9 | -5 | 17 | -11 |
| 200.0 | 20 | 26 | 533 | -118 | -104 | 23 |
| 201.1 | 1 | 2 | 27 | -8 | -5 | 1 |
| 221.2 | 39 | 12 | 275 | 58 | -103 | -22 |
| 233.4 | 334 | 1205 | 269 | -570 | -300 | 634 |
| 235.6 | 452 | 1429 | 327 | -683 | -384 | 803 |
| 238.5 | 179 | 1670 | 47 | -279 | -91 | 547 |
| 240.8 | 148 | 4256 | 1691 | -2682 | -500 | 794 |
| 242.1 | 112 | 247 | 1 | 14 | 10 | 166 |
| 249.6 | 461 | 34 | 359 | -111 | 407 | -125 |
| 250.3 | 91 | 60 | 625 | 193 | 238 | 74 |
| 253.0 | 2138 | 236 | 4 | -32 | -95 | 711 |
| 254.0 | 10 | 1 | 1851 | -35 | -134 | 3 |
| 256.2 | 2631 | 479 | 2614 | 1119 | 2622 | 1123 |
| 259.8 | 3167 | 74 | 3480 | -507 | 3320 | -484 |
| 265.2 | 875 | 341 | 2070 | 840 | 1346 | 546 |
| 272.7 | 444 | 2906 | 438 | 1128 | 441 | 1135 |
| 274.1 | 13 | 246 | 1832 | -672 | -152 | 56 |
| 278.8 | 461 | 444 | 24 | -104 | -106 | 452 |
| 284.2 | 152 | 55 | 210 | -107 | -178 | 91 |
| 291.0 | 182 | 14 | 28 | -20 | -72 | 51 |
| 295.3 | 3455 | 3079 | 7 | -148 | 157 | -3262 |
| 297.0 | 6454 | 3829 | 115 | -665 | 863 | -4971 |
| 299.6 | 942 | 1032 | 44 | 213 | -203 | -986 |
| 306.3 | 1882 | 1500 | 128 | -438 | 491 | -1680 |
| 317.0 | 4646 | 2813 | 43 | 347 | -446 | -3615 |
| 320.8 | 4571 | 2165 | 464 | 1003 | -1457 | -3146 |
| 322.0 | 1399 | 770 | 566 | 660 | -890 | -1038 |
| 341.1 | 24 | 6 | 900 | 74 | 146 | 12 |
| 356.6 | 3 | 3 | 6852 | 131 | 142 | 3 |
| 357.2 | 198 | 43 | 609 | 163 | 347 | 93 |
| 364.0 | 232 | 188 | 5369 | 1004 | 1117 | 209 |
| 394.1 | 1095 | 753 | 190 | 378 | -456 | -908 |
| 415.6 | 7679 | 8944 | 32 | 539 | -499 | -8287 |
| 419.9 | 7859 | 8200 | 98 | 898 | -879 | -8028 |
| 426.6 | 451 | 661 | 17 | -107 | 88 | -546 |
| 436.2 | 33 | 19 | 924 | 133 | 174 | 25 |
| 437.8 | 5 | 5 | 13 | 8 | -8 | -5 |
| 452.4 | 6525 | 3732 | 263 | 991 | -1311 | -4935 |
| 471.3 | 1339 | 67 | 2897 | -440 | 1970 | -299 |
| 537.8 | 1661 | 646 | 48936 | 5624 | 9017 | 1036 |
| 543.0 | 82 | 66 | 4890 | 569 | 635 | 74 |
| 553.1 | 679 | 419 | 11745 | 2219 | 2823 | 533 |
| 574.7 | 315 | 519 | 10447 | 2328 | 1813 | 404 |
| 742.6 | 5952 | 9538 | 944 | -3001 | -2371 | 7535 |
| 822.0 | 6625 | 10643 | 116 | -1112 | -877 | 8397 |
| 823.9 | 7114 | 11328 | 173 | -1399 | -1108 | 8977 |
| 868.5 | 5902 | 9534 | 1179 | -3353 | -2638 | 7501 |
| ε∞ | 3.333 | 3.234 | 3.190 | -0.028 | 0.113 | -0.233 |

Each line is a damped oscillator, which adds S/(ω₀² − ω² − iγω) to ε∞. A harmonic calculation gives no γ, so for drawing and tabulating the curves it is set to 3 cm⁻¹ plus 2% of ω₀, which is a setting and not a result. The peaks' heights rest on that, and their areas don't. With the complex index N = √ε, the reflectivity at normal incidence is |(N − 1)/(N + 1)|² and the absorption coefficient is 4πω Im N, with ω in cm⁻¹. Where a line is strong enough for its longitudinal frequency to lie well above it compared with the damping, the real part of the permittivity along its polarisation is negative over much of the range between the two, so light of that polarisation is strongly reflected there (a reststrahlen band), with a peak reflectivity that depends on the assumed damping. The permittivity has off-diagonal entries, which mix the polarisations, so these curves from its diagonal are approximate.

| cm⁻¹ | ε xx (real, imaginary) | ε yy (real, imaginary) | ε zz (real, imaginary) | Reflectivity along x, y, z (%) | Mean absorption (cm⁻¹) |
| --- | --- | --- | --- | --- | --- |
| 10 | 4.61, 0.02 | 5.03, 0.03 | 4.53, 0.01 | 13.3 14.7 13.0 | 0.602 |
| 20 | 4.81, 0.12 | 5.43, 0.16 | 4.68, 0.08 | 14.0 16.0 13.5 | 6.65 |
| 30 | 4.35, 0.15 | 5.89, 3.83 | 4.56, 0.20 | 12.4 22.5 13.1 | 105 |
| 40 | 4.51, 0.25 | 3.73, 0.34 | 3.64, 1.12 | 13.0 10.2 11.0 | 73.1 |
| 50 | 4.89, 0.78 | 4.40, 0.23 | 4.10, 0.28 | 14.6 12.6 11.5 | 62.7 |
| 60 | 3.96, 0.21 | 4.00, 0.24 | 4.29, 0.13 | 11.0 11.2 12.2 | 36.8 |
| 70 | 4.40, 0.13 | 4.58, 0.15 | 3.89, 0.32 | 12.6 13.2 10.8 | 43.0 |
| 80 | 4.61, 0.61 | 5.51, 0.67 | 4.28, 0.09 | 13.5 16.4 12.1 | 102 |
| 90 | 4.24, 0.53 | 3.14, 2.13 | 4.48, 0.17 | 12.2 12.6 12.8 | 279 |
| 100 | 4.19, 0.51 | 3.12, 0.81 | 4.74, 0.49 | 12.0 8.5 13.9 | 194 |
| 110 | 3.74, 0.59 | 3.33, 0.38 | 3.83, 0.72 | 10.5 8.7 11.0 | 202 |
| 120 | 4.07, 0.16 | 4.01, 0.29 | 4.16, 0.44 | 11.4 11.2 11.9 | 110 |
| 130 | 4.22, 0.34 | 3.32, 1.00 | 4.82, 0.42 | 12.0 9.6 14.1 | 245 |
| 140 | 4.21, 0.55 | 3.52, 0.54 | 3.82, 1.99 | 12.1 9.6 13.6 | 451 |
| 150 | 4.07, 0.45 | 3.32, 0.44 | 3.65, 0.61 | 11.5 8.7 10.1 | 246 |
| 160 | 3.82, 0.88 | 3.57, 0.18 | 3.26, 0.76 | 11.1 9.5 8.9 | 320 |
| 170 | 3.97, 0.99 | 3.76, 0.23 | 3.63, 0.63 | 11.8 10.2 10.1 | 335 |
| 180 | 3.81, 0.20 | 3.85, 0.07 | 3.70, 0.16 | 10.4 10.5 10.0 | 84.2 |
| 190 | 3.96, 0.24 | 4.02, 0.08 | 3.94, 0.17 | 11.0 11.2 10.9 | 97.8 |
| 200 | 4.13, 0.11 | 4.20, 0.10 | 4.02, 0.48 | 11.6 11.8 11.4 | 144 |
| 210 | 4.35, 0.10 | 4.45, 0.13 | 4.12, 0.15 | 12.4 12.7 11.6 | 79.4 |
| 220 | 4.62, 0.16 | 4.88, 0.27 | 4.45, 0.31 | 13.3 14.2 12.8 | 156 |
| 230 | 5.03, 0.37 | 5.82, 1.13 | 4.84, 0.43 | 14.8 17.7 14.2 | 399 |
| 240 | 5.05, 0.70 | 3.66, 3.67 | 4.92, 1.35 | 15.0 19.0 15.4 | 1338 |
| 250 | 5.85, 1.73 | 2.95, 0.85 | 5.29, 1.86 | 18.5 8.0 17.2 | 1044 |
| 260 | 3.38, 2.76 | 3.57, 0.62 | 2.93, 3.17 | 15.4 9.9 16.6 | 1850 |
| 270 | 3.50, 0.90 | 4.20, 1.28 | 2.46, 1.40 | 10.0 13.1 8.2 | 1105 |
| 280 | 4.28, 0.79 | 3.44, 0.86 | 2.35, 0.61 | 12.6 9.7 5.1 | 724 |
| 290 | 5.57, 1.68 | 4.57, 1.24 | 2.89, 0.26 | 17.7 14.1 6.8 | 869 |
| 300 | 2.45, 3.13 | 2.40, 2.28 | 3.21, 0.21 | 16.3 12.1 8.1 | 2021 |
| 310 | 3.15, 1.67 | 2.75, 1.13 | 3.48, 0.20 | 11.0 8.0 9.1 | 1095 |
| 320 | 2.10, 3.24 | 2.28, 1.79 | 3.68, 0.45 | 16.9 9.6 10.1 | 2158 |
| 330 | 1.50, 0.75 | 2.13, 0.43 | 3.74, 0.27 | 3.0 3.9 10.2 | 710 |
| 340 | 2.29, 0.29 | 2.62, 0.18 | 4.12, 0.55 | 4.4 5.6 11.8 | 407 |
| 350 | 2.72, 0.19 | 2.91, 0.13 | 4.64, 1.05 | 6.1 6.8 14.1 | 492 |
| 360 | 2.97, 0.21 | 3.12, 0.14 | 3.04, 2.37 | 7.1 7.7 13.3 | 1113 |
| 370 | 3.16, 0.16 | 3.26, 0.13 | 2.00, 0.91 | 7.9 8.3 4.9 | 607 |
| 380 | 3.43, 0.17 | 3.49, 0.15 | 2.63, 0.27 | 9.0 9.2 5.7 | 268 |
| 390 | 3.74, 0.35 | 3.78, 0.30 | 2.97, 0.17 | 10.3 10.4 7.1 | 354 |
| 400 | 3.91, 0.48 | 4.03, 0.47 | 3.14, 0.12 | 11.0 11.4 7.8 | 457 |
| 410 | 4.63, 1.34 | 4.76, 1.47 | 3.31, 0.10 | 14.5 15.1 8.5 | 1147 |
| 420 | 2.40, 2.76 | 2.20, 2.99 | 3.45, 0.12 | 14.5 15.6 9.0 | 2980 |
| 430 | 2.05, 0.79 | 1.76, 0.83 | 3.60, 0.17 | 4.6 3.9 9.6 | 1117 |
| 440 | 2.74, 0.48 | 2.41, 0.39 | 3.56, 0.22 | 6.5 5.0 9.5 | 609 |
| 450 | 2.97, 1.18 | 2.67, 0.72 | 3.73, 0.18 | 8.9 6.6 10.1 | 1134 |
| 460 | 2.18, 0.59 | 2.28, 0.35 | 3.91, 0.23 | 4.5 4.4 10.8 | 712 |
| 470 | 2.46, 0.40 | 2.51, 0.14 | 3.96, 0.59 | 5.2 5.2 11.2 | 625 |
| 480 | 2.51, 0.17 | 2.66, 0.08 | 3.81, 0.30 | 5.2 5.8 10.5 | 314 |
| 490 | 2.68, 0.09 | 2.76, 0.05 | 4.12, 0.23 | 5.9 6.2 11.6 | 206 |
| 500 | 2.80, 0.06 | 2.84, 0.04 | 4.48, 0.30 | 6.4 6.5 12.9 | 213 |
| 510 | 2.90, 0.06 | 2.91, 0.04 | 5.00, 0.49 | 6.8 6.8 14.7 | 290 |
| 520 | 2.99, 0.07 | 2.97, 0.04 | 5.85, 1.02 | 7.1 7.0 17.7 | 523 |
| 530 | 3.08, 0.13 | 3.03, 0.07 | 7.17, 3.23 | 7.5 7.3 23.6 | 1434 |
| 540 | 2.96, 0.25 | 3.00, 0.12 | 2.19, 6.93 | 7.1 7.2 31.1 | 3850 |
| 550 | 2.95, 0.15 | 3.01, 0.09 | 0.77, 3.29 | 7.0 7.2 20.6 | 2795 |
| 560 | 2.94, 0.09 | 3.01, 0.06 | 0.70, 1.69 | 7.0 7.2 11.4 | 1866 |
| 570 | 3.00, 0.07 | 3.06, 0.07 | 1.59, 1.45 | 7.2 7.4 7.1 | 1359 |
| 580 | 3.01, 0.05 | 3.03, 0.06 | 0.93, 1.10 | 7.2 7.3 5.7 | 1303 |
| 590 | 3.05, 0.03 | 3.07, 0.03 | 1.37, 0.41 | 7.4 7.5 1.3 | 469 |
| 600 | 3.09, 0.02 | 3.10, 0.02 | 1.74, 0.22 | 7.5 7.6 2.0 | 239 |
| 610 | 3.11, 0.02 | 3.12, 0.02 | 1.98, 0.14 | 7.6 7.7 2.9 | 155 |
| 620 | 3.14, 0.02 | 3.15, 0.02 | 2.15, 0.10 | 7.7 7.8 3.6 | 114 |
| 630 | 3.16, 0.01 | 3.17, 0.02 | 2.27, 0.08 | 7.8 7.9 4.1 | 90.7 |
| 640 | 3.18, 0.01 | 3.19, 0.02 | 2.37, 0.06 | 7.9 8.0 4.5 | 76.6 |
| 650 | 3.20, 0.01 | 3.22, 0.02 | 2.45, 0.05 | 8.0 8.1 4.9 | 68.0 |
| 660 | 3.22, 0.02 | 3.24, 0.02 | 2.52, 0.04 | 8.1 8.2 5.2 | 63.1 |
| 670 | 3.25, 0.02 | 3.27, 0.02 | 2.57, 0.04 | 8.2 8.3 5.4 | 61.4 |
| 680 | 3.27, 0.02 | 3.29, 0.03 | 2.62, 0.03 | 8.3 8.4 5.6 | 63.0 |
| 690 | 3.29, 0.02 | 3.33, 0.03 | 2.67, 0.03 | 8.4 8.5 5.8 | 69.0 |
| 700 | 3.32, 0.03 | 3.37, 0.04 | 2.70, 0.03 | 8.5 8.7 5.9 | 82.2 |
| 710 | 3.36, 0.04 | 3.43, 0.07 | 2.74, 0.03 | 8.7 8.9 6.1 | 110 |
| 720 | 3.42, 0.07 | 3.51, 0.11 | 2.77, 0.03 | 8.9 9.3 6.2 | 177 |
| 730 | 3.49, 0.16 | 3.63, 0.26 | 2.81, 0.04 | 9.2 9.8 6.4 | 381 |
| 740 | 3.42, 0.43 | 3.50, 0.69 | 2.82, 0.08 | 9.1 9.7 6.4 | 1003 |
| 750 | 3.10, 0.29 | 2.99, 0.46 | 2.78, 0.06 | 7.7 7.4 6.3 | 720 |
| 760 | 3.17, 0.12 | 3.08, 0.19 | 2.81, 0.03 | 7.9 7.6 6.4 | 304 |
| 770 | 3.25, 0.08 | 3.21, 0.12 | 2.84, 0.02 | 8.2 8.1 6.5 | 197 |
| 780 | 3.32, 0.07 | 3.32, 0.11 | 2.86, 0.02 | 8.5 8.5 6.6 | 183 |
| 790 | 3.40, 0.09 | 3.44, 0.15 | 2.88, 0.01 | 8.8 9.0 6.7 | 227 |
| 800 | 3.50, 0.15 | 3.60, 0.24 | 2.90, 0.01 | 9.2 9.6 6.7 | 362 |
| 810 | 3.62, 0.33 | 3.79, 0.53 | 2.91, 0.02 | 9.8 10.6 6.8 | 773 |
| 820 | 3.46, 0.80 | 3.54, 1.29 | 2.92, 0.03 | 9.7 11.0 6.9 | 1921 |
| 830 | 2.85, 0.59 | 2.56, 0.94 | 2.93, 0.02 | 7.1 6.8 6.9 | 1637 |
| 840 | 2.92, 0.25 | 2.66, 0.41 | 2.94, 0.02 | 6.9 6.0 6.9 | 718 |
| 850 | 3.06, 0.18 | 2.88, 0.29 | 2.96, 0.02 | 7.5 6.8 7.0 | 512 |
| 860 | 3.15, 0.26 | 3.03, 0.41 | 2.98, 0.05 | 7.9 7.5 7.1 | 736 |
| 870 | 2.98, 0.36 | 2.75, 0.59 | 2.94, 0.07 | 7.3 6.7 6.9 | 1102 |
| 880 | 2.90, 0.17 | 2.62, 0.28 | 2.93, 0.03 | 6.8 5.7 6.9 | 542 |
| 890 | 2.96, 0.08 | 2.71, 0.13 | 2.94, 0.02 | 7.0 6.0 6.9 | 255 |
| 900 | 3.01, 0.05 | 2.79, 0.08 | 2.96, 0.01 | 7.2 6.3 7.0 | 149 |
| 910 | 3.05, 0.03 | 2.85, 0.05 | 2.97, 0.01 | 7.4 6.6 7.0 | 101 |
| 920 | 3.07, 0.02 | 2.89, 0.04 | 2.98, 0.01 | 7.5 6.7 7.1 | 74.8 |
| 930 | 3.10, 0.02 | 2.92, 0.03 | 2.99, 0.01 | 7.6 6.9 7.1 | 58.6 |
| 940 | 3.11, 0.01 | 2.95, 0.02 | 2.99, 0.01 | 7.6 7.0 7.2 | 47.8 |
| 950 | 3.13, 0.01 | 2.97, 0.02 | 3.00, 0.00 | 7.7 7.1 7.2 | 40.1 |
| 960 | 3.14, 0.01 | 2.99, 0.02 | 3.01, 0.00 | 7.8 7.1 7.2 | 34.4 |
| 970 | 3.15, 0.01 | 3.00, 0.01 | 3.01, 0.00 | 7.8 7.2 7.2 | 30.0 |
| 980 | 3.16, 0.01 | 3.02, 0.01 | 3.02, 0.00 | 7.8 7.3 7.3 | 26.6 |
| 990 | 3.17, 0.01 | 3.03, 0.01 | 3.02, 0.00 | 7.9 7.3 7.3 | 23.8 |
| 1000 | 3.17, 0.01 | 3.04, 0.01 | 3.03, 0.00 | 7.9 7.3 7.3 | 21.5 |
| 1010 | 3.18, 0.01 | 3.05, 0.01 | 3.03, 0.00 | 7.9 7.4 7.3 | 19.6 |

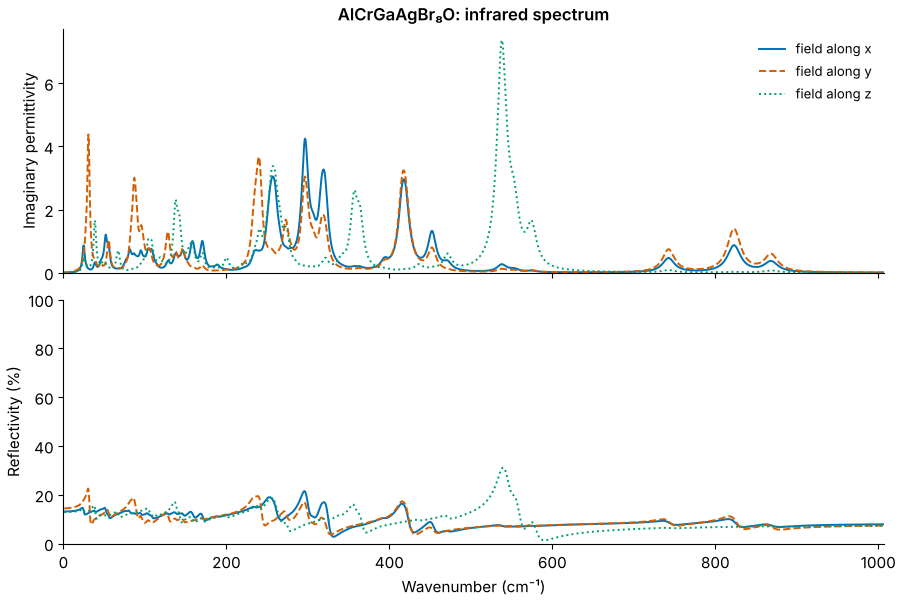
The imaginary permittivity (top) and the reflectivity at normal incidence (bottom) of ordering F1-3 (P1), for light polarised along each Cartesian axis. Each line has an assumed width of 3 cm⁻¹ plus 2% of its frequency.

Without damping, the widest bands of negative permittivity are 322–326 cm⁻¹ along x; 420–424 cm⁻¹ along y; 553–560 cm⁻¹ along z.

#### Error bars

The whole strength is 2400 ± 1 km/mol per formula unit. Worked out again, it changes by 0.2 with the field's response from the other k-mesh.

The error bars are numerical, and rounded up. They leave out the functional's own error, which is usually the larger, and all effects of temperature.

### Ordering F1-20 (P1)

#### The lines

A vibration absorbs infrared light if it moves charge. Its dipole p is the sum over the atoms of the Born charge times the mass-weighted eigenvector over the root of the mass. The modes are from r²SCAN+rVV10 with a Hubbard U of 3.67 eV on Cr and the Born charges from HSE06, both in our DFT code. A line's strength, averaged over directions, is 974.88 |p|² in km/mol of cells, with p in e/√amu. For the strongest, at 544 cm⁻¹ (A), that is 974.88 × 1.10590 = 1078.1 km/mol, or 269.5 for each of the cell's 4 formula units.

The log of the vibrations tells of the spins and the U.

| cm⁻¹ | µm | Symmetry | Strength (km/mol per formula unit) | Share of all (%) | Share along x, y, z (%) | Kinetic energy and motion |
| --- | --- | --- | --- | --- | --- | --- |
| 11.0 | 908.4 | A | 0.0008 | 0.0 | 16 83 2 | Br 88% |
| 16.3 | 614.0 | A | 0.0027 | 0.0 | 70 26 4 | Br 61%, Ag 31% |
| 20.4 | 489.1 | A | 0.0057 | 0.0 | 18 80 2 | Br 55%, Ag 40% |
| 21.2 | 472.8 | A | 0.0048 | 0.0 | 14 77 9 | Br 61%, Ag 30% |
| 23.5 | 425.8 | A | 0.0149 | 0.0 | 75 1 24 | Br 59%, Ag 33% |
| 23.9 | 418.1 | A | 0.0037 | 0.0 | 69 10 21 | Br 64%, Ag 31% |
| 24.3 | 412.3 | A | 0.0483 | 0.0 | 63 5 32 | Br 51%, Ag 44% |
| 24.8 | 402.5 | A | 0.586 | 0.0 | 63 11 25 | Br 72%, Ag 21% |
| 25.3 | 394.8 | A | 0.0460 | 0.0 | 37 7 56 | Br 70% |
| 26.2 | 381.1 | A | 0.0217 | 0.0 | 31 3 66 | Br 75%, Ag 20% |
| 27.4 | 365.4 | A | 0.804 | 0.0 | 4 73 23 | Br 65%, Ag 28% |
| 29.5 | 338.9 | A | 0.0166 | 0.0 | 0 92 8 | Br 64%, Ag 28% |
| 30.3 | 329.7 | A | 0.193 | 0.0 | 1 95 4 | Br 70%, Ag 23% |
| 30.9 | 324.0 | A | 3.85 | 0.2 | 1 97 2 | Br 53%, Ag 42% |
| 34.7 | 288.2 | A | 0.0036 | 0.0 | 3 55 42 | Br 76%, Ag 16% |
| 36.9 | 271.3 | A | 0.0052 | 0.0 | 46 2 52 | Br 63%, Ag 30% |
| 37.2 | 268.9 | A | 0.0256 | 0.0 | 5 22 73 | Br 78%, Ag 17% |
| 38.2 | 261.5 | A | 0.230 | 0.0 | 14 11 75 | Br 66%, Ag 27% |
| 38.7 | 258.2 | A | 1.88 | 0.1 | 17 9 75 | Br 76%, Ag 22% |
| 41.4 | 241.7 | A | 0.0045 | 0.0 | 6 72 22 | Br 72% |
| 42.3 | 236.4 | A | 0.0017 | 0.0 | 91 2 7 | Br 94% |
| 43.0 | 232.4 | A | 0.0027 | 0.0 | 15 57 28 | Br 84% |
| 43.4 | 230.6 | A | 0.0129 | 0.0 | 48 8 44 | Br 77%, Ag 20% |
| 45.9 | 218.0 | A | 0.348 | 0.0 | 19 16 65 | Br 92% |
| 46.3 | 216.0 | A | 0.218 | 0.0 | 20 21 60 | Br 90% |
| 47.0 | 212.7 | A | 0.0040 | 0.0 | 54 41 5 | Br 91% |
| 48.2 | 207.6 | A | 0.0577 | 0.0 | 84 0 16 | Br 85% |
| 48.4 | 206.6 | A | 0.0398 | 0.0 | 83 2 15 | Br 84% |
| 48.9 | 204.5 | A | 0.0768 | 0.0 | 83 0 17 | Br 85% |
| 49.4 | 202.4 | A | 0.239 | 0.0 | 64 1 35 | Br 85% |
| 49.9 | 200.2 | A | 0.0295 | 0.0 | 75 1 24 | Br 71%, Ag 23% |
| 51.8 | 193.1 | A | 0.386 | 0.0 | 81 3 16 | Br 78%, Ag 18% |
| 52.3 | 191.3 | A | 1.42 | 0.1 | 90 0 10 | Br 84% |
| 53.9 | 185.5 | A | 0.178 | 0.0 | 65 32 3 | Br 78% |
| 55.0 | 182.0 | A | 0.109 | 0.0 | 49 49 2 | Br 68%, Ag 25% |
| 55.8 | 179.3 | A | 2.55 | 0.1 | 38 60 3 | Br 78%, Ag 19% |
| 56.2 | 177.9 | A | 0.112 | 0.0 | 6 65 29 | Br 81% |
| 56.7 | 176.4 | A | 0.231 | 0.0 | 12 79 9 | Br 88% |
| 58.8 | 170.1 | A | 0.0138 | 0.0 | 97 0 3 | Br 91% |
| 62.1 | 161.1 | A | 0.0187 | 0.0 | 18 3 79 | Br 81% |
| 64.9 | 154.1 | A | 0.0311 | 0.0 | 74 0 25 | Br 80% |
| 65.8 | 152.0 | A | 0.376 | 0.0 | 13 1 86 | Br 78% |
| 67.6 | 148.0 | A | 1.58 | 0.1 | 7 5 88 | Br 75% |
| 72.7 | 137.5 | A | 0.0206 | 0.0 | 21 66 13 | Br 69%, Ga 16% |
| 75.6 | 132.3 | A | 1.11 | 0.0 | 94 3 3 | Br 73%, Ga 16% |
| 76.4 | 130.9 | A | 0.357 | 0.0 | 99 1 0 | Br 73% |
| 77.6 | 128.9 | A | 0.166 | 0.0 | 17 67 15 | Br 71%, Ga 22% |
| 79.4 | 125.9 | A | 1.78 | 0.1 | 20 73 7 | Br 72% |
| 80.8 | 123.7 | A | 1.11 | 0.0 | 38 58 4 | Br 74% |
| 82.8 | 120.8 | A | 3.38 | 0.1 | 23 74 3 | Br 84% |
| 83.8 | 119.3 | A | 0.911 | 0.0 | 2 93 5 | Br 77% |
| 85.3 | 117.3 | A | 0.365 | 0.0 | 13 72 15 | Br 82% |
| 85.4 | 117.1 | A | 1.45 | 0.1 | 18 80 3 | Br 85% |
| 86.9 | 115.1 | A | 0.486 | 0.0 | 26 72 2 | Br 82% |
| 87.6 | 114.2 | A | 3.37 | 0.1 | 5 94 1 | Br 78% |
| 88.3 | 113.3 | A | 0.908 | 0.0 | 6 91 3 | Br 84% |
| 89.1 | 112.3 | A | 0.837 | 0.0 | 6 93 0 | Br 85% |
| 91.3 | 109.6 | A | 0.176 | 0.0 | 4 73 23 | Br 83% |
| 92.1 | 108.6 | A | 0.362 | 0.0 | 94 5 0 | Br 82% |
| 93.4 | 107.1 | A | 0.765 | 0.0 | 70 30 0 | Br 84% |
| 94.3 | 106.0 | A | 1.86 | 0.1 | 36 57 7 | Br 78% |
| 95.1 | 105.1 | A | 2.15 | 0.1 | 18 77 5 | Br 77% |
| 95.8 | 104.3 | A | 0.780 | 0.0 | 10 90 0 | Br 82% |
| 98.6 | 101.4 | A | 0.486 | 0.0 | 5 92 3 | Br 81% |
| 99.7 | 100.3 | A | 0.906 | 0.0 | 28 67 5 | Br 85% |
| 101.2 | 98.8 | A | 0.818 | 0.0 | 1 79 20 | Br 89% |
| 102.0 | 98.1 | A | 0.453 | 0.0 | 29 1 71 | Br 89% |
| 104.3 | 95.9 | A | 0.702 | 0.0 | 30 10 61 | Br 87% |
| 105.3 | 94.9 | A | 5.33 | 0.2 | 2 64 34 | Br 84% |
| 105.9 | 94.5 | A | 1.35 | 0.1 | 52 1 47 | Br 87% |
| 107.0 | 93.5 | A | 2.96 | 0.1 | 35 3 62 | Br 85% |
| 107.7 | 92.9 | A | 0.343 | 0.0 | 86 3 10 | Br 83% |
| 108.3 | 92.4 | A | 0.512 | 0.0 | 32 1 67 | Br 83% |
| 112.6 | 88.8 | A | 0.658 | 0.0 | 5 17 78 | Br 84% |
| 113.2 | 88.4 | A | 2.20 | 0.1 | 38 1 61 | Br 85% |
| 113.7 | 88.0 | A | 0.828 | 0.0 | 57 5 38 | Br 89% |
| 115.2 | 86.8 | A | 0.149 | 0.0 | 16 20 65 | Br 83% |
| 119.4 | 83.8 | A | 1.73 | 0.1 | 22 20 59 | Br 86% |
| 122.5 | 81.6 | A | 0.680 | 0.0 | 11 89 0 | Br 86% |
| 124.8 | 80.1 | A | 0.489 | 0.0 | 0 89 11 | Br 87% |
| 125.8 | 79.5 | A | 0.452 | 0.0 | 16 80 4 | Br 89% |
| 126.7 | 78.9 | A | 0.820 | 0.0 | 35 65 0 | Br 90% |
| 128.1 | 78.0 | A | 6.17 | 0.3 | 30 68 2 | Br 92% |
| 133.5 | 74.9 | A | 0.623 | 0.0 | 0 2 98 | Br 93% |
| 135.8 | 73.7 | A | 0.186 | 0.0 | 18 55 27 | Br 90% |
| 136.8 | 73.1 | A | 3.47 | 0.1 | 3 0 97 | Br 89% |
| 138.7 | 72.1 | A | 6.91 | 0.3 | 51 42 7 | Br 79%, Ga 16% |
| 141.5 | 70.7 | A | 10.5 | 0.4 | 23 7 70 | Br 88% |
| 144.3 | 69.3 | A | 6.59 | 0.3 | 47 47 6 | Br 80% |
| 145.6 | 68.7 | A | 5.79 | 0.2 | 2 15 83 | Br 85% |
| 148.2 | 67.5 | A | 0.0241 | 0.0 | 57 0 43 | Br 83% |
| 151.7 | 65.9 | A | 0.195 | 0.0 | 17 46 37 | Br 91% |
| 152.4 | 65.6 | A | 3.18 | 0.1 | 4 38 57 | Br 82% |
| 156.5 | 63.9 | A | 5.45 | 0.2 | 35 0 65 | Br 83% |
| 157.1 | 63.7 | A | 1.72 | 0.1 | 35 1 64 | Br 92% |
| 158.7 | 63.0 | A | 0.438 | 0.0 | 61 5 34 | Br 95% |
| 158.8 | 63.0 | A | 6.47 | 0.3 | 58 8 34 | Br 85% |
| 167.5 | 59.7 | A | 0.0899 | 0.0 | 57 41 2 | Br 63%, Ag 36% |
| 168.7 | 59.3 | A | 0.0964 | 0.0 | 40 60 0 | Br 63%, Ag 35% |
| 170.4 | 58.7 | A | 4.37 | 0.2 | 48 18 35 | Br 75%, Ag 23% |
| 171.1 | 58.4 | A | 8.69 | 0.4 | 55 10 35 | Br 76%, Ag 22% |
| 183.6 | 54.5 | A | 1.24 | 0.1 | 57 0 43 | Br 73%, Ga 22% |
| 188.6 | 53.0 | A | 0.0128 | 0.0 | 81 19 0 | Br 84% |
| 189.9 | 52.7 | A | 0.483 | 0.0 | 68 9 23 | Br 52%, Ga 25%, Cr 22% |
| 190.5 | 52.5 | A | 0.876 | 0.0 | 57 6 37 | Br 83% |
| 194.8 | 51.3 | A | 0.360 | 0.0 | 67 1 32 | Br 95% |
| 203.4 | 49.2 | A | 0.0267 | 0.0 | 36 21 43 | Br 52%, Ga 23%, Cr 22% |
| 203.9 | 49.0 | A | 2.46 | 0.1 | 19 57 24 | Br 48%, Ga 24%, Cr 24% |
| 221.1 | 45.2 | A | 2.59 | 0.1 | 7 8 84 | Ga 39%, Br 39%, Cr 16% |
| 232.7 | 43.0 | A | 14.8 | 0.6 | 20 67 14 | Cr 67%, Al 17% |
| 235.8 | 42.4 | A | 3.59 | 0.1 | 19 44 37 | Br 38%, O 30%, Cr 24% |
| 238.9 | 41.9 | A | 37.9 | 1.6 | 42 56 2 | Cr 40%, Br 38% |
| 239.4 | 41.8 | A | 32.0 | 1.3 | 23 75 2 | Br 36%, Cr 28%, O 26% |
| 241.3 | 41.4 | A | 2.08 | 0.1 | 30 63 8 | Cr 44%, Br 37% |
| 250.0 | 40.0 | A | 15.5 | 0.6 | 61 5 34 | O 44%, Cr 33%, Br 22% |
| 250.1 | 40.0 | A | 15.2 | 0.6 | 16 2 82 | Cr 30%, Br 30%, O 29% |
| 254.3 | 39.3 | A | 25.0 | 1.0 | 15 41 43 | Br 34%, Cr 25%, O 23% |
| 255.0 | 39.2 | A | 15.8 | 0.7 | 6 39 55 | Cr 48%, Br 29%, O 17% |
| 259.4 | 38.5 | A | 17.7 | 0.7 | 78 6 16 | Cr 46%, O 32%, Br 20% |
| 260.3 | 38.4 | A | 40.3 | 1.7 | 14 12 74 | Cr 49%, Br 31% |
| 266.6 | 37.5 | A | 17.5 | 0.7 | 7 2 91 | Cr 41%, O 29%, Br 24% |
| 273.7 | 36.5 | A | 33.0 | 1.4 | 14 65 21 | Br 42%, Al 36% |
| 280.5 | 35.6 | A | 6.43 | 0.3 | 6 50 44 | Ga 41%, Br 30%, Cr 17% |
| 282.5 | 35.4 | A | 33.7 | 1.4 | 7 17 76 | Ga 41%, Br 29%, Cr 16% |
| 284.7 | 35.1 | A | 7.65 | 0.3 | 23 1 76 | Ga 35%, Cr 31%, Br 28% |
| 290.7 | 34.4 | A | 3.46 | 0.1 | 3 28 69 | Cr 36%, Br 24%, Ga 23% |
| 292.7 | 34.2 | A | 4.11 | 0.2 | 39 13 48 | Ga 32%, Br 30%, Cr 29% |
| 294.4 | 34.0 | A | 4.73 | 0.2 | 66 32 2 | Cr 31%, Br 28%, Ga 27% |
| 297.2 | 33.6 | A | 25.7 | 1.1 | 59 41 0 | Ga 42%, Br 28%, Cr 20% |
| 298.9 | 33.5 | A | 192 | 8.0 | 58 42 0 | Ga 31%, Cr 27%, Br 21% |
| 304.7 | 32.8 | A | 23.3 | 1.0 | 61 37 1 | O 38%, Cr 33%, Br 15% |
| 308.6 | 32.4 | A | 4.54 | 0.2 | 57 42 1 | Cr 30%, Ga 26%, O 22% |
| 317.8 | 31.5 | A | 54.3 | 2.3 | 67 33 0 | Ga 56%, Br 33% |
| 341.2 | 29.3 | A | 6.30 | 0.3 | 0 9 91 | Ga 54%, Cr 30% |
| 346.6 | 28.9 | A | 27.9 | 1.2 | 14 6 79 | Al 63%, Br 16% |
| 347.8 | 28.8 | A | 50.4 | 2.1 | 14 8 77 | Al 64%, Br 15% |
| 362.1 | 27.6 | A | 42.6 | 1.8 | 6 1 93 | Al 81%, Br 15% |
| 394.3 | 25.4 | A | 6.24 | 0.3 | 48 24 28 | Al 75% |
| 423.1 | 23.6 | A | 63.0 | 2.6 | 46 54 0 | Al 81%, Br 16% |
| 424.6 | 23.6 | A | 52.3 | 2.2 | 68 24 7 | Al 63% |
| 426.6 | 23.4 | A | 1.91 | 0.1 | 29 66 5 | Al 62% |
| 452.1 | 22.1 | A | 73.2 | 3.1 | 60 37 3 | Al 79% |
| 454.6 | 22.0 | A | 140 | 5.9 | 63 34 3 | Al 73% |
| 459.2 | 21.8 | A | 3.63 | 0.2 | 52 47 2 | Al 75% |
| 472.0 | 21.2 | A | 28.8 | 1.2 | 27 1 72 | Al 39%, O 38%, Cr 19% |
| 540.3 | 18.5 | A | 253 | 10.6 | 5 5 90 | O 81% |
| 543.6 | 18.4 | A | 270 | 11.2 | 5 5 90 | O 79% |
| 554.4 | 18.0 | A | 0.650 | 0.0 | 0 99 1 | O 82% |
| 575.4 | 17.4 | A | 87.9 | 3.7 | 2 3 95 | Al 50%, O 47% |
| 742.8 | 13.5 | A | 123 | 5.1 | 37 57 7 | O 92%; stretches Ga–O |
| 814.9 | 12.3 | A | 256 | 10.7 | 32 50 18 | O 81%, Al 17%; stretches Al–O and Ga–O |
| 818.3 | 12.2 | A | 8.14 | 0.3 | 32 54 14 | O 81%, Al 16%; stretches Al–O and Ga–O |
| 867.9 | 11.5 | A | 132 | 5.5 | 36 57 7 | O 79%, Al 20%; stretches Al–O |

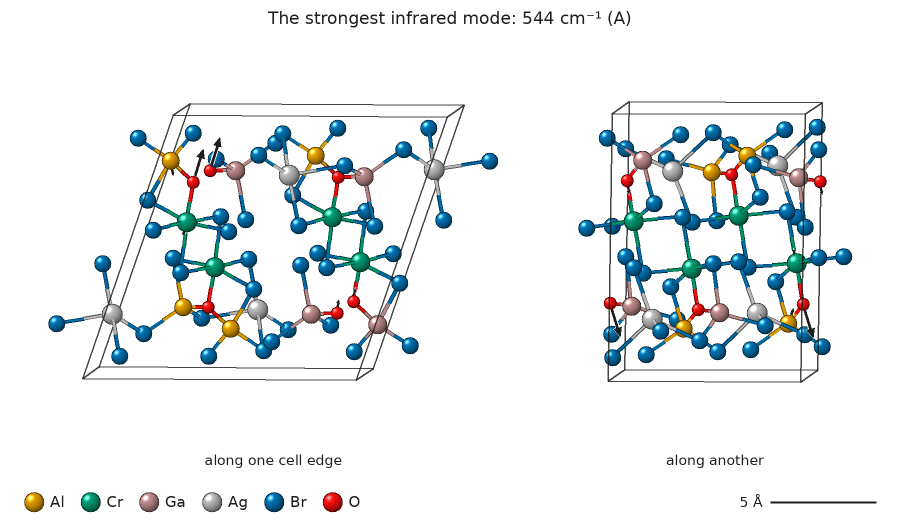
The strongest infrared mode of ordering F1-20 (P1), at 544 cm⁻¹ (A). Its kinetic energy and motion: O 79%. The arrows give the atoms' displacements, much enlarged and seen along two edges of the cell. Those under 15% of the largest are left out.

#### The spectrum

A line's oscillator tensor is S(αβ) = 4π(e²/4πε₀) p(α) p(β)/V, with e²/4πε₀ = 14.400 eV Å and V = 1535.03 Å³, times 521.47² to put it in cm⁻². With ε∞, from the permittivity's run, in the last row:

| cm⁻¹ | S xx | yy | zz | yz | xz | xy |
| --- | --- | --- | --- | --- | --- | --- |
| 11.0 | 0 | 0 | 0 | 0 | 0 | 0 |
| 16.3 | 0 | 0 | 0 | 0 | 0 | 0 |
| 20.4 | 0 | 1 | 0 | 0 | 0 | 0 |
| 21.2 | 0 | 0 | 0 | 0 | 0 | 0 |
| 23.5 | 1 | 0 | 0 | 0 | -1 | 0 |
| 23.9 | 0 | 0 | 0 | 0 | 0 | 0 |
| 24.3 | 4 | 0 | 2 | 1 | -3 | -1 |
| 24.8 | 49 | 9 | 19 | 13 | -31 | -21 |
| 25.3 | 2 | 0 | 3 | 1 | -3 | -1 |
| 26.2 | 1 | 0 | 2 | 0 | -1 | 0 |
| 27.4 | 4 | 78 | 24 | -43 | -10 | 17 |
| 29.5 | 0 | 2 | 0 | 1 | 0 | 0 |
| 30.3 | 0 | 24 | 1 | 5 | -1 | -2 |
| 30.9 | 3 | 491 | 11 | 75 | -6 | -41 |
| 34.7 | 0 | 0 | 0 | 0 | 0 | 0 |
| 36.9 | 0 | 0 | 0 | 0 | 0 | 0 |
| 37.2 | 0 | 1 | 2 | -1 | 1 | 0 |
| 38.2 | 4 | 3 | 23 | 9 | 10 | 4 |
| 38.7 | 41 | 21 | 185 | 63 | 87 | 30 |
| 41.4 | 0 | 0 | 0 | 0 | 0 | 0 |
| 42.3 | 0 | 0 | 0 | 0 | 0 | 0 |
| 43.0 | 0 | 0 | 0 | 0 | 0 | 0 |
| 43.4 | 1 | 0 | 1 | 0 | -1 | 0 |
| 45.9 | 9 | 7 | 30 | -15 | -16 | 8 |
| 46.3 | 6 | 6 | 17 | -10 | -10 | 6 |
| 47.0 | 0 | 0 | 0 | 0 | 0 | 0 |
| 48.2 | 6 | 0 | 1 | 0 | -3 | 0 |
| 48.4 | 4 | 0 | 1 | 0 | -2 | 1 |
| 48.9 | 8 | 0 | 2 | 0 | -4 | 0 |
| 49.4 | 20 | 0 | 11 | 2 | -15 | -2 |
| 49.9 | 3 | 0 | 1 | 0 | -2 | 0 |
| 51.8 | 41 | 2 | 8 | 4 | -18 | -8 |
| 52.3 | 167 | 0 | 19 | 2 | -56 | -7 |
| 53.9 | 15 | 7 | 1 | 2 | -3 | -11 |
| 55.0 | 7 | 7 | 0 | -1 | 1 | -7 |
| 55.8 | 127 | 200 | 8 | -41 | 33 | -160 |
| 56.2 | 1 | 10 | 4 | -6 | 2 | -3 |
| 56.7 | 4 | 24 | 3 | -8 | 3 | -9 |
| 58.8 | 2 | 0 | 0 | 0 | 0 | 0 |
| 62.1 | 0 | 0 | 2 | 0 | 1 | 0 |
| 64.9 | 3 | 0 | 1 | 0 | -2 | 0 |
| 65.8 | 6 | 1 | 43 | 5 | 16 | 2 |
| 67.6 | 15 | 10 | 182 | 44 | 52 | 12 |
| 72.7 | 1 | 2 | 0 | 1 | 0 | -1 |
| 75.6 | 136 | 5 | 4 | 5 | -24 | -26 |
| 76.4 | 46 | 0 | 0 | 0 | -3 | -4 |
| 77.6 | 4 | 15 | 3 | 7 | -4 | -7 |
| 79.4 | 47 | 171 | 17 | 53 | -28 | -89 |
| 80.8 | 55 | 85 | 6 | 23 | -19 | -69 |
| 82.8 | 104 | 329 | 13 | 65 | -36 | -185 |
| 83.8 | 2 | 111 | 6 | 26 | -4 | -16 |
| 85.3 | 6 | 34 | 7 | 16 | 7 | 15 |
| 85.4 | 34 | 152 | 5 | 27 | -13 | -71 |
| 86.9 | 16 | 46 | 1 | 8 | 5 | 27 |
| 87.6 | 20 | 418 | 5 | 47 | 10 | 92 |
| 88.3 | 7 | 109 | 4 | 21 | -5 | -27 |
| 89.1 | 7 | 103 | 0 | 7 | 2 | 26 |
| 91.3 | 1 | 17 | 5 | 10 | -2 | -4 |
| 92.1 | 45 | 3 | 0 | 1 | -3 | -11 |
| 93.4 | 70 | 30 | 0 | -4 | -6 | 46 |
| 94.3 | 87 | 140 | 18 | -50 | -39 | 110 |
| 95.1 | 51 | 219 | 13 | -54 | -26 | 105 |
| 95.8 | 10 | 92 | 0 | -6 | 2 | -30 |
| 98.6 | 3 | 59 | 2 | 11 | 2 | 13 |
| 99.7 | 33 | 80 | 6 | 21 | -14 | -52 |
| 101.2 | 1 | 85 | 22 | 43 | -5 | -10 |
| 102.0 | 17 | 0 | 42 | 4 | -27 | -3 |
| 104.3 | 27 | 9 | 56 | 23 | -39 | -16 |
| 105.3 | 15 | 449 | 237 | 326 | -60 | -83 |
| 105.9 | 92 | 2 | 83 | -14 | -87 | 15 |
| 107.0 | 135 | 11 | 243 | 53 | -181 | -39 |
| 107.7 | 39 | 1 | 5 | -3 | -13 | 7 |
| 108.3 | 22 | 1 | 45 | 6 | -31 | -4 |
| 112.6 | 4 | 14 | 68 | 31 | -17 | -8 |
| 113.2 | 109 | 3 | 178 | -21 | -139 | 17 |
| 113.7 | 62 | 6 | 41 | -15 | -51 | 19 |
| 115.2 | 3 | 4 | 13 | -7 | -6 | 3 |
| 119.4 | 50 | 45 | 134 | 77 | 81 | 47 |
| 122.5 | 10 | 80 | 0 | 3 | -1 | -28 |
| 124.8 | 0 | 57 | 7 | -20 | 0 | 1 |
| 125.8 | 9 | 48 | 2 | -10 | 5 | -21 |
| 126.7 | 38 | 70 | 0 | -5 | 3 | -51 |
| 128.1 | 244 | 555 | 12 | -83 | 55 | -368 |
| 133.5 | 0 | 1 | 80 | -11 | -1 | 0 |
| 135.8 | 4 | 13 | 7 | -9 | -5 | 8 |
| 136.8 | 12 | 0 | 444 | 6 | 73 | 1 |
| 138.7 | 462 | 383 | 64 | -156 | -172 | 421 |
| 141.5 | 317 | 95 | 969 | 303 | 554 | 173 |
| 144.3 | 408 | 409 | 50 | -143 | -143 | 408 |
| 145.6 | 15 | 116 | 631 | -270 | -97 | 42 |
| 148.2 | 2 | 0 | 1 | 0 | 2 | 0 |
| 151.7 | 4 | 12 | 9 | -11 | -6 | 7 |
| 152.4 | 19 | 160 | 239 | -196 | -67 | 55 |
| 156.5 | 249 | 3 | 465 | -35 | 340 | -25 |
| 157.1 | 79 | 2 | 145 | -19 | 107 | -14 |
| 158.7 | 35 | 3 | 20 | 8 | 26 | 10 |
| 158.8 | 493 | 68 | 291 | 141 | 379 | 183 |
| 167.5 | 7 | 5 | 0 | -1 | 1 | -6 |
| 168.7 | 5 | 8 | 0 | 0 | 0 | 6 |
| 170.4 | 274 | 101 | 200 | -142 | 234 | -166 |
| 171.1 | 628 | 116 | 398 | -215 | 500 | -271 |
| 183.6 | 93 | 1 | 69 | -7 | 80 | -8 |
| 188.6 | 1 | 0 | 0 | 0 | 0 | -1 |
| 189.9 | 43 | 6 | 15 | -9 | -25 | 16 |
| 190.5 | 66 | 7 | 42 | -17 | 53 | -21 |
| 194.8 | 32 | 1 | 15 | -3 | 22 | -5 |
| 203.4 | 1 | 1 | 2 | 1 | 1 | 1 |
| 203.9 | 61 | 186 | 77 | 120 | 68 | 107 |
| 221.1 | 25 | 29 | 287 | 91 | -84 | -27 |
| 232.7 | 383 | 1295 | 262 | -583 | -317 | 704 |
| 235.8 | 90 | 208 | 175 | -190 | -125 | 136 |
| 238.9 | 2079 | 2809 | 96 | -520 | -447 | 2417 |
| 239.4 | 962 | 3177 | 71 | -476 | -262 | 1749 |
| 241.3 | 82 | 171 | 21 | -60 | -41 | 118 |
| 250.0 | 1237 | 104 | 701 | -269 | 931 | -358 |
| 250.1 | 329 | 36 | 1632 | 243 | 733 | 109 |
| 254.3 | 503 | 1364 | 1423 | 1393 | 846 | 828 |
| 255.0 | 119 | 811 | 1145 | -963 | 369 | -311 |
| 259.4 | 1818 | 131 | 381 | -224 | 833 | -488 |
| 260.3 | 760 | 610 | 3930 | -1548 | 1728 | -681 |
| 266.6 | 162 | 36 | 2101 | -276 | 584 | -77 |
| 273.7 | 608 | 2838 | 894 | -1593 | -738 | 1314 |
| 280.5 | 50 | 424 | 372 | 397 | -137 | -146 |
| 282.5 | 327 | 743 | 3360 | 1580 | -1048 | -493 |
| 284.7 | 236 | 7 | 763 | 71 | -424 | -39 |
| 290.7 | 14 | 130 | 312 | 201 | 65 | 42 |
| 292.7 | 209 | 70 | 261 | -136 | -234 | 121 |
| 294.4 | 409 | 202 | 11 | -48 | 68 | -287 |
| 297.2 | 1994 | 1384 | 7 | -99 | 119 | -1661 |
| 298.9 | 14596 | 10587 | 46 | -698 | 820 | -12431 |
| 304.7 | 1887 | 1147 | 35 | -200 | 257 | -1471 |
| 308.6 | 339 | 252 | 6 | -38 | 44 | -292 |
| 317.8 | 4777 | 2343 | 16 | 191 | -273 | -3346 |
| 341.2 | 1 | 71 | 757 | 232 | 23 | 7 |
| 346.6 | 516 | 238 | 2917 | 833 | 1227 | 350 |
| 347.8 | 937 | 555 | 5139 | 1689 | 2195 | 721 |
| 362.1 | 336 | 31 | 5235 | 400 | 1326 | 101 |
| 394.3 | 391 | 200 | 229 | 214 | -300 | -279 |
| 423.1 | 3813 | 4465 | 3 | -119 | 110 | -4126 |
| 424.6 | 4709 | 1676 | 492 | -909 | 1523 | -2810 |
| 426.6 | 73 | 166 | 13 | 46 | -30 | -110 |
| 452.1 | 5748 | 3596 | 283 | 1009 | -1275 | -4546 |
| 454.6 | 11697 | 6180 | 561 | 1861 | -2561 | -8502 |
| 459.2 | 246 | 222 | 9 | 46 | -48 | -234 |
| 472.0 | 1030 | 32 | 2723 | -296 | 1675 | -182 |
| 540.3 | 1709 | 1501 | 30048 | 6715 | 7165 | 1601 |
| 543.6 | 1854 | 1705 | 31892 | 7373 | 7689 | 1778 |
| 554.4 | 0 | 84 | 1 | -9 | 0 | -3 |
| 575.4 | 243 | 341 | 10978 | 1936 | 1633 | 288 |
| 742.8 | 5977 | 9177 | 1068 | -3130 | -2526 | 7406 |
| 814.9 | 10668 | 16780 | 6188 | -10190 | -8125 | 13379 |
| 818.3 | 342 | 576 | 151 | -295 | -228 | 444 |
| 867.9 | 6228 | 9978 | 1203 | -3465 | -2738 | 7883 |
| ε∞ | 3.344 | 3.246 | 3.180 | -0.018 | 0.124 | -0.237 |

Each line is a damped oscillator, which adds S/(ω₀² − ω² − iγω) to ε∞. A harmonic calculation gives no γ, so for drawing and tabulating the curves it is set to 3 cm⁻¹ plus 2% of ω₀, which is a setting and not a result. The peaks' heights rest on that, and their areas don't. With the complex index N = √ε, the reflectivity at normal incidence is |(N − 1)/(N + 1)|² and the absorption coefficient is 4πω Im N, with ω in cm⁻¹. Where a line is strong enough for its longitudinal frequency to lie well above it compared with the damping, the real part of the permittivity along its polarisation is negative over much of the range between the two, so light of that polarisation is strongly reflected there (a reststrahlen band), with a peak reflectivity that depends on the assumed damping. The permittivity has off-diagonal entries, which mix the polarisations, so these curves from its diagonal are approximate.

| cm⁻¹ | ε xx (real, imaginary) | ε yy (real, imaginary) | ε zz (real, imaginary) | Reflectivity along x, y, z (%) | Mean absorption (cm⁻¹) |
| --- | --- | --- | --- | --- | --- |
| 10 | 4.60, 0.01 | 5.16, 0.04 | 4.49, 0.01 | 13.3 15.1 12.9 | 0.647 |
| 20 | 4.78, 0.10 | 5.62, 0.20 | 4.65, 0.07 | 13.9 16.6 13.4 | 6.92 |
| 30 | 4.43, 0.14 | 5.95, 4.18 | 4.49, 0.28 | 12.7 23.3 12.9 | 115 |
| 40 | 4.51, 0.28 | 3.66, 0.34 | 3.67, 1.00 | 13.0 9.9 10.8 | 69.6 |
| 50 | 4.96, 0.77 | 4.43, 0.22 | 4.05, 0.25 | 14.8 12.7 11.4 | 60.3 |
| 60 | 3.95, 0.24 | 4.00, 0.29 | 4.27, 0.13 | 11.0 11.2 12.1 | 41.2 |
| 70 | 4.43, 0.18 | 4.67, 0.19 | 3.85, 0.34 | 12.7 13.5 10.6 | 51.3 |
| 80 | 4.31, 0.57 | 5.37, 1.38 | 4.20, 0.15 | 12.5 16.7 11.9 | 157 |
| 90 | 4.30, 0.37 | 3.28, 1.48 | 4.37, 0.13 | 12.3 10.7 12.5 | 195 |
| 100 | 4.21, 0.32 | 3.45, 0.89 | 4.76, 0.37 | 12.0 9.8 13.9 | 168 |
| 110 | 4.06, 0.42 | 3.29, 0.37 | 3.99, 0.69 | 11.5 8.5 11.5 | 174 |
| 120 | 4.21, 0.25 | 3.97, 0.37 | 4.02, 0.39 | 11.9 11.1 11.3 | 125 |
| 130 | 4.25, 0.42 | 3.41, 0.76 | 4.59, 0.33 | 12.2 9.5 13.3 | 208 |
| 140 | 4.32, 1.04 | 3.69, 0.78 | 4.56, 1.55 | 13.0 10.5 14.6 | 474 |
| 150 | 4.01, 0.37 | 3.42, 0.36 | 3.59, 0.75 | 11.3 9.0 10.1 | 243 |
| 160 | 3.76, 0.76 | 3.58, 0.18 | 3.20, 0.74 | 10.8 9.6 8.7 | 301 |
| 170 | 4.04, 0.88 | 3.79, 0.26 | 3.65, 0.63 | 11.9 10.4 10.2 | 319 |
| 180 | 3.83, 0.20 | 3.86, 0.08 | 3.63, 0.16 | 10.5 10.6 9.7 | 84.9 |
| 190 | 4.03, 0.19 | 4.05, 0.08 | 3.83, 0.14 | 11.3 11.3 10.5 | 81.8 |
| 200 | 4.20, 0.11 | 4.27, 0.14 | 4.02, 0.11 | 11.9 12.1 11.2 | 74.2 |
| 210 | 4.40, 0.11 | 4.41, 0.16 | 4.18, 0.11 | 12.6 12.6 11.8 | 81.0 |
| 220 | 4.71, 0.18 | 4.86, 0.28 | 4.42, 0.28 | 13.6 14.2 12.7 | 158 |
| 230 | 5.25, 0.54 | 5.73, 1.12 | 4.69, 0.33 | 15.5 17.4 13.6 | 411 |
| 240 | 4.42, 1.90 | 3.43, 3.52 | 5.00, 0.57 | 15.0 18.3 14.8 | 1437 |
| 250 | 4.48, 1.41 | 3.64, 1.11 | 5.47, 2.15 | 14.1 10.9 18.1 | 1118 |
| 260 | 3.88, 1.64 | 3.31, 1.07 | 3.64, 3.03 | 12.9 9.7 16.7 | 1564 |
| 270 | 4.21, 0.66 | 4.19, 1.08 | 2.81, 1.44 | 12.2 12.7 9.3 | 948 |
| 280 | 4.91, 0.76 | 3.70, 1.16 | 3.44, 1.73 | 14.6 11.2 11.9 | 1083 |
| 290 | 6.24, 1.73 | 4.68, 1.37 | 2.34, 0.85 | 19.4 14.7 5.8 | 1128 |
| 300 | 2.30, 6.25 | 2.00, 4.48 | 2.83, 0.30 | 28.8 22.8 6.6 | 3480 |
| 310 | 1.59, 1.73 | 1.56, 1.14 | 3.24, 0.18 | 8.8 5.2 8.2 | 1424 |
| 320 | 1.39, 1.70 | 1.76, 0.93 | 3.59, 0.18 | 8.8 4.4 9.6 | 1371 |
| 330 | 2.06, 0.42 | 2.24, 0.26 | 4.01, 0.30 | 3.6 4.1 11.2 | 429 |
| 340 | 2.67, 0.32 | 2.63, 0.22 | 4.63, 1.07 | 6.0 5.7 14.1 | 588 |
| 350 | 2.63, 0.46 | 2.64, 0.27 | 2.74, 2.12 | 6.0 5.8 11.8 | 1213 |
| 360 | 2.88, 0.23 | 2.82, 0.11 | 2.99, 1.57 | 6.8 6.4 10.2 | 817 |
| 370 | 3.05, 0.14 | 2.98, 0.08 | 2.24, 0.57 | 7.4 7.1 4.6 | 386 |
| 380 | 3.27, 0.12 | 3.12, 0.08 | 2.73, 0.20 | 8.3 7.7 6.1 | 184 |
| 390 | 3.49, 0.17 | 3.27, 0.11 | 3.01, 0.15 | 9.2 8.3 7.2 | 195 |
| 400 | 3.64, 0.21 | 3.39, 0.14 | 3.14, 0.11 | 9.8 8.8 7.8 | 211 |
| 410 | 4.02, 0.36 | 3.66, 0.26 | 3.30, 0.09 | 11.3 9.9 8.4 | 311 |
| 420 | 4.38, 1.34 | 3.87, 1.02 | 3.44, 0.14 | 13.7 11.5 9.0 | 1074 |
| 430 | 2.97, 1.06 | 2.83, 0.70 | 3.46, 0.13 | 8.5 7.2 9.1 | 984 |
| 440 | 3.75, 0.75 | 3.33, 0.46 | 3.62, 0.12 | 10.7 8.8 9.7 | 641 |
| 450 | 4.17, 2.42 | 3.58, 1.39 | 3.77, 0.22 | 15.7 11.4 10.3 | 1858 |
| 460 | 1.38, 1.71 | 2.03, 0.95 | 3.82, 0.26 | 8.9 5.2 10.5 | 1984 |
| 470 | 1.95, 0.60 | 2.38, 0.26 | 3.91, 0.54 | 3.7 4.7 11.0 | 854 |
| 480 | 2.24, 0.26 | 2.63, 0.12 | 3.73, 0.30 | 4.1 5.7 10.2 | 409 |
| 490 | 2.51, 0.14 | 2.78, 0.08 | 4.03, 0.22 | 5.1 6.3 11.2 | 246 |
| 500 | 2.68, 0.09 | 2.89, 0.06 | 4.35, 0.26 | 5.9 6.7 12.4 | 228 |
| 510 | 2.82, 0.08 | 2.97, 0.05 | 4.80, 0.41 | 6.4 7.1 14.0 | 283 |
| 520 | 2.94, 0.09 | 3.06, 0.07 | 5.52, 0.79 | 6.9 7.4 16.5 | 464 |
| 530 | 3.08, 0.16 | 3.16, 0.13 | 6.79, 2.18 | 7.5 7.9 21.3 | 1099 |
| 540 | 3.03, 0.45 | 3.12, 0.40 | 5.15, 7.44 | 7.6 7.9 30.7 | 3708 |
| 550 | 2.74, 0.23 | 2.84, 0.22 | -0.63, 3.72 | 6.2 6.6 31.1 | 3728 |
| 560 | 2.85, 0.09 | 2.93, 0.08 | 0.79, 1.32 | 6.6 6.9 8.1 | 1557 |
| 570 | 2.94, 0.06 | 3.00, 0.07 | 1.77, 1.33 | 6.9 7.2 6.5 | 1216 |
| 580 | 2.96, 0.05 | 3.01, 0.06 | 1.03, 1.21 | 7.0 7.2 6.2 | 1362 |
| 590 | 3.01, 0.03 | 3.05, 0.03 | 1.40, 0.43 | 7.2 7.4 1.5 | 491 |
| 600 | 3.05, 0.02 | 3.08, 0.02 | 1.77, 0.23 | 7.4 7.5 2.2 | 246 |
| 610 | 3.08, 0.02 | 3.11, 0.02 | 2.01, 0.14 | 7.5 7.6 3.0 | 158 |
| 620 | 3.11, 0.02 | 3.14, 0.02 | 2.18, 0.10 | 7.6 7.7 3.7 | 116 |
| 630 | 3.13, 0.02 | 3.16, 0.02 | 2.31, 0.08 | 7.7 7.8 4.3 | 92.3 |
| 640 | 3.16, 0.02 | 3.18, 0.02 | 2.41, 0.06 | 7.8 7.9 4.7 | 77.9 |
| 650 | 3.18, 0.02 | 3.21, 0.02 | 2.49, 0.05 | 7.9 8.0 5.0 | 69.1 |
| 660 | 3.20, 0.02 | 3.23, 0.02 | 2.55, 0.04 | 8.0 8.1 5.3 | 64.2 |
| 670 | 3.23, 0.02 | 3.26, 0.02 | 2.61, 0.04 | 8.1 8.2 5.5 | 62.5 |
| 680 | 3.25, 0.02 | 3.29, 0.03 | 2.66, 0.03 | 8.2 8.3 5.7 | 64.1 |
| 690 | 3.28, 0.02 | 3.32, 0.03 | 2.70, 0.03 | 8.3 8.5 5.9 | 70.1 |
| 700 | 3.31, 0.03 | 3.36, 0.04 | 2.74, 0.03 | 8.4 8.6 6.1 | 83.2 |
| 710 | 3.35, 0.04 | 3.41, 0.06 | 2.78, 0.03 | 8.6 8.9 6.3 | 111 |
| 720 | 3.40, 0.07 | 3.49, 0.11 | 2.82, 0.03 | 8.8 9.2 6.4 | 177 |
| 730 | 3.48, 0.16 | 3.60, 0.25 | 2.86, 0.05 | 9.1 9.7 6.6 | 375 |
| 740 | 3.41, 0.43 | 3.50, 0.65 | 2.87, 0.09 | 9.1 9.7 6.7 | 985 |
| 750 | 3.09, 0.29 | 2.99, 0.45 | 2.84, 0.07 | 7.7 7.4 6.5 | 734 |
| 760 | 3.15, 0.12 | 3.09, 0.19 | 2.87, 0.04 | 7.8 7.6 6.7 | 318 |
| 770 | 3.24, 0.08 | 3.21, 0.12 | 2.91, 0.04 | 8.2 8.1 6.8 | 219 |
| 780 | 3.31, 0.08 | 3.33, 0.13 | 2.96, 0.04 | 8.5 8.5 7.0 | 227 |
| 790 | 3.40, 0.12 | 3.46, 0.18 | 3.01, 0.07 | 8.8 9.1 7.2 | 324 |
| 800 | 3.51, 0.23 | 3.62, 0.35 | 3.07, 0.13 | 9.3 9.8 7.5 | 638 |
| 810 | 3.50, 0.57 | 3.60, 0.90 | 3.07, 0.33 | 9.5 10.4 7.6 | 1637 |
| 820 | 2.95, 0.57 | 2.74, 0.90 | 2.75, 0.33 | 7.4 7.3 6.3 | 1835 |
| 830 | 2.94, 0.24 | 2.73, 0.37 | 2.75, 0.13 | 7.0 6.2 6.2 | 764 |
| 840 | 3.06, 0.14 | 2.91, 0.22 | 2.81, 0.07 | 7.5 6.9 6.4 | 433 |
| 850 | 3.16, 0.14 | 3.06, 0.22 | 2.86, 0.05 | 7.9 7.5 6.6 | 422 |
| 860 | 3.22, 0.26 | 3.16, 0.41 | 2.89, 0.07 | 8.2 8.0 6.7 | 741 |
| 870 | 3.01, 0.36 | 2.81, 0.58 | 2.87, 0.08 | 7.4 6.9 6.6 | 1092 |
| 880 | 2.93, 0.16 | 2.69, 0.26 | 2.87, 0.04 | 6.9 6.0 6.6 | 514 |
| 890 | 2.99, 0.08 | 2.78, 0.12 | 2.89, 0.02 | 7.1 6.3 6.7 | 241 |
| 900 | 3.04, 0.04 | 2.85, 0.07 | 2.91, 0.02 | 7.3 6.6 6.8 | 142 |
| 910 | 3.07, 0.03 | 2.90, 0.05 | 2.93, 0.01 | 7.5 6.8 6.9 | 96.0 |
| 920 | 3.10, 0.02 | 2.94, 0.03 | 2.94, 0.01 | 7.6 6.9 6.9 | 71.1 |
| 930 | 3.12, 0.02 | 2.96, 0.02 | 2.95, 0.01 | 7.7 7.0 7.0 | 55.8 |
| 940 | 3.13, 0.01 | 2.99, 0.02 | 2.96, 0.01 | 7.7 7.1 7.0 | 45.6 |
| 950 | 3.14, 0.01 | 3.01, 0.02 | 2.97, 0.01 | 7.8 7.2 7.0 | 38.4 |
| 960 | 3.16, 0.01 | 3.02, 0.01 | 2.98, 0.01 | 7.8 7.3 7.1 | 33.0 |
| 970 | 3.16, 0.01 | 3.04, 0.01 | 2.98, 0.01 | 7.9 7.3 7.1 | 28.9 |
| 980 | 3.17, 0.01 | 3.05, 0.01 | 2.99, 0.00 | 7.9 7.4 7.1 | 25.6 |
| 990 | 3.18, 0.01 | 3.06, 0.01 | 3.00, 0.00 | 7.9 7.4 7.2 | 23.0 |
| 1000 | 3.19, 0.01 | 3.07, 0.01 | 3.00, 0.00 | 8.0 7.5 7.2 | 20.8 |
| 1010 | 3.19, 0.00 | 3.08, 0.01 | 3.01, 0.00 | 8.0 7.5 7.2 | 19.0 |

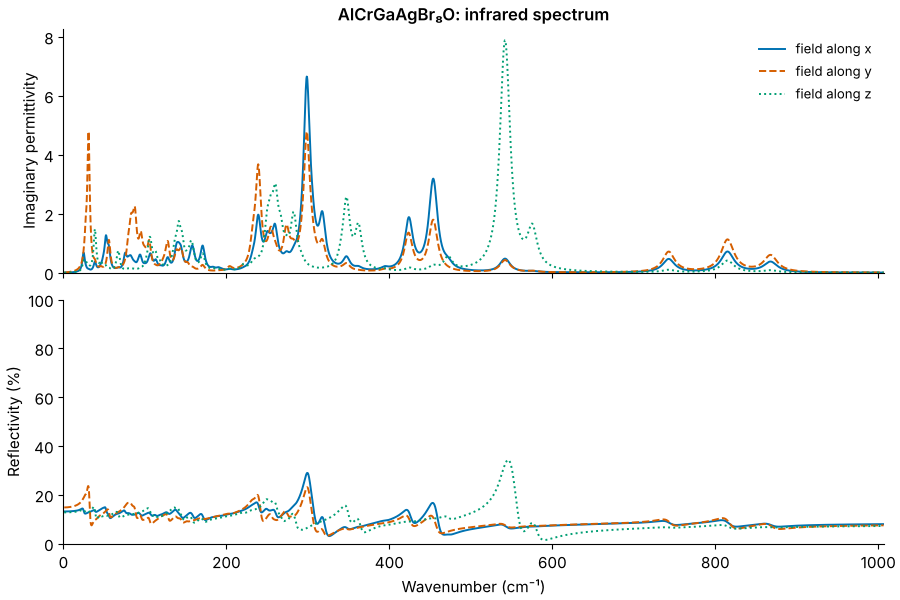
The imaginary permittivity (top) and the reflectivity at normal incidence (bottom) of ordering F1-20 (P1), for light polarised along each Cartesian axis. Each line has an assumed width of 3 cm⁻¹ plus 2% of its frequency.

Without damping, the widest bands of negative permittivity are 455–461 cm⁻¹ along x; 299–303 cm⁻¹ along y; 544–558 cm⁻¹ along z.

#### Error bars

The whole strength is 2396 ± 1 km/mol per formula unit. Worked out again, it changes by 0.1 with the field's response from the other k-mesh.

The error bars are numerical, and rounded up. They leave out the functional's own error, which is usually the larger, and all effects of temperature.

### The polymorph's average

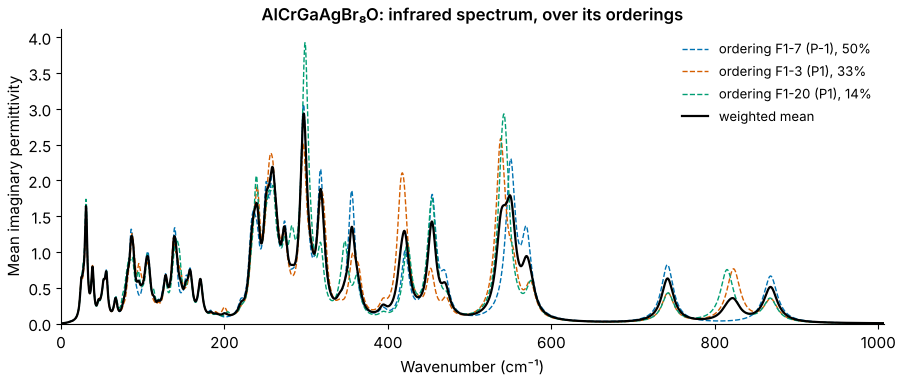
The infrared spectrum of each ordering that was calculated, with the share of the polymorph that it stands for at 300 K, and their mean, weighted by those shares alone. Real disorder would also widen the lines.

### Limits

Widths are assumed. Overtones, combinations, free carriers and the shifts that a powder's grains cause are left out.

## Raman spectrum: polymorph F1 of AlCrGaAgBr8O

Polymorph F1 of AlCrGaAgBr8O has several orderings, and each that is calculated stands for those nearest to it. At 300 K, ordering F1-7 (P-1) stands for 50% of the polymorph. Orderings that stand for the other 50% weren't taken further.

### The Raman tensors

A vibration scatters light if it changes the polarisability. The modes are from r²SCAN+rVV10 with a Hubbard U of 3.67 eV on Cr. Each allowed mode was frozen in, by 0.03 Å for the atom that moves most and in both senses, and ε∞ was calculated for both in HSE06, in our DFT code, on a mesh of 2×2×2 k-points. The slope of the polarisability is V/4π times that of ε∞, and was averaged over the symmetry. This took the place of third-order perturbation theory, which was used only without spin.

The log of the vibrations tells of the spins and the U.

Our DFT code returned these values of ε∞, as xx, yy, zz, yz, xz and xy, with the normal coordinate Q in Å √amu:

| cm⁻¹ | Symmetry | Q | At +Q | At −Q |
| --- | --- | --- | --- | --- |
| 16.3 | Ag | 1.1183 | 3.329415 3.239550 3.184721 -0.023820 0.118608 -0.233504 | 3.329563 3.239304 3.185049 -0.023887 0.118566 -0.234064 |
| 20.6 | Ag | 0.9688 | 3.330547 3.238396 3.184405 -0.024250 0.118940 -0.232049 | 3.328446 3.240549 3.185310 -0.023535 0.118144 -0.235505 |
| 23.5 | Ag | 0.9751 | 3.331757 3.239699 3.182093 -0.023244 0.117511 -0.233933 | 3.327259 3.239064 3.187648 -0.024515 0.119615 -0.233621 |
| 24.0 | Ag | 0.9711 | 3.328021 3.238832 3.187051 -0.024314 0.119334 -0.233252 | 3.331017 3.239917 3.182683 -0.023441 0.117780 -0.234298 |
| 25.4 | Ag | 1.3100 | 3.328916 3.239306 3.185927 -0.023246 0.118451 -0.233918 | 3.329959 3.239459 3.183902 -0.024459 0.118671 -0.233675 |
| 29.5 | Ag | 1.0319 | 3.327415 3.238441 3.187037 -0.024625 0.118676 -0.235350 | 3.331620 3.240420 3.182816 -0.023162 0.118410 -0.232275 |
| 30.5 | Ag | 1.1893 | 3.328860 3.238950 3.185304 -0.023995 0.118449 -0.234145 | 3.330278 3.239926 3.184682 -0.023749 0.118705 -0.233452 |
| 34.7 | Ag | 1.2410 | 3.327017 3.243197 3.184097 -0.023040 0.119199 -0.234067 | 3.332184 3.236122 3.185776 -0.024676 0.117885 -0.233595 |
| 36.7 | Ag | 0.9105 | 3.330099 3.239958 3.185945 -0.024566 0.119840 -0.233542 | 3.328861 3.238871 3.183861 -0.023262 0.117307 -0.234020 |
| 38.6 | Ag | 1.0114 | 3.331681 3.238774 3.187841 -0.025610 0.122313 -0.233346 | 3.327312 3.240034 3.181882 -0.022183 0.114913 -0.234213 |
| 41.4 | Ag | 1.0719 | 3.329437 3.239792 3.184846 -0.023899 0.118375 -0.233273 | 3.329814 3.239109 3.184891 -0.023844 0.118855 -0.234260 |
| 42.3 | Ag | 0.9256 | 3.329606 3.239586 3.185425 -0.022813 0.119158 -0.234712 | 3.329565 3.239419 3.184428 -0.024935 0.117892 -0.232792 |
| 43.2 | Ag | 0.8472 | 3.328975 3.239752 3.184661 -0.021570 0.120183 -0.235212 | 3.330116 3.239030 3.185240 -0.026247 0.116900 -0.232343 |
| 46.1 | Ag | 0.9608 | 3.329158 3.239372 3.185504 -0.023874 0.118079 -0.233811 | 3.329959 3.239479 3.184461 -0.023982 0.119076 -0.233759 |
| 46.7 | Ag | 0.7992 | 3.327737 3.239707 3.182741 -0.023927 0.117234 -0.231750 | 3.331304 3.239132 3.187072 -0.023853 0.119986 -0.235787 |
| 48.4 | Ag | 1.0731 | 3.328942 3.237690 3.187409 -0.024191 0.117385 -0.231796 | 3.330191 3.241250 3.182690 -0.023548 0.119851 -0.235697 |
| 48.8 | Ag | 0.8060 | 3.330759 3.239491 3.184364 -0.023796 0.118633 -0.234180 | 3.328294 3.239297 3.185412 -0.023990 0.118500 -0.233383 |
| 53.3 | Ag | 0.8462 | 3.330038 3.236953 3.188988 -0.023749 0.118357 -0.233515 | 3.329085 3.241919 3.180941 -0.023955 0.118737 -0.234081 |
| 55.2 | Ag | 1.0560 | 3.327983 3.239002 3.188998 -0.023542 0.119481 -0.233804 | 3.331167 3.239955 3.180932 -0.024169 0.117631 -0.233756 |
| 56.6 | Ag | 1.0366 | 3.327926 3.240681 3.184935 -0.024385 0.118811 -0.233901 | 3.331286 3.238357 3.185002 -0.023375 0.118279 -0.233606 |
| 58.7 | Ag | 0.6785 | 3.326146 3.240512 3.190489 -0.024450 0.119223 -0.235461 | 3.332872 3.238330 3.179292 -0.023327 0.117932 -0.232068 |
| 62.4 | Ag | 1.0034 | 3.335070 3.235209 3.185269 -0.024245 0.116497 -0.233162 | 3.324363 3.243839 3.184715 -0.023536 0.120516 -0.234413 |
| 65.6 | Ag | 0.8087 | 3.331869 3.239894 3.183329 -0.023967 0.118839 -0.234231 | 3.327358 3.238925 3.186657 -0.023846 0.118405 -0.233445 |
| 76.5 | Ag | 1.1214 | 3.331743 3.246477 3.184579 -0.023225 0.119452 -0.233702 | 3.327841 3.232956 3.185785 -0.024550 0.117821 -0.234046 |
| 79.6 | Ag | 0.9652 | 3.328643 3.240259 3.184311 -0.026896 0.122372 -0.234549 | 3.330651 3.238779 3.185967 -0.020924 0.114775 -0.232998 |
| 80.8 | Ag | 0.9157 | 3.336583 3.236664 3.183809 -0.024858 0.118888 -0.232549 | 3.322771 3.242395 3.186246 -0.022877 0.118312 -0.235091 |
| 82.9 | Ag | 0.8313 | 3.328843 3.240519 3.184318 -0.022031 0.118620 -0.232886 | 3.330438 3.238494 3.185675 -0.025723 0.118534 -0.234680 |
| 84.9 | Ag | 1.0730 | 3.332249 3.244614 3.181403 -0.028407 0.121258 -0.235608 | 3.327434 3.234945 3.188866 -0.019313 0.115937 -0.232186 |
| 87.9 | Ag | 0.9292 | 3.327189 3.240674 3.185830 -0.025412 0.115871 -0.235274 | 3.332231 3.238482 3.184432 -0.022373 0.121354 -0.232358 |
| 90.0 | Ag | 0.9407 | 3.318760 3.247020 3.184645 -0.021831 0.120099 -0.235786 | 3.340667 3.232302 3.185288 -0.025969 0.117044 -0.231879 |
| 90.7 | Ag | 0.8295 | 3.330846 3.237803 3.183753 -0.025958 0.122186 -0.232873 | 3.328244 3.241147 3.186211 -0.021834 0.114967 -0.234645 |
| 92.5 | Ag | 0.7551 | 3.328100 3.241479 3.186209 -0.018783 0.115832 -0.232896 | 3.331035 3.237528 3.183793 -0.028967 0.121332 -0.234717 |
| 97.0 | Ag | 0.8756 | 3.330195 3.239448 3.184642 -0.022828 0.119224 -0.233080 | 3.329444 3.239714 3.185412 -0.025030 0.117735 -0.234274 |
| 99.8 | Ag | 0.8109 | 3.332559 3.234316 3.184821 -0.024500 0.117435 -0.232126 | 3.326859 3.245063 3.185145 -0.023292 0.119743 -0.235669 |
| 103.0 | Ag | 0.9006 | 3.333218 3.232369 3.182584 -0.024729 0.116631 -0.231604 | 3.326300 3.247041 3.187530 -0.022967 0.120507 -0.236122 |
| 105.2 | Ag | 1.0002 | 3.325685 3.237548 3.180341 -0.027826 0.120425 -0.235241 | 3.334001 3.242004 3.190017 -0.019937 0.116733 -0.232373 |
| 107.4 | Ag | 0.6555 | 3.332302 3.235695 3.182230 -0.022828 0.116637 -0.231693 | 3.326756 3.243158 3.187582 -0.024956 0.120563 -0.235875 |
| 108.9 | Ag | 0.5691 | 3.330830 3.240698 3.182332 -0.022662 0.117816 -0.234227 | 3.328208 3.238128 3.187439 -0.025170 0.119409 -0.233411 |
| 109.5 | Ag | 0.8415 | 3.333413 3.237901 3.188662 -0.026330 0.116018 -0.233143 | 3.326152 3.241468 3.181701 -0.021477 0.121150 -0.234355 |
| 114.3 | Ag | 0.6376 | 3.330047 3.237711 3.187231 -0.025459 0.118348 -0.233312 | 3.329072 3.241197 3.182694 -0.022365 0.118866 -0.234295 |
| 121.2 | Ag | 0.7546 | 3.329004 3.239719 3.184338 -0.023283 0.118455 -0.233597 | 3.330333 3.239437 3.185957 -0.024496 0.118772 -0.233954 |
| 125.5 | Ag | 0.6537 | 3.328538 3.238997 3.189245 -0.022106 0.118866 -0.231087 | 3.330676 3.240140 3.180727 -0.025654 0.118387 -0.236582 |
| 127.1 | Ag | 0.6140 | 3.330243 3.239781 3.180755 -0.024918 0.119404 -0.236008 | 3.328854 3.239183 3.189138 -0.022881 0.117811 -0.231641 |
| 135.5 | Ag | 0.6043 | 3.331453 3.244164 3.184313 -0.026425 0.115107 -0.225818 | 3.327815 3.235063 3.185587 -0.021419 0.122073 -0.241585 |
| 138.0 | Ag | 0.7374 | 3.328727 3.239675 3.187394 -0.023707 0.116043 -0.232746 | 3.330703 3.239576 3.182645 -0.024229 0.121093 -0.234721 |
| 139.4 | Ag | 0.9905 | 3.325664 3.232106 3.189722 -0.022277 0.119640 -0.240864 | 3.334559 3.248008 3.180696 -0.025570 0.117502 -0.226788 |
| 151.6 | Ag | 0.7283 | 3.331750 3.241453 3.182352 -0.027243 0.119483 -0.226761 | 3.327651 3.237800 3.187742 -0.020573 0.117669 -0.240759 |
| 151.9 | Ag | 0.8530 | 3.330354 3.239785 3.185868 -0.025016 0.117239 -0.231273 | 3.329666 3.239766 3.184296 -0.022718 0.119926 -0.236844 |
| 158.5 | Ag | 0.6339 | 3.342534 3.252318 3.186308 -0.023234 0.115440 -0.238313 | 3.317441 3.227121 3.183600 -0.024613 0.121823 -0.229824 |
| 158.8 | Ag | 0.9508 | 3.332441 3.242236 3.184966 -0.024314 0.119264 -0.233992 | 3.328711 3.238016 3.185503 -0.023610 0.118330 -0.234734 |
| 167.7 | Ag | 0.6796 | 3.334141 3.245752 3.190105 -0.027172 0.119886 -0.231209 | 3.325411 3.233439 3.179701 -0.020758 0.117455 -0.236715 |
| 170.5 | Ag | 0.7119 | 3.329322 3.239903 3.184715 -0.024940 0.118864 -0.233107 | 3.330872 3.239411 3.185265 -0.023168 0.118795 -0.235221 |
| 184.0 | Ag | 0.9552 | 3.310062 3.221489 3.166559 -0.027314 0.120049 -0.228644 | 3.350721 3.258879 3.204830 -0.020302 0.117253 -0.239431 |
| 190.1 | Ag | 0.6366 | 3.329623 3.237643 3.184104 -0.026065 0.118630 -0.234784 | 3.329367 3.240989 3.185661 -0.021623 0.118592 -0.233088 |
| 194.9 | Ag | 0.8420 | 3.311246 3.220671 3.167723 -0.025883 0.119735 -0.232835 | 3.348607 3.259131 3.202901 -0.021764 0.117378 -0.234853 |
| 221.9 | Ag | 0.6993 | 3.320691 3.228715 3.176583 -0.022904 0.118200 -0.236213 | 3.338957 3.250818 3.193751 -0.024998 0.119083 -0.231267 |
| 232.4 | Ag | 0.3957 | 3.329148 3.239069 3.185601 -0.024551 0.118416 -0.233692 | 3.329785 3.239502 3.184276 -0.023138 0.118870 -0.234184 |
| 237.1 | Ag | 0.2413 | 3.330521 3.240123 3.185749 -0.023782 0.118680 -0.234012 | 3.328426 3.238638 3.184069 -0.023970 0.118497 -0.233579 |
| 239.1 | Ag | 0.4366 | 3.332217 3.240439 3.185045 -0.023848 0.118823 -0.235444 | 3.326927 3.238323 3.184962 -0.023831 0.118383 -0.232254 |
| 254.1 | Ag | 0.8182 | 3.330565 3.243805 3.181535 -0.023771 0.116655 -0.230495 | 3.329282 3.235806 3.188843 -0.024086 0.120417 -0.236918 |
| 258.1 | Ag | 0.4243 | 3.330162 3.239669 3.185839 -0.024510 0.119166 -0.233217 | 3.329171 3.239283 3.184247 -0.023346 0.118218 -0.234384 |
| 262.6 | Ag | 0.3100 | 3.332980 3.241435 3.186213 -0.024155 0.118607 -0.235487 | 3.326053 3.237364 3.183638 -0.023607 0.118557 -0.232103 |
| 273.5 | Ag | 0.4772 | 3.330054 3.238815 3.184784 -0.025201 0.118140 -0.235010 | 3.329325 3.240524 3.185339 -0.022613 0.118978 -0.232427 |
| 286.0 | Ag | 0.5531 | 3.328962 3.237735 3.185628 -0.027144 0.119129 -0.233764 | 3.330635 3.242029 3.184749 -0.020743 0.118126 -0.233801 |
| 291.7 | Ag | 0.4917 | 3.328568 3.237193 3.183897 -0.023411 0.120463 -0.232895 | 3.331441 3.242080 3.186511 -0.024449 0.116905 -0.234860 |
| 297.7 | Ag | 0.5570 | 3.322868 3.238772 3.187048 -0.022482 0.117765 -0.232223 | 3.337100 3.240784 3.183422 -0.025416 0.119643 -0.235659 |
| 304.8 | Ag | 0.2920 | 3.329057 3.238310 3.184660 -0.023932 0.118727 -0.232833 | 3.330245 3.240690 3.185344 -0.023901 0.118552 -0.234904 |
| 318.2 | Ag | 0.5087 | 3.327761 3.240543 3.183527 -0.025584 0.120736 -0.233920 | 3.331809 3.238654 3.186792 -0.022172 0.116359 -0.233821 |
| 341.8 | Ag | 0.5687 | 3.336005 3.242863 3.188353 -0.022972 0.117779 -0.238199 | 3.324036 3.236632 3.182229 -0.024840 0.119543 -0.229474 |
| 366.6 | Ag | 0.3107 | 3.329983 3.237632 3.185713 -0.023307 0.118654 -0.236642 | 3.329079 3.241259 3.184175 -0.024491 0.118514 -0.230883 |
| 394.0 | Ag | 0.3220 | 3.329790 3.239575 3.184463 -0.022712 0.118823 -0.234148 | 3.329400 3.239545 3.185549 -0.025120 0.118321 -0.233270 |
| 424.1 | Ag | 0.2459 | 3.330497 3.239435 3.184105 -0.024379 0.119040 -0.233935 | 3.328535 3.239453 3.185680 -0.023388 0.118144 -0.233683 |
| 450.0 | Ag | 0.2602 | 3.329234 3.239694 3.183727 -0.025181 0.119256 -0.234077 | 3.329773 3.239143 3.186215 -0.022552 0.117886 -0.233519 |
| 471.5 | Ag | 0.2775 | 3.329710 3.239553 3.184578 -0.022987 0.117529 -0.234837 | 3.329339 3.239275 3.185424 -0.024747 0.119632 -0.232705 |
| 553.0 | Ag | 0.1939 | 3.330394 3.240083 3.185414 -0.024750 0.119034 -0.233269 | 3.328469 3.238581 3.184461 -0.022957 0.118167 -0.234324 |
| 578.3 | Ag | 0.2715 | 3.334774 3.243572 3.188956 -0.025361 0.119476 -0.235264 | 3.324374 3.235333 3.181355 -0.022468 0.117801 -0.232284 |
| 742.8 | Ag | 0.1768 | 3.329184 3.239210 3.184956 -0.023918 0.118488 -0.233681 | 3.329931 3.239779 3.184868 -0.023917 0.118665 -0.233768 |
| 868.9 | Ag | 0.1905 | 3.329427 3.239411 3.185446 -0.024160 0.118230 -0.233774 | 3.329600 3.239480 3.184264 -0.023676 0.118908 -0.233690 |

So the Raman tensors, in Å²/√amu, are as follows, with one for each partner of a degenerate mode.

| cm⁻¹ | Symmetry | xx | yy | zz | yz | xz | xy |
| --- | --- | --- | --- | --- | --- | --- | --- |
| 16.3 | Ag | -0.008 | 0.013 | -0.018 | 0.004 | 0.002 | 0.031 |
| 20.6 | Ag | 0.132 | -0.136 | -0.057 | -0.045 | 0.050 | 0.218 |
| 23.5 | Ag | 0.282 | 0.040 | -0.348 | 0.080 | -0.132 | -0.020 |
| 24.0 | Ag | -0.188 | -0.068 | 0.275 | -0.055 | 0.098 | 0.066 |
| 25.4 | Ag | -0.049 | -0.007 | 0.094 | 0.057 | -0.010 | -0.011 |
| 29.5 | Ag | -0.249 | -0.117 | 0.250 | -0.087 | 0.016 | -0.182 |
| 30.5 | Ag | -0.073 | -0.050 | 0.032 | -0.013 | -0.013 | -0.036 |
| 34.7 | Ag | -0.254 | 0.348 | -0.083 | 0.081 | 0.065 | -0.023 |
| 36.7 | Ag | 0.083 | 0.073 | 0.140 | -0.087 | 0.170 | 0.032 |
| 38.6 | Ag | 0.264 | -0.076 | 0.360 | -0.207 | 0.447 | 0.052 |
| 41.4 | Ag | -0.021 | 0.039 | -0.003 | -0.003 | -0.027 | 0.056 |
| 42.3 | Ag | 0.003 | 0.011 | 0.066 | 0.140 | 0.084 | -0.127 |
| 43.2 | Ag | -0.082 | 0.052 | -0.042 | 0.337 | 0.237 | -0.207 |
| 46.1 | Ag | -0.051 | -0.007 | 0.066 | 0.007 | -0.063 | -0.003 |
| 46.7 | Ag | -0.273 | 0.044 | -0.331 | -0.006 | -0.210 | 0.309 |
| 48.4 | Ag | -0.071 | -0.203 | 0.269 | -0.037 | -0.140 | 0.222 |
| 48.8 | Ag | 0.187 | 0.015 | -0.079 | 0.015 | 0.010 | -0.060 |
| 53.3 | Ag | 0.069 | -0.359 | 0.581 | 0.015 | -0.027 | 0.041 |
| 55.2 | Ag | -0.184 | -0.055 | 0.467 | 0.036 | 0.107 | -0.003 |
| 56.6 | Ag | -0.198 | 0.137 | -0.004 | -0.060 | 0.031 | -0.017 |
| 58.7 | Ag | -0.606 | 0.196 | 1.008 | -0.101 | 0.116 | -0.305 |
| 62.4 | Ag | 0.652 | -0.525 | 0.034 | -0.043 | -0.245 | 0.076 |
| 65.6 | Ag | 0.341 | 0.073 | -0.251 | -0.009 | 0.033 | -0.059 |
| 76.5 | Ag | 0.213 | 0.737 | -0.066 | 0.072 | 0.089 | 0.019 |
| 79.6 | Ag | -0.127 | 0.094 | -0.105 | -0.378 | 0.481 | -0.098 |
| 80.8 | Ag | 0.922 | -0.382 | -0.163 | -0.132 | 0.038 | 0.170 |
| 82.9 | Ag | -0.117 | 0.149 | -0.100 | 0.271 | 0.006 | 0.132 |
| 84.9 | Ag | 0.274 | 0.551 | -0.425 | -0.518 | 0.303 | -0.195 |
| 87.9 | Ag | -0.332 | 0.144 | 0.092 | -0.200 | -0.361 | -0.192 |
| 90.0 | Ag | -1.423 | 0.956 | -0.042 | 0.269 | 0.198 | -0.254 |
| 90.7 | Ag | 0.192 | -0.246 | -0.181 | -0.304 | 0.532 | 0.131 |
| 92.5 | Ag | -0.237 | 0.320 | 0.195 | 0.824 | -0.445 | 0.147 |
| 97.0 | Ag | 0.052 | -0.019 | -0.054 | 0.154 | 0.104 | 0.083 |
| 99.8 | Ag | 0.429 | -0.810 | -0.024 | -0.091 | -0.174 | 0.267 |
| 103.0 | Ag | 0.469 | -0.995 | -0.336 | -0.120 | -0.263 | 0.306 |
| 105.2 | Ag | -0.508 | -0.272 | -0.591 | -0.482 | 0.226 | -0.175 |
| 107.4 | Ag | 0.517 | -0.696 | -0.499 | 0.198 | -0.366 | 0.390 |
| 108.9 | Ag | 0.281 | 0.276 | -0.548 | 0.269 | -0.171 | -0.088 |
| 109.5 | Ag | 0.527 | -0.259 | 0.505 | -0.352 | -0.373 | 0.088 |
| 114.3 | Ag | 0.093 | -0.334 | 0.435 | -0.297 | -0.050 | 0.094 |
| 121.2 | Ag | -0.108 | 0.023 | -0.131 | 0.098 | -0.026 | 0.029 |
| 125.5 | Ag | -0.200 | -0.107 | 0.796 | 0.332 | 0.045 | 0.514 |
| 127.1 | Ag | 0.138 | 0.059 | -0.834 | -0.203 | 0.158 | -0.435 |
| 135.5 | Ag | 0.368 | 0.920 | -0.129 | -0.506 | -0.704 | 1.594 |
| 138.0 | Ag | -0.164 | 0.008 | 0.393 | 0.043 | -0.418 | 0.164 |
| 139.4 | Ag | -0.549 | -0.981 | 0.557 | 0.203 | 0.132 | -0.868 |
| 151.6 | Ag | 0.344 | 0.306 | -0.452 | -0.559 | 0.152 | 1.174 |
| 151.9 | Ag | 0.049 | 0.001 | 0.113 | -0.165 | -0.192 | 0.399 |
| 158.5 | Ag | 2.419 | 2.429 | 0.261 | 0.133 | -0.615 | -0.818 |
| 158.8 | Ag | 0.240 | 0.271 | -0.035 | -0.045 | 0.060 | 0.048 |
| 167.7 | Ag | 0.785 | 1.107 | 0.935 | -0.577 | 0.218 | 0.495 |
| 170.5 | Ag | -0.133 | 0.042 | -0.047 | -0.152 | 0.006 | 0.181 |
| 184.0 | Ag | -2.601 | -2.391 | -2.448 | -0.448 | 0.179 | 0.690 |
| 190.1 | Ag | 0.025 | -0.321 | -0.149 | -0.426 | 0.004 | -0.163 |
| 194.9 | Ag | -2.711 | -2.791 | -2.552 | -0.299 | 0.171 | 0.146 |
| 221.9 | Ag | -1.596 | -1.931 | -1.500 | 0.183 | -0.077 | -0.432 |
| 232.4 | Ag | -0.098 | -0.067 | 0.205 | -0.218 | -0.070 | 0.076 |
| 237.1 | Ag | 0.530 | 0.376 | 0.425 | 0.048 | 0.046 | -0.110 |
| 239.1 | Ag | 0.740 | 0.296 | 0.012 | -0.002 | 0.062 | -0.446 |
| 254.1 | Ag | 0.096 | 0.597 | -0.546 | 0.024 | -0.281 | 0.480 |
| 258.1 | Ag | 0.143 | 0.056 | 0.229 | -0.168 | 0.137 | 0.168 |
| 262.6 | Ag | 1.365 | 0.802 | 0.507 | -0.108 | 0.010 | -0.667 |
| 273.5 | Ag | 0.093 | -0.219 | -0.071 | -0.331 | -0.107 | -0.331 |
| 286.0 | Ag | -0.185 | -0.474 | 0.097 | -0.707 | 0.111 | 0.004 |
| 291.7 | Ag | -0.357 | -0.607 | -0.325 | 0.129 | 0.442 | 0.244 |
| 297.7 | Ag | -1.561 | -0.221 | 0.398 | 0.322 | -0.206 | 0.377 |
| 304.8 | Ag | -0.249 | -0.498 | -0.143 | -0.006 | 0.037 | 0.433 |
| 318.2 | Ag | -0.486 | 0.227 | -0.392 | -0.410 | 0.526 | -0.012 |
| 341.8 | Ag | 1.286 | 0.669 | 0.658 | 0.201 | -0.189 | -0.937 |
| 366.6 | Ag | 0.178 | -0.713 | 0.302 | 0.233 | 0.027 | -1.133 |
| 394.0 | Ag | 0.074 | 0.006 | -0.206 | 0.457 | 0.095 | -0.167 |
| 424.1 | Ag | 0.487 | -0.004 | -0.391 | -0.246 | 0.223 | -0.062 |
| 450.0 | Ag | -0.127 | 0.129 | -0.584 | -0.617 | 0.322 | -0.131 |
| 471.5 | Ag | 0.082 | 0.061 | -0.186 | 0.387 | -0.463 | -0.469 |
| 553.0 | Ag | 0.607 | 0.473 | 0.300 | -0.565 | 0.273 | 0.333 |
| 578.3 | Ag | 2.340 | 1.854 | 1.710 | -0.651 | 0.377 | -0.670 |
| 742.8 | Ag | -0.258 | -0.197 | 0.030 | -0.001 | -0.061 | 0.030 |
| 868.9 | Ag | -0.055 | -0.022 | 0.379 | -0.155 | -0.217 | -0.027 |

### The lines of a powder

A powder sees only a tensor's mean a and its anisotropy γ, summed in squares over any partners. The activity, here for each primitive cell, is 45a² + 7γ², and the depolarisation ratio is 3γ²/(45a² + 4γ²), which is 0.75 unless the mode keeps the whole symmetry. For the strongest line, at 195 cm⁻¹ (Ag), a² = 7.2073 and γ² = 0.4641 Å⁴/amu, so 45a² + 7γ² = 327.58. A line's area is the activity times (ν₀ − ν)⁴ (n + 1)/ν, where ν₀ is the laser's 18,797 cm⁻¹ and n is the mode's occupation, here 0.646 at 300 K. As the share of the light that is sent straight back, this line's is 126 × 10⁻⁹ per cm and steradian.

| cm⁻¹ | Symmetry | a² | γ² | Activity (Å⁴/amu) | Depolarisation | Area (strongest = 100) | Kinetic energy and motion |
| --- | --- | --- | --- | --- | --- | --- | --- |
| 16.3 | Ag | 0 | 0.0036 | 0.0262 | 0.71 | 0.8 | Br 61%, Ag 30% |
| 20.6 | Ag | 0.0004 | 0.213 | 1.51 | 0.73 | 29.1 | Br 56%, Ag 40% |
| 23.5 | Ag | 0.0001 | 0.375 | 2.63 | 0.75 | 39.3 | Br 61%, Ag 31% |
| 24.0 | Ag | 0 | 0.224 | 1.57 | 0.75 | 22.6 | Br 63%, Ag 31% |
| 25.4 | Ag | 0.0002 | 0.0266 | 0.193 | 0.70 | 2.5 | Br 66%, Ag 16% |
| 29.5 | Ag | 0.0015 | 0.323 | 2.33 | 0.71 | 22.4 | Br 65%, Ag 26% |
| 30.5 | Ag | 0.0009 | 0.0139 | 0.139 | 0.43 | 1.3 | Br 71%, Ag 23% |
| 34.7 | Ag | 0 | 0.323 | 2.26 | 0.75 | 15.9 | Br 76%, Ag 17% |
| 36.7 | Ag | 0.0097 | 0.117 | 1.25 | 0.39 | 7.9 | Br 63%, Ag 29% |
| 38.6 | Ag | 0.0333 | 0.894 | 7.76 | 0.53 | 44.5 | Br 64%, Ag 29% |
| 41.4 | Ag | 0 | 0.0146 | 0.104 | 0.74 | 0.5 | Br 72% |
| 42.3 | Ag | 0.0007 | 0.131 | 0.952 | 0.71 | 4.6 | Br 93% |
| 43.2 | Ag | 0.0006 | 0.652 | 4.59 | 0.74 | 21.2 | Br 78%, Ag 19% |
| 46.1 | Ag | 0 | 0.0227 | 0.160 | 0.75 | 0.7 | Br 86% |
| 46.7 | Ag | 0.0348 | 0.541 | 5.35 | 0.43 | 21.3 | Br 91% |
| 48.4 | Ag | 0 | 0.389 | 2.72 | 0.75 | 10.1 | Br 87% |
| 48.8 | Ag | 0.0017 | 0.0666 | 0.541 | 0.59 | 2.0 | Br 78%, Ag 16% |
| 53.3 | Ag | 0.0094 | 0.672 | 5.13 | 0.65 | 15.9 | Br 77% |
| 55.2 | Ag | 0.0057 | 0.395 | 3.02 | 0.64 | 8.8 | Br 71%, Ag 22% |
| 56.6 | Ag | 0.0005 | 0.0994 | 0.717 | 0.71 | 2.0 | Br 83% |
| 58.7 | Ag | 0.0399 | 2.30 | 17.9 | 0.63 | 46.4 | Br 92% |
| 62.4 | Ag | 0.0029 | 1.24 | 8.83 | 0.73 | 20.3 | Br 82% |
| 65.6 | Ag | 0.0029 | 0.278 | 2.08 | 0.67 | 4.4 | Br 79% |
| 76.5 | Ag | 0.0867 | 0.538 | 7.67 | 0.27 | 12.1 | Br 79% |
| 79.6 | Ag | 0.0021 | 1.20 | 8.47 | 0.74 | 12.4 | Br 74%, Ga 15% |
| 80.8 | Ag | 0.0158 | 1.61 | 11.9 | 0.68 | 17.1 | Br 68%, Ga 18% |
| 82.9 | Ag | 0.0005 | 0.340 | 2.40 | 0.74 | 3.3 | Br 79% |
| 84.9 | Ag | 0.0178 | 1.95 | 14.5 | 0.68 | 18.9 | Br 84% |
| 87.9 | Ag | 0.0010 | 0.824 | 5.82 | 0.74 | 7.1 | Br 73%, Ga 18% |
| 90.0 | Ag | 0.0287 | 4.81 | 35.0 | 0.70 | 40.9 | Br 89% |
| 90.7 | Ag | 0.0062 | 1.34 | 9.68 | 0.71 | 11.2 | Br 83% |
| 92.5 | Ag | 0.0086 | 2.95 | 21.1 | 0.73 | 23.5 | Br 81% |
| 97.0 | Ag | 0 | 0.133 | 0.932 | 0.75 | 1.0 | Br 89% |
| 99.8 | Ag | 0.0182 | 1.51 | 11.4 | 0.66 | 11.1 | Br 85% |
| 103.0 | Ag | 0.0825 | 2.15 | 18.7 | 0.52 | 17.2 | Br 90% |
| 105.2 | Ag | 0.209 | 1.02 | 16.6 | 0.23 | 14.6 | Br 82% |
| 107.4 | Ag | 0.0510 | 2.25 | 18.0 | 0.60 | 15.3 | Br 85% |
| 108.9 | Ag | 0 | 1.01 | 7.08 | 0.75 | 5.9 | Br 83% |
| 109.5 | Ag | 0.0665 | 1.41 | 12.9 | 0.49 | 10.6 | Br 82% |
| 114.3 | Ag | 0.0042 | 0.743 | 5.39 | 0.71 | 4.1 | Br 90% |
| 121.2 | Ag | 0.0052 | 0.0540 | 0.611 | 0.36 | 0.4 | Br 83% |
| 125.5 | Ag | 0.0266 | 2.04 | 15.4 | 0.65 | 10.0 | Br 88% |
| 127.1 | Ag | 0.0450 | 1.64 | 13.5 | 0.57 | 8.5 | Br 90% |
| 135.5 | Ag | 0.149 | 10.7 | 81.7 | 0.65 | 46.2 | Br 91% |
| 138.0 | Ag | 0.0063 | 0.855 | 6.27 | 0.69 | 3.4 | Br 84% |
| 139.4 | Ag | 0.105 | 4.32 | 35.0 | 0.59 | 18.8 | Br 83% |
| 151.6 | Ag | 0.0044 | 5.75 | 40.5 | 0.74 | 18.9 | Br 89% |
| 151.9 | Ag | 0.0030 | 0.679 | 4.89 | 0.71 | 2.3 | Br 82% |
| 158.5 | Ag | 2.90 | 7.87 | 186 | 0.15 | 80.1 | Br 96% |
| 158.8 | Ag | 0.0252 | 0.109 | 1.89 | 0.21 | 0.8 | Br 88% |
| 167.7 | Ag | 0.888 | 1.95 | 53.6 | 0.12 | 21.0 | Br 64%, Ag 34% |
| 170.5 | Ag | 0.0021 | 0.191 | 1.43 | 0.67 | 0.5 | Br 72%, Ag 25% |
| 184.0 | Ag | 6.15 | 2.16 | 292 | 0.02 | 98.1 | Br 73%, Ga 22% |
| 190.1 | Ag | 0.0221 | 0.715 | 6.00 | 0.56 | 1.9 | Br 50%, Ga 26%, Cr 23% |
| 194.9 | Ag | 7.21 | 0.464 | 328 | 0.00 | 100.0 | Br 95% |
| 221.9 | Ag | 2.81 | 0.832 | 132 | 0.02 | 32.7 | Br 39%, Ga 38%, Cr 17% |
| 232.4 | Ag | 0.0002 | 0.258 | 1.81 | 0.74 | 0.4 | Cr 64%, Br 18% |
| 237.1 | Ag | 0.197 | 0.0681 | 9.34 | 0.02 | 2.1 | O 50%, Br 26%, Cr 18% |
| 239.1 | Ag | 0.122 | 1.01 | 12.6 | 0.32 | 2.8 | Br 42%, Cr 28%, O 15% |
| 254.1 | Ag | 0.0024 | 1.91 | 13.5 | 0.74 | 2.7 | Br 40%, Cr 27%, Ga 26% |
| 258.1 | Ag | 0.0203 | 0.248 | 2.65 | 0.39 | 0.5 | Cr 58%, Br 22%, O 16% |
| 262.6 | Ag | 0.795 | 1.94 | 49.3 | 0.13 | 9.3 | Cr 36%, O 33%, Br 25% |
| 273.5 | Ag | 0.0043 | 0.765 | 5.55 | 0.71 | 1.0 | Br 42%, Al 36% |
| 286.0 | Ag | 0.0351 | 1.78 | 14.1 | 0.61 | 2.3 | Ga 34%, Cr 32%, Br 28% |
| 291.7 | Ag | 0.185 | 0.887 | 14.5 | 0.22 | 2.3 | Cr 46%, Br 23%, Ga 18% |
| 297.7 | Ag | 0.213 | 3.87 | 36.7 | 0.46 | 5.7 | Ga 41%, Br 28%, Cr 18% |
| 304.8 | Ag | 0.0880 | 0.667 | 8.63 | 0.30 | 1.3 | O 35%, Cr 34%, Br 16% |
| 318.2 | Ag | 0.0471 | 1.78 | 14.6 | 0.58 | 2.1 | Ga 52%, Br 32% |
| 341.8 | Ag | 0.759 | 3.25 | 56.9 | 0.21 | 7.2 | Ga 54%, Cr 30% |
| 366.6 | Ag | 0.0060 | 4.93 | 34.8 | 0.74 | 4.0 | Al 81%, Br 15% |
| 394.0 | Ag | 0.0018 | 0.801 | 5.69 | 0.73 | 0.6 | Al 75% |
| 424.1 | Ag | 0.0009 | 0.924 | 6.51 | 0.74 | 0.6 | Al 81%, Br 16% |
| 450.0 | Ag | 0.0376 | 1.90 | 15.0 | 0.61 | 1.3 | Al 79% |
| 471.5 | Ag | 0.0002 | 1.82 | 12.8 | 0.75 | 1.0 | Al 40%, O 37%, Cr 18% |
| 553.0 | Ag | 0.212 | 1.58 | 20.6 | 0.30 | 1.3 | O 81% |
| 578.3 | Ag | 3.87 | 3.37 | 198 | 0.05 | 12.1 | Al 49%, O 48% |
| 742.8 | Ag | 0.0200 | 0.0833 | 1.48 | 0.20 | 0.1 | O 92%; stretches Ga–O |
| 868.9 | Ag | 0.0101 | 0.392 | 3.20 | 0.58 | 0.1 | O 79%, Al 20%; stretches Al–O |

The Raman tensors are static ones, which hold for a laser well below the crystal's electronic transitions. On its k-mesh, r²SCAN+rVV10+U gives 1.46 eV for both the gap and the smallest direct gap. The HSE06 run for the field gives a gap of 2.70 eV on its own mesh. The laser's 2.33 eV lies within the range of these gaps, so the light may be absorbed, and the scattering may be resonant or nearly so.

These gaps are only a guide to where absorption starts, since semilocal functionals tend to make gaps too small, a k-mesh can miss the band edges, and excitons are left out. The modes' frequencies and symmetries don't depend on the laser, but the strengths are those of scattering far from resonance, and a spectrum measured with this laser may have different ones.

A band gap doesn't give the energies of any transitions within the d shell of Cr, which can lie below it. One near the laser's energy could change the lines' strengths.

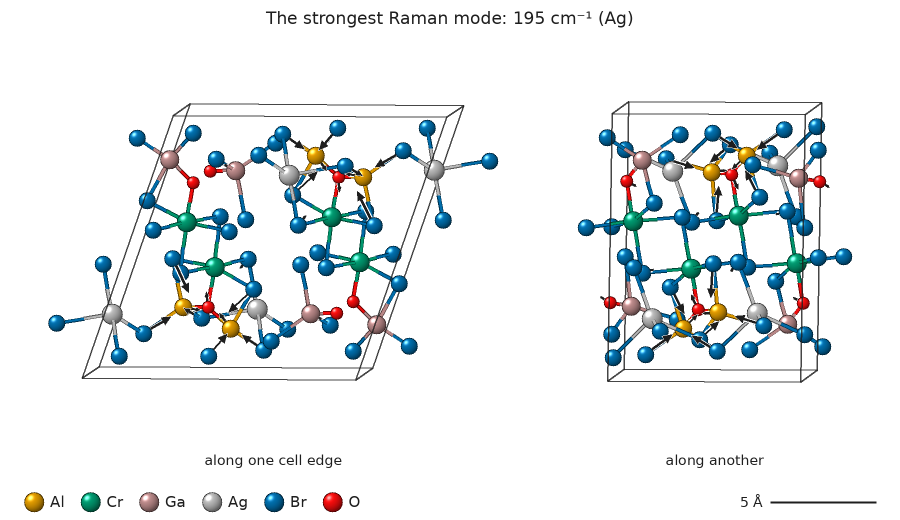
The strongest Raman mode of ordering F1-7 (P-1), at 195 cm⁻¹ (Ag). Its kinetic energy and motion: Br 95%. The arrows give the atoms' displacements, much enlarged and seen along two edges of the cell. Those under 15% of the largest are left out.

With each line a Lorentzian of 6 cm⁻¹, an assumed width, the spectrum's peaks are as follows, in % of the tallest.

| cm⁻¹ | Height |
| --- | --- |
| 24 | 81.4 |
| 38 | 70.8 |
| 46 | 54.7 |
| 58 | 65.7 |
| 81 | 48.2 |
| 90 | 78.0 |
| 106 | 47.5 |
| 126 | 25.5 |
| 136 | 56.9 |
| 158 | 83.0 |
| 167 | 33.0 |
| 184 | 99.3 |
| 195 | 100.0 |
| 222 | 32.4 |
| 238 | 6.5 |
| 254 | 4.8 |
| 262 | 10.0 |
| 273 | 2.5 |
| 286 | 3.7 |
| 292 | 4.3 |
| 298 | 6.5 |
| 318 | 2.5 |
| 342 | 7.0 |
| 366 | 4.0 |
| 394 | 0.8 |
| 424 | 0.7 |
| 450 | 1.3 |
| 472 | 1.1 |
| 553 | 1.4 |
| 578 | 11.2 |
| 869 | 0.1 |

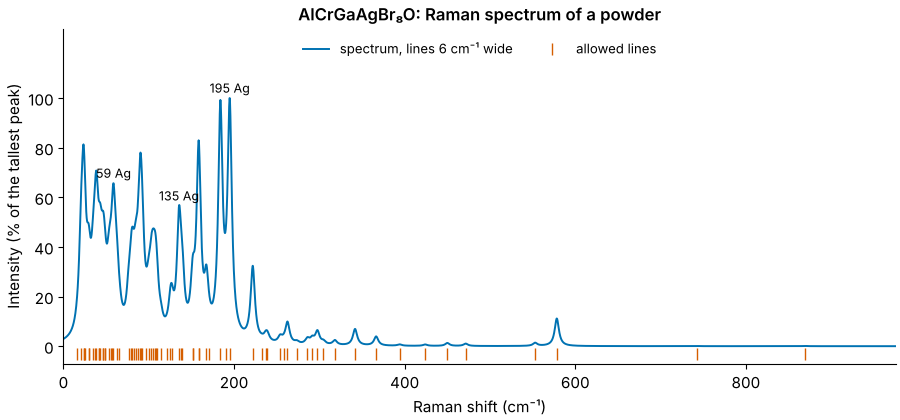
The Stokes Raman spectrum of a powder of ordering F1-7 (P-1), for a laser at 532 nm and 300 K, with resonance left out, with an assumed width of 6 cm⁻¹. The ticks mark every real line that symmetry allows.

### Error bars

Strong modes were repeated from a mesh of 3×2×2, which returned:

| cm⁻¹ | Symmetry | Q | At +Q | At −Q |
| --- | --- | --- | --- | --- |
| 194.9 | Ag | 0.8420 | 3.320141 3.221594 3.167992 -0.025907 0.119938 -0.232766 | 3.358105 3.260109 3.203182 -0.021784 0.117568 -0.234689 |
| 90.0 | Ag | 0.9407 | 3.327793 3.247972 3.184923 -0.021850 0.120301 -0.235625 | 3.350015 3.233251 3.185560 -0.025992 0.117232 -0.231808 |

For the mode at 195 cm⁻¹ (Ag), the tensor above, which is averaged over the symmetry, has a summed square of 21.93 Å⁴/amu. Times (8πQ/V)², with V = 1535.49 Å³, that is 0.004166 for the change in ε∞. The repeat gives 0.004216, which differs by 2%, rounded up. For the mode at 90 cm⁻¹ (Ag), the tensor above, which is averaged over the symmetry, has a summed square of 3.292 Å⁴/amu. Times (8πQ/V)², with V = 1535.49 Å³, that is 0.0007804 for the change in ε∞. The repeat gives 0.0007932, which differs by 2%, rounded up. The areas are uncertain by about as much.

The error bars are numerical, and rounded up. They leave out the functional's own error, which is usually the larger, and all effects of temperature.


```
Our DFT code, HSE06 with spin, ε∞ of a frozen mode: 52 atoms (P-1 at rest), 2×2×2 k-points, 500 eV, 8.3 min (median of 156 runs) on one NVIDIA GB200 GPU
Our DFT code, HSE06 with spin, ε∞ of a frozen mode, from a finer mesh: 52 atoms (P-1 at rest), 3×2×2 k-points, 500 eV, 10.2 min (median of 4 runs) on one NVIDIA GB200 GPU
```

### Limits

The polarisability is the static one. Widths are assumed, and overtones and longitudinal lines are left out.

## Isotope shifts of the vibrations: polymorph F1 of AlCrGaAgBr8O

### Ordering F1-7 (P-1)

It stands for 50% of the polymorph at 300 K. Its modes are its own, so what follows isn't averaged with other orderings.

The modes are from r²SCAN+rVV10 with a Hubbard U of 3.67 eV on Cr, in our DFT code. The log of the vibrations tells of the spins and the U.

Changing an isotope changes the masses and leaves the force constants alone, so the shifts show which atoms each line belongs to. The dynamical matrix was built again from the force constants that were calculated for the vibrations at Γ, with each of the elements below in turn given another mass, and modes were paired by the overlap of their eigenvectors. A star marks a pair whose squared overlap is under 0.7, where the new mass mixes neighbouring modes and the shift means little. The masses are physical constants.

| Element | Usual mass (amu) | Substituted mass (amu) |
| --- | --- | --- |
| O | 15.999 | 17.999 |
| Cr | 51.996 | 53.939 |
| Ga | 69.723 | 70.925 |
| Br | 79.904 | 80.916 |
| Ag | 107.868 | 108.905 |

| cm⁻¹ | Symmetry | O's share (%), and shift with ¹⁸O (cm⁻¹) | Cr's share (%), and shift with ⁵⁴Cr (cm⁻¹) | Ga's share (%), and shift with ⁷¹Ga (cm⁻¹) | Br's share (%), and shift with ⁸¹Br (cm⁻¹) | Ag's share (%), and shift with ¹⁰⁹Ag (cm⁻¹) |
| --- | --- | --- | --- | --- | --- | --- |
| 11.0 | Au | 0, 0.00 | 1, 0.00 | 3, 0.00 | 87, -0.06 | 8, 0.00 |
| 16.3 | Ag | 1, -0.01 | 6, -0.02 | 2, 0.00 | 61, -0.06 | 30, -0.02 |
| 20.6 | Ag | 0, 0.00 | 1, 0.00 | 2, 0.00 | 56, -0.07 | 40, -0.04 |
| 21.1 | Au | 1, -0.01 | 0, 0.00 | 6, -0.01 | 62, -0.08 | 29, -0.03 |
| 23.5 | Ag | 0, 0.00 | 1, 0.00 | 6, -0.01 | 61, -0.09 | 31, -0.04 |
| 24.0 | Ag | 0, 0.00 | 1, -0.01 | 3, -0.01 | 63, -0.10 | 31, -0.04 |
| 24.3 | Au | 1, -0.01 | 1, -0.01 | 3, -0.01 | 52, -0.08 | 43, -0.05 |
| 25.0 | Au | 0, -0.01 | 3, -0.01 | 2, 0.00 | 69, -0.11 | 25, -0.03 |
| 25.4 | Ag | 2, -0.03 | 7, -0.03 | 6, -0.01 | 66, -0.11 | 16, -0.02 |
| 26.1 | Au | 0, -0.01 | 1, 0.00 | 2, -0.01 | 76, -0.12 | 19, -0.02 |
| 27.5 | Au | 0, 0.00 | 3, -0.02 | 3, -0.01 | 69, -0.12 | 24, -0.03 |
| 29.5 | Ag | 1, -0.01 | 0, 0.00 | 6, -0.01 | 65, -0.12 | 26, -0.04 |
| 30.5 | Ag | 0, -0.01 | 3, -0.02 | 3, -0.01 | 71, -0.14 | 23, -0.03 |
| 30.7 | Au | 0, -0.01 | 2, -0.01 | 2, -0.01 | 50, -0.10 | 44, -0.06 |
| 34.7 | Ag | 1, -0.02 | 2, -0.01 | 3, -0.01 | 76, -0.17 | 17, -0.03 |
| 36.7 | Ag | 0, -0.01 | 0, 0.00 | 6, -0.02 | 63, -0.15 | 29, -0.05 |
| 37.1 | Au | 0, -0.01 | 1, 0.00 | 2, -0.01 | 80, -0.19 | 16, -0.03 |
| 38.6 | Ag | 0, -0.01 | 1, -0.01 | 2, -0.01 | 64, -0.16 | 29, -0.05 |
| 38.8 | Au | 0, 0.00 | 1, 0.00 | 0, 0.00 | 77, -0.19 | 22, -0.04 |
| 41.4 | Ag | 2, -0.04 | 5, -0.04 | 8, -0.03 | 72, -0.19 | 12, -0.02 |
| 42.3 | Ag | 0, -0.01 | 1, 0.00 | 2, -0.01 | 93, -0.25 | 3, -0.01 |
| 43.0 | Au | 2, -0.04 | 1, -0.01 | 4, -0.01 | 83, -0.23 | 9, -0.02 |
| 43.2 | Ag | 0, -0.01 | 1, -0.01 | 1, 0.00 | 78, -0.21 | 19, -0.04 |
| 46.0 | Au | 0, 0.00 | 1, -0.01 | 1, 0.00 | 94, -0.27 | 4, -0.01 |
| 46.1 | Ag | 1, -0.03 | 1, -0.01 | 3, -0.01 | 86, -0.25 | 8, -0.02 |
| 46.7 | Ag | 0, 0.00 | 1, -0.01 | 2, -0.01 | 91, -0.27 | 6, -0.01 |
| 47.9 | Au | 1, -0.02 | 1, -0.01 | 1, 0.00 | 85, -0.26 | 12, -0.03 |
| 48.4 | Ag | 0, 0.00 | 1, -0.01 | 3, -0.01 | 87, -0.27 | 7, -0.02 |
| 48.8 | Ag | 0, -0.01 | 1, -0.01 | 3, -0.01 | 78, -0.24 | 16, -0.04 |
| 48.9 | Au | 1, -0.02 | 1, -0.01 | 1, -0.01 | 87, -0.27 | 10, -0.02 |
| 49.8 | Au | 0, -0.01 | 1, -0.01 | 2, -0.01 | 76, -0.24 | 20, -0.05 |
| 51.6 | Au | 0, -0.01 | 1, -0.01 | 3, -0.02 | 70, -0.23 | 25, -0.06 |
| 52.5 | Au | 0, -0.02 | 1, -0.01 | 2, -0.01 | 85, -0.28 | 11, -0.03 |
| 53.3 | Ag | 2, -0.06 | 3, -0.03 | 6, -0.03 | 77, -0.26 | 10, -0.03 |
| 55.2 | Ag | 1, -0.03 | 2, -0.02 | 1, -0.01 | 71, -0.25 | 22, -0.06 |
| 55.6 | Au | 0, -0.01 | 0, 0.00 | 1, -0.01 | 80, -0.28 | 18, -0.05 |
| 56.2 | Au | 0, -0.02 | 2, -0.02 | 4, -0.02 | 81, -0.29 | 12, -0.03 |
| 56.6 | Ag | 1, -0.02 | 1, -0.01 | 3, -0.02 | 83, -0.29 | 10, -0.03 |
| 58.7 | Ag | 1, -0.05 | 1, -0.01 | 3, -0.01 | 92, -0.34 | 2, -0.01 |
| 62.4 | Ag | 1, -0.03 | 4, -0.04 | 5, -0.03 | 82, -0.32 | 7, -0.02 |
| 65.0 | Au | 1, -0.06 | 6, -0.07 | 8, -0.04 | 79, -0.32 | 4, -0.01 |
| 65.6 | Ag | 2, -0.07 | 3, -0.04 | 6, -0.03 | 79, -0.33 | 9, -0.03 |
| 66.8 | Au | 2, -0.08 | 5, -0.06 | 8, -0.04 | 73, -0.31 | 12, -0.04 |
| 74.4 | Au | 2, -0.09 | 4, -0.06 | 8, -0.05 | 72, -0.33 | 9, -0.03 |
| 76.5 | Ag | 1, -0.07 | 3, -0.04 | 9, -0.06 | 79, -0.38 | 5, -0.02 |
| 77.0 | Au | 0, -0.02 | 2, -0.03 | 18, -0.12 | 71, -0.34 | 7, -0.03 |
| 79.0 | Au | 1, -0.03 | 2, -0.03 | 13, -0.09 | 75, -0.37 | 7, -0.02 |
| 79.6 | Ag | 1, -0.03 | 4, -0.06 | 15, -0.11 | 74, -0.37 | 4, -0.01 |
| 80.8 | Ag | 0, -0.02 | 1, -0.01 | 18, -0.12 | 68, -0.35 | 12, -0.05 |
| 81.2 | Au | 1, -0.03 | 1, -0.01 | 19, -0.13 | 73, -0.37 | 5, -0.02 |
| 82.9 | Ag | 1, -0.04 | 1, -0.01 | 11, -0.08 | 79, -0.41 | 6, -0.02 |
| 84.9 | Ag | 1, -0.05 | 4, -0.06 | 8, -0.06 | 84, -0.45 | 2, -0.01 |
| 85.6 | Au | 1, -0.03 | 0, 0.00 | 3, -0.02 | 83, -0.45 | 11, -0.04 |
| 86.1 | Au | 0, -0.02 | 3, -0.05 | 6, -0.04 | 85, -0.46 | 4, -0.02 |
| 87.9 | Ag | 1, -0.06 | 0, -0.01 | 18, -0.14 | 73, -0.40 | 6, -0.03 |
| 88.4 | Au | 1, -0.08 | 1, -0.01 | 19, -0.14 | 77, -0.43 | 2, -0.01 |
| 90.0 | Ag | 0, -0.02 | 1, -0.01 | 2, -0.02 | 89, -0.50 | 4, -0.02 |
| 90.7 | Ag | 1, -0.07 | 1, -0.02 | 2, -0.02 | 83, -0.47 | 9, -0.04 |
| 91.6 | Au | 0, -0.02 | 0, 0.00 | 3, -0.02 | 82, -0.47 | 13, -0.06 |
| 92.5 | Ag | 1, -0.07 | 1, -0.01 | 6, -0.05 | 81, -0.47 | 8, -0.03 |
| 93.3 | Au | 2, -0.11 | 1, -0.03 | 4, -0.03 | 85, -0.50 | 3, -0.01 |
| 96.0 | Au | 1, -0.05 | 1, -0.02 | 6, -0.05 | 87, -0.52 | 2, -0.01 |
| 97.0 | Ag | 2, -0.13 | 6, -0.10 | 1, -0.01 | 89, -0.54 | 1, 0.00 |
| 99.2 | Au | 2, -0.10 | 5, -0.09 | 2, -0.02 | 88, -0.55 | 2, -0.01 |
| 99.8 | Ag | 1, -0.04 | 1, -0.02 | 8, -0.07 | 85, -0.53 | 2, -0.01 |
| 101.9 | Au | 1, -0.05 | 1, -0.02 | 3, -0.03 | 88, -0.56 | 5, -0.02 |
| 103.0 | Ag | 1, -0.04 | 1, -0.02 | 3, -0.03 | 90, -0.58 | 4, -0.02 |
| 104.2 | Au | 2, -0.15 | 4, -0.07 | 1, -0.01 | 80, -0.52 | 2, -0.01 |
| 105.2 | Ag | 2, -0.14 | 8, -0.16 | 1, -0.01 | 82, -0.54 | 1, -0.01 |
| 106.6 | Au | 1, -0.03 | 0, 0.00 | 1, -0.01 | 85, -0.57 | 9, -0.05 |
| 107.4 | Ag | 0, -0.03 | 1, -0.01 | 0, 0.00 | 85, -0.57 | 11, -0.05 |
| 108.4 | Au | 0, -0.03 | 0, -0.01 | 2, -0.02 | 86, -0.58 | 11, -0.05 |
| 108.9 | Ag | 0, -0.04 | 1, -0.02 | 1, -0.01 | 83, -0.57 | 12, -0.06 |
| 109.5 | Ag | 2, -0.10 | 4, -0.08 | 1, -0.01 | 82, -0.57 | 2, -0.01 |
| 113.4 | Au | 0, -0.01 | 1, -0.03 | 0, 0.00 | 88, -0.63 | 6, -0.03 |
| 114.3 | Ag | 0, -0.02 | 1, -0.02 | 0, 0.00 | 90, -0.64 | 4, -0.02 |
| 114.6 | Au | 2, -0.12 | 9, -0.19 | 3, -0.03 | 81, -0.58 | 1, -0.01 |
| 119.3 | Au | 1, -0.05 | 6, -0.13 | 3, -0.03 | 87, -0.65 | 2, -0.01 |
| 121.2 | Ag | 1, -0.09 | 5, -0.12 | 5, -0.05 | 83, -0.63 | 4, -0.02 |
| 124.3 | Au | 0, -0.03 | 2, -0.04 | 5, -0.06 | 86, -0.67 | 6, -0.04 |
| 125.5 | Ag | 0, -0.02 | 2, -0.06 | 3, -0.04 | 88, -0.69 | 5, -0.03 |
| 127.1 | Ag | 0, -0.02 | 3, -0.07 | 1, -0.01 | 90, -0.72 | 5, -0.03 |
| 128.0 | Au | 1, -0.06 | 1, -0.03 | 2, -0.02 | 91, -0.73 | 4, -0.03 |
| 133.1 | Au | 1, -0.06 | 1, -0.03 | 4, -0.05 | 92, -0.77 | 2, -0.01 |
| 135.5 | Ag | 1, -0.05 | 1, -0.03 | 5, -0.06 | 91, -0.78 | 2, -0.01 |
| 138.0 | Ag | 1, -0.07 | 1, -0.04 | 12, -0.15 | 84, -0.73 | 1, -0.01 |
| 138.2 | Au | 1, -0.11 | 1, -0.02 | 19, -0.23 | 76, -0.66 | 2, -0.02 |
| 139.4 | Ag | 1, -0.09 | 1, -0.02 | 11, -0.13 | 83, -0.73 | 3, -0.02 |
| 140.2 | Au | 0, -0.04 | 2, -0.06 | 7, -0.08 | 89, -0.78 | 1, -0.01 |
| 147.9 | Au | 1, -0.06 | 2, -0.05 | 1, -0.01 | 89, -0.83 | 4, -0.03 |
| 151.6 | Ag | 1, -0.10 | 1, -0.04 | 2, -0.02 | 89, -0.85 | 2, -0.02 |
| 151.9 | Ag | 1, -0.09 | 1, -0.02 | 2, -0.02 | 82, -0.78 | 11, -0.08 |
| 153.0 | Au | 2, -0.15 | 0, -0.01 | 0, 0.00 | 83, -0.80 | 7, -0.05 |
| 156.6 | Au | 1, -0.08 | 2, -0.06 | 1, -0.02 | 94, -0.93 | 1, -0.01 |
| 158.3 | Au | 1, -0.10 | 0, -0.01 | 1, -0.02 | 80, -0.80 | 14, -0.11 |
| 158.5 | Ag | 1, -0.06 | 2, -0.05 | 1, -0.01 | 96, -0.95 | 1, -0.01 |
| 158.8 | Ag | 1, -0.14 | 0, -0.01 | 1, -0.01 | 88, -0.87 | 5, -0.04 |
| 167.7 | Ag | 0, -0.02 | 1, -0.02 | 1, -0.01 | 64, -0.67 | 34, -0.27 |
| 168.3 | Au | 0, -0.04 | 0, -0.01 | 1, -0.01 | 64, -0.68 | 33, -0.27 |
| 170.5 | Ag | 1, -0.08 | 0, 0.00 | 1, -0.01 | 72, -0.77 | 25, -0.20 |
| 170.7 | Au | 0, -0.03 | 0, 0.00 | 0, 0.00 | 79, -0.84 | 20, -0.16 |
| 183.4 | Au | 2, -0.18 | 2, -0.08 | 23, -0.36 | 73, -0.84 | 1, -0.01 |
| 184.0 | Ag | 1, -0.17 | 2, -0.07 | 22, -0.35 | 73, -0.85 | 1, -0.01 |
| 190.1 | Ag | 1, -0.07 | 23, -0.83 | 26, -0.42 | 50, -0.60 | 0, 0.00 |
| 190.1 | Au | 0, -0.04 | 23, -0.83 | 26, -0.42 | 50, -0.60 | 0, 0.00 |
| 194.4 | Au | 1, -0.06 | 0, -0.01 | 0, 0.00 | 96, -1.17 | 1, -0.01 |
| 194.9 | Ag | 1, -0.08 | 0, -0.01 | 1, -0.01 | 95, -1.16 | 1, -0.01 |
| 220.1 | Au | 6, -1.26 | 14, -0.60 | 40, -0.75 | 40, -0.54 | 0, 0.00 |
| 221.9 | Ag | 6, -1.28 | 17, -0.72 | 38, -0.72 | 39, -0.53 | 0, 0.00 |
| 232.4 | Ag | 2, -0.03 | 64, -2.78 | 1, -0.03 | 18, -0.27 | 0, 0.00 |
| 232.4 | Au | 2, -0.10 | 68, -2.91 | 0, 0.00 | 13, -0.19 | 0, 0.00 |
| 235.7 | Au | 34, -7.27* | 20, -0.93 | 8, -0.16 | 38, -0.57 | 0, 0.00 |
| 237.1 | Ag | 50, -8.60 | 18, -0.84 | 4, -0.09 | 26, -0.40 | 0, 0.00 |
| 239.1 | Ag | 15, -0.57 | 28, -1.19 | 12, -0.25 | 42, -0.61 | 0, 0.00 |
| 240.0 | Au | 29, -1.69 | 25, -1.10 | 10, -0.20 | 35, -0.52 | 0, 0.00 |
| 251.0 | Au | 6, -0.98 | 29, -1.36 | 23, -0.49 | 41, -0.65 | 0, 0.00 |
| 254.1 | Ag | 6, -1.74 | 27, -1.29 | 26, -0.56 | 40, -0.64 | 0, 0.00 |
| 258.1 | Ag | 16, -3.27* | 58, -2.75 | 0, -0.01 | 22, -0.35 | 0, 0.00 |
| 258.7 | Au | 22, -4.96 | 54, -2.62 | 0, 0.00 | 21, -0.33 | 0, 0.00 |
| 262.6 | Ag | 33, -4.29* | 36, -1.73 | 6, -0.14 | 25, -0.40 | 0, 0.00 |
| 263.0 | Au | 27, -3.42 | 40, -1.90 | 5, -0.12 | 26, -0.42 | 0, 0.00 |
| 273.5 | Ag | 9, -1.41 | 10, -0.48 | 3, -0.08 | 42, -0.72 | 0, 0.00 |
| 273.8 | Au | 8, -1.35 | 11, -0.48 | 0, -0.01 | 43, -0.73 | 0, 0.00 |
| 283.4 | Au | 4, -0.62 | 36, -1.84 | 34, -0.81 | 26, -0.47 | 0, 0.00 |
| 286.0 | Ag | 3, -0.77 | 32, -1.67 | 34, -0.84 | 28, -0.51 | 0, 0.00 |
| 291.7 | Ag | 13, -2.33 | 46, -2.55 | 18, -0.50 | 23, -0.42 | 0, 0.00 |
| 292.2 | Au | 7, -1.26 | 34, -2.15 | 30, -0.82 | 29, -0.53 | 0, 0.00 |
| 296.8 | Au | 12, -2.70* | 27, -1.05 | 35, -0.82 | 26, -0.47 | 0, 0.00 |
| 297.7 | Ag | 13, -2.31 | 18, -0.77 | 41, -0.97 | 28, -0.51 | 0, 0.00 |
| 303.1 | Au | 45, -5.54* | 34, -1.79 | 6, -0.16 | 13, -0.24 | 0, 0.00 |
| 304.8 | Ag | 35, -4.38 | 34, -1.84 | 13, -0.34 | 16, -0.30 | 0, 0.00 |
| 317.7 | Au | 3, -0.46 | 7, -0.41 | 57, -1.53 | 33, -0.65 | 0, 0.00 |
| 318.2 | Ag | 5, -0.65 | 11, -0.60 | 52, -1.38 | 32, -0.64 | 0, 0.00 |
| 340.7 | Au | 2, -0.40 | 31, -1.85 | 55, -1.57 | 12, -0.25 | 0, 0.00 |
| 341.8 | Ag | 2, -0.36 | 30, -1.83 | 54, -1.57 | 12, -0.26 | 0, 0.00 |
| 355.8 | Au | 1, -0.17 | 2, -0.11 | 0, 0.00 | 16, -0.34 | 0, 0.00 |
| 366.6 | Ag | 2, -0.45 | 1, -0.09 | 1, -0.02 | 15, -0.35 | 0, 0.00 |
| 394.0 | Ag | 3, -0.82 | 7, -0.52 | 0, 0.00 | 14, -0.34 | 0, 0.00 |
| 394.1 | Au | 4, -0.94 | 7, -0.47 | 0, 0.00 | 14, -0.34 | 0, 0.00 |
| 421.2 | Au | 1, -0.28 | 0, -0.02 | 0, 0.00 | 17, -0.43 | 0, 0.00 |
| 424.1 | Ag | 2, -0.37 | 0, -0.04 | 0, -0.01 | 16, -0.43 | 0, 0.00 |
| 450.0 | Ag | 4, -1.54 | 3, -0.23 | 0, 0.00 | 14, -0.40 | 0, 0.00 |
| 454.2 | Au | 4, -1.88 | 2, -0.16 | 0, 0.00 | 14, -0.40 | 0, 0.00 |
| 469.9 | Au | 40, -11.25 | 19, -1.59 | 0, 0.00 | 4, -0.12 | 0, 0.00 |
| 471.5 | Ag | 37, -10.89 | 18, -1.51 | 0, 0.00 | 4, -0.13 | 0, 0.00 |
| 550.2 | Au | 84, -26.44 | 11, -1.11 | 2, -0.10 | 0, -0.01 | 0, 0.00 |
| 553.0 | Ag | 81, -25.81 | 10, -1.02 | 2, -0.10 | 0, -0.01 | 0, 0.00 |
| 569.7 | Au | 44, -12.49 | 1, -0.09 | 0, -0.01 | 1, -0.04 | 0, 0.00 |
| 578.3 | Ag | 48, -13.89 | 2, -0.18 | 0, -0.02 | 1, -0.04 | 0, 0.00 |
| 742.0 | Au | 92, -39.01 | 0, -0.03 | 7, -0.46 | 0, -0.01 | 0, 0.00 |
| 742.8 | Ag | 92, -39.05 | 0, -0.04 | 7, -0.46 | 0, -0.01 | 0, 0.00 |
| 868.3 | Au | 79, -39.05 | 0, -0.02 | 0, 0.00 | 0, 0.00 | 0, 0.00 |
| 868.9 | Ag | 79, -39.09 | 0, -0.02 | 0, 0.00 | 0, 0.00 | 0, 0.00 |

For a small change of mass, or a mode that the element dominates, and unless the mode mixes with a near one of its own symmetry, a shift is close to ω[√(1 − s(1 − m/m′)) − 1], where m and m′ are the two masses and s is the element's share of the kinetic energy. That is exact for a diatomic molecule, and for any mode to first order in the change of mass. For the mode at 869 cm⁻¹ (Ag) with ¹⁸O that is 868.9 × [√(1 − 0.794 × 0.1111) − 1] = -39.20 cm⁻¹, against -39.09 from the whole matrix. The shifts are harmonic, and leave out the change of volume and the disorder of a mixture of isotopes.

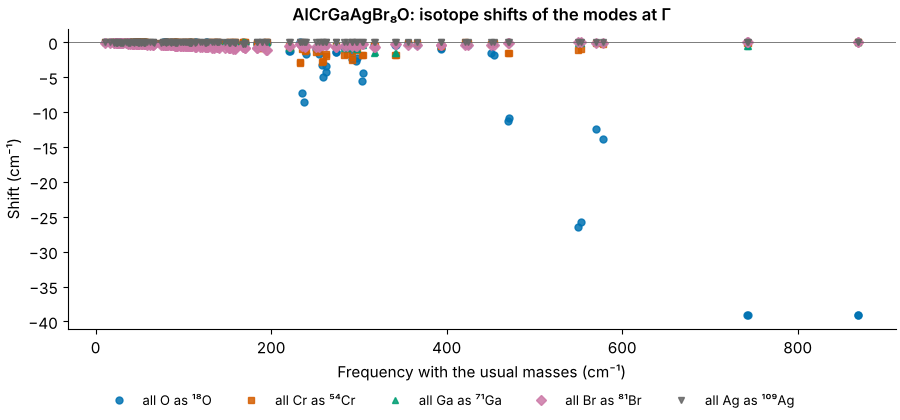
How far each real mode at Γ of ordering F1-7 (P-1) moves when all atoms of one element are given another isotope's mass.

### Ordering F1-3 (P1)

It stands for 33% of the polymorph at 300 K. Its modes are its own, so what follows isn't averaged with other orderings.

The modes are from r²SCAN+rVV10 with a Hubbard U of 3.67 eV on Cr, in our DFT code. The log of the vibrations tells of the spins and the U.

Changing an isotope changes the masses and leaves the force constants alone, so the shifts show which atoms each line belongs to. The dynamical matrix was built again from the force constants that were calculated for the vibrations at Γ, with each of the elements below in turn given another mass, and modes were paired by the overlap of their eigenvectors. A star marks a pair whose squared overlap is under 0.7, where the new mass mixes neighbouring modes and the shift means little. The masses are physical constants.

| Element | Usual mass (amu) | Substituted mass (amu) |
| --- | --- | --- |
| O | 15.999 | 17.999 |
| Cr | 51.996 | 53.939 |
| Ga | 69.723 | 70.925 |
| Br | 79.904 | 80.916 |
| Ag | 107.868 | 108.905 |

| cm⁻¹ | Symmetry | O's share (%), and shift with ¹⁸O (cm⁻¹) | Cr's share (%), and shift with ⁵⁴Cr (cm⁻¹) | Ga's share (%), and shift with ⁷¹Ga (cm⁻¹) | Br's share (%), and shift with ⁸¹Br (cm⁻¹) | Ag's share (%), and shift with ¹⁰⁹Ag (cm⁻¹) |
| --- | --- | --- | --- | --- | --- | --- |
| 11.2 | A | 0, 0.00 | 1, 0.00 | 3, 0.00 | 87, -0.06 | 8, 0.00 |
| 16.4 | A | 1, -0.01 | 6, -0.02 | 2, 0.00 | 61, -0.06 | 30, -0.02 |
| 20.8 | A | 0, 0.00 | 1, 0.00 | 3, 0.00 | 56, -0.07 | 40, -0.04 |
| 21.2 | A | 1, -0.01 | 0, 0.00 | 6, -0.01 | 62, -0.08 | 30, -0.03 |
| 23.7 | A | 0, 0.00 | 2, -0.01 | 3, -0.01 | 69, -0.10 | 25, -0.03 |
| 24.0 | A | 0, -0.01 | 0, 0.00 | 4, -0.01 | 57, -0.09 | 36, -0.04 |
| 24.7 | A | 1, -0.01 | 1, 0.00 | 1, 0.00 | 51, -0.08 | 44, -0.05 |
| 24.8 | A | 0, 0.00 | 3, -0.02 | 3, -0.01 | 70, -0.11 | 23, -0.03 |
| 25.4 | A | 2, -0.03 | 6, -0.03 | 6, -0.01 | 65, -0.10 | 18, -0.02 |
| 26.1 | A | 1, -0.01 | 1, 0.00 | 5, -0.01 | 75, -0.12 | 18, -0.02 |
| 27.5 | A | 0, 0.00 | 3, -0.02 | 3, -0.01 | 73, -0.13 | 20, -0.03 |
| 29.7 | A | 1, -0.01 | 0, 0.00 | 6, -0.02 | 66, -0.12 | 25, -0.04 |
| 30.6 | A | 0, -0.01 | 3, -0.02 | 2, 0.00 | 67, -0.13 | 27, -0.04 |
| 30.8 | A | 0, -0.01 | 2, -0.01 | 2, 0.00 | 53, -0.10 | 42, -0.06 |
| 34.7 | A | 1, -0.01 | 2, -0.01 | 3, -0.01 | 76, -0.16 | 17, -0.03 |
| 36.9 | A | 0, -0.01 | 0, 0.00 | 4, -0.01 | 69, -0.16 | 24, -0.04 |
| 37.0 | A | 0, -0.01 | 1, 0.00 | 4, -0.01 | 73, -0.17 | 21, -0.04 |
| 38.6 | A | 0, -0.01 | 1, -0.01 | 2, -0.01 | 66, -0.16 | 29, -0.05 |
| 38.7 | A | 0, 0.00 | 1, 0.00 | 1, 0.00 | 76, -0.18 | 22, -0.04 |
| 41.5 | A | 2, -0.04 | 5, -0.04 | 7, -0.02 | 73, -0.19 | 11, -0.02 |
| 42.4 | A | 0, -0.01 | 1, 0.00 | 2, -0.01 | 94, -0.25 | 2, 0.00 |
| 42.9 | A | 0, -0.02 | 1, -0.01 | 2, -0.01 | 78, -0.21 | 19, -0.04 |
| 43.1 | A | 1, -0.04 | 1, -0.01 | 5, -0.02 | 79, -0.21 | 13, -0.03 |
| 45.9 | A | 1, -0.02 | 1, -0.01 | 2, -0.01 | 88, -0.25 | 8, -0.02 |
| 46.2 | A | 0, -0.01 | 1, -0.01 | 1, -0.01 | 90, -0.26 | 7, -0.02 |
| 46.7 | A | 0, -0.01 | 1, -0.01 | 1, -0.01 | 92, -0.27 | 5, -0.01 |
| 47.7 | A | 0, -0.01 | 1, -0.01 | 4, -0.02 | 79, -0.24 | 15, -0.04 |
| 48.1 | A | 0, -0.01 | 1, -0.01 | 3, -0.01 | 83, -0.25 | 13, -0.03 |
| 48.3 | A | 0, -0.01 | 1, -0.01 | 3, -0.01 | 87, -0.26 | 8, -0.02 |
| 49.1 | A | 1, -0.02 | 1, 0.00 | 2, -0.01 | 88, -0.27 | 8, -0.02 |
| 50.0 | A | 0, -0.01 | 1, -0.01 | 2, -0.01 | 79, -0.25 | 15, -0.04 |
| 51.6 | A | 0, -0.01 | 1, -0.01 | 2, -0.01 | 69, -0.22 | 27, -0.07 |
| 51.9 | A | 0, -0.01 | 0, 0.00 | 3, -0.01 | 80, -0.26 | 16, -0.04 |
| 53.4 | A | 2, -0.06 | 4, -0.04 | 7, -0.03 | 79, -0.26 | 7, -0.02 |
| 54.7 | A | 0, -0.02 | 1, -0.01 | 2, -0.01 | 75, -0.26 | 22, -0.06 |
| 55.6 | A | 0, -0.01 | 1, -0.01 | 1, -0.01 | 78, -0.27 | 19, -0.05 |
| 56.1 | A | 1, -0.02 | 2, -0.02 | 4, -0.02 | 79, -0.28 | 13, -0.04 |
| 56.9 | A | 1, -0.02 | 1, -0.01 | 2, -0.01 | 84, -0.30 | 11, -0.03 |
| 58.3 | A | 1, -0.05 | 1, -0.01 | 4, -0.02 | 91, -0.33 | 1, 0.00 |
| 62.4 | A | 1, -0.04 | 4, -0.05 | 6, -0.03 | 81, -0.32 | 6, -0.02 |
| 65.1 | A | 1, -0.06 | 5, -0.06 | 7, -0.04 | 79, -0.33 | 6, -0.02 |
| 65.4 | A | 2, -0.06 | 4, -0.05 | 5, -0.03 | 79, -0.33 | 8, -0.03 |
| 67.5 | A | 2, -0.08 | 5, -0.06 | 2, -0.01 | 77, -0.33 | 11, -0.04 |
| 73.6 | A | 2, -0.07 | 4, -0.05 | 12, -0.08 | 73, -0.34 | 7, -0.02 |
| 76.6 | A | 1, -0.03 | 4, -0.05 | 16, -0.11 | 70, -0.34 | 8, -0.03 |
| 77.7 | A | 1, -0.07 | 3, -0.05 | 8, -0.05 | 78, -0.38 | 6, -0.02 |
| 78.7 | A | 0, -0.02 | 2, -0.02 | 18, -0.12 | 74, -0.37 | 5, -0.02 |
| 80.3 | A | 1, -0.03 | 2, -0.03 | 12, -0.08 | 78, -0.40 | 5, -0.02 |
| 81.3 | A | 0, -0.02 | 2, -0.02 | 14, -0.10 | 77, -0.39 | 4, -0.02 |
| 83.1 | A | 1, -0.03 | 1, -0.02 | 9, -0.06 | 76, -0.40 | 11, -0.05 |
| 83.8 | A | 1, -0.05 | 3, -0.05 | 8, -0.06 | 83, -0.44 | 3, -0.01 |
| 85.2 | A | 0, -0.02 | 2, -0.03 | 5, -0.04 | 87, -0.47 | 2, -0.01 |
| 85.8 | A | 0, -0.01 | 1, -0.02 | 8, -0.06 | 81, -0.44 | 7, -0.03 |
| 86.5 | A | 1, -0.03 | 1, -0.01 | 2, -0.02 | 79, -0.43 | 14, -0.06 |
| 87.7 | A | 1, -0.06 | 1, -0.02 | 13, -0.10 | 80, -0.44 | 4, -0.01 |
| 89.3 | A | 1, -0.05 | 1, -0.02 | 13, -0.10 | 77, -0.43 | 6, -0.03 |
| 90.5 | A | 1, -0.07 | 1, -0.01 | 5, -0.04 | 83, -0.47 | 5, -0.02 |
| 91.2 | A | 1, -0.05 | 0, -0.01 | 8, -0.06 | 80, -0.46 | 8, -0.04 |
| 91.3 | A | 1, -0.06 | 1, -0.01 | 9, -0.07 | 80, -0.46 | 6, -0.02 |
| 93.5 | A | 2, -0.09 | 1, -0.02 | 2, -0.02 | 87, -0.51 | 4, -0.02 |
| 95.0 | A | 1, -0.07 | 1, -0.02 | 14, -0.11 | 75, -0.45 | 5, -0.02 |
| 95.8 | A | 2, -0.11 | 3, -0.06 | 8, -0.07 | 82, -0.50 | 2, -0.01 |
| 96.5 | A | 1, -0.07 | 1, -0.02 | 10, -0.09 | 80, -0.48 | 3, -0.02 |
| 97.9 | A | 1, -0.07 | 3, -0.05 | 11, -0.09 | 79, -0.49 | 3, -0.01 |
| 98.9 | A | 1, -0.09 | 5, -0.09 | 3, -0.03 | 87, -0.54 | 2, -0.01 |
| 101.0 | A | 1, -0.07 | 2, -0.03 | 4, -0.03 | 87, -0.55 | 3, -0.01 |
| 101.7 | A | 1, -0.06 | 1, -0.02 | 3, -0.03 | 89, -0.57 | 4, -0.02 |
| 104.0 | A | 1, -0.06 | 0, -0.01 | 2, -0.02 | 86, -0.56 | 9, -0.04 |
| 104.3 | A | 2, -0.12 | 3, -0.06 | 1, -0.01 | 87, -0.57 | 6, -0.03 |
| 105.6 | A | 1, -0.08 | 5, -0.10 | 1, -0.01 | 81, -0.53 | 5, -0.02 |
| 107.1 | A | 2, -0.10 | 4, -0.08 | 1, -0.01 | 83, -0.56 | 3, -0.02 |
| 107.7 | A | 0, -0.02 | 1, -0.02 | 1, -0.01 | 83, -0.56 | 12, -0.06 |
| 108.4 | A | 0, -0.03 | 1, -0.01 | 2, -0.02 | 85, -0.58 | 9, -0.05 |
| 108.9 | A | 0, -0.02 | 1, -0.03 | 3, -0.03 | 89, -0.60 | 5, -0.03 |
| 110.3 | A | 0, -0.01 | 2, -0.04 | 3, -0.02 | 89, -0.62 | 3, -0.02 |
| 114.2 | A | 0, -0.03 | 3, -0.13 | 1, -0.01 | 87, -0.62 | 5, -0.03 |
| 114.3 | A | 1, -0.08 | 8, -0.11 | 2, -0.02 | 83, -0.59 | 2, -0.01 |
| 118.9 | A | 1, -0.05 | 6, -0.14 | 5, -0.05 | 85, -0.63 | 2, -0.01 |
| 121.8 | A | 1, -0.06 | 5, -0.10 | 1, -0.01 | 87, -0.66 | 5, -0.03 |
| 124.4 | A | 0, -0.03 | 2, -0.05 | 4, -0.05 | 86, -0.68 | 6, -0.04 |
| 126.4 | A | 0, -0.03 | 3, -0.06 | 2, -0.02 | 89, -0.71 | 5, -0.03 |
| 126.7 | A | 0, -0.02 | 2, -0.05 | 2, -0.03 | 89, -0.71 | 5, -0.03 |
| 128.5 | A | 1, -0.06 | 2, -0.04 | 1, -0.01 | 92, -0.74 | 3, -0.02 |
| 133.3 | A | 1, -0.06 | 1, -0.04 | 3, -0.03 | 93, -0.78 | 2, -0.01 |
| 136.5 | A | 1, -0.07 | 2, -0.05 | 5, -0.06 | 90, -0.77 | 2, -0.01 |
| 137.4 | A | 1, -0.05 | 1, -0.02 | 11, -0.13 | 87, -0.75 | 1, 0.00 |
| 138.1 | A | 1, -0.08 | 1, -0.02 | 14, -0.15 | 82, -0.71 | 2, -0.01 |
| 142.0 | A | 1, -0.08 | 1, -0.02 | 7, -0.09 | 88, -0.79 | 1, -0.01 |
| 144.6 | A | 1, -0.12 | 2, -0.05 | 12, -0.14 | 80, -0.72 | 3, -0.02 |
| 146.5 | A | 0, -0.05 | 2, -0.07 | 5, -0.06 | 85, -0.78 | 5, -0.04 |
| 146.8 | A | 1, -0.11 | 1, -0.02 | 7, -0.09 | 82, -0.76 | 4, -0.03 |
| 152.2 | A | 1, -0.08 | 1, -0.03 | 1, -0.02 | 89, -0.85 | 4, -0.03 |
| 152.6 | A | 1, -0.11 | 1, -0.02 | 2, -0.03 | 84, -0.81 | 6, -0.05 |
| 156.6 | A | 1, -0.07 | 2, -0.05 | 1, -0.01 | 94, -0.93 | 2, -0.02 |
| 157.4 | A | 1, -0.06 | 1, -0.02 | 2, -0.03 | 83, -0.82 | 13, -0.10 |
| 158.4 | A | 1, -0.07 | 2, -0.05 | 1, -0.02 | 94, -0.94 | 2, -0.02 |
| 159.4 | A | 1, -0.12 | 1, -0.02 | 1, -0.01 | 87, -0.87 | 7, -0.05 |
| 167.3 | A | 0, -0.02 | 0, -0.01 | 1, -0.02 | 63, -0.66 | 35, -0.28 |
| 168.3 | A | 0, -0.04 | 0, -0.01 | 1, -0.01 | 64, -0.67 | 34, -0.27 |
| 170.1 | A | 0, -0.04 | 0, 0.00 | 1, -0.02 | 75, -0.80 | 23, -0.19 |
| 170.7 | A | 0, -0.04 | 0, 0.00 | 1, -0.01 | 78, -0.83 | 21, -0.17 |
| 183.4 | A | 1, -0.18 | 2, -0.07 | 22, -0.35 | 73, -0.85 | 1, -0.01 |
| 188.9 | A | 1, -0.10 | 4, -0.16 | 13, -0.21 | 79, -0.95 | 1, -0.01 |
| 189.2 | A | 1, -0.09 | 6, -0.31 | 14, -0.24 | 76, -0.92 | 1, -0.01 |
| 190.2 | A | 1, -0.08 | 21, -0.69 | 25, -0.41 | 53, -0.62 | 0, 0.00 |
| 194.8 | A | 1, -0.07 | 1, -0.04 | 1, -0.02 | 94, -1.15 | 1, -0.01 |
| 200.0 | A | 0, -0.03 | 19, -0.72 | 23, -0.38 | 56, -0.69 | 0, 0.00 |
| 201.1 | A | 0, -0.05 | 18, -0.69 | 22, -0.38 | 56, -0.71 | 0, 0.00 |
| 221.2 | A | 6, -1.33 | 16, -0.66 | 39, -0.74 | 39, -0.53 | 0, 0.00 |
| 233.4 | A | 1, -0.19 | 67, -2.89 | 0, -0.01 | 14, -0.20 | 0, 0.00 |
| 235.6 | A | 23, -7.00* | 25, -1.14 | 10, -0.20 | 42, -0.64 | 0, 0.00 |
| 238.5 | A | 39, -2.04* | 24, -1.06 | 7, -0.14 | 29, -0.42 | 0, 0.00 |
| 240.8 | A | 7, -2.06 | 38, -1.69 | 13, -0.26 | 42, -0.64 | 0, 0.00 |
| 242.1 | A | 7, -1.84 | 35, -1.55 | 14, -0.30 | 42, -0.64 | 0, 0.00 |
| 249.6 | A | 30, -5.33* | 37, -1.87 | 5, -0.14 | 28, -0.44 | 0, 0.00 |
| 250.3 | A | 30, -5.84* | 34, -1.54 | 7, -0.14 | 28, -0.44 | 0, 0.00 |
| 253.0 | A | 15, -2.15 | 48, -2.26 | 3, -0.07 | 30, -0.47 | 0, 0.00 |
| 254.0 | A | 25, -2.11 | 28, -1.43 | 13, -0.27 | 31, -0.49 | 0, 0.00 |
| 256.2 | A | 13, -2.29* | 46, -1.94 | 7, -0.13 | 31, -0.50 | 0, 0.00 |
| 259.8 | A | 28, -4.37* | 45, -2.15 | 2, -0.05 | 21, -0.34 | 0, 0.00 |
| 265.2 | A | 30, -4.20 | 40, -1.94 | 4, -0.10 | 24, -0.40 | 0, 0.00 |
| 272.7 | A | 7, -1.14 | 19, -0.99 | 19, -0.51 | 33, -0.58 | 0, 0.00 |
| 274.1 | A | 8, -1.10 | 18, -0.76 | 19, -0.40 | 33, -0.55 | 0, 0.00 |
| 278.8 | A | 4, -0.56 | 23, -1.14 | 33, -0.75 | 28, -0.49 | 0, 0.00 |
| 284.2 | A | 4, -0.70 | 34, -1.76 | 33, -0.80 | 28, -0.50 | 0, 0.00 |
| 291.0 | A | 15, -2.82 | 45, -2.50 | 18, -0.52 | 21, -0.39 | 0, 0.00 |
| 295.3 | A | 15, -2.74* | 25, -1.34 | 33, -0.81 | 26, -0.48 | 0, 0.00 |
| 297.0 | A | 27, -3.72 | 47, -2.44 | 8, -0.21 | 16, -0.29 | 0, 0.00 |
| 299.6 | A | 26, -3.24* | 41, -1.96 | 14, -0.31 | 18, -0.33 | 0, 0.00 |
| 306.3 | A | 39, -5.39 | 40, -2.18 | 3, -0.08 | 14, -0.27 | 0, 0.00 |
| 317.0 | A | 2, -0.38 | 6, -0.37 | 57, -1.52 | 34, -0.67 | 0, 0.00 |
| 320.8 | A | 3, -0.48 | 3, -0.16 | 57, -1.56 | 35, -0.69 | 0, 0.00 |
| 322.0 | A | 4, -0.51 | 4, -0.22 | 56, -1.53 | 34, -0.68 | 0, 0.00 |
| 341.1 | A | 2, -0.36 | 30, -1.80 | 54, -1.56 | 12, -0.26 | 0, 0.00 |
| 356.6 | A | 1, -0.27 | 7, -0.44 | 12, -0.35 | 15, -0.34 | 0, 0.00 |
| 357.2 | A | 1, -0.27 | 6, -0.39 | 10, -0.30 | 16, -0.35 | 0, 0.00 |
| 364.0 | A | 2, -0.37 | 3, -0.21 | 4, -0.11 | 15, -0.34 | 0, 0.00 |
| 394.1 | A | 4, -0.86 | 7, -0.50 | 0, 0.00 | 14, -0.34 | 0, 0.00 |
| 415.6 | A | 1, -0.32 | 1, -0.06 | 0, -0.01 | 16, -0.42 | 0, 0.00 |
| 419.9 | A | 2, -0.38 | 1, -0.06 | 0, -0.01 | 16, -0.42 | 0, 0.00 |
| 426.6 | A | 2, -0.45 | 1, -0.08 | 0, -0.01 | 16, -0.43 | 0, 0.00 |
| 436.2 | A | 13, -3.53 | 16, -1.27 | 7, -0.27 | 7, -0.20 | 0, 0.00 |
| 437.8 | A | 13, -3.56 | 16, -1.29 | 7, -0.25 | 8, -0.21 | 0, 0.00 |
| 452.4 | A | 4, -1.67 | 3, -0.22 | 0, -0.01 | 14, -0.40 | 0, 0.00 |
| 471.3 | A | 39, -11.20 | 19, -1.55 | 0, 0.00 | 4, -0.12 | 0, 0.00 |
| 537.8 | A | 81, -24.68 | 8, -0.73 | 3, -0.12 | 0, -0.01 | 0, 0.00 |
| 543.0 | A | 80, -24.64 | 8, -0.73 | 3, -0.12 | 0, -0.01 | 0, 0.00 |
| 553.1 | A | 82, -25.65 | 10, -1.00 | 3, -0.12 | 0, -0.01 | 0, 0.00 |
| 574.7 | A | 47, -13.37 | 1, -0.12 | 0, -0.02 | 1, -0.04 | 0, 0.00 |
| 742.6 | A | 92, -39.04 | 0, -0.04 | 7, -0.46 | 0, -0.01 | 0, 0.00 |
| 822.0 | A | 80, -37.14 | 0, -0.02 | 1, -0.10 | 0, -0.01 | 0, 0.00 |
| 823.9 | A | 80, -37.22 | 0, -0.02 | 1, -0.10 | 0, -0.01 | 0, 0.00 |
| 868.5 | A | 79, -39.06 | 0, -0.02 | 0, 0.00 | 0, 0.00 | 0, 0.00 |

For a small change of mass, or a mode that the element dominates, and unless the mode mixes with a near one of its own symmetry, a shift is close to ω[√(1 − s(1 − m/m′)) − 1], where m and m′ are the two masses and s is the element's share of the kinetic energy. That is exact for a diatomic molecule, and for any mode to first order in the change of mass. For the mode at 869 cm⁻¹ (A) with ¹⁸O that is 868.5 × [√(1 − 0.793 × 0.1111) − 1] = -39.17 cm⁻¹, against -39.06 from the whole matrix. The shifts are harmonic, and leave out the change of volume and the disorder of a mixture of isotopes.

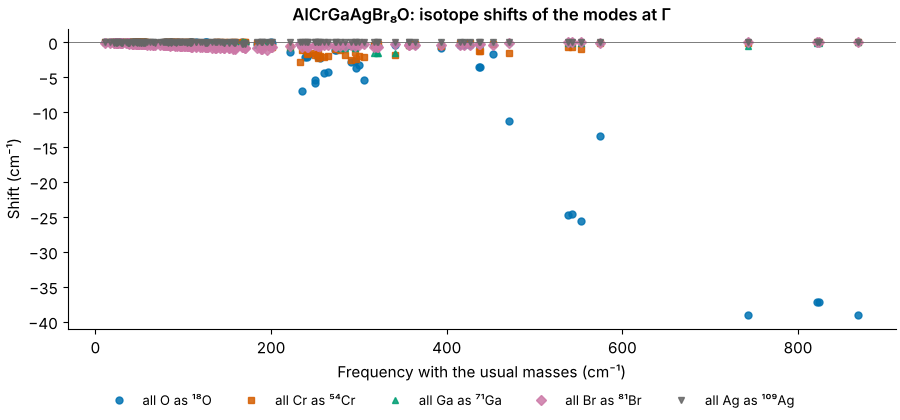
How far each real mode at Γ of ordering F1-3 (P1) moves when all atoms of one element are given another isotope's mass.

### Ordering F1-20 (P1)

It stands for 14% of the polymorph at 300 K. Its modes are its own, so what follows isn't averaged with other orderings.

The modes are from r²SCAN+rVV10 with a Hubbard U of 3.67 eV on Cr, in our DFT code. The log of the vibrations tells of the spins and the U.

Changing an isotope changes the masses and leaves the force constants alone, so the shifts show which atoms each line belongs to. The dynamical matrix was built again from the force constants that were calculated for the vibrations at Γ, with each of the elements below in turn given another mass, and modes were paired by the overlap of their eigenvectors. A star marks a pair whose squared overlap is under 0.7, where the new mass mixes neighbouring modes and the shift means little. The masses are physical constants.

| Element | Usual mass (amu) | Substituted mass (amu) |
| --- | --- | --- |
| O | 15.999 | 17.999 |
| Cr | 51.996 | 53.939 |
| Ga | 69.723 | 70.925 |
| Br | 79.904 | 80.916 |
| Ag | 107.868 | 108.905 |

| cm⁻¹ | Symmetry | O's share (%), and shift with ¹⁸O (cm⁻¹) | Cr's share (%), and shift with ⁵⁴Cr (cm⁻¹) | Ga's share (%), and shift with ⁷¹Ga (cm⁻¹) | Br's share (%), and shift with ⁸¹Br (cm⁻¹) | Ag's share (%), and shift with ¹⁰⁹Ag (cm⁻¹) |
| --- | --- | --- | --- | --- | --- | --- |
| 11.0 | A | 0, 0.00 | 1, 0.00 | 2, 0.00 | 88, -0.06 | 8, 0.00 |
| 16.3 | A | 1, -0.01 | 5, -0.02 | 2, 0.00 | 61, -0.06 | 31, -0.02 |
| 20.4 | A | 0, 0.00 | 1, 0.00 | 3, 0.00 | 55, -0.07 | 40, -0.04 |
| 21.2 | A | 1, -0.01 | 0, 0.00 | 6, -0.01 | 61, -0.08 | 30, -0.03 |
| 23.5 | A | 0, -0.01 | 0, 0.00 | 7, -0.01 | 59, -0.09 | 33, -0.04 |
| 23.9 | A | 0, 0.00 | 1, -0.01 | 2, 0.00 | 64, -0.10 | 31, -0.04 |
| 24.3 | A | 1, -0.01 | 1, 0.00 | 3, -0.01 | 51, -0.08 | 44, -0.05 |
| 24.8 | A | 0, -0.01 | 3, -0.01 | 3, -0.01 | 72, -0.11 | 21, -0.03 |
| 25.3 | A | 2, -0.03 | 7, -0.03 | 5, -0.01 | 70, -0.11 | 14, -0.02 |
| 26.2 | A | 1, -0.01 | 1, 0.00 | 2, -0.01 | 75, -0.12 | 20, -0.02 |
| 27.4 | A | 0, 0.00 | 3, -0.02 | 3, -0.01 | 65, -0.11 | 28, -0.04 |
| 29.5 | A | 1, -0.01 | 0, 0.00 | 4, -0.01 | 64, -0.12 | 28, -0.04 |
| 30.3 | A | 0, -0.01 | 3, -0.02 | 3, -0.01 | 70, -0.13 | 23, -0.03 |
| 30.9 | A | 0, -0.01 | 2, -0.01 | 2, -0.01 | 53, -0.10 | 42, -0.06 |
| 34.7 | A | 1, -0.02 | 2, -0.01 | 4, -0.01 | 76, -0.17 | 16, -0.03 |
| 36.9 | A | 0, -0.01 | 0, 0.00 | 5, -0.02 | 63, -0.15 | 30, -0.05 |
| 37.2 | A | 1, -0.01 | 1, 0.00 | 2, -0.01 | 78, -0.18 | 17, -0.03 |
| 38.2 | A | 0, -0.01 | 1, -0.01 | 4, -0.01 | 66, -0.16 | 27, -0.05 |
| 38.7 | A | 0, 0.00 | 1, 0.00 | 1, 0.00 | 76, -0.18 | 22, -0.04 |
| 41.4 | A | 2, -0.04 | 5, -0.04 | 8, -0.03 | 72, -0.19 | 10, -0.02 |
| 42.3 | A | 0, -0.01 | 1, 0.00 | 2, -0.01 | 94, -0.25 | 3, -0.01 |
| 43.0 | A | 2, -0.04 | 1, -0.01 | 3, -0.01 | 84, -0.23 | 8, -0.02 |
| 43.4 | A | 0, -0.01 | 1, -0.01 | 2, -0.01 | 77, -0.21 | 20, -0.04 |
| 45.9 | A | 1, -0.02 | 1, -0.01 | 2, -0.01 | 92, -0.26 | 5, -0.01 |
| 46.3 | A | 1, -0.02 | 1, -0.01 | 1, -0.01 | 90, -0.26 | 6, -0.01 |
| 47.0 | A | 0, 0.00 | 1, -0.01 | 1, 0.00 | 91, -0.27 | 7, -0.02 |
| 48.2 | A | 1, -0.02 | 1, -0.01 | 1, 0.00 | 85, -0.26 | 12, -0.03 |
| 48.4 | A | 0, -0.01 | 1, -0.01 | 3, -0.01 | 84, -0.25 | 12, -0.03 |
| 48.9 | A | 0, -0.01 | 1, -0.01 | 1, 0.00 | 85, -0.26 | 11, -0.03 |
| 49.4 | A | 0, -0.01 | 1, -0.01 | 1, -0.01 | 85, -0.26 | 12, -0.03 |
| 49.9 | A | 0, -0.01 | 1, -0.01 | 3, -0.01 | 71, -0.22 | 23, -0.06 |
| 51.8 | A | 0, -0.01 | 1, -0.01 | 2, -0.01 | 78, -0.25 | 18, -0.04 |
| 52.3 | A | 1, -0.02 | 1, -0.01 | 2, -0.01 | 84, -0.28 | 12, -0.03 |
| 53.9 | A | 2, -0.06 | 3, -0.03 | 5, -0.02 | 78, -0.27 | 10, -0.03 |
| 55.0 | A | 1, -0.03 | 2, -0.02 | 2, -0.01 | 68, -0.24 | 25, -0.07 |
| 55.8 | A | 0, -0.01 | 1, -0.01 | 1, -0.01 | 78, -0.27 | 19, -0.05 |
| 56.2 | A | 0, -0.02 | 2, -0.02 | 3, -0.02 | 81, -0.29 | 12, -0.03 |
| 56.7 | A | 0, -0.01 | 1, -0.01 | 3, -0.02 | 88, -0.31 | 7, -0.02 |
| 58.8 | A | 1, -0.05 | 1, -0.01 | 3, -0.01 | 91, -0.34 | 2, -0.01 |
| 62.1 | A | 1, -0.03 | 4, -0.04 | 8, -0.04 | 81, -0.31 | 6, -0.02 |
| 64.9 | A | 1, -0.05 | 5, -0.06 | 7, -0.04 | 80, -0.33 | 5, -0.02 |
| 65.8 | A | 2, -0.06 | 3, -0.04 | 6, -0.04 | 78, -0.32 | 10, -0.03 |
| 67.6 | A | 2, -0.08 | 4, -0.06 | 6, -0.03 | 75, -0.32 | 12, -0.04 |
| 72.7 | A | 1, -0.07 | 3, -0.04 | 16, -0.10 | 69, -0.31 | 9, -0.03 |
| 75.6 | A | 1, -0.04 | 3, -0.05 | 16, -0.10 | 73, -0.35 | 6, -0.02 |
| 76.4 | A | 1, -0.05 | 3, -0.05 | 12, -0.08 | 73, -0.35 | 8, -0.03 |
| 77.6 | A | 0, -0.02 | 1, -0.02 | 22, -0.15 | 71, -0.34 | 5, -0.02 |
| 79.4 | A | 0, -0.02 | 2, -0.03 | 15, -0.10 | 72, -0.36 | 10, -0.04 |
| 80.8 | A | 1, -0.03 | 1, -0.02 | 13, -0.09 | 74, -0.38 | 9, -0.03 |
| 82.8 | A | 0, -0.01 | 1, -0.01 | 8, -0.06 | 84, -0.43 | 6, -0.02 |
| 83.8 | A | 1, -0.04 | 1, -0.02 | 5, -0.04 | 77, -0.41 | 10, -0.04 |
| 85.3 | A | 1, -0.04 | 4, -0.06 | 8, -0.06 | 82, -0.44 | 3, -0.01 |
| 85.4 | A | 1, -0.04 | 1, -0.02 | 4, -0.03 | 85, -0.46 | 6, -0.02 |
| 86.9 | A | 1, -0.04 | 3, -0.05 | 7, -0.06 | 82, -0.45 | 4, -0.02 |
| 87.6 | A | 1, -0.05 | 1, -0.01 | 13, -0.09 | 78, -0.43 | 5, -0.02 |
| 88.3 | A | 1, -0.05 | 1, -0.02 | 6, -0.05 | 84, -0.46 | 7, -0.03 |
| 89.1 | A | 1, -0.05 | 1, -0.02 | 8, -0.06 | 85, -0.48 | 4, -0.02 |
| 91.3 | A | 1, -0.05 | 1, -0.02 | 7, -0.05 | 83, -0.48 | 4, -0.02 |
| 92.1 | A | 0, -0.03 | 0, 0.00 | 2, -0.01 | 82, -0.47 | 14, -0.06 |
| 93.4 | A | 2, -0.11 | 1, -0.02 | 5, -0.04 | 84, -0.49 | 3, -0.01 |
| 94.3 | A | 2, -0.12 | 3, -0.05 | 12, -0.09 | 78, -0.46 | 2, -0.01 |
| 95.1 | A | 2, -0.12 | 3, -0.05 | 12, -0.10 | 77, -0.46 | 1, 0.00 |
| 95.8 | A | 1, -0.09 | 2, -0.03 | 9, -0.07 | 82, -0.50 | 2, -0.01 |
| 98.6 | A | 2, -0.10 | 5, -0.09 | 7, -0.06 | 81, -0.50 | 1, -0.01 |
| 99.7 | A | 1, -0.08 | 4, -0.08 | 5, -0.04 | 85, -0.53 | 2, -0.01 |
| 101.2 | A | 1, -0.04 | 1, -0.03 | 4, -0.03 | 89, -0.56 | 3, -0.02 |
| 102.0 | A | 1, -0.06 | 2, -0.04 | 2, -0.02 | 89, -0.57 | 3, -0.02 |
| 104.3 | A | 0, -0.02 | 0, -0.01 | 3, -0.03 | 87, -0.57 | 6, -0.03 |
| 105.3 | A | 1, -0.08 | 2, -0.04 | 3, -0.03 | 84, -0.56 | 4, -0.02 |
| 105.9 | A | 1, -0.06 | 4, -0.08 | 1, -0.01 | 87, -0.58 | 3, -0.01 |
| 107.0 | A | 0, -0.03 | 1, -0.01 | 1, -0.01 | 85, -0.57 | 10, -0.05 |
| 107.7 | A | 2, -0.12 | 6, -0.12 | 3, -0.03 | 83, -0.56 | 2, -0.01 |
| 108.3 | A | 0, -0.03 | 1, -0.03 | 2, -0.02 | 83, -0.56 | 10, -0.05 |
| 112.6 | A | 1, -0.05 | 1, -0.01 | 1, -0.01 | 84, -0.59 | 11, -0.06 |
| 113.2 | A | 1, -0.07 | 1, -0.02 | 1, -0.01 | 85, -0.61 | 10, -0.05 |
| 113.7 | A | 1, -0.04 | 2, -0.05 | 1, -0.01 | 89, -0.63 | 4, -0.02 |
| 115.2 | A | 1, -0.07 | 8, -0.18 | 2, -0.02 | 83, -0.60 | 2, -0.01 |
| 119.4 | A | 1, -0.05 | 5, -0.12 | 4, -0.04 | 86, -0.65 | 2, -0.01 |
| 122.5 | A | 1, -0.07 | 4, -0.09 | 2, -0.02 | 86, -0.66 | 5, -0.03 |
| 124.8 | A | 0, -0.03 | 2, -0.04 | 4, -0.04 | 87, -0.69 | 6, -0.04 |
| 125.8 | A | 0, -0.01 | 2, -0.04 | 2, -0.02 | 89, -0.70 | 7, -0.04 |
| 126.7 | A | 0, -0.02 | 3, -0.08 | 1, -0.01 | 90, -0.72 | 4, -0.03 |
| 128.1 | A | 1, -0.05 | 2, -0.04 | 1, -0.01 | 92, -0.74 | 3, -0.02 |
| 133.5 | A | 1, -0.06 | 1, -0.04 | 2, -0.03 | 93, -0.78 | 2, -0.02 |
| 135.8 | A | 1, -0.06 | 2, -0.05 | 5, -0.06 | 90, -0.77 | 2, -0.01 |
| 136.8 | A | 0, -0.04 | 1, -0.02 | 8, -0.10 | 89, -0.76 | 1, -0.01 |
| 138.7 | A | 1, -0.10 | 1, -0.02 | 16, -0.19 | 79, -0.69 | 2, -0.02 |
| 141.5 | A | 1, -0.06 | 1, -0.03 | 6, -0.08 | 88, -0.78 | 2, -0.01 |
| 144.3 | A | 1, -0.12 | 1, -0.04 | 11, -0.14 | 80, -0.73 | 3, -0.02 |
| 145.6 | A | 1, -0.09 | 1, -0.02 | 7, -0.09 | 85, -0.78 | 1, -0.01 |
| 148.2 | A | 1, -0.10 | 2, -0.04 | 8, -0.10 | 83, -0.77 | 2, -0.01 |
| 151.7 | A | 0, -0.01 | 2, -0.04 | 3, -0.03 | 91, -0.87 | 2, -0.02 |
| 152.4 | A | 2, -0.16 | 1, -0.01 | 1, -0.01 | 82, -0.79 | 9, -0.06 |
| 156.5 | A | 1, -0.07 | 1, -0.03 | 2, -0.03 | 83, -0.83 | 13, -0.10 |
| 157.1 | A | 1, -0.06 | 2, -0.04 | 1, -0.01 | 92, -0.90 | 5, -0.03 |
| 158.7 | A | 1, -0.08 | 2, -0.05 | 1, -0.01 | 95, -0.95 | 1, -0.01 |
| 158.8 | A | 1, -0.11 | 0, -0.01 | 1, -0.01 | 85, -0.84 | 9, -0.06 |
| 167.5 | A | 0, -0.02 | 0, -0.01 | 1, -0.01 | 63, -0.66 | 36, -0.28 |
| 168.7 | A | 0, -0.04 | 0, -0.01 | 0, -0.01 | 63, -0.66 | 35, -0.28 |
| 170.4 | A | 0, -0.04 | 0, 0.00 | 1, -0.01 | 75, -0.80 | 23, -0.19 |
| 171.1 | A | 0, -0.05 | 0, 0.00 | 0, 0.00 | 76, -0.82 | 22, -0.18 |
| 183.6 | A | 2, -0.19 | 2, -0.07 | 22, -0.35 | 73, -0.85 | 1, -0.01 |
| 188.6 | A | 1, -0.12 | 3, -0.14 | 10, -0.16 | 84, -1.00 | 0, 0.00 |
| 189.9 | A | 1, -0.07 | 22, -0.80 | 25, -0.41 | 52, -0.66 | 0, 0.00 |
| 190.5 | A | 1, -0.11 | 3, -0.10 | 10, -0.16 | 83, -0.96 | 1, -0.01 |
| 194.8 | A | 1, -0.08 | 0, -0.02 | 1, -0.01 | 95, -1.16 | 1, -0.01 |
| 203.4 | A | 1, -0.09 | 22, -0.83 | 23, -0.40 | 52, -0.66 | 0, 0.00 |
| 203.9 | A | 1, -0.08 | 24, -0.94 | 24, -0.42 | 48, -0.61 | 0, 0.00 |
| 221.1 | A | 6, -1.31 | 16, -0.66 | 39, -0.74 | 39, -0.53 | 0, 0.00 |
| 232.7 | A | 1, -0.17 | 67, -2.86 | 1, -0.01 | 15, -0.22 | 0, 0.00 |
| 235.8 | A | 30, -7.23* | 24, -1.13 | 7, -0.15 | 38, -0.57 | 0, 0.00 |
| 238.9 | A | 11, -0.18* | 40, -1.86 | 10, -0.21 | 38, -0.58 | 0, 0.00 |
| 239.4 | A | 26, -1.96* | 28, -1.09 | 10, -0.20 | 36, -0.52 | 0, 0.00 |
| 241.3 | A | 5, -0.55 | 44, -1.93 | 11, -0.24 | 37, -0.56 | 0, 0.00 |
| 250.0 | A | 44, -7.83 | 33, -1.67 | 0, 0.00 | 22, -0.35 | 0, 0.00 |
| 250.1 | A | 29, -7.14* | 30, -1.41 | 10, -0.23 | 30, -0.49 | 0, 0.00 |
| 254.3 | A | 23, -2.13* | 25, -0.81* | 16, -0.34 | 34, -0.53 | 0, 0.00 |
| 255.0 | A | 17, -2.23* | 48, -2.54* | 3, -0.05 | 29, -0.46 | 0, 0.00 |
| 259.4 | A | 32, -5.29* | 46, -2.19 | 0, 0.00 | 20, -0.32 | 0, 0.00 |
| 260.3 | A | 10, -1.44 | 49, -2.26 | 5, -0.11 | 31, -0.51 | 0, 0.00 |
| 266.6 | A | 29, -4.00 | 41, -2.04 | 1, -0.03 | 24, -0.40 | 0, 0.00 |
| 273.7 | A | 8, -1.34 | 12, -0.55 | 2, -0.05 | 42, -0.72 | 0, 0.00 |
| 280.5 | A | 3, -0.50 | 17, -0.87 | 41, -0.97 | 30, -0.52 | 0, 0.00 |
| 282.5 | A | 3, -0.58 | 16, -0.83 | 41, -0.98 | 29, -0.52 | 0, 0.00 |
| 284.7 | A | 3, -0.46 | 31, -1.53 | 35, -0.85 | 28, -0.49 | 0, 0.00 |
| 290.7 | A | 15, -2.67 | 36, -2.11 | 23, -0.64 | 24, -0.45 | 0, 0.00 |
| 292.7 | A | 8, -1.60 | 29, -1.74 | 32, -0.87 | 30, -0.55 | 0, 0.00 |
| 294.4 | A | 14, -2.57 | 31, -1.71 | 27, -0.71 | 28, -0.52 | 0, 0.00 |
| 297.2 | A | 11, -1.66 | 20, -0.80 | 42, -0.99 | 28, -0.51 | 0, 0.00 |
| 298.9 | A | 20, -2.10 | 27, -1.16 | 31, -0.71 | 21, -0.38 | 0, 0.00 |
| 304.7 | A | 38, -5.35 | 33, -1.77 | 12, -0.32 | 15, -0.29 | 0, 0.00 |
| 308.6 | A | 22, -2.68 | 30, -1.51 | 26, -0.62 | 20, -0.38 | 0, 0.00 |
| 317.8 | A | 3, -0.43 | 8, -0.45 | 56, -1.50 | 33, -0.65 | 0, 0.00 |
| 341.2 | A | 2, -0.35 | 30, -1.83 | 54, -1.57 | 12, -0.26 | 0, 0.00 |
| 346.6 | A | 1, -0.20 | 9, -0.55 | 11, -0.32 | 16, -0.34 | 0, 0.00 |
| 347.8 | A | 1, -0.17 | 8, -0.48 | 12, -0.35 | 15, -0.33 | 0, 0.00 |
| 362.1 | A | 1, -0.33 | 2, -0.11 | 1, -0.04 | 15, -0.34 | 0, 0.00 |
| 394.3 | A | 4, -0.87 | 7, -0.49 | 0, 0.00 | 14, -0.34 | 0, 0.00 |
| 423.1 | A | 2, -0.43 | 1, -0.07 | 0, -0.01 | 16, -0.43 | 0, 0.00 |
| 424.6 | A | 8, -2.11 | 13, -1.00 | 7, -0.27 | 9, -0.23 | 0, 0.00 |
| 426.6 | A | 8, -2.08 | 14, -1.05 | 8, -0.28 | 8, -0.22 | 0, 0.00 |
| 452.1 | A | 4, -1.51 | 2, -0.20 | 0, -0.01 | 14, -0.40 | 0, 0.00 |
| 454.6 | A | 6, -1.80 | 5, -0.40 | 2, -0.06 | 14, -0.40 | 0, 0.00 |
| 459.2 | A | 5, -1.65 | 4, -0.33 | 1, -0.05 | 14, -0.41 | 0, 0.00 |
| 472.0 | A | 38, -11.13 | 19, -1.57 | 0, 0.00 | 4, -0.12 | 0, 0.00 |
| 540.3 | A | 81, -24.65 | 8, -0.74 | 3, -0.14 | 0, -0.01 | 0, 0.00 |
| 543.6 | A | 79, -24.32 | 7, -0.70 | 3, -0.14 | 0, -0.01 | 0, 0.00 |
| 554.4 | A | 82, -25.74 | 10, -1.00 | 3, -0.12 | 0, -0.01 | 0, 0.00 |
| 575.4 | A | 47, -13.60 | 1, -0.12 | 0, -0.02 | 1, -0.04 | 0, 0.00 |
| 742.8 | A | 92, -39.05 | 0, -0.04 | 7, -0.46 | 0, -0.01 | 0, 0.00 |
| 814.9 | A | 81, -37.55 | 0, -0.02 | 2, -0.12 | 0, -0.01 | 0, 0.00 |
| 818.3 | A | 81, -37.71 | 0, -0.03 | 2, -0.13 | 0, 0.00 | 0, 0.00 |
| 867.9 | A | 79, -39.04 | 0, -0.02 | 0, 0.00 | 0, 0.00 | 0, 0.00 |

For a small change of mass, or a mode that the element dominates, and unless the mode mixes with a near one of its own symmetry, a shift is close to ω[√(1 − s(1 − m/m′)) − 1], where m and m′ are the two masses and s is the element's share of the kinetic energy. That is exact for a diatomic molecule, and for any mode to first order in the change of mass. For the mode at 743 cm⁻¹ (A) with ¹⁸O that is 742.8 × [√(1 − 0.922 × 0.1111) − 1] = -39.07 cm⁻¹, against -39.05 from the whole matrix. The shifts are harmonic, and leave out the change of volume and the disorder of a mixture of isotopes.

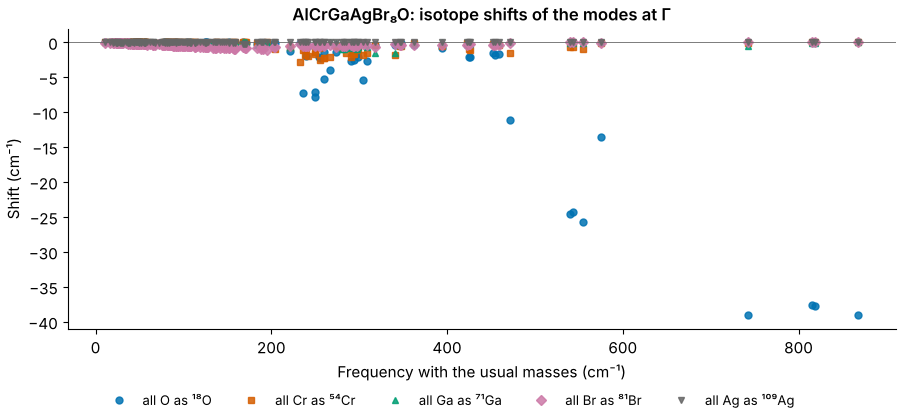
How far each real mode at Γ of ordering F1-20 (P1) moves when all atoms of one element are given another isotope's mass.

## The vibrations under pressure: polymorph F1 of AlCrGaAgBr8O

### Ordering F1-7 (P-1)

It stands for 50% of the polymorph at 300 K. Its modes are its own, so what follows isn't averaged with other orderings.

The modes are from r²SCAN+rVV10 with a Hubbard U of 3.67 eV on Cr, in our DFT code. The log of the vibrations tells of the spins and the U.

Pressure shortens bonds and usually raises their frequencies, and a mode that falls instead may point to a coming distortion. The elastic constants and the atoms' shifts under strain, from strained cells, gave the cell and the atoms for a small pressure of each sign. Each of those cells then had its force constants calculated as the relaxed one had, by displacements of 0.015 Å in r²SCAN+rVV10 with a Hubbard U of 3.67 eV on Cr, in our DFT code.

### The squeezed cell

Its vectors, as rows in Å, are:

```
 9.2714   0.0059   0.0096
 1.3298  13.1187  -0.0052
 0.4519   4.4295  12.4725
```

It returned this stress in GPa, positive in tension:

```
-0.1353  -0.0019   0.0009
-0.0019  -0.1341   0.0002
 0.0009   0.0002  -0.1364
```

So its pressure is +0.1350 GPa from the relaxed cell's 0.0003, at a volume -1.20% from it. The largest force left on an atom is 2.8 meV/Å. Its displaced cells returned these forces in eV/Å, with the shifts in Å:

```
at rest
O1 -0.00005 -0.00156 -0.00230
O2 0.00006 0.00157 0.00230
O3 0.00002 0.00002 0.00053
O4 -0.00003 -0.00003 -0.00053
Al1 -0.00017 0.00226 0.00163
Al2 0.00017 -0.00226 -0.00163
Al3 0.00147 -0.00100 -0.00011
Al4 -0.00147 0.00100 0.00011
Cr1 0.00040 -0.00015 -0.00156
Cr2 -0.00041 0.00014 0.00156
Cr3 0.00024 0.00148 0.00046
Cr4 -0.00023 -0.00146 -0.00046
Ga1 -0.00013 0.00050 0.00196
Ga2 0.00013 -0.00050 -0.00196
Ga3 -0.00031 -0.00225 0.00006
Ga4 0.00031 0.00225 -0.00006
Br1 -0.00044 0.00026 0.00080
Br2 -0.00054 0.00129 -0.00081
Br3 0.00104 -0.00079 -0.00158
Br4 0.00033 -0.00067 -0.00026
Br5 0.00054 -0.00129 0.00081
Br6 0.00044 -0.00027 -0.00080
Br7 -0.00034 0.00066 0.00026
Br8 -0.00104 0.00079 0.00158
Br9 -0.00107 0.00044 -0.00027
Br10 -0.00066 -0.00047 0.00081
Br11 0.00043 -0.00067 -0.00036
Br12 0.00107 -0.00044 0.00027
Br13 0.00042 -0.00044 0.00005
Br14 -0.00043 0.00067 0.00035
Br15 0.00066 0.00046 -0.00082
Br16 -0.00042 0.00044 -0.00005
Br17 -0.00055 -0.00086 -0.00029
Br18 0.00013 0.00048 -0.00137
Br19 -0.00003 0.00014 -0.00054
Br20 -0.00029 0.00019 0.00028
Br21 -0.00013 -0.00048 0.00137
Br22 0.00055 0.00087 0.00029
Br23 0.00030 -0.00018 -0.00028
Br24 0.00003 -0.00014 0.00054
Br25 -0.00023 -0.00069 -0.00101
Br26 -0.00129 -0.00203 0.00102
Br27 0.00057 -0.00097 -0.00082
Br28 0.00023 0.00069 0.00101
Br29 0.00001 0.00015 -0.00016
Br30 -0.00057 0.00097 0.00082
Br31 0.00129 0.00203 -0.00102
Br32 -0.00001 -0.00015 0.00016
Ag1 -0.00024 0.00111 -0.00071
Ag2 0.00024 -0.00111 0.00071
Ag3 -0.00014 0.00041 -0.00036
Ag4 0.00014 -0.00041 0.00036

O1 moved by 0.01500 0.00001 0.00002
O1 -0.21662 -0.19051 0.02929
O2 -0.00003 0.00166 0.00208
O3 0.00037 0.00062 0.00028
O4 0.00005 -0.00024 0.00077
Al1 0.00034 0.00261 0.00092
Al2 -0.00026 -0.00309 -0.00174
Al3 0.00099 -0.00189 0.00063
Al4 -0.00218 0.00146 -0.00018
Cr1 0.00083 -0.00065 -0.00124
Cr2 0.03305 0.01341 0.01592
Cr3 -0.00026 0.00146 -0.00267
Cr4 -0.00085 -0.00280 0.00022
Ga1 0.09333 0.08930 0.01248
Ga2 0.00071 -0.00088 -0.00135
Ga3 -0.00039 -0.00174 0.00014
Ga4 0.05827 0.06201 -0.04957
Br1 -0.00004 0.00082 0.00062
Br2 -0.00067 0.00124 -0.00056
Br3 0.00066 -0.00064 -0.00112
Br4 -0.00116 -0.00107 0.00300
Br5 -0.00268 -0.00187 0.00122
Br6 0.00028 -0.00061 -0.00058
Br7 -0.00036 0.00077 0.00008
Br8 -0.00089 0.00111 0.00168
Br9 -0.00113 0.00054 -0.00034
Br10 -0.00056 -0.00021 0.00049
Br11 0.00034 -0.00053 -0.00039
Br12 0.00036 0.00418 0.00125
Br13 0.00076 -0.00058 0.00016
Br14 0.00025 0.00017 0.00068
Br15 0.00028 0.00661 -0.01561
Br16 -0.00041 0.00104 -0.00021
Br17 0.00759 0.01324 0.01000
Br18 0.00008 0.00047 -0.00127
Br19 0.00023 -0.00025 -0.00063
Br20 -0.00046 0.00029 0.00016
Br21 -0.00014 -0.00020 0.00149
Br22 0.00047 0.00085 0.00012
Br23 0.00419 -0.00071 0.00863
Br24 0.00955 0.00176 -0.00952
Br25 -0.00010 -0.00099 -0.00104
Br26 -0.00141 -0.00198 0.00121
Br27 0.00043 -0.00473 -0.00884
Br28 0.00035 0.00056 0.00088
Br29 -0.00038 0.00034 -0.00026
Br30 -0.00108 0.00132 0.00113
Br31 0.00169 0.00279 -0.00122
Br32 0.01420 0.00341 0.00285
Ag1 0.00064 0.00044 -0.00049
Ag2 0.00022 -0.00113 0.00068
Ag3 0.00112 0.00319 -0.00056
Ag4 0.00043 -0.00035 0.00029

O1 moved by -0.01500 -0.00001 -0.00002
O1 0.22027 0.19154 -0.03064
O2 0.00016 0.00148 0.00252
O3 -0.00032 -0.00059 0.00078
O4 -0.00011 0.00019 -0.00181
Al1 -0.00068 0.00191 0.00233
Al2 0.00060 -0.00143 -0.00151
Al3 0.00195 -0.00011 -0.00084
Al4 -0.00076 0.00055 0.00039
Cr1 -0.00003 0.00036 -0.00187
Cr2 -0.03413 -0.01314 -0.01311
Cr3 0.00075 0.00146 0.00355
Cr4 0.00040 -0.00012 -0.00115
Ga1 -0.09799 -0.09561 -0.00914
Ga2 -0.00045 -0.00013 -0.00258
Ga3 -0.00023 -0.00276 -0.00003
Ga4 -0.05672 -0.05431 0.04674
Br1 -0.00083 -0.00029 0.00097
Br2 -0.00041 0.00134 -0.00106
Br3 0.00141 -0.00094 -0.00204
Br4 0.00179 -0.00026 -0.00354
Br5 0.00380 -0.00076 0.00045
Br6 0.00060 0.00006 -0.00101
Br7 -0.00031 0.00054 0.00043
Br8 -0.00118 0.00047 0.00148
Br9 -0.00100 0.00035 -0.00018
Br10 -0.00076 -0.00072 0.00113
Br11 0.00051 -0.00080 -0.00032
Br12 0.00181 -0.00510 -0.00072
Br13 0.00008 -0.00030 -0.00007
Br14 -0.00110 0.00118 0.00002
Br15 0.00111 -0.00581 0.01418
Br16 -0.00043 -0.00016 0.00012
Br17 -0.00861 -0.01464 -0.01039
Br18 0.00019 0.00049 -0.00146
Br19 -0.00030 0.00053 -0.00046
Br20 -0.00012 0.00009 0.00040
Br21 -0.00013 -0.00076 0.00124
Br22 0.00064 0.00089 0.00046
Br23 -0.00348 0.00029 -0.00901
Br24 -0.00936 -0.00205 0.01042
Br25 -0.00036 -0.00040 -0.00099
Br26 -0.00117 -0.00208 0.00084
Br27 0.00071 0.00286 0.00729
Br28 0.00012 0.00082 0.00115
Br29 0.00040 -0.00004 -0.00005
Br30 -0.00007 0.00061 0.00051
Br31 0.00088 0.00126 -0.00082
Br32 -0.01468 -0.00377 -0.00267
Ag1 -0.00113 0.00178 -0.00094
Ag2 0.00026 -0.00110 0.00074
Ag3 -0.00142 -0.00241 -0.00018
Ag4 -0.00014 -0.00047 0.00044

O1 moved by 0.00151 0.01492 -0.00001
O1 -0.20984 -0.28728 0.04975
O2 0.00014 0.00171 0.00187
O3 0.00057 0.00156 0.00017
O4 -0.00026 -0.00071 -0.00039
Al1 0.00086 0.00205 0.00125
Al2 -0.00023 -0.00393 -0.00133
Al3 0.00131 -0.00382 0.00016
Al4 -0.00173 0.00193 -0.00050
Cr1 0.00074 -0.00128 -0.00123
Cr2 0.01493 0.03996 0.01744
Cr3 -0.00084 0.00340 0.00138
Cr4 -0.00032 -0.00408 0.00036
Ga1 0.09480 0.11329 0.01304
Ga2 0.00031 -0.00092 -0.00021
Ga3 -0.00102 -0.00116 0.00025
Ga4 0.06880 0.09419 -0.07056
Br1 -0.00001 0.00122 0.00045
Br2 -0.00030 0.00083 -0.00068
Br3 0.00034 -0.00037 -0.00098
Br4 0.00060 -0.00365 0.00211
Br5 -0.00151 0.00672 -0.00759
Br6 0.00029 -0.00057 -0.00067
Br7 -0.00071 0.00093 0.00027
Br8 -0.00079 0.00170 0.00178
Br9 -0.00124 0.00093 -0.00107
Br10 -0.00045 -0.00007 0.00026
Br11 -0.00020 -0.00006 -0.00043
Br12 0.00446 0.01247 0.00453
Br13 0.00066 -0.00063 0.00017
Br14 0.00019 0.00015 0.00014
Br15 0.00490 0.00751 -0.02381
Br16 -0.00075 0.00184 -0.00020
Br17 0.01459 0.01585 0.01427
Br18 -0.00015 0.00073 -0.00149
Br19 0.00003 -0.00029 -0.00073
Br20 -0.00058 0.00041 0.00014
Br21 -0.00057 0.00002 0.00142
Br22 0.00082 0.00101 0.00036
Br23 -0.00051 -0.00148 -0.00384
Br24 0.00386 -0.00184 -0.00321
Br25 -0.00010 -0.00109 -0.00102
Br26 -0.00158 -0.00245 0.00126
Br27 -0.00193 0.00017 0.00503
Br28 0.00005 0.00128 0.00116
Br29 -0.00016 0.00029 -0.00041
Br30 -0.00113 0.00136 0.00119
Br31 0.00193 0.00334 -0.00118
Br32 0.00745 -0.00159 0.00157
Ag1 0.00178 -0.00129 -0.00025
Ag2 0.00054 -0.00140 0.00105
Ag3 0.00172 0.00331 -0.00109
Ag4 0.00026 -0.00017 0.00007

O1 moved by -0.00151 -0.01492 0.00001
O1 0.21421 0.28791 -0.04818
O2 -0.00001 0.00142 0.00273
O3 -0.00053 -0.00153 0.00090
O4 0.00020 0.00067 -0.00069
Al1 -0.00121 0.00247 0.00201
Al2 0.00058 -0.00059 -0.00193
Al3 0.00161 0.00181 -0.00036
Al4 -0.00119 0.00008 0.00072
Cr1 0.00007 0.00099 -0.00188
Cr2 -0.01574 -0.03996 -0.01456
Cr3 0.00133 -0.00045 -0.00043
Cr4 -0.00013 0.00116 -0.00129
Ga1 -0.10457 -0.12011 -0.00998
Ga2 -0.00005 -0.00008 -0.00372
Ga3 0.00041 -0.00333 -0.00014
Ga4 -0.06317 -0.08545 0.06485
Br1 -0.00086 -0.00070 0.00114
Br2 -0.00078 0.00175 -0.00094
Br3 0.00175 -0.00121 -0.00219
Br4 0.00003 0.00231 -0.00268
Br5 0.00253 -0.00917 0.00900
Br6 0.00059 0.00003 -0.00093
Br7 0.00003 0.00039 0.00025
Br8 -0.00129 -0.00012 0.00139
Br9 -0.00089 -0.00004 0.00054
Br10 -0.00086 -0.00085 0.00136
Br11 0.00106 -0.00127 -0.00027
Br12 -0.00237 -0.01373 -0.00419
Br13 0.00018 -0.00024 -0.00008
Br14 -0.00105 0.00121 0.00056
Br15 -0.00372 -0.00676 0.02274
Br16 -0.00009 -0.00096 0.00011
Br17 -0.01520 -0.01705 -0.01444
Br18 0.00042 0.00023 -0.00125
Br19 -0.00010 0.00057 -0.00035
Br20 0.00000 -0.00003 0.00043
Br21 0.00030 -0.00098 0.00131
Br22 0.00029 0.00072 0.00022
Br23 0.00106 0.00114 0.00321
Br24 -0.00384 0.00154 0.00433
Br25 -0.00037 -0.00029 -0.00100
Br26 -0.00101 -0.00161 0.00078
Br27 0.00303 -0.00214 -0.00659
Br28 0.00043 0.00009 0.00087
Br29 0.00018 0.00000 0.00010
Br30 -0.00002 0.00058 0.00045
Br31 0.00065 0.00071 -0.00086
Br32 -0.00754 0.00134 -0.00127
Ag1 -0.00230 0.00353 -0.00118
Ag2 -0.00005 -0.00083 0.00038
Ag3 -0.00199 -0.00249 0.00034
Ag4 0.00002 -0.00065 0.00066

O1 moved by 0.00051 0.00502 0.01413
O1 -0.04409 -0.05617 -0.23003
O2 -0.00013 0.00124 0.00423
O3 0.00002 0.00024 -0.00070
O4 0.00104 -0.00022 0.00230
Al1 0.00020 0.00302 -0.00151
Al2 -0.00017 -0.00283 0.00015
Al3 0.00138 -0.00152 0.00168
Al4 -0.00238 -0.00083 -0.00273
Cr1 0.00091 -0.00050 -0.00240
Cr2 0.01952 0.02796 0.12666
Cr3 -0.00329 0.00385 -0.00131
Cr4 -0.00045 -0.00242 0.00028
Ga1 0.03298 0.03688 0.02998
Ga2 -0.00007 0.00005 -0.00354
Ga3 -0.00116 -0.00217 -0.00367
Ga4 -0.01532 -0.01251 0.04578
Br1 -0.00028 0.00065 0.00016
Br2 -0.00025 0.00073 0.00052
Br3 0.00040 -0.00063 -0.00035
Br4 0.00524 -0.00083 0.01080
Br5 0.00188 -0.00984 0.00266
Br6 0.00018 -0.00072 0.00024
Br7 -0.00049 0.00091 0.00035
Br8 -0.00049 0.00111 0.00138
Br9 -0.00092 0.00009 0.00030
Br10 -0.00072 -0.00067 0.00159
Br11 0.00023 -0.00063 -0.00059
Br12 0.00319 0.01113 0.00080
Br13 0.00058 -0.00019 0.00049
Br14 0.00084 -0.00011 0.00095
Br15 -0.00391 -0.00759 0.00272
Br16 -0.00069 0.00120 -0.00043
Br17 0.00710 0.00814 -0.00093
Br18 0.00024 0.00024 -0.00064
Br19 -0.00030 0.00054 0.00040
Br20 -0.00043 0.00030 0.00016
Br21 -0.00048 -0.00013 0.00107
Br22 0.00106 0.00108 0.00159
Br23 0.00478 -0.00256 0.00136
Br24 -0.00972 -0.00370 0.00499
Br25 -0.00042 0.00024 -0.00024
Br26 -0.00091 -0.00186 0.00205
Br27 -0.00450 0.00388 0.00306
Br28 0.00061 0.00050 0.00019
Br29 0.00029 -0.00005 0.00022
Br30 -0.00090 0.00121 0.00113
Br31 0.00159 0.00258 -0.00165
Br32 0.00742 0.00057 -0.00201
Ag1 0.00138 -0.00025 0.00029
Ag2 -0.00007 -0.00079 -0.00021
Ag3 -0.00095 0.00209 0.00339
Ag4 0.00043 -0.00071 -0.00097

O1 moved by -0.00051 -0.00502 -0.01413
O1 0.04167 0.05058 0.21170
O2 0.00024 0.00191 0.00038
O3 0.00003 -0.00021 0.00175
O4 -0.00109 0.00016 -0.00332
Al1 -0.00055 0.00152 0.00473
Al2 0.00051 -0.00170 -0.00338
Al3 0.00155 -0.00048 -0.00187
Al4 -0.00057 0.00282 0.00292
Cr1 -0.00011 0.00020 -0.00072
Cr2 -0.01796 -0.02569 -0.11210
Cr3 0.00370 -0.00085 0.00223
Cr4 0.00000 -0.00052 -0.00120
Ga1 -0.03398 -0.03632 -0.02488
Ga2 0.00033 -0.00105 -0.00041
Ga3 0.00055 -0.00235 0.00375
Ga4 0.01641 0.01791 -0.04524
Br1 -0.00059 -0.00012 0.00142
Br2 -0.00083 0.00185 -0.00213
Br3 0.00167 -0.00095 -0.00279
Br4 -0.00447 -0.00049 -0.01100
Br5 -0.00082 0.00723 -0.00097
Br6 0.00070 0.00016 -0.00183
Br7 -0.00018 0.00041 0.00016
Br8 -0.00159 0.00047 0.00178
Br9 -0.00121 0.00079 -0.00082
Br10 -0.00059 -0.00026 0.00004
Br11 0.00063 -0.00071 -0.00013
Br12 -0.00103 -0.01211 -0.00028
Br13 0.00026 -0.00069 -0.00039
Br14 -0.00167 0.00144 -0.00024
Br15 0.00516 0.00836 -0.00434
Br16 -0.00015 -0.00032 0.00033
Br17 -0.00805 -0.00967 0.00030
Br18 0.00003 0.00072 -0.00209
Br19 0.00022 -0.00025 -0.00146
Br20 -0.00015 0.00009 0.00040
Br21 0.00021 -0.00082 0.00167
Br22 0.00004 0.00067 -0.00100
Br23 -0.00409 0.00212 -0.00201
Br24 0.00984 0.00340 -0.00388
Br25 -0.00004 -0.00161 -0.00178
Br26 -0.00167 -0.00220 0.00002
Br27 0.00548 -0.00569 -0.00461
Br28 -0.00013 0.00087 0.00183
Br29 -0.00028 0.00034 -0.00052
Br30 -0.00025 0.00073 0.00051
Br31 0.00099 0.00148 -0.00040
Br32 -0.00739 -0.00082 0.00236
Ag1 -0.00186 0.00247 -0.00171
Ag2 0.00055 -0.00143 0.00162
Ag3 0.00067 -0.00125 -0.00407
Ag4 -0.00016 -0.00012 0.00169

O3 moved by 0.01500 0.00001 0.00002
O1 0.00029 -0.00104 -0.00251
O2 0.00014 0.00133 0.00352
O3 -0.26137 -0.21946 0.05246
O4 -0.00014 0.00003 -0.00068
Al1 -0.00021 0.00262 0.00157
Al2 0.08052 0.07409 -0.06065
Al3 0.11955 0.10439 0.00416
Al4 -0.00085 0.00067 0.00056
Cr1 -0.00029 -0.00024 -0.00471
Cr2 -0.00101 -0.00097 0.00213
Cr3 0.00058 0.00107 0.00070
Cr4 0.03359 0.00972 0.00860
Ga1 -0.00066 -0.00026 0.00274
Ga2 -0.00054 -0.00005 -0.00217
Ga3 0.00012 -0.00185 -0.00062
Ga4 -0.00012 0.00149 -0.00019
Br1 0.00676 0.01376 0.00953
Br2 -0.00056 0.00124 -0.00070
Br3 0.00126 -0.00108 -0.00158
Br4 0.00020 -0.00058 -0.00035
Br5 0.00056 -0.00101 0.00093
Br6 0.00037 -0.00031 -0.00093
Br7 0.00329 0.00020 0.00886
Br8 0.00858 0.00338 -0.00949
Br9 -0.00097 0.00026 -0.00014
Br10 -0.00077 -0.00040 0.00097
Br11 0.00007 -0.00426 -0.00773
Br12 0.00120 -0.00067 0.00011
Br13 0.00002 -0.00026 -0.00007
Br14 -0.00085 0.00094 0.00057
Br15 0.00102 0.00115 -0.00107
Br16 0.01481 0.00461 0.00275
Br17 -0.00020 -0.00040 -0.00040
Br18 -0.00007 0.00042 -0.00107
Br19 -0.00031 0.00021 -0.00022
Br20 -0.00171 0.00000 0.00347
Br21 -0.00398 -0.00179 0.00222
Br22 0.00044 0.00060 0.00052
Br23 0.00030 -0.00009 -0.00044
Br24 0.00015 0.00006 0.00061
Br25 -0.00029 -0.00064 -0.00098
Br26 -0.00122 -0.00182 0.00077
Br27 0.00051 -0.00090 -0.00084
Br28 -0.00164 0.00522 0.00211
Br29 0.00035 -0.00001 -0.00005
Br30 0.00009 0.00049 0.00113
Br31 0.00038 0.00783 -0.01346
Br32 0.00008 0.00030 0.00001
Ag1 0.00114 0.00357 -0.00084
Ag2 0.00054 -0.00105 0.00067
Ag3 0.00076 -0.00014 -0.00012
Ag4 0.00009 -0.00037 0.00032

O3 moved by -0.01500 -0.00001 -0.00002
O1 -0.00040 -0.00208 -0.00209
O2 -0.00002 0.00181 0.00108
O3 0.26569 0.22405 -0.04782
O4 0.00009 -0.00008 -0.00037
Al1 -0.00014 0.00190 0.00168
Al2 -0.07895 -0.07457 0.05415
Al3 -0.12190 -0.11500 -0.00466
Al4 -0.00209 0.00133 -0.00035
Cr1 0.00111 -0.00009 0.00157
Cr2 0.00018 0.00125 0.00099
Cr3 -0.00012 0.00188 0.00022
Cr4 -0.03420 -0.01265 -0.00973
Ga1 0.00041 0.00126 0.00119
Ga2 0.00080 -0.00094 -0.00175
Ga3 -0.00074 -0.00264 0.00073
Ga4 0.00074 0.00301 0.00008
Br1 -0.00758 -0.01296 -0.00781
Br2 -0.00051 0.00134 -0.00092
Br3 0.00082 -0.00050 -0.00158
Br4 0.00047 -0.00075 -0.00016
Br5 0.00052 -0.00157 0.00069
Br6 0.00051 -0.00023 -0.00067
Br7 -0.00386 0.00107 -0.00817
Br8 -0.01057 -0.00179 0.01247
Br9 -0.00116 0.00062 -0.00039
Br10 -0.00054 -0.00053 0.00064
Br11 0.00079 0.00298 0.00708
Br12 0.00093 -0.00022 0.00042
Br13 0.00082 -0.00062 0.00016
Br14 0.00000 0.00041 0.00014
Br15 0.00031 -0.00022 -0.00056
Br16 -0.01605 -0.00385 -0.00296
Br17 -0.00091 -0.00132 -0.00018
Br18 0.00034 0.00054 -0.00167
Br19 0.00025 0.00007 -0.00086
Br20 0.00110 0.00038 -0.00293
Br21 0.00373 0.00077 0.00057
Br22 0.00066 0.00114 0.00006
Br23 0.00029 -0.00028 -0.00012
Br24 -0.00007 -0.00034 0.00047
Br25 -0.00018 -0.00074 -0.00104
Br26 -0.00137 -0.00224 0.00128
Br27 0.00063 -0.00105 -0.00079
Br28 0.00216 -0.00382 -0.00007
Br29 -0.00033 0.00030 -0.00026
Br30 -0.00124 0.00144 0.00051
Br31 0.00226 -0.00384 0.01148
Br32 -0.00010 -0.00059 0.00030
Ag1 -0.00164 -0.00139 -0.00058
Ag2 -0.00006 -0.00117 0.00076
Ag3 -0.00104 0.00096 -0.00061
Ag4 0.00019 -0.00045 0.00041

O3 moved by 0.00151 0.01492 -0.00001
O1 0.00058 -0.00003 -0.00263
O2 -0.00015 0.00088 0.00245
O3 -0.24470 -0.34496 0.07839
O4 0.00002 0.00001 -0.00098
Al1 -0.00077 0.00332 0.00188
Al2 0.08647 0.12214 -0.08435
Al3 0.11498 0.14184 0.00383
Al4 -0.00131 0.00069 0.00179
Cr1 -0.00072 0.00168 -0.00056
Cr2 -0.00040 -0.00226 0.00223
Cr3 0.00045 0.00045 0.00068
Cr4 0.01386 0.03806 0.00902
Ga1 -0.00040 -0.00229 0.00218
Ga2 -0.00010 0.00032 -0.00263
Ga3 0.00070 -0.00244 -0.00031
Ga4 -0.00012 0.00059 0.00030
Br1 0.01438 0.01560 0.01356
Br2 -0.00083 0.00150 -0.00091
Br3 0.00100 -0.00117 -0.00176
Br4 0.00008 -0.00046 -0.00038
Br5 0.00006 -0.00078 0.00082
Br6 0.00068 -0.00012 -0.00072
Br7 -0.00115 -0.00058 -0.00318
Br8 0.00218 -0.00212 -0.00174
Br9 -0.00096 0.00016 -0.00018
Br10 -0.00092 -0.00082 0.00109
Br11 -0.00186 0.00030 0.00502
Br12 0.00081 0.00019 0.00040
Br13 0.00032 -0.00034 -0.00023
Br14 -0.00087 0.00097 0.00060
Br15 0.00126 0.00170 -0.00104
Br16 0.00692 -0.00193 0.00134
Br17 -0.00019 0.00000 -0.00054
Br18 0.00031 -0.00008 -0.00119
Br19 -0.00062 0.00042 -0.00024
Br20 0.00012 -0.00261 0.00252
Br21 -0.00197 0.00812 -0.00781
Br22 0.00045 0.00062 0.00043
Br23 -0.00005 0.00006 -0.00025
Br24 0.00021 0.00064 0.00073
Br25 -0.00043 -0.00023 -0.00170
Br26 -0.00110 -0.00170 0.00058
Br27 -0.00007 -0.00039 -0.00089
Br28 0.00373 0.01467 0.00573
Br29 0.00023 -0.00004 -0.00004
Br30 0.00005 0.00047 0.00057
Br31 0.00596 0.00830 -0.02183
Br32 -0.00027 0.00112 0.00004
Ag1 0.00122 0.00414 -0.00139
Ag2 0.00037 -0.00088 0.00042
Ag3 0.00210 -0.00204 0.00016
Ag4 0.00044 -0.00067 0.00069

O3 moved by -0.00151 -0.01492 0.00001
O1 -0.00069 -0.00309 -0.00197
O2 0.00027 0.00226 0.00212
O3 0.24964 0.34894 -0.07035
O4 -0.00007 -0.00006 -0.00007
Al1 0.00044 0.00120 0.00137
Al2 -0.07980 -0.12107 0.07440
Al3 -0.12331 -0.15332 -0.00449
Al4 -0.00164 0.00132 -0.00157
Cr1 0.00155 -0.00198 -0.00252
Cr2 -0.00043 0.00254 0.00089
Cr3 0.00001 0.00250 0.00024
Cr4 -0.01430 -0.04116 -0.01013
Ga1 0.00013 0.00329 0.00176
Ga2 0.00037 -0.00132 -0.00129
Ga3 -0.00133 -0.00206 0.00044
Ga4 0.00075 0.00390 -0.00042
Br1 -0.01481 -0.01466 -0.01167
Br2 -0.00025 0.00108 -0.00071
Br3 0.00108 -0.00041 -0.00140
Br4 0.00059 -0.00087 -0.00013
Br5 0.00101 -0.00180 0.00080
Br6 0.00019 -0.00042 -0.00087
Br7 0.00044 0.00191 0.00363
Br8 -0.00434 0.00364 0.00496
Br9 -0.00117 0.00073 -0.00035
Br10 -0.00040 -0.00011 0.00052
Br11 0.00269 -0.00165 -0.00568
Br12 0.00132 -0.00108 0.00013
Br13 0.00052 -0.00053 0.00032
Br14 0.00002 0.00037 0.00010
Br15 0.00007 -0.00077 -0.00059
Br16 -0.00774 0.00288 -0.00143
Br17 -0.00092 -0.00173 -0.00004
Br18 -0.00004 0.00104 -0.00155
Br19 0.00056 -0.00014 -0.00085
Br20 -0.00073 0.00297 -0.00201
Br21 0.00167 -0.00899 0.01036
Br22 0.00066 0.00112 0.00014
Br23 0.00064 -0.00042 -0.00032
Br24 -0.00015 -0.00093 0.00036
Br25 -0.00004 -0.00116 -0.00033
Br26 -0.00149 -0.00236 0.00146
Br27 0.00122 -0.00155 -0.00074
Br28 -0.00333 -0.01356 -0.00384
Br29 -0.00022 0.00034 -0.00027
Br30 -0.00121 0.00147 0.00106
Br31 -0.00353 -0.00435 0.02015
Br32 0.00026 -0.00142 0.00028
Ag1 -0.00170 -0.00191 -0.00006
Ag2 0.00011 -0.00135 0.00101
Ag3 -0.00241 0.00288 -0.00090
Ag4 -0.00015 -0.00015 0.00005

O3 moved by 0.00051 0.00502 0.01413
O1 -0.00007 -0.00137 -0.00352
O2 0.00121 0.00135 0.00513
O3 -0.03672 -0.05222 -0.20017
O4 -0.00016 -0.00042 0.00146
Al1 -0.00118 0.00261 -0.00206
Al2 -0.01770 -0.01669 0.04808
Al3 0.03537 0.03963 0.03008
Al4 -0.00172 0.00163 -0.00150
Cr1 -0.00333 0.00229 -0.00327
Cr2 -0.00058 -0.00077 0.00233
Cr3 0.00080 0.00119 -0.00030
Cr4 0.01452 0.02026 0.09394
Ga1 -0.00028 -0.00003 0.00377
Ga2 -0.00070 -0.00248 -0.00480
Ga3 0.00012 -0.00147 -0.00304
Ga4 0.00000 0.00163 0.00177
Br1 0.00778 0.00973 0.00007
Br2 -0.00040 0.00104 -0.00010
Br3 0.00088 -0.00053 -0.00068
Br4 0.00017 -0.00055 -0.00038
Br5 0.00012 -0.00096 0.00046
Br6 0.00093 -0.00011 0.00043
Br7 0.00371 -0.00154 0.00168
Br8 -0.01162 -0.00353 0.00618
Br9 -0.00130 0.00132 0.00035
Br10 -0.00026 -0.00029 0.00198
Br11 -0.00436 0.00407 0.00329
Br12 0.00151 -0.00064 -0.00056
Br13 0.00072 -0.00066 0.00048
Br14 -0.00075 0.00088 0.00072
Br15 0.00093 0.00103 -0.00153
Br16 0.00711 0.00095 -0.00286
Br17 -0.00040 -0.00050 -0.00096
Br18 0.00038 -0.00015 0.00020
Br19 -0.00059 0.00022 0.00041
Br20 0.00448 0.00003 0.01106
Br21 0.00089 -0.00928 0.00248
Br22 0.00034 0.00051 0.00140
Br23 0.00013 0.00007 -0.00020
Br24 0.00052 0.00020 0.00034
Br25 -0.00006 -0.00106 -0.00051
Br26 -0.00138 -0.00220 0.00170
Br27 0.00034 -0.00094 -0.00105
Br28 0.00267 0.01300 0.00110
Br29 0.00013 0.00044 0.00024
Br30 0.00064 0.00021 0.00134
Br31 -0.00355 -0.00681 0.00267
Br32 -0.00023 0.00052 -0.00020
Ag1 -0.00122 0.00295 0.00304
Ag2 0.00063 -0.00141 -0.00071
Ag3 0.00172 -0.00104 0.00069
Ag4 -0.00018 -0.00009 -0.00051

O3 moved by -0.00051 -0.00502 -0.01413
O1 -0.00004 -0.00176 -0.00109
O2 -0.00108 0.00178 -0.00051
O3 0.03472 0.05019 0.18927
O4 0.00010 0.00038 -0.00250
Al1 0.00085 0.00189 0.00529
Al2 0.01832 0.01275 -0.05055
Al3 -0.03290 -0.04185 -0.02918
Al4 -0.00122 0.00037 0.00170
Cr1 0.00408 -0.00253 0.00016
Cr2 -0.00025 0.00103 0.00080
Cr3 -0.00033 0.00175 0.00121
Cr4 -0.01294 -0.02149 -0.08528
Ga1 0.00002 0.00105 0.00018
Ga2 0.00095 0.00147 0.00085
Ga3 -0.00075 -0.00301 0.00312
Ga4 0.00063 0.00286 -0.00186
Br1 -0.00853 -0.00906 0.00146
Br2 -0.00067 0.00153 -0.00151
Br3 0.00119 -0.00105 -0.00247
Br4 0.00049 -0.00078 -0.00013
Br5 0.00095 -0.00161 0.00115
Br6 -0.00005 -0.00044 -0.00202
Br7 -0.00431 0.00278 -0.00125
Br8 0.00959 0.00511 -0.00299
Br9 -0.00083 -0.00042 -0.00088
Br10 -0.00105 -0.00064 -0.00035
Br11 0.00509 -0.00529 -0.00392
Br12 0.00063 -0.00026 0.00108
Br13 0.00012 -0.00021 -0.00039
Br14 -0.00010 0.00047 -0.00001
Br15 0.00040 -0.00010 -0.00010
Br16 -0.00788 -0.00003 0.00281
Br17 -0.00071 -0.00122 0.00038
Br18 -0.00011 0.00112 -0.00293
Br19 0.00052 0.00006 -0.00149
Br20 -0.00495 0.00036 -0.01018
Br21 -0.00116 0.00828 0.00033
Br22 0.00076 0.00123 -0.00082
Br23 0.00046 -0.00042 -0.00036
Br24 -0.00045 -0.00048 0.00074
Br25 -0.00040 -0.00032 -0.00150
Br26 -0.00121 -0.00185 0.00035
Br27 0.00080 -0.00101 -0.00059
Br28 -0.00220 -0.01170 0.00095
Br29 -0.00011 -0.00014 -0.00055
Br30 -0.00177 0.00171 0.00031
Br31 0.00608 0.01074 -0.00474
Br32 0.00022 -0.00082 0.00051
Ag1 0.00075 -0.00071 -0.00443
Ag2 -0.00015 -0.00083 0.00213
Ag3 -0.00200 0.00186 -0.00141
Ag4 0.00045 -0.00073 0.00124

Al1 moved by 0.01500 0.00001 0.00002
O1 0.00046 -0.00057 -0.00228
O2 -0.00037 0.00121 0.00209
O3 0.00000 -0.00058 -0.00034
O4 0.08036 0.07731 -0.05085
Al1 -0.25425 0.00110 0.07780
Al2 0.00176 -0.00153 -0.00011
Al3 -0.00084 0.00063 0.00208
Al4 0.01120 0.01800 -0.00488
Cr1 0.00096 0.00030 -0.00164
Cr2 -0.00029 0.00025 0.00253
Cr3 -0.01381 -0.00619 -0.01516
Cr4 -0.00097 -0.00084 -0.00067
Ga1 0.00081 -0.00243 0.00079
Ga2 -0.00025 0.00106 -0.00203
Ga3 0.00193 -0.00311 0.00015
Ga4 -0.00022 0.00180 0.00029
Br1 -0.00042 0.00021 0.00082
Br2 -0.00123 0.00160 -0.00140
Br3 0.09624 -0.04914 -0.06286
Br4 0.00146 -0.00181 -0.00076
Br5 0.00050 -0.00115 0.00081
Br6 0.01908 0.01608 0.01674
Br7 -0.00013 0.00054 0.00025
Br8 -0.00219 0.00097 0.00126
Br9 -0.00166 0.00075 -0.00059
Br10 -0.00064 -0.00076 0.00088
Br11 0.00109 -0.00115 -0.00107
Br12 0.00092 0.00067 0.00014
Br13 -0.00235 -0.00203 0.00026
Br14 0.00068 0.00037 0.00220
Br15 0.00098 0.00087 -0.00010
Br16 0.00111 -0.00043 -0.00011
Br17 -0.00048 -0.00067 -0.00042
Br18 0.05278 -0.04828 0.03745
Br19 -0.00100 0.00054 -0.00016
Br20 -0.00040 0.00023 0.00057
Br21 0.00046 -0.00117 0.00021
Br22 0.00025 0.00074 0.00035
Br23 0.00118 0.00023 0.00142
Br24 0.00024 -0.00008 0.00052
Br25 -0.00012 -0.00336 -0.00195
Br26 -0.00110 -0.00175 0.00319
Br27 0.00045 -0.00082 -0.00074
Br28 0.00025 0.00082 -0.00022
Br29 0.00019 -0.00018 -0.00001
Br30 -0.00056 0.00098 0.00082
Br31 0.00138 0.00169 -0.00109
Br32 -0.00079 0.00070 0.00014
Ag1 -0.00137 0.00107 -0.00113
Ag2 0.00901 -0.00214 -0.00338
Ag3 0.00044 -0.00012 -0.00033
Ag4 -0.00070 -0.00043 0.00052

Al1 moved by -0.01500 -0.00001 -0.00002
O1 -0.00056 -0.00254 -0.00233
O2 0.00049 0.00194 0.00251
O3 0.00006 0.00062 0.00140
O4 -0.07909 -0.07353 0.04668
Al1 0.25502 -0.00111 -0.07670
Al2 -0.00142 -0.00300 -0.00313
Al3 0.00379 -0.00265 -0.00229
Al4 -0.01422 -0.01583 0.00495
Cr1 -0.00015 -0.00059 -0.00148
Cr2 -0.00054 0.00001 0.00059
Cr3 0.01423 0.00917 0.01629
Cr4 0.00051 -0.00208 -0.00026
Ga1 -0.00107 0.00343 0.00315
Ga2 0.00053 -0.00211 -0.00193
Ga3 -0.00256 -0.00138 -0.00004
Ga4 0.00085 0.00269 -0.00039
Br1 -0.00045 0.00032 0.00077
Br2 0.00016 0.00097 -0.00022
Br3 -0.09794 0.05052 0.06353
Br4 -0.00079 0.00047 0.00028
Br5 0.00057 -0.00143 0.00081
Br6 -0.01810 -0.01683 -0.01865
Br7 -0.00054 0.00077 0.00026
Br8 0.00011 0.00062 0.00190
Br9 -0.00047 0.00018 0.00008
Br10 -0.00068 -0.00017 0.00075
Br11 -0.00023 -0.00018 0.00036
Br12 0.00122 -0.00157 0.00038
Br13 0.00321 0.00113 -0.00014
Br14 -0.00152 0.00095 -0.00148
Br15 0.00036 0.00006 -0.00153
Br16 -0.00195 0.00131 0.00001
Br17 -0.00062 -0.00105 -0.00015
Br18 -0.05126 0.04704 -0.03847
Br19 0.00093 -0.00026 -0.00093
Br20 -0.00018 0.00015 0.00000
Br21 -0.00073 0.00021 0.00250
Br22 0.00085 0.00099 0.00023
Br23 -0.00060 -0.00060 -0.00201
Br24 -0.00017 -0.00020 0.00056
Br25 -0.00033 0.00198 -0.00007
Br26 -0.00146 -0.00226 -0.00118
Br27 0.00069 -0.00112 -0.00090
Br28 0.00021 0.00057 0.00225
Br29 -0.00018 0.00048 -0.00030
Br30 -0.00059 0.00095 0.00082
Br31 0.00120 0.00237 -0.00095
Br32 0.00078 -0.00100 0.00017
Ag1 0.00088 0.00116 -0.00029
Ag2 -0.00851 -0.00010 0.00479
Ag3 -0.00072 0.00094 -0.00040
Ag4 0.00098 -0.00039 0.00021

Al1 moved by 0.00151 0.01492 -0.00001
O1 0.00035 -0.00171 -0.00143
O2 -0.00081 -0.00005 0.00228
O3 0.00038 0.00098 0.00045
O4 0.08511 0.12459 -0.06756
Al1 -0.02849 -0.24173 0.07466
Al2 0.00107 -0.00566 -0.00168
Al3 0.00224 -0.00150 -0.00222
Al4 0.01835 0.02041 -0.00739
Cr1 0.00042 0.00180 -0.00163
Cr2 -0.00115 -0.00087 -0.00068
Cr3 -0.00951 -0.01705 -0.02376
Cr4 -0.00065 -0.00142 0.00000
Ga1 -0.00079 0.00095 0.00334
Ga2 0.00207 0.00237 -0.00081
Ga3 -0.00097 -0.00009 -0.00035
Ga4 -0.00017 0.00327 -0.00081
Br1 -0.00060 0.00061 0.00027
Br2 0.00002 0.00061 -0.00043
Br3 -0.03779 0.03025 0.02644
Br4 0.00000 0.00129 0.00138
Br5 0.00082 -0.00170 0.00113
Br6 0.01779 0.03299 0.02662
Br7 -0.00023 0.00051 0.00014
Br8 0.00005 0.00156 0.00213
Br9 -0.00069 -0.00053 -0.00077
Br10 -0.00106 -0.00120 0.00064
Br11 0.00073 -0.00067 -0.00071
Br12 0.00119 -0.00045 0.00041
Br13 -0.00347 0.00057 -0.00066
Br14 -0.00087 0.00299 0.00053
Br15 0.00107 0.00064 -0.00153
Br16 -0.00101 0.00090 0.00020
Br17 -0.00057 -0.00096 -0.00003
Br18 -0.03888 0.05511 -0.03869
Br19 0.00035 -0.00056 -0.00081
Br20 -0.00009 0.00006 0.00000
Br21 -0.00100 0.00158 0.00030
Br22 0.00020 0.00012 0.00042
Br23 0.00123 0.00069 0.00182
Br24 0.00025 -0.00047 0.00064
Br25 -0.00075 -0.00468 -0.00152
Br26 -0.00029 -0.00137 0.00424
Br27 0.00085 -0.00114 -0.00055
Br28 0.00033 0.00039 0.00165
Br29 -0.00049 -0.00134 -0.00043
Br30 -0.00018 0.00035 0.00072
Br31 0.00119 0.00206 -0.00082
Br32 0.00013 -0.00039 0.00000
Ag1 -0.00037 0.00054 0.00050
Ag2 -0.00424 -0.00552 0.00506
Ag3 -0.00054 0.00097 -0.00081
Ag4 -0.00052 0.00187 0.00010

Al1 moved by -0.00151 -0.01492 0.00001
O1 -0.00045 -0.00141 -0.00317
O2 0.00093 0.00319 0.00233
O3 -0.00033 -0.00095 0.00061
O4 -0.07898 -0.11885 0.05997
Al1 0.02071 0.24232 -0.06496
Al2 -0.00072 0.00112 -0.00156
Al3 0.00070 -0.00051 0.00200
Al4 -0.02103 -0.01831 0.00735
Cr1 0.00038 -0.00209 -0.00149
Cr2 0.00033 0.00113 0.00378
Cr3 0.01004 0.01997 0.02479
Cr4 0.00019 -0.00150 -0.00093
Ga1 0.00054 0.00005 0.00060
Ga2 -0.00184 -0.00337 -0.00315
Ga3 0.00034 -0.00440 0.00045
Ga4 0.00079 0.00122 0.00072
Br1 -0.00028 -0.00008 0.00131
Br2 -0.00108 0.00197 -0.00119
Br3 0.03949 -0.03227 -0.02939
Br4 0.00065 -0.00262 -0.00186
Br5 0.00026 -0.00088 0.00048
Br6 -0.01750 -0.03403 -0.02964
Br7 -0.00044 0.00080 0.00038
Br8 -0.00213 0.00002 0.00102
Br9 -0.00143 0.00142 0.00025
Br10 -0.00025 0.00026 0.00099
Br11 0.00014 -0.00067 0.00000
Br12 0.00094 -0.00044 0.00011
Br13 0.00430 -0.00144 0.00077
Br14 0.00002 -0.00166 0.00019
Br15 0.00026 0.00029 -0.00010
Br16 0.00017 -0.00002 -0.00030
Br17 -0.00053 -0.00076 -0.00055
Br18 0.04107 -0.05517 0.03742
Br19 -0.00042 0.00084 -0.00027
Br20 -0.00049 0.00032 0.00056
Br21 0.00073 -0.00253 0.00242
Br22 0.00090 0.00161 0.00017
Br23 -0.00066 -0.00106 -0.00241
Br24 -0.00018 0.00019 0.00044
Br25 0.00027 0.00328 -0.00049
Br26 -0.00228 -0.00263 -0.00223
Br27 0.00029 -0.00081 -0.00109
Br28 0.00013 0.00099 0.00038
Br29 0.00052 0.00164 0.00012
Br30 -0.00097 0.00158 0.00093
Br31 0.00139 0.00200 -0.00122
Br32 -0.00015 0.00009 0.00031
Ag1 -0.00012 0.00168 -0.00192
Ag2 0.00470 0.00331 -0.00364
Ag3 0.00026 -0.00015 0.00008
Ag4 0.00079 -0.00269 0.00063

Al1 moved by 0.00051 0.00502 0.01413
O1 -0.00058 -0.00190 -0.00500
O2 -0.00034 0.00132 0.00395
O3 0.00009 0.00059 -0.00326
O4 -0.02656 -0.02856 0.05445
Al1 0.06733 -0.01998 -0.21292
Al2 0.00192 -0.00363 0.00436
Al3 0.00317 -0.00235 0.00282
Al4 -0.00524 -0.00077 -0.00817
Cr1 0.00108 0.00132 -0.00220
Cr2 0.00099 -0.00123 0.00474
Cr3 -0.01330 -0.02008 0.02693
Cr4 -0.00119 -0.00107 0.00144
Ga1 -0.00017 0.00316 0.00657
Ga2 0.00288 0.00047 -0.00524
Ga3 -0.00053 -0.00179 -0.00254
Ga4 0.00037 0.00184 0.00206
Br1 -0.00092 0.00038 -0.00121
Br2 -0.00028 0.00101 0.00007
Br3 -0.07261 0.04332 0.05877
Br4 -0.00057 0.00030 -0.00169
Br5 0.00034 -0.00107 0.00026
Br6 0.02538 0.04013 0.05592
Br7 -0.00026 0.00040 -0.00010
Br8 -0.00095 0.00045 0.00053
Br9 -0.00324 0.00127 0.00116
Br10 -0.00126 -0.00156 0.00202
Br11 0.00098 -0.00102 -0.00154
Br12 0.00154 -0.00171 -0.00029
Br13 0.00259 -0.00068 0.00161
Br14 0.00180 -0.00004 0.00099
Br15 0.00083 0.00050 -0.00302
Br16 -0.00146 0.00090 -0.00117
Br17 -0.00036 -0.00049 -0.00117
Br18 0.01722 -0.01756 0.02511
Br19 -0.00025 0.00032 -0.00007
Br20 -0.00040 0.00006 -0.00015
Br21 -0.00108 0.00074 -0.00159
Br22 0.00044 0.00062 0.00123
Br23 -0.00057 0.00054 -0.00251
Br24 0.00022 -0.00023 0.00006
Br25 -0.00005 0.00034 0.00082
Br26 0.00151 0.00150 0.00204
Br27 -0.00006 -0.00058 -0.00141
Br28 -0.00017 0.00103 0.00073
Br29 -0.00057 -0.00051 0.00030
Br30 -0.00054 0.00095 0.00095
Br31 0.00108 0.00222 -0.00211
Br32 -0.00004 -0.00058 -0.00051
Ag1 -0.00061 0.00143 0.00232
Ag2 0.00177 -0.00006 -0.00445
Ag3 0.00031 0.00013 0.00049
Ag4 0.00033 0.00022 -0.00038

Al1 moved by -0.00051 -0.00502 -0.01413
O1 0.00047 -0.00122 0.00040
O2 0.00046 0.00182 0.00064
O3 -0.00005 -0.00054 0.00431
O4 0.02643 0.02871 -0.05468
Al1 -0.06193 0.02575 0.21961
Al2 -0.00152 -0.00096 -0.00758
Al3 -0.00022 0.00032 -0.00304
Al4 0.00220 0.00265 0.00838
Cr1 -0.00027 -0.00162 -0.00090
Cr2 -0.00182 0.00151 -0.00162
Cr3 0.01396 0.02340 -0.02635
Cr4 0.00074 -0.00186 -0.00237
Ga1 -0.00008 -0.00215 -0.00264
Ga2 -0.00263 -0.00148 0.00133
Ga3 -0.00010 -0.00270 0.00266
Ga4 0.00025 0.00265 -0.00217
Br1 0.00004 0.00015 0.00278
Br2 -0.00079 0.00157 -0.00169
Br3 0.07123 -0.04347 -0.06073
Br4 0.00123 -0.00166 0.00119
Br5 0.00073 -0.00150 0.00136
Br6 -0.02670 -0.04365 -0.06215
Br7 -0.00041 0.00091 0.00061
Br8 -0.00115 0.00114 0.00264
Br9 0.00112 -0.00037 -0.00170
Br10 -0.00005 0.00063 -0.00040
Br11 -0.00012 -0.00032 0.00082
Br12 0.00060 0.00081 0.00081
Br13 -0.00171 -0.00019 -0.00151
Br14 -0.00266 0.00137 -0.00029
Br15 0.00050 0.00043 0.00139
Br16 0.00062 -0.00002 0.00107
Br17 -0.00074 -0.00123 0.00060
Br18 -0.01702 0.01838 -0.02829
Br19 0.00019 -0.00004 -0.00101
Br20 -0.00018 0.00033 0.00072
Br21 0.00077 -0.00168 0.00425
Br22 0.00066 0.00112 -0.00065
Br23 0.00116 -0.00091 0.00193
Br24 -0.00015 -0.00005 0.00102
Br25 -0.00042 -0.00170 -0.00283
Br26 -0.00410 -0.00555 -0.00004
Br27 0.00120 -0.00137 -0.00023
Br28 0.00063 0.00035 0.00131
Br29 0.00059 0.00081 -0.00062
Br30 -0.00061 0.00099 0.00069
Br31 0.00149 0.00185 0.00007
Br32 0.00003 0.00028 0.00082
Ag1 0.00010 0.00080 -0.00372
Ag2 -0.00133 -0.00215 0.00590
Ag3 -0.00059 0.00070 -0.00122
Ag4 -0.00005 -0.00104 0.00111

Al3 moved by 0.01500 0.00001 0.00002
O1 -0.00053 -0.00166 -0.00234
O2 -0.00065 0.00137 0.00142
O3 0.12344 0.11182 -0.00558
O4 0.00059 0.00008 -0.00085
Al1 -0.00248 0.00327 0.00315
Al2 0.01289 0.01634 -0.01260
Al3 -0.28257 -0.07185 -0.03353
Al4 -0.00156 0.00050 0.00016
Cr1 0.00150 -0.00026 0.00038
Cr2 0.00171 0.00135 0.00019
Cr3 -0.00026 0.00137 0.00036
Cr4 0.00528 0.01037 0.02774
Ga1 0.00157 -0.00115 0.00055
Ga2 0.00027 0.00043 -0.00159
Ga3 0.00065 -0.00301 0.00031
Ga4 -0.00014 0.00407 0.00213
Br1 -0.00227 -0.00180 -0.00002
Br2 -0.00085 0.00151 -0.00101
Br3 0.00186 -0.00075 -0.00289
Br4 0.00043 -0.00073 -0.00009
Br5 0.00017 -0.00166 0.00067
Br6 0.00062 -0.00037 -0.00103
Br7 0.00000 0.00089 -0.00157
Br8 -0.00494 0.00024 0.00468
Br9 -0.00096 0.00021 -0.00042
Br10 -0.00065 -0.00085 0.00058
Br11 0.00409 -0.00136 0.00073
Br12 -0.00017 0.00163 0.00108
Br13 0.00042 -0.00034 0.00002
Br14 -0.00024 0.00064 0.00033
Br15 0.00024 0.00006 -0.00050
Br16 0.12019 -0.03035 0.03591
Br17 -0.00166 -0.00160 -0.00065
Br18 0.00101 0.00008 -0.00162
Br19 -0.00043 0.00021 -0.00095
Br20 -0.00116 0.00029 -0.00240
Br21 0.00229 -0.00317 0.00357
Br22 0.00059 0.00111 0.00039
Br23 0.00024 -0.00037 -0.00004
Br24 0.00095 0.00005 0.00013
Br25 -0.00024 -0.00057 -0.00092
Br26 -0.00124 -0.00186 0.00097
Br27 -0.00036 -0.00030 -0.00106
Br28 0.01659 -0.02476 -0.01558
Br29 0.00002 0.00000 -0.00026
Br30 -0.00061 0.00106 0.00071
Br31 0.00972 0.00179 0.00291
Br32 -0.00100 0.00048 0.00022
Ag1 -0.00481 -0.00895 -0.00255
Ag2 0.00027 -0.00114 0.00083
Ag3 0.00220 -0.00185 -0.00052
Ag4 0.00001 -0.00051 0.00044

Al3 moved by -0.01500 -0.00001 -0.00002
O1 0.00043 -0.00145 -0.00227
O2 0.00077 0.00177 0.00316
O3 -0.11803 -0.10331 0.00689
O4 -0.00065 -0.00013 -0.00020
Al1 0.00215 0.00125 0.00010
Al2 -0.01254 -0.02066 0.00938
Al3 0.28825 0.05764 0.03645
Al4 -0.00138 0.00151 0.00005
Cr1 -0.00071 -0.00004 -0.00345
Cr2 -0.00256 -0.00110 0.00295
Cr3 0.00074 0.00158 0.00056
Cr4 -0.00584 -0.01317 -0.02860
Ga1 -0.00185 0.00216 0.00338
Ga2 -0.00001 -0.00143 -0.00234
Ga3 -0.00129 -0.00148 -0.00020
Ga4 0.00076 0.00040 -0.00226
Br1 0.00144 0.00238 0.00163
Br2 -0.00021 0.00106 -0.00061
Br3 0.00021 -0.00084 -0.00026
Br4 0.00023 -0.00060 -0.00042
Br5 0.00090 -0.00091 0.00095
Br6 0.00026 -0.00017 -0.00057
Br7 -0.00064 0.00040 0.00203
Br8 0.00284 0.00132 -0.00151
Br9 -0.00117 0.00068 -0.00011
Br10 -0.00066 -0.00008 0.00104
Br11 -0.00325 0.00002 -0.00147
Br12 0.00231 -0.00253 -0.00055
Br13 0.00043 -0.00053 0.00007
Br14 -0.00061 0.00070 0.00038
Br15 0.00109 0.00087 -0.00113
Br16 -0.12858 0.03426 -0.03889
Br17 0.00059 -0.00008 0.00007
Br18 -0.00074 0.00088 -0.00112
Br19 0.00037 0.00007 -0.00014
Br20 0.00059 0.00010 0.00298
Br21 -0.00257 0.00221 -0.00084
Br22 0.00052 0.00063 0.00018
Br23 0.00035 0.00001 -0.00053
Br24 -0.00089 -0.00032 0.00096
Br25 -0.00022 -0.00081 -0.00111
Br26 -0.00135 -0.00220 0.00108
Br27 0.00150 -0.00164 -0.00058
Br28 -0.01652 0.02631 0.01769
Br29 -0.00001 0.00030 -0.00005
Br30 -0.00053 0.00087 0.00092
Br31 -0.00724 0.00245 -0.00560
Br32 0.00099 -0.00078 0.00009
Ag1 0.00436 0.01120 0.00114
Ag2 0.00021 -0.00109 0.00059
Ag3 -0.00252 0.00267 -0.00022
Ag4 0.00028 -0.00031 0.00030

Al3 moved by 0.00151 0.01492 -0.00001
O1 -0.00098 -0.00429 -0.00185
O2 0.00044 0.00243 -0.00004
O3 0.12692 0.15218 -0.00930
O4 -0.00030 -0.00030 0.00022
Al1 0.00123 0.00170 0.00055
Al2 0.01843 0.01731 -0.01140
Al3 -0.09855 -0.29505 -0.03861
Al4 -0.00198 0.00179 -0.00117
Cr1 0.00170 -0.00159 0.00105
Cr2 -0.00055 0.00450 -0.00021
Cr3 -0.00037 0.00278 -0.00027
Cr4 0.01157 -0.00002 0.03503
Ga1 -0.00153 0.00513 0.00263
Ga2 0.00100 -0.00164 -0.00049
Ga3 -0.00307 -0.00169 0.00259
Ga4 0.00185 0.00505 -0.00004
Br1 -0.00181 -0.00114 -0.00136
Br2 0.00004 0.00102 -0.00109
Br3 0.00077 -0.00055 -0.00102
Br4 0.00088 -0.00093 0.00039
Br5 0.00205 -0.00191 0.00023
Br6 0.00004 -0.00056 -0.00066
Br7 -0.00170 0.00120 -0.00119
Br8 -0.00481 0.00095 0.00466
Br9 -0.00129 0.00074 -0.00064
Br10 -0.00079 0.00002 0.00017
Br11 0.00029 -0.00130 -0.00225
Br12 0.00184 -0.00210 -0.00040
Br13 0.00068 -0.00065 0.00034
Br14 -0.00001 0.00029 0.00031
Br15 0.00009 -0.00107 -0.00058
Br16 -0.02459 0.01826 -0.00848
Br17 -0.00089 -0.00305 -0.00008
Br18 -0.00040 0.00073 -0.00088
Br19 0.00155 -0.00050 -0.00139
Br20 -0.00129 0.00072 -0.00320
Br21 0.00011 -0.00397 0.00394
Br22 0.00091 0.00103 -0.00089
Br23 0.00118 -0.00072 -0.00016
Br24 -0.00016 -0.00126 0.00026
Br25 0.00000 -0.00112 -0.00074
Br26 -0.00121 -0.00215 0.00120
Br27 0.00170 -0.00198 -0.00059
Br28 -0.02117 0.08388 0.05566
Br29 -0.00044 0.00044 -0.00044
Br30 -0.00146 0.00157 0.00053
Br31 0.00348 0.01791 -0.01862
Br32 0.00116 -0.00258 0.00039
Ag1 -0.00334 0.00602 -0.00125
Ag2 0.00021 -0.00115 0.00071
Ag3 -0.00741 0.00590 -0.00224
Ag4 -0.00001 -0.00027 0.00067

Al3 moved by -0.00151 -0.01492 0.00001
O1 0.00089 0.00118 -0.00275
O2 -0.00032 0.00071 0.00464
O3 -0.11564 -0.14254 0.01070
O4 0.00024 0.00025 -0.00127
Al1 -0.00157 0.00282 0.00271
Al2 -0.01779 -0.02174 0.00818
Al3 0.08749 0.28768 0.04166
Al4 -0.00096 0.00022 0.00138
Cr1 -0.00090 0.00128 -0.00418
Cr2 -0.00030 -0.00427 0.00337
Cr3 0.00085 0.00018 0.00120
Cr4 -0.01182 -0.00297 -0.03586
Ga1 0.00126 -0.00413 0.00130
Ga2 -0.00074 0.00063 -0.00344
Ga3 0.00244 -0.00280 -0.00249
Ga4 -0.00125 -0.00058 -0.00011
Br1 0.00097 0.00174 0.00296
Br2 -0.00111 0.00155 -0.00053
Br3 0.00132 -0.00103 -0.00214
Br4 -0.00022 -0.00040 -0.00090
Br5 -0.00098 -0.00067 0.00139
Br6 0.00083 0.00002 -0.00094
Br7 0.00101 0.00012 0.00170
Br8 0.00271 0.00064 -0.00151
Br9 -0.00084 0.00015 0.00011
Br10 -0.00052 -0.00094 0.00145
Br11 0.00054 -0.00005 0.00150
Br12 0.00030 0.00121 0.00093
Br13 0.00016 -0.00022 -0.00024
Br14 -0.00084 0.00105 0.00039
Br15 0.00124 0.00201 -0.00106
Br16 0.02417 -0.01785 0.00849
Br17 -0.00019 0.00139 -0.00050
Br18 0.00067 0.00022 -0.00184
Br19 -0.00160 0.00078 0.00031
Br20 0.00071 -0.00034 0.00377
Br21 -0.00040 0.00301 -0.00120
Br22 0.00019 0.00071 0.00147
Br23 -0.00059 0.00036 -0.00041
Br24 0.00023 0.00099 0.00083
Br25 -0.00046 -0.00026 -0.00128
Br26 -0.00138 -0.00191 0.00085
Br27 -0.00056 0.00004 -0.00106
Br28 0.02350 -0.08657 -0.05715
Br29 0.00045 -0.00014 0.00013
Br30 0.00031 0.00037 0.00111
Br31 -0.00087 -0.01362 0.01632
Br32 -0.00117 0.00228 -0.00008
Ag1 0.00283 -0.00380 -0.00019
Ag2 0.00028 -0.00108 0.00072
Ag3 0.00714 -0.00510 0.00150
Ag4 0.00029 -0.00055 0.00005

Al3 moved by 0.00051 0.00502 0.01413
O1 0.00032 -0.00230 -0.00047
O2 -0.00008 0.00131 -0.00111
O3 0.04500 0.05299 0.02495
O4 0.00031 0.00142 -0.00244
Al1 0.00233 -0.00011 0.00490
Al2 0.00161 -0.00227 -0.01068
Al3 -0.06413 -0.13052 -0.18471
Al4 -0.00159 0.00006 0.00176
Cr1 0.00191 0.00027 0.00113
Cr2 -0.00083 0.00164 0.00053
Cr3 -0.00115 0.00078 0.00081
Cr4 0.02483 0.02525 0.01220
Ga1 -0.00181 0.00275 0.00039
Ga2 0.00080 0.00054 0.00108
Ga3 -0.00233 -0.00083 0.00491
Ga4 0.00082 0.00425 -0.00370
Br1 -0.00281 -0.00288 0.00350
Br2 -0.00034 0.00121 -0.00189
Br3 0.00066 -0.00044 -0.00190
Br4 0.00068 -0.00079 0.00025
Br5 0.00258 -0.00238 0.00103
Br6 0.00000 -0.00008 -0.00204
Br7 -0.00251 0.00089 -0.00032
Br8 -0.00271 0.00185 0.00393
Br9 -0.00083 -0.00014 -0.00109
Br10 -0.00121 -0.00058 -0.00040
Br11 0.00190 -0.00288 0.00059
Br12 0.00117 -0.00072 0.00056
Br13 0.00028 -0.00001 -0.00029
Br14 -0.00025 0.00071 -0.00015
Br15 0.00054 -0.00025 -0.00005
Br16 0.02461 -0.00260 0.01684
Br17 -0.00091 -0.00186 0.00076
Br18 -0.00047 0.00184 -0.00317
Br19 0.00134 -0.00058 -0.00165
Br20 -0.00171 -0.00024 -0.00166
Br21 0.00055 -0.00140 0.00352
Br22 0.00071 0.00014 -0.00180
Br23 0.00086 -0.00052 -0.00019
Br24 -0.00054 -0.00110 0.00074
Br25 -0.00021 -0.00062 -0.00129
Br26 -0.00061 -0.00162 0.00020
Br27 0.00143 -0.00159 -0.00060
Br28 -0.01905 0.07646 0.06356
Br29 -0.00020 -0.00013 -0.00070
Br30 -0.00051 0.00072 0.00003
Br31 0.00197 -0.01625 0.07710
Br32 0.00122 -0.00267 0.00073
Ag1 -0.00270 -0.00037 -0.00405
Ag2 -0.00080 -0.00143 0.00209
Ag3 -0.00828 0.00552 -0.00361
Ag4 0.00017 -0.00045 0.00187

Al3 moved by -0.00051 -0.00502 -0.01413
O1 -0.00043 -0.00082 -0.00414
O2 0.00020 0.00183 0.00570
O3 -0.04472 -0.05312 -0.02479
O4 -0.00037 -0.00149 0.00140
Al1 -0.00272 0.00467 -0.00166
Al2 -0.00134 -0.00237 0.00750
Al3 0.06387 0.13478 0.18192
Al4 -0.00135 0.00196 -0.00154
Cr1 -0.00111 -0.00057 -0.00425
Cr2 0.00001 -0.00136 0.00259
Cr3 0.00162 0.00218 0.00010
Cr4 -0.02484 -0.02785 -0.01301
Ga1 0.00155 -0.00176 0.00353
Ga2 -0.00055 -0.00155 -0.00500
Ga3 0.00170 -0.00367 -0.00480
Ga4 -0.00019 0.00023 0.00360
Br1 0.00195 0.00343 -0.00188
Br2 -0.00073 0.00137 0.00027
Br3 0.00143 -0.00115 -0.00127
Br4 -0.00002 -0.00054 -0.00076
Br5 -0.00152 -0.00020 0.00059
Br6 0.00087 -0.00047 0.00045
Br7 0.00182 0.00041 0.00084
Br8 0.00064 -0.00027 -0.00079
Br9 -0.00130 0.00104 0.00056
Br10 -0.00010 -0.00035 0.00202
Br11 -0.00106 0.00150 -0.00130
Br12 0.00096 -0.00017 -0.00003
Br13 0.00056 -0.00087 0.00038
Br14 -0.00060 0.00063 0.00086
Br15 0.00079 0.00118 -0.00158
Br16 -0.02496 0.00341 -0.01645
Br17 -0.00018 0.00015 -0.00134
Br18 0.00075 -0.00091 0.00048
Br19 -0.00139 0.00086 0.00057
Br20 0.00113 0.00063 0.00223
Br21 -0.00082 0.00046 -0.00080
Br22 0.00040 0.00160 0.00238
Br23 -0.00026 0.00015 -0.00037
Br24 0.00061 0.00083 0.00034
Br25 -0.00025 -0.00076 -0.00074
Br26 -0.00198 -0.00243 0.00184
Br27 -0.00031 -0.00035 -0.00104
Br28 0.02119 -0.07977 -0.06371
Br29 0.00022 0.00043 0.00039
Br30 -0.00062 0.00121 0.00161
Br31 0.00105 0.01883 -0.07413
Br32 -0.00125 0.00238 -0.00042
Ag1 0.00221 0.00254 0.00259
Ag2 0.00130 -0.00079 -0.00068
Ag3 0.00803 -0.00472 0.00287
Ag4 0.00012 -0.00038 -0.00114

Cr1 moved by 0.01500 0.00001 0.00002
O1 0.00037 -0.00127 -0.00188
O2 0.03350 0.01359 0.01657
O3 -0.00068 -0.00106 -0.00301
O4 -0.00062 0.00005 -0.00071
Al1 0.00038 0.00223 0.00233
Al2 0.00030 -0.00303 0.00014
Al3 0.00258 0.00020 0.00103
Al4 0.00067 0.00067 -0.00030
Cr1 -0.18437 0.00747 -0.02263
Cr2 -0.00071 -0.00012 0.00085
Cr3 0.00267 0.00134 -0.00002
Cr4 0.00726 -0.00153 0.01619
Ga1 -0.00064 -0.00018 0.00072
Ga2 0.00530 0.00929 0.01873
Ga3 -0.01345 -0.01151 -0.01054
Ga4 -0.00056 0.00180 -0.00099
Br1 -0.00048 0.00087 -0.00018
Br2 0.00181 0.00188 -0.00097
Br3 0.00092 -0.00084 -0.00173
Br4 -0.00056 0.00051 0.00035
Br5 0.00093 -0.00143 0.00089
Br6 0.00033 -0.00054 -0.00087
Br7 0.01188 0.00179 0.00730
Br8 -0.00073 0.00078 0.00076
Br9 -0.00037 -0.00120 -0.00206
Br10 0.01926 0.01458 -0.00504
Br11 -0.00109 0.00017 -0.00174
Br12 0.00095 -0.00004 0.00036
Br13 -0.00023 -0.00117 0.00028
Br14 -0.00142 0.00191 0.00033
Br15 0.00042 0.00032 -0.00018
Br16 -0.00097 0.00020 -0.00026
Br17 0.00006 -0.00072 0.00008
Br18 -0.00014 0.00057 -0.00150
Br19 0.00185 0.00109 0.00009
Br20 0.03858 -0.02155 -0.00862
Br21 -0.00035 -0.00020 0.00093
Br22 0.02154 0.01824 -0.00146
Br23 0.00020 -0.00008 -0.00021
Br24 0.00001 0.00013 0.00079
Br25 -0.00115 0.00000 -0.00111
Br26 -0.00162 -0.00208 0.00095
Br27 0.00120 -0.00122 -0.00068
Br28 0.00027 0.00023 0.00071
Br29 -0.00063 -0.00071 -0.00234
Br30 0.05385 -0.02969 -0.00670
Br31 0.00147 0.00109 -0.00218
Br32 0.00027 -0.00008 0.00032
Ag1 0.00010 0.00105 -0.00014
Ag2 -0.00070 -0.00089 0.00036
Ag3 -0.00033 0.00071 -0.00021
Ag4 0.00288 -0.00163 0.00720

Cr1 moved by -0.01500 -0.00001 -0.00002
O1 -0.00048 -0.00185 -0.00272
O2 -0.03367 -0.01052 -0.01245
O3 0.00071 0.00108 0.00405
O4 0.00057 -0.00010 -0.00035
Al1 -0.00073 0.00229 0.00092
Al2 0.00005 -0.00151 -0.00338
Al3 0.00037 -0.00219 -0.00126
Al4 -0.00360 0.00135 0.00050
Cr1 0.18506 -0.00756 0.01982
Cr2 -0.00012 0.00038 0.00226
Cr3 -0.00219 0.00160 0.00095
Cr4 -0.00779 -0.00128 -0.01719
Ga1 0.00037 0.00118 0.00321
Ga2 -0.00514 -0.01015 -0.02251
Ga3 0.01290 0.00703 0.01056
Ga4 0.00118 0.00269 0.00087
Br1 -0.00039 -0.00034 0.00177
Br2 -0.00286 0.00068 -0.00065
Br3 0.00116 -0.00074 -0.00143
Br4 0.00122 -0.00182 -0.00085
Br5 0.00014 -0.00115 0.00073
Br6 0.00055 0.00000 -0.00073
Br7 -0.01245 -0.00049 -0.00665
Br8 -0.00134 0.00080 0.00240
Br9 -0.00176 0.00211 0.00153
Br10 -0.01999 -0.01453 0.00656
Br11 0.00194 -0.00151 0.00102
Br12 0.00118 -0.00085 0.00017
Br13 0.00107 0.00029 -0.00019
Br14 0.00058 -0.00059 0.00037
Br15 0.00091 0.00061 -0.00145
Br16 0.00013 0.00068 0.00017
Br17 -0.00117 -0.00099 -0.00065
Br18 0.00041 0.00038 -0.00123
Br19 -0.00192 -0.00080 -0.00118
Br20 -0.04188 0.02390 0.00935
Br21 0.00008 -0.00075 0.00180
Br22 -0.02094 -0.01738 0.00251
Br23 0.00038 -0.00028 -0.00035
Br24 0.00005 -0.00040 0.00029
Br25 0.00068 -0.00139 -0.00091
Br26 -0.00097 -0.00198 0.00110
Br27 -0.00005 -0.00072 -0.00095
Br28 0.00019 0.00115 0.00132
Br29 0.00065 0.00098 0.00201
Br30 -0.05195 0.02918 0.00784
Br31 0.00110 0.00296 0.00016
Br32 -0.00028 -0.00021 -0.00001
Ag1 -0.00058 0.00118 -0.00128
Ag2 0.00118 -0.00134 0.00106
Ag3 0.00005 0.00012 -0.00052
Ag4 -0.00259 0.00080 -0.00643

Cr1 moved by 0.00151 0.01492 -0.00001
O1 -0.00052 -0.00261 -0.00222
O2 0.01658 0.04126 0.01761
O3 -0.00013 0.00175 0.00207
O4 -0.00119 -0.00230 -0.00065
Al1 0.00032 0.00415 0.00255
Al2 0.00030 -0.00336 -0.00255
Al3 0.00147 -0.00230 0.00095
Al4 -0.00002 0.00524 0.00009
Cr1 -0.01105 -0.16802 -0.02355
Cr2 -0.00068 0.00251 0.00172
Cr3 0.00041 0.00521 -0.00041
Cr4 0.00039 -0.00805 -0.00988
Ga1 -0.00022 0.00177 0.00062
Ga2 0.01057 0.00035 0.02651
Ga3 -0.00996 -0.02093 -0.01659
Ga4 0.00094 0.00228 0.00036
Br1 -0.00039 0.00162 0.00142
Br2 0.00040 0.00368 0.00048
Br3 0.00115 -0.00129 -0.00180
Br4 0.00090 -0.00067 -0.00062
Br5 0.00038 -0.00109 0.00056
Br6 -0.00033 -0.00167 -0.00075
Br7 0.00059 0.01480 0.01141
Br8 -0.00104 0.00096 0.00129
Br9 -0.00072 0.00009 -0.00271
Br10 0.01739 0.03649 -0.01156
Br11 -0.00076 0.00042 0.00126
Br12 0.00118 -0.00078 0.00050
Br13 0.00039 -0.00214 0.00021
Br14 0.00041 0.00009 0.00030
Br15 0.00014 -0.00024 -0.00016
Br16 -0.00056 0.00094 -0.00012
Br17 -0.00103 -0.00114 -0.00026
Br18 0.00014 0.00015 -0.00156
Br19 0.00016 0.00277 0.00085
Br20 -0.01813 0.02402 0.00681
Br21 0.00002 -0.00065 0.00196
Br22 0.01870 0.03812 -0.00347
Br23 0.00068 -0.00058 -0.00036
Br24 0.00008 -0.00006 0.00043
Br25 -0.00107 -0.00180 -0.00042
Br26 -0.00215 -0.00366 0.00115
Br27 0.00120 -0.00135 -0.00144
Br28 0.00018 0.00102 0.00098
Br29 -0.00158 0.00289 -0.00194
Br30 -0.02475 0.02910 0.00603
Br31 0.00248 0.00349 -0.00165
Br32 0.00017 -0.00061 0.00031
Ag1 -0.00042 0.00107 -0.00187
Ag2 -0.00015 0.00061 0.00110
Ag3 -0.00003 0.00030 0.00031
Ag4 -0.00086 -0.00189 -0.00332

Cr1 moved by -0.00151 -0.01492 0.00001
O1 0.00040 -0.00051 -0.00237
O2 -0.01650 -0.03840 -0.01343
O3 0.00016 -0.00172 -0.00101
O4 0.00114 0.00226 -0.00041
Al1 -0.00067 0.00036 0.00069
Al2 0.00004 -0.00118 -0.00072
Al3 0.00147 0.00030 -0.00119
Al4 -0.00289 -0.00322 0.00011
Cr1 0.01110 0.16718 0.01957
Cr2 -0.00012 -0.00224 0.00139
Cr3 0.00006 -0.00228 0.00134
Cr4 -0.00087 0.00513 0.00897
Ga1 -0.00004 -0.00077 0.00331
Ga2 -0.01018 -0.00139 -0.03025
Ga3 0.00935 0.01657 0.01668
Ga4 -0.00032 0.00222 -0.00048
Br1 -0.00047 -0.00110 0.00017
Br2 -0.00146 -0.00111 -0.00211
Br3 0.00093 -0.00029 -0.00135
Br4 -0.00024 -0.00065 0.00011
Br5 0.00069 -0.00149 0.00106
Br6 0.00121 0.00114 -0.00084
Br7 -0.00116 -0.01339 -0.01065
Br8 -0.00104 0.00062 0.00187
Br9 -0.00142 0.00081 0.00218
Br10 -0.01669 -0.03442 0.01284
Br11 0.00161 -0.00176 -0.00196
Br12 0.00096 -0.00011 0.00003
Br13 0.00045 0.00125 -0.00011
Br14 -0.00126 0.00125 0.00040
Br15 0.00119 0.00117 -0.00147
Br16 -0.00028 -0.00007 0.00003
Br17 -0.00008 -0.00058 -0.00032
Br18 0.00012 0.00081 -0.00117
Br19 -0.00025 -0.00249 -0.00193
Br20 0.01681 -0.02329 -0.00619
Br21 -0.00028 -0.00031 0.00078
Br22 -0.01926 -0.03875 0.00534
Br23 -0.00010 0.00022 -0.00021
Br24 -0.00002 -0.00022 0.00066
Br25 0.00061 0.00042 -0.00160
Br26 -0.00044 -0.00040 0.00090
Br27 -0.00007 -0.00059 -0.00018
Br28 0.00028 0.00036 0.00105
Br29 0.00163 -0.00261 0.00163
Br30 0.02457 -0.02755 -0.00454
Br31 0.00009 0.00056 -0.00036
Br32 -0.00018 0.00032 0.00000
Ag1 -0.00007 0.00116 0.00044
Ag2 0.00064 -0.00283 0.00032
Ag3 -0.00025 0.00052 -0.00105
Ag4 0.00114 0.00108 0.00406

Cr1 moved by 0.00051 0.00502 0.01413
O1 0.00010 -0.00164 -0.00323
O2 0.02046 0.02986 0.12743
O3 -0.00299 0.00183 -0.00101
O4 0.00012 -0.00021 -0.00002
Al1 -0.00008 0.00284 0.00130
Al2 0.00113 -0.00484 0.00201
Al3 0.00328 0.00086 0.00208
Al4 -0.00228 0.00086 -0.00033
Cr1 -0.02404 -0.07588 -0.27079
Cr2 -0.00117 0.00116 0.00194
Cr3 -0.00011 0.00199 -0.00003
Cr4 0.01584 -0.01438 -0.00633
Ga1 -0.00026 0.00018 0.00222
Ga2 0.02921 0.03000 0.00622
Ga3 -0.01831 -0.02943 0.02557
Ga4 0.00029 0.00276 0.00208
Br1 -0.00047 0.00173 -0.00004
Br2 -0.00145 0.00549 -0.00304
Br3 0.00085 -0.00105 -0.00166
Br4 0.00068 -0.00101 -0.00031
Br5 0.00067 -0.00126 -0.00004
Br6 0.00044 -0.00037 -0.00054
Br7 0.00143 0.01669 0.06039
Br8 -0.00073 0.00109 -0.00003
Br9 -0.00169 -0.00384 -0.00102
Br10 0.00102 0.00259 0.01485
Br11 -0.00211 0.00148 0.00115
Br12 0.00095 -0.00001 0.00002
Br13 0.00067 -0.00054 0.00006
Br14 -0.00003 0.00049 0.00054
Br15 0.00047 0.00006 -0.00083
Br16 -0.00042 0.00042 -0.00026
Br17 -0.00083 -0.00105 -0.00064
Br18 0.00037 0.00028 -0.00143
Br19 0.00316 0.00132 -0.00307
Br20 -0.01138 0.01317 0.01778
Br21 -0.00049 -0.00001 0.00073
Br22 0.00425 0.00846 0.01345
Br23 0.00069 -0.00032 -0.00001
Br24 0.00021 -0.00049 -0.00006
Br25 0.00017 -0.00099 -0.00014
Br26 -0.00107 -0.00190 0.00131
Br27 0.00148 -0.00175 -0.00075
Br28 0.00015 -0.00023 0.00026
Br29 -0.00456 0.00010 -0.00047
Br30 -0.01515 0.01585 0.01919
Br31 0.00017 0.00155 -0.00150
Br32 -0.00006 -0.00011 -0.00002
Ag1 -0.00004 0.00048 -0.00067
Ag2 -0.00079 -0.00018 0.00041
Ag3 -0.00019 0.00146 0.00079
Ag4 0.00249 -0.00355 -0.00353

Cr1 moved by -0.00051 -0.00502 -0.01413
O1 -0.00020 -0.00148 -0.00139
O2 -0.01786 -0.02462 -0.11102
O3 0.00302 -0.00179 0.00204
O4 -0.00017 0.00016 -0.00102
Al1 -0.00026 0.00169 0.00193
Al2 -0.00078 0.00029 -0.00524
Al3 -0.00032 -0.00285 -0.00227
Al4 -0.00065 0.00114 0.00053
Cr1 0.02304 0.07390 0.26007
Cr2 0.00035 -0.00089 0.00119
Cr3 0.00058 0.00096 0.00095
Cr4 -0.01628 0.01144 0.00538
Ga1 0.00001 0.00082 0.00172
Ga2 -0.02840 -0.03049 -0.00997
Ga3 0.01742 0.02450 -0.02498
Ga4 0.00034 0.00174 -0.00217
Br1 -0.00038 -0.00121 0.00163
Br2 0.00037 -0.00289 0.00140
Br3 0.00122 -0.00053 -0.00150
Br4 -0.00002 -0.00032 -0.00020
Br5 0.00040 -0.00132 0.00165
Br6 0.00044 -0.00017 -0.00105
Br7 -0.00318 -0.01603 -0.06507
Br8 -0.00135 0.00049 0.00318
Br9 -0.00046 0.00470 0.00048
Br10 -0.00238 -0.00359 -0.01308
Br11 0.00293 -0.00280 -0.00186
Br12 0.00118 -0.00088 0.00051
Br13 0.00017 -0.00034 0.00003
Br14 -0.00082 0.00086 0.00017
Br15 0.00086 0.00087 -0.00081
Br16 -0.00043 0.00046 0.00016
Br17 -0.00028 -0.00067 0.00006
Br18 -0.00010 0.00067 -0.00131
Br19 -0.00321 -0.00103 0.00197
Br20 0.01080 -0.01278 -0.01714
Br21 0.00022 -0.00095 0.00200
Br22 -0.00302 -0.00653 -0.01284
Br23 -0.00010 -0.00004 -0.00056
Br24 -0.00014 0.00020 0.00114
Br25 -0.00064 -0.00039 -0.00189
Br26 -0.00152 -0.00216 0.00074
Br27 -0.00034 -0.00018 -0.00088
Br28 0.00031 0.00160 0.00176
Br29 0.00455 0.00018 0.00015
Br30 0.01408 -0.01389 -0.01742
Br31 0.00241 0.00250 -0.00054
Br32 0.00005 -0.00018 0.00033
Ag1 -0.00044 0.00174 -0.00074
Ag2 0.00126 -0.00204 0.00101
Ag3 -0.00009 -0.00063 -0.00152
Ag4 -0.00220 0.00272 0.00426

Cr3 moved by 0.01500 0.00001 0.00002
O1 -0.00056 -0.00260 -0.00563
O2 -0.00056 0.00154 0.00209
O3 0.00037 0.00020 0.00105
O4 0.03379 0.01073 0.00898
Al1 -0.01415 -0.00617 -0.00940
Al2 -0.00057 -0.00261 -0.00250
Al3 0.00097 -0.00157 -0.00136
Al4 0.00403 0.01231 0.02239
Cr1 0.00283 -0.00022 -0.00198
Cr2 0.00707 0.00006 0.01834
Cr3 -0.18710 0.00712 -0.01764
Cr4 -0.00052 -0.00171 -0.00120
Ga1 0.00085 0.00149 0.00300
Ga2 0.00229 -0.00062 -0.00234
Ga3 0.00025 -0.00220 0.00082
Ga4 0.00044 0.00152 0.00141
Br1 0.00010 0.00050 0.00118
Br2 -0.00083 0.00139 -0.00095
Br3 0.00257 0.00022 -0.00049
Br4 0.04054 -0.02313 -0.00875
Br5 0.00030 -0.00102 0.00043
Br6 0.02229 0.01801 -0.00382
Br7 -0.00043 0.00075 0.00031
Br8 -0.00106 0.00102 0.00180
Br9 -0.00184 0.00099 -0.00039
Br10 -0.00100 -0.00057 0.00081
Br11 0.00107 -0.00091 -0.00021
Br12 0.00113 -0.00088 -0.00005
Br13 -0.00091 -0.00131 -0.00242
Br14 0.05338 -0.03022 -0.00760
Br15 0.00092 -0.00033 -0.00202
Br16 -0.00014 0.00050 0.00012
Br17 -0.00066 -0.00035 -0.00122
Br18 0.00266 0.00098 -0.00148
Br19 -0.00015 0.00008 -0.00069
Br20 -0.00117 0.00135 0.00088
Br21 0.00024 -0.00061 0.00141
Br22 0.00042 0.00055 0.00013
Br23 0.01328 0.00094 0.00774
Br24 0.00027 -0.00009 -0.00011
Br25 0.00050 -0.00264 -0.00305
Br26 0.01979 0.01401 -0.00388
Br27 -0.00089 -0.00019 -0.00206
Br28 0.00013 0.00108 0.00112
Br29 -0.00069 -0.00047 0.00003
Br30 -0.00150 0.00225 0.00077
Br31 0.00103 0.00189 -0.00042
Br32 -0.00056 -0.00033 -0.00004
Ag1 -0.00042 0.00139 -0.00061
Ag2 0.00286 -0.00223 0.00741
Ag3 0.00018 0.00032 0.00008
Ag4 -0.00081 -0.00022 0.00001

Cr3 moved by -0.01500 -0.00001 -0.00002
O1 0.00044 -0.00053 0.00102
O2 0.00068 0.00160 0.00250
O3 -0.00033 -0.00017 0.00001
O4 -0.03400 -0.01077 -0.01023
Al1 0.01390 0.01072 0.01250
Al2 0.00091 -0.00192 -0.00076
Al3 0.00197 -0.00044 0.00115
Al4 -0.00710 -0.01017 -0.02202
Cr1 -0.00202 -0.00008 -0.00112
Cr2 -0.00798 0.00033 -0.01529
Cr3 0.18734 -0.00413 0.01855
Cr4 0.00007 -0.00122 0.00027
Ga1 -0.00109 -0.00048 0.00092
Ga2 -0.00202 -0.00036 -0.00160
Ga3 -0.00087 -0.00230 -0.00072
Ga4 0.00018 0.00296 -0.00152
Br1 -0.00097 0.00003 0.00042
Br2 -0.00024 0.00119 -0.00067
Br3 -0.00050 -0.00179 -0.00268
Br4 -0.04258 0.02379 0.00842
Br5 0.00077 -0.00156 0.00119
Br6 -0.02192 -0.01946 0.00272
Br7 -0.00024 0.00057 0.00020
Br8 -0.00102 0.00056 0.00136
Br9 -0.00030 -0.00011 -0.00014
Br10 -0.00032 -0.00037 0.00081
Br11 -0.00021 -0.00043 -0.00049
Br12 0.00100 -0.00001 0.00058
Br13 0.00175 0.00041 0.00249
Br14 -0.05127 0.02914 0.00782
Br15 0.00040 0.00126 0.00041
Br16 -0.00070 0.00038 -0.00021
Br17 -0.00045 -0.00137 0.00065
Br18 -0.00238 -0.00004 -0.00126
Br19 0.00009 0.00020 -0.00040
Br20 0.00059 -0.00095 -0.00031
Br21 -0.00050 -0.00035 0.00132
Br22 0.00068 0.00119 0.00045
Br23 -0.01256 -0.00131 -0.00815
Br24 -0.00021 -0.00018 0.00119
Br25 -0.00096 0.00128 0.00103
Br26 -0.02176 -0.01702 0.00583
Br27 0.00201 -0.00176 0.00042
Br28 0.00033 0.00030 0.00091
Br29 0.00070 0.00076 -0.00034
Br30 0.00036 -0.00033 0.00087
Br31 0.00155 0.00216 -0.00162
Br32 0.00055 0.00003 0.00036
Ag1 -0.00006 0.00084 -0.00081
Ag2 -0.00236 0.00000 -0.00595
Ag3 -0.00046 0.00051 -0.00081
Ag4 0.00110 -0.00060 0.00073

Cr3 moved by 0.00151 0.01492 -0.00001
O1 -0.00011 0.00026 -0.00084
O2 -0.00133 -0.00092 0.00220
O3 -0.00035 -0.00095 0.00065
O4 0.01448 0.03947 0.00825
Al1 -0.00917 -0.01623 -0.01592
Al2 0.00071 -0.00232 -0.00132
Al3 0.00132 0.00025 -0.00143
Al4 0.01081 0.00239 0.02996
Cr1 0.00052 0.00360 -0.00238
Cr2 0.00021 -0.00645 -0.00802
Cr3 -0.01341 -0.17116 -0.01594
Cr4 -0.00049 0.00092 -0.00037
Ga1 -0.00021 -0.00082 0.00317
Ga2 0.00167 0.00393 -0.00192
Ga3 0.00028 -0.00022 0.00103
Ga4 0.00028 0.00112 -0.00100
Br1 -0.00087 -0.00004 0.00087
Br2 -0.00053 0.00094 -0.00100
Br3 0.00103 0.00194 0.00006
Br4 -0.01815 0.02412 0.00610
Br5 0.00074 -0.00144 0.00138
Br6 0.01969 0.03800 -0.00649
Br7 0.00007 0.00024 0.00019
Br8 -0.00100 0.00091 0.00154
Br9 -0.00185 -0.00075 0.00022
Br10 -0.00147 -0.00212 0.00106
Br11 0.00110 -0.00108 -0.00099
Br12 0.00104 -0.00013 0.00019
Br13 -0.00158 0.00241 -0.00187
Br14 -0.02473 0.02955 0.00594
Br15 0.00189 0.00183 -0.00158
Br16 -0.00025 -0.00002 0.00011
Br17 -0.00049 0.00055 0.00046
Br18 0.00139 0.00241 0.00039
Br19 0.00009 -0.00036 -0.00079
Br20 0.00025 0.00022 -0.00005
Br21 -0.00025 -0.00022 0.00111
Br22 -0.00022 -0.00060 0.00013
Br23 0.00147 0.01448 0.01175
Br24 -0.00001 0.00008 0.00042
Br25 0.00010 -0.00173 -0.00391
Br26 0.01842 0.03670 -0.01007
Br27 -0.00073 0.00011 0.00084
Br28 0.00036 0.00032 0.00128
Br29 -0.00009 -0.00139 -0.00006
Br30 0.00030 0.00043 0.00078
Br31 0.00074 0.00133 -0.00047
Br32 -0.00016 0.00037 0.00006
Ag1 -0.00013 0.00098 -0.00004
Ag2 -0.00075 -0.00261 -0.00291
Ag3 -0.00035 0.00038 -0.00153
Ag4 -0.00028 0.00132 0.00074

Cr3 moved by -0.00151 -0.01492 0.00001
O1 -0.00002 -0.00338 -0.00376
O2 0.00147 0.00406 0.00239
O3 0.00038 0.00099 0.00042
O4 -0.01451 -0.03963 -0.00954
Al1 0.00886 0.02093 0.01911
Al2 -0.00037 -0.00220 -0.00195
Al3 0.00162 -0.00226 0.00122
Al4 -0.01363 -0.00044 -0.02954
Cr1 0.00029 -0.00391 -0.00071
Cr2 -0.00106 0.00674 0.01116
Cr3 0.01299 0.17332 0.01573
Cr4 0.00006 -0.00386 -0.00056
Ga1 -0.00005 0.00183 0.00073
Ga2 -0.00138 -0.00492 -0.00201
Ga3 -0.00090 -0.00428 -0.00093
Ga4 0.00034 0.00336 0.00087
Br1 -0.00001 0.00057 0.00072
Br2 -0.00054 0.00164 -0.00062
Br3 0.00103 -0.00353 -0.00322
Br4 0.01804 -0.02507 -0.00654
Br5 0.00033 -0.00114 0.00024
Br6 -0.02051 -0.04089 0.00624
Br7 -0.00076 0.00108 0.00032
Br8 -0.00108 0.00067 0.00162
Br9 -0.00029 0.00165 -0.00075
Br10 0.00015 0.00119 0.00056
Br11 -0.00025 -0.00024 0.00030
Br12 0.00110 -0.00076 0.00035
Br13 0.00244 -0.00330 0.00195
Br14 0.02487 -0.02862 -0.00538
Br15 -0.00056 -0.00091 -0.00002
Br16 -0.00059 0.00090 -0.00020
Br17 -0.00061 -0.00228 -0.00103
Br18 -0.00112 -0.00146 -0.00314
Br19 -0.00016 0.00064 -0.00029
Br20 -0.00083 0.00016 0.00062
Br21 -0.00002 -0.00074 0.00163
Br22 0.00133 0.00235 0.00045
Br23 -0.00078 -0.01475 -0.01204
Br24 0.00008 -0.00035 0.00066
Br25 -0.00057 0.00035 0.00188
Br26 -0.01890 -0.03770 0.01178
Br27 0.00186 -0.00206 -0.00246
Br28 0.00010 0.00106 0.00075
Br29 0.00010 0.00168 -0.00025
Br30 -0.00144 0.00151 0.00085
Br31 0.00185 0.00273 -0.00158
Br32 0.00014 -0.00067 0.00025
Ag1 -0.00036 0.00125 -0.00139
Ag2 0.00123 0.00040 0.00433
Ag3 0.00007 0.00044 0.00081
Ag4 0.00057 -0.00214 -0.00002

Cr3 moved by 0.00051 0.00502 0.01413
O1 -0.00301 0.00021 -0.00389
O2 0.00023 0.00145 0.00273
O3 0.00013 -0.00012 -0.00026
O4 0.01450 0.02242 0.09383
Al1 -0.01815 -0.02566 0.03081
Al2 0.00016 -0.00182 0.00023
Al3 0.00133 -0.00127 0.00005
Al4 0.02942 0.03259 0.01092
Cr1 -0.00001 0.00033 -0.00203
Cr2 0.01554 -0.01260 -0.00436
Cr3 -0.02181 -0.07052 -0.25160
Cr4 -0.00101 -0.00050 -0.00020
Ga1 0.00148 0.00243 0.00390
Ga2 -0.00075 -0.00073 -0.00229
Ga3 -0.00024 -0.00168 -0.00008
Ga4 0.00105 -0.00021 0.00332
Br1 -0.00068 0.00017 0.00060
Br2 -0.00032 0.00114 -0.00086
Br3 0.00455 0.00031 -0.00454
Br4 -0.01076 0.01255 0.01743
Br5 0.00016 -0.00084 0.00025
Br6 0.00498 0.00838 0.01261
Br7 0.00008 0.00050 0.00052
Br8 -0.00090 0.00051 0.00103
Br9 -0.00071 0.00020 0.00061
Br10 -0.00038 -0.00030 0.00104
Br11 0.00137 -0.00143 -0.00035
Br12 0.00101 -0.00116 -0.00023
Br13 -0.00422 -0.00049 -0.00029
Br14 -0.01489 0.01584 0.01900
Br15 -0.00049 -0.00004 -0.00135
Br16 -0.00046 0.00047 -0.00024
Br17 -0.00064 0.00052 -0.00116
Br18 -0.00061 0.00466 -0.00355
Br19 -0.00017 -0.00013 -0.00063
Br20 0.00007 -0.00012 0.00025
Br21 0.00002 -0.00048 0.00050
Br22 0.00057 0.00077 0.00046
Br23 0.00348 0.01633 0.06591
Br24 0.00019 0.00023 -0.00064
Br25 -0.00091 -0.00514 -0.00196
Br26 0.00017 0.00040 0.01600
Br27 -0.00198 0.00115 0.00088
Br28 0.00013 0.00111 0.00083
Br29 0.00025 0.00013 -0.00015
Br30 -0.00016 0.00075 0.00100
Br31 0.00108 0.00160 -0.00094
Br32 0.00002 -0.00018 0.00003
Ag1 -0.00030 0.00212 0.00038
Ag2 0.00240 -0.00411 -0.00319
Ag3 0.00005 -0.00021 -0.00044
Ag4 -0.00086 0.00046 0.00013

Cr3 moved by -0.00051 -0.00502 -0.01413
O1 0.00288 -0.00332 -0.00073
O2 -0.00011 0.00169 0.00188
O3 -0.00008 0.00015 0.00132
O4 -0.01242 -0.02070 -0.08492
Al1 0.01759 0.02978 -0.02703
Al2 0.00018 -0.00270 -0.00347
Al3 0.00162 -0.00074 -0.00026
Al4 -0.03183 -0.03011 -0.01046
Cr1 0.00082 -0.00063 -0.00108
Cr2 -0.01636 0.01287 0.00747
Cr3 0.02084 0.07212 0.24698
Cr4 0.00056 -0.00243 -0.00072
Ga1 -0.00172 -0.00141 0.00004
Ga2 0.00102 -0.00027 -0.00165
Ga3 -0.00039 -0.00281 0.00017
Ga4 -0.00043 0.00468 -0.00342
Br1 -0.00019 0.00036 0.00100
Br2 -0.00075 0.00143 -0.00075
Br3 -0.00245 -0.00188 0.00135
Br4 0.01141 -0.01387 -0.01787
Br5 0.00091 -0.00174 0.00137
Br6 -0.00395 -0.00869 -0.01419
Br7 -0.00076 0.00081 -0.00001
Br8 -0.00118 0.00107 0.00213
Br9 -0.00143 0.00069 -0.00114
Br10 -0.00093 -0.00063 0.00059
Br11 -0.00052 0.00011 -0.00036
Br12 0.00112 0.00026 0.00076
Br13 0.00503 -0.00041 0.00037
Br14 0.01410 -0.01446 -0.01816
Br15 0.00183 0.00097 -0.00029
Br16 -0.00038 0.00041 0.00015
Br17 -0.00046 -0.00225 0.00059
Br18 0.00087 -0.00368 0.00079
Br19 0.00010 0.00041 -0.00045
Br20 -0.00065 0.00050 0.00031
Br21 -0.00029 -0.00048 0.00223
Br22 0.00054 0.00097 0.00013
Br23 -0.00401 -0.01736 -0.07195
Br24 -0.00013 -0.00050 0.00171
Br25 0.00043 0.00373 -0.00008
Br26 -0.00282 -0.00457 -0.01379
Br27 0.00308 -0.00308 -0.00250
Br28 0.00033 0.00028 0.00119
Br29 -0.00024 0.00016 -0.00016
Br30 -0.00099 0.00118 0.00064
Br31 0.00149 0.00246 -0.00110
Br32 -0.00004 -0.00012 0.00028
Ag1 -0.00019 0.00011 -0.00180
Ag2 -0.00191 0.00188 0.00462
Ag3 -0.00032 0.00103 -0.00029
Ag4 0.00113 -0.00128 0.00059

Ga1 moved by 0.01500 0.00001 0.00002
O1 0.09782 0.09248 -0.00206
O2 0.00064 0.00169 0.00202
O3 -0.00051 -0.00019 0.00047
O4 -0.00070 -0.00019 -0.00133
Al1 0.00076 0.00150 0.00182
Al2 -0.00023 -0.00026 0.00059
Al3 0.00317 -0.00258 -0.00139
Al4 -0.00133 0.00186 0.00052
Cr1 -0.00010 -0.00019 -0.00166
Cr2 0.00477 0.01016 0.02850
Cr3 0.00120 0.00130 0.00220
Cr4 0.00192 -0.00016 -0.00194
Ga1 -0.25041 -0.04189 -0.03644
Ga2 0.00011 -0.00103 -0.00200
Ga3 -0.00267 -0.00132 0.00162
Ga4 0.01340 0.01891 -0.01274
Br1 -0.00157 -0.00037 0.00047
Br2 0.00039 0.00094 -0.00113
Br3 0.00057 -0.00065 -0.00181
Br4 -0.00046 -0.00044 -0.00272
Br5 0.00291 -0.00384 0.00306
Br6 0.00052 0.00000 -0.00065
Br7 -0.00039 0.00045 0.00051
Br8 0.00000 0.00090 0.00109
Br9 -0.00110 0.00055 -0.00011
Br10 -0.00064 -0.00031 0.00077
Br11 -0.00052 -0.00001 -0.00058
Br12 0.01582 -0.02947 -0.01931
Br13 0.00045 -0.00058 -0.00006
Br14 -0.00051 0.00078 0.00030
Br15 0.00703 -0.00113 0.00875
Br16 -0.00135 0.00095 0.00004
Br17 -0.00280 -0.00332 -0.00170
Br18 -0.00013 0.00069 -0.00154
Br19 0.00077 0.00021 -0.00180
Br20 -0.00018 0.00013 0.00046
Br21 -0.00055 -0.00092 0.00126
Br22 0.00074 0.00077 0.00007
Br23 0.00036 0.00015 -0.00191
Br24 -0.00376 -0.00038 0.00357
Br25 -0.00018 -0.00090 -0.00115
Br26 -0.00130 -0.00240 0.00077
Br27 0.00414 -0.00168 0.00021
Br28 -0.00100 0.00278 0.00172
Br29 0.00002 0.00025 -0.00017
Br30 -0.00037 0.00090 0.00077
Br31 0.00083 0.00159 -0.00077
Br32 0.11672 -0.03365 0.03513
Ag1 0.00240 -0.00123 -0.00080
Ag2 0.00008 -0.00119 0.00075
Ag3 -0.00495 -0.00923 -0.00217
Ag4 0.00018 -0.00044 0.00051

Ga1 moved by -0.01500 -0.00001 -0.00002
O1 -0.09352 -0.08860 -0.00209
O2 -0.00052 0.00144 0.00258
O3 0.00056 0.00024 0.00059
O4 0.00064 0.00014 0.00027
Al1 -0.00111 0.00302 0.00143
Al2 0.00057 -0.00428 -0.00385
Al3 -0.00024 0.00057 0.00118
Al4 -0.00161 0.00014 -0.00031
Cr1 0.00092 -0.00010 -0.00144
Cr2 -0.00566 -0.00973 -0.02528
Cr3 -0.00074 0.00166 -0.00126
Cr4 -0.00239 -0.00280 0.00103
Ga1 0.25368 0.03214 0.04304
Ga2 0.00015 0.00003 -0.00193
Ga3 0.00206 -0.00318 -0.00151
Ga4 -0.01273 -0.01427 0.01266
Br1 0.00073 0.00093 0.00111
Br2 -0.00146 0.00164 -0.00049
Br3 0.00151 -0.00093 -0.00135
Br4 0.00113 -0.00090 0.00222
Br5 -0.00185 0.00126 -0.00144
Br6 0.00036 -0.00054 -0.00094
Br7 -0.00029 0.00087 0.00000
Br8 -0.00208 0.00069 0.00208
Br9 -0.00103 0.00034 -0.00042
Br10 -0.00067 -0.00062 0.00085
Br11 0.00138 -0.00132 -0.00013
Br12 -0.01416 0.02867 0.01993
Br13 0.00039 -0.00030 0.00015
Br14 -0.00033 0.00056 0.00040
Br15 -0.00586 0.00218 -0.01094
Br16 0.00052 -0.00008 -0.00013
Br17 0.00173 0.00166 0.00116
Br18 0.00040 0.00026 -0.00120
Br19 -0.00084 0.00007 0.00073
Br20 -0.00040 0.00026 0.00010
Br21 0.00029 -0.00003 0.00148
Br22 0.00037 0.00097 0.00051
Br23 0.00026 -0.00053 0.00131
Br24 0.00380 0.00008 -0.00248
Br25 -0.00028 -0.00048 -0.00088
Br26 -0.00129 -0.00166 0.00127
Br27 -0.00302 -0.00027 -0.00187
Br28 0.00147 -0.00141 0.00031
Br29 0.00000 0.00005 -0.00014
Br30 -0.00078 0.00103 0.00087
Br31 0.00175 0.00248 -0.00127
Br32 -0.12407 0.03657 -0.03762
Ag1 -0.00291 0.00345 -0.00063
Ag2 0.00041 -0.00104 0.00068
Ag3 0.00469 0.01006 0.00145
Ag4 0.00009 -0.00038 0.00022

Ga1 moved by 0.00151 0.01492 -0.00001
O1 0.10618 0.11885 -0.00475
O2 -0.00025 0.00120 0.00300
O3 -0.00078 -0.00271 0.00094
O4 0.00035 0.00073 -0.00298
Al1 -0.00301 0.00294 0.00428
Al2 0.00170 0.00064 -0.00141
Al3 -0.00001 0.00364 0.00050
Al4 -0.00053 -0.00014 0.00166
Cr1 -0.00032 0.00119 -0.00235
Cr2 0.00985 0.00102 0.03597
Cr3 0.00131 0.00003 0.00313
Cr4 -0.00015 0.00308 -0.00241
Ga1 -0.06818 -0.25105 -0.04576
Ga2 -0.00040 0.00038 -0.00332
Ga3 0.00129 -0.00285 -0.00097
Ga4 0.01633 0.02135 -0.01116
Br1 -0.00070 -0.00184 0.00106
Br2 -0.00121 0.00136 -0.00018
Br3 0.00285 -0.00185 -0.00315
Br4 -0.00054 -0.00006 -0.00360
Br5 0.00083 -0.00453 0.00328
Br6 0.00086 -0.00003 -0.00192
Br7 0.00056 0.00009 0.00039
Br8 -0.00127 -0.00048 0.00124
Br9 -0.00083 0.00003 0.00010
Br10 -0.00055 -0.00056 0.00109
Br11 0.00147 -0.00166 -0.00016
Br12 -0.02274 0.07898 0.05488
Br13 -0.00007 -0.00017 -0.00028
Br14 -0.00131 0.00130 0.00002
Br15 0.00252 0.01193 -0.01138
Br16 0.00076 -0.00207 0.00020
Br17 -0.00221 -0.00282 -0.00304
Br18 0.00071 0.00014 -0.00164
Br19 -0.00038 0.00046 -0.00001
Br20 0.00028 -0.00008 0.00095
Br21 0.00128 -0.00101 0.00070
Br22 0.00013 0.00062 0.00042
Br23 -0.00098 0.00033 -0.00173
Br24 -0.00359 -0.00004 0.00345
Br25 -0.00046 -0.00028 -0.00128
Br26 -0.00140 -0.00154 0.00048
Br27 0.00049 -0.00152 -0.00288
Br28 0.00098 -0.00101 0.00036
Br29 0.00031 -0.00010 0.00012
Br30 -0.00011 0.00055 0.00073
Br31 0.00065 0.00042 -0.00085
Br32 -0.02924 0.01633 -0.00973
Ag1 -0.00739 0.00638 -0.00268
Ag2 0.00009 -0.00094 0.00103
Ag3 -0.00328 0.00582 -0.00072
Ag4 0.00009 -0.00044 0.00036

Ga1 moved by -0.00151 -0.01492 0.00001
O1 -0.09700 -0.11414 0.00079
O2 0.00037 0.00193 0.00160
O3 0.00084 0.00276 0.00012
O4 -0.00040 -0.00078 0.00193
Al1 0.00264 0.00159 -0.00104
Al2 -0.00137 -0.00519 -0.00189
Al3 0.00294 -0.00564 -0.00071
Al4 -0.00241 0.00214 -0.00144
Cr1 0.00113 -0.00148 -0.00075
Cr2 -0.01046 -0.00077 -0.03272
Cr3 -0.00084 0.00291 -0.00222
Cr4 -0.00032 -0.00605 0.00152
Ga1 0.05596 0.24832 0.05248
Ga2 0.00066 -0.00138 -0.00061
Ga3 -0.00191 -0.00165 0.00109
Ga4 -0.01546 -0.01675 0.01112
Br1 -0.00015 0.00242 0.00053
Br2 0.00014 0.00122 -0.00143
Br3 -0.00076 0.00026 -0.00001
Br4 0.00119 -0.00128 0.00309
Br5 0.00021 0.00194 -0.00166
Br6 0.00001 -0.00052 0.00032
Br7 -0.00123 0.00122 0.00011
Br8 -0.00081 0.00207 0.00193
Br9 -0.00130 0.00085 -0.00063
Br10 -0.00076 -0.00037 0.00053
Br11 -0.00061 0.00033 -0.00056
Br12 0.02682 -0.08371 -0.05776
Br13 0.00091 -0.00071 0.00037
Br14 0.00046 0.00005 0.00068
Br15 -0.00120 -0.01083 0.00945
Br16 -0.00160 0.00294 -0.00029
Br17 0.00115 0.00118 0.00249
Br18 -0.00044 0.00082 -0.00109
Br19 0.00031 -0.00018 -0.00107
Br20 -0.00086 0.00046 -0.00039
Br21 -0.00154 0.00005 0.00205
Br22 0.00097 0.00111 0.00015
Br23 0.00155 -0.00069 0.00116
Br24 0.00365 -0.00024 -0.00238
Br25 0.00000 -0.00110 -0.00075
Br26 -0.00118 -0.00251 0.00157
Br27 0.00062 -0.00042 0.00122
Br28 -0.00051 0.00239 0.00167
Br29 -0.00029 0.00040 -0.00043
Br30 -0.00104 0.00138 0.00091
Br31 0.00192 0.00364 -0.00119
Br32 0.02956 -0.01724 0.01016
Ag1 0.00692 -0.00416 0.00124
Ag2 0.00039 -0.00129 0.00039
Ag3 0.00297 -0.00496 -0.00002
Ag4 0.00019 -0.00039 0.00037

Ga1 moved by 0.00051 0.00502 0.01413
O1 0.04448 0.04756 0.01984
O2 0.00054 0.00304 0.00038
O3 0.00048 -0.00078 0.00240
O4 -0.00009 -0.00038 -0.00395
Al1 -0.00225 0.00390 0.00666
Al2 0.00064 -0.00018 -0.00522
Al3 -0.00035 0.00131 -0.00170
Al4 -0.00081 0.00198 0.00317
Cr1 -0.00101 -0.00085 -0.00113
Cr2 0.02260 0.02548 0.01172
Cr3 0.00157 0.00205 0.00287
Cr4 -0.00054 0.00015 -0.00147
Ga1 -0.06011 -0.12340 -0.16911
Ga2 -0.00008 -0.00148 -0.00039
Ga3 0.00221 -0.00465 0.00343
Ga4 0.00281 0.00442 -0.00961
Br1 -0.00071 -0.00076 0.00178
Br2 -0.00133 0.00254 -0.00242
Br3 0.00258 -0.00182 -0.00328
Br4 -0.00096 -0.00111 -0.00184
Br5 0.00136 -0.00240 0.00291
Br6 0.00053 -0.00101 -0.00279
Br7 0.00023 0.00033 0.00035
Br8 -0.00169 -0.00031 0.00175
Br9 -0.00103 0.00053 -0.00044
Br10 0.00005 0.00002 -0.00013
Br11 0.00119 -0.00125 -0.00022
Br12 -0.02082 0.07450 0.06151
Br13 0.00019 -0.00073 -0.00057
Br14 -0.00041 0.00038 -0.00045
Br15 0.00203 -0.01742 0.07410
Br16 0.00092 -0.00229 0.00057
Br17 -0.00299 -0.00407 0.00196
Br18 0.00036 0.00034 -0.00251
Br19 -0.00043 0.00051 -0.00082
Br20 0.00006 0.00007 0.00080
Br21 0.00178 -0.00153 0.00152
Br22 0.00013 0.00109 -0.00099
Br23 -0.00186 0.00003 -0.00086
Br24 -0.00207 0.00083 0.00290
Br25 -0.00002 -0.00120 -0.00182
Br26 -0.00184 -0.00218 -0.00002
Br27 0.00208 -0.00307 -0.00004
Br28 0.00040 0.00036 0.00127
Br29 -0.00009 0.00056 -0.00046
Br30 -0.00038 0.00098 0.00036
Br31 0.00113 0.00129 -0.00034
Br32 0.02296 -0.00466 0.01390
Ag1 -0.00805 0.00590 -0.00410
Ag2 0.00021 -0.00112 0.00225
Ag3 -0.00272 -0.00072 -0.00341
Ag4 -0.00086 -0.00075 0.00167

Ga1 moved by -0.00051 -0.00502 -0.01413
O1 -0.04408 -0.05048 -0.02542
O2 -0.00042 0.00009 0.00422
O3 -0.00043 0.00081 -0.00134
O4 0.00004 0.00034 0.00290
Al1 0.00189 0.00063 -0.00341
Al2 -0.00030 -0.00436 0.00198
Al3 0.00330 -0.00333 0.00148
Al4 -0.00214 0.00002 -0.00296
Cr1 0.00182 0.00056 -0.00199
Cr2 -0.02305 -0.02493 -0.00848
Cr3 -0.00111 0.00091 -0.00196
Cr4 0.00010 -0.00307 0.00053
Ga1 0.05605 0.12997 0.17063
Ga2 0.00034 0.00049 -0.00353
Ga3 -0.00287 0.00020 -0.00333
Ga4 -0.00227 -0.00002 0.00958
Br1 -0.00015 0.00130 -0.00019
Br2 0.00027 0.00002 0.00084
Br3 -0.00049 0.00023 0.00011
Br4 0.00163 -0.00022 0.00134
Br5 -0.00030 -0.00015 -0.00130
Br6 0.00034 0.00047 0.00119
Br7 -0.00090 0.00097 0.00016
Br8 -0.00039 0.00190 0.00142
Br9 -0.00110 0.00036 -0.00010
Br10 -0.00136 -0.00094 0.00174
Br11 -0.00034 -0.00007 -0.00049
Br12 0.02476 -0.07992 -0.06314
Br13 0.00066 -0.00014 0.00066
Br14 -0.00043 0.00096 0.00115
Br15 -0.00019 0.01703 -0.07087
Br16 -0.00177 0.00318 -0.00066
Br17 0.00190 0.00238 -0.00250
Br18 -0.00009 0.00062 -0.00023
Br19 0.00038 -0.00023 -0.00026
Br20 -0.00063 0.00032 -0.00023
Br21 -0.00205 0.00058 0.00122
Br22 0.00098 0.00064 0.00157
Br23 0.00243 -0.00040 0.00030
Br24 0.00214 -0.00111 -0.00183
Br25 -0.00045 -0.00018 -0.00021
Br26 -0.00075 -0.00187 0.00207
Br27 -0.00096 0.00110 -0.00159
Br28 0.00006 0.00103 0.00077
Br29 0.00010 -0.00027 0.00014
Br30 -0.00076 0.00095 0.00129
Br31 0.00144 0.00277 -0.00170
Br32 -0.02232 0.00427 -0.01309
Ag1 0.00759 -0.00369 0.00268
Ag2 0.00028 -0.00110 -0.00083
Ag3 0.00245 0.00151 0.00265
Ag4 0.00116 -0.00007 -0.00095

Ga3 moved by 0.01500 0.00001 0.00002
O1 -0.00013 -0.00227 -0.00296
O2 0.05799 0.06346 -0.03930
O3 0.00045 0.00100 0.00063
O4 -0.00046 -0.00041 -0.00070
Al1 0.00207 0.00138 0.00163
Al2 -0.00036 -0.00270 -0.00138
Al3 0.00244 -0.00387 -0.00126
Al4 -0.00190 0.00258 0.00007
Cr1 -0.01279 -0.00854 -0.01699
Cr2 -0.00128 0.00086 0.00131
Cr3 0.00080 0.00201 0.00032
Cr4 -0.00009 -0.00151 0.00033
Ga1 -0.00249 0.00235 0.00409
Ga2 0.01316 0.01421 -0.00502
Ga3 -0.22869 0.02385 0.06525
Ga4 0.00197 0.00292 0.00119
Br1 -0.00038 0.00046 0.00066
Br2 0.05432 -0.05013 0.04093
Br3 0.00005 -0.00029 -0.00118
Br4 0.00023 -0.00062 0.00004
Br5 0.00094 -0.00200 -0.00039
Br6 0.00013 -0.00042 -0.00071
Br7 0.00053 0.00114 0.00189
Br8 -0.00077 0.00084 0.00152
Br9 -0.00108 -0.00200 -0.00122
Br10 -0.00064 -0.00040 0.00347
Br11 0.00033 -0.00051 -0.00025
Br12 0.00117 -0.00044 -0.00107
Br13 0.00067 -0.00085 0.00021
Br14 -0.00040 0.00066 0.00034
Br15 0.00073 0.00008 -0.00089
Br16 -0.00116 0.00123 -0.00006
Br17 -0.00053 -0.00095 -0.00024
Br18 -0.00050 0.00090 -0.00192
Br19 0.09337 -0.05174 -0.06082
Br20 0.00069 -0.00077 -0.00009
Br21 -0.00017 -0.00036 0.00141
Br22 0.01413 0.01413 0.01354
Br23 0.00053 -0.00031 -0.00027
Br24 -0.00088 0.00021 0.00021
Br25 -0.00114 -0.00063 -0.00136
Br26 -0.00129 -0.00235 0.00105
Br27 0.00135 -0.00161 -0.00173
Br28 -0.00009 0.00212 0.00159
Br29 -0.00210 -0.00136 0.00011
Br30 0.00029 0.00076 0.00283
Br31 0.00159 0.00245 -0.00042
Br32 0.00148 -0.00104 0.00009
Ag1 0.00034 0.00062 -0.00069
Ag2 -0.00059 -0.00108 0.00090
Ag3 -0.00132 0.00043 -0.00073
Ag4 0.00947 -0.00150 -0.00397

Ga3 moved by -0.01500 -0.00001 -0.00002
O1 0.00003 -0.00085 -0.00164
O2 -0.05698 -0.05742 0.04143
O3 -0.00040 -0.00096 0.00043
O4 0.00040 0.00037 -0.00034
Al1 -0.00242 0.00314 0.00162
Al2 0.00071 -0.00183 -0.00187
Al3 0.00050 0.00186 0.00104
Al4 -0.00102 -0.00062 0.00011
Cr1 0.01355 0.00827 0.01401
Cr2 0.00045 -0.00059 0.00181
Cr3 -0.00032 0.00094 0.00059
Cr4 -0.00036 -0.00142 -0.00126
Ga1 0.00224 -0.00135 -0.00016
Ga2 -0.01295 -0.01509 0.00096
Ga3 0.22933 -0.03209 -0.06808
Ga4 -0.00135 0.00156 -0.00129
Br1 -0.00049 0.00007 0.00093
Br2 -0.05400 0.05035 -0.04068
Br3 0.00203 -0.00129 -0.00198
Br4 0.00044 -0.00071 -0.00055
Br5 0.00013 -0.00058 0.00199
Br6 0.00075 -0.00013 -0.00088
Br7 -0.00121 0.00017 -0.00139
Br8 -0.00131 0.00074 0.00164
Br9 -0.00104 0.00290 0.00070
Br10 -0.00065 -0.00049 -0.00190
Br11 0.00053 -0.00082 -0.00046
Br12 0.00096 -0.00044 0.00160
Br13 0.00016 -0.00002 -0.00012
Br14 -0.00045 0.00069 0.00037
Br15 0.00060 0.00085 -0.00075
Br16 0.00032 -0.00035 -0.00004
Br17 -0.00057 -0.00077 -0.00034
Br18 0.00077 0.00005 -0.00081
Br19 -0.09719 0.05518 0.06344
Br20 -0.00127 0.00116 0.00067
Br21 -0.00010 -0.00059 0.00133
Br22 -0.01285 -0.01247 -0.01309
Br23 0.00007 -0.00006 -0.00030
Br24 0.00095 -0.00049 0.00087
Br25 0.00068 -0.00072 -0.00065
Br26 -0.00130 -0.00170 0.00101
Br27 -0.00021 -0.00034 0.00010
Br28 0.00055 -0.00074 0.00044
Br29 0.00214 0.00163 -0.00039
Br30 -0.00142 0.00115 -0.00117
Br31 0.00099 0.00161 -0.00162
Br32 -0.00150 0.00075 0.00022
Ag1 -0.00083 0.00161 -0.00073
Ag2 0.00108 -0.00115 0.00052
Ag3 0.00104 0.00039 0.00000
Ag4 -0.00914 0.00066 0.00467

Ga3 moved by 0.00151 0.01492 -0.00001
O1 0.00045 -0.00059 -0.00266
O2 0.06613 0.09376 -0.05241
O3 0.00046 -0.00011 0.00142
O4 -0.00082 -0.00164 -0.00060
Al1 -0.00081 0.00442 0.00134
Al2 -0.00033 -0.00123 -0.00239
Al3 0.00081 -0.00066 0.00108
Al4 0.00030 0.00380 0.00122
Cr1 -0.01008 -0.01883 -0.02493
Cr2 -0.00095 0.00029 0.00206
Cr3 0.00034 0.00356 0.00031
Cr4 -0.00092 -0.00252 -0.00258
Ga1 0.00056 -0.00001 -0.00017
Ga2 0.01805 0.01840 -0.00681
Ga3 0.00152 -0.20316 0.05579
Ga4 0.00116 -0.00109 0.00017
Br1 -0.00045 0.00017 0.00106
Br2 -0.04017 0.05103 -0.03636
Br3 0.00139 -0.00158 -0.00185
Br4 0.00054 -0.00082 -0.00053
Br5 -0.00033 0.00071 -0.00016
Br6 0.00007 -0.00104 -0.00061
Br7 0.00066 0.00159 0.00228
Br8 -0.00081 0.00038 0.00159
Br9 -0.00150 -0.00300 -0.00069
Br10 0.00039 -0.00019 0.00487
Br11 0.00068 -0.00080 -0.00009
Br12 0.00111 -0.00062 0.00091
Br13 -0.00007 -0.00210 -0.00023
Br14 -0.00003 0.00003 0.00024
Br15 0.00057 0.00048 -0.00058
Br16 -0.00030 0.00022 -0.00018
Br17 -0.00069 -0.00053 -0.00083
Br18 0.00062 -0.00024 -0.00104
Br19 -0.04436 0.03195 0.03084
Br20 -0.00059 0.00200 0.00165
Br21 0.00012 -0.00091 0.00173
Br22 0.01472 0.02895 0.02392
Br23 0.00044 -0.00035 -0.00040
Br24 0.00112 0.00053 0.00103
Br25 0.00011 -0.00157 -0.00147
Br26 -0.00171 -0.00281 0.00081
Br27 0.00102 -0.00110 -0.00131
Br28 0.00035 0.00066 0.00106
Br29 -0.00377 0.00113 -0.00105
Br30 -0.00093 0.00318 0.00098
Br31 0.00171 0.00229 -0.00166
Br32 -0.00050 0.00026 0.00047
Ag1 -0.00062 0.00167 -0.00119
Ag2 -0.00035 0.00120 0.00045
Ag3 -0.00021 -0.00020 0.00088
Ag4 -0.00407 -0.00493 0.00461

Ga3 moved by -0.00151 -0.01492 0.00001
O1 -0.00055 -0.00252 -0.00195
O2 -0.06128 -0.08636 0.05184
O3 -0.00041 0.00015 -0.00036
O4 0.00077 0.00159 -0.00044
Al1 0.00046 0.00011 0.00191
Al2 0.00067 -0.00329 -0.00085
Al3 0.00213 -0.00135 -0.00129
Al4 -0.00326 -0.00179 -0.00103
Cr1 0.01094 0.01850 0.02186
Cr2 0.00011 -0.00001 0.00106
Cr3 0.00013 -0.00060 0.00059
Cr4 0.00047 -0.00042 0.00163
Ga1 -0.00082 0.00101 0.00410
Ga2 -0.01759 -0.01931 0.00264
Ga3 -0.00791 0.19606 -0.05071
Ga4 -0.00053 0.00556 -0.00027
Br1 -0.00042 0.00036 0.00052
Br2 0.04094 -0.04929 0.03609
Br3 0.00069 0.00000 -0.00131
Br4 0.00012 -0.00051 0.00003
Br5 0.00139 -0.00327 0.00176
Br6 0.00080 0.00049 -0.00098
Br7 -0.00134 -0.00029 -0.00177
Br8 -0.00127 0.00119 0.00157
Br9 -0.00065 0.00388 0.00018
Br10 -0.00167 -0.00068 -0.00330
Br11 0.00017 -0.00053 -0.00062
Br12 0.00102 -0.00027 -0.00037
Br13 0.00093 0.00124 0.00033
Br14 -0.00081 0.00131 0.00047
Br15 0.00076 0.00045 -0.00105
Br16 -0.00054 0.00066 0.00009
Br17 -0.00042 -0.00119 0.00025
Br18 -0.00034 0.00119 -0.00169
Br19 0.04375 -0.03221 -0.03158
Br20 -0.00001 -0.00161 -0.00106
Br21 -0.00038 -0.00004 0.00101
Br22 -0.01408 -0.02759 -0.02459
Br23 0.00016 -0.00002 -0.00017
Br24 -0.00106 -0.00081 0.00005
Br25 -0.00057 0.00018 -0.00055
Br26 -0.00087 -0.00125 0.00125
Br27 0.00012 -0.00085 -0.00034
Br28 0.00011 0.00072 0.00096
Br29 0.00379 -0.00083 0.00075
Br30 -0.00021 -0.00126 0.00067
Br31 0.00086 0.00177 -0.00038
Br32 0.00049 -0.00055 -0.00016
Ag1 0.00013 0.00055 -0.00023
Ag2 0.00082 -0.00343 0.00096
Ag3 -0.00007 0.00101 -0.00160
Ag4 0.00431 0.00412 -0.00388

Ga3 moved by 0.00051 0.00502 0.01413
O1 0.00020 -0.00105 -0.00621
O2 -0.02378 -0.02728 0.05337
O3 -0.00046 -0.00032 -0.00212
O4 -0.00042 -0.00021 0.00114
Al1 -0.00029 0.00259 -0.00093
Al2 0.00032 -0.00267 0.00049
Al3 0.00149 0.00149 0.00430
Al4 0.00119 0.00176 -0.00317
Cr1 -0.01301 -0.02100 0.02130
Cr2 -0.00147 0.00067 0.00371
Cr3 0.00099 0.00303 -0.00005
Cr4 0.00092 -0.00284 0.00251
Ga1 0.00158 -0.00080 0.00498
Ga2 -0.00587 -0.00356 -0.00941
Ga3 0.06670 -0.02518 -0.19648
Ga4 0.00178 0.00120 0.00612
Br1 -0.00022 0.00069 -0.00003
Br2 0.01638 -0.01571 0.02163
Br3 0.00078 -0.00045 -0.00106
Br4 0.00018 -0.00078 -0.00072
Br5 -0.00043 -0.00007 -0.00194
Br6 0.00031 -0.00055 0.00010
Br7 -0.00106 0.00138 -0.00158
Br8 -0.00091 0.00071 0.00112
Br9 -0.00081 0.00175 0.00146
Br10 0.00215 0.00300 0.00141
Br11 -0.00019 -0.00028 -0.00095
Br12 0.00068 -0.00020 -0.00008
Br13 -0.00010 -0.00120 0.00056
Br14 -0.00039 0.00062 0.00049
Br15 0.00041 0.00067 -0.00215
Br16 -0.00050 0.00007 -0.00072
Br17 -0.00103 -0.00081 -0.00246
Br18 0.00028 0.00012 -0.00051
Br19 -0.07251 0.04549 0.05455
Br20 -0.00117 0.00119 -0.00117
Br21 -0.00031 -0.00024 0.00082
Br22 0.02409 0.04076 0.05599
Br23 0.00038 -0.00045 -0.00067
Br24 0.00021 -0.00074 -0.00056
Br25 -0.00244 0.00030 0.00052
Br26 -0.00192 -0.00309 0.00205
Br27 0.00132 -0.00151 -0.00219
Br28 0.00068 -0.00063 0.00019
Br29 0.00220 -0.00027 0.00108
Br30 0.00181 0.00018 0.00109
Br31 0.00148 0.00213 -0.00296
Br32 -0.00106 0.00031 -0.00099
Ag1 0.00021 0.00080 0.00017
Ag2 0.00056 -0.00052 -0.00002
Ag3 -0.00034 0.00070 0.00265
Ag4 0.00142 0.00080 -0.00467

Ga3 moved by -0.00051 -0.00502 -0.01413
O1 -0.00030 -0.00205 0.00159
O2 0.02414 0.03099 -0.04813
O3 0.00051 0.00035 0.00318
O4 0.00037 0.00016 -0.00219
Al1 -0.00005 0.00193 0.00419
Al2 0.00002 -0.00185 -0.00374
Al3 0.00146 -0.00349 -0.00451
Al4 -0.00414 0.00024 0.00340
Cr1 0.01397 0.02101 -0.02470
Cr2 0.00064 -0.00040 -0.00059
Cr3 -0.00052 -0.00008 0.00096
Cr4 -0.00137 -0.00009 -0.00344
Ga1 -0.00183 0.00179 -0.00104
Ga2 0.00604 0.00244 0.00546
Ga3 -0.06229 0.02131 0.20044
Ga4 -0.00111 0.00324 -0.00620
Br1 -0.00065 -0.00016 0.00162
Br2 -0.01757 0.01828 -0.02373
Br3 0.00131 -0.00113 -0.00210
Br4 0.00048 -0.00055 0.00021
Br5 0.00146 -0.00249 0.00350
Br6 0.00057 0.00000 -0.00170
Br7 0.00038 -0.00007 0.00208
Br8 -0.00117 0.00087 0.00204
Br9 -0.00132 -0.00084 -0.00198
Br10 -0.00346 -0.00391 0.00015
Br11 0.00105 -0.00105 0.00024
Br12 0.00145 -0.00068 0.00062
Br13 0.00094 0.00033 -0.00047
Br14 -0.00046 0.00073 0.00021
Br15 0.00092 0.00026 0.00052
Br16 -0.00034 0.00081 0.00063
Br17 -0.00008 -0.00091 0.00188
Br18 -0.00001 0.00084 -0.00223
Br19 0.06921 -0.04374 -0.05466
Br20 0.00059 -0.00082 0.00174
Br21 0.00005 -0.00072 0.00192
Br22 -0.02497 -0.04187 -0.06002
Br23 0.00021 0.00008 0.00011
Br24 -0.00015 0.00048 0.00165
Br25 0.00199 -0.00168 -0.00256
Br26 -0.00066 -0.00096 0.00000
Br27 -0.00017 -0.00044 0.00055
Br28 -0.00021 0.00201 0.00184
Br29 -0.00214 0.00056 -0.00137
Br30 -0.00297 0.00173 0.00055
Br31 0.00109 0.00192 0.00093
Br32 0.00104 -0.00060 0.00129
Ag1 -0.00070 0.00142 -0.00159
Ag2 -0.00007 -0.00171 0.00144
Ag3 0.00005 0.00012 -0.00337
Ag4 -0.00118 -0.00161 0.00543

Br1 moved by 0.01500 0.00001 0.00002
O1 0.00035 -0.00117 -0.00230
O2 -0.00010 0.00143 0.00208
O3 0.00721 0.01391 0.00394
O4 -0.00010 0.00023 -0.00009
Al1 -0.00016 0.00210 0.00117
Al2 0.01885 0.01350 0.01955
Al3 -0.00039 -0.00223 -0.00213
Al4 -0.00129 0.00059 -0.00022
Cr1 0.00036 -0.00009 -0.00162
Cr2 -0.00054 -0.00063 0.00185
Cr3 0.00077 0.00099 0.00035
Cr4 0.02170 0.01609 -0.00267
Ga1 -0.00130 0.00033 0.00177
Ga2 0.00021 -0.00009 -0.00203
Ga3 -0.00025 -0.00227 0.00029
Ga4 0.00000 0.00191 -0.00006
Br1 -0.06046 -0.04804 -0.01910
Br2 -0.00055 0.00132 -0.00090
Br3 0.00117 -0.00072 -0.00143
Br4 0.00018 -0.00052 -0.00019
Br5 0.00062 -0.00120 0.00080
Br6 0.00036 -0.00028 -0.00071
Br7 -0.00152 -0.00355 0.00180
Br8 -0.00170 -0.00148 -0.00158
Br9 -0.00106 0.00030 -0.00028
Br10 -0.00039 -0.00064 0.00139
Br11 0.00933 0.00217 -0.00428
Br12 0.00348 0.00028 -0.00135
Br13 0.00032 -0.00023 0.00013
Br14 -0.00093 0.00059 0.00013
Br15 0.00227 0.00236 -0.00017
Br16 0.00004 0.00048 0.00027
Br17 -0.00034 -0.00051 -0.00033
Br18 0.00003 0.00055 -0.00119
Br19 -0.00006 0.00016 -0.00062
Br20 -0.00078 -0.00027 -0.00053
Br21 0.00309 -0.00089 0.00794
Br22 0.00061 0.00084 0.00021
Br23 0.00027 -0.00012 -0.00025
Br24 0.00010 -0.00007 0.00053
Br25 -0.00025 -0.00070 -0.00083
Br26 -0.00116 -0.00182 0.00098
Br27 0.00053 -0.00089 -0.00077
Br28 0.00015 0.00151 0.00154
Br29 0.00016 -0.00001 -0.00009
Br30 -0.00050 0.00091 0.00064
Br31 0.00233 0.00517 -0.00126
Br32 0.00052 0.00090 -0.00005
Ag1 -0.00140 0.00146 -0.00076
Ag2 0.00022 -0.00106 0.00033
Ag3 -0.00006 -0.00017 -0.00041
Ag4 0.00007 -0.00038 0.00051

Br1 moved by -0.01500 -0.00001 -0.00002
O1 -0.00044 -0.00195 -0.00231
O2 0.00021 0.00170 0.00252
O3 -0.00715 -0.01402 -0.00296
O4 0.00004 -0.00028 -0.00096
Al1 -0.00018 0.00242 0.00208
Al2 -0.01831 -0.01831 -0.02323
Al3 0.00332 0.00019 0.00193
Al4 -0.00165 0.00142 0.00043
Cr1 0.00045 -0.00019 -0.00149
Cr2 -0.00031 0.00089 0.00128
Cr3 -0.00030 0.00197 0.00057
Cr4 -0.02252 -0.01986 0.00219
Ga1 0.00100 0.00065 0.00217
Ga2 0.00005 -0.00092 -0.00192
Ga3 -0.00037 -0.00222 -0.00017
Ga4 0.00062 0.00258 -0.00005
Br1 0.06003 0.04985 0.02067
Br2 -0.00052 0.00126 -0.00072
Br3 0.00091 -0.00086 -0.00173
Br4 0.00048 -0.00081 -0.00032
Br5 0.00045 -0.00137 0.00081
Br6 0.00051 -0.00026 -0.00089
Br7 0.00084 0.00490 -0.00131
Br8 -0.00040 0.00309 0.00478
Br9 -0.00107 0.00060 -0.00025
Br10 -0.00092 -0.00030 0.00027
Br11 -0.00879 -0.00360 0.00372
Br12 -0.00126 -0.00114 0.00182
Br13 0.00052 -0.00064 -0.00003
Br14 0.00008 0.00075 0.00056
Br15 -0.00089 -0.00136 -0.00144
Br16 -0.00088 0.00041 -0.00037
Br17 -0.00076 -0.00120 -0.00025
Br18 0.00023 0.00041 -0.00154
Br19 -0.00001 0.00012 -0.00047
Br20 0.00021 0.00066 0.00108
Br21 -0.00335 -0.00006 -0.00526
Br22 0.00049 0.00090 0.00037
Br23 0.00032 -0.00024 -0.00032
Br24 -0.00003 -0.00021 0.00056
Br25 -0.00021 -0.00068 -0.00119
Br26 -0.00143 -0.00223 0.00107
Br27 0.00061 -0.00106 -0.00086
Br28 0.00032 -0.00012 0.00049
Br29 -0.00014 0.00031 -0.00021
Br30 -0.00064 0.00103 0.00100
Br31 0.00023 -0.00116 -0.00078
Br32 -0.00053 -0.00119 0.00036
Ag1 0.00088 0.00077 -0.00066
Ag2 0.00027 -0.00116 0.00109
Ag3 -0.00022 0.00098 -0.00032
Ag4 0.00021 -0.00044 0.00022

Br1 moved by 0.00151 0.01492 -0.00001
O1 0.00054 -0.00061 -0.00224
O2 -0.00029 0.00129 0.00191
O3 0.01389 0.01509 0.00535
O4 -0.00007 0.00016 -0.00035
Al1 -0.00023 0.00260 0.00157
Al2 0.01803 0.03100 0.03204
Al3 -0.00081 -0.00238 -0.00312
Al4 -0.00155 0.00068 0.00037
Cr1 0.00101 0.00114 -0.00048
Cr2 -0.00069 -0.00133 0.00199
Cr3 0.00053 0.00110 0.00045
Cr4 0.01981 0.03682 -0.00517
Ga1 -0.00090 -0.00160 0.00163
Ga2 0.00041 -0.00024 -0.00284
Ga3 -0.00011 -0.00237 0.00057
Ga4 0.00014 0.00146 -0.00007
Br1 -0.05392 -0.10246 -0.03020
Br2 -0.00064 0.00140 -0.00099
Br3 0.00099 -0.00090 -0.00163
Br4 0.00026 -0.00051 -0.00012
Br5 0.00052 -0.00111 0.00076
Br6 0.00042 -0.00032 -0.00080
Br7 -0.00183 0.01039 -0.00375
Br8 -0.00193 0.00174 0.00608
Br9 -0.00113 0.00054 -0.00014
Br10 -0.00113 -0.00065 0.00136
Br11 0.00168 -0.00220 -0.00057
Br12 0.00336 0.00041 -0.00084
Br13 0.00046 -0.00032 0.00006
Br14 -0.00123 0.00219 0.00312
Br15 0.00282 0.00300 -0.00026
Br16 0.00053 0.00014 0.00044
Br17 -0.00019 -0.00028 -0.00034
Br18 0.00020 0.00029 -0.00124
Br19 -0.00007 0.00018 -0.00066
Br20 -0.00087 -0.00031 -0.00110
Br21 -0.00186 -0.00208 0.00004
Br22 0.00052 0.00071 0.00008
Br23 0.00034 -0.00033 -0.00031
Br24 0.00002 0.00003 0.00059
Br25 -0.00024 -0.00061 -0.00105
Br26 -0.00112 -0.00183 0.00086
Br27 0.00029 -0.00057 -0.00076
Br28 0.00016 0.00164 0.00165
Br29 0.00009 0.00004 -0.00002
Br30 -0.00048 0.00079 0.00057
Br31 0.00424 0.00568 -0.00122
Br32 0.00043 0.00242 -0.00055
Ag1 -0.00055 0.00203 -0.00115
Ag2 0.00014 -0.00098 0.00029
Ag3 -0.00010 -0.00047 -0.00050
Ag4 0.00015 -0.00047 0.00065

Br1 moved by -0.00151 -0.01492 0.00001
O1 -0.00064 -0.00250 -0.00237
O2 0.00040 0.00185 0.00267
O3 -0.01411 -0.01528 -0.00445
O4 0.00001 -0.00021 -0.00068
Al1 -0.00011 0.00193 0.00166
Al2 -0.01835 -0.03591 -0.03685
Al3 0.00372 0.00032 0.00294
Al4 -0.00139 0.00132 -0.00018
Cr1 -0.00019 -0.00146 -0.00260
Cr2 -0.00014 0.00157 0.00115
Cr3 -0.00004 0.00185 0.00046
Cr4 -0.02192 -0.04195 0.00535
Ga1 0.00061 0.00257 0.00232
Ga2 -0.00015 -0.00076 -0.00109
Ga3 -0.00051 -0.00213 -0.00045
Ga4 0.00049 0.00303 -0.00003
Br1 0.05544 0.10599 0.03216
Br2 -0.00043 0.00118 -0.00063
Br3 0.00109 -0.00068 -0.00152
Br4 0.00041 -0.00082 -0.00039
Br5 0.00055 -0.00146 0.00086
Br6 0.00046 -0.00023 -0.00079
Br7 0.00122 -0.00941 0.00437
Br8 -0.00015 -0.00012 -0.00292
Br9 -0.00100 0.00035 -0.00039
Br10 -0.00018 -0.00027 0.00025
Br11 -0.00075 0.00091 -0.00018
Br12 -0.00118 -0.00131 0.00134
Br13 0.00038 -0.00055 0.00003
Br14 0.00036 -0.00082 -0.00234
Br15 -0.00141 -0.00199 -0.00136
Br16 -0.00137 0.00074 -0.00054
Br17 -0.00091 -0.00143 -0.00024
Br18 0.00007 0.00066 -0.00149
Br19 0.00000 0.00010 -0.00043
Br20 0.00031 0.00073 0.00164
Br21 0.00166 0.00111 0.00277
Br22 0.00058 0.00103 0.00049
Br23 0.00025 -0.00003 -0.00026
Br24 0.00004 -0.00031 0.00049
Br25 -0.00022 -0.00077 -0.00098
Br26 -0.00147 -0.00222 0.00120
Br27 0.00084 -0.00137 -0.00088
Br28 0.00031 -0.00025 0.00037
Br29 -0.00007 0.00026 -0.00029
Br30 -0.00067 0.00115 0.00107
Br31 -0.00173 -0.00170 -0.00082
Br32 -0.00042 -0.00261 0.00082
Ag1 0.00005 0.00020 -0.00027
Ag2 0.00034 -0.00124 0.00112
Ag3 -0.00019 0.00128 -0.00023
Ag4 0.00013 -0.00035 0.00008

Br1 moved by 0.00051 0.00502 0.01413
O1 -0.00002 -0.00155 -0.00279
O2 0.00014 0.00157 0.00316
O3 0.01284 0.01618 -0.00277
O4 -0.00017 0.00012 0.00073
Al1 -0.00016 0.00188 -0.00021
Al2 0.02177 0.03246 0.05730
Al3 -0.00008 -0.00343 0.00228
Al4 -0.00172 0.00104 -0.00109
Cr1 -0.00031 0.00098 -0.00223
Cr2 -0.00057 -0.00030 0.00194
Cr3 0.00070 0.00139 0.00024
Cr4 0.00374 0.00616 0.01332
Ga1 -0.00070 0.00008 0.00274
Ga2 0.00037 -0.00149 -0.00387
Ga3 -0.00037 -0.00202 -0.00069
Ga4 0.00033 0.00215 0.00077
Br1 -0.03629 -0.06102 -0.09436
Br2 -0.00046 0.00121 -0.00063
Br3 0.00118 -0.00047 -0.00106
Br4 0.00021 -0.00054 -0.00017
Br5 0.00045 -0.00123 0.00058
Br6 0.00052 -0.00030 -0.00032
Br7 -0.00003 0.00091 -0.00108
Br8 -0.00318 0.00732 0.01072
Br9 -0.00131 0.00119 0.00019
Br10 -0.00045 -0.00067 0.00250
Br11 -0.00324 -0.00154 -0.00055
Br12 0.00064 -0.00097 0.00059
Br13 0.00065 -0.00044 0.00037
Br14 -0.00166 0.00351 0.00492
Br15 0.00213 0.00206 -0.00072
Br16 -0.00002 0.00068 -0.00031
Br17 -0.00051 -0.00078 -0.00064
Br18 0.00017 0.00047 -0.00086
Br19 -0.00010 0.00014 -0.00035
Br20 -0.00116 -0.00242 0.00324
Br21 0.00766 -0.00125 0.00918
Br22 0.00050 0.00068 0.00054
Br23 0.00035 -0.00020 -0.00027
Br24 0.00013 -0.00016 0.00040
Br25 -0.00015 -0.00092 -0.00067
Br26 -0.00122 -0.00204 0.00135
Br27 0.00049 -0.00097 -0.00087
Br28 0.00030 0.00125 0.00081
Br29 0.00004 0.00024 0.00015
Br30 -0.00034 0.00079 0.00096
Br31 0.00024 0.00055 -0.00348
Br32 0.00007 -0.00023 0.00014
Ag1 -0.00137 0.00110 0.00103
Ag2 0.00013 -0.00116 -0.00015
Ag3 -0.00008 0.00023 -0.00011
Ag4 -0.00006 -0.00024 0.00009

Br1 moved by -0.00051 -0.00502 -0.01413
O1 -0.00008 -0.00157 -0.00181
O2 -0.00003 0.00156 0.00143
O3 -0.01290 -0.01625 0.00380
O4 0.00011 -0.00017 -0.00178
Al1 -0.00018 0.00265 0.00346
Al2 -0.02371 -0.04003 -0.06502
Al3 0.00300 0.00141 -0.00252
Al4 -0.00123 0.00095 0.00131
Cr1 0.00112 -0.00126 -0.00086
Cr2 -0.00025 0.00057 0.00119
Cr3 -0.00021 0.00157 0.00070
Cr4 -0.00411 -0.00894 -0.01421
Ga1 0.00042 0.00092 0.00119
Ga2 -0.00010 0.00049 -0.00006
Ga3 -0.00025 -0.00247 0.00081
Ga4 0.00029 0.00234 -0.00089
Br1 0.03780 0.06448 0.10046
Br2 -0.00061 0.00137 -0.00099
Br3 0.00090 -0.00112 -0.00210
Br4 0.00044 -0.00079 -0.00034
Br5 0.00062 -0.00135 0.00104
Br6 0.00036 -0.00024 -0.00128
Br7 -0.00065 0.00047 0.00157
Br8 0.00115 -0.00588 -0.00775
Br9 -0.00082 -0.00030 -0.00071
Br10 -0.00085 -0.00027 -0.00084
Br11 0.00413 0.00020 -0.00019
Br12 0.00152 0.00009 -0.00007
Br13 0.00019 -0.00044 -0.00028
Br14 0.00075 -0.00203 -0.00402
Br15 -0.00076 -0.00110 -0.00091
Br16 -0.00082 0.00020 0.00022
Br17 -0.00060 -0.00093 0.00006
Br18 0.00010 0.00049 -0.00188
Br19 0.00003 0.00014 -0.00073
Br20 0.00055 0.00274 -0.00261
Br21 -0.00805 0.00032 -0.00656
Br22 0.00060 0.00106 0.00003
Br23 0.00024 -0.00016 -0.00030
Br24 -0.00007 -0.00012 0.00069
Br25 -0.00031 -0.00046 -0.00136
Br26 -0.00137 -0.00202 0.00070
Br27 0.00064 -0.00097 -0.00076
Br28 0.00016 0.00014 0.00122
Br29 -0.00002 0.00005 -0.00045
Br30 -0.00081 0.00114 0.00067
Br31 0.00236 0.00354 0.00145
Br32 -0.00008 -0.00006 0.00017
Ag1 0.00088 0.00113 -0.00247
Ag2 0.00036 -0.00106 0.00157
Ag3 -0.00020 0.00059 -0.00062
Ag4 0.00034 -0.00058 0.00064

Br2 moved by 0.01500 0.00001 0.00002
O1 -0.00018 -0.00130 -0.00208
O2 -0.00319 -0.00018 0.00450
O3 0.00000 -0.00027 0.00078
O4 -0.00001 -0.00051 -0.00080
Al1 -0.00087 0.00289 0.00171
Al2 0.00013 -0.00198 -0.00193
Al3 0.00115 -0.00040 -0.00011
Al4 -0.00184 0.00257 0.00175
Cr1 0.00273 0.00055 -0.00287
Cr2 -0.00002 -0.00006 0.00176
Cr3 -0.00006 0.00152 0.00069
Cr4 -0.00046 -0.00123 -0.00094
Ga1 0.00080 -0.00027 0.00136
Ga2 0.00253 -0.00042 -0.00119
Ga3 0.05312 -0.04729 0.03161
Ga4 0.00072 0.00134 -0.00075
Br1 -0.00045 0.00016 0.00091
Br2 -0.08094 0.05318 -0.03345
Br3 0.00148 -0.00125 -0.00173
Br4 0.00043 -0.00068 -0.00048
Br5 0.00008 -0.00092 0.00092
Br6 0.00052 -0.00029 -0.00089
Br7 -0.00031 0.00057 0.00058
Br8 -0.00107 0.00071 0.00164
Br9 -0.00126 0.00031 -0.00032
Br10 -0.00101 -0.00090 0.00100
Br11 0.00053 -0.00076 -0.00032
Br12 0.00061 -0.00065 0.00109
Br13 0.00113 -0.00074 -0.00001
Br14 -0.00034 0.00059 0.00036
Br15 0.00062 0.00056 -0.00069
Br16 -0.00021 0.00024 0.00001
Br17 -0.00063 -0.00078 -0.00027
Br18 0.00044 0.00026 -0.00120
Br19 0.00744 -0.00729 0.00063
Br20 -0.00046 0.00033 0.00049
Br21 -0.00008 -0.00058 0.00145
Br22 0.00396 -0.00111 0.00900
Br23 0.00022 -0.00015 -0.00032
Br24 0.00276 0.00075 0.00267
Br25 0.00537 -0.00386 -0.00200
Br26 -0.00127 -0.00198 0.00068
Br27 0.00027 -0.00079 -0.00070
Br28 0.00030 0.00040 0.00093
Br29 0.00063 0.00295 -0.00104
Br30 -0.00022 0.00209 -0.00169
Br31 0.00119 0.00191 -0.00094
Br32 -0.00016 0.00007 -0.00016
Ag1 -0.00045 0.00133 -0.00085
Ag2 0.00031 -0.00090 0.00066
Ag3 0.00005 0.00041 -0.00023
Ag4 0.00596 0.00187 -0.00920

Br2 moved by -0.01500 -0.00001 -0.00002
O1 0.00008 -0.00182 -0.00252
O2 0.00329 0.00323 0.00019
O3 0.00005 0.00031 0.00029
O4 -0.00005 0.00045 -0.00026
Al1 0.00052 0.00164 0.00155
Al2 0.00021 -0.00255 -0.00132
Al3 0.00179 -0.00161 -0.00011
Al4 -0.00111 -0.00055 -0.00152
Cr1 -0.00194 -0.00086 -0.00027
Cr2 -0.00081 0.00033 0.00137
Cr3 0.00053 0.00144 0.00023
Cr4 0.00001 -0.00169 0.00001
Ga1 -0.00105 0.00127 0.00258
Ga2 -0.00223 -0.00056 -0.00273
Ga3 -0.05522 0.04522 -0.03341
Ga4 -0.00008 0.00315 0.00064
Br1 -0.00042 0.00037 0.00068
Br2 0.08070 -0.05334 0.03452
Br3 0.00061 -0.00034 -0.00144
Br4 0.00024 -0.00065 -0.00003
Br5 0.00099 -0.00167 0.00069
Br6 0.00035 -0.00025 -0.00071
Br7 -0.00036 0.00074 -0.00006
Br8 -0.00101 0.00087 0.00152
Br9 -0.00088 0.00058 -0.00021
Br10 -0.00031 -0.00003 0.00063
Br11 0.00033 -0.00058 -0.00040
Br12 0.00150 -0.00021 -0.00059
Br13 -0.00028 -0.00015 0.00009
Br14 -0.00051 0.00076 0.00035
Br15 0.00071 0.00037 -0.00094
Br16 -0.00063 0.00064 -0.00010
Br17 -0.00048 -0.00094 -0.00030
Br18 -0.00017 0.00070 -0.00153
Br19 -0.00765 0.00775 -0.00169
Br20 -0.00011 0.00005 0.00008
Br21 -0.00019 -0.00038 0.00129
Br22 -0.00287 0.00285 -0.00855
Br23 0.00037 -0.00022 -0.00025
Br24 -0.00260 -0.00099 -0.00152
Br25 -0.00569 0.00241 -0.00004
Br26 -0.00132 -0.00207 0.00136
Br27 0.00087 -0.00116 -0.00094
Br28 0.00016 0.00098 0.00111
Br29 -0.00060 -0.00260 0.00072
Br30 -0.00091 -0.00016 0.00335
Br31 0.00138 0.00215 -0.00110
Br32 0.00014 -0.00036 0.00048
Ag1 -0.00003 0.00089 -0.00058
Ag2 0.00018 -0.00132 0.00076
Ag3 -0.00033 0.00041 -0.00049
Ag4 -0.00515 -0.00249 0.00914

Br2 moved by 0.00151 0.01492 -0.00001
O1 -0.00011 -0.00199 -0.00271
O2 -0.00083 0.00945 -0.00943
O3 -0.00003 0.00020 0.00023
O4 0.00025 0.00040 -0.00039
Al1 0.00007 0.00162 0.00158
Al2 0.00031 -0.00265 -0.00129
Al3 0.00166 -0.00123 -0.00010
Al4 -0.00187 0.00057 -0.00066
Cr1 0.00123 0.00228 0.00189
Cr2 -0.00051 0.00033 0.00154
Cr3 0.00030 0.00112 0.00045
Cr4 0.00002 -0.00161 0.00001
Ga1 -0.00039 0.00052 0.00320
Ga2 -0.00217 -0.00347 -0.00193
Ga3 -0.04579 0.04870 -0.03314
Ga4 -0.00035 0.00422 0.00047
Br1 -0.00041 0.00036 0.00068
Br2 0.04529 -0.06712 0.04925
Br3 0.00085 -0.00019 -0.00155
Br4 0.00030 -0.00066 -0.00025
Br5 0.00086 0.00041 0.00287
Br6 0.00053 -0.00011 -0.00081
Br7 -0.00058 0.00054 -0.00030
Br8 -0.00110 0.00091 0.00156
Br9 -0.00115 0.00107 -0.00007
Br10 -0.00053 -0.00018 0.00000
Br11 0.00031 -0.00057 -0.00045
Br12 0.00072 0.00207 -0.00292
Br13 0.00075 0.00007 0.00032
Br14 -0.00047 0.00082 0.00043
Br15 0.00066 0.00043 -0.00098
Br16 -0.00050 0.00058 -0.00007
Br17 -0.00052 -0.00103 -0.00033
Br18 0.00000 0.00070 -0.00147
Br19 -0.00527 0.00220 -0.00155
Br20 -0.00034 0.00002 0.00001
Br21 -0.00021 -0.00035 0.00125
Br22 0.00047 -0.00036 0.00127
Br23 0.00031 -0.00019 -0.00028
Br24 0.00045 -0.00070 0.00061
Br25 -0.00122 -0.00019 -0.00115
Br26 -0.00123 -0.00197 0.00123
Br27 0.00065 -0.00110 -0.00081
Br28 0.00018 0.00076 0.00101
Br29 0.00106 0.00162 -0.00034
Br30 0.00006 0.00028 0.00046
Br31 0.00126 0.00208 -0.00101
Br32 0.00009 -0.00028 -0.00003
Ag1 0.00005 0.00084 -0.00053
Ag2 0.00028 -0.00171 0.00074
Ag3 0.00002 0.00072 -0.00062
Ag4 0.00659 0.00180 -0.00594

Br2 moved by -0.00151 -0.01492 0.00001
O1 0.00001 -0.00112 -0.00190
O2 0.00091 -0.00619 0.01382
O3 0.00008 -0.00017 0.00084
O4 -0.00031 -0.00046 -0.00067
Al1 -0.00042 0.00292 0.00168
Al2 0.00004 -0.00187 -0.00197
Al3 0.00128 -0.00077 -0.00012
Al4 -0.00106 0.00142 0.00088
Cr1 -0.00042 -0.00254 -0.00500
Cr2 -0.00032 -0.00006 0.00159
Cr3 0.00017 0.00183 0.00047
Cr4 -0.00047 -0.00131 -0.00095
Ga1 0.00013 0.00046 0.00071
Ga2 0.00242 0.00248 -0.00200
Ga3 0.04327 -0.05242 0.03186
Ga4 0.00098 0.00028 -0.00054
Br1 -0.00046 0.00017 0.00091
Br2 -0.04440 0.06891 -0.04950
Br3 0.00124 -0.00143 -0.00161
Br4 0.00036 -0.00067 -0.00026
Br5 0.00021 -0.00292 -0.00120
Br6 0.00034 -0.00044 -0.00079
Br7 -0.00009 0.00077 0.00081
Br8 -0.00098 0.00067 0.00160
Br9 -0.00098 -0.00019 -0.00046
Br10 -0.00079 -0.00075 0.00162
Br11 0.00055 -0.00076 -0.00026
Br12 0.00142 -0.00301 0.00355
Br13 0.00007 -0.00096 -0.00023
Br14 -0.00038 0.00053 0.00027
Br15 0.00067 0.00050 -0.00065
Br16 -0.00033 0.00030 -0.00002
Br17 -0.00059 -0.00069 -0.00025
Br18 0.00027 0.00025 -0.00127
Br19 0.00514 -0.00191 0.00047
Br20 -0.00023 0.00036 0.00055
Br21 -0.00005 -0.00061 0.00148
Br22 0.00066 0.00209 -0.00063
Br23 0.00028 -0.00017 -0.00029
Br24 -0.00041 0.00042 0.00046
Br25 0.00074 -0.00118 -0.00088
Br26 -0.00136 -0.00208 0.00082
Br27 0.00049 -0.00085 -0.00082
Br28 0.00028 0.00062 0.00102
Br29 -0.00103 -0.00131 0.00003
Br30 -0.00121 0.00164 0.00120
Br31 0.00132 0.00198 -0.00102
Br32 -0.00010 -0.00001 0.00034
Ag1 -0.00054 0.00140 -0.00089
Ag2 0.00020 -0.00051 0.00068
Ag3 -0.00030 0.00010 -0.00011
Ag4 -0.00629 -0.00273 0.00665

Br2 moved by 0.00051 0.00502 0.01413
O1 0.00017 -0.00161 -0.00114
O2 0.00013 -0.00369 0.00302
O3 0.00011 -0.00002 0.00116
O4 0.00018 0.00012 -0.00083
Al1 -0.00065 0.00246 0.00237
Al2 0.00022 -0.00208 -0.00217
Al3 0.00135 -0.00133 -0.00109
Al4 -0.00174 0.00032 0.00026
Cr1 0.00053 0.00189 -0.00307
Cr2 -0.00037 -0.00004 0.00078
Cr3 0.00013 0.00119 0.00046
Cr4 -0.00051 -0.00093 -0.00106
Ga1 -0.00052 0.00113 0.00053
Ga2 0.00148 0.00064 -0.00068
Ga3 0.02311 -0.02329 0.02420
Ga4 -0.00104 0.00211 -0.00229
Br1 -0.00051 0.00013 0.00100
Br2 -0.01762 0.02813 -0.05063
Br3 0.00132 -0.00096 -0.00184
Br4 0.00039 -0.00071 -0.00007
Br5 0.00075 0.00124 0.00302
Br6 0.00046 -0.00027 -0.00102
Br7 -0.00008 0.00045 0.00071
Br8 -0.00111 0.00080 0.00170
Br9 -0.00109 0.00015 -0.00055
Br10 -0.00105 -0.00096 0.00078
Br11 0.00063 -0.00081 -0.00022
Br12 0.00157 -0.00284 0.00260
Br13 0.00040 -0.00003 0.00009
Br14 -0.00043 0.00068 0.00035
Br15 0.00073 0.00044 -0.00046
Br16 -0.00032 0.00042 0.00013
Br17 -0.00037 -0.00082 0.00019
Br18 0.00025 0.00043 -0.00148
Br19 -0.00373 0.00208 -0.00130
Br20 0.00000 -0.00007 0.00050
Br21 -0.00010 -0.00055 0.00149
Br22 0.00634 -0.00118 0.00877
Br23 0.00030 -0.00013 -0.00016
Br24 0.00228 0.00034 0.00195
Br25 -0.00179 -0.00011 -0.00081
Br26 -0.00120 -0.00186 0.00090
Br27 0.00045 -0.00087 -0.00054
Br28 0.00012 0.00095 0.00123
Br29 -0.00051 -0.00014 -0.00017
Br30 -0.00076 -0.00024 0.00494
Br31 0.00130 0.00193 -0.00060
Br32 -0.00020 -0.00018 0.00086
Ag1 -0.00055 0.00128 -0.00094
Ag2 0.00018 -0.00115 0.00081
Ag3 0.00018 0.00018 -0.00110
Ag4 -0.00883 -0.00261 0.00941

Br2 moved by -0.00051 -0.00502 -0.01413
O1 -0.00026 -0.00151 -0.00343
O2 -0.00001 0.00682 0.00163
O3 -0.00006 0.00005 -0.00010
O4 -0.00024 -0.00017 -0.00022
Al1 0.00030 0.00207 0.00089
Al2 0.00013 -0.00244 -0.00108
Al3 0.00159 -0.00068 0.00087
Al4 -0.00120 0.00168 -0.00005
Cr1 0.00027 -0.00220 -0.00008
Cr2 -0.00046 0.00031 0.00232
Cr3 0.00034 0.00176 0.00045
Cr4 0.00005 -0.00199 0.00012
Ga1 0.00025 -0.00013 0.00337
Ga2 -0.00121 -0.00161 -0.00325
Ga3 -0.02380 0.01908 -0.02367
Ga4 0.00164 0.00237 0.00216
Br1 -0.00036 0.00040 0.00059
Br2 0.01620 -0.02607 0.04889
Br3 0.00076 -0.00062 -0.00132
Br4 0.00028 -0.00062 -0.00044
Br5 0.00032 -0.00372 -0.00135
Br6 0.00041 -0.00028 -0.00058
Br7 -0.00060 0.00086 -0.00019
Br8 -0.00097 0.00078 0.00146
Br9 -0.00104 0.00073 0.00002
Br10 -0.00026 0.00002 0.00085
Br11 0.00023 -0.00052 -0.00049
Br12 0.00057 0.00190 -0.00202
Br13 0.00044 -0.00085 0.00001
Br14 -0.00042 0.00067 0.00036
Br15 0.00060 0.00049 -0.00116
Br16 -0.00052 0.00046 -0.00022
Br17 -0.00074 -0.00089 -0.00076
Br18 0.00002 0.00052 -0.00125
Br19 0.00370 -0.00183 0.00021
Br20 -0.00058 0.00045 0.00006
Br21 -0.00017 -0.00041 0.00125
Br22 -0.00536 0.00294 -0.00833
Br23 0.00029 -0.00024 -0.00040
Br24 -0.00215 -0.00060 -0.00084
Br25 0.00132 -0.00125 -0.00122
Br26 -0.00139 -0.00220 0.00115
Br27 0.00069 -0.00108 -0.00109
Br28 0.00035 0.00044 0.00080
Br29 0.00052 0.00042 -0.00014
Br30 -0.00040 0.00220 -0.00337
Br31 0.00128 0.00213 -0.00144
Br32 0.00017 -0.00012 -0.00052
Ag1 0.00006 0.00095 -0.00049
Ag2 0.00030 -0.00108 0.00061
Ag3 -0.00046 0.00063 0.00036
Ag4 0.00960 0.00197 -0.00891

Br3 moved by 0.01500 0.00001 0.00002
O1 -0.00042 -0.00223 -0.00272
O2 0.00020 0.00181 0.00279
O3 0.00023 -0.00005 0.00038
O4 0.00958 0.00226 -0.01304
Al1 0.09880 -0.04789 -0.06282
Al2 -0.00097 -0.00107 -0.00191
Al3 0.00230 -0.00137 -0.00042
Al4 -0.00534 -0.00239 -0.00033
Cr1 0.00029 -0.00003 -0.00179
Cr2 -0.00011 0.00010 0.00188
Cr3 0.00178 0.00134 0.00417
Cr4 -0.00025 -0.00142 -0.00033
Ga1 -0.00060 0.00235 0.00295
Ga2 0.00117 -0.00083 -0.00257
Ga3 -0.00130 -0.00179 -0.00035
Ga4 0.00058 0.00244 0.00000
Br1 -0.00031 0.00020 0.00096
Br2 -0.00010 0.00105 -0.00044
Br3 -0.12057 0.05647 0.07454
Br4 0.00008 -0.00037 -0.00028
Br5 0.00051 -0.00134 0.00076
Br6 -0.00023 -0.00108 -0.00274
Br7 -0.00032 0.00062 0.00027
Br8 0.00113 0.00080 0.00047
Br9 -0.00041 0.00200 0.00067
Br10 -0.00073 -0.00051 0.00100
Br11 0.00043 -0.00072 -0.00040
Br12 0.00134 -0.00235 -0.00117
Br13 0.00365 -0.00080 0.00120
Br14 -0.00025 0.00062 -0.00002
Br15 0.00058 0.00019 -0.00167
Br16 -0.00105 0.00055 0.00013
Br17 -0.00060 -0.00091 -0.00036
Br18 0.00813 -0.00619 -0.00296
Br19 0.00035 -0.00007 -0.00064
Br20 -0.00025 0.00015 0.00021
Br21 0.00243 -0.00029 0.00371
Br22 0.00062 0.00087 0.00041
Br23 -0.00007 -0.00013 -0.00090
Br24 -0.00002 -0.00020 0.00050
Br25 0.00004 -0.00031 -0.00088
Br26 -0.00091 -0.00151 0.00077
Br27 0.00052 -0.00098 -0.00091
Br28 0.00017 0.00075 0.00122
Br29 -0.00022 0.00010 -0.00015
Br30 -0.00058 0.00095 0.00085
Br31 0.00121 0.00210 -0.00113
Br32 0.00044 -0.00063 0.00011
Ag1 0.00062 0.00112 -0.00033
Ag2 -0.00182 -0.00164 0.00140
Ag3 -0.00025 0.00057 -0.00029
Ag4 0.00050 -0.00030 0.00020

Br3 moved by -0.01500 -0.00001 -0.00002
O1 0.00033 -0.00088 -0.00188
O2 -0.00009 0.00132 0.00180
O3 -0.00020 0.00008 0.00068
O4 -0.00958 -0.00233 0.01181
Al1 -0.09539 0.04947 0.06220
Al2 0.00134 -0.00349 -0.00134
Al3 0.00065 -0.00065 0.00020
Al4 0.00243 0.00438 0.00054
Cr1 0.00052 -0.00027 -0.00132
Cr2 -0.00072 0.00017 0.00123
Cr3 -0.00128 0.00164 -0.00325
Cr4 -0.00020 -0.00150 -0.00060
Ga1 0.00035 -0.00136 0.00098
Ga2 -0.00092 -0.00017 -0.00135
Ga3 0.00068 -0.00269 0.00046
Ga4 0.00004 0.00204 -0.00011
Br1 -0.00057 0.00033 0.00063
Br2 -0.00097 0.00153 -0.00118
Br3 0.11886 -0.05502 -0.07376
Br4 0.00058 -0.00096 -0.00021
Br5 0.00056 -0.00123 0.00086
Br6 0.00107 0.00056 0.00120
Br7 -0.00036 0.00069 0.00025
Br8 -0.00329 0.00077 0.00275
Br9 -0.00172 -0.00115 -0.00122
Br10 -0.00058 -0.00042 0.00062
Br11 0.00042 -0.00061 -0.00030
Br12 0.00080 0.00147 0.00168
Br13 -0.00293 -0.00004 -0.00116
Br14 -0.00061 0.00073 0.00073
Br15 0.00075 0.00074 0.00005
Br16 0.00020 0.00034 -0.00024
Br17 -0.00051 -0.00081 -0.00022
Br18 -0.00777 0.00702 0.00021
Br19 -0.00042 0.00035 -0.00045
Br20 -0.00033 0.00024 0.00035
Br21 -0.00264 -0.00064 -0.00092
Br22 0.00048 0.00087 0.00017
Br23 0.00066 -0.00024 0.00033
Br24 0.00009 -0.00008 0.00058
Br25 -0.00051 -0.00106 -0.00114
Br26 -0.00168 -0.00255 0.00127
Br27 0.00062 -0.00097 -0.00072
Br28 0.00030 0.00064 0.00081
Br29 0.00023 0.00020 -0.00016
Br30 -0.00057 0.00098 0.00079
Br31 0.00136 0.00196 -0.00091
Br32 -0.00046 0.00034 0.00020
Ag1 -0.00111 0.00112 -0.00108
Ag2 0.00232 -0.00058 0.00003
Ag3 -0.00003 0.00025 -0.00044
Ag4 -0.00022 -0.00051 0.00053

Br3 moved by 0.00151 0.01492 -0.00001
O1 0.00006 -0.00122 -0.00232
O2 0.00039 0.00247 0.00236
O3 -0.00024 -0.00034 0.00093
O4 0.00348 -0.00296 -0.00529
Al1 -0.03968 0.03386 0.02986
Al2 0.00023 -0.00138 -0.00229
Al3 0.00160 -0.00080 0.00016
Al4 -0.00239 0.00089 0.00114
Cr1 0.00035 -0.00063 -0.00168
Cr2 -0.00040 0.00030 0.00185
Cr3 0.00138 0.00409 0.00100
Cr4 0.00000 -0.00137 -0.00078
Ga1 -0.00003 -0.00039 0.00136
Ga2 0.00034 -0.00182 -0.00274
Ga3 0.00009 -0.00304 0.00066
Ga4 0.00039 0.00185 0.00001
Br1 -0.00036 0.00014 0.00120
Br2 -0.00096 0.00195 -0.00117
Br3 0.04421 -0.04035 -0.03636
Br4 0.00046 -0.00092 -0.00088
Br5 0.00046 -0.00117 0.00077
Br6 -0.00190 0.00081 0.00562
Br7 -0.00035 0.00069 0.00034
Br8 -0.00081 0.00094 0.00128
Br9 0.00023 0.00352 0.00113
Br10 -0.00057 -0.00024 0.00095
Br11 0.00028 -0.00058 -0.00013
Br12 -0.00017 0.00167 0.00335
Br13 0.00014 -0.00071 -0.00007
Br14 -0.00049 0.00035 0.00042
Br15 0.00067 0.00058 -0.00030
Br16 -0.00058 0.00078 -0.00095
Br17 -0.00053 -0.00080 -0.00029
Br18 -0.00698 0.00267 -0.00017
Br19 -0.00025 0.00042 -0.00050
Br20 -0.00032 0.00023 0.00041
Br21 0.00108 -0.00106 0.00237
Br22 0.00063 0.00105 0.00021
Br23 0.00035 -0.00033 -0.00019
Br24 -0.00004 -0.00007 0.00055
Br25 0.00004 -0.00044 -0.00128
Br26 -0.00161 -0.00239 0.00066
Br27 0.00057 -0.00094 -0.00079
Br28 0.00021 0.00071 0.00091
Br29 -0.00003 0.00051 -0.00011
Br30 -0.00066 0.00110 0.00083
Br31 0.00123 0.00197 -0.00105
Br32 -0.00022 0.00016 0.00019
Ag1 -0.00025 0.00142 -0.00134
Ag2 0.00094 -0.00019 -0.00008
Ag3 -0.00010 0.00022 -0.00033
Ag4 0.00011 -0.00119 0.00063

Br3 moved by -0.00151 -0.01492 0.00001
O1 -0.00016 -0.00189 -0.00228
O2 -0.00027 0.00066 0.00223
O3 0.00029 0.00037 0.00013
O4 -0.00362 0.00287 0.00430
Al1 0.03989 -0.02889 -0.02696
Al2 0.00011 -0.00313 -0.00096
Al3 0.00135 -0.00121 -0.00037
Al4 -0.00052 0.00115 -0.00091
Cr1 0.00046 0.00033 -0.00143
Cr2 -0.00043 -0.00003 0.00127
Cr3 -0.00092 -0.00114 -0.00012
Cr4 -0.00045 -0.00156 -0.00014
Ga1 -0.00022 0.00137 0.00256
Ga2 -0.00009 0.00081 -0.00119
Ga3 -0.00070 -0.00145 -0.00053
Ga4 0.00023 0.00263 -0.00012
Br1 -0.00051 0.00039 0.00040
Br2 -0.00013 0.00066 -0.00045
Br3 -0.04258 0.03839 0.03350
Br4 0.00020 -0.00041 0.00037
Br5 0.00061 -0.00141 0.00085
Br6 0.00279 -0.00135 -0.00726
Br7 -0.00032 0.00062 0.00018
Br8 -0.00128 0.00064 0.00189
Br9 -0.00244 -0.00272 -0.00170
Br10 -0.00074 -0.00069 0.00067
Br11 0.00058 -0.00075 -0.00058
Br12 0.00227 -0.00253 -0.00276
Br13 0.00070 -0.00017 0.00016
Br14 -0.00037 0.00099 0.00029
Br15 0.00066 0.00036 -0.00132
Br16 -0.00026 0.00010 0.00087
Br17 -0.00058 -0.00091 -0.00028
Br18 0.00731 -0.00170 -0.00256
Br19 0.00018 -0.00014 -0.00058
Br20 -0.00026 0.00016 0.00015
Br21 -0.00134 0.00009 0.00037
Br22 0.00047 0.00069 0.00037
Br23 0.00025 -0.00003 -0.00037
Br24 0.00011 -0.00021 0.00053
Br25 -0.00049 -0.00094 -0.00076
Br26 -0.00098 -0.00167 0.00139
Br27 0.00057 -0.00100 -0.00085
Br28 0.00025 0.00068 0.00112
Br29 0.00004 -0.00021 -0.00020
Br30 -0.00049 0.00084 0.00082
Br31 0.00134 0.00208 -0.00099
Br32 0.00020 -0.00045 0.00012
Ag1 -0.00024 0.00082 -0.00008
Ag2 -0.00046 -0.00204 0.00150
Ag3 -0.00018 0.00059 -0.00040
Ag4 0.00017 0.00036 0.00010

Br3 moved by 0.00051 0.00502 0.01413
O1 0.00043 -0.00091 -0.00129
O2 0.00027 0.00205 0.00206
O3 -0.00007 -0.00028 0.00163
O4 -0.00916 -0.00312 0.00360
Al1 -0.07136 0.04456 0.06092
Al2 -0.00011 -0.00141 -0.00310
Al3 0.00026 -0.00028 -0.00052
Al4 0.00113 0.00359 0.00177
Cr1 0.00024 -0.00051 -0.00161
Cr2 -0.00119 0.00000 0.00014
Cr3 0.00165 0.00379 -0.00286
Cr4 0.00006 -0.00149 -0.00111
Ga1 -0.00031 -0.00128 0.00059
Ga2 -0.00026 -0.00123 -0.00195
Ga3 0.00020 -0.00281 0.00087
Ga4 0.00028 0.00213 -0.00050
Br1 -0.00027 0.00015 0.00147
Br2 -0.00081 0.00155 -0.00121
Br3 0.08377 -0.05350 -0.08239
Br4 0.00067 -0.00078 0.00154
Br5 0.00056 -0.00127 0.00092
Br6 -0.00332 0.00458 0.00898
Br7 -0.00033 0.00072 0.00039
Br8 -0.00205 0.00066 0.00226
Br9 0.00001 0.00223 0.00024
Br10 -0.00054 -0.00025 0.00068
Br11 0.00022 -0.00044 0.00013
Br12 -0.00101 0.00427 0.00563
Br13 0.00037 -0.00083 0.00017
Br14 -0.00098 0.00079 0.00043
Br15 0.00076 0.00071 0.00020
Br16 0.00057 -0.00072 0.00138
Br17 -0.00059 -0.00090 -0.00002
Br18 -0.00185 0.00094 -0.00268
Br19 -0.00020 0.00029 -0.00058
Br20 -0.00025 0.00023 0.00049
Br21 0.00234 -0.00074 0.00315
Br22 0.00055 0.00097 0.00008
Br23 0.00060 -0.00032 0.00038
Br24 -0.00004 -0.00009 0.00067
Br25 -0.00021 -0.00102 -0.00143
Br26 -0.00189 -0.00287 0.00096
Br27 0.00075 -0.00105 -0.00065
Br28 0.00040 0.00048 0.00093
Br29 0.00011 0.00039 -0.00019
Br30 -0.00055 0.00099 0.00081
Br31 0.00143 0.00191 -0.00066
Br32 -0.00033 0.00041 0.00031
Ag1 -0.00031 0.00090 -0.00199
Ag2 0.00061 -0.00085 0.00087
Ag3 -0.00023 0.00032 -0.00057
Ag4 -0.00003 -0.00068 0.00064

Br3 moved by -0.00051 -0.00502 -0.01413
O1 -0.00052 -0.00219 -0.00331
O2 -0.00015 0.00109 0.00254
O3 0.00011 0.00031 -0.00056
O4 0.00915 0.00308 -0.00460
Al1 0.07453 -0.04150 -0.05891
Al2 0.00046 -0.00311 -0.00017
Al3 0.00266 -0.00172 0.00031
Al4 -0.00407 -0.00156 -0.00157
Cr1 0.00057 0.00021 -0.00151
Cr2 0.00035 0.00027 0.00297
Cr3 -0.00119 -0.00086 0.00375
Cr4 -0.00051 -0.00143 0.00018
Ga1 0.00005 0.00225 0.00333
Ga2 0.00053 0.00021 -0.00199
Ga3 -0.00081 -0.00169 -0.00075
Ga4 0.00034 0.00236 0.00039
Br1 -0.00061 0.00037 0.00013
Br2 -0.00026 0.00103 -0.00042
Br3 -0.08522 0.05334 0.08036
Br4 0.00000 -0.00053 -0.00208
Br5 0.00051 -0.00131 0.00069
Br6 0.00428 -0.00528 -0.01079
Br7 -0.00034 0.00059 0.00013
Br8 -0.00005 0.00092 0.00091
Br9 -0.00217 -0.00136 -0.00076
Br10 -0.00077 -0.00068 0.00094
Br11 0.00064 -0.00089 -0.00084
Br12 0.00304 -0.00497 -0.00488
Br13 0.00046 -0.00005 -0.00007
Br14 0.00013 0.00055 0.00028
Br15 0.00057 0.00023 -0.00181
Br16 -0.00140 0.00156 -0.00144
Br17 -0.00052 -0.00082 -0.00055
Br18 0.00206 0.00007 -0.00003
Br19 0.00014 -0.00001 -0.00051
Br20 -0.00033 0.00016 0.00008
Br21 -0.00254 -0.00021 -0.00039
Br22 0.00055 0.00077 0.00049
Br23 0.00000 -0.00005 -0.00094
Br24 0.00011 -0.00019 0.00042
Br25 -0.00025 -0.00037 -0.00060
Br26 -0.00070 -0.00119 0.00110
Br27 0.00039 -0.00090 -0.00098
Br28 0.00007 0.00090 0.00110
Br29 -0.00010 -0.00009 -0.00012
Br30 -0.00059 0.00094 0.00083
Br31 0.00114 0.00214 -0.00138
Br32 0.00030 -0.00069 0.00000
Ag1 -0.00017 0.00133 0.00057
Ag2 -0.00012 -0.00138 0.00054
Ag3 -0.00005 0.00050 -0.00016
Ag4 0.00031 -0.00014 0.00009

Br4 moved by 0.01500 0.00001 0.00002
O1 -0.00152 -0.00112 0.00277
O2 0.00003 0.00120 0.00226
O3 -0.00011 -0.00022 0.00046
O4 0.00360 -0.00120 0.00406
Al1 0.00094 0.00183 0.00078
Al2 0.00037 -0.00218 -0.00158
Al3 0.00157 -0.00046 0.00007
Al4 -0.00113 -0.00040 -0.00170
Cr1 -0.00050 0.00051 -0.00138
Cr2 0.01175 -0.00019 0.00380
Cr3 0.04304 -0.02187 -0.00496
Cr4 -0.00032 -0.00104 -0.00017
Ga1 -0.00093 -0.00030 0.00090
Ga2 0.00008 0.00041 -0.00168
Ga3 -0.00041 -0.00203 -0.00018
Ga4 0.00119 0.00316 -0.00119
Br1 -0.00059 0.00020 0.00070
Br2 -0.00044 0.00125 -0.00074
Br3 0.00079 -0.00064 -0.00126
Br4 -0.07796 0.03168 -0.00874
Br5 0.00056 -0.00154 0.00117
Br6 -0.00077 -0.00165 0.00007
Br7 -0.00024 0.00055 0.00015
Br8 -0.00102 0.00078 0.00159
Br9 -0.00086 -0.00004 -0.00017
Br10 -0.00065 -0.00074 0.00077
Br11 0.00048 -0.00073 -0.00044
Br12 0.00091 0.00009 0.00068
Br13 0.00116 -0.00011 0.00027
Br14 0.00284 -0.00251 0.00036
Br15 0.00209 0.00236 0.00252
Br16 -0.00045 0.00028 -0.00004
Br17 -0.00097 -0.00128 -0.00091
Br18 -0.00006 0.00040 -0.00099
Br19 0.00001 0.00011 -0.00049
Br20 -0.00005 -0.00020 0.00008
Br21 -0.00021 -0.00044 0.00138
Br22 0.00054 0.00089 0.00035
Br23 0.00088 -0.00287 -0.00529
Br24 -0.00035 -0.00006 0.00083
Br25 -0.00043 -0.00031 -0.00074
Br26 0.00956 -0.00058 0.00068
Br27 0.00620 -0.00339 0.00627
Br28 0.00037 0.00039 0.00111
Br29 0.00007 -0.00017 -0.00017
Br30 -0.00063 0.00007 0.00075
Br31 0.00127 0.00186 -0.00108
Br32 0.00030 0.00003 0.00040
Ag1 -0.00001 0.00106 -0.00063
Ag2 -0.00016 -0.00115 -0.00013
Ag3 -0.00037 0.00049 -0.00127
Ag4 0.00052 -0.00017 0.00071

Br4 moved by -0.01500 -0.00001 -0.00002
O1 0.00144 -0.00199 -0.00736
O2 0.00009 0.00194 0.00233
O3 0.00016 0.00025 0.00061
O4 -0.00357 0.00112 -0.00502
Al1 -0.00130 0.00270 0.00247
Al2 -0.00003 -0.00235 -0.00167
Al3 0.00137 -0.00154 -0.00029
Al4 -0.00177 0.00240 0.00193
Cr1 0.00129 -0.00081 -0.00172
Cr2 -0.01260 0.00048 -0.00058
Cr3 -0.04008 0.02292 0.00565
Cr4 -0.00013 -0.00188 -0.00076
Ga1 0.00067 0.00128 0.00304
Ga2 0.00018 -0.00140 -0.00224
Ga3 -0.00021 -0.00247 0.00029
Ga4 -0.00056 0.00133 0.00106
Br1 -0.00029 0.00032 0.00089
Br2 -0.00063 0.00133 -0.00088
Br3 0.00129 -0.00095 -0.00189
Br4 0.07570 -0.03108 0.00853
Br5 0.00051 -0.00104 0.00045
Br6 0.00159 0.00116 -0.00167
Br7 -0.00043 0.00076 0.00037
Br8 -0.00106 0.00081 0.00157
Br9 -0.00127 0.00092 -0.00036
Br10 -0.00066 -0.00019 0.00085
Br11 0.00038 -0.00061 -0.00027
Br12 0.00123 -0.00098 -0.00016
Br13 -0.00035 -0.00076 -0.00016
Br14 -0.00356 0.00374 0.00033
Br15 -0.00077 -0.00146 -0.00420
Br16 -0.00039 0.00060 -0.00005
Br17 -0.00014 -0.00043 0.00035
Br18 0.00033 0.00055 -0.00174
Br19 -0.00007 0.00017 -0.00059
Br20 -0.00053 0.00058 0.00048
Br21 -0.00006 -0.00051 0.00136
Br22 0.00056 0.00086 0.00023
Br23 -0.00031 0.00249 0.00471
Br24 0.00041 -0.00021 0.00025
Br25 -0.00004 -0.00107 -0.00129
Br26 -0.01174 -0.00342 0.00133
Br27 -0.00519 0.00151 -0.00811
Br28 0.00009 0.00099 0.00092
Br29 -0.00005 0.00046 -0.00014
Br30 -0.00050 0.00182 0.00089
Br31 0.00131 0.00219 -0.00096
Br32 -0.00031 -0.00033 -0.00009
Ag1 -0.00047 0.00116 -0.00079
Ag2 0.00064 -0.00107 0.00154
Ag3 0.00009 0.00034 0.00056
Ag4 -0.00024 -0.00065 0.00002

Br4 moved by 0.00151 0.01492 -0.00001
O1 -0.00061 -0.00445 -0.00089
O2 0.00018 0.00179 0.00247
O3 0.00009 0.00019 0.00058
O4 -0.00011 -0.00135 -0.00191
Al1 -0.00118 0.00429 0.00190
Al2 0.00008 -0.00239 -0.00184
Al3 0.00142 -0.00121 -0.00013
Al4 -0.00121 0.00138 -0.00002
Cr1 0.00148 -0.00020 -0.00190
Cr2 0.00194 0.01417 0.01409
Cr3 -0.01852 0.02601 0.00511
Cr4 -0.00014 -0.00185 -0.00045
Ga1 0.00001 0.00100 0.00116
Ga2 -0.00008 -0.00096 -0.00207
Ga3 -0.00027 -0.00239 -0.00004
Ga4 0.00089 0.00324 0.00026
Br1 -0.00031 0.00040 0.00086
Br2 -0.00054 0.00129 -0.00085
Br3 0.00131 -0.00107 -0.00159
Br4 0.02334 -0.05581 -0.01534
Br5 0.00045 -0.00142 0.00067
Br6 -0.00381 0.00972 -0.00393
Br7 -0.00044 0.00071 0.00023
Br8 -0.00108 0.00083 0.00164
Br9 -0.00116 0.00059 -0.00030
Br10 -0.00065 -0.00022 0.00083
Br11 0.00036 -0.00062 -0.00033
Br12 0.00099 -0.00042 0.00047
Br13 0.00019 -0.00068 -0.00007
Br14 -0.00274 0.00067 0.00016
Br15 0.00205 0.00166 0.00320
Br16 -0.00039 0.00050 -0.00003
Br17 -0.00099 -0.00133 -0.00291
Br18 0.00023 0.00030 -0.00161
Br19 -0.00008 0.00018 -0.00051
Br20 -0.00065 0.00039 0.00034
Br21 -0.00011 -0.00050 0.00144
Br22 0.00060 0.00075 0.00033
Br23 -0.00238 0.00157 0.00417
Br24 0.00004 -0.00029 0.00049
Br25 -0.00019 -0.00069 -0.00099
Br26 0.00383 -0.00319 0.00060
Br27 -0.00181 -0.00072 -0.00431
Br28 0.00019 0.00077 0.00096
Br29 0.00006 0.00033 -0.00017
Br30 -0.00178 0.00737 0.00011
Br31 0.00130 0.00208 -0.00098
Br32 0.00005 -0.00039 0.00022
Ag1 -0.00025 0.00104 -0.00082
Ag2 0.00039 -0.00089 0.00120
Ag3 -0.00007 0.00051 0.00017
Ag4 0.00011 -0.00068 0.00031

Br4 moved by -0.00151 -0.01492 0.00001
O1 0.00051 0.00134 -0.00366
O2 -0.00005 0.00135 0.00213
O3 -0.00005 -0.00015 0.00049
O4 0.00003 0.00128 0.00086
Al1 0.00087 0.00024 0.00139
Al2 0.00026 -0.00214 -0.00142
Al3 0.00152 -0.00080 -0.00009
Al4 -0.00176 0.00063 0.00022
Cr1 -0.00065 -0.00008 -0.00122
Cr2 -0.00273 -0.01372 -0.01082
Cr3 0.01979 -0.02340 -0.00425
Cr4 -0.00031 -0.00108 -0.00048
Ga1 -0.00029 -0.00001 0.00275
Ga2 0.00034 -0.00005 -0.00186
Ga3 -0.00035 -0.00211 0.00015
Ga4 -0.00025 0.00127 -0.00038
Br1 -0.00056 0.00013 0.00073
Br2 -0.00053 0.00129 -0.00077
Br3 0.00077 -0.00052 -0.00157
Br4 -0.02368 0.05482 0.01478
Br5 0.00062 -0.00116 0.00095
Br6 0.00484 -0.01065 0.00245
Br7 -0.00024 0.00060 0.00028
Br8 -0.00100 0.00075 0.00152
Br9 -0.00097 0.00031 -0.00023
Br10 -0.00066 -0.00070 0.00079
Br11 0.00050 -0.00071 -0.00039
Br12 0.00115 -0.00047 0.00006
Br13 0.00066 -0.00020 0.00017
Br14 0.00195 0.00065 0.00054
Br15 -0.00078 -0.00078 -0.00492
Br16 -0.00045 0.00038 -0.00007
Br17 -0.00012 -0.00040 0.00230
Br18 0.00004 0.00066 -0.00113
Br19 0.00001 0.00010 -0.00057
Br20 0.00006 -0.00001 0.00022
Br21 -0.00016 -0.00046 0.00130
Br22 0.00051 0.00099 0.00026
Br23 0.00301 -0.00192 -0.00479
Br24 0.00003 0.00001 0.00060
Br25 -0.00027 -0.00069 -0.00103
Br26 -0.00641 -0.00086 0.00144
Br27 0.00295 -0.00125 0.00266
Br28 0.00027 0.00061 0.00107
Br29 -0.00004 -0.00003 -0.00014
Br30 0.00060 -0.00518 0.00149
Br31 0.00127 0.00198 -0.00106
Br32 -0.00006 0.00010 0.00009
Ag1 -0.00023 0.00119 -0.00061
Ag2 0.00009 -0.00133 0.00022
Ag3 -0.00021 0.00032 -0.00090
Ag4 0.00018 -0.00014 0.00044

Br4 moved by 0.00051 0.00502 0.01413
O1 0.00280 -0.00059 0.00815
O2 -0.00006 0.00167 0.00244
O3 -0.00004 -0.00003 0.00047
O4 0.00803 -0.00455 0.00163
Al1 -0.00101 0.00455 -0.00026
Al2 0.00014 -0.00242 -0.00202
Al3 0.00161 -0.00048 0.00017
Al4 -0.00309 -0.00006 -0.00001
Cr1 0.00133 -0.00058 -0.00160
Cr2 0.00641 0.01432 0.06233
Cr3 -0.01426 0.01659 0.01761
Cr4 -0.00014 -0.00167 -0.00017
Ga1 -0.00239 -0.00224 0.00121
Ga2 0.00030 -0.00055 -0.00195
Ga3 -0.00002 -0.00259 -0.00034
Ga4 0.00203 0.00431 -0.00246
Br1 -0.00033 0.00043 0.00086
Br2 -0.00075 0.00132 -0.00064
Br3 0.00110 -0.00149 0.00047
Br4 0.00060 -0.03231 -0.09752
Br5 0.00081 -0.00188 0.00140
Br6 0.00044 -0.00081 -0.00185
Br7 -0.00048 0.00066 0.00005
Br8 -0.00104 0.00088 0.00170
Br9 -0.00111 0.00041 -0.00031
Br10 -0.00063 -0.00026 0.00076
Br11 0.00032 -0.00055 -0.00048
Br12 0.00097 0.00040 0.00068
Br13 0.00045 -0.00048 0.00006
Br14 -0.00073 0.00017 -0.00173
Br15 0.00280 0.00326 0.00229
Br16 -0.00041 0.00024 -0.00001
Br17 -0.00139 -0.00210 0.00231
Br18 0.00038 0.00008 -0.00111
Br19 -0.00012 0.00029 -0.00038
Br20 -0.00060 0.00034 0.00017
Br21 -0.00016 -0.00047 0.00153
Br22 0.00060 0.00083 0.00035
Br23 -0.00549 0.00525 0.00623
Br24 -0.00054 -0.00007 0.00110
Br25 0.00011 -0.00047 -0.00073
Br26 -0.00020 -0.00218 -0.00013
Br27 0.00350 -0.00272 -0.00027
Br28 0.00026 0.00040 0.00097
Br29 -0.00004 0.00023 -0.00014
Br30 -0.00156 0.00352 -0.00005
Br31 0.00124 0.00199 -0.00108
Br32 0.00057 -0.00011 0.00032
Ag1 -0.00003 0.00089 -0.00080
Ag2 0.00017 -0.00067 0.00099
Ag3 -0.00036 0.00076 -0.00022
Ag4 0.00002 -0.00150 0.00000

Br4 moved by -0.00051 -0.00502 -0.01413
O1 -0.00297 -0.00256 -0.01297
O2 0.00018 0.00147 0.00215
O3 0.00009 0.00007 0.00060
O4 -0.00796 0.00441 -0.00266
Al1 0.00065 0.00003 0.00353
Al2 0.00020 -0.00211 -0.00125
Al3 0.00133 -0.00153 -0.00039
Al4 0.00012 0.00207 0.00026
Cr1 -0.00051 0.00027 -0.00151
Cr2 -0.00820 -0.01468 -0.06408
Cr3 0.01482 -0.01363 -0.01659
Cr4 -0.00030 -0.00127 -0.00076
Ga1 0.00216 0.00328 0.00268
Ga2 -0.00004 -0.00046 -0.00198
Ga3 -0.00060 -0.00191 0.00046
Ga4 -0.00144 0.00014 0.00234
Br1 -0.00054 0.00010 0.00073
Br2 -0.00033 0.00126 -0.00098
Br3 0.00099 -0.00013 -0.00356
Br4 0.00091 0.03184 0.10219
Br5 0.00026 -0.00069 0.00022
Br6 0.00040 0.00032 0.00022
Br7 -0.00020 0.00065 0.00046
Br8 -0.00104 0.00070 0.00146
Br9 -0.00102 0.00048 -0.00022
Br10 -0.00068 -0.00066 0.00086
Br11 0.00054 -0.00078 -0.00023
Br12 0.00116 -0.00129 -0.00014
Br13 0.00038 -0.00040 0.00002
Br14 -0.00011 0.00117 0.00245
Br15 -0.00153 -0.00241 -0.00396
Br16 -0.00043 0.00063 -0.00008
Br17 0.00029 0.00042 -0.00290
Br18 -0.00011 0.00087 -0.00163
Br19 0.00005 -0.00001 -0.00070
Br20 0.00001 0.00005 0.00040
Br21 -0.00010 -0.00049 0.00121
Br22 0.00050 0.00091 0.00023
Br23 0.00623 -0.00576 -0.00702
Br24 0.00061 -0.00021 -0.00002
Br25 -0.00055 -0.00092 -0.00129
Br26 -0.00246 -0.00188 0.00216
Br27 -0.00236 0.00078 -0.00132
Br28 0.00021 0.00098 0.00106
Br29 0.00005 0.00007 -0.00018
Br30 0.00041 -0.00157 0.00166
Br31 0.00133 0.00207 -0.00096
Br32 -0.00060 -0.00019 -0.00001
Ag1 -0.00046 0.00133 -0.00063
Ag2 0.00032 -0.00155 0.00043
Ag3 0.00009 0.00006 -0.00052
Ag4 0.00025 0.00065 0.00073

Br9 moved by 0.01500 0.00001 0.00002
O1 -0.00012 -0.00173 -0.00208
O2 -0.00065 0.00512 0.00333
O3 0.00012 0.00011 0.00025
O4 0.00011 -0.00030 0.00003
Al1 -0.00076 0.00269 -0.00082
Al2 0.00003 -0.00213 -0.00118
Al3 0.00158 -0.00124 0.00022
Al4 -0.00271 0.00191 -0.00006
Cr1 0.00109 0.00013 -0.00235
Cr2 -0.00052 0.00026 0.00140
Cr3 -0.00054 0.00077 0.00111
Cr4 -0.00016 -0.00150 -0.00051
Ga1 -0.00017 0.00075 0.00191
Ga2 0.01492 -0.02686 -0.01726
Ga3 -0.00034 -0.00268 0.00049
Ga4 0.00042 0.00228 -0.00048
Br1 -0.00043 0.00020 0.00056
Br2 -0.00073 0.00123 -0.00080
Br3 0.00169 0.00050 -0.00090
Br4 0.00054 -0.00078 -0.00027
Br5 0.00009 -0.00159 0.00146
Br6 0.00284 0.00180 -0.00211
Br7 -0.00049 0.00059 0.00019
Br8 -0.00078 -0.00045 -0.00012
Br9 -0.05140 0.04798 0.00551
Br10 -0.00205 -0.00151 -0.00063
Br11 0.00040 -0.00066 -0.00041
Br12 0.00111 -0.00051 0.00027
Br13 0.00177 -0.00274 0.00040
Br14 0.00152 -0.00083 -0.00036
Br15 0.00073 0.00040 -0.00081
Br16 -0.00050 0.00047 -0.00021
Br17 -0.00059 -0.00086 -0.00022
Br18 0.00540 -0.00103 -0.00251
Br19 0.00037 0.00028 -0.00062
Br20 -0.00047 0.00021 0.00057
Br21 -0.00009 -0.00054 0.00125
Br22 0.00050 0.00082 0.00040
Br23 0.00043 -0.00023 -0.00023
Br24 -0.00006 -0.00013 0.00072
Br25 0.00030 -0.00149 -0.00118
Br26 -0.00111 -0.00190 0.00115
Br27 0.00061 -0.00103 -0.00075
Br28 0.00013 0.00079 0.00098
Br29 0.00672 -0.00978 -0.00254
Br30 -0.00092 0.00097 0.00058
Br31 0.00124 0.00212 -0.00108
Br32 0.00000 -0.00023 0.00018
Ag1 -0.00027 0.00114 -0.00056
Ag2 0.02049 -0.01231 0.01802
Ag3 0.00005 0.00042 -0.00048
Ag4 0.00068 0.00112 0.00055

Br9 moved by -0.01500 -0.00001 -0.00002
O1 0.00001 -0.00139 -0.00252
O2 0.00080 -0.00192 0.00129
O3 -0.00008 -0.00008 0.00082
O4 -0.00016 0.00024 -0.00107
Al1 0.00042 0.00183 0.00407
Al2 0.00034 -0.00241 -0.00209
Al3 0.00137 -0.00077 -0.00044
Al4 -0.00024 0.00011 0.00027
Cr1 -0.00029 -0.00043 -0.00078
Cr2 -0.00030 0.00001 0.00173
Cr3 0.00100 0.00218 -0.00021
Cr4 -0.00029 -0.00143 -0.00042
Ga1 -0.00009 0.00026 0.00201
Ga2 -0.01505 0.02574 0.01327
Ga3 -0.00030 -0.00182 -0.00036
Ga4 0.00021 0.00221 0.00036
Br1 -0.00044 0.00033 0.00104
Br2 -0.00035 0.00135 -0.00082
Br3 0.00038 -0.00206 -0.00226
Br4 0.00012 -0.00055 -0.00024
Br5 0.00098 -0.00097 0.00014
Br6 -0.00190 -0.00229 0.00046
Br7 -0.00018 0.00072 0.00033
Br8 -0.00132 0.00205 0.00330
Br9 0.05083 -0.04802 -0.00504
Br10 0.00071 0.00061 0.00228
Br11 0.00046 -0.00068 -0.00030
Br12 0.00102 -0.00038 0.00026
Br13 -0.00094 0.00187 -0.00031
Br14 -0.00238 0.00219 0.00107
Br15 0.00060 0.00052 -0.00082
Br16 -0.00034 0.00041 0.00012
Br17 -0.00052 -0.00086 -0.00035
Br18 -0.00524 0.00201 -0.00019
Br19 -0.00044 -0.00001 -0.00047
Br20 -0.00011 0.00017 -0.00001
Br21 -0.00019 -0.00042 0.00149
Br22 0.00061 0.00092 0.00018
Br23 0.00016 -0.00013 -0.00033
Br24 0.00012 -0.00015 0.00037
Br25 -0.00077 0.00010 -0.00085
Br26 -0.00147 -0.00215 0.00090
Br27 0.00053 -0.00092 -0.00088
Br28 0.00034 0.00059 0.00105
Br29 -0.00655 0.00988 0.00221
Br30 -0.00023 0.00097 0.00106
Br31 0.00133 0.00194 -0.00096
Br32 -0.00001 -0.00007 0.00013
Ag1 -0.00021 0.00109 -0.00087
Ag2 -0.02124 0.01110 -0.01755
Ag3 -0.00033 0.00040 -0.00025
Ag4 -0.00039 -0.00193 0.00018

Br9 moved by 0.00151 0.01492 -0.00001
O1 0.00004 -0.00110 -0.00283
O2 0.00454 0.01442 0.00993
O3 -0.00015 -0.00025 0.00153
O4 -0.00024 0.00060 -0.00089
Al1 0.00005 0.00131 0.00259
Al2 0.00128 -0.00237 -0.00291
Al3 0.00125 -0.00071 -0.00080
Al4 0.00048 -0.00077 0.00039
Cr1 -0.00117 -0.00033 -0.00600
Cr2 -0.00002 -0.00022 0.00212
Cr3 0.00070 0.00015 0.00069
Cr4 -0.00065 -0.00111 -0.00134
Ga1 -0.00003 0.00010 0.00219
Ga2 -0.02642 0.07927 0.04746
Ga3 -0.00274 -0.00548 0.00267
Ga4 0.00033 0.00207 0.00022
Br1 -0.00059 0.00038 0.00153
Br2 -0.00069 0.00193 -0.00133
Br3 0.00271 0.00235 -0.00071
Br4 -0.00012 -0.00049 -0.00034
Br5 0.00028 0.00122 -0.00248
Br6 0.00139 0.00072 -0.00180
Br7 0.00018 0.00062 0.00113
Br8 -0.00294 0.00297 0.00558
Br9 0.04080 -0.11268 -0.05711
Br10 -0.00125 0.00055 0.00443
Br11 0.00054 -0.00075 -0.00019
Br12 0.00100 -0.00032 0.00022
Br13 -0.00133 0.00453 -0.00033
Br14 -0.00163 0.00119 0.00116
Br15 0.00055 0.00057 -0.00082
Br16 -0.00035 0.00038 0.00006
Br17 -0.00056 -0.00081 -0.00053
Br18 -0.00238 0.00111 -0.00109
Br19 0.00018 0.00036 -0.00095
Br20 0.00006 0.00013 0.00045
Br21 -0.00037 -0.00038 0.00160
Br22 0.00141 0.00177 0.00064
Br23 0.00002 -0.00008 -0.00062
Br24 0.00012 -0.00018 0.00035
Br25 -0.00096 0.00041 -0.00075
Br26 -0.00119 -0.00150 0.00082
Br27 0.00041 -0.00083 -0.00091
Br28 0.00031 0.00059 0.00115
Br29 -0.00576 0.00588 0.00258
Br30 -0.00060 0.00120 0.00116
Br31 0.00139 0.00190 -0.00080
Br32 -0.00007 -0.00005 0.00010
Ag1 -0.00017 0.00113 -0.00104
Ag2 -0.00745 0.00204 -0.00629
Ag3 -0.00033 0.00038 -0.00023
Ag4 0.00016 -0.00185 0.00035

Br9 moved by -0.00151 -0.01492 0.00001
O1 -0.00014 -0.00201 -0.00178
O2 -0.00451 -0.01156 -0.00551
O3 0.00019 0.00027 -0.00046
O4 0.00018 -0.00066 -0.00016
Al1 -0.00040 0.00323 0.00066
Al2 -0.00092 -0.00216 -0.00034
Al3 0.00169 -0.00129 0.00059
Al4 -0.00341 0.00278 -0.00017
Cr1 0.00197 0.00000 0.00292
Cr2 -0.00081 0.00050 0.00101
Cr3 -0.00024 0.00280 0.00022
Cr4 0.00020 -0.00182 0.00040
Ga1 -0.00023 0.00089 0.00174
Ga2 0.02865 -0.08397 -0.05476
Ga3 0.00214 0.00099 -0.00259
Ga4 0.00031 0.00241 -0.00032
Br1 -0.00029 0.00016 0.00007
Br2 -0.00038 0.00065 -0.00028
Br3 -0.00055 -0.00383 -0.00242
Br4 0.00079 -0.00084 -0.00017
Br5 0.00079 -0.00384 0.00419
Br6 -0.00051 -0.00127 0.00020
Br7 -0.00085 0.00069 -0.00062
Br8 0.00081 -0.00136 -0.00234
Br9 -0.04470 0.11741 0.06005
Br10 -0.00005 -0.00145 -0.00281
Br11 0.00032 -0.00058 -0.00052
Br12 0.00113 -0.00057 0.00032
Br13 0.00215 -0.00532 0.00042
Br14 0.00078 0.00014 -0.00045
Br15 0.00078 0.00036 -0.00081
Br16 -0.00049 0.00050 -0.00016
Br17 -0.00054 -0.00091 -0.00004
Br18 0.00266 -0.00017 -0.00165
Br19 -0.00025 -0.00009 -0.00013
Br20 -0.00064 0.00025 0.00012
Br21 0.00010 -0.00058 0.00114
Br22 -0.00031 -0.00004 -0.00006
Br23 0.00057 -0.00028 0.00005
Br24 -0.00006 -0.00009 0.00074
Br25 0.00049 -0.00179 -0.00128
Br26 -0.00140 -0.00255 0.00123
Br27 0.00073 -0.00112 -0.00073
Br28 0.00016 0.00079 0.00087
Br29 0.00591 -0.00566 -0.00293
Br30 -0.00054 0.00073 0.00048
Br31 0.00119 0.00216 -0.00124
Br32 0.00005 -0.00025 0.00021
Ag1 -0.00031 0.00110 -0.00038
Ag2 0.00761 -0.00423 0.00758
Ag3 0.00005 0.00044 -0.00049
Ag4 0.00012 0.00103 0.00038

Br9 moved by 0.00051 0.00502 0.01413
O1 -0.00010 -0.00217 -0.00164
O2 0.00250 0.00990 0.00397
O3 0.00009 -0.00001 0.00145
O4 -0.00024 0.00032 -0.00152
Al1 -0.00043 0.00150 0.00356
Al2 0.00043 -0.00214 -0.00266
Al3 0.00125 -0.00124 -0.00104
Al4 -0.00006 -0.00030 0.00072
Cr1 -0.00181 -0.00233 -0.00300
Cr2 -0.00019 0.00023 0.00142
Cr3 0.00027 0.00151 0.00124
Cr4 -0.00066 -0.00139 -0.00123
Ga1 0.00005 0.00070 0.00174
Ga2 -0.02676 0.07983 0.05757
Ga3 -0.00203 -0.00366 0.00280
Ga4 -0.00095 0.00293 -0.00054
Br1 -0.00050 0.00042 0.00145
Br2 -0.00064 0.00169 -0.00134
Br3 0.00250 0.00151 -0.00127
Br4 0.00027 -0.00065 -0.00032
Br5 0.00124 -0.00361 0.00310
Br6 -0.00073 -0.00082 -0.00044
Br7 0.00023 0.00080 0.00089
Br8 -0.00306 0.00464 0.00725
Br9 0.01750 -0.09191 -0.09077
Br10 -0.00131 0.00542 0.01134
Br11 0.00043 -0.00066 -0.00017
Br12 0.00105 -0.00045 0.00025
Br13 -0.00034 0.00189 -0.00031
Br14 0.00085 -0.00024 0.00178
Br15 0.00053 0.00045 -0.00068
Br16 -0.00045 0.00047 0.00003
Br17 -0.00036 -0.00088 0.00005
Br18 -0.00162 0.00062 -0.00097
Br19 0.00015 -0.00001 -0.00098
Br20 0.00007 0.00016 0.00051
Br21 -0.00017 -0.00050 0.00168
Br22 0.00134 0.00171 0.00004
Br23 0.00030 -0.00020 -0.00042
Br24 0.00028 -0.00029 0.00045
Br25 -0.00066 -0.00003 -0.00095
Br26 -0.00137 -0.00188 0.00073
Br27 0.00049 -0.00094 -0.00070
Br28 0.00022 0.00081 0.00125
Br29 -0.00137 0.00270 -0.00018
Br30 -0.00083 0.00133 0.00082
Br31 0.00145 0.00204 -0.00074
Br32 -0.00004 -0.00023 0.00019
Ag1 -0.00022 0.00114 -0.00116
Ag2 0.01298 -0.00761 0.00677
Ag3 0.00014 0.00046 -0.00071
Ag4 0.00031 -0.00107 0.00064

Br9 moved by -0.00051 -0.00502 -0.01413
O1 -0.00001 -0.00097 -0.00295
O2 -0.00240 -0.00689 0.00062
O3 -0.00004 0.00003 -0.00039
O4 0.00019 -0.00038 0.00046
Al1 0.00005 0.00305 -0.00029
Al2 -0.00009 -0.00238 -0.00059
Al3 0.00169 -0.00076 0.00082
Al4 -0.00290 0.00231 -0.00051
Cr1 0.00263 0.00206 -0.00013
Cr2 -0.00064 0.00005 0.00169
Cr3 0.00019 0.00146 -0.00033
Cr4 0.00021 -0.00154 0.00029
Ga1 -0.00030 0.00030 0.00218
Ga2 0.02889 -0.08547 -0.06358
Ga3 0.00142 -0.00085 -0.00270
Ga4 0.00156 0.00157 0.00042
Br1 -0.00037 0.00011 0.00015
Br2 -0.00043 0.00089 -0.00028
Br3 -0.00038 -0.00306 -0.00190
Br4 0.00040 -0.00069 -0.00019
Br5 -0.00016 0.00098 -0.00145
Br6 0.00162 0.00027 -0.00116
Br7 -0.00091 0.00051 -0.00038
Br8 0.00090 -0.00289 -0.00387
Br9 -0.02142 0.09744 0.09228
Br10 0.00003 -0.00650 -0.01009
Br11 0.00042 -0.00068 -0.00054
Br12 0.00108 -0.00044 0.00028
Br13 0.00119 -0.00280 0.00041
Br14 -0.00168 0.00158 -0.00110
Br15 0.00080 0.00048 -0.00095
Br16 -0.00039 0.00041 -0.00012
Br17 -0.00075 -0.00084 -0.00062
Br18 0.00193 0.00032 -0.00178
Br19 -0.00022 0.00029 -0.00010
Br20 -0.00065 0.00023 0.00006
Br21 -0.00010 -0.00046 0.00105
Br22 -0.00024 0.00002 0.00054
Br23 0.00030 -0.00016 -0.00014
Br24 -0.00021 0.00001 0.00063
Br25 0.00020 -0.00136 -0.00108
Br26 -0.00122 -0.00218 0.00132
Br27 0.00065 -0.00101 -0.00094
Br28 0.00024 0.00057 0.00078
Br29 0.00138 -0.00241 -0.00012
Br30 -0.00032 0.00060 0.00083
Br31 0.00113 0.00202 -0.00130
Br32 0.00003 -0.00007 0.00012
Ag1 -0.00026 0.00109 -0.00026
Ag2 -0.01261 0.00551 -0.00515
Ag3 -0.00042 0.00037 -0.00003
Ag4 -0.00003 0.00024 0.00008

Br10 moved by 0.01500 0.00001 0.00002
O1 0.00005 -0.00137 -0.00245
O2 -0.00031 0.00596 -0.00407
O3 -0.00009 -0.00023 0.00104
O4 0.00033 0.00054 -0.00045
Al1 -0.00015 0.00185 0.00112
Al2 0.00048 -0.00189 -0.00159
Al3 0.00147 -0.00114 -0.00065
Al4 -0.00190 0.00047 0.00018
Cr1 0.01977 0.01451 -0.00577
Cr2 -0.00067 -0.00037 0.00154
Cr3 -0.00011 0.00069 0.00104
Cr4 0.00003 -0.00026 -0.00214
Ga1 -0.00011 0.00061 0.00268
Ga2 0.00654 0.00075 -0.00160
Ga3 -0.00032 -0.00122 0.00267
Ga4 0.00038 0.00214 -0.00029
Br1 -0.00018 -0.00024 0.00117
Br2 -0.00089 0.00146 -0.00128
Br3 0.00097 -0.00070 -0.00148
Br4 0.00034 -0.00066 -0.00023
Br5 0.00049 -0.00129 0.00088
Br6 0.00204 0.00173 0.00000
Br7 0.00109 0.00193 0.00204
Br8 -0.00112 0.00081 0.00168
Br9 -0.00245 -0.00002 -0.00077
Br10 -0.04680 -0.02594 0.00700
Br11 0.00556 -0.00022 -0.00313
Br12 0.00114 -0.00056 0.00016
Br13 0.00052 -0.00007 -0.00003
Br14 -0.00039 0.00073 0.00031
Br15 0.00072 0.00062 -0.00117
Br16 -0.00043 0.00051 0.00010
Br17 -0.00041 -0.00070 -0.00024
Br18 0.00015 0.00055 -0.00129
Br19 0.00043 -0.00025 -0.00106
Br20 0.01016 0.00417 -0.00036
Br21 -0.00024 -0.00049 0.00139
Br22 0.00169 0.00380 -0.00195
Br23 0.00028 -0.00017 -0.00034
Br24 -0.00004 -0.00019 0.00073
Br25 -0.00005 -0.00064 -0.00114
Br26 -0.00107 -0.00167 0.00097
Br27 0.00043 -0.00086 -0.00080
Br28 0.00019 0.00080 0.00115
Br29 0.00329 -0.00325 0.00612
Br30 -0.00233 -0.00302 0.00098
Br31 0.00101 0.00191 -0.00066
Br32 -0.00007 -0.00011 0.00006
Ag1 -0.00021 0.00123 -0.00085
Ag2 0.00036 -0.00125 0.00074
Ag3 -0.00009 0.00034 -0.00046
Ag4 0.00052 0.00069 0.00052

Br10 moved by -0.01500 -0.00001 -0.00002
O1 -0.00015 -0.00175 -0.00216
O2 0.00054 -0.00274 0.00862
O3 0.00014 0.00027 0.00002
O4 -0.00038 -0.00058 -0.00060
Al1 -0.00019 0.00267 0.00211
Al2 -0.00014 -0.00263 -0.00166
Al3 0.00146 -0.00087 0.00043
Al4 -0.00105 0.00154 0.00003
Cr1 -0.01948 -0.01575 0.00276
Cr2 -0.00017 0.00064 0.00158
Cr3 0.00057 0.00226 -0.00011
Cr4 -0.00049 -0.00267 0.00120
Ga1 -0.00015 0.00039 0.00126
Ga2 -0.00637 -0.00167 -0.00275
Ga3 -0.00032 -0.00330 -0.00255
Ga4 0.00025 0.00235 0.00018
Br1 -0.00071 0.00077 0.00040
Br2 -0.00019 0.00113 -0.00034
Br3 0.00111 -0.00088 -0.00167
Br4 0.00033 -0.00067 -0.00028
Br5 0.00058 -0.00129 0.00073
Br6 -0.00112 -0.00221 -0.00156
Br7 -0.00177 -0.00064 -0.00154
Br8 -0.00096 0.00077 0.00148
Br9 0.00032 0.00090 0.00019
Br10 0.04616 0.02594 -0.00501
Br11 -0.00452 -0.00108 0.00230
Br12 0.00100 -0.00032 0.00037
Br13 0.00032 -0.00081 0.00012
Br14 -0.00046 0.00061 0.00039
Br15 0.00062 0.00029 -0.00047
Br16 -0.00041 0.00037 -0.00019
Br17 -0.00069 -0.00102 -0.00033
Br18 0.00012 0.00041 -0.00144
Br19 -0.00049 0.00053 -0.00003
Br20 -0.01115 -0.00394 0.00099
Br21 -0.00003 -0.00047 0.00135
Br22 -0.00059 -0.00210 0.00257
Br23 0.00032 -0.00019 -0.00023
Br24 0.00011 -0.00009 0.00035
Br25 -0.00041 -0.00075 -0.00089
Br26 -0.00152 -0.00239 0.00108
Br27 0.00071 -0.00109 -0.00083
Br28 0.00027 0.00058 0.00088
Br29 -0.00324 0.00351 -0.00636
Br30 0.00119 0.00499 0.00066
Br31 0.00156 0.00216 -0.00138
Br32 0.00005 -0.00019 0.00025
Ag1 -0.00027 0.00100 -0.00058
Ag2 0.00012 -0.00097 0.00069
Ag3 -0.00019 0.00048 -0.00026
Ag4 -0.00024 -0.00151 0.00021

Br10 moved by 0.00151 0.01492 -0.00001
O1 0.00021 -0.00117 -0.00268
O2 0.00620 0.00854 -0.00925
O3 0.00007 -0.00038 0.00089
O4 0.00069 0.00121 -0.00036
Al1 -0.00046 0.00152 0.00066
Al2 0.00060 -0.00209 -0.00164
Al3 0.00108 -0.00050 -0.00046
Al4 -0.00191 -0.00055 -0.00010
Cr1 0.01594 0.03402 -0.01105
Cr2 -0.00058 -0.00061 0.00138
Cr3 0.00010 -0.00026 0.00129
Cr4 -0.00100 0.00012 -0.00165
Ga1 0.00003 0.00040 0.00259
Ga2 -0.00086 0.01131 -0.02421
Ga3 -0.00029 -0.00192 0.00388
Ga4 -0.00007 0.00229 0.00014
Br1 -0.00058 0.00003 0.00069
Br2 -0.00100 0.00164 -0.00148
Br3 0.00098 -0.00055 -0.00142
Br4 0.00006 -0.00040 -0.00013
Br5 0.00063 -0.00133 0.00080
Br6 0.00248 0.00227 0.00008
Br7 0.00170 0.00181 0.00299
Br8 -0.00132 0.00093 0.00180
Br9 -0.00226 0.00149 0.00562
Br10 -0.03022 -0.07293 0.03955
Br11 0.00237 -0.00191 -0.00090
Br12 0.00101 -0.00034 0.00020
Br13 0.00043 0.00027 -0.00005
Br14 -0.00063 0.00083 0.00038
Br15 0.00083 0.00393 -0.00266
Br16 -0.00019 0.00030 -0.00004
Br17 -0.00031 -0.00066 -0.00038
Br18 0.00018 0.00052 -0.00118
Br19 0.00057 -0.00026 -0.00133
Br20 0.00239 -0.00063 0.00047
Br21 -0.00025 -0.00040 0.00124
Br22 0.00394 0.00472 -0.00278
Br23 0.00013 -0.00012 -0.00035
Br24 0.00011 -0.00022 0.00046
Br25 -0.00009 -0.00020 -0.00106
Br26 -0.00090 -0.00133 0.00098
Br27 0.00037 -0.00082 -0.00075
Br28 0.00032 0.00054 0.00105
Br29 -0.00086 -0.00118 -0.00140
Br30 -0.00185 0.01118 0.00035
Br31 0.00113 0.00170 -0.00085
Br32 -0.00014 -0.00001 0.00004
Ag1 -0.00021 0.00103 -0.00036
Ag2 0.00100 -0.00188 0.00059
Ag3 -0.00015 0.00039 -0.00045
Ag4 0.00054 -0.00033 0.00087

Br10 moved by -0.00151 -0.01492 0.00001
O1 -0.00031 -0.00194 -0.00193
O2 -0.00611 -0.00537 0.01395
O3 -0.00002 0.00040 0.00017
O4 -0.00074 -0.00124 -0.00068
Al1 0.00012 0.00301 0.00256
Al2 -0.00026 -0.00242 -0.00160
Al3 0.00186 -0.00151 0.00024
Al4 -0.00103 0.00255 0.00030
Cr1 -0.01699 -0.03702 0.00848
Cr2 -0.00025 0.00087 0.00174
Cr3 0.00037 0.00319 -0.00036
Cr4 0.00053 -0.00302 0.00072
Ga1 -0.00029 0.00061 0.00135
Ga2 0.00111 -0.01202 0.02017
Ga3 -0.00037 -0.00261 -0.00378
Ga4 0.00069 0.00220 -0.00024
Br1 -0.00030 0.00048 0.00090
Br2 -0.00006 0.00095 -0.00014
Br3 0.00110 -0.00103 -0.00173
Br4 0.00060 -0.00094 -0.00038
Br5 0.00044 -0.00125 0.00082
Br6 -0.00154 -0.00274 -0.00164
Br7 -0.00237 -0.00050 -0.00249
Br8 -0.00076 0.00065 0.00135
Br9 0.00013 -0.00063 -0.00615
Br10 0.03079 0.07457 -0.03843
Br11 -0.00153 0.00055 0.00021
Br12 0.00112 -0.00055 0.00033
Br13 0.00041 -0.00115 0.00014
Br14 -0.00023 0.00052 0.00033
Br15 0.00049 -0.00286 0.00094
Br16 -0.00065 0.00058 -0.00006
Br17 -0.00079 -0.00106 -0.00020
Br18 0.00009 0.00044 -0.00155
Br19 -0.00064 0.00054 0.00025
Br20 -0.00292 0.00107 0.00008
Br21 -0.00002 -0.00056 0.00149
Br22 -0.00290 -0.00305 0.00343
Br23 0.00046 -0.00024 -0.00022
Br24 -0.00005 -0.00006 0.00062
Br25 -0.00038 -0.00118 -0.00097
Br26 -0.00169 -0.00272 0.00107
Br27 0.00077 -0.00112 -0.00089
Br28 0.00014 0.00084 0.00098
Br29 0.00086 0.00150 0.00105
Br30 0.00074 -0.00959 0.00131
Br31 0.00145 0.00235 -0.00118
Br32 0.00012 -0.00028 0.00027
Ag1 -0.00028 0.00120 -0.00106
Ag2 -0.00052 -0.00034 0.00082
Ag3 -0.00014 0.00043 -0.00028
Ag4 -0.00026 -0.00051 -0.00014

Br10 moved by 0.00051 0.00502 0.01413
O1 -0.00027 -0.00192 -0.00146
O2 -0.01191 -0.01675 0.00979
O3 0.00019 0.00014 0.00173
O4 -0.00003 0.00020 -0.00111
Al1 -0.00021 0.00184 0.00258
Al2 0.00099 -0.00295 -0.00359
Al3 0.00112 -0.00141 -0.00122
Al4 -0.00133 0.00067 0.00072
Cr1 0.00046 0.00078 0.01315
Cr2 0.00013 0.00044 0.00127
Cr3 0.00019 0.00113 0.00088
Cr4 -0.00162 -0.00155 -0.00114
Ga1 -0.00011 0.00073 0.00115
Ga2 0.00928 -0.00805 0.06898
Ga3 0.00223 0.00148 0.00061
Ga4 0.00012 0.00249 -0.00140
Br1 0.00003 0.00066 0.00222
Br2 -0.00052 0.00063 -0.00080
Br3 0.00120 -0.00060 -0.00170
Br4 0.00021 -0.00055 -0.00027
Br5 0.00068 -0.00147 0.00121
Br6 0.00173 0.00105 -0.00059
Br7 0.00345 0.00450 0.00290
Br8 -0.00195 0.00140 0.00249
Br9 -0.00288 0.00444 0.01137
Br10 -0.00541 0.01177 -0.10901
Br11 -0.00172 -0.00106 0.00063
Br12 0.00105 -0.00042 0.00038
Br13 0.00028 0.00000 -0.00013
Br14 -0.00057 0.00078 0.00027
Br15 0.00039 -0.00007 -0.00055
Br16 -0.00024 0.00046 0.00003
Br17 -0.00052 -0.00096 0.00015
Br18 -0.00017 0.00074 -0.00152
Br19 -0.00001 -0.00040 -0.00074
Br20 0.00033 -0.00046 -0.00058
Br21 -0.00013 -0.00045 0.00180
Br22 0.00125 0.00170 -0.00359
Br23 0.00019 -0.00012 -0.00038
Br24 -0.00006 -0.00017 0.00095
Br25 -0.00007 -0.00075 -0.00127
Br26 -0.00124 -0.00188 0.00079
Br27 0.00053 -0.00098 -0.00076
Br28 0.00019 0.00091 0.00130
Br29 0.00301 -0.00338 0.00510
Br30 -0.00184 0.00532 -0.00104
Br31 0.00160 0.00209 -0.00069
Br32 0.00006 -0.00025 0.00029
Ag1 -0.00023 0.00115 -0.00124
Ag2 0.00164 -0.00221 0.00135
Ag3 0.00001 0.00040 -0.00081
Ag4 0.00051 0.00093 0.00150

Br10 moved by -0.00051 -0.00502 -0.01413
O1 0.00017 -0.00120 -0.00314
O2 0.01201 0.01979 -0.00512
O3 -0.00015 -0.00011 -0.00066
O4 -0.00003 -0.00025 0.00006
Al1 -0.00013 0.00268 0.00068
Al2 -0.00064 -0.00157 0.00035
Al3 0.00182 -0.00059 0.00101
Al4 -0.00162 0.00132 -0.00051
Cr1 0.00035 -0.00111 -0.01643
Cr2 -0.00096 -0.00018 0.00185
Cr3 0.00028 0.00182 0.00004
Cr4 0.00118 -0.00137 0.00019
Ga1 -0.00015 0.00027 0.00279
Ga2 -0.00848 0.00568 -0.06807
Ga3 -0.00286 -0.00598 -0.00047
Ga4 0.00050 0.00200 0.00129
Br1 -0.00093 -0.00014 -0.00067
Br2 -0.00056 0.00196 -0.00082
Br3 0.00088 -0.00098 -0.00146
Br4 0.00046 -0.00078 -0.00024
Br5 0.00039 -0.00111 0.00041
Br6 -0.00081 -0.00155 -0.00100
Br7 -0.00424 -0.00332 -0.00245
Br8 -0.00014 0.00018 0.00067
Br9 0.00069 -0.00342 -0.01159
Br10 0.00360 -0.01124 0.10553
Br11 0.00259 -0.00026 -0.00133
Br12 0.00108 -0.00047 0.00015
Br13 0.00056 -0.00087 0.00022
Br14 -0.00028 0.00056 0.00043
Br15 0.00094 0.00099 -0.00107
Br16 -0.00060 0.00042 -0.00012
Br17 -0.00059 -0.00075 -0.00073
Br18 0.00044 0.00022 -0.00121
Br19 -0.00005 0.00068 -0.00035
Br20 -0.00084 0.00087 0.00114
Br21 -0.00015 -0.00051 0.00093
Br22 -0.00013 0.00007 0.00416
Br23 0.00040 -0.00024 -0.00018
Br24 0.00013 -0.00011 0.00013
Br25 -0.00039 -0.00062 -0.00076
Br26 -0.00134 -0.00217 0.00126
Br27 0.00061 -0.00096 -0.00087
Br28 0.00027 0.00047 0.00073
Br29 -0.00295 0.00362 -0.00535
Br30 0.00069 -0.00337 0.00271
Br31 0.00097 0.00197 -0.00135
Br32 -0.00007 -0.00004 0.00002
Ag1 -0.00026 0.00107 -0.00018
Ag2 -0.00115 -0.00002 0.00008
Ag3 -0.00029 0.00042 0.00008
Ag4 -0.00023 -0.00175 -0.00076

Br11 moved by 0.01500 0.00001 0.00002
O1 -0.00013 -0.00218 -0.00229
O2 0.00074 0.00212 0.00342
O3 -0.00037 -0.00223 -0.00370
O4 -0.00046 -0.00043 -0.00072
Al1 0.00049 0.00249 0.00210
Al2 0.00129 -0.00284 0.00091
Al3 0.00515 -0.00151 0.00151
Al4 -0.00129 0.00141 0.00014
Cr1 -0.00112 -0.00118 -0.00382
Cr2 -0.00143 0.00108 0.00168
Cr3 0.00087 0.00209 0.00122
Cr4 0.05355 -0.03285 -0.00720
Ga1 -0.00108 0.00164 0.00240
Ga2 0.00003 -0.00138 -0.00164
Ga3 -0.00041 -0.00198 -0.00070
Ga4 0.00034 0.00263 -0.00016
Br1 0.00879 0.00058 -0.00363
Br2 -0.00044 0.00116 -0.00055
Br3 0.00105 -0.00094 -0.00175
Br4 0.00038 -0.00074 -0.00034
Br5 0.00062 -0.00134 0.00082
Br6 -0.00006 -0.00102 -0.00180
Br7 0.00294 -0.00209 0.00077
Br8 -0.00086 0.00071 0.00101
Br9 -0.00110 0.00056 -0.00030
Br10 0.00429 0.00097 -0.00211
Br11 -0.08388 0.04203 -0.00304
Br12 0.00299 -0.00183 0.00202
Br13 0.00039 -0.00050 0.00006
Br14 0.00000 0.00121 0.00070
Br15 0.00070 0.00026 -0.00090
Br16 -0.00057 0.00467 0.00208
Br17 -0.00059 -0.00114 -0.00028
Br18 -0.00011 0.00059 -0.00148
Br19 -0.00008 0.00015 -0.00037
Br20 0.00565 -0.00303 0.00433
Br21 0.00009 0.00007 0.00121
Br22 0.00063 0.00098 0.00056
Br23 0.00030 -0.00143 -0.00092
Br24 0.00005 -0.00023 0.00058
Br25 -0.00019 -0.00087 -0.00102
Br26 -0.00144 -0.00222 0.00102
Br27 0.00096 -0.00156 -0.00082
Br28 -0.00016 0.00071 0.00074
Br29 0.00009 0.00034 -0.00005
Br30 -0.00012 0.00059 0.00143
Br31 -0.00047 0.00118 -0.00186
Br32 0.00029 -0.00034 0.00012
Ag1 0.00339 -0.00346 0.01016
Ag2 0.00030 -0.00114 0.00069
Ag3 -0.00006 0.00065 -0.00021
Ag4 0.00007 -0.00040 -0.00001

Br11 moved by -0.01500 -0.00001 -0.00002
O1 0.00003 -0.00094 -0.00231
O2 -0.00061 0.00102 0.00120
O3 0.00035 0.00227 0.00469
O4 0.00040 0.00038 -0.00034
Al1 -0.00083 0.00203 0.00115
Al2 -0.00091 -0.00172 -0.00414
Al3 -0.00218 -0.00051 -0.00172
Al4 -0.00165 0.00061 0.00007
Cr1 0.00190 0.00090 0.00068
Cr2 0.00057 -0.00081 0.00144
Cr3 -0.00040 0.00087 -0.00030
Cr4 -0.05110 0.02760 0.00587
Ga1 0.00082 -0.00064 0.00152
Ga2 0.00021 0.00037 -0.00229
Ga3 -0.00021 -0.00251 0.00080
Ga4 0.00029 0.00186 0.00004
Br1 -0.00933 -0.00002 0.00506
Br2 -0.00063 0.00142 -0.00107
Br3 0.00103 -0.00064 -0.00141
Br4 0.00029 -0.00059 -0.00017
Br5 0.00045 -0.00124 0.00080
Br6 0.00094 0.00047 0.00019
Br7 -0.00346 0.00328 -0.00025
Br8 -0.00122 0.00087 0.00215
Br9 -0.00104 0.00034 -0.00023
Br10 -0.00579 -0.00192 0.00385
Br11 0.08146 -0.04090 0.00291
Br12 -0.00090 0.00098 -0.00152
Br13 0.00045 -0.00038 0.00003
Br14 -0.00083 0.00016 0.00002
Br15 0.00062 0.00068 -0.00073
Br16 -0.00026 -0.00378 -0.00217
Br17 -0.00052 -0.00058 -0.00029
Br18 0.00038 0.00037 -0.00125
Br19 0.00001 0.00013 -0.00071
Br20 -0.00609 0.00333 -0.00362
Br21 -0.00041 -0.00102 0.00157
Br22 0.00047 0.00075 0.00003
Br23 0.00031 0.00103 0.00035
Br24 0.00002 -0.00005 0.00051
Br25 -0.00027 -0.00052 -0.00101
Br26 -0.00115 -0.00184 0.00103
Br27 0.00019 -0.00039 -0.00082
Br28 0.00062 0.00067 0.00128
Br29 -0.00007 -0.00004 -0.00026
Br30 -0.00102 0.00134 0.00021
Br31 0.00296 0.00293 -0.00019
Br32 -0.00031 0.00004 0.00019
Ag1 -0.00374 0.00571 -0.01183
Ag2 0.00019 -0.00109 0.00074
Ag3 -0.00022 0.00017 -0.00052
Ag4 0.00020 -0.00042 0.00073

Br11 moved by 0.00151 0.01492 -0.00001
O1 0.00007 -0.00103 -0.00248
O2 -0.00037 0.00115 0.00178
O3 -0.00360 0.00113 0.00467
O4 0.00019 0.00020 -0.00043
Al1 -0.00059 0.00233 0.00130
Al2 0.00000 0.00003 -0.00294
Al3 0.00117 -0.00162 -0.00204
Al4 -0.00149 0.00067 0.00029
Cr1 0.00108 0.00075 0.00009
Cr2 0.00074 -0.00047 0.00158
Cr3 0.00006 0.00115 -0.00012
Cr4 -0.02398 0.02733 0.00451
Ga1 0.00043 -0.00045 0.00174
Ga2 0.00023 0.00002 -0.00246
Ga3 -0.00017 -0.00237 0.00044
Ga4 0.00030 0.00165 0.00011
Br1 0.00334 -0.00155 -0.00001
Br2 -0.00061 0.00138 -0.00097
Br3 0.00099 -0.00071 -0.00139
Br4 0.00028 -0.00063 -0.00016
Br5 0.00046 -0.00114 0.00076
Br6 0.00030 0.00117 0.00151
Br7 -0.00309 0.00070 -0.00022
Br8 -0.00108 0.00047 0.00176
Br9 -0.00106 0.00037 -0.00023
Br10 0.00029 -0.00159 0.00051
Br11 0.03271 -0.05015 -0.00645
Br12 -0.00025 0.00010 -0.00070
Br13 0.00044 -0.00034 0.00004
Br14 0.00015 0.00128 0.00094
Br15 0.00073 0.00059 -0.00076
Br16 0.00073 0.00243 0.00181
Br17 -0.00047 -0.00050 -0.00040
Br18 0.00024 0.00034 -0.00125
Br19 -0.00004 0.00016 -0.00062
Br20 -0.00229 0.00045 -0.00127
Br21 0.00106 -0.00119 0.00018
Br22 0.00049 0.00068 0.00017
Br23 -0.00063 0.00588 0.00013
Br24 0.00001 -0.00002 0.00054
Br25 -0.00029 -0.00055 -0.00105
Br26 -0.00118 -0.00190 0.00099
Br27 0.00005 -0.00053 -0.00082
Br28 0.00019 0.00100 0.00134
Br29 0.00000 0.00001 -0.00008
Br30 -0.00089 0.00091 0.00049
Br31 -0.00287 0.01260 -0.00032
Br32 -0.00022 0.00004 0.00018
Ag1 -0.00192 0.00113 -0.00149
Ag2 0.00023 -0.00101 0.00054
Ag3 -0.00004 0.00007 -0.00039
Ag4 0.00020 -0.00044 0.00064

Br11 moved by -0.00151 -0.01492 0.00001
O1 -0.00017 -0.00209 -0.00213
O2 0.00050 0.00199 0.00282
O3 0.00368 -0.00109 -0.00368
O4 -0.00025 -0.00026 -0.00062
Al1 0.00024 0.00219 0.00194
Al2 0.00035 -0.00457 -0.00031
Al3 0.00180 -0.00041 0.00181
Al4 -0.00146 0.00134 -0.00008
Cr1 -0.00028 -0.00105 -0.00320
Cr2 -0.00155 0.00075 0.00154
Cr3 0.00041 0.00182 0.00105
Cr4 0.02453 -0.03073 -0.00552
Ga1 -0.00069 0.00145 0.00219
Ga2 0.00003 -0.00103 -0.00146
Ga3 -0.00045 -0.00212 -0.00033
Ga4 0.00032 0.00284 -0.00021
Br1 -0.00423 0.00209 0.00159
Br2 -0.00046 0.00120 -0.00065
Br3 0.00109 -0.00086 -0.00177
Br4 0.00039 -0.00071 -0.00035
Br5 0.00061 -0.00144 0.00085
Br6 0.00057 -0.00170 -0.00306
Br7 0.00248 0.00059 0.00074
Br8 -0.00100 0.00111 0.00140
Br9 -0.00107 0.00052 -0.00031
Br10 -0.00158 0.00067 0.00108
Br11 -0.03317 0.04945 0.00564
Br12 0.00236 -0.00098 0.00123
Br13 0.00040 -0.00054 0.00006
Br14 -0.00098 0.00008 -0.00021
Br15 0.00060 0.00034 -0.00087
Br16 -0.00158 -0.00152 -0.00193
Br17 -0.00064 -0.00122 -0.00018
Br18 0.00003 0.00062 -0.00148
Br19 -0.00002 0.00012 -0.00047
Br20 0.00171 -0.00004 0.00184
Br21 -0.00133 0.00023 0.00258
Br22 0.00061 0.00106 0.00041
Br23 0.00120 -0.00601 -0.00072
Br24 0.00006 -0.00026 0.00054
Br25 -0.00018 -0.00083 -0.00098
Br26 -0.00141 -0.00216 0.00106
Br27 0.00108 -0.00141 -0.00081
Br28 0.00027 0.00038 0.00069
Br29 0.00002 0.00029 -0.00023
Br30 -0.00025 0.00103 0.00115
Br31 0.00560 -0.00898 -0.00172
Br32 0.00021 -0.00034 0.00013
Ag1 0.00152 0.00100 0.00029
Ag2 0.00026 -0.00122 0.00088
Ag3 -0.00024 0.00076 -0.00034
Ag4 0.00008 -0.00038 0.00009

Br11 moved by 0.00051 0.00502 0.01413
O1 -0.00005 -0.00146 -0.00257
O2 0.00022 0.00119 0.00280
O3 -0.00809 0.00609 0.00364
O4 0.00025 0.00027 -0.00021
Al1 -0.00099 0.00201 0.00044
Al2 0.00186 -0.00153 -0.00148
Al3 0.00241 -0.00311 0.00082
Al4 -0.00150 0.00085 -0.00033
Cr1 -0.00068 0.00183 -0.00003
Cr2 -0.00004 -0.00011 0.00178
Cr3 0.00031 0.00073 0.00049
Cr4 -0.01560 0.01440 0.01797
Ga1 -0.00016 0.00042 0.00199
Ga2 0.00012 -0.00064 -0.00283
Ga3 -0.00017 -0.00204 -0.00051
Ga4 0.00029 0.00194 0.00018
Br1 -0.00294 -0.00014 0.00042
Br2 -0.00052 0.00123 -0.00069
Br3 0.00097 -0.00055 -0.00110
Br4 0.00023 -0.00062 -0.00036
Br5 0.00051 -0.00116 0.00076
Br6 0.00017 0.00289 0.00361
Br7 -0.00124 0.00048 -0.00193
Br8 -0.00141 0.00078 0.00170
Br9 -0.00111 0.00058 -0.00012
Br10 -0.00291 -0.00112 0.00188
Br11 0.00910 -0.02311 -0.07582
Br12 -0.00003 0.00054 0.00110
Br13 0.00044 -0.00036 0.00022
Br14 0.00009 0.00140 0.00110
Br15 0.00065 0.00054 -0.00090
Br16 0.00130 0.00692 0.00351
Br17 -0.00048 -0.00068 -0.00041
Br18 0.00023 0.00044 -0.00106
Br19 -0.00012 0.00018 -0.00044
Br20 0.00625 -0.00398 0.00163
Br21 -0.00240 -0.00080 0.00542
Br22 0.00037 0.00059 0.00051
Br23 -0.00008 0.00126 -0.00072
Br24 0.00006 -0.00010 0.00052
Br25 -0.00018 -0.00076 -0.00086
Br26 -0.00125 -0.00192 0.00107
Br27 0.00039 -0.00083 -0.00087
Br28 -0.00004 0.00120 0.00099
Br29 0.00004 0.00016 -0.00016
Br30 -0.00008 0.00056 0.00057
Br31 -0.00007 0.00536 -0.00250
Br32 -0.00016 0.00001 0.00015
Ag1 0.01569 -0.00869 0.04028
Ag2 0.00028 -0.00115 0.00035
Ag3 0.00000 0.00023 -0.00025
Ag4 0.00008 -0.00025 0.00025

Br11 moved by -0.00051 -0.00502 -0.01413
O1 -0.00006 -0.00168 -0.00205
O2 -0.00010 0.00194 0.00182
O3 0.00832 -0.00621 -0.00278
O4 -0.00030 -0.00032 -0.00083
Al1 0.00063 0.00250 0.00278
Al2 -0.00149 -0.00304 -0.00177
Al3 0.00056 0.00106 -0.00104
Al4 -0.00145 0.00115 0.00054
Cr1 0.00146 -0.00209 -0.00307
Cr2 -0.00078 0.00039 0.00135
Cr3 0.00016 0.00221 0.00043
Cr4 0.01524 -0.01731 -0.01875
Ga1 -0.00011 0.00064 0.00200
Ga2 0.00014 -0.00037 -0.00112
Ga3 -0.00046 -0.00244 0.00060
Ga4 0.00033 0.00256 -0.00029
Br1 0.00205 0.00069 0.00118
Br2 -0.00055 0.00135 -0.00092
Br3 0.00110 -0.00102 -0.00205
Br4 0.00043 -0.00071 -0.00016
Br5 0.00056 -0.00142 0.00086
Br6 0.00067 -0.00329 -0.00503
Br7 0.00060 0.00081 0.00245
Br8 -0.00068 0.00081 0.00146
Br9 -0.00102 0.00031 -0.00040
Br10 0.00158 0.00017 -0.00026
Br11 -0.00753 0.02129 0.07761
Br12 0.00220 -0.00148 -0.00059
Br13 0.00040 -0.00052 -0.00013
Br14 -0.00092 -0.00003 -0.00038
Br15 0.00068 0.00039 -0.00075
Br16 -0.00222 -0.00617 -0.00369
Br17 -0.00063 -0.00104 -0.00017
Br18 0.00004 0.00052 -0.00167
Br19 0.00005 0.00010 -0.00064
Br20 -0.00673 0.00430 -0.00104
Br21 0.00218 -0.00013 -0.00277
Br22 0.00073 0.00114 0.00008
Br23 0.00067 -0.00163 0.00014
Br24 0.00001 -0.00018 0.00056
Br25 -0.00028 -0.00062 -0.00116
Br26 -0.00134 -0.00214 0.00098
Br27 0.00075 -0.00112 -0.00077
Br28 0.00050 0.00018 0.00104
Br29 -0.00003 0.00014 -0.00015
Br30 -0.00105 0.00135 0.00107
Br31 0.00263 -0.00129 0.00049
Br32 0.00016 -0.00032 0.00016
Ag1 -0.01725 0.01162 -0.04425
Ag2 0.00021 -0.00107 0.00107
Ag3 -0.00027 0.00060 -0.00048
Ag4 0.00021 -0.00057 0.00047

Br13 moved by 0.01500 0.00001 0.00002
O1 0.00029 -0.00135 -0.00222
O2 0.00007 0.00124 0.00213
O3 -0.00038 -0.00005 0.00089
O4 0.01524 0.00575 0.00474
Al1 -0.00297 -0.00133 0.00529
Al2 0.00170 -0.00301 -0.00251
Al3 0.00146 -0.00074 -0.00035
Al4 0.11921 -0.03464 0.03371
Cr1 -0.00025 -0.00011 -0.00127
Cr2 -0.00096 0.00005 0.00162
Cr3 -0.00111 -0.00040 -0.00372
Cr4 0.00006 -0.00132 -0.00056
Ga1 -0.00009 0.00001 0.00189
Ga2 -0.00081 0.00077 -0.00096
Ga3 -0.00005 -0.00278 -0.00032
Ga4 -0.00043 0.00244 -0.00019
Br1 -0.00053 0.00032 0.00102
Br2 0.00017 0.00157 -0.00095
Br3 0.00440 -0.00143 -0.00150
Br4 0.00110 -0.00099 -0.00014
Br5 0.00074 -0.00139 0.00095
Br6 0.00089 0.00063 -0.00071
Br7 -0.00037 0.00069 0.00026
Br8 -0.00167 0.00070 0.00268
Br9 0.00028 -0.00143 -0.00045
Br10 -0.00056 -0.00046 0.00065
Br11 0.00040 -0.00065 -0.00034
Br12 0.00099 -0.00037 0.00021
Br13 -0.15007 0.03400 -0.04550
Br14 -0.00056 0.00185 0.00183
Br15 0.00066 0.00070 -0.00071
Br16 -0.00037 0.00039 -0.00001
Br17 -0.00043 -0.00080 -0.00026
Br18 0.00076 0.00139 -0.00220
Br19 -0.00023 0.00011 -0.00045
Br20 -0.00024 0.00024 0.00022
Br21 -0.00027 -0.00029 0.00105
Br22 0.00104 0.00126 0.00018
Br23 0.00061 -0.00016 0.00030
Br24 0.00041 -0.00032 0.00044
Br25 0.00662 -0.00852 -0.00114
Br26 0.00181 -0.00314 0.00548
Br27 0.00064 -0.00098 -0.00078
Br28 0.00023 0.00063 0.00101
Br29 0.00067 -0.00063 -0.00018
Br30 -0.00024 0.00070 0.00073
Br31 0.00122 0.00192 -0.00092
Br32 -0.00005 -0.00007 0.00017
Ag1 -0.00041 0.00112 -0.00076
Ag2 0.00289 0.00798 0.00189
Ag3 -0.00007 0.00043 -0.00039
Ag4 -0.00144 0.00045 0.00019

Br13 moved by -0.01500 -0.00001 -0.00002
O1 -0.00039 -0.00177 -0.00238
O2 0.00005 0.00190 0.00246
O3 0.00042 0.00008 0.00017
O4 -0.01562 -0.00587 -0.00593
Al1 0.00259 0.00591 -0.00205
Al2 -0.00136 -0.00152 -0.00073
Al3 0.00147 -0.00127 0.00013
Al4 -0.12957 0.03962 -0.03636
Cr1 0.00106 -0.00019 -0.00183
Cr2 0.00014 0.00022 0.00152
Cr3 0.00154 0.00338 0.00467
Cr4 -0.00051 -0.00161 -0.00037
Ga1 -0.00016 0.00099 0.00204
Ga2 0.00107 -0.00179 -0.00297
Ga3 -0.00056 -0.00172 0.00043
Ga4 0.00105 0.00205 0.00008
Br1 -0.00034 0.00021 0.00057
Br2 -0.00124 0.00102 -0.00067
Br3 -0.00219 -0.00019 -0.00161
Br4 -0.00041 -0.00036 -0.00038
Br5 0.00033 -0.00118 0.00067
Br6 -0.00002 -0.00119 -0.00089
Br7 -0.00031 0.00062 0.00026
Br8 -0.00042 0.00089 0.00047
Br9 -0.00243 0.00234 -0.00008
Br10 -0.00075 -0.00047 0.00097
Br11 0.00046 -0.00069 -0.00037
Br12 0.00114 -0.00052 0.00032
Br13 0.15851 -0.03785 0.04857
Br14 -0.00025 -0.00051 -0.00109
Br15 0.00067 0.00023 -0.00092
Br16 -0.00046 0.00049 -0.00008
Br17 -0.00068 -0.00092 -0.00031
Br18 -0.00046 -0.00045 -0.00053
Br19 0.00017 0.00017 -0.00064
Br20 -0.00034 0.00014 0.00034
Br21 0.00001 -0.00066 0.00169
Br22 0.00006 0.00048 0.00040
Br23 -0.00002 -0.00021 -0.00087
Br24 -0.00035 0.00004 0.00064
Br25 -0.00716 0.00726 -0.00087
Br26 -0.00440 -0.00090 -0.00346
Br27 0.00050 -0.00097 -0.00086
Br28 0.00024 0.00075 0.00102
Br29 -0.00066 0.00093 -0.00014
Br30 -0.00091 0.00123 0.00091
Br31 0.00135 0.00214 -0.00112
Br32 0.00003 -0.00023 0.00014
Ag1 -0.00008 0.00111 -0.00066
Ag2 -0.00234 -0.01032 -0.00050
Ag3 -0.00021 0.00039 -0.00034
Ag4 0.00172 -0.00127 0.00055

Br13 moved by 0.00151 0.01492 -0.00001
O1 -0.00015 -0.00172 -0.00196
O2 0.00066 0.00287 0.00259
O3 0.00017 0.00009 0.00030
O4 0.00578 -0.00224 0.00139
Al1 -0.00204 0.00305 0.00140
Al2 -0.00053 -0.00179 -0.00139
Al3 0.00156 -0.00120 0.00040
Al4 -0.02096 0.01839 -0.00593
Cr1 -0.00039 -0.00177 -0.00103
Cr2 -0.00071 0.00066 0.00136
Cr3 -0.00076 0.00422 -0.00104
Cr4 -0.00013 -0.00192 -0.00028
Ga1 -0.00027 0.00074 0.00155
Ga2 0.00055 -0.00292 -0.00385
Ga3 -0.00070 -0.00392 -0.00020
Ga4 0.00102 0.00196 -0.00038
Br1 -0.00024 0.00036 0.00078
Br2 -0.00076 0.00187 -0.00057
Br3 0.00101 -0.00109 -0.00190
Br4 0.00073 -0.00098 -0.00019
Br5 0.00036 -0.00114 0.00075
Br6 0.00052 -0.00048 -0.00043
Br7 -0.00050 0.00074 0.00003
Br8 -0.00100 0.00111 0.00038
Br9 -0.00320 0.00535 0.00044
Br10 -0.00027 0.00021 0.00100
Br11 0.00037 -0.00056 -0.00031
Br12 0.00108 -0.00050 0.00031
Br13 0.02072 -0.04219 0.00394
Br14 0.00372 0.00233 0.00665
Br15 0.00074 0.00034 -0.00073
Br16 -0.00046 0.00047 -0.00015
Br17 -0.00067 -0.00093 -0.00015
Br18 0.00309 0.00170 -0.00227
Br19 -0.00014 0.00049 -0.00040
Br20 -0.00060 0.00040 0.00029
Br21 0.00002 -0.00066 0.00138
Br22 0.00182 0.00367 -0.00080
Br23 0.00052 -0.00044 -0.00010
Br24 -0.00032 0.00010 0.00081
Br25 -0.01025 0.00570 -0.00046
Br26 -0.00433 -0.00338 -0.00190
Br27 0.00077 -0.00113 -0.00076
Br28 0.00016 0.00081 0.00091
Br29 -0.00075 0.00140 -0.00005
Br30 -0.00074 0.00115 0.00092
Br31 0.00132 0.00214 -0.00114
Br32 0.00006 -0.00020 0.00021
Ag1 -0.00021 0.00120 -0.00078
Ag2 0.00296 0.00908 0.00081
Ag3 -0.00010 0.00032 -0.00031
Ag4 0.00149 -0.00174 0.00087

Br13 moved by -0.00151 -0.01492 0.00001
O1 0.00005 -0.00140 -0.00264
O2 -0.00054 0.00026 0.00201
O3 -0.00012 -0.00005 0.00077
O4 -0.00575 0.00225 -0.00243
Al1 0.00166 0.00145 0.00190
Al2 0.00089 -0.00274 -0.00186
Al3 0.00138 -0.00081 -0.00062
Al4 0.01821 -0.01676 0.00619
Cr1 0.00119 0.00147 -0.00208
Cr2 -0.00012 -0.00039 0.00176
Cr3 0.00122 -0.00129 0.00192
Cr4 -0.00031 -0.00101 -0.00065
Ga1 0.00001 0.00027 0.00238
Ga2 -0.00029 0.00193 -0.00005
Ga3 0.00007 -0.00056 0.00030
Ga4 -0.00040 0.00253 0.00027
Br1 -0.00063 0.00016 0.00081
Br2 -0.00031 0.00072 -0.00104
Br3 0.00110 -0.00050 -0.00128
Br4 -0.00007 -0.00036 -0.00031
Br5 0.00071 -0.00144 0.00087
Br6 0.00036 -0.00006 -0.00117
Br7 -0.00018 0.00058 0.00048
Br8 -0.00108 0.00047 0.00281
Br9 0.00112 -0.00458 -0.00097
Br10 -0.00103 -0.00113 0.00062
Br11 0.00049 -0.00078 -0.00041
Br12 0.00105 -0.00039 0.00022
Br13 -0.01966 0.04291 -0.00369
Br14 -0.00464 -0.00101 -0.00607
Br15 0.00059 0.00059 -0.00090
Br16 -0.00038 0.00041 0.00006
Br17 -0.00043 -0.00079 -0.00042
Br18 -0.00289 -0.00078 -0.00044
Br19 0.00007 -0.00021 -0.00069
Br20 0.00002 -0.00001 0.00027
Br21 -0.00029 -0.00030 0.00135
Br22 -0.00070 -0.00185 0.00133
Br23 0.00007 0.00008 -0.00046
Br24 0.00039 -0.00038 0.00028
Br25 0.00966 -0.00705 -0.00154
Br26 0.00177 -0.00070 0.00398
Br27 0.00037 -0.00081 -0.00088
Br28 0.00030 0.00058 0.00112
Br29 0.00077 -0.00111 -0.00027
Br30 -0.00040 0.00077 0.00072
Br31 0.00125 0.00192 -0.00090
Br32 -0.00008 -0.00009 0.00010
Ag1 -0.00027 0.00103 -0.00064
Ag2 -0.00283 -0.01245 0.00041
Ag3 -0.00018 0.00050 -0.00042
Ag4 -0.00121 0.00092 -0.00013

Br13 moved by 0.00051 0.00502 0.01413
O1 0.00002 -0.00151 -0.00179
O2 0.00010 0.00188 0.00207
O3 -0.00003 -0.00021 0.00098
O4 0.00463 0.00027 -0.00316
Al1 -0.00063 0.00184 0.00336
Al2 -0.00012 -0.00186 -0.00276
Al3 0.00148 -0.00079 -0.00037
Al4 0.02731 -0.00467 0.01781
Cr1 0.00036 -0.00056 -0.00142
Cr2 -0.00071 0.00026 0.00131
Cr3 -0.00241 0.00082 0.00026
Cr4 -0.00004 -0.00149 -0.00065
Ga1 -0.00027 0.00028 0.00131
Ga2 0.00035 -0.00109 -0.00207
Ga3 -0.00028 -0.00310 0.00058
Ga4 0.00054 0.00202 -0.00079
Br1 -0.00029 0.00030 0.00111
Br2 -0.00065 0.00176 -0.00078
Br3 0.00215 -0.00112 -0.00153
Br4 0.00067 -0.00090 -0.00017
Br5 0.00053 -0.00126 0.00097
Br6 0.00077 0.00009 -0.00111
Br7 -0.00039 0.00070 0.00021
Br8 -0.00085 0.00001 0.00290
Br9 -0.00146 0.00173 -0.00026
Br10 -0.00060 -0.00032 0.00073
Br11 0.00042 -0.00064 -0.00016
Br12 0.00092 -0.00034 0.00032
Br13 -0.03718 -0.00652 -0.02582
Br14 0.00295 0.00277 0.00541
Br15 0.00083 0.00042 -0.00071
Br16 -0.00040 0.00035 0.00001
Br17 -0.00056 -0.00077 0.00004
Br18 0.00033 0.00073 -0.00168
Br19 -0.00006 0.00028 -0.00055
Br20 -0.00041 0.00025 0.00032
Br21 -0.00039 -0.00070 0.00218
Br22 0.00072 0.00105 0.00018
Br23 0.00061 -0.00025 -0.00008
Br24 -0.00013 -0.00002 0.00076
Br25 -0.00606 0.00391 -0.00256
Br26 0.00384 -0.00422 0.00550
Br27 0.00074 -0.00096 -0.00083
Br28 0.00023 0.00066 0.00105
Br29 -0.00027 0.00068 -0.00021
Br30 -0.00068 0.00107 0.00083
Br31 0.00121 0.00198 -0.00090
Br32 0.00003 -0.00011 0.00023
Ag1 0.00006 0.00121 -0.00110
Ag2 0.00222 0.00681 0.00079
Ag3 -0.00016 0.00041 -0.00058
Ag4 0.00104 -0.00111 0.00085

Br13 moved by -0.00051 -0.00502 -0.01413
O1 -0.00013 -0.00161 -0.00281
O2 0.00001 0.00126 0.00253
O3 0.00008 0.00024 0.00009
O4 -0.00463 -0.00029 0.00215
Al1 0.00025 0.00269 -0.00007
Al2 0.00046 -0.00266 -0.00050
Al3 0.00146 -0.00121 0.00015
Al4 -0.02993 0.00671 -0.01711
Cr1 0.00045 0.00027 -0.00169
Cr2 -0.00011 0.00001 0.00181
Cr3 0.00288 0.00212 0.00064
Cr4 -0.00041 -0.00144 -0.00028
Ga1 0.00001 0.00072 0.00260
Ga2 -0.00009 0.00008 -0.00186
Ga3 -0.00033 -0.00140 -0.00047
Ga4 0.00008 0.00247 0.00068
Br1 -0.00058 0.00022 0.00048
Br2 -0.00041 0.00084 -0.00084
Br3 -0.00004 -0.00048 -0.00164
Br4 0.00000 -0.00043 -0.00034
Br5 0.00055 -0.00131 0.00065
Br6 0.00011 -0.00063 -0.00049
Br7 -0.00028 0.00061 0.00031
Br8 -0.00123 0.00155 0.00029
Br9 -0.00068 -0.00083 -0.00027
Br10 -0.00072 -0.00060 0.00089
Br11 0.00044 -0.00069 -0.00055
Br12 0.00121 -0.00054 0.00021
Br13 0.03781 0.00589 0.02540
Br14 -0.00386 -0.00148 -0.00480
Br15 0.00050 0.00051 -0.00091
Br16 -0.00044 0.00053 -0.00011
Br17 -0.00055 -0.00095 -0.00061
Br18 -0.00004 0.00023 -0.00106
Br19 0.00000 0.00000 -0.00053
Br20 -0.00017 0.00013 0.00024
Br21 0.00011 -0.00026 0.00058
Br22 0.00038 0.00068 0.00041
Br23 -0.00001 -0.00011 -0.00048
Br24 0.00020 -0.00026 0.00032
Br25 0.00560 -0.00530 0.00050
Br26 -0.00649 0.00021 -0.00349
Br27 0.00040 -0.00098 -0.00080
Br28 0.00023 0.00072 0.00098
Br29 0.00028 -0.00038 -0.00010
Br30 -0.00046 0.00086 0.00081
Br31 0.00137 0.00207 -0.00114
Br32 -0.00004 -0.00018 0.00008
Ag1 -0.00054 0.00102 -0.00032
Ag2 -0.00181 -0.00929 0.00073
Ag3 -0.00012 0.00042 -0.00015
Ag4 -0.00076 0.00029 -0.00012

Br17 moved by 0.01500 0.00001 0.00002
O1 0.00806 0.01254 0.00038
O2 -0.00003 0.00184 0.00275
O3 0.00038 0.00035 0.00057
O4 -0.00014 -0.00012 -0.00071
Al1 -0.00010 0.00224 0.00183
Al2 -0.00013 -0.00259 -0.00161
Al3 0.00032 -0.00125 -0.00036
Al4 -0.00143 0.00136 0.00013
Cr1 0.00103 -0.00069 -0.00168
Cr2 0.02065 0.01666 -0.00113
Cr3 0.00013 0.00155 0.00034
Cr4 -0.00036 -0.00223 -0.00017
Ga1 -0.00240 -0.00098 -0.00003
Ga2 0.00031 -0.00095 -0.00227
Ga3 -0.00029 -0.00238 -0.00041
Ga4 0.01392 0.01531 0.02074
Br1 -0.00023 0.00061 0.00071
Br2 -0.00061 0.00133 -0.00062
Br3 0.00099 -0.00076 -0.00163
Br4 -0.00008 -0.00106 -0.00100
Br5 0.00395 -0.00172 0.00703
Br6 0.00050 -0.00031 -0.00084
Br7 -0.00034 0.00070 0.00029
Br8 -0.00097 0.00086 0.00155
Br9 -0.00110 0.00044 -0.00005
Br10 -0.00051 -0.00024 0.00076
Br11 0.00039 -0.00057 -0.00031
Br12 0.00101 0.00043 0.00079
Br13 0.00055 -0.00057 0.00008
Br14 -0.00034 0.00060 0.00018
Br15 0.00180 0.00377 -0.00131
Br16 0.00007 0.00166 -0.00032
Br17 -0.05620 -0.04603 -0.01867
Br18 0.00013 0.00052 -0.00147
Br19 0.00009 0.00022 -0.00036
Br20 -0.00045 0.00034 0.00034
Br21 -0.00005 -0.00039 0.00136
Br22 0.00048 0.00087 0.00041
Br23 -0.00088 -0.00424 0.00124
Br24 0.00012 -0.00239 -0.00244
Br25 -0.00020 -0.00085 -0.00107
Br26 -0.00103 -0.00221 0.00152
Br27 0.00931 0.00190 -0.00454
Br28 0.00267 0.00141 -0.00058
Br29 -0.00008 0.00037 -0.00008
Br30 -0.00119 0.00098 0.00077
Br31 0.00300 0.00399 -0.00026
Br32 0.00044 -0.00011 0.00046
Ag1 -0.00015 0.00048 -0.00076
Ag2 0.00016 -0.00109 0.00085
Ag3 -0.00125 0.00078 -0.00036
Ag4 0.00010 -0.00036 -0.00007

Br17 moved by -0.01500 -0.00001 -0.00002
O1 -0.00816 -0.01581 -0.00506
O2 0.00015 0.00129 0.00186
O3 -0.00033 -0.00031 0.00049
O4 0.00008 0.00007 -0.00034
Al1 -0.00024 0.00229 0.00142
Al2 0.00047 -0.00194 -0.00164
Al3 0.00258 -0.00078 0.00016
Al4 -0.00150 0.00064 0.00006
Cr1 -0.00021 0.00039 -0.00143
Cr2 -0.02184 -0.01720 0.00468
Cr3 0.00034 0.00141 0.00057
Cr4 -0.00010 -0.00071 -0.00075
Ga1 0.00213 0.00195 0.00396
Ga2 -0.00006 -0.00006 -0.00166
Ga3 -0.00033 -0.00211 0.00051
Ga4 -0.01305 -0.01101 -0.02116
Br1 -0.00064 -0.00007 0.00087
Br2 -0.00046 0.00125 -0.00099
Br3 0.00108 -0.00082 -0.00153
Br4 0.00075 -0.00027 0.00047
Br5 -0.00288 -0.00084 -0.00547
Br6 0.00038 -0.00024 -0.00075
Br7 -0.00033 0.00061 0.00022
Br8 -0.00111 0.00072 0.00161
Br9 -0.00103 0.00045 -0.00048
Br10 -0.00080 -0.00069 0.00086
Br11 0.00047 -0.00076 -0.00040
Br12 0.00112 -0.00132 -0.00026
Br13 0.00029 -0.00030 0.00001
Br14 -0.00051 0.00074 0.00052
Br15 -0.00048 -0.00288 -0.00032
Br16 -0.00091 -0.00077 0.00022
Br17 0.05551 0.04547 0.01797
Br18 0.00014 0.00044 -0.00127
Br19 -0.00016 0.00006 -0.00072
Br20 -0.00013 0.00005 0.00022
Br21 -0.00022 -0.00057 0.00138
Br22 0.00062 0.00087 0.00017
Br23 0.00146 0.00391 -0.00182
Br24 -0.00008 0.00214 0.00356
Br25 -0.00026 -0.00052 -0.00095
Br26 -0.00155 -0.00185 0.00057
Br27 -0.00849 -0.00394 0.00306
Br28 -0.00212 0.00000 0.00254
Br29 0.00010 -0.00007 -0.00023
Br30 0.00003 0.00095 0.00085
Br31 -0.00037 0.00015 -0.00175
Br32 -0.00045 -0.00017 -0.00015
Ag1 -0.00034 0.00173 -0.00066
Ag2 0.00033 -0.00113 0.00057
Ag3 0.00093 0.00004 -0.00038
Ag4 0.00018 -0.00047 0.00080

Br17 moved by 0.00151 0.01492 -0.00001
O1 0.01446 0.01476 0.00147
O2 0.00003 0.00174 0.00252
O3 0.00052 0.00087 0.00060
O4 -0.00031 -0.00026 -0.00084
Al1 0.00002 0.00213 0.00208
Al2 0.00002 -0.00303 -0.00161
Al3 0.00058 -0.00319 -0.00039
Al4 -0.00123 0.00117 -0.00071
Cr1 0.00060 -0.00050 -0.00167
Cr2 0.01863 0.03739 -0.00395
Cr3 0.00074 0.00283 0.00142
Cr4 -0.00056 -0.00300 -0.00001
Ga1 -0.00284 -0.00142 -0.00092
Ga2 0.00005 -0.00078 -0.00168
Ga3 -0.00040 -0.00192 -0.00006
Ga4 0.01458 0.03038 0.03488
Br1 -0.00007 0.00085 0.00065
Br2 -0.00047 0.00111 -0.00069
Br3 0.00098 -0.00073 -0.00165
Br4 -0.00012 -0.00111 -0.00151
Br5 -0.00106 -0.00237 -0.00027
Br6 0.00041 -0.00044 -0.00095
Br7 -0.00033 0.00054 0.00026
Br8 -0.00103 0.00098 0.00162
Br9 -0.00107 0.00050 -0.00028
Br10 -0.00048 -0.00026 0.00063
Br11 0.00014 -0.00027 -0.00029
Br12 0.00101 0.00056 0.00089
Br13 0.00049 -0.00053 0.00017
Br14 -0.00031 0.00046 0.00012
Br15 0.00368 0.00435 -0.00138
Br16 0.00002 0.00335 -0.00088
Br17 -0.05050 -0.09920 -0.03118
Br18 0.00005 0.00060 -0.00156
Br19 -0.00006 0.00005 -0.00055
Br20 -0.00034 0.00034 0.00044
Br21 -0.00014 -0.00028 0.00131
Br22 0.00055 0.00084 0.00031
Br23 -0.00113 0.00924 -0.00399
Br24 -0.00059 0.00096 0.00480
Br25 -0.00030 -0.00052 -0.00079
Br26 -0.00176 -0.00226 0.00155
Br27 0.00193 -0.00248 -0.00103
Br28 0.00261 0.00142 -0.00014
Br29 0.00004 0.00025 -0.00015
Br30 -0.00129 0.00253 0.00379
Br31 0.00360 0.00464 -0.00033
Br32 0.00098 -0.00042 0.00063
Ag1 -0.00018 0.00016 -0.00085
Ag2 0.00023 -0.00117 0.00099
Ag3 -0.00044 0.00141 -0.00074
Ag4 0.00003 -0.00027 -0.00005

Br17 moved by -0.00151 -0.01492 0.00001
O1 -0.01487 -0.01817 -0.00620
O2 0.00009 0.00140 0.00210
O3 -0.00047 -0.00083 0.00045
O4 0.00025 0.00021 -0.00022
Al1 -0.00037 0.00238 0.00118
Al2 0.00032 -0.00150 -0.00162
Al3 0.00232 0.00115 0.00020
Al4 -0.00171 0.00083 0.00093
Cr1 0.00022 0.00020 -0.00145
Cr2 -0.02108 -0.03931 0.00814
Cr3 -0.00025 0.00010 -0.00048
Cr4 0.00010 0.00004 -0.00091
Ga1 0.00256 0.00238 0.00487
Ga2 0.00021 -0.00023 -0.00227
Ga3 -0.00023 -0.00257 0.00015
Ga4 -0.01449 -0.02613 -0.03643
Br1 -0.00080 -0.00031 0.00093
Br2 -0.00060 0.00146 -0.00092
Br3 0.00110 -0.00085 -0.00151
Br4 0.00081 -0.00019 0.00097
Br5 0.00220 -0.00023 0.00196
Br6 0.00046 -0.00011 -0.00065
Br7 -0.00035 0.00077 0.00025
Br8 -0.00105 0.00061 0.00154
Br9 -0.00106 0.00039 -0.00024
Br10 -0.00083 -0.00067 0.00100
Br11 0.00071 -0.00106 -0.00042
Br12 0.00112 -0.00144 -0.00036
Br13 0.00034 -0.00035 -0.00008
Br14 -0.00055 0.00089 0.00059
Br15 -0.00242 -0.00350 -0.00024
Br16 -0.00085 -0.00235 0.00074
Br17 0.05163 0.10039 0.03091
Br18 0.00022 0.00036 -0.00117
Br19 -0.00001 0.00023 -0.00053
Br20 -0.00024 0.00005 0.00013
Br21 -0.00013 -0.00067 0.00143
Br22 0.00056 0.00090 0.00028
Br23 0.00179 -0.00992 0.00353
Br24 0.00067 -0.00121 -0.00373
Br25 -0.00016 -0.00086 -0.00123
Br26 -0.00084 -0.00179 0.00049
Br27 -0.00072 0.00059 -0.00064
Br28 -0.00210 -0.00006 0.00214
Br29 -0.00003 0.00005 -0.00015
Br30 0.00012 -0.00057 -0.00208
Br31 -0.00095 -0.00049 -0.00169
Br32 -0.00100 0.00013 -0.00032
Ag1 -0.00030 0.00205 -0.00058
Ag2 0.00025 -0.00106 0.00044
Ag3 0.00015 -0.00058 0.00001
Ag4 0.00024 -0.00055 0.00077

Br17 moved by 0.00051 0.00502 0.01413
O1 0.01440 0.01649 -0.00647
O2 -0.00011 0.00171 0.00364
O3 0.00009 0.00008 -0.00003
O4 0.00009 0.00001 0.00043
Al1 -0.00023 0.00248 0.00081
Al2 0.00018 -0.00241 -0.00073
Al3 0.00083 -0.00150 0.00077
Al4 -0.00129 -0.00007 -0.00187
Cr1 0.00082 -0.00027 -0.00194
Cr2 0.00442 0.00914 0.01419
Cr3 -0.00048 0.00274 -0.00034
Cr4 -0.00049 -0.00211 -0.00009
Ga1 -0.00240 -0.00262 0.00413
Ga2 -0.00011 -0.00045 -0.00319
Ga3 -0.00029 -0.00265 -0.00197
Ga4 0.01671 0.03208 0.05952
Br1 -0.00035 0.00042 0.00042
Br2 -0.00050 0.00119 -0.00028
Br3 0.00095 -0.00077 -0.00134
Br4 -0.00044 -0.00326 0.00284
Br5 0.00818 -0.00157 0.00859
Br6 0.00036 -0.00052 -0.00053
Br7 -0.00028 0.00064 0.00030
Br8 -0.00093 0.00076 0.00142
Br9 -0.00101 0.00022 0.00014
Br10 -0.00055 -0.00048 0.00122
Br11 0.00034 -0.00064 -0.00042
Br12 0.00115 0.00021 0.00011
Br13 0.00047 -0.00034 0.00037
Br14 -0.00014 0.00046 0.00053
Br15 -0.00042 -0.00093 -0.00383
Br16 -0.00037 0.00040 -0.00008
Br17 -0.03382 -0.06073 -0.09401
Br18 0.00020 0.00039 -0.00118
Br19 0.00012 0.00055 0.00004
Br20 -0.00040 0.00032 0.00040
Br21 -0.00021 -0.00037 0.00111
Br22 0.00066 0.00086 0.00088
Br23 0.00068 0.00001 -0.00136
Br24 -0.00148 0.00622 0.00911
Br25 -0.00051 0.00025 -0.00027
Br26 -0.00113 -0.00230 0.00264
Br27 -0.00311 -0.00179 -0.00101
Br28 -0.00009 0.00010 0.00127
Br29 0.00025 0.00015 0.00014
Br30 -0.00177 0.00409 0.00598
Br31 0.00289 0.00375 -0.00091
Br32 0.00052 0.00009 -0.00005
Ag1 -0.00017 0.00085 -0.00043
Ag2 0.00002 -0.00094 0.00041
Ag3 -0.00123 0.00047 0.00147
Ag4 -0.00003 -0.00041 -0.00058

Br17 moved by -0.00051 -0.00502 -0.01413
O1 -0.01467 -0.01981 0.00184
O2 0.00023 0.00143 0.00096
O3 -0.00004 -0.00004 0.00109
O4 -0.00015 -0.00007 -0.00149
Al1 -0.00011 0.00204 0.00245
Al2 0.00016 -0.00212 -0.00252
Al3 0.00210 -0.00051 -0.00098
Al4 -0.00165 0.00208 0.00207
Cr1 0.00000 -0.00002 -0.00115
Cr2 -0.00517 -0.00873 -0.01099
Cr3 0.00095 0.00023 0.00127
Cr4 0.00004 -0.00082 -0.00083
Ga1 0.00212 0.00361 -0.00023
Ga2 0.00036 -0.00056 -0.00074
Ga3 -0.00033 -0.00183 0.00208
Ga4 -0.01807 -0.03041 -0.06416
Br1 -0.00052 0.00012 0.00117
Br2 -0.00057 0.00139 -0.00133
Br3 0.00113 -0.00081 -0.00183
Br4 0.00107 0.00186 -0.00328
Br5 -0.00725 -0.00098 -0.00712
Br6 0.00052 -0.00003 -0.00107
Br7 -0.00040 0.00067 0.00020
Br8 -0.00116 0.00082 0.00174
Br9 -0.00112 0.00067 -0.00067
Br10 -0.00076 -0.00044 0.00040
Br11 0.00052 -0.00069 -0.00030
Br12 0.00098 -0.00110 0.00043
Br13 0.00037 -0.00054 -0.00027
Br14 -0.00071 0.00088 0.00018
Br15 0.00178 0.00189 0.00221
Br16 -0.00046 0.00048 -0.00002
Br17 0.03488 0.06183 0.09801
Br18 0.00007 0.00057 -0.00156
Br19 -0.00019 -0.00027 -0.00112
Br20 -0.00019 0.00006 0.00016
Br21 -0.00005 -0.00059 0.00162
Br22 0.00044 0.00087 -0.00030
Br23 -0.00010 -0.00032 0.00078
Br24 0.00160 -0.00666 -0.00824
Br25 0.00005 -0.00163 -0.00176
Br26 -0.00145 -0.00178 -0.00056
Br27 0.00428 -0.00016 -0.00065
Br28 0.00059 0.00129 0.00075
Br29 -0.00024 0.00015 -0.00045
Br30 0.00056 -0.00201 -0.00412
Br31 -0.00028 0.00033 -0.00113
Br32 -0.00054 -0.00039 0.00036
Ag1 -0.00031 0.00137 -0.00100
Ag2 0.00046 -0.00129 0.00101
Ag3 0.00094 0.00035 -0.00221
Ag4 0.00031 -0.00040 0.00130

Br18 moved by 0.01500 0.00001 0.00002
O1 -0.00011 -0.00184 -0.00209
O2 0.00005 0.00113 0.00209
O3 -0.00018 0.00021 0.00073
O4 -0.00388 -0.00152 0.00126
Al1 0.05123 -0.04207 0.03321
Al2 0.00078 -0.00320 -0.00230
Al3 0.00235 -0.00164 -0.00056
Al4 0.00098 0.00103 0.00075
Cr1 0.00013 -0.00011 -0.00131
Cr2 -0.00063 0.00031 0.00113
Cr3 0.00275 0.00248 -0.00079
Cr4 0.00014 -0.00162 -0.00026
Ga1 -0.00040 0.00110 0.00200
Ga2 -0.00030 0.00097 -0.00042
Ga3 -0.00095 -0.00170 0.00004
Ga4 0.00028 0.00250 -0.00034
Br1 -0.00054 0.00034 0.00081
Br2 -0.00023 0.00112 -0.00064
Br3 0.00893 -0.00869 -0.00111
Br4 0.00014 -0.00055 -0.00003
Br5 0.00059 -0.00137 0.00087
Br6 0.00365 -0.00235 0.00813
Br7 -0.00041 0.00069 0.00022
Br8 0.00154 0.00177 0.00377
Br9 0.00433 -0.00266 -0.00125
Br10 -0.00064 -0.00042 0.00046
Br11 0.00018 -0.00053 -0.00030
Br12 0.00112 -0.00068 0.00031
Br13 0.00104 0.00253 -0.00083
Br14 -0.00016 0.00184 -0.00250
Br15 0.00056 0.00036 -0.00076
Br16 -0.00056 0.00061 -0.00036
Br17 -0.00056 -0.00094 -0.00019
Br18 -0.07856 0.05115 -0.03262
Br19 0.00037 -0.00025 -0.00067
Br20 -0.00021 0.00019 0.00007
Br21 -0.00063 -0.00004 0.00142
Br22 0.00064 0.00086 0.00021
Br23 0.00030 -0.00026 -0.00001
Br24 0.00002 -0.00020 0.00059
Br25 -0.00047 -0.00078 -0.00104
Br26 -0.00167 -0.00244 0.00109
Br27 0.00065 -0.00105 -0.00079
Br28 -0.00014 0.00052 0.00165
Br29 0.00083 -0.00008 -0.00013
Br30 -0.00048 0.00088 0.00083
Br31 0.00123 0.00211 -0.00096
Br32 0.00019 -0.00034 0.00020
Ag1 -0.00009 0.00115 -0.00054
Ag2 0.00692 0.00112 -0.00889
Ag3 -0.00029 0.00060 -0.00047
Ag4 0.00019 -0.00024 0.00032

Br18 moved by -0.01500 -0.00001 -0.00002
O1 0.00000 -0.00128 -0.00251
O2 0.00006 0.00200 0.00250
O3 0.00023 -0.00018 0.00033
O4 0.00384 0.00136 -0.00221
Al1 -0.05282 0.04883 -0.03170
Al2 -0.00042 -0.00134 -0.00095
Al3 0.00060 -0.00038 0.00036
Al4 -0.00388 0.00100 -0.00053
Cr1 0.00068 -0.00018 -0.00180
Cr2 -0.00020 -0.00004 0.00199
Cr3 -0.00230 0.00046 0.00168
Cr4 -0.00059 -0.00131 -0.00067
Ga1 0.00014 -0.00010 0.00192
Ga2 0.00055 -0.00195 -0.00348
Ga3 0.00032 -0.00279 0.00007
Ga4 0.00034 0.00199 0.00022
Br1 -0.00034 0.00019 0.00078
Br2 -0.00084 0.00146 -0.00098
Br3 -0.00696 0.00727 -0.00205
Br4 0.00052 -0.00078 -0.00048
Br5 0.00048 -0.00120 0.00075
Br6 -0.00278 0.00183 -0.00982
Br7 -0.00026 0.00062 0.00029
Br8 -0.00353 -0.00015 -0.00054
Br9 -0.00631 0.00348 0.00072
Br10 -0.00067 -0.00051 0.00115
Br11 0.00067 -0.00080 -0.00042
Br12 0.00102 -0.00020 0.00022
Br13 -0.00018 -0.00335 0.00091
Br14 -0.00067 -0.00050 0.00321
Br15 0.00077 0.00057 -0.00087
Br16 -0.00028 0.00027 0.00028
Br17 -0.00055 -0.00078 -0.00039
Br18 0.07931 -0.05273 0.03241
Br19 -0.00043 0.00052 -0.00042
Br20 -0.00037 0.00019 0.00049
Br21 0.00035 -0.00093 0.00130
Br22 0.00047 0.00088 0.00037
Br23 0.00030 -0.00010 -0.00055
Br24 0.00004 -0.00008 0.00049
Br25 0.00000 -0.00061 -0.00099
Br26 -0.00092 -0.00162 0.00096
Br27 0.00049 -0.00090 -0.00084
Br28 0.00059 0.00088 0.00036
Br29 -0.00080 0.00036 -0.00019
Br30 -0.00067 0.00105 0.00081
Br31 0.00135 0.00195 -0.00108
Br32 -0.00020 0.00005 0.00011
Ag1 -0.00040 0.00108 -0.00088
Ag2 -0.00585 -0.00314 0.00949
Ag3 0.00001 0.00022 -0.00026
Ag4 0.00009 -0.00058 0.00041

Br18 moved by 0.00151 0.01492 -0.00001
O1 -0.00007 -0.00134 -0.00262
O2 0.00034 0.00200 0.00246
O3 -0.00005 -0.00051 0.00008
O4 -0.00172 0.00856 -0.01276
Al1 -0.04332 0.05811 -0.03445
Al2 -0.00045 -0.00023 -0.00112
Al3 0.00116 -0.00078 0.00119
Al4 -0.00391 -0.00221 0.00043
Cr1 0.00047 -0.00048 -0.00162
Cr2 -0.00016 -0.00004 0.00207
Cr3 0.00099 0.00349 0.00405
Cr4 -0.00031 -0.00121 -0.00054
Ga1 0.00006 0.00021 0.00194
Ga2 -0.00035 -0.00085 -0.00274
Ga3 0.00005 -0.00294 -0.00007
Ga4 0.00042 0.00183 0.00032
Br1 -0.00038 0.00008 0.00085
Br2 -0.00072 0.00152 -0.00092
Br3 -0.00475 0.00125 -0.00184
Br4 0.00024 -0.00083 -0.00059
Br5 0.00044 -0.00116 0.00069
Br6 0.00037 -0.00204 -0.00013
Br7 -0.00031 0.00064 0.00027
Br8 -0.00062 0.00030 0.00171
Br9 -0.00206 0.00093 -0.00043
Br10 -0.00059 -0.00042 0.00103
Br11 0.00051 -0.00081 -0.00034
Br12 0.00101 -0.00036 0.00021
Br13 0.00140 0.00101 -0.00022
Br14 0.00014 0.00002 -0.00003
Br15 0.00064 0.00053 -0.00081
Br16 -0.00025 0.00026 -0.00025
Br17 -0.00051 -0.00075 -0.00041
Br18 0.04487 -0.07201 0.05073
Br19 -0.00030 0.00077 -0.00043
Br20 -0.00031 0.00018 0.00030
Br21 0.00025 0.00098 0.00355
Br22 0.00065 0.00105 0.00033
Br23 0.00006 -0.00028 -0.00080
Br24 -0.00002 -0.00004 0.00051
Br25 -0.00032 0.00003 -0.00083
Br26 -0.00118 -0.00176 0.00032
Br27 0.00044 -0.00087 -0.00091
Br28 -0.00007 0.00288 -0.00195
Br29 0.00043 0.00071 0.00015
Br30 -0.00061 0.00111 0.00091
Br31 0.00128 0.00196 -0.00119
Br32 -0.00010 0.00001 0.00014
Ag1 -0.00003 0.00144 -0.00101
Ag2 0.00686 0.00099 -0.00544
Ag3 0.00018 0.00010 -0.00018
Ag4 0.00020 -0.00103 0.00038

Br18 moved by -0.00151 -0.01492 0.00001
O1 -0.00004 -0.00179 -0.00198
O2 -0.00022 0.00114 0.00213
O3 0.00010 0.00056 0.00098
O4 0.00160 -0.00851 0.01151
Al1 0.04104 -0.05262 0.03616
Al2 0.00081 -0.00429 -0.00209
Al3 0.00179 -0.00125 -0.00143
Al4 0.00095 0.00423 -0.00022
Cr1 0.00034 0.00019 -0.00149
Cr2 -0.00067 0.00032 0.00105
Cr3 -0.00052 -0.00050 -0.00313
Cr4 -0.00014 -0.00173 -0.00039
Ga1 -0.00032 0.00081 0.00198
Ga2 0.00062 -0.00017 -0.00119
Ga3 -0.00068 -0.00154 0.00019
Ga4 0.00020 0.00267 -0.00044
Br1 -0.00049 0.00045 0.00074
Br2 -0.00035 0.00106 -0.00070
Br3 0.00679 -0.00284 -0.00131
Br4 0.00043 -0.00051 0.00008
Br5 0.00063 -0.00142 0.00093
Br6 0.00055 0.00148 -0.00140
Br7 -0.00036 0.00068 0.00024
Br8 -0.00148 0.00128 0.00144
Br9 -0.00010 -0.00003 -0.00010
Br10 -0.00072 -0.00050 0.00058
Br11 0.00035 -0.00053 -0.00037
Br12 0.00112 -0.00053 0.00032
Br13 -0.00055 -0.00188 0.00031
Br14 -0.00100 0.00131 0.00076
Br15 0.00069 0.00039 -0.00082
Br16 -0.00059 0.00062 0.00016
Br17 -0.00060 -0.00097 -0.00016
Br18 -0.04258 0.07202 -0.05194
Br19 0.00025 -0.00053 -0.00065
Br20 -0.00027 0.00020 0.00026
Br21 -0.00052 -0.00189 -0.00076
Br22 0.00045 0.00068 0.00025
Br23 0.00053 -0.00008 0.00024
Br24 0.00009 -0.00024 0.00058
Br25 -0.00014 -0.00141 -0.00120
Br26 -0.00141 -0.00230 0.00173
Br27 0.00070 -0.00108 -0.00072
Br28 0.00054 -0.00154 0.00407
Br29 -0.00044 -0.00043 -0.00047
Br30 -0.00054 0.00082 0.00073
Br31 0.00129 0.00211 -0.00085
Br32 0.00009 -0.00031 0.00018
Ag1 -0.00046 0.00078 -0.00041
Ag2 -0.00636 -0.00333 0.00685
Ag3 -0.00047 0.00073 -0.00055
Ag4 0.00008 0.00021 0.00035

Br18 moved by 0.00051 0.00502 0.01413
O1 0.00003 -0.00161 -0.00165
O2 0.00027 0.00176 0.00203
O3 0.00028 -0.00002 0.00190
O4 0.00019 -0.00585 -0.00044
Al1 0.02136 -0.01862 0.02945
Al2 -0.00112 -0.00249 -0.00404
Al3 0.00113 -0.00045 -0.00168
Al4 -0.00021 0.00216 0.00151
Cr1 0.00030 -0.00043 -0.00158
Cr2 -0.00074 0.00068 0.00090
Cr3 0.00039 0.00382 -0.00111
Cr4 -0.00021 -0.00163 -0.00128
Ga1 -0.00023 0.00015 0.00091
Ga2 -0.00014 -0.00125 -0.00185
Ga3 -0.00072 -0.00212 0.00077
Ga4 0.00039 0.00244 -0.00060
Br1 -0.00025 0.00031 0.00129
Br2 -0.00044 0.00126 -0.00093
Br3 -0.00238 0.00116 -0.00340
Br4 0.00066 -0.00098 -0.00002
Br5 0.00058 -0.00136 0.00093
Br6 0.00655 -0.00277 0.00768
Br7 -0.00032 0.00071 0.00040
Br8 0.00132 0.00136 0.00308
Br9 -0.00249 0.00099 -0.00001
Br10 -0.00056 -0.00029 0.00067
Br11 0.00035 -0.00059 -0.00008
Br12 0.00093 -0.00018 0.00049
Br13 -0.00004 -0.00075 -0.00005
Br14 -0.00041 -0.00065 0.00469
Br15 0.00068 0.00037 -0.00034
Br16 -0.00067 0.00042 0.00069
Br17 -0.00064 -0.00100 -0.00007
Br18 -0.01594 0.02770 -0.05302
Br19 0.00020 0.00009 -0.00077
Br20 -0.00023 0.00014 0.00048
Br21 0.00005 0.00208 0.00365
Br22 0.00057 0.00087 0.00007
Br23 0.00057 -0.00039 0.00014
Br24 -0.00004 -0.00013 0.00066
Br25 -0.00026 -0.00096 -0.00132
Br26 -0.00168 -0.00254 0.00096
Br27 0.00079 -0.00113 -0.00068
Br28 0.00067 -0.00161 0.00335
Br29 0.00002 0.00061 -0.00009
Br30 -0.00058 0.00097 0.00083
Br31 0.00135 0.00202 -0.00068
Br32 0.00009 -0.00016 0.00033
Ag1 0.00011 0.00088 -0.00147
Ag2 -0.00913 -0.00313 0.00942
Ag3 -0.00048 0.00061 -0.00059
Ag4 0.00008 -0.00047 0.00046

Br18 moved by -0.00051 -0.00502 -0.01413
O1 -0.00013 -0.00152 -0.00295
O2 -0.00015 0.00139 0.00256
O3 -0.00023 0.00006 -0.00080
O4 -0.00025 0.00577 -0.00054
Al1 -0.02177 0.02343 -0.02579
Al2 0.00145 -0.00206 0.00076
Al3 0.00181 -0.00156 0.00142
Al4 -0.00273 -0.00012 -0.00130
Cr1 0.00051 0.00013 -0.00154
Cr2 -0.00009 -0.00041 0.00222
Cr3 0.00008 -0.00087 0.00199
Cr4 -0.00024 -0.00130 0.00033
Ga1 -0.00004 0.00085 0.00301
Ga2 0.00040 0.00023 -0.00209
Ga3 0.00009 -0.00237 -0.00065
Ga4 0.00024 0.00205 0.00048
Br1 -0.00062 0.00022 0.00031
Br2 -0.00063 0.00132 -0.00069
Br3 0.00449 -0.00277 0.00023
Br4 0.00001 -0.00035 -0.00049
Br5 0.00050 -0.00122 0.00069
Br6 -0.00581 0.00226 -0.00941
Br7 -0.00035 0.00060 0.00012
Br8 -0.00333 0.00024 0.00012
Br9 0.00035 -0.00009 -0.00052
Br10 -0.00075 -0.00064 0.00095
Br11 0.00051 -0.00074 -0.00063
Br12 0.00120 -0.00071 0.00005
Br13 0.00088 -0.00015 0.00014
Br14 -0.00045 0.00202 -0.00405
Br15 0.00066 0.00056 -0.00129
Br16 -0.00019 0.00046 -0.00076
Br17 -0.00047 -0.00072 -0.00050
Br18 0.01587 -0.02724 0.05013
Br19 -0.00026 0.00019 -0.00032
Br20 -0.00035 0.00024 0.00008
Br21 -0.00032 -0.00295 -0.00086
Br22 0.00053 0.00086 0.00051
Br23 0.00002 0.00003 -0.00070
Br24 0.00010 -0.00015 0.00042
Br25 -0.00020 -0.00043 -0.00072
Br26 -0.00091 -0.00153 0.00109
Br27 0.00035 -0.00082 -0.00096
Br28 -0.00020 0.00294 -0.00127
Br29 -0.00001 -0.00031 -0.00022
Br30 -0.00057 0.00097 0.00082
Br31 0.00123 0.00205 -0.00135
Br32 -0.00010 -0.00014 -0.00002
Ag1 -0.00059 0.00134 0.00004
Ag2 0.01010 0.00108 -0.00819
Ag3 0.00019 0.00022 -0.00014
Ag4 0.00019 -0.00035 0.00027

Br19 moved by 0.01500 0.00001 0.00002
O1 0.00020 -0.00152 -0.00260
O2 0.00956 0.00447 -0.00956
O3 -0.00025 -0.00054 0.00016
O4 0.00008 0.00014 -0.00008
Al1 -0.00114 0.00275 0.00126
Al2 0.00038 -0.00207 -0.00151
Al3 0.00107 0.00061 0.00078
Al4 -0.00055 0.00072 -0.00043
Cr1 0.00231 -0.00011 0.00174
Cr2 -0.00043 0.00019 0.00173
Cr3 0.00011 0.00162 0.00027
Cr4 0.00001 -0.00153 -0.00028
Ga1 0.00068 0.00007 0.00166
Ga2 -0.00363 -0.00376 -0.00291
Ga3 0.09686 -0.05778 -0.06130
Ga4 -0.00059 0.00342 -0.00025
Br1 -0.00046 0.00023 0.00074
Br2 0.00708 -0.00479 -0.00290
Br3 0.00143 -0.00105 -0.00168
Br4 0.00037 -0.00072 -0.00033
Br5 0.00325 -0.00111 0.00304
Br6 0.00050 -0.00029 -0.00069
Br7 -0.00071 0.00070 -0.00035
Br8 -0.00110 0.00072 0.00153
Br9 -0.00067 0.00063 -0.00015
Br10 -0.00021 0.00009 0.00060
Br11 0.00038 -0.00067 -0.00044
Br12 0.00098 -0.00035 0.00049
Br13 0.00022 -0.00053 0.00005
Br14 -0.00041 0.00064 0.00039
Br15 0.00059 0.00055 -0.00094
Br16 -0.00004 0.00004 -0.00009
Br17 -0.00043 -0.00090 -0.00011
Br18 0.00054 0.00017 -0.00103
Br19 -0.12151 0.06182 0.07315
Br20 -0.00054 0.00053 0.00031
Br21 -0.00014 -0.00053 0.00131
Br22 0.00064 0.00024 -0.00109
Br23 0.00032 -0.00021 -0.00027
Br24 0.00233 -0.00022 -0.00071
Br25 0.00052 0.00076 -0.00015
Br26 -0.00136 -0.00207 0.00119
Br27 0.00060 -0.00105 -0.00093
Br28 0.00057 -0.00135 -0.00094
Br29 0.00327 -0.00040 0.00117
Br30 -0.00042 0.00093 0.00050
Br31 0.00122 0.00179 -0.00168
Br32 -0.00063 -0.00009 0.00045
Ag1 -0.00035 0.00126 -0.00065
Ag2 0.00055 -0.00097 0.00052
Ag3 0.00071 0.00034 0.00007
Ag4 -0.00176 -0.00082 0.00094

Br19 moved by -0.01500 -0.00001 -0.00002
O1 -0.00032 -0.00160 -0.00200
O2 -0.00935 -0.00133 0.01394
O3 0.00030 0.00058 0.00091
O4 -0.00014 -0.00020 -0.00098
Al1 0.00079 0.00178 0.00199
Al2 -0.00004 -0.00246 -0.00174
Al3 0.00188 -0.00263 -0.00099
Al4 -0.00240 0.00129 0.00066
Cr1 -0.00147 -0.00015 -0.00486
Cr2 -0.00039 0.00008 0.00139
Cr3 0.00036 0.00134 0.00065
Cr4 -0.00047 -0.00140 -0.00065
Ga1 -0.00093 0.00092 0.00227
Ga2 0.00392 0.00275 -0.00102
Ga3 -0.09370 0.05009 0.05763
Ga4 0.00124 0.00104 0.00014
Br1 -0.00041 0.00030 0.00085
Br2 -0.00801 0.00720 0.00128
Br3 0.00066 -0.00053 -0.00148
Br4 0.00029 -0.00061 -0.00018
Br5 -0.00211 -0.00143 -0.00136
Br6 0.00037 -0.00026 -0.00091
Br7 0.00004 0.00061 0.00086
Br8 -0.00098 0.00086 0.00163
Br9 -0.00148 0.00028 -0.00038
Br10 -0.00112 -0.00102 0.00100
Br11 0.00047 -0.00066 -0.00027
Br12 0.00115 -0.00054 0.00004
Br13 0.00062 -0.00035 0.00004
Br14 -0.00044 0.00070 0.00032
Br15 0.00074 0.00038 -0.00069
Br16 -0.00080 0.00084 0.00000
Br17 -0.00068 -0.00082 -0.00046
Br18 -0.00027 0.00079 -0.00171
Br19 0.11753 -0.05826 -0.07035
Br20 -0.00004 -0.00015 0.00026
Br21 -0.00012 -0.00043 0.00143
Br22 0.00044 0.00151 0.00171
Br23 0.00027 -0.00015 -0.00029
Br24 -0.00235 -0.00007 0.00186
Br25 -0.00098 -0.00218 -0.00190
Br26 -0.00123 -0.00198 0.00086
Br27 0.00054 -0.00090 -0.00071
Br28 -0.00009 0.00274 0.00298
Br29 -0.00338 0.00073 -0.00154
Br30 -0.00073 0.00100 0.00114
Br31 0.00135 0.00227 -0.00035
Br32 0.00061 -0.00019 -0.00015
Ag1 -0.00013 0.00097 -0.00078
Ag2 -0.00007 -0.00126 0.00090
Ag3 -0.00100 0.00049 -0.00079
Ag4 0.00205 0.00000 -0.00020

Br19 moved by 0.00151 0.01492 -0.00001
O1 -0.00042 -0.00195 -0.00177
O2 0.00288 -0.00005 -0.00200
O3 0.00006 0.00024 0.00048
O4 0.00018 0.00076 -0.00041
Al1 0.00013 0.00157 0.00203
Al2 0.00025 -0.00258 -0.00160
Al3 0.00150 -0.00150 -0.00056
Al4 -0.00119 -0.00017 -0.00057
Cr1 0.00152 0.00239 -0.00093
Cr2 -0.00015 0.00019 0.00119
Cr3 0.00017 0.00100 0.00033
Cr4 -0.00016 -0.00126 -0.00014
Ga1 0.00002 0.00077 0.00221
Ga2 -0.00047 -0.00069 -0.00107
Ga3 -0.04350 0.03000 0.02951
Ga4 0.00056 0.00301 -0.00095
Br1 -0.00042 0.00030 0.00078
Br2 -0.00722 0.00349 0.00033
Br3 0.00087 -0.00052 -0.00153
Br4 0.00030 -0.00062 -0.00012
Br5 0.00167 -0.00193 0.00172
Br6 0.00051 -0.00011 -0.00087
Br7 -0.00030 0.00050 0.00032
Br8 -0.00110 0.00086 0.00161
Br9 -0.00087 0.00067 -0.00049
Br10 -0.00100 -0.00077 0.00036
Br11 0.00043 -0.00065 -0.00033
Br12 0.00106 -0.00048 0.00015
Br13 0.00037 -0.00009 0.00007
Br14 -0.00051 0.00080 0.00036
Br15 0.00060 0.00040 -0.00084
Br16 -0.00056 0.00066 -0.00001
Br17 -0.00046 -0.00096 0.00020
Br18 -0.00021 0.00115 -0.00162
Br19 0.04731 -0.04143 -0.03660
Br20 -0.00020 -0.00007 -0.00025
Br21 -0.00019 -0.00038 0.00133
Br22 -0.00170 0.00211 0.00652
Br23 0.00027 -0.00013 -0.00020
Br24 0.00020 0.00013 0.00030
Br25 0.00090 0.00216 0.00024
Br26 -0.00122 -0.00182 0.00115
Br27 0.00036 -0.00082 -0.00052
Br28 -0.00099 0.00256 0.00409
Br29 -0.00034 -0.00001 -0.00022
Br30 -0.00063 0.00068 0.00087
Br31 0.00127 0.00207 -0.00069
Br32 -0.00021 0.00030 -0.00086
Ag1 -0.00020 0.00097 -0.00067
Ag2 0.00022 -0.00184 0.00095
Ag3 -0.00015 0.00067 -0.00101
Ag4 0.00072 0.00042 -0.00028

Br19 moved by -0.00151 -0.01492 0.00001
O1 0.00031 -0.00117 -0.00284
O2 -0.00284 0.00313 0.00667
O3 -0.00001 -0.00020 0.00059
O4 -0.00024 -0.00081 -0.00065
Al1 -0.00047 0.00295 0.00123
Al2 0.00009 -0.00195 -0.00166
Al3 0.00144 -0.00053 0.00033
Al4 -0.00176 0.00217 0.00078
Cr1 -0.00073 -0.00269 -0.00221
Cr2 -0.00067 0.00008 0.00194
Cr3 0.00031 0.00195 0.00059
Cr4 -0.00029 -0.00167 -0.00079
Ga1 -0.00028 0.00023 0.00172
Ga2 0.00076 -0.00028 -0.00284
Ga3 0.04366 -0.03407 -0.02991
Ga4 0.00005 0.00150 0.00085
Br1 -0.00045 0.00023 0.00081
Br2 0.00622 -0.00093 -0.00193
Br3 0.00121 -0.00106 -0.00163
Br4 0.00036 -0.00071 -0.00039
Br5 -0.00059 -0.00066 -0.00010
Br6 0.00036 -0.00043 -0.00073
Br7 -0.00037 0.00081 0.00020
Br8 -0.00098 0.00072 0.00156
Br9 -0.00125 0.00022 -0.00005
Br10 -0.00032 -0.00016 0.00126
Br11 0.00043 -0.00068 -0.00038
Br12 0.00107 -0.00041 0.00038
Br13 0.00047 -0.00078 0.00002
Br14 -0.00034 0.00055 0.00035
Br15 0.00072 0.00053 -0.00080
Br16 -0.00028 0.00022 -0.00008
Br17 -0.00064 -0.00076 -0.00077
Br18 0.00047 -0.00016 -0.00112
Br19 -0.04807 0.04140 0.03596
Br20 -0.00038 0.00045 0.00081
Br21 -0.00008 -0.00058 0.00140
Br22 0.00281 -0.00038 -0.00601
Br23 0.00032 -0.00023 -0.00037
Br24 -0.00013 -0.00043 0.00078
Br25 -0.00144 -0.00363 -0.00230
Br26 -0.00136 -0.00224 0.00090
Br27 0.00078 -0.00113 -0.00111
Br28 0.00142 -0.00115 -0.00200
Br29 0.00035 0.00031 -0.00009
Br30 -0.00052 0.00125 0.00077
Br31 0.00130 0.00199 -0.00134
Br32 0.00019 -0.00060 0.00119
Ag1 -0.00029 0.00126 -0.00075
Ag2 0.00026 -0.00039 0.00048
Ag3 -0.00014 0.00016 0.00028
Ag4 -0.00044 -0.00124 0.00101

Br19 moved by 0.00051 0.00502 0.01413
O1 -0.00026 -0.00187 -0.00112
O2 -0.00833 -0.00156 0.00655
O3 0.00034 0.00035 0.00137
O4 0.00011 0.00041 -0.00074
Al1 0.00029 0.00174 0.00233
Al2 0.00018 -0.00227 -0.00213
Al3 0.00110 -0.00193 -0.00109
Al4 -0.00176 0.00037 0.00017
Cr1 0.00137 0.00195 -0.00434
Cr2 -0.00009 0.00002 0.00087
Cr3 0.00007 0.00110 0.00040
Cr4 -0.00081 -0.00145 -0.00150
Ga1 -0.00128 0.00122 0.00159
Ga2 0.00277 0.00191 -0.00029
Ga3 -0.07180 0.04324 0.05364
Ga4 0.00009 0.00300 -0.00163
Br1 -0.00050 0.00018 0.00102
Br2 -0.00172 0.00098 -0.00084
Br3 0.00089 -0.00065 -0.00161
Br4 0.00037 -0.00062 -0.00005
Br5 0.00291 -0.00163 0.00250
Br6 0.00045 -0.00017 -0.00098
Br7 -0.00005 0.00053 0.00086
Br8 -0.00110 0.00083 0.00171
Br9 -0.00107 0.00013 -0.00064
Br10 -0.00126 -0.00127 0.00073
Br11 0.00059 -0.00075 -0.00022
Br12 0.00123 -0.00066 0.00020
Br13 0.00049 -0.00019 0.00000
Br14 -0.00042 0.00071 0.00033
Br15 0.00082 0.00035 -0.00038
Br16 -0.00057 0.00078 0.00009
Br17 -0.00036 -0.00092 0.00046
Br18 -0.00010 0.00082 -0.00172
Br19 0.08190 -0.05424 -0.07732
Br20 0.00004 0.00002 0.00169
Br21 -0.00010 -0.00048 0.00149
Br22 -0.00301 0.00553 0.00951
Br23 0.00028 -0.00010 -0.00017
Br24 -0.00114 -0.00015 0.00137
Br25 0.00069 0.00094 -0.00060
Br26 -0.00119 -0.00184 0.00092
Br27 0.00027 -0.00065 -0.00023
Br28 -0.00180 0.00488 0.00637
Br29 0.00015 -0.00015 0.00027
Br30 -0.00108 0.00107 0.00088
Br31 0.00135 0.00215 -0.00040
Br32 0.00098 -0.00132 0.00158
Ag1 -0.00032 0.00108 -0.00090
Ag2 0.00007 -0.00138 0.00098
Ag3 -0.00016 0.00015 -0.00157
Ag4 0.00044 -0.00018 0.00060

Br19 moved by -0.00051 -0.00502 -0.01413
O1 0.00015 -0.00126 -0.00347
O2 0.00853 0.00473 -0.00194
O3 -0.00029 -0.00031 -0.00030
O4 -0.00017 -0.00045 -0.00031
Al1 -0.00063 0.00279 0.00093
Al2 0.00016 -0.00226 -0.00112
Al3 0.00183 -0.00008 0.00087
Al4 -0.00117 0.00162 0.00003
Cr1 -0.00058 -0.00227 0.00120
Cr2 -0.00074 0.00025 0.00224
Cr3 0.00040 0.00186 0.00050
Cr4 0.00036 -0.00148 0.00056
Ga1 0.00100 -0.00021 0.00234
Ga2 -0.00251 -0.00289 -0.00366
Ga3 0.07462 -0.04930 -0.05456
Ga4 0.00054 0.00150 0.00151
Br1 -0.00037 0.00035 0.00057
Br2 0.00061 0.00163 -0.00077
Br3 0.00119 -0.00093 -0.00155
Br4 0.00030 -0.00071 -0.00045
Br5 -0.00178 -0.00094 -0.00086
Br6 0.00043 -0.00038 -0.00061
Br7 -0.00062 0.00079 -0.00034
Br8 -0.00098 0.00075 0.00145
Br9 -0.00106 0.00075 0.00011
Br10 -0.00005 0.00034 0.00089
Br11 0.00027 -0.00058 -0.00049
Br12 0.00090 -0.00023 0.00033
Br13 0.00035 -0.00068 0.00010
Br14 -0.00043 0.00063 0.00037
Br15 0.00051 0.00058 -0.00124
Br16 -0.00028 0.00011 -0.00019
Br17 -0.00075 -0.00080 -0.00103
Br18 0.00036 0.00014 -0.00102
Br19 -0.08545 0.05606 0.07725
Br20 -0.00062 0.00037 -0.00116
Br21 -0.00016 -0.00047 0.00125
Br22 0.00418 -0.00396 -0.00919
Br23 0.00031 -0.00026 -0.00040
Br24 0.00118 -0.00013 -0.00027
Br25 -0.00118 -0.00234 -0.00142
Br26 -0.00140 -0.00222 0.00113
Br27 0.00087 -0.00130 -0.00140
Br28 0.00217 -0.00334 -0.00413
Br29 -0.00014 0.00044 -0.00057
Br30 -0.00007 0.00086 0.00077
Br31 0.00123 0.00191 -0.00163
Br32 -0.00098 0.00099 -0.00124
Ag1 -0.00017 0.00114 -0.00052
Ag2 0.00041 -0.00085 0.00045
Ag3 -0.00012 0.00067 0.00085
Ag4 -0.00016 -0.00064 0.00012

Br20 moved by 0.01500 0.00001 0.00002
O1 -0.00022 -0.00183 -0.00234
O2 0.00394 0.00037 0.00732
O3 -0.00137 0.00059 0.00540
O4 -0.00003 -0.00037 -0.00058
Al1 -0.00028 0.00247 0.00143
Al2 0.00106 -0.00140 -0.00289
Al3 0.00059 -0.00193 -0.00126
Al4 -0.00153 0.00190 0.00039
Cr1 0.04188 -0.02272 -0.00720
Cr2 -0.00051 0.00054 0.00184
Cr3 -0.00065 0.00211 0.00065
Cr4 0.01269 -0.00162 0.00325
Ga1 -0.00002 0.00107 0.00212
Ga2 0.00021 -0.00178 -0.00378
Ga3 0.00066 -0.00264 -0.00077
Ga4 0.00054 0.00236 -0.00001
Br1 -0.00093 -0.00027 0.00011
Br2 -0.00071 0.00125 -0.00048
Br3 0.00108 -0.00082 -0.00152
Br4 0.00057 -0.00105 -0.00045
Br5 0.00046 -0.00127 0.00081
Br6 0.00041 -0.00022 -0.00076
Br7 0.00025 -0.00212 -0.00500
Br8 -0.00141 0.00088 0.00188
Br9 -0.00125 0.00082 -0.00001
Br10 0.01020 0.00116 0.00045
Br11 0.00623 -0.00323 0.00714
Br12 0.00120 -0.00073 0.00036
Br13 0.00047 -0.00076 0.00003
Br14 -0.00042 -0.00027 0.00028
Br15 0.00064 0.00030 -0.00087
Br16 -0.00011 0.00064 0.00020
Br17 -0.00072 -0.00090 -0.00037
Br18 0.00021 0.00045 -0.00130
Br19 -0.00028 0.00026 -0.00022
Br20 -0.07844 0.03178 -0.00943
Br21 -0.00013 -0.00071 0.00174
Br22 -0.00065 -0.00045 0.00122
Br23 0.00038 -0.00028 -0.00040
Br24 0.00005 -0.00017 0.00053
Br25 -0.00002 -0.00118 -0.00093
Br26 -0.00129 -0.00231 0.00100
Br27 0.00061 -0.00102 -0.00090
Br28 0.00008 0.00120 0.00142
Br29 0.00073 0.00046 -0.00002
Br30 0.00314 -0.00249 0.00075
Br31 0.00273 0.00401 0.00242
Br32 -0.00003 -0.00031 0.00016
Ag1 -0.00046 0.00116 -0.00167
Ag2 0.00062 -0.00090 0.00105
Ag3 0.00008 0.00037 -0.00031
Ag4 -0.00028 -0.00041 -0.00048

Br20 moved by -0.01500 -0.00001 -0.00002
O1 0.00011 -0.00129 -0.00226
O2 -0.00374 0.00273 -0.00265
O3 0.00144 -0.00055 -0.00433
O4 -0.00003 0.00032 -0.00047
Al1 -0.00006 0.00205 0.00182
Al2 -0.00072 -0.00312 -0.00038
Al3 0.00234 -0.00009 0.00105
Al4 -0.00141 0.00011 -0.00017
Cr1 -0.03858 0.02054 0.00387
Cr2 -0.00032 -0.00026 0.00128
Cr3 0.00110 0.00084 0.00027
Cr4 -0.01315 -0.00129 -0.00404
Ga1 -0.00024 -0.00006 0.00180
Ga2 0.00010 0.00077 -0.00013
Ga3 -0.00131 -0.00186 0.00089
Ga4 0.00008 0.00213 -0.00010
Br1 0.00006 0.00081 0.00150
Br2 -0.00036 0.00133 -0.00114
Br3 0.00100 -0.00076 -0.00164
Br4 0.00010 -0.00028 -0.00006
Br5 0.00061 -0.00131 0.00081
Br6 0.00046 -0.00031 -0.00084
Br7 -0.00094 0.00340 0.00550
Br8 -0.00067 0.00070 0.00128
Br9 -0.00088 0.00007 -0.00052
Br10 -0.01111 -0.00203 0.00112
Br11 -0.00551 0.00197 -0.00806
Br12 0.00093 -0.00015 0.00017
Br13 0.00037 -0.00012 0.00007
Br14 -0.00041 0.00157 0.00043
Br15 0.00068 0.00063 -0.00076
Br16 -0.00073 0.00024 -0.00029
Br17 -0.00039 -0.00082 -0.00020
Br18 0.00005 0.00051 -0.00144
Br19 0.00022 0.00002 -0.00086
Br20 0.07495 -0.02950 0.01027
Br21 -0.00013 -0.00024 0.00099
Br22 0.00169 0.00224 -0.00065
Br23 0.00021 -0.00008 -0.00017
Br24 0.00001 -0.00011 0.00055
Br25 -0.00045 -0.00021 -0.00110
Br26 -0.00130 -0.00175 0.00105
Br27 0.00053 -0.00093 -0.00074
Br28 0.00038 0.00018 0.00061
Br29 -0.00075 -0.00016 -0.00028
Br30 -0.00417 0.00432 0.00088
Br31 -0.00017 0.00002 -0.00451
Br32 0.00002 0.00001 0.00015
Ag1 -0.00002 0.00107 0.00026
Ag2 -0.00013 -0.00133 0.00038
Ag3 -0.00036 0.00046 -0.00042
Ag4 0.00056 -0.00041 0.00119

Br20 moved by 0.00151 0.01492 -0.00001
O1 0.00003 -0.00138 -0.00227
O2 -0.00007 0.00019 0.00079
O3 -0.00030 -0.00269 0.00185
O4 0.00007 0.00017 -0.00036
Al1 -0.00015 0.00215 0.00151
Al2 0.00068 -0.00134 -0.00131
Al3 0.00147 -0.00058 -0.00088
Al4 -0.00167 0.00057 -0.00002
Cr1 -0.01776 0.02346 0.00317
Cr2 -0.00032 -0.00023 0.00158
Cr3 0.00130 0.00146 0.00013
Cr4 0.00219 0.01310 0.01257
Ga1 -0.00018 0.00029 0.00195
Ga2 0.00047 -0.00016 -0.00210
Ga3 -0.00116 -0.00038 0.00041
Ga4 0.00021 0.00210 -0.00027
Br1 -0.00095 -0.00026 -0.00183
Br2 -0.00041 0.00110 -0.00099
Br3 0.00100 -0.00075 -0.00155
Br4 -0.00004 -0.00046 -0.00019
Br5 0.00056 -0.00130 0.00087
Br6 0.00049 -0.00042 -0.00076
Br7 -0.00293 0.00239 0.00490
Br8 -0.00102 0.00064 0.00152
Br9 -0.00106 0.00042 -0.00026
Br10 0.00446 -0.00156 0.00037
Br11 -0.00215 -0.00037 -0.00406
Br12 0.00103 -0.00037 0.00022
Br13 0.00047 -0.00027 0.00003
Br14 -0.00167 0.00677 -0.00025
Br15 0.00067 0.00051 -0.00078
Br16 -0.00036 0.00020 0.00000
Br17 -0.00043 -0.00073 -0.00021
Br18 0.00014 0.00047 -0.00141
Br19 0.00028 -0.00014 -0.00061
Br20 0.02201 -0.05387 -0.01543
Br21 -0.00022 -0.00059 0.00122
Br22 -0.00355 0.01054 -0.00279
Br23 0.00020 -0.00014 -0.00032
Br24 0.00000 -0.00009 0.00061
Br25 -0.00033 -0.00055 -0.00104
Br26 -0.00129 -0.00179 0.00105
Br27 0.00050 -0.00094 -0.00080
Br28 0.00016 0.00072 0.00121
Br29 -0.00022 -0.00006 -0.00030
Br30 -0.00310 0.00111 0.00068
Br31 0.00273 0.00324 0.00312
Br32 0.00002 -0.00009 0.00018
Ag1 -0.00017 0.00121 -0.00016
Ag2 0.00021 -0.00137 0.00062
Ag3 -0.00015 0.00034 -0.00046
Ag4 0.00030 -0.00022 0.00085

Br20 moved by -0.00151 -0.01492 0.00001
O1 -0.00014 -0.00174 -0.00233
O2 0.00016 0.00293 0.00380
O3 0.00036 0.00273 -0.00075
O4 -0.00012 -0.00022 -0.00069
Al1 -0.00020 0.00237 0.00174
Al2 -0.00033 -0.00317 -0.00196
Al3 0.00145 -0.00144 0.00065
Al4 -0.00128 0.00143 0.00024
Cr1 0.01935 -0.02407 -0.00632
Cr2 -0.00050 0.00050 0.00154
Cr3 -0.00081 0.00150 0.00078
Cr4 -0.00260 -0.01584 -0.01330
Ga1 -0.00008 0.00071 0.00198
Ga2 -0.00022 -0.00084 -0.00183
Ga3 0.00057 -0.00410 -0.00026
Ga4 0.00041 0.00239 0.00016
Br1 0.00008 0.00079 0.00339
Br2 -0.00066 0.00148 -0.00063
Br3 0.00108 -0.00083 -0.00161
Br4 0.00070 -0.00087 -0.00032
Br5 0.00051 -0.00127 0.00075
Br6 0.00038 -0.00012 -0.00083
Br7 0.00230 -0.00107 -0.00444
Br8 -0.00106 0.00094 0.00164
Br9 -0.00106 0.00047 -0.00027
Br10 -0.00576 0.00063 0.00124
Br11 0.00299 -0.00098 0.00334
Br12 0.00110 -0.00052 0.00031
Br13 0.00037 -0.00061 0.00006
Br14 0.00078 -0.00517 0.00093
Br15 0.00066 0.00042 -0.00085
Br16 -0.00047 0.00068 -0.00009
Br17 -0.00068 -0.00098 -0.00036
Br18 0.00012 0.00049 -0.00133
Br19 -0.00034 0.00041 -0.00048
Br20 -0.02357 0.05457 0.01592
Br21 -0.00005 -0.00037 0.00152
Br22 0.00480 -0.00918 0.00348
Br23 0.00038 -0.00022 -0.00025
Br24 0.00007 -0.00019 0.00048
Br25 -0.00013 -0.00083 -0.00098
Br26 -0.00130 -0.00226 0.00100
Br27 0.00064 -0.00101 -0.00084
Br28 0.00030 0.00067 0.00082
Br29 0.00024 0.00035 -0.00001
Br30 0.00201 0.00081 0.00096
Br31 -0.00022 0.00077 -0.00526
Br32 -0.00004 -0.00020 0.00014
Ag1 -0.00031 0.00101 -0.00126
Ag2 0.00028 -0.00085 0.00081
Ag3 -0.00013 0.00049 -0.00028
Ag4 -0.00002 -0.00060 -0.00012

Br20 moved by 0.00051 0.00502 0.01413
O1 -0.00014 -0.00163 -0.00236
O2 0.00839 -0.00311 0.00468
O3 0.00288 0.00094 0.01072
O4 -0.00014 0.00009 -0.00040
Al1 0.00011 0.00192 0.00125
Al2 0.00194 -0.00014 -0.00444
Al3 -0.00104 -0.00388 -0.00115
Al4 -0.00131 0.00094 0.00011
Cr1 -0.01426 0.01486 0.01536
Cr2 -0.00031 -0.00007 0.00186
Cr3 0.00115 0.00109 0.00043
Cr4 0.00750 0.01362 0.06623
Ga1 0.00002 0.00105 0.00225
Ga2 -0.00128 -0.00160 -0.00208
Ga3 -0.00096 -0.00027 -0.00173
Ga4 0.00029 0.00209 -0.00048
Br1 -0.00136 -0.00111 0.00329
Br2 -0.00030 0.00095 -0.00056
Br3 0.00096 -0.00065 -0.00141
Br4 0.00002 -0.00052 -0.00037
Br5 0.00051 -0.00129 0.00095
Br6 0.00049 -0.00035 -0.00076
Br7 -0.00586 0.00589 0.00684
Br8 -0.00162 0.00088 0.00219
Br9 -0.00079 0.00056 -0.00009
Br10 0.00039 -0.00059 -0.00027
Br11 0.00331 -0.00241 0.00028
Br12 0.00110 -0.00074 0.00022
Br13 0.00038 -0.00036 0.00008
Br14 -0.00144 0.00315 -0.00043
Br15 0.00062 0.00042 -0.00088
Br16 0.00015 0.00047 0.00011
Br17 -0.00045 -0.00068 -0.00019
Br18 -0.00007 0.00052 -0.00119
Br19 0.00010 -0.00047 0.00107
Br20 -0.00138 -0.03155 -0.10175
Br21 0.00009 -0.00103 0.00191
Br22 0.00058 0.00051 -0.00059
Br23 0.00015 -0.00019 -0.00050
Br24 0.00003 -0.00005 0.00065
Br25 -0.00029 -0.00072 -0.00106
Br26 -0.00127 -0.00183 0.00097
Br27 0.00046 -0.00085 -0.00095
Br28 0.00015 0.00150 0.00145
Br29 -0.00003 0.00014 -0.00016
Br30 -0.00080 0.00043 -0.00126
Br31 0.00351 0.00493 0.00206
Br32 0.00000 -0.00034 0.00017
Ag1 -0.00043 0.00143 -0.00058
Ag2 0.00012 -0.00218 0.00034
Ag3 0.00006 0.00020 -0.00045
Ag4 0.00007 0.00002 0.00062

Br20 moved by -0.00051 -0.00502 -0.01413
O1 0.00003 -0.00149 -0.00224
O2 -0.00815 0.00617 -0.00006
O3 -0.00290 -0.00093 -0.00987
O4 0.00009 -0.00014 -0.00065
Al1 -0.00045 0.00259 0.00201
Al2 -0.00163 -0.00443 0.00120
Al3 0.00401 0.00191 0.00091
Al4 -0.00164 0.00105 0.00011
Cr1 0.01516 -0.01515 -0.01838
Cr2 -0.00051 0.00033 0.00126
Cr3 -0.00067 0.00185 0.00049
Cr4 -0.00897 -0.01719 -0.07233
Ga1 -0.00028 -0.00005 0.00168
Ga2 0.00152 0.00060 -0.00180
Ga3 0.00033 -0.00417 0.00186
Ga4 0.00033 0.00240 0.00036
Br1 0.00051 0.00168 -0.00172
Br2 -0.00077 0.00163 -0.00106
Br3 0.00112 -0.00093 -0.00175
Br4 0.00064 -0.00081 -0.00014
Br5 0.00056 -0.00129 0.00067
Br6 0.00038 -0.00019 -0.00083
Br7 0.00533 -0.00472 -0.00654
Br8 -0.00046 0.00070 0.00097
Br9 -0.00132 0.00032 -0.00044
Br10 -0.00178 -0.00035 0.00187
Br11 -0.00245 0.00109 -0.00095
Br12 0.00103 -0.00015 0.00031
Br13 0.00046 -0.00051 0.00001
Br14 0.00058 -0.00179 0.00111
Br15 0.00071 0.00051 -0.00075
Br16 -0.00099 0.00041 -0.00020
Br17 -0.00065 -0.00104 -0.00038
Br18 0.00033 0.00045 -0.00155
Br19 -0.00015 0.00072 -0.00210
Br20 0.00169 0.03281 0.10778
Br21 -0.00036 0.00008 0.00083
Br22 0.00050 0.00129 0.00113
Br23 0.00043 -0.00017 -0.00007
Br24 0.00003 -0.00023 0.00043
Br25 -0.00017 -0.00066 -0.00097
Br26 -0.00132 -0.00222 0.00108
Br27 0.00068 -0.00110 -0.00068
Br28 0.00031 -0.00013 0.00058
Br29 0.00004 0.00016 -0.00016
Br30 -0.00035 0.00151 0.00291
Br31 -0.00100 -0.00094 -0.00414
Br32 -0.00001 0.00004 0.00014
Ag1 -0.00005 0.00079 -0.00085
Ag2 0.00035 -0.00008 0.00108
Ag3 -0.00034 0.00062 -0.00028
Ag4 0.00021 -0.00084 0.00011

Br25 moved by 0.01500 0.00001 0.00002
O1 0.00008 -0.00144 -0.00254
O2 0.00018 0.00136 0.00276
O3 -0.00003 -0.00018 0.00078
O4 -0.00192 0.00376 0.00082
Al1 -0.00008 0.00173 0.00202
Al2 0.00019 -0.00217 -0.00209
Al3 0.00146 -0.00077 -0.00017
Al4 0.01491 -0.02299 -0.01318
Cr1 -0.00052 -0.00090 -0.00083
Cr2 -0.00037 0.00008 0.00149
Cr3 0.00095 0.00173 -0.00039
Cr4 -0.00033 -0.00132 -0.00062
Ga1 -0.00008 0.00026 0.00227
Ga2 -0.00110 0.00038 -0.00205
Ga3 -0.00122 -0.00182 -0.00241
Ga4 0.00001 0.00239 0.00037
Br1 -0.00046 0.00025 0.00089
Br2 0.00493 -0.00025 -0.00208
Br3 0.00132 -0.00056 -0.00166
Br4 0.00014 -0.00061 0.00008
Br5 0.00060 -0.00135 0.00071
Br6 0.00036 -0.00033 -0.00070
Br7 -0.00020 0.00060 0.00030
Br8 -0.00111 0.00077 0.00176
Br9 -0.00053 -0.00034 -0.00046
Br10 -0.00047 -0.00034 0.00093
Br11 0.00047 -0.00073 -0.00028
Br12 0.00096 -0.00036 0.00022
Br13 0.00737 -0.01125 -0.00261
Br14 -0.00082 0.00067 0.00008
Br15 0.00063 0.00056 -0.00089
Br16 -0.00043 0.00037 -0.00002
Br17 -0.00053 -0.00093 -0.00055
Br18 -0.00010 0.00042 -0.00137
Br19 0.00072 0.00125 0.00004
Br20 -0.00008 0.00007 0.00025
Br21 -0.00050 -0.00074 0.00193
Br22 0.00298 0.00301 -0.00094
Br23 0.00015 -0.00023 -0.00034
Br24 0.00036 -0.00138 -0.00112
Br25 -0.05040 0.04515 0.00368
Br26 -0.00305 -0.00298 -0.00049
Br27 0.00054 -0.00096 -0.00086
Br28 0.00026 0.00061 0.00101
Br29 0.00127 -0.00219 0.00016
Br30 0.00154 -0.00062 0.00038
Br31 0.00135 0.00197 -0.00101
Br32 -0.00005 -0.00012 0.00001
Ag1 -0.00004 0.00112 -0.00083
Ag2 0.00084 0.00058 0.00094
Ag3 -0.00017 0.00043 -0.00023
Ag4 0.02002 -0.01169 0.01686

Br25 moved by -0.01500 -0.00001 -0.00002
O1 -0.00019 -0.00168 -0.00205
O2 -0.00005 0.00176 0.00184
O3 0.00008 0.00021 0.00028
O4 0.00189 -0.00375 -0.00184
Al1 -0.00028 0.00278 0.00126
Al2 0.00016 -0.00236 -0.00116
Al3 0.00148 -0.00123 -0.00005
Al4 -0.01819 0.02501 0.01341
Cr1 0.00131 0.00060 -0.00229
Cr2 -0.00045 0.00019 0.00162
Cr3 -0.00050 0.00121 0.00128
Cr4 -0.00012 -0.00161 -0.00031
Ga1 -0.00018 0.00074 0.00165
Ga2 0.00137 -0.00137 -0.00187
Ga3 0.00060 -0.00268 0.00253
Ga4 0.00064 0.00209 -0.00049
Br1 -0.00041 0.00027 0.00070
Br2 -0.00613 0.00285 0.00052
Br3 0.00076 -0.00103 -0.00151
Br4 0.00053 -0.00072 -0.00059
Br5 0.00046 -0.00123 0.00091
Br6 0.00052 -0.00020 -0.00090
Br7 -0.00048 0.00071 0.00022
Br8 -0.00098 0.00081 0.00140
Br9 -0.00160 0.00123 -0.00007
Br10 -0.00084 -0.00059 0.00069
Br11 0.00039 -0.00061 -0.00043
Br12 0.00117 -0.00053 0.00031
Br13 -0.00642 0.01016 0.00266
Br14 -0.00004 0.00068 0.00063
Br15 0.00070 0.00037 -0.00074
Br16 -0.00041 0.00051 -0.00007
Br17 -0.00058 -0.00078 -0.00001
Br18 0.00037 0.00054 -0.00137
Br19 -0.00078 -0.00095 -0.00112
Br20 -0.00051 0.00031 0.00031
Br21 0.00023 -0.00020 0.00078
Br22 -0.00181 -0.00123 0.00146
Br23 0.00045 -0.00013 -0.00022
Br24 -0.00030 0.00111 0.00221
Br25 0.05146 -0.04759 -0.00484
Br26 0.00044 -0.00105 0.00259
Br27 0.00060 -0.00099 -0.00078
Br28 0.00020 0.00077 0.00102
Br29 -0.00127 0.00251 -0.00048
Br30 -0.00270 0.00257 0.00125
Br31 0.00123 0.00209 -0.00102
Br32 0.00004 -0.00017 0.00030
Ag1 -0.00045 0.00110 -0.00059
Ag2 -0.00035 -0.00280 0.00049
Ag3 -0.00011 0.00039 -0.00050
Ag4 -0.02094 0.01189 -0.01703

Br25 moved by 0.00151 0.01492 -0.00001
O1 -0.00034 -0.00192 -0.00120
O2 -0.00006 0.00215 0.00194
O3 0.00007 0.00046 0.00000
O4 0.00424 0.01389 0.00755
Al1 -0.00281 -0.00150 0.00414
Al2 0.00031 -0.00257 -0.00120
Al3 0.00159 -0.00143 0.00011
Al4 -0.02441 0.08440 0.04927
Cr1 0.00100 -0.00140 -0.00140
Cr2 -0.00087 0.00050 0.00047
Cr3 -0.00163 0.00065 -0.00393
Cr4 0.00015 -0.00186 0.00009
Ga1 -0.00033 0.00091 0.00131
Ga2 0.00210 -0.00233 -0.00172
Ga3 -0.00036 -0.00307 0.00116
Ga4 0.00172 0.00208 -0.00139
Br1 -0.00045 0.00034 0.00053
Br2 -0.00309 0.00193 -0.00051
Br3 0.00144 -0.00055 -0.00202
Br4 0.00069 -0.00070 0.00002
Br5 0.00025 -0.00120 0.00104
Br6 0.00124 0.00058 -0.00053
Br7 -0.00062 0.00076 -0.00007
Br8 -0.00099 0.00080 0.00138
Br9 -0.00181 0.00155 0.00002
Br10 -0.00058 0.00003 0.00058
Br11 0.00026 -0.00051 -0.00048
Br12 0.00115 -0.00055 0.00042
Br13 -0.00669 0.00563 0.00237
Br14 -0.00045 0.00098 0.00076
Br15 0.00077 0.00031 -0.00054
Br16 -0.00048 0.00055 -0.00012
Br17 -0.00072 -0.00067 0.00062
Br18 0.00003 0.00120 -0.00190
Br19 0.00154 0.00304 0.00023
Br20 -0.00075 0.00037 0.00019
Br21 -0.00035 0.00171 -0.00173
Br22 0.00150 0.00175 -0.00072
Br23 0.00079 -0.00021 0.00056
Br24 -0.00199 0.00181 0.00409
Br25 0.04010 -0.11671 -0.05840
Br26 -0.00165 -0.00125 0.00562
Br27 0.00067 -0.00106 -0.00065
Br28 0.00016 0.00084 0.00100
Br29 -0.00170 0.00509 -0.00053
Br30 -0.00199 0.00161 0.00146
Br31 0.00118 0.00215 -0.00100
Br32 0.00006 -0.00024 0.00024
Ag1 -0.00048 0.00106 -0.00053
Ag2 0.00021 -0.00272 0.00067
Ag3 -0.00007 0.00044 -0.00071
Ag4 -0.00754 0.00284 -0.00657

Br25 moved by -0.00151 -0.01492 0.00001
O1 0.00022 -0.00120 -0.00339
O2 0.00018 0.00098 0.00266
O3 -0.00002 -0.00042 0.00106
O4 -0.00434 -0.01419 -0.00878
Al1 0.00248 0.00602 -0.00091
Al2 0.00005 -0.00197 -0.00204
Al3 0.00135 -0.00059 -0.00033
Al4 0.02330 -0.08635 -0.05249
Cr1 -0.00020 0.00111 -0.00171
Cr2 0.00004 -0.00023 0.00264
Cr3 0.00210 0.00228 0.00488
Cr4 -0.00060 -0.00107 -0.00102
Ga1 0.00008 0.00010 0.00262
Ga2 -0.00182 0.00133 -0.00220
Ga3 -0.00027 -0.00140 -0.00105
Ga4 -0.00107 0.00241 0.00128
Br1 -0.00042 0.00018 0.00105
Br2 0.00203 0.00063 -0.00111
Br3 0.00064 -0.00103 -0.00114
Br4 -0.00003 -0.00063 -0.00052
Br5 0.00082 -0.00138 0.00057
Br6 -0.00036 -0.00113 -0.00106
Br7 -0.00005 0.00055 0.00058
Br8 -0.00109 0.00078 0.00179
Br9 -0.00033 -0.00065 -0.00056
Br10 -0.00073 -0.00096 0.00104
Br11 0.00060 -0.00082 -0.00024
Br12 0.00098 -0.00035 0.00011
Br13 0.00764 -0.00656 -0.00231
Br14 -0.00040 0.00037 -0.00005
Br15 0.00056 0.00062 -0.00109
Br16 -0.00036 0.00033 0.00002
Br17 -0.00039 -0.00104 -0.00118
Br18 0.00024 -0.00024 -0.00083
Br19 -0.00153 -0.00267 -0.00129
Br20 0.00017 0.00002 0.00037
Br21 0.00008 -0.00269 0.00454
Br22 -0.00039 -0.00002 0.00130
Br23 -0.00020 -0.00015 -0.00113
Br24 0.00201 -0.00206 -0.00294
Br25 -0.04218 0.11931 0.05992
Br26 -0.00093 -0.00277 -0.00354
Br27 0.00047 -0.00088 -0.00099
Br28 0.00031 0.00054 0.00103
Br29 0.00169 -0.00470 0.00021
Br30 0.00085 0.00030 0.00019
Br31 0.00139 0.00191 -0.00104
Br32 -0.00008 -0.00006 0.00007
Ag1 -0.00001 0.00116 -0.00089
Ag2 0.00027 0.00050 0.00075
Ag3 -0.00021 0.00038 -0.00002
Ag4 0.00747 -0.00360 0.00716

Br25 moved by 0.00051 0.00502 0.01413
O1 -0.00017 -0.00169 -0.00116
O2 -0.00010 0.00191 0.00131
O3 0.00007 -0.00049 0.00108
O4 0.00244 0.00909 0.00069
Al1 -0.00195 0.00060 0.00447
Al2 -0.00096 -0.00164 -0.00199
Al3 0.00160 -0.00090 -0.00040
Al4 -0.02440 0.08236 0.06084
Cr1 0.00051 0.00000 -0.00082
Cr2 -0.00085 0.00025 0.00046
Cr3 -0.00230 -0.00133 -0.00100
Cr4 0.00000 -0.00135 -0.00055
Ga1 -0.00033 0.00040 0.00103
Ga2 0.00145 -0.00180 -0.00141
Ga3 -0.00068 -0.00292 0.00213
Ga4 0.00134 0.00218 -0.00134
Br1 -0.00027 0.00024 0.00107
Br2 -0.00229 0.00147 -0.00047
Br3 0.00130 -0.00097 -0.00206
Br4 0.00071 -0.00068 0.00012
Br5 0.00035 -0.00126 0.00111
Br6 0.00120 0.00057 -0.00113
Br7 -0.00034 0.00063 0.00012
Br8 -0.00083 0.00067 0.00147
Br9 -0.00147 0.00108 -0.00019
Br10 -0.00075 -0.00033 0.00049
Br11 0.00037 -0.00065 -0.00023
Br12 0.00106 -0.00034 0.00051
Br13 -0.00212 0.00214 -0.00087
Br14 -0.00068 0.00111 0.00036
Br15 0.00082 0.00043 -0.00044
Br16 -0.00044 0.00037 0.00000
Br17 -0.00066 -0.00058 0.00070
Br18 0.00007 0.00090 -0.00191
Br19 0.00133 0.00224 -0.00031
Br20 -0.00036 0.00021 0.00022
Br21 0.00040 -0.00267 0.00366
Br22 -0.00059 0.00023 0.00059
Br23 0.00084 -0.00004 0.00037
Br24 -0.00255 0.00366 0.00606
Br25 0.01690 -0.09449 -0.09073
Br26 -0.00184 0.00432 0.01215
Br27 0.00056 -0.00096 -0.00061
Br28 0.00020 0.00073 0.00107
Br29 -0.00070 0.00226 -0.00049
Br30 0.00052 0.00014 0.00232
Br31 0.00116 0.00204 -0.00090
Br32 -0.00002 -0.00015 0.00021
Ag1 0.00001 0.00117 -0.00105
Ag2 0.00036 -0.00185 0.00098
Ag3 -0.00012 0.00043 -0.00085
Ag4 0.01224 -0.00675 0.00533

Br25 moved by -0.00051 -0.00502 -0.01413
O1 0.00006 -0.00144 -0.00343
O2 0.00023 0.00122 0.00328
O3 -0.00002 0.00051 -0.00001
O4 -0.00250 -0.00921 -0.00172
Al1 0.00161 0.00392 -0.00122
Al2 0.00128 -0.00288 -0.00127
Al3 0.00134 -0.00111 0.00018
Al4 0.02315 -0.08505 -0.06272
Cr1 0.00029 -0.00028 -0.00228
Cr2 0.00003 0.00002 0.00265
Cr3 0.00279 0.00431 0.00190
Cr4 -0.00045 -0.00157 -0.00039
Ga1 0.00007 0.00061 0.00290
Ga2 -0.00120 0.00081 -0.00252
Ga3 0.00003 -0.00155 -0.00200
Ga4 -0.00069 0.00231 0.00123
Br1 -0.00060 0.00029 0.00052
Br2 0.00127 0.00110 -0.00117
Br3 0.00078 -0.00061 -0.00110
Br4 -0.00004 -0.00065 -0.00062
Br5 0.00071 -0.00132 0.00051
Br6 -0.00032 -0.00112 -0.00047
Br7 -0.00033 0.00068 0.00040
Br8 -0.00125 0.00091 0.00169
Br9 -0.00066 -0.00019 -0.00034
Br10 -0.00056 -0.00060 0.00113
Br11 0.00049 -0.00069 -0.00047
Br12 0.00107 -0.00055 0.00002
Br13 0.00294 -0.00299 0.00099
Br14 -0.00016 0.00023 0.00035
Br15 0.00051 0.00050 -0.00118
Br16 -0.00040 0.00050 -0.00009
Br17 -0.00045 -0.00113 -0.00125
Br18 0.00019 0.00006 -0.00082
Br19 -0.00135 -0.00192 -0.00078
Br20 -0.00021 0.00017 0.00034
Br21 -0.00066 0.00167 -0.00088
Br22 0.00170 0.00150 -0.00002
Br23 -0.00025 -0.00032 -0.00093
Br24 0.00251 -0.00378 -0.00476
Br25 -0.01902 0.09775 0.09061
Br26 -0.00071 -0.00853 -0.01041
Br27 0.00058 -0.00098 -0.00102
Br28 0.00026 0.00065 0.00097
Br29 0.00072 -0.00200 0.00018
Br30 -0.00165 0.00178 -0.00070
Br31 0.00142 0.00202 -0.00114
Br32 0.00000 -0.00015 0.00010
Ag1 -0.00049 0.00106 -0.00038
Ag2 0.00012 -0.00038 0.00044
Ag3 -0.00016 0.00039 0.00012
Ag4 -0.01203 0.00604 -0.00439

Br26 moved by 0.01500 0.00001 0.00002
O1 -0.00017 -0.00183 -0.00180
O2 0.00047 0.00217 0.00239
O3 0.00010 0.00021 0.00037
O4 -0.00092 0.00485 -0.00734
Al1 0.00000 0.00323 0.00425
Al2 0.00026 -0.00237 -0.00181
Al3 0.00153 -0.00092 0.00059
Al4 0.00700 0.00238 -0.00036
Cr1 0.00007 -0.00098 -0.00101
Cr2 -0.00024 0.00132 -0.00007
Cr3 0.02073 0.01762 -0.00455
Cr4 -0.00049 -0.00199 -0.00048
Ga1 -0.00013 0.00039 0.00142
Ga2 -0.00033 -0.00109 -0.00190
Ga3 -0.00031 -0.00267 -0.00047
Ga4 0.00061 0.00264 0.00000
Br1 -0.00030 0.00042 0.00081
Br2 -0.00051 0.00135 -0.00073
Br3 0.00143 -0.00114 -0.00210
Br4 0.01078 0.00333 -0.00086
Br5 0.00044 -0.00131 0.00083
Br6 0.00149 0.00260 -0.00298
Br7 -0.00036 0.00067 0.00021
Br8 -0.00112 0.00074 0.00175
Br9 -0.00089 0.00053 -0.00039
Br10 -0.00043 -0.00009 0.00072
Br11 0.00028 -0.00054 -0.00034
Br12 0.00102 -0.00034 0.00040
Br13 0.00354 -0.00384 0.00666
Br14 -0.00213 -0.00339 0.00043
Br15 0.00039 0.00034 -0.00042
Br16 -0.00049 0.00048 -0.00015
Br17 -0.00030 -0.00135 0.00004
Br18 -0.00024 0.00064 -0.00182
Br19 -0.00010 0.00022 -0.00045
Br20 -0.00029 0.00020 0.00030
Br21 -0.00019 -0.00048 0.00144
Br22 0.00226 0.00302 0.00118
Br23 0.00174 0.00115 0.00158
Br24 -0.00003 -0.00015 0.00061
Br25 -0.00197 -0.00088 -0.00150
Br26 -0.04982 -0.02984 0.00884
Br27 0.00579 -0.00051 -0.00368
Br28 0.00029 0.00058 0.00091
Br29 0.00012 0.00047 -0.00021
Br30 -0.00054 0.00102 0.00079
Br31 0.00137 0.00222 -0.00131
Br32 0.00000 -0.00009 0.00030
Ag1 -0.00020 0.00105 -0.00080
Ag2 0.00059 0.00002 0.00083
Ag3 -0.00013 0.00052 -0.00049
Ag4 0.00031 -0.00057 0.00037

Br26 moved by -0.01500 -0.00001 -0.00002
O1 0.00007 -0.00129 -0.00281
O2 -0.00034 0.00097 0.00221
O3 -0.00005 -0.00017 0.00069
O4 0.00097 -0.00483 0.00626
Al1 -0.00036 0.00126 -0.00100
Al2 0.00008 -0.00215 -0.00144
Al3 0.00142 -0.00109 -0.00080
Al4 -0.00997 -0.00025 0.00009
Cr1 0.00073 0.00068 -0.00209
Cr2 -0.00060 -0.00105 0.00317
Cr3 -0.02082 -0.01567 0.00556
Cr4 0.00003 -0.00094 -0.00044
Ga1 -0.00013 0.00061 0.00251
Ga2 0.00059 0.00009 -0.00203
Ga3 -0.00031 -0.00182 0.00056
Ga4 0.00001 0.00185 -0.00011
Br1 -0.00057 0.00011 0.00078
Br2 -0.00056 0.00123 -0.00088
Br3 0.00065 -0.00043 -0.00106
Br4 -0.01052 -0.00480 0.00041
Br5 0.00063 -0.00127 0.00079
Br6 -0.00062 -0.00319 0.00142
Br7 -0.00032 0.00064 0.00031
Br8 -0.00096 0.00084 0.00141
Br9 -0.00124 0.00036 -0.00014
Br10 -0.00088 -0.00084 0.00090
Br11 0.00058 -0.00079 -0.00037
Br12 0.00111 -0.00055 0.00013
Br13 -0.00267 0.00293 -0.00649
Br14 0.00129 0.00477 0.00028
Br15 0.00094 0.00060 -0.00121
Br16 -0.00035 0.00040 0.00005
Br17 -0.00082 -0.00037 -0.00063
Br18 0.00050 0.00032 -0.00092
Br19 0.00003 0.00006 -0.00063
Br20 -0.00029 0.00019 0.00026
Br21 -0.00008 -0.00048 0.00130
Br22 -0.00111 -0.00121 -0.00056
Br23 -0.00116 -0.00153 -0.00216
Br24 0.00010 -0.00013 0.00047
Br25 0.00152 -0.00052 -0.00058
Br26 0.04789 0.02674 -0.00635
Br27 -0.00447 -0.00140 0.00192
Br28 0.00017 0.00081 0.00111
Br29 -0.00010 -0.00018 -0.00010
Br30 -0.00061 0.00092 0.00085
Br31 0.00121 0.00183 -0.00074
Br32 -0.00001 -0.00021 0.00001
Ag1 -0.00028 0.00118 -0.00062
Ag2 -0.00011 -0.00225 0.00059
Ag3 -0.00015 0.00030 -0.00024
Ag4 -0.00004 -0.00024 0.00036

Br26 moved by 0.00151 0.01492 -0.00001
O1 -0.00002 -0.00201 -0.00192
O2 0.00087 0.00287 0.00243
O3 0.00025 0.00035 0.00021
O4 0.00569 0.00623 -0.01267
Al1 0.00007 0.00294 0.00538
Al2 -0.00016 -0.00221 -0.00145
Al3 0.00165 -0.00113 0.00044
Al4 -0.00092 0.01709 -0.02408
Cr1 0.00032 -0.00186 -0.00078
Cr2 -0.00133 0.00183 0.00037
Cr3 0.01680 0.03741 -0.01040
Cr4 -0.00039 -0.00221 -0.00067
Ga1 -0.00050 0.00102 0.00157
Ga2 -0.00036 -0.00213 -0.00217
Ga3 -0.00063 -0.00304 -0.00086
Ga4 0.00076 0.00251 -0.00002
Br1 -0.00022 0.00046 0.00072
Br2 -0.00049 0.00134 -0.00063
Br3 0.00160 -0.00124 -0.00239
Br4 0.00285 -0.00154 -0.00007
Br5 0.00041 -0.00123 0.00068
Br6 0.00366 0.00336 -0.00387
Br7 -0.00051 0.00073 0.00019
Br8 -0.00098 0.00072 0.00149
Br9 -0.00093 0.00097 -0.00030
Br10 -0.00028 0.00023 0.00071
Br11 0.00022 -0.00050 -0.00029
Br12 0.00115 -0.00057 0.00033
Br13 -0.00039 -0.00199 -0.00118
Br14 -0.00146 0.01097 0.00005
Br15 0.00051 0.00013 -0.00059
Br16 -0.00053 0.00056 -0.00014
Br17 -0.00071 -0.00113 -0.00045
Br18 -0.00031 0.00081 -0.00204
Br19 -0.00009 0.00036 -0.00040
Br20 -0.00057 0.00045 0.00041
Br21 -0.00006 -0.00056 0.00138
Br22 0.00267 0.00349 0.00129
Br23 0.00242 0.00098 0.00256
Br24 -0.00021 -0.00008 0.00066
Br25 -0.00137 0.00013 0.00545
Br26 -0.03340 -0.07909 0.04262
Br27 0.00262 -0.00222 -0.00142
Br28 0.00017 0.00081 0.00097
Br29 0.00004 0.00080 -0.00023
Br30 -0.00080 0.00109 0.00085
Br31 0.00149 0.00520 -0.00261
Br32 0.00023 -0.00030 0.00018
Ag1 -0.00025 0.00109 -0.00081
Ag2 0.00064 -0.00107 0.00126
Ag3 -0.00010 0.00034 -0.00001
Ag4 0.00088 -0.00116 0.00029

Br26 moved by -0.00151 -0.01492 0.00001
O1 -0.00009 -0.00112 -0.00268
O2 -0.00074 0.00028 0.00218
O3 -0.00019 -0.00031 0.00084
O4 -0.00577 -0.00623 0.01173
Al1 -0.00046 0.00154 -0.00214
Al2 0.00050 -0.00232 -0.00179
Al3 0.00129 -0.00087 -0.00064
Al4 -0.00201 -0.01477 0.02426
Cr1 0.00049 0.00155 -0.00232
Cr2 0.00050 -0.00152 0.00274
Cr3 -0.01828 -0.03723 0.01181
Cr4 -0.00007 -0.00073 -0.00026
Ga1 0.00024 -0.00001 0.00235
Ga2 0.00062 0.00112 -0.00177
Ga3 0.00001 -0.00146 0.00095
Ga4 -0.00014 0.00200 -0.00007
Br1 -0.00065 0.00008 0.00087
Br2 -0.00058 0.00123 -0.00098
Br3 0.00048 -0.00034 -0.00077
Br4 -0.00213 0.00026 -0.00045
Br5 0.00066 -0.00135 0.00093
Br6 -0.00285 -0.00397 0.00235
Br7 -0.00017 0.00058 0.00032
Br8 -0.00110 0.00086 0.00166
Br9 -0.00121 -0.00007 -0.00023
Br10 -0.00103 -0.00116 0.00091
Br11 0.00063 -0.00083 -0.00043
Br12 0.00098 -0.00032 0.00020
Br13 0.00121 0.00114 0.00122
Br14 0.00064 -0.00996 0.00067
Br15 0.00082 0.00079 -0.00103
Br16 -0.00031 0.00032 0.00005
Br17 -0.00040 -0.00060 -0.00013
Br18 0.00058 0.00016 -0.00070
Br19 0.00002 -0.00008 -0.00068
Br20 -0.00001 -0.00007 0.00016
Br21 -0.00020 -0.00040 0.00135
Br22 -0.00149 -0.00168 -0.00067
Br23 -0.00183 -0.00135 -0.00315
Br24 0.00028 -0.00021 0.00042
Br25 0.00091 -0.00155 -0.00748
Br26 0.03277 0.07762 -0.04112
Br27 -0.00150 0.00024 -0.00019
Br28 0.00029 0.00058 0.00106
Br29 -0.00002 -0.00050 -0.00008
Br30 -0.00035 0.00084 0.00079
Br31 0.00109 -0.00101 0.00050
Br32 -0.00024 0.00000 0.00014
Ag1 -0.00023 0.00114 -0.00061
Ag2 -0.00015 -0.00117 0.00016
Ag3 -0.00018 0.00049 -0.00071
Ag4 -0.00061 0.00034 0.00043

Br26 moved by 0.00051 0.00502 0.01413
O1 0.00013 -0.00151 -0.00124
O2 0.00014 0.00187 0.00177
O3 -0.00014 -0.00027 0.00125
O4 -0.00984 -0.01663 0.00615
Al1 0.00198 0.00535 0.00286
Al2 0.00000 -0.00205 -0.00273
Al3 0.00148 -0.00088 -0.00080
Al4 0.00283 -0.01137 0.07596
Cr1 0.00031 -0.00060 -0.00105
Cr2 -0.00182 0.00020 0.00089
Cr3 0.00155 0.00413 0.01522
Cr4 0.00028 -0.00125 -0.00064
Ga1 -0.00049 0.00018 0.00097
Ga2 0.00020 -0.00091 -0.00141
Ga3 -0.00041 -0.00272 0.00085
Ga4 0.00104 0.00167 -0.00177
Br1 -0.00041 0.00017 0.00115
Br2 -0.00084 0.00154 -0.00095
Br3 0.00099 -0.00127 -0.00180
Br4 0.00090 -0.00132 -0.00119
Br5 0.00056 -0.00127 0.00118
Br6 0.00132 0.00080 -0.00424
Br7 -0.00045 0.00073 0.00016
Br8 -0.00112 0.00075 0.00192
Br9 -0.00090 0.00041 -0.00050
Br10 -0.00058 -0.00026 0.00056
Br11 0.00035 -0.00064 -0.00028
Br12 0.00104 -0.00027 0.00050
Br13 0.00438 -0.00420 0.00514
Br14 -0.00157 0.00494 -0.00146
Br15 0.00095 0.00048 -0.00046
Br16 -0.00037 0.00036 0.00008
Br17 -0.00018 -0.00049 0.00106
Br18 0.00004 -0.00008 -0.00142
Br19 0.00011 0.00032 -0.00064
Br20 -0.00041 0.00030 0.00026
Br21 -0.00006 -0.00067 0.00176
Br22 0.00197 0.00233 0.00051
Br23 0.00421 0.00378 0.00234
Br24 -0.00068 0.00025 0.00108
Br25 -0.00210 0.00413 0.01105
Br26 -0.00535 0.01132 -0.11404
Br27 -0.00166 -0.00145 0.00021
Br28 0.00022 0.00075 0.00111
Br29 -0.00010 0.00056 -0.00031
Br30 -0.00067 0.00104 0.00077
Br31 0.00109 0.00162 -0.00087
Br32 0.00018 -0.00016 0.00019
Ag1 -0.00010 0.00109 -0.00112
Ag2 0.00060 0.00026 0.00171
Ag3 -0.00014 0.00044 -0.00079
Ag4 0.00154 -0.00152 0.00107

Br26 moved by -0.00051 -0.00502 -0.01413
O1 -0.00024 -0.00162 -0.00336
O2 -0.00002 0.00127 0.00282
O3 0.00019 0.00030 -0.00018
O4 0.00980 0.01653 -0.00717
Al1 -0.00232 -0.00083 0.00042
Al2 0.00034 -0.00247 -0.00052
Al3 0.00146 -0.00113 0.00059
Al4 -0.00541 0.01178 -0.07077
Cr1 0.00050 0.00030 -0.00205
Cr2 0.00100 0.00008 0.00221
Cr3 -0.00107 -0.00121 -0.01445
Cr4 -0.00074 -0.00168 -0.00029
Ga1 0.00023 0.00083 0.00295
Ga2 0.00006 -0.00010 -0.00252
Ga3 -0.00022 -0.00178 -0.00074
Ga4 -0.00041 0.00283 0.00167
Br1 -0.00046 0.00036 0.00044
Br2 -0.00023 0.00104 -0.00067
Br3 0.00109 -0.00032 -0.00137
Br4 -0.00017 0.00002 0.00069
Br5 0.00051 -0.00131 0.00043
Br6 -0.00043 -0.00132 0.00264
Br7 -0.00022 0.00059 0.00035
Br8 -0.00096 0.00083 0.00124
Br9 -0.00123 0.00048 -0.00003
Br10 -0.00073 -0.00066 0.00106
Br11 0.00051 -0.00069 -0.00043
Br12 0.00110 -0.00062 0.00004
Br13 -0.00350 0.00328 -0.00502
Br14 0.00072 -0.00358 0.00221
Br15 0.00038 0.00045 -0.00116
Br16 -0.00047 0.00052 -0.00017
Br17 -0.00096 -0.00123 -0.00167
Br18 0.00022 0.00105 -0.00132
Br19 -0.00017 -0.00004 -0.00044
Br20 -0.00017 0.00008 0.00031
Br21 -0.00021 -0.00028 0.00097
Br22 -0.00083 -0.00056 0.00008
Br23 -0.00374 -0.00427 -0.00297
Br24 0.00074 -0.00053 0.00000
Br25 0.00160 -0.00541 -0.01279
Br26 0.00239 -0.01374 0.11092
Br27 0.00281 -0.00048 -0.00183
Br28 0.00025 0.00063 0.00092
Br29 0.00011 -0.00026 0.00000
Br30 -0.00047 0.00089 0.00087
Br31 0.00149 0.00242 -0.00117
Br32 -0.00019 -0.00014 0.00012
Ag1 -0.00038 0.00113 -0.00030
Ag2 -0.00012 -0.00249 -0.00028
Ag3 -0.00014 0.00038 0.00006
Ag4 -0.00126 0.00069 -0.00033

Br27 moved by 0.01500 0.00001 0.00002
O1 -0.00023 -0.00402 -0.00674
O2 -0.00045 0.00106 0.00215
O3 -0.00004 -0.00062 0.00052
O4 0.00064 0.00054 0.00053
Al1 -0.00029 0.00256 0.00085
Al2 0.00018 -0.00187 -0.00173
Al3 0.00053 0.00022 0.00041
Al4 -0.00152 0.00012 0.00048
Cr1 0.00103 0.00043 -0.00081
Cr2 0.05399 -0.03119 -0.00536
Cr3 -0.00122 0.00033 -0.00177
Cr4 -0.00117 -0.00049 -0.00034
Ga1 0.00346 0.00006 0.00361
Ga2 0.00033 -0.00005 -0.00193
Ga3 0.00047 -0.00187 0.00068
Ga4 0.00119 0.00179 0.00262
Br1 -0.00047 -0.00001 0.00082
Br2 -0.00083 0.00140 -0.00096
Br3 0.00099 -0.00079 -0.00139
Br4 0.00610 -0.00368 0.00377
Br5 0.00085 -0.00069 0.00041
Br6 0.00050 -0.00019 -0.00058
Br7 -0.00039 -0.00055 -0.00037
Br8 -0.00105 0.00070 0.00163
Br9 -0.00103 0.00028 -0.00029
Br10 -0.00080 -0.00065 0.00084
Br11 0.00082 -0.00123 -0.00036
Br12 0.00072 -0.00044 0.00001
Br13 0.00049 -0.00025 0.00015
Br14 0.00003 0.00030 0.00098
Br15 -0.00114 -0.00063 -0.00171
Br16 -0.00009 0.00023 -0.00010
Br17 0.00851 -0.00042 -0.00476
Br18 0.00021 0.00034 -0.00109
Br19 0.00000 -0.00007 -0.00078
Br20 -0.00025 0.00012 0.00019
Br21 -0.00004 -0.00053 0.00138
Br22 -0.00006 0.00022 -0.00070
Br23 0.00401 -0.00317 0.00039
Br24 0.00018 -0.00021 0.00003
Br25 -0.00026 -0.00058 -0.00106
Br26 0.00374 -0.00049 -0.00202
Br27 -0.08392 0.04188 -0.00283
Br28 0.00233 -0.00093 0.00266
Br29 -0.00004 0.00009 -0.00015
Br30 -0.00027 0.00139 0.00108
Br31 0.00132 0.00181 -0.00105
Br32 -0.00017 0.00398 0.00215
Ag1 -0.00017 0.00136 -0.00057
Ag2 0.00019 -0.00111 0.00033
Ag3 0.00287 -0.00402 0.01045
Ag4 0.00020 -0.00044 0.00033

Br27 moved by -0.01500 -0.00001 -0.00002
O1 0.00005 0.00092 0.00207
O2 0.00056 0.00208 0.00245
O3 0.00009 0.00066 0.00055
O4 -0.00069 -0.00060 -0.00156
Al1 -0.00005 0.00197 0.00239
Al2 0.00016 -0.00266 -0.00152
Al3 0.00240 -0.00223 -0.00063
Al4 -0.00144 0.00188 -0.00027
Cr1 -0.00022 -0.00072 -0.00229
Cr2 -0.05182 0.02911 0.00807
Cr3 0.00167 0.00264 0.00267
Cr4 0.00069 -0.00243 -0.00059
Ga1 -0.00370 0.00092 0.00033
Ga2 -0.00007 -0.00094 -0.00200
Ga3 -0.00109 -0.00262 -0.00057
Ga4 -0.00053 0.00268 -0.00271
Br1 -0.00040 0.00054 0.00078
Br2 -0.00024 0.00118 -0.00065
Br3 0.00109 -0.00079 -0.00177
Br4 -0.00531 0.00227 -0.00415
Br5 0.00017 -0.00188 0.00125
Br6 0.00037 -0.00037 -0.00101
Br7 -0.00026 0.00182 0.00087
Br8 -0.00103 0.00088 0.00153
Br9 -0.00110 0.00061 -0.00024
Br10 -0.00052 -0.00028 0.00078
Br11 0.00005 -0.00011 -0.00035
Br12 0.00141 -0.00045 0.00052
Br13 0.00036 -0.00063 -0.00006
Br14 -0.00087 0.00103 -0.00028
Br15 0.00239 0.00160 0.00007
Br16 -0.00075 0.00065 0.00001
Br17 -0.00929 -0.00127 0.00403
Br18 0.00006 0.00062 -0.00165
Br19 -0.00006 0.00035 -0.00030
Br20 -0.00033 0.00026 0.00037
Br21 -0.00022 -0.00043 0.00136
Br22 0.00116 0.00151 0.00126
Br23 -0.00329 0.00270 -0.00095
Br24 -0.00012 -0.00006 0.00106
Br25 -0.00020 -0.00080 -0.00096
Br26 -0.00652 -0.00360 0.00420
Br27 0.08171 -0.04133 0.00175
Br28 -0.00191 0.00235 -0.00066
Br29 0.00005 0.00021 -0.00016
Br30 -0.00087 0.00056 0.00057
Br31 0.00125 0.00226 -0.00099
Br32 0.00017 -0.00427 -0.00184
Ag1 -0.00031 0.00087 -0.00086
Ag2 0.00029 -0.00112 0.00109
Ag3 -0.00301 0.00485 -0.01139
Ag4 0.00008 -0.00038 0.00040

Br27 moved by 0.00151 0.01492 -0.00001
O1 -0.00384 -0.00027 0.00187
O2 0.00036 0.00187 0.00240
O3 0.00009 0.00052 0.00036
O4 -0.00043 -0.00042 -0.00104
Al1 -0.00004 0.00211 0.00202
Al2 0.00019 -0.00284 -0.00144
Al3 0.00204 -0.00196 -0.00035
Al4 -0.00138 0.00150 -0.00033
Cr1 0.00022 -0.00044 -0.00217
Cr2 -0.02387 0.02817 0.00649
Cr3 0.00087 0.00236 0.00208
Cr4 0.00097 -0.00203 -0.00049
Ga1 -0.00046 -0.00004 0.00011
Ga2 0.00009 -0.00086 -0.00180
Ga3 -0.00087 -0.00227 -0.00040
Ga4 0.00021 0.00444 -0.00140
Br1 -0.00036 0.00063 0.00065
Br2 -0.00038 0.00116 -0.00067
Br3 0.00103 -0.00076 -0.00165
Br4 -0.00153 -0.00044 -0.00179
Br5 0.00169 -0.00202 -0.00027
Br6 0.00039 -0.00044 -0.00089
Br7 -0.00123 0.00702 0.00064
Br8 -0.00105 0.00091 0.00157
Br9 -0.00112 0.00058 -0.00028
Br10 -0.00056 -0.00035 0.00075
Br11 -0.00012 -0.00022 -0.00036
Br12 0.00103 -0.00020 0.00054
Br13 0.00042 -0.00058 0.00012
Br14 -0.00075 0.00061 0.00002
Br15 -0.00343 0.01093 0.00001
Br16 -0.00065 0.00064 -0.00001
Br17 0.00324 -0.00264 -0.00106
Br18 0.00007 0.00058 -0.00154
Br19 -0.00011 0.00028 -0.00028
Br20 -0.00033 0.00022 0.00039
Br21 -0.00021 -0.00033 0.00132
Br22 0.00050 0.00236 0.00288
Br23 -0.00269 0.00001 -0.00084
Br24 0.00001 -0.00043 0.00070
Br25 -0.00022 -0.00077 -0.00098
Br26 -0.00032 -0.00314 0.00062
Br27 0.03299 -0.05012 -0.00623
Br28 -0.00115 0.00134 0.00008
Br29 0.00002 0.00025 -0.00016
Br30 -0.00012 0.00144 0.00129
Br31 0.00134 0.00213 -0.00099
Br32 0.00107 0.00175 0.00185
Ag1 -0.00016 0.00078 -0.00072
Ag2 0.00029 -0.00115 0.00099
Ag3 -0.00188 0.00043 -0.00184
Ag4 0.00011 -0.00031 0.00022

Br27 moved by -0.00151 -0.01492 0.00001
O1 0.00375 -0.00284 -0.00653
O2 -0.00024 0.00126 0.00220
O3 -0.00004 -0.00049 0.00070
O4 0.00037 0.00037 -0.00002
Al1 -0.00031 0.00241 0.00123
Al2 0.00015 -0.00169 -0.00181
Al3 0.00090 -0.00005 0.00014
Al4 -0.00156 0.00050 0.00055
Cr1 0.00059 0.00016 -0.00093
Cr2 0.02403 -0.02833 -0.00344
Cr3 -0.00041 0.00059 -0.00117
Cr4 -0.00141 -0.00089 -0.00044
Ga1 0.00022 0.00100 0.00380
Ga2 0.00017 -0.00014 -0.00214
Ga3 0.00024 -0.00222 0.00051
Ga4 0.00043 0.00005 0.00129
Br1 -0.00051 -0.00010 0.00094
Br2 -0.00069 0.00142 -0.00095
Br3 0.00105 -0.00082 -0.00151
Br4 0.00219 -0.00087 0.00129
Br5 -0.00062 -0.00056 0.00191
Br6 0.00049 -0.00011 -0.00070
Br7 0.00053 -0.00547 -0.00015
Br8 -0.00103 0.00067 0.00160
Br9 -0.00101 0.00031 -0.00025
Br10 -0.00076 -0.00058 0.00087
Br11 0.00097 -0.00111 -0.00035
Br12 0.00110 -0.00068 -0.00001
Br13 0.00042 -0.00030 -0.00003
Br14 -0.00010 0.00073 0.00068
Br15 0.00491 -0.01042 -0.00163
Br16 -0.00019 0.00024 -0.00008
Br17 -0.00436 0.00094 0.00047
Br18 0.00020 0.00038 -0.00120
Br19 0.00004 0.00000 -0.00080
Br20 -0.00025 0.00016 0.00017
Br21 -0.00006 -0.00062 0.00142
Br22 0.00060 -0.00060 -0.00225
Br23 0.00334 -0.00039 0.00027
Br24 0.00006 0.00015 0.00038
Br25 -0.00024 -0.00061 -0.00105
Br26 -0.00224 -0.00090 0.00140
Br27 -0.03314 0.04877 0.00449
Br28 0.00160 0.00005 0.00195
Br29 -0.00001 0.00005 -0.00014
Br30 -0.00101 0.00051 0.00037
Br31 0.00123 0.00194 -0.00106
Br32 -0.00110 -0.00202 -0.00156
Ag1 -0.00033 0.00144 -0.00070
Ag2 0.00019 -0.00108 0.00044
Ag3 0.00167 0.00029 0.00134
Ag4 0.00017 -0.00051 0.00051

Br27 moved by 0.00051 0.00502 0.01413
O1 -0.00883 0.00506 0.00090
O2 0.00046 0.00199 0.00252
O3 0.00002 0.00011 0.00026
O4 0.00013 -0.00043 -0.00009
Al1 -0.00005 0.00246 0.00107
Al2 0.00018 -0.00255 -0.00139
Al3 0.00143 -0.00105 -0.00002
Al4 -0.00154 0.00090 -0.00074
Cr1 0.00047 -0.00086 -0.00148
Cr2 -0.01528 0.01535 0.01983
Cr3 -0.00073 0.00348 0.00215
Cr4 0.00013 -0.00169 -0.00027
Ga1 0.00075 -0.00174 0.00280
Ga2 0.00006 -0.00070 -0.00234
Ga3 -0.00136 -0.00263 -0.00132
Ga4 0.00217 0.00292 -0.00029
Br1 -0.00037 0.00044 0.00067
Br2 -0.00037 0.00124 -0.00048
Br3 0.00095 -0.00074 -0.00145
Br4 0.00653 -0.00461 0.00094
Br5 -0.00143 -0.00163 0.00468
Br6 0.00025 -0.00055 -0.00059
Br7 -0.00070 0.00211 -0.00024
Br8 -0.00102 0.00083 0.00156
Br9 -0.00102 0.00040 -0.00012
Br10 -0.00061 -0.00036 0.00082
Br11 0.00025 -0.00052 -0.00041
Br12 0.00083 -0.00002 0.00024
Br13 0.00046 -0.00043 0.00004
Br14 0.00005 0.00027 0.00010
Br15 -0.00059 0.00359 -0.00224
Br16 -0.00058 0.00060 -0.00006
Br17 -0.00286 -0.00127 -0.00065
Br18 0.00014 0.00042 -0.00125
Br19 -0.00017 0.00049 0.00004
Br20 -0.00038 0.00023 0.00017
Br21 -0.00015 -0.00035 0.00133
Br22 0.00048 0.00423 0.00532
Br23 -0.00077 -0.00025 -0.00250
Br24 -0.00028 -0.00015 0.00063
Br25 -0.00027 -0.00055 -0.00085
Br26 -0.00362 -0.00273 0.00212
Br27 0.00992 -0.02273 -0.07692
Br28 -0.00062 0.00152 0.00199
Br29 0.00004 0.00022 -0.00001
Br30 -0.00018 0.00155 0.00143
Br31 0.00128 0.00209 -0.00108
Br32 0.00173 0.00618 0.00356
Ag1 -0.00013 0.00094 -0.00060
Ag2 0.00019 -0.00095 0.00061
Ag3 0.01486 -0.00967 0.04157
Ag4 0.00016 -0.00045 0.00004

Br27 moved by -0.00051 -0.00502 -0.01413
O1 0.00892 -0.00835 -0.00570
O2 -0.00033 0.00115 0.00208
O3 0.00002 -0.00010 0.00079
O4 -0.00019 0.00037 -0.00094
Al1 -0.00030 0.00207 0.00216
Al2 0.00017 -0.00196 -0.00186
Al3 0.00150 -0.00090 -0.00013
Al4 -0.00141 0.00110 0.00094
Cr1 0.00034 0.00056 -0.00162
Cr2 0.01452 -0.01505 -0.01655
Cr3 0.00118 -0.00048 -0.00121
Cr4 -0.00058 -0.00124 -0.00065
Ga1 -0.00098 0.00270 0.00111
Ga2 0.00019 -0.00030 -0.00159
Ga3 0.00073 -0.00187 0.00140
Ga4 -0.00152 0.00153 0.00018
Br1 -0.00051 0.00009 0.00092
Br2 -0.00070 0.00134 -0.00113
Br3 0.00113 -0.00084 -0.00171
Br4 -0.00577 0.00322 -0.00142
Br5 0.00255 -0.00092 -0.00315
Br6 0.00062 0.00000 -0.00099
Br7 0.00002 -0.00080 0.00074
Br8 -0.00106 0.00075 0.00160
Br9 -0.00111 0.00049 -0.00041
Br10 -0.00070 -0.00057 0.00080
Br11 0.00061 -0.00081 -0.00031
Br12 0.00130 -0.00087 0.00029
Br13 0.00038 -0.00045 0.00005
Br14 -0.00088 0.00106 0.00060
Br15 0.00191 -0.00265 0.00064
Br16 -0.00025 0.00026 -0.00004
Br17 0.00173 -0.00042 0.00009
Br18 0.00013 0.00054 -0.00148
Br19 0.00009 -0.00019 -0.00111
Br20 -0.00020 0.00015 0.00038
Br21 -0.00012 -0.00061 0.00141
Br22 0.00059 -0.00234 -0.00453
Br23 0.00138 -0.00013 0.00194
Br24 0.00034 -0.00012 0.00045
Br25 -0.00020 -0.00083 -0.00117
Br26 0.00101 -0.00135 -0.00007
Br27 -0.00808 0.02026 0.07783
Br28 0.00112 -0.00019 0.00002
Br29 -0.00003 0.00008 -0.00030
Br30 -0.00095 0.00041 0.00023
Br31 0.00129 0.00197 -0.00098
Br32 -0.00181 -0.00661 -0.00333
Ag1 -0.00035 0.00129 -0.00082
Ag2 0.00029 -0.00127 0.00081
Ag3 -0.01619 0.01121 -0.04493
Ag4 0.00012 -0.00037 0.00068

Br29 moved by 0.01500 0.00001 0.00002
O1 -0.00044 -0.00169 -0.00194
O2 0.01431 0.00758 0.00741
O3 0.00037 0.00020 0.00058
O4 0.00006 -0.00030 -0.00067
Al1 0.00001 0.00173 0.00120
Al2 -0.00061 -0.00204 -0.00172
Al3 0.00149 -0.00145 -0.00017
Al4 -0.00246 0.00227 0.00100
Cr1 -0.00025 -0.00168 -0.00580
Cr2 -0.00014 0.00028 0.00144
Cr3 -0.00046 0.00145 0.00075
Cr4 -0.00078 -0.00156 -0.00037
Ga1 -0.00012 0.00080 0.00176
Ga2 0.11694 -0.04067 0.03119
Ga3 -0.00244 -0.00581 0.00370
Ga4 0.00180 0.00160 -0.00099
Br1 -0.00029 0.00033 0.00080
Br2 0.00009 0.00227 -0.00172
Br3 0.00081 -0.00080 -0.00146
Br4 0.00039 -0.00062 -0.00032
Br5 0.00038 -0.00118 0.00058
Br6 0.00096 0.00010 -0.00087
Br7 -0.00003 0.00068 0.00085
Br8 -0.00059 0.00053 0.00132
Br9 0.00550 -0.00599 0.00036
Br10 0.00259 -0.00165 0.00424
Br11 0.00051 -0.00068 -0.00032
Br12 0.00107 -0.00050 0.00025
Br13 0.00109 -0.00127 0.00002
Br14 -0.00012 0.00042 0.00026
Br15 0.00060 0.00034 -0.00070
Br16 -0.00046 0.00052 -0.00003
Br17 -0.00065 -0.00081 -0.00004
Br18 0.00095 0.00085 -0.00151
Br19 0.00336 -0.00057 -0.00024
Br20 0.00047 -0.00012 0.00031
Br21 0.00006 -0.00059 0.00150
Br22 0.00099 0.00182 0.00050
Br23 0.00027 -0.00015 -0.00029
Br24 -0.00059 -0.00027 0.00165
Br25 0.00103 -0.00251 -0.00116
Br26 -0.00118 -0.00201 0.00090
Br27 0.00053 -0.00095 -0.00079
Br28 0.00018 0.00076 0.00098
Br29 -0.14725 0.03777 -0.04496
Br30 -0.00072 0.00207 0.00233
Br31 0.00130 0.00226 -0.00091
Br32 0.00000 -0.00020 0.00017
Ag1 -0.00016 0.00113 -0.00072
Ag2 -0.00102 -0.00043 0.00067
Ag3 -0.00027 0.00043 -0.00042
Ag4 0.00293 0.00830 0.00138

Br29 moved by -0.01500 -0.00001 -0.00002
O1 0.00034 -0.00143 -0.00267
O2 -0.01457 -0.00457 -0.00296
O3 -0.00032 -0.00017 0.00048
O4 -0.00012 0.00025 -0.00039
Al1 -0.00035 0.00278 0.00206
Al2 0.00096 -0.00249 -0.00154
Al3 0.00146 -0.00056 -0.00004
Al4 -0.00048 -0.00028 -0.00079
Cr1 0.00102 0.00141 0.00273
Cr2 -0.00069 -0.00001 0.00168
Cr3 0.00093 0.00150 0.00016
Cr4 0.00033 -0.00137 -0.00055
Ga1 -0.00014 0.00020 0.00217
Ga2 -0.12387 0.04288 -0.03792
Ga3 0.00180 0.00136 -0.00361
Ga4 -0.00118 0.00289 0.00089
Br1 -0.00058 0.00020 0.00079
Br2 -0.00114 0.00029 0.00011
Br3 0.00126 -0.00078 -0.00170
Br4 0.00027 -0.00071 -0.00019
Br5 0.00069 -0.00140 0.00104
Br6 -0.00009 -0.00065 -0.00072
Br7 -0.00064 0.00063 -0.00035
Br8 -0.00149 0.00105 0.00184
Br9 -0.00776 0.00707 -0.00087
Br10 -0.00394 0.00075 -0.00270
Br11 0.00035 -0.00065 -0.00039
Br12 0.00106 -0.00038 0.00028
Br13 -0.00025 0.00039 0.00007
Br14 -0.00073 0.00092 0.00045
Br15 0.00073 0.00059 -0.00093
Br16 -0.00038 0.00036 -0.00006
Br17 -0.00046 -0.00090 -0.00053
Br18 -0.00068 0.00013 -0.00122
Br19 -0.00329 0.00080 -0.00079
Br20 -0.00101 0.00049 0.00023
Br21 -0.00033 -0.00036 0.00123
Br22 0.00011 -0.00009 0.00008
Br23 0.00032 -0.00021 -0.00028
Br24 0.00065 0.00000 -0.00058
Br25 -0.00151 0.00115 -0.00087
Br26 -0.00141 -0.00205 0.00115
Br27 0.00061 -0.00100 -0.00085
Br28 0.00028 0.00062 0.00105
Br29 0.15481 -0.04067 0.04760
Br30 -0.00039 -0.00014 -0.00067
Br31 0.00128 0.00180 -0.00113
Br32 -0.00001 -0.00010 0.00014
Ag1 -0.00032 0.00110 -0.00070
Ag2 0.00152 -0.00180 0.00077
Ag3 -0.00002 0.00039 -0.00031
Ag4 -0.00260 -0.00925 -0.00069

Br29 moved by 0.00151 0.01492 -0.00001
O1 0.00010 -0.00145 -0.00252
O2 0.00513 0.00039 0.00408
O3 -0.00010 -0.00014 0.00091
O4 0.00042 0.00117 -0.00028
Al1 -0.00049 0.00076 0.00141
Al2 0.00094 -0.00256 -0.00201
Al3 0.00133 -0.00074 -0.00051
Al4 -0.00094 -0.00136 -0.00160
Cr1 -0.00051 0.00252 -0.00302
Cr2 -0.00032 -0.00032 0.00175
Cr3 -0.00045 0.00000 0.00102
Cr4 -0.00046 -0.00094 -0.00068
Ga1 -0.00003 0.00027 0.00247
Ga2 -0.02262 0.01540 -0.00916
Ga3 -0.00203 -0.00149 -0.00034
Ga4 -0.00043 0.00267 0.00019
Br1 -0.00058 0.00018 0.00094
Br2 0.00225 0.00255 -0.00171
Br3 0.00097 -0.00043 -0.00144
Br4 0.00002 -0.00045 -0.00024
Br5 0.00074 -0.00143 0.00080
Br6 0.00154 0.00221 -0.00181
Br7 -0.00013 0.00040 0.00045
Br8 -0.00148 0.00112 0.00202
Br9 -0.01024 0.00658 0.00047
Br10 -0.00368 -0.00159 -0.00206
Br11 0.00062 -0.00083 -0.00029
Br12 0.00099 -0.00034 0.00015
Br13 -0.00028 0.00080 0.00016
Br14 -0.00058 0.00086 0.00045
Br15 0.00070 0.00058 -0.00096
Br16 -0.00034 0.00038 0.00001
Br17 -0.00035 -0.00078 -0.00030
Br18 0.00000 0.00111 -0.00109
Br19 -0.00025 -0.00004 -0.00078
Br20 0.00010 -0.00008 0.00035
Br21 -0.00031 -0.00031 0.00131
Br22 0.00063 0.00069 0.00066
Br23 0.00014 -0.00011 -0.00051
Br24 0.00002 0.00029 -0.00072
Br25 -0.00241 0.00419 -0.00051
Br26 -0.00096 -0.00140 0.00121
Br27 0.00050 -0.00087 -0.00077
Br28 0.00025 0.00060 0.00104
Br29 0.02396 -0.03997 0.00512
Br30 0.00347 0.00253 0.00699
Br31 0.00135 0.00189 -0.00096
Br32 -0.00006 -0.00010 0.00006
Ag1 -0.00021 0.00103 -0.00067
Ag2 0.00137 -0.00224 0.00115
Ag3 -0.00011 0.00049 -0.00042
Ag4 0.00278 0.00830 0.00019

Br29 moved by -0.00151 -0.01492 0.00001
O1 -0.00020 -0.00167 -0.00208
O2 -0.00492 0.00282 0.00053
O3 0.00015 0.00017 0.00016
O4 -0.00048 -0.00123 -0.00077
Al1 0.00014 0.00378 0.00183
Al2 -0.00060 -0.00196 -0.00125
Al3 0.00162 -0.00126 0.00030
Al4 -0.00200 0.00337 0.00183
Cr1 0.00131 -0.00284 -0.00012
Cr2 -0.00050 0.00059 0.00137
Cr3 0.00091 0.00295 -0.00010
Cr4 0.00001 -0.00199 -0.00025
Ga1 -0.00023 0.00074 0.00145
Ga2 0.02293 -0.01683 0.00523
Ga3 0.00137 -0.00303 0.00051
Ga4 0.00106 0.00181 -0.00030
Br1 -0.00029 0.00035 0.00065
Br2 -0.00339 -0.00001 0.00011
Br3 0.00111 -0.00116 -0.00172
Br4 0.00064 -0.00088 -0.00027
Br5 0.00034 -0.00114 0.00082
Br6 -0.00065 -0.00268 0.00017
Br7 -0.00055 0.00092 0.00007
Br8 -0.00060 0.00046 0.00114
Br9 0.00799 -0.00563 -0.00097
Br10 0.00239 0.00064 0.00369
Br11 0.00023 -0.00050 -0.00042
Br12 0.00114 -0.00055 0.00039
Br13 0.00113 -0.00169 -0.00007
Br14 -0.00027 0.00048 0.00026
Br15 0.00063 0.00035 -0.00067
Br16 -0.00050 0.00050 -0.00010
Br17 -0.00076 -0.00094 -0.00027
Br18 0.00028 -0.00014 -0.00163
Br19 0.00021 0.00031 -0.00032
Br20 -0.00067 0.00046 0.00022
Br21 0.00004 -0.00065 0.00143
Br22 0.00048 0.00106 -0.00008
Br23 0.00045 -0.00025 -0.00006
Br24 0.00005 -0.00057 0.00182
Br25 0.00201 -0.00569 -0.00151
Br26 -0.00163 -0.00265 0.00084
Br27 0.00063 -0.00108 -0.00086
Br28 0.00021 0.00078 0.00099
Br29 -0.02362 0.04177 -0.00524
Br30 -0.00469 -0.00063 -0.00548
Br31 0.00123 0.00217 -0.00108
Br32 0.00004 -0.00019 0.00026
Ag1 -0.00028 0.00120 -0.00075
Ag2 -0.00088 0.00002 0.00028
Ag3 -0.00017 0.00033 -0.00031
Ag4 -0.00286 -0.01015 0.00036

Br29 moved by 0.00051 0.00502 0.01413
O1 -0.00010 -0.00175 -0.00192
O2 0.00438 0.00226 0.00025
O3 0.00008 0.00007 0.00102
O4 -0.00002 0.00028 -0.00076
Al1 -0.00014 0.00147 0.00211
Al2 0.00041 -0.00251 -0.00237
Al3 0.00132 -0.00118 -0.00070
Al4 -0.00123 0.00042 0.00003
Cr1 -0.00195 -0.00073 -0.00176
Cr2 -0.00023 0.00012 0.00139
Cr3 0.00018 0.00106 0.00062
Cr4 -0.00049 -0.00135 -0.00063
Ga1 -0.00011 0.00069 0.00174
Ga2 0.02690 -0.00796 0.01271
Ga3 -0.00067 -0.00286 0.00147
Ga4 0.00000 0.00270 -0.00122
Br1 -0.00043 0.00036 0.00110
Br2 -0.00040 0.00163 -0.00107
Br3 0.00102 -0.00063 -0.00158
Br4 0.00021 -0.00061 -0.00022
Br5 0.00029 -0.00148 0.00157
Br6 0.00061 -0.00008 -0.00092
Br7 -0.00003 0.00061 0.00047
Br8 -0.00123 0.00094 0.00187
Br9 -0.00637 0.00532 -0.00099
Br10 0.00417 -0.00258 0.00545
Br11 0.00059 -0.00066 -0.00036
Br12 0.00106 -0.00047 0.00028
Br13 0.00016 0.00009 0.00000
Br14 -0.00051 0.00076 0.00037
Br15 0.00058 0.00041 -0.00069
Br16 -0.00038 0.00047 0.00003
Br17 -0.00041 -0.00084 0.00001
Br18 0.00012 0.00099 -0.00132
Br19 0.00119 -0.00012 -0.00018
Br20 -0.00004 -0.00004 0.00035
Br21 -0.00015 -0.00045 0.00153
Br22 0.00086 0.00123 0.00004
Br23 0.00024 -0.00014 -0.00035
Br24 0.00031 -0.00101 0.00189
Br25 -0.00067 0.00059 -0.00106
Br26 -0.00123 -0.00189 0.00096
Br27 0.00055 -0.00095 -0.00065
Br28 0.00010 0.00076 0.00105
Br29 -0.03570 -0.00413 -0.02432
Br30 0.00264 0.00289 0.00574
Br31 0.00144 0.00199 -0.00097
Br32 -0.00001 -0.00023 0.00020
Ag1 -0.00025 0.00110 -0.00092
Ag2 0.00101 -0.00170 0.00119
Ag3 0.00014 0.00051 -0.00072
Ag4 0.00214 0.00666 0.00023

Br29 moved by -0.00051 -0.00502 -0.01413
O1 -0.00001 -0.00137 -0.00268
O2 -0.00421 0.00091 0.00438
O3 -0.00003 -0.00003 0.00005
O4 -0.00004 -0.00033 -0.00030
Al1 -0.00020 0.00304 0.00115
Al2 -0.00007 -0.00202 -0.00089
Al3 0.00162 -0.00084 0.00048
Al4 -0.00171 0.00158 0.00018
Cr1 0.00276 0.00043 -0.00137
Cr2 -0.00060 0.00016 0.00172
Cr3 0.00029 0.00190 0.00029
Cr4 0.00004 -0.00157 -0.00030
Ga1 -0.00015 0.00032 0.00218
Ga2 -0.02628 0.00697 -0.01614
Ga3 0.00001 -0.00163 -0.00131
Ga4 0.00062 0.00180 0.00110
Br1 -0.00044 0.00017 0.00049
Br2 -0.00065 0.00095 -0.00056
Br3 0.00105 -0.00095 -0.00158
Br4 0.00045 -0.00072 -0.00029
Br5 0.00077 -0.00110 0.00007
Br6 0.00026 -0.00047 -0.00068
Br7 -0.00064 0.00071 0.00005
Br8 -0.00085 0.00064 0.00129
Br9 0.00424 -0.00444 0.00044
Br10 -0.00554 0.00169 -0.00389
Br11 0.00027 -0.00068 -0.00035
Br12 0.00107 -0.00042 0.00025
Br13 0.00068 -0.00097 0.00010
Br14 -0.00034 0.00058 0.00033
Br15 0.00075 0.00052 -0.00094
Br16 -0.00046 0.00041 -0.00012
Br17 -0.00070 -0.00088 -0.00058
Br18 0.00016 -0.00001 -0.00142
Br19 -0.00121 0.00038 -0.00091
Br20 -0.00054 0.00043 0.00021
Br21 -0.00012 -0.00051 0.00121
Br22 0.00024 0.00051 0.00053
Br23 0.00035 -0.00022 -0.00022
Br24 -0.00024 0.00070 -0.00077
Br25 0.00021 -0.00197 -0.00097
Br26 -0.00135 -0.00217 0.00109
Br27 0.00059 -0.00100 -0.00098
Br28 0.00036 0.00062 0.00098
Br29 0.03545 0.00470 0.02351
Br30 -0.00385 -0.00101 -0.00420
Br31 0.00113 0.00207 -0.00107
Br32 -0.00001 -0.00007 0.00011
Ag1 -0.00023 0.00113 -0.00051
Ag2 -0.00053 -0.00052 0.00023
Ag3 -0.00041 0.00032 -0.00002
Ag4 -0.00194 -0.00771 0.00059

Ag1 moved by 0.01500 0.00001 0.00002
O1 0.00084 0.00041 -0.00130
O2 0.00004 0.00187 0.00186
O3 0.00145 0.00131 -0.00103
O4 0.00027 0.00007 -0.00016
Al1 -0.00130 0.00225 0.00130
Al2 0.00897 -0.00764 0.00159
Al3 -0.00314 -0.00365 -0.00162
Al4 -0.00144 0.00096 -0.00100
Cr1 0.00075 -0.00036 -0.00128
Cr2 -0.00135 -0.00017 0.00061
Cr3 0.00005 0.00161 0.00036
Cr4 0.00240 -0.00274 0.00218
Ga1 0.00253 -0.00696 -0.00380
Ga2 -0.00004 -0.00064 -0.00194
Ga3 0.00027 -0.00269 0.00068
Ga4 -0.00053 0.00174 0.00049
Br1 -0.00157 0.00008 -0.00029
Br2 -0.00074 0.00160 -0.00124
Br3 0.00191 -0.00088 -0.00166
Br4 0.00056 -0.00070 -0.00002
Br5 0.00060 -0.00126 0.00073
Br6 0.00041 -0.00037 -0.00089
Br7 -0.00074 0.00085 0.00013
Br8 -0.00311 0.00170 0.00173
Br9 -0.00109 0.00051 -0.00027
Br10 -0.00063 -0.00044 0.00082
Br11 0.00386 -0.00277 0.01785
Br12 0.02128 -0.00963 0.01614
Br13 0.00025 -0.00039 0.00035
Br14 -0.00037 0.00065 0.00040
Br15 0.00078 0.00121 0.00040
Br16 0.00223 0.00307 0.00108
Br17 -0.00046 -0.00081 -0.00023
Br18 0.00029 0.00068 -0.00107
Br19 -0.00014 0.00019 -0.00064
Br20 -0.00051 0.00029 0.00005
Br21 0.00652 0.00561 -0.01156
Br22 0.00047 0.00087 0.00006
Br23 0.00067 -0.00025 -0.00039
Br24 0.00034 -0.00019 0.00037
Br25 -0.00003 -0.00095 -0.00066
Br26 -0.00125 -0.00204 0.00117
Br27 0.00064 -0.00089 -0.00073
Br28 0.00083 0.00060 0.00115
Br29 0.00008 0.00018 -0.00018
Br30 -0.00063 0.00102 0.00075
Br31 0.00164 0.00239 -0.00077
Br32 -0.00129 0.00112 0.00057
Ag1 -0.04034 0.01499 -0.02076
Ag2 0.00036 -0.00121 0.00060
Ag3 -0.00024 0.00014 -0.00047
Ag4 -0.00037 -0.00034 0.00055

Ag1 moved by -0.01500 -0.00001 -0.00002
O1 -0.00093 -0.00351 -0.00329
O2 0.00008 0.00127 0.00273
O3 -0.00134 -0.00135 0.00210
O4 -0.00033 -0.00012 -0.00089
Al1 0.00095 0.00228 0.00196
Al2 -0.00854 0.00311 -0.00487
Al3 0.00605 0.00162 0.00140
Al4 -0.00150 0.00104 0.00121
Cr1 0.00006 0.00006 -0.00183
Cr2 0.00052 0.00044 0.00251
Cr3 0.00042 0.00134 0.00055
Cr4 -0.00283 -0.00021 -0.00308
Ga1 -0.00280 0.00796 0.00769
Ga2 0.00030 -0.00037 -0.00198
Ga3 -0.00090 -0.00181 -0.00056
Ga4 0.00115 0.00275 -0.00060
Br1 0.00071 0.00045 0.00188
Br2 -0.00033 0.00097 -0.00038
Br3 0.00017 -0.00070 -0.00151
Br4 0.00010 -0.00063 -0.00048
Br5 0.00047 -0.00132 0.00088
Br6 0.00046 -0.00018 -0.00071
Br7 0.00006 0.00047 0.00039
Br8 0.00103 -0.00012 0.00144
Br9 -0.00104 0.00037 -0.00026
Br10 -0.00069 -0.00049 0.00080
Br11 -0.00324 0.00139 -0.01840
Br12 -0.02046 0.00975 -0.01642
Br13 0.00059 -0.00049 -0.00026
Br14 -0.00048 0.00069 0.00031
Br15 0.00054 -0.00028 -0.00202
Br16 -0.00301 -0.00222 -0.00114
Br17 -0.00065 -0.00091 -0.00034
Br18 -0.00002 0.00028 -0.00166
Br19 0.00008 0.00008 -0.00045
Br20 -0.00007 0.00010 0.00051
Br21 -0.00625 -0.00638 0.01357
Br22 0.00063 0.00087 0.00052
Br23 -0.00008 -0.00011 -0.00017
Br24 -0.00028 -0.00009 0.00071
Br25 -0.00044 -0.00044 -0.00137
Br26 -0.00134 -0.00202 0.00088
Br27 0.00050 -0.00105 -0.00091
Br28 -0.00037 0.00078 0.00088
Br29 -0.00007 0.00012 -0.00013
Br30 -0.00052 0.00091 0.00089
Br31 0.00094 0.00167 -0.00126
Br32 0.00125 -0.00139 -0.00026
Ag1 0.04068 -0.01379 0.02069
Ag2 0.00012 -0.00101 0.00082
Ag3 -0.00004 0.00068 -0.00026
Ag4 0.00065 -0.00048 0.00018

Ag1 moved by 0.00151 0.01492 -0.00001
O1 -0.00062 -0.00370 -0.00278
O2 0.00004 0.00132 0.00269
O3 0.00264 0.00290 0.00123
O4 0.00006 0.00021 -0.00088
Al1 -0.00033 0.00170 0.00213
Al2 0.00004 -0.00710 0.00137
Al3 -0.00896 0.00462 -0.00352
Al4 -0.00149 0.00097 -0.00033
Cr1 0.00037 -0.00020 -0.00218
Cr2 -0.00030 0.00181 0.00183
Cr3 0.00049 0.00133 0.00157
Cr4 -0.00108 -0.00296 -0.00282
Ga1 -0.00221 0.00524 0.00455
Ga2 0.00004 -0.00033 -0.00204
Ga3 -0.00074 -0.00168 -0.00041
Ga4 0.00026 0.00450 -0.00020
Br1 -0.00021 0.00112 0.00035
Br2 -0.00034 0.00102 -0.00058
Br3 0.00113 -0.00050 -0.00192
Br4 0.00031 -0.00074 -0.00044
Br5 0.00075 -0.00190 0.00097
Br6 0.00049 -0.00016 -0.00091
Br7 -0.00042 0.00090 0.00063
Br8 -0.00177 0.00186 0.00154
Br9 -0.00104 0.00047 -0.00025
Br10 -0.00054 -0.00056 0.00089
Br11 -0.00377 -0.00026 -0.00936
Br12 -0.00861 0.00294 -0.00617
Br13 0.00040 -0.00035 0.00015
Br14 -0.00044 0.00078 0.00028
Br15 0.00054 -0.00021 -0.00157
Br16 0.00874 0.01001 0.00462
Br17 -0.00116 -0.00173 -0.00022
Br18 0.00019 0.00083 -0.00170
Br19 0.00010 -0.00001 -0.00053
Br20 -0.00027 0.00029 0.00056
Br21 0.00265 0.00205 -0.00288
Br22 0.00056 0.00081 0.00047
Br23 0.00055 -0.00047 -0.00133
Br24 0.00021 -0.00088 0.00050
Br25 -0.00020 -0.00077 -0.00090
Br26 -0.00136 -0.00205 0.00103
Br27 0.00082 -0.00132 -0.00088
Br28 0.00197 -0.00109 0.00082
Br29 0.00003 0.00006 -0.00014
Br30 -0.00057 0.00093 0.00099
Br31 0.00244 0.00201 0.00043
Br32 0.00054 -0.00121 -0.00002
Ag1 0.01028 -0.02021 0.01494
Ag2 0.00015 -0.00138 0.00091
Ag3 -0.00049 0.00134 -0.00059
Ag4 0.00014 -0.00021 0.00006

Ag1 moved by -0.00151 -0.01492 0.00001
O1 0.00053 0.00059 -0.00182
O2 0.00008 0.00182 0.00190
O3 -0.00256 -0.00291 -0.00017
O4 -0.00012 -0.00026 -0.00018
Al1 -0.00002 0.00283 0.00113
Al2 0.00029 0.00261 -0.00464
Al3 0.01200 -0.00669 0.00334
Al4 -0.00145 0.00104 0.00055
Cr1 0.00043 -0.00009 -0.00093
Cr2 -0.00055 -0.00153 0.00129
Cr3 -0.00001 0.00162 -0.00063
Cr4 0.00061 0.00008 0.00190
Ga1 0.00192 -0.00427 -0.00069
Ga2 0.00022 -0.00067 -0.00189
Ga3 0.00013 -0.00281 0.00052
Ga4 0.00036 -0.00001 0.00008
Br1 -0.00066 -0.00060 0.00125
Br2 -0.00073 0.00156 -0.00104
Br3 0.00095 -0.00108 -0.00124
Br4 0.00036 -0.00059 -0.00007
Br5 0.00032 -0.00067 0.00065
Br6 0.00039 -0.00038 -0.00069
Br7 -0.00026 0.00041 -0.00012
Br8 -0.00030 -0.00029 0.00162
Br9 -0.00109 0.00042 -0.00028
Br10 -0.00078 -0.00037 0.00073
Br11 0.00463 -0.00089 0.00850
Br12 0.01046 -0.00374 0.00664
Br13 0.00043 -0.00053 -0.00006
Br14 -0.00041 0.00057 0.00043
Br15 0.00079 0.00114 -0.00005
Br16 -0.00998 -0.01021 -0.00498
Br17 0.00006 0.00002 -0.00035
Br18 0.00008 0.00013 -0.00104
Br19 -0.00016 0.00029 -0.00055
Br20 -0.00030 0.00008 0.00000
Br21 -0.00288 -0.00305 0.00565
Br22 0.00054 0.00093 0.00011
Br23 0.00005 0.00011 0.00073
Br24 -0.00014 0.00060 0.00059
Br25 -0.00026 -0.00061 -0.00113
Br26 -0.00123 -0.00201 0.00102
Br27 0.00032 -0.00063 -0.00076
Br28 -0.00152 0.00248 0.00121
Br29 -0.00002 0.00023 -0.00017
Br30 -0.00057 0.00100 0.00065
Br31 0.00012 0.00206 -0.00248
Br32 -0.00057 0.00093 0.00034
Ag1 -0.01017 0.02332 -0.01589
Ag2 0.00033 -0.00084 0.00051
Ag3 0.00021 -0.00052 -0.00014
Ag4 0.00014 -0.00061 0.00067

Ag1 moved by 0.00051 0.00502 0.01413
O1 -0.00004 -0.00186 -0.00162
O2 0.00003 0.00180 0.00141
O3 0.00077 0.00038 0.00472
O4 -0.00004 -0.00022 -0.00196
Al1 -0.00061 0.00325 0.00439
Al2 -0.00372 0.00060 -0.00724
Al3 -0.00378 0.00059 -0.00440
Al4 -0.00137 0.00098 0.00135
Cr1 0.00092 -0.00131 -0.00134
Cr2 -0.00070 0.00110 0.00122
Cr3 0.00042 0.00206 0.00169
Cr4 0.00578 -0.00604 -0.00395
Ga1 -0.00090 0.00026 0.00012
Ga2 0.00013 -0.00015 -0.00056
Ga3 -0.00044 -0.00250 0.00093
Ga4 0.00047 0.00275 -0.00075
Br1 -0.00041 0.00015 0.00254
Br2 -0.00060 0.00138 -0.00102
Br3 0.00142 -0.00133 -0.00276
Br4 0.00040 -0.00080 -0.00036
Br5 0.00056 -0.00147 0.00096
Br6 0.00010 -0.00059 -0.00156
Br7 -0.00114 0.00127 0.00050
Br8 -0.00064 0.00033 0.00200
Br9 -0.00091 0.00013 -0.00060
Br10 -0.00074 -0.00015 0.00019
Br11 0.00984 -0.00273 0.04047
Br12 0.01462 -0.00757 0.00650
Br13 0.00037 -0.00047 -0.00028
Br14 -0.00045 0.00055 0.00002
Br15 0.00064 0.00013 -0.00040
Br16 0.00381 0.00381 0.00154
Br17 -0.00081 -0.00128 0.00007
Br18 0.00031 0.00030 -0.00213
Br19 0.00007 0.00012 -0.00075
Br20 -0.00119 0.00084 0.00033
Br21 -0.00766 -0.00448 0.01069
Br22 0.00069 0.00110 -0.00004
Br23 0.00070 -0.00040 -0.00097
Br24 -0.00009 -0.00015 0.00071
Br25 -0.00033 -0.00053 -0.00137
Br26 -0.00140 -0.00212 0.00065
Br27 0.00079 -0.00112 -0.00072
Br28 0.00103 0.00003 0.00123
Br29 0.00001 0.00016 -0.00037
Br30 -0.00093 0.00125 0.00068
Br31 0.00178 0.00253 0.00028
Br32 0.00014 -0.00010 0.00043
Ag1 -0.01700 0.01064 -0.05176
Ag2 0.00011 -0.00100 0.00130
Ag3 -0.00036 0.00054 -0.00068
Ag4 0.00033 -0.00066 0.00066

Ag1 moved by -0.00051 -0.00502 -0.01413
O1 -0.00007 -0.00126 -0.00299
O2 0.00009 0.00133 0.00319
O3 -0.00072 -0.00035 -0.00367
O4 -0.00002 0.00017 0.00092
Al1 0.00029 0.00126 -0.00116
Al2 0.00405 -0.00515 0.00402
Al3 0.00674 -0.00257 0.00420
Al4 -0.00157 0.00103 -0.00113
Cr1 -0.00013 0.00102 -0.00178
Cr2 -0.00013 -0.00082 0.00190
Cr3 0.00006 0.00089 -0.00077
Cr4 -0.00624 0.00312 0.00301
Ga1 0.00064 0.00076 0.00382
Ga2 0.00013 -0.00086 -0.00337
Ga3 -0.00018 -0.00198 -0.00083
Ga4 0.00015 0.00175 0.00063
Br1 -0.00046 0.00039 -0.00096
Br2 -0.00047 0.00120 -0.00060
Br3 0.00065 -0.00025 -0.00040
Br4 0.00027 -0.00054 -0.00015
Br5 0.00051 -0.00111 0.00066
Br6 0.00078 0.00005 -0.00003
Br7 0.00049 0.00002 0.00002
Br8 -0.00144 0.00125 0.00116
Br9 -0.00122 0.00077 0.00007
Br10 -0.00057 -0.00077 0.00143
Br11 -0.00798 0.00082 -0.03866
Br12 -0.01246 0.00671 -0.00578
Br13 0.00047 -0.00040 0.00038
Br14 -0.00040 0.00079 0.00068
Br15 0.00068 0.00080 -0.00123
Br16 -0.00473 -0.00313 -0.00161
Br17 -0.00030 -0.00044 -0.00064
Br18 -0.00005 0.00067 -0.00060
Br19 -0.00014 0.00016 -0.00034
Br20 0.00061 -0.00046 0.00024
Br21 0.00780 0.00368 -0.00819
Br22 0.00041 0.00064 0.00062
Br23 -0.00010 0.00005 0.00040
Br24 0.00015 -0.00013 0.00037
Br25 -0.00013 -0.00085 -0.00066
Br26 -0.00119 -0.00194 0.00140
Br27 0.00035 -0.00083 -0.00092
Br28 -0.00057 0.00135 0.00079
Br29 0.00000 0.00014 0.00006
Br30 -0.00021 0.00068 0.00096
Br31 0.00078 0.00153 -0.00232
Br32 -0.00014 -0.00021 -0.00012
Ag1 0.01512 -0.00786 0.04782
Ag2 0.00038 -0.00123 0.00012
Ag3 0.00008 0.00029 -0.00005
Ag4 -0.00006 -0.00016 0.00007

Ag3 moved by 0.01500 0.00001 0.00002
O1 0.00125 0.00014 -0.00381
O2 0.00034 0.00166 0.00257
O3 0.00092 0.00220 0.00171
O4 -0.00008 0.00028 -0.00097
Al1 0.00041 0.00180 0.00225
Al2 -0.00067 -0.00284 -0.00119
Al3 0.00383 -0.00856 -0.00619
Al4 -0.00161 0.00086 0.00019
Cr1 0.00021 -0.00001 -0.00165
Cr2 0.00233 -0.00116 0.00442
Cr3 0.00056 0.00124 0.00073
Cr4 -0.00118 -0.00179 -0.00138
Ga1 -0.00497 -0.00216 0.00033
Ga2 0.00018 -0.00055 -0.00302
Ga3 -0.00149 -0.00219 -0.00012
Ga4 0.00966 -0.00291 0.00279
Br1 -0.00035 0.00030 0.00085
Br2 -0.00035 0.00143 -0.00053
Br3 0.00093 -0.00073 -0.00169
Br4 0.00011 -0.00057 -0.00052
Br5 0.00634 0.00471 -0.01161
Br6 0.00036 -0.00026 -0.00102
Br7 0.00004 0.00058 0.00015
Br8 -0.00068 0.00073 0.00141
Br9 -0.00087 0.00024 0.00010
Br10 -0.00061 -0.00047 0.00097
Br11 0.00051 -0.00058 -0.00024
Br12 0.00161 -0.00048 0.00044
Br13 0.00049 -0.00041 0.00001
Br14 -0.00049 0.00074 0.00026
Br15 0.00105 0.00083 -0.00056
Br16 -0.00201 0.00197 0.00043
Br17 -0.00163 -0.00105 -0.00133
Br18 -0.00002 0.00082 -0.00184
Br19 0.00082 0.00005 -0.00057
Br20 -0.00007 0.00016 0.00050
Br21 -0.00008 -0.00043 0.00129
Br22 0.00051 0.00077 0.00015
Br23 -0.00013 0.00002 -0.00042
Br24 -0.00187 0.00064 0.00066
Br25 -0.00027 -0.00062 -0.00102
Br26 -0.00128 -0.00199 0.00101
Br27 0.00338 -0.00307 0.01638
Br28 0.02008 -0.00844 0.01620
Br29 -0.00012 0.00019 0.00013
Br30 -0.00052 0.00093 0.00085
Br31 0.00146 0.00276 0.00021
Br32 0.00279 0.00239 0.00133
Ag1 -0.00034 0.00077 -0.00083
Ag2 -0.00027 -0.00106 0.00092
Ag3 -0.03847 0.01365 -0.01900
Ag4 0.00025 -0.00050 0.00027

Ag3 moved by -0.01500 -0.00001 -0.00002
O1 -0.00130 -0.00333 -0.00078
O2 -0.00023 0.00147 0.00203
O3 -0.00087 -0.00216 -0.00064
O4 0.00002 -0.00033 -0.00009
Al1 -0.00075 0.00272 0.00101
Al2 0.00101 -0.00169 -0.00207
Al3 -0.00090 0.00655 0.00594
Al4 -0.00134 0.00114 0.00003
Cr1 0.00060 -0.00028 -0.00146
Cr2 -0.00314 0.00141 -0.00126
Cr3 -0.00008 0.00171 0.00019
Cr4 0.00073 -0.00114 0.00044
Ga1 0.00468 0.00314 0.00359
Ga2 0.00008 -0.00045 -0.00091
Ga3 0.00086 -0.00229 0.00024
Ga4 -0.00893 0.00739 -0.00294
Br1 -0.00052 0.00023 0.00075
Br2 -0.00072 0.00114 -0.00109
Br3 0.00115 -0.00085 -0.00147
Br4 0.00056 -0.00076 0.00001
Br5 -0.00477 -0.00710 0.01253
Br6 0.00051 -0.00029 -0.00058
Br7 -0.00072 0.00073 0.00036
Br8 -0.00140 0.00086 0.00175
Br9 -0.00126 0.00065 -0.00063
Br10 -0.00070 -0.00046 0.00065
Br11 0.00035 -0.00075 -0.00047
Br12 0.00053 -0.00041 0.00009
Br13 0.00035 -0.00047 0.00008
Br14 -0.00036 0.00061 0.00044
Br15 0.00029 0.00010 -0.00106
Br16 0.00116 -0.00107 -0.00052
Br17 0.00054 -0.00067 0.00076
Br18 0.00029 0.00014 -0.00090
Br19 -0.00088 0.00023 -0.00052
Br20 -0.00051 0.00023 0.00006
Br21 -0.00019 -0.00053 0.00145
Br22 0.00059 0.00097 0.00043
Br23 0.00072 -0.00038 -0.00015
Br24 0.00194 -0.00092 0.00043
Br25 -0.00020 -0.00077 -0.00101
Br26 -0.00131 -0.00207 0.00103
Br27 -0.00248 0.00108 -0.01791
Br28 -0.02088 0.01082 -0.01494
Br29 0.00013 0.00011 -0.00044
Br30 -0.00063 0.00100 0.00079
Br31 0.00112 0.00130 -0.00224
Br32 -0.00275 -0.00273 -0.00099
Ag1 -0.00014 0.00145 -0.00060
Ag2 0.00075 -0.00116 0.00050
Ag3 0.03899 -0.01383 0.01961
Ag4 0.00003 -0.00032 0.00046

Ag3 moved by 0.00151 0.01492 -0.00001
O1 0.00287 0.00121 -0.00172
O2 0.00014 0.00181 0.00193
O3 -0.00042 -0.00216 -0.00001
O4 0.00001 -0.00026 -0.00014
Al1 -0.00064 0.00283 0.00119
Al2 0.00006 -0.00005 -0.00173
Al3 -0.00056 0.00395 0.00270
Al4 -0.00158 0.00114 0.00003
Cr1 0.00068 -0.00028 -0.00040
Cr2 -0.00136 -0.00134 -0.00093
Cr3 0.00017 0.00143 -0.00015
Cr4 -0.00014 0.00021 -0.00025
Ga1 -0.01016 0.00655 -0.00127
Ga2 0.00010 -0.00053 -0.00241
Ga3 -0.00041 -0.00285 0.00056
Ga4 0.00017 -0.00266 0.00311
Br1 -0.00100 -0.00055 0.00092
Br2 -0.00051 0.00162 -0.00113
Br3 0.00119 -0.00098 -0.00162
Br4 0.00039 -0.00057 0.00006
Br5 0.00329 0.00133 -0.00362
Br6 0.00046 -0.00033 -0.00062
Br7 -0.00006 0.00035 -0.00081
Br8 -0.00090 0.00000 0.00155
Br9 -0.00104 0.00039 -0.00017
Br10 -0.00072 -0.00048 0.00082
Br11 0.00068 -0.00103 -0.00042
Br12 0.00263 -0.00204 0.00010
Br13 0.00045 -0.00053 0.00007
Br14 -0.00042 0.00065 0.00053
Br15 0.00179 0.00048 0.00059
Br16 0.00027 -0.00081 -0.00026
Br17 -0.00029 0.00007 -0.00068
Br18 0.00031 0.00018 -0.00110
Br19 -0.00002 0.00039 -0.00091
Br20 -0.00031 0.00012 0.00010
Br21 0.00004 -0.00111 0.00152
Br22 0.00060 0.00099 0.00022
Br23 0.00025 0.00003 0.00009
Br24 -0.00056 0.00081 0.00050
Br25 -0.00022 -0.00066 -0.00100
Br26 -0.00118 -0.00211 0.00108
Br27 -0.00354 -0.00058 -0.01023
Br28 -0.00957 0.00419 -0.00535
Br29 0.00001 0.00023 -0.00006
Br30 -0.00060 0.00107 0.00074
Br31 0.00114 0.00137 -0.00179
Br32 0.00879 0.00797 0.00447
Ag1 -0.00052 0.00203 -0.00092
Ag2 0.00026 -0.00092 0.00040
Ag3 0.00991 -0.01988 0.01588
Ag4 0.00006 -0.00067 0.00056

Ag3 moved by -0.00151 -0.01492 0.00001
O1 -0.00295 -0.00437 -0.00288
O2 -0.00003 0.00133 0.00266
O3 0.00049 0.00220 0.00108
O4 -0.00007 0.00021 -0.00091
Al1 0.00030 0.00169 0.00207
Al2 0.00027 -0.00449 -0.00153
Al3 0.00347 -0.00600 -0.00298
Al4 -0.00136 0.00087 0.00018
Cr1 0.00013 -0.00003 -0.00268
Cr2 0.00051 0.00165 0.00406
Cr3 0.00029 0.00153 0.00107
Cr4 -0.00033 -0.00314 -0.00068
Ga1 0.01000 -0.00564 0.00524
Ga2 0.00016 -0.00047 -0.00150
Ga3 -0.00022 -0.00164 -0.00044
Ga4 0.00044 0.00720 -0.00324
Br1 0.00013 0.00108 0.00067
Br2 -0.00056 0.00096 -0.00049
Br3 0.00089 -0.00059 -0.00154
Br4 0.00028 -0.00077 -0.00057
Br5 -0.00218 -0.00395 0.00527
Br6 0.00041 -0.00021 -0.00098
Br7 -0.00061 0.00096 0.00129
Br8 -0.00118 0.00158 0.00161
Br9 -0.00109 0.00050 -0.00036
Br10 -0.00059 -0.00045 0.00080
Br11 0.00018 -0.00031 -0.00029
Br12 -0.00051 0.00115 0.00043
Br13 0.00039 -0.00035 0.00002
Br14 -0.00043 0.00070 0.00018
Br15 -0.00047 0.00045 -0.00223
Br16 -0.00112 0.00171 0.00017
Br17 -0.00081 -0.00180 0.00011
Br18 -0.00004 0.00078 -0.00164
Br19 -0.00004 -0.00011 -0.00018
Br20 -0.00027 0.00027 0.00046
Br21 -0.00031 0.00016 0.00122
Br22 0.00050 0.00075 0.00036
Br23 0.00034 -0.00039 -0.00065
Br24 0.00064 -0.00110 0.00059
Br25 -0.00025 -0.00072 -0.00102
Br26 -0.00140 -0.00195 0.00097
Br27 0.00468 -0.00118 0.00844
Br28 0.00975 -0.00270 0.00731
Br29 0.00000 0.00007 -0.00026
Br30 -0.00055 0.00087 0.00090
Br31 0.00143 0.00269 -0.00024
Br32 -0.00921 -0.00923 -0.00440
Ag1 0.00003 0.00019 -0.00050
Ag2 0.00023 -0.00131 0.00102
Ag3 -0.00960 0.02149 -0.01615
Ag4 0.00022 -0.00015 0.00017

Ag3 moved by 0.00051 0.00502 0.01413
O1 0.00075 -0.00128 0.00185
O2 0.00001 0.00137 0.00095
O3 0.00010 -0.00024 0.00122
O4 -0.00006 0.00020 -0.00137
Al1 -0.00030 0.00204 0.00248
Al2 0.00028 -0.00178 -0.00232
Al3 0.00065 -0.00109 -0.00176
Al4 -0.00144 0.00133 0.00148
Cr1 0.00064 0.00044 -0.00025
Cr2 0.00569 -0.00450 -0.00193
Cr3 0.00063 0.00031 0.00056
Cr4 -0.00053 -0.00050 -0.00075
Ga1 -0.00521 0.00240 -0.00203
Ga2 0.00025 -0.00053 -0.00080
Ga3 -0.00068 -0.00125 0.00281
Ga4 -0.00381 0.00501 -0.00545
Br1 -0.00067 -0.00014 0.00114
Br2 -0.00041 0.00115 -0.00156
Br3 0.00116 -0.00083 -0.00181
Br4 -0.00051 -0.00004 -0.00018
Br5 -0.00697 -0.00539 0.01047
Br6 0.00058 -0.00003 -0.00111
Br7 0.00008 0.00047 -0.00044
Br8 -0.00115 0.00079 0.00176
Br9 -0.00117 0.00056 -0.00062
Br10 -0.00077 -0.00054 0.00040
Br11 0.00066 -0.00083 -0.00026
Br12 0.00177 -0.00102 0.00050
Br13 0.00041 -0.00042 -0.00018
Br14 -0.00077 0.00095 0.00021
Br15 0.00118 0.00093 0.00062
Br16 -0.00035 0.00050 0.00020
Br17 -0.00046 -0.00089 0.00154
Br18 0.00009 0.00056 -0.00157
Br19 0.00037 -0.00043 -0.00166
Br20 -0.00024 0.00007 0.00017
Br21 -0.00012 -0.00067 0.00151
Br22 0.00016 0.00056 -0.00053
Br23 -0.00050 0.00042 -0.00007
Br24 0.00037 -0.00049 0.00099
Br25 -0.00010 -0.00102 -0.00138
Br26 -0.00138 -0.00171 0.00050
Br27 0.00994 -0.00371 0.04114
Br28 0.01298 -0.00627 0.00615
Br29 -0.00005 0.00013 -0.00045
Br30 -0.00062 0.00087 0.00053
Br31 0.00124 0.00174 -0.00055
Br32 0.00396 0.00247 0.00151
Ag1 -0.00043 0.00123 -0.00103
Ag2 0.00042 -0.00135 0.00100
Ag3 -0.01573 0.01074 -0.05255
Ag4 0.00002 -0.00031 0.00092

Ag3 moved by -0.00051 -0.00502 -0.01413
O1 -0.00084 -0.00185 -0.00647
O2 0.00010 0.00176 0.00365
O3 -0.00005 0.00027 -0.00016
O4 0.00000 -0.00026 0.00033
Al1 -0.00004 0.00249 0.00077
Al2 0.00006 -0.00274 -0.00094
Al3 0.00228 -0.00090 0.00155
Al4 -0.00150 0.00067 -0.00127
Cr1 0.00017 -0.00073 -0.00286
Cr2 -0.00653 0.00479 0.00505
Cr3 -0.00017 0.00264 0.00034
Cr4 0.00008 -0.00242 -0.00018
Ga1 0.00497 -0.00137 0.00598
Ga2 0.00001 -0.00047 -0.00312
Ga3 0.00007 -0.00326 -0.00272
Ga4 0.00442 -0.00053 0.00537
Br1 -0.00020 0.00066 0.00045
Br2 -0.00067 0.00144 -0.00005
Br3 0.00092 -0.00075 -0.00135
Br4 0.00118 -0.00129 -0.00032
Br5 0.00847 0.00299 -0.00910
Br6 0.00029 -0.00051 -0.00049
Br7 -0.00075 0.00086 0.00095
Br8 -0.00093 0.00079 0.00141
Br9 -0.00097 0.00033 0.00008
Br10 -0.00054 -0.00039 0.00122
Br11 0.00020 -0.00051 -0.00046
Br12 0.00037 0.00012 0.00003
Br13 0.00043 -0.00046 0.00027
Br14 -0.00008 0.00038 0.00050
Br15 0.00014 0.00000 -0.00225
Br16 -0.00048 0.00037 -0.00029
Br17 -0.00064 -0.00082 -0.00212
Br18 0.00018 0.00039 -0.00117
Br19 -0.00045 0.00071 0.00058
Br20 -0.00034 0.00031 0.00039
Br21 -0.00015 -0.00029 0.00123
Br22 0.00094 0.00118 0.00112
Br23 0.00111 -0.00080 -0.00050
Br24 -0.00030 0.00021 0.00009
Br25 -0.00036 -0.00036 -0.00065
Br26 -0.00121 -0.00234 0.00155
Br27 -0.00781 0.00116 -0.04017
Br28 -0.01245 0.00765 -0.00393
Br29 0.00006 0.00017 0.00014
Br30 -0.00053 0.00107 0.00112
Br31 0.00133 0.00232 -0.00148
Br32 -0.00405 -0.00294 -0.00117
Ag1 -0.00005 0.00100 -0.00040
Ag2 0.00006 -0.00087 0.00042
Ag3 0.01401 -0.00934 0.04923
Ag4 0.00026 -0.00051 -0.00020
```

### The stretched cell

Its vectors, as rows in Å, are:

```
 9.3341   0.0258   0.0170
 1.3669  13.2135   0.0038
 0.4742   4.4692  12.6046
```

It returned this stress in GPa, positive in tension:

```
 0.1262  -0.0018   0.0007
-0.0018   0.1273   0.0002
 0.0007   0.0002   0.1252
```

So its pressure is -0.1266 GPa from the relaxed cell's 0.0003, at a volume +1.20% from it. The largest force left on an atom is 2.9 meV/Å. Its displaced cells returned these forces in eV/Å, with the shifts in Å:

```
at rest
O1 -0.00008 -0.00159 -0.00237
O2 0.00009 0.00160 0.00236
O3 0.00002 -0.00001 0.00047
O4 -0.00002 0.00000 -0.00047
Al1 -0.00019 0.00229 0.00166
Al2 0.00019 -0.00229 -0.00166
Al3 0.00143 -0.00097 -0.00028
Al4 -0.00143 0.00097 0.00028
Cr1 0.00042 -0.00019 -0.00154
Cr2 -0.00043 0.00017 0.00155
Cr3 0.00025 0.00145 0.00047
Cr4 -0.00024 -0.00143 -0.00048
Ga1 -0.00019 0.00050 0.00179
Ga2 0.00019 -0.00049 -0.00179
Ga3 -0.00033 -0.00222 0.00010
Ga4 0.00033 0.00222 -0.00010
Br1 -0.00034 0.00037 0.00074
Br2 -0.00057 0.00125 -0.00077
Br3 0.00104 -0.00077 -0.00158
Br4 0.00034 -0.00063 -0.00012
Br5 0.00057 -0.00125 0.00077
Br6 0.00034 -0.00038 -0.00074
Br7 -0.00034 0.00062 0.00012
Br8 -0.00104 0.00077 0.00158
Br9 -0.00105 0.00046 -0.00021
Br10 -0.00060 -0.00033 0.00060
Br11 0.00047 -0.00067 -0.00025
Br12 0.00105 -0.00046 0.00021
Br13 0.00052 -0.00042 0.00009
Br14 -0.00046 0.00068 0.00025
Br15 0.00061 0.00033 -0.00061
Br16 -0.00052 0.00042 -0.00009
Br17 -0.00046 -0.00073 -0.00034
Br18 0.00010 0.00044 -0.00133
Br19 -0.00003 0.00017 -0.00055
Br20 -0.00028 0.00024 0.00042
Br21 -0.00010 -0.00044 0.00133
Br22 0.00045 0.00074 0.00034
Br23 0.00029 -0.00022 -0.00043
Br24 0.00003 -0.00017 0.00055
Br25 -0.00021 -0.00067 -0.00097
Br26 -0.00124 -0.00189 0.00083
Br27 0.00060 -0.00098 -0.00070
Br28 0.00021 0.00067 0.00097
Br29 0.00011 0.00016 -0.00011
Br30 -0.00060 0.00098 0.00070
Br31 0.00123 0.00189 -0.00082
Br32 -0.00011 -0.00016 0.00011
Ag1 -0.00029 0.00116 -0.00078
Ag2 0.00029 -0.00116 0.00078
Ag3 -0.00019 0.00046 -0.00044
Ag4 0.00019 -0.00046 0.00044

O1 moved by 0.01500 0.00004 0.00003
O1 -0.21409 -0.18933 0.02780
O2 0.00000 0.00169 0.00213
O3 0.00035 0.00058 0.00022
O4 0.00005 -0.00020 0.00082
Al1 0.00032 0.00265 0.00096
Al2 -0.00022 -0.00310 -0.00176
Al3 0.00098 -0.00181 0.00043
Al4 -0.00213 0.00139 -0.00002
Cr1 0.00084 -0.00068 -0.00122
Cr2 0.03274 0.01347 0.01520
Cr3 -0.00025 0.00141 -0.00262
Cr4 -0.00083 -0.00275 0.00018
Ga1 0.09294 0.08873 0.01308
Ga2 0.00076 -0.00086 -0.00118
Ga3 -0.00042 -0.00174 0.00019
Ga4 0.05711 0.06098 -0.04865
Br1 0.00004 0.00091 0.00057
Br2 -0.00069 0.00120 -0.00054
Br3 0.00067 -0.00063 -0.00113
Br4 -0.00116 -0.00105 0.00311
Br5 -0.00266 -0.00189 0.00120
Br6 0.00019 -0.00072 -0.00052
Br7 -0.00038 0.00074 -0.00005
Br8 -0.00091 0.00107 0.00167
Br9 -0.00111 0.00056 -0.00028
Br10 -0.00050 -0.00009 0.00028
Br11 0.00037 -0.00053 -0.00029
Br12 0.00029 0.00413 0.00125
Br13 0.00086 -0.00055 0.00021
Br14 0.00022 0.00018 0.00056
Br15 0.00039 0.00658 -0.01551
Br16 -0.00052 0.00102 -0.00025
Br17 0.00756 0.01345 0.01008
Br18 0.00005 0.00043 -0.00123
Br19 0.00022 -0.00021 -0.00063
Br20 -0.00045 0.00033 0.00030
Br21 -0.00012 -0.00018 0.00145
Br22 0.00037 0.00073 0.00018
Br23 0.00394 -0.00064 0.00833
Br24 0.00914 0.00188 -0.00941
Br25 -0.00009 -0.00092 -0.00097
Br26 -0.00134 -0.00184 0.00101
Br27 0.00043 -0.00462 -0.00845
Br28 0.00033 0.00054 0.00084
Br29 -0.00029 0.00035 -0.00020
Br30 -0.00109 0.00131 0.00098
Br31 0.00161 0.00261 -0.00102
Br32 0.01411 0.00325 0.00296
Ag1 0.00060 0.00046 -0.00056
Ag2 0.00027 -0.00117 0.00076
Ag3 0.00104 0.00331 -0.00062
Ag4 0.00047 -0.00041 0.00037

O1 moved by -0.01500 -0.00004 -0.00003
O1 0.21778 0.19038 -0.02927
O2 0.00017 0.00151 0.00260
O3 -0.00031 -0.00060 0.00072
O4 -0.00011 0.00021 -0.00174
Al1 -0.00069 0.00194 0.00236
Al2 0.00059 -0.00147 -0.00156
Al3 0.00188 -0.00013 -0.00099
Al4 -0.00073 0.00055 0.00058
Cr1 0.00000 0.00031 -0.00186
Cr2 -0.03387 -0.01317 -0.01243
Cr3 0.00078 0.00145 0.00354
Cr4 0.00035 -0.00012 -0.00114
Ga1 -0.09770 -0.09503 -0.01014
Ga2 -0.00039 -0.00013 -0.00241
Ga3 -0.00024 -0.00271 0.00000
Ga4 -0.05559 -0.05342 0.04582
Br1 -0.00072 -0.00016 0.00091
Br2 -0.00045 0.00131 -0.00099
Br3 0.00140 -0.00091 -0.00202
Br4 0.00180 -0.00022 -0.00337
Br5 0.00384 -0.00067 0.00038
Br6 0.00049 -0.00005 -0.00096
Br7 -0.00030 0.00050 0.00029
Br8 -0.00116 0.00047 0.00148
Br9 -0.00098 0.00037 -0.00013
Br10 -0.00069 -0.00058 0.00092
Br11 0.00056 -0.00081 -0.00021
Br12 0.00183 -0.00509 -0.00082
Br13 0.00018 -0.00029 -0.00003
Br14 -0.00114 0.00117 -0.00006
Br15 0.00088 -0.00604 0.01450
Br16 -0.00053 -0.00018 0.00007
Br17 -0.00838 -0.01460 -0.01057
Br18 0.00016 0.00046 -0.00142
Br19 -0.00028 0.00055 -0.00047
Br20 -0.00012 0.00014 0.00055
Br21 -0.00008 -0.00071 0.00121
Br22 0.00053 0.00076 0.00050
Br23 -0.00324 0.00014 -0.00899
Br24 -0.00896 -0.00223 0.01033
Br25 -0.00034 -0.00043 -0.00097
Br26 -0.00113 -0.00194 0.00064
Br27 0.00076 0.00273 0.00712
Br28 0.00010 0.00081 0.00111
Br29 0.00050 -0.00002 -0.00001
Br30 -0.00011 0.00064 0.00042
Br31 0.00084 0.00117 -0.00062
Br32 -0.01478 -0.00365 -0.00289
Ag1 -0.00119 0.00186 -0.00101
Ag2 0.00031 -0.00114 0.00081
Ag3 -0.00145 -0.00243 -0.00028
Ag4 -0.00008 -0.00052 0.00052

O1 moved by 0.00154 0.01492 0.00000
O1 -0.20822 -0.28746 0.04836
O2 0.00015 0.00175 0.00194
O3 0.00057 0.00153 0.00011
O4 -0.00025 -0.00068 -0.00032
Al1 0.00083 0.00211 0.00128
Al2 -0.00014 -0.00395 -0.00134
Al3 0.00134 -0.00374 -0.00005
Al4 -0.00169 0.00186 -0.00033
Cr1 0.00077 -0.00129 -0.00123
Cr2 0.01492 0.04012 0.01748
Cr3 -0.00083 0.00335 0.00135
Cr4 -0.00033 -0.00402 0.00032
Ga1 0.09401 0.11294 0.01380
Ga2 0.00039 -0.00090 -0.00010
Ga3 -0.00102 -0.00122 0.00030
Ga4 0.06775 0.09455 -0.07040
Br1 0.00008 0.00130 0.00040
Br2 -0.00034 0.00081 -0.00065
Br3 0.00036 -0.00038 -0.00099
Br4 0.00059 -0.00362 0.00227
Br5 -0.00167 0.00675 -0.00763
Br6 0.00019 -0.00069 -0.00061
Br7 -0.00071 0.00090 0.00012
Br8 -0.00083 0.00163 0.00176
Br9 -0.00123 0.00089 -0.00094
Br10 -0.00040 0.00004 0.00006
Br11 -0.00018 -0.00006 -0.00034
Br12 0.00436 0.01243 0.00458
Br13 0.00076 -0.00061 0.00022
Br14 0.00015 0.00015 0.00005
Br15 0.00511 0.00740 -0.02362
Br16 -0.00087 0.00183 -0.00024
Br17 0.01467 0.01617 0.01445
Br18 -0.00019 0.00069 -0.00145
Br19 0.00005 -0.00025 -0.00074
Br20 -0.00058 0.00045 0.00027
Br21 -0.00056 0.00006 0.00137
Br22 0.00070 0.00088 0.00039
Br23 -0.00042 -0.00154 -0.00389
Br24 0.00376 -0.00178 -0.00327
Br25 -0.00008 -0.00104 -0.00096
Br26 -0.00152 -0.00230 0.00107
Br27 -0.00184 0.00008 0.00489
Br28 -0.00001 0.00130 0.00113
Br29 -0.00008 0.00031 -0.00036
Br30 -0.00115 0.00136 0.00105
Br31 0.00184 0.00316 -0.00099
Br32 0.00743 -0.00169 0.00160
Ag1 0.00174 -0.00128 -0.00031
Ag2 0.00058 -0.00144 0.00111
Ag3 0.00177 0.00336 -0.00114
Ag4 0.00030 -0.00023 0.00016

O1 moved by -0.00154 -0.01492 0.00000
O1 0.21259 0.28798 -0.04680
O2 0.00000 0.00144 0.00278
O3 -0.00051 -0.00154 0.00083
O4 0.00018 0.00069 -0.00063
Al1 -0.00123 0.00247 0.00206
Al2 0.00053 -0.00063 -0.00198
Al3 0.00151 0.00180 -0.00050
Al4 -0.00115 0.00009 0.00089
Cr1 0.00009 0.00094 -0.00186
Cr2 -0.01579 -0.04009 -0.01460
Cr3 0.00136 -0.00046 -0.00037
Cr4 -0.00017 0.00114 -0.00128
Ga1 -0.10386 -0.11978 -0.01119
Ga2 -0.00002 -0.00008 -0.00349
Ga3 0.00037 -0.00323 -0.00011
Ga4 -0.06212 -0.08578 0.06456
Br1 -0.00075 -0.00055 0.00108
Br2 -0.00080 0.00169 -0.00088
Br3 0.00173 -0.00117 -0.00216
Br4 0.00004 0.00232 -0.00258
Br5 0.00275 -0.00913 0.00896
Br6 0.00049 -0.00007 -0.00088
Br7 0.00003 0.00035 0.00012
Br8 -0.00125 -0.00009 0.00139
Br9 -0.00086 0.00003 0.00052
Br10 -0.00080 -0.00071 0.00115
Br11 0.00111 -0.00129 -0.00016
Br12 -0.00230 -0.01372 -0.00435
Br13 0.00028 -0.00023 -0.00004
Br14 -0.00108 0.00120 0.00045
Br15 -0.00405 -0.00690 0.02295
Br16 -0.00017 -0.00099 0.00006
Br17 -0.01506 -0.01711 -0.01470
Br18 0.00040 0.00020 -0.00122
Br19 -0.00011 0.00059 -0.00036
Br20 0.00001 0.00002 0.00058
Br21 0.00036 -0.00095 0.00129
Br22 0.00020 0.00061 0.00029
Br23 0.00097 0.00110 0.00298
Br24 -0.00375 0.00142 0.00440
Br25 -0.00034 -0.00031 -0.00099
Br26 -0.00096 -0.00149 0.00058
Br27 0.00300 -0.00206 -0.00624
Br28 0.00044 0.00004 0.00081
Br29 0.00030 0.00002 0.00015
Br30 -0.00006 0.00059 0.00037
Br31 0.00062 0.00063 -0.00066
Br32 -0.00772 0.00141 -0.00140
Ag1 -0.00236 0.00361 -0.00127
Ag2 0.00000 -0.00088 0.00046
Ag3 -0.00215 -0.00244 0.00024
Ag4 0.00009 -0.00069 0.00073

O1 moved by 0.00053 0.00501 0.01413
O1 -0.04479 -0.05728 -0.23015
O2 -0.00011 0.00128 0.00425
O3 0.00000 0.00021 -0.00078
O4 0.00105 -0.00019 0.00240
Al1 0.00020 0.00305 -0.00151
Al2 -0.00008 -0.00286 0.00012
Al3 0.00138 -0.00144 0.00151
Al4 -0.00234 -0.00085 -0.00256
Cr1 0.00093 -0.00055 -0.00235
Cr2 0.01873 0.02815 0.12603
Cr3 -0.00331 0.00381 -0.00139
Cr4 -0.00044 -0.00237 0.00028
Ga1 0.03341 0.03758 0.03070
Ga2 -0.00003 0.00006 -0.00331
Ga3 -0.00106 -0.00222 -0.00353
Ga4 -0.01471 -0.01212 0.04595
Br1 -0.00019 0.00074 0.00011
Br2 -0.00031 0.00073 0.00045
Br3 0.00040 -0.00060 -0.00036
Br4 0.00518 -0.00081 0.01089
Br5 0.00200 -0.00989 0.00262
Br6 0.00008 -0.00082 0.00031
Br7 -0.00051 0.00088 0.00020
Br8 -0.00053 0.00106 0.00137
Br9 -0.00089 0.00011 0.00031
Br10 -0.00066 -0.00052 0.00135
Br11 0.00026 -0.00062 -0.00049
Br12 0.00315 0.01122 0.00080
Br13 0.00069 -0.00018 0.00054
Br14 0.00083 -0.00013 0.00085
Br15 -0.00407 -0.00776 0.00278
Br16 -0.00080 0.00118 -0.00047
Br17 0.00725 0.00841 -0.00096
Br18 0.00021 0.00019 -0.00060
Br19 -0.00032 0.00058 0.00038
Br20 -0.00043 0.00034 0.00029
Br21 -0.00047 -0.00009 0.00102
Br22 0.00093 0.00096 0.00160
Br23 0.00469 -0.00254 0.00132
Br24 -0.00959 -0.00385 0.00493
Br25 -0.00041 0.00025 -0.00020
Br26 -0.00084 -0.00169 0.00184
Br27 -0.00434 0.00365 0.00288
Br28 0.00056 0.00047 0.00015
Br29 0.00041 -0.00002 0.00026
Br30 -0.00093 0.00123 0.00102
Br31 0.00151 0.00242 -0.00145
Br32 0.00750 0.00054 -0.00200
Ag1 0.00136 -0.00024 0.00024
Ag2 -0.00002 -0.00083 -0.00014
Ag3 -0.00098 0.00216 0.00337
Ag4 0.00048 -0.00076 -0.00083

O1 moved by -0.00053 -0.00501 -0.01413
O1 0.04249 0.05171 0.21170
O2 0.00028 0.00192 0.00050
O3 0.00003 -0.00023 0.00171
O4 -0.00108 0.00018 -0.00330
Al1 -0.00058 0.00155 0.00479
Al2 0.00046 -0.00172 -0.00342
Al3 0.00148 -0.00050 -0.00205
Al4 -0.00053 0.00277 0.00309
Cr1 -0.00009 0.00016 -0.00074
Cr2 -0.01729 -0.02578 -0.11149
Cr3 0.00374 -0.00087 0.00234
Cr4 -0.00004 -0.00049 -0.00123
Ga1 -0.03460 -0.03712 -0.02594
Ga2 0.00040 -0.00105 -0.00030
Ga3 0.00041 -0.00225 0.00369
Ga4 0.01584 0.01748 -0.04551
Br1 -0.00048 0.00001 0.00137
Br2 -0.00083 0.00178 -0.00197
Br3 0.00167 -0.00094 -0.00277
Br4 -0.00440 -0.00045 -0.01081
Br5 -0.00088 0.00735 -0.00102
Br6 0.00060 0.00005 -0.00178
Br7 -0.00018 0.00038 0.00004
Br8 -0.00154 0.00048 0.00178
Br9 -0.00120 0.00081 -0.00072
Br10 -0.00054 -0.00015 -0.00014
Br11 0.00067 -0.00072 -0.00001
Br12 -0.00102 -0.01223 -0.00038
Br13 0.00036 -0.00066 -0.00035
Br14 -0.00173 0.00146 -0.00036
Br15 0.00521 0.00827 -0.00399
Br16 -0.00025 -0.00033 0.00028
Br17 -0.00800 -0.00969 0.00023
Br18 0.00000 0.00069 -0.00205
Br19 0.00026 -0.00024 -0.00146
Br20 -0.00014 0.00013 0.00056
Br21 0.00027 -0.00079 0.00164
Br22 -0.00002 0.00053 -0.00091
Br23 -0.00401 0.00200 -0.00224
Br24 0.00970 0.00350 -0.00380
Br25 -0.00001 -0.00158 -0.00173
Br26 -0.00163 -0.00209 -0.00017
Br27 0.00538 -0.00548 -0.00421
Br28 -0.00013 0.00087 0.00178
Br29 -0.00019 0.00035 -0.00046
Br30 -0.00027 0.00073 0.00039
Br31 0.00095 0.00137 -0.00020
Br32 -0.00768 -0.00082 0.00225
Ag1 -0.00194 0.00255 -0.00180
Ag2 0.00060 -0.00148 0.00170
Ag3 0.00059 -0.00122 -0.00421
Ag4 -0.00010 -0.00018 0.00171

O3 moved by 0.01500 0.00004 0.00003
O1 0.00026 -0.00109 -0.00258
O2 0.00016 0.00138 0.00357
O3 -0.25840 -0.21831 0.05056
O4 -0.00014 0.00006 -0.00063
Al1 -0.00022 0.00263 0.00162
Al2 0.07921 0.07297 -0.05967
Al3 0.11877 0.10391 0.00498
Al4 -0.00082 0.00064 0.00073
Cr1 -0.00027 -0.00029 -0.00467
Cr2 -0.00099 -0.00092 0.00211
Cr3 0.00060 0.00104 0.00072
Cr4 0.03338 0.00980 0.00811
Ga1 -0.00070 -0.00021 0.00255
Ga2 -0.00048 -0.00007 -0.00202
Ga3 0.00009 -0.00183 -0.00057
Ga4 -0.00008 0.00149 -0.00022
Br1 0.00674 0.01398 0.00961
Br2 -0.00059 0.00120 -0.00065
Br3 0.00124 -0.00105 -0.00157
Br4 0.00020 -0.00055 -0.00022
Br5 0.00058 -0.00099 0.00088
Br6 0.00027 -0.00041 -0.00086
Br7 0.00305 0.00028 0.00858
Br8 0.00825 0.00348 -0.00941
Br9 -0.00095 0.00031 -0.00008
Br10 -0.00070 -0.00027 0.00077
Br11 0.00010 -0.00416 -0.00740
Br12 0.00118 -0.00069 0.00006
Br13 0.00012 -0.00024 -0.00001
Br14 -0.00088 0.00094 0.00044
Br15 0.00094 0.00098 -0.00086
Br16 0.01467 0.00450 0.00289
Br17 -0.00011 -0.00029 -0.00045
Br18 -0.00009 0.00038 -0.00106
Br19 -0.00031 0.00023 -0.00024
Br20 -0.00173 0.00003 0.00357
Br21 -0.00397 -0.00182 0.00220
Br22 0.00035 0.00047 0.00058
Br23 0.00028 -0.00013 -0.00058
Br24 0.00013 0.00002 0.00061
Br25 -0.00027 -0.00062 -0.00095
Br26 -0.00116 -0.00169 0.00057
Br27 0.00053 -0.00090 -0.00073
Br28 -0.00172 0.00515 0.00209
Br29 0.00045 0.00001 0.00000
Br30 0.00006 0.00051 0.00100
Br31 0.00048 0.00781 -0.01340
Br32 -0.00002 0.00027 -0.00003
Ag1 0.00105 0.00370 -0.00089
Ag2 0.00058 -0.00111 0.00074
Ag3 0.00071 -0.00011 -0.00020
Ag4 0.00015 -0.00042 0.00040

O3 moved by -0.01500 -0.00004 -0.00003
O1 -0.00041 -0.00209 -0.00216
O2 0.00000 0.00183 0.00116
O3 0.26274 0.22290 -0.04602
O4 0.00009 -0.00006 -0.00030
Al1 -0.00016 0.00196 0.00171
Al2 -0.07768 -0.07360 0.05318
Al3 -0.12114 -0.11442 -0.00592
Al4 -0.00204 0.00129 -0.00018
Cr1 0.00113 -0.00011 0.00156
Cr2 0.00014 0.00126 0.00099
Cr3 -0.00010 0.00186 0.00023
Cr4 -0.03403 -0.01270 -0.00929
Ga1 0.00033 0.00120 0.00104
Ga2 0.00085 -0.00091 -0.00157
Ga3 -0.00075 -0.00262 0.00076
Ga4 0.00073 0.00297 0.00003
Br1 -0.00737 -0.01296 -0.00800
Br2 -0.00055 0.00131 -0.00088
Br3 0.00084 -0.00049 -0.00159
Br4 0.00048 -0.00072 -0.00002
Br5 0.00056 -0.00152 0.00065
Br6 0.00041 -0.00035 -0.00063
Br7 -0.00364 0.00093 -0.00816
Br8 -0.01024 -0.00192 0.01238
Br9 -0.00114 0.00061 -0.00034
Br10 -0.00050 -0.00040 0.00043
Br11 0.00083 0.00288 0.00696
Br12 0.00091 -0.00024 0.00037
Br13 0.00092 -0.00059 0.00020
Br14 -0.00004 0.00042 0.00005
Br15 0.00027 -0.00031 -0.00035
Br16 -0.01611 -0.00378 -0.00319
Br17 -0.00080 -0.00118 -0.00023
Br18 0.00030 0.00050 -0.00159
Br19 0.00025 0.00011 -0.00086
Br20 0.00112 0.00044 -0.00275
Br21 0.00377 0.00088 0.00050
Br22 0.00056 0.00102 0.00011
Br23 0.00030 -0.00032 -0.00027
Br24 -0.00007 -0.00036 0.00048
Br25 -0.00016 -0.00073 -0.00099
Br26 -0.00131 -0.00209 0.00108
Br27 0.00067 -0.00107 -0.00067
Br28 0.00220 -0.00378 -0.00013
Br29 -0.00023 0.00031 -0.00022
Br30 -0.00127 0.00144 0.00041
Br31 0.00205 -0.00409 0.01183
Br32 -0.00020 -0.00060 0.00024
Ag1 -0.00165 -0.00143 -0.00068
Ag2 0.00000 -0.00121 0.00083
Ag3 -0.00109 0.00104 -0.00069
Ag4 0.00024 -0.00050 0.00049

O3 moved by 0.00154 0.01492 0.00000
O1 0.00056 -0.00006 -0.00270
O2 -0.00013 0.00091 0.00252
O3 -0.24299 -0.34539 0.07651
O4 0.00001 0.00005 -0.00090
Al1 -0.00077 0.00326 0.00191
Al2 0.08527 0.12229 -0.08400
Al3 0.11422 0.14196 0.00490
Al4 -0.00124 0.00066 0.00190
Cr1 -0.00071 0.00164 -0.00059
Cr2 -0.00041 -0.00220 0.00221
Cr3 0.00048 0.00044 0.00069
Cr4 0.01386 0.03818 0.00909
Ga1 -0.00040 -0.00225 0.00197
Ga2 -0.00004 0.00029 -0.00246
Ga3 0.00068 -0.00238 -0.00028
Ga4 -0.00002 0.00058 0.00029
Br1 0.01447 0.01591 0.01369
Br2 -0.00086 0.00145 -0.00086
Br3 0.00102 -0.00114 -0.00175
Br4 0.00008 -0.00043 -0.00025
Br5 0.00007 -0.00074 0.00076
Br6 0.00057 -0.00023 -0.00069
Br7 -0.00107 -0.00062 -0.00325
Br8 0.00218 -0.00209 -0.00184
Br9 -0.00094 0.00020 -0.00012
Br10 -0.00086 -0.00069 0.00089
Br11 -0.00180 0.00023 0.00492
Br12 0.00077 0.00020 0.00036
Br13 0.00040 -0.00033 -0.00018
Br14 -0.00090 0.00097 0.00049
Br15 0.00117 0.00153 -0.00083
Br16 0.00690 -0.00199 0.00138
Br17 -0.00009 0.00011 -0.00059
Br18 0.00027 -0.00009 -0.00117
Br19 -0.00061 0.00044 -0.00024
Br20 0.00011 -0.00256 0.00269
Br21 -0.00213 0.00813 -0.00785
Br22 0.00034 0.00048 0.00048
Br23 -0.00005 0.00001 -0.00040
Br24 0.00017 0.00057 0.00072
Br25 -0.00041 -0.00025 -0.00159
Br26 -0.00104 -0.00158 0.00039
Br27 -0.00005 -0.00039 -0.00079
Br28 0.00359 0.01467 0.00579
Br29 0.00033 -0.00003 0.00002
Br30 0.00002 0.00049 0.00047
Br31 0.00615 0.00817 -0.02163
Br32 -0.00040 0.00111 -0.00002
Ag1 0.00130 0.00418 -0.00144
Ag2 0.00040 -0.00093 0.00050
Ag3 0.00206 -0.00202 0.00010
Ag4 0.00048 -0.00072 0.00076

O3 moved by -0.00154 -0.01492 0.00000
O1 -0.00070 -0.00311 -0.00203
O2 0.00027 0.00229 0.00218
O3 0.24798 0.34934 -0.06845
O4 -0.00007 -0.00006 -0.00003
Al1 0.00040 0.00132 0.00142
Al2 -0.07862 -0.12121 0.07394
Al3 -0.12262 -0.15346 -0.00603
Al4 -0.00162 0.00128 -0.00133
Cr1 0.00159 -0.00201 -0.00247
Cr2 -0.00046 0.00254 0.00089
Cr3 0.00002 0.00247 0.00026
Cr4 -0.01437 -0.04126 -0.01020
Ga1 0.00001 0.00324 0.00163
Ga2 0.00043 -0.00128 -0.00113
Ga3 -0.00135 -0.00207 0.00050
Ga4 0.00069 0.00386 -0.00049
Br1 -0.01469 -0.01473 -0.01190
Br2 -0.00028 0.00105 -0.00068
Br3 0.00106 -0.00041 -0.00140
Br4 0.00059 -0.00084 0.00001
Br5 0.00107 -0.00176 0.00077
Br6 0.00011 -0.00053 -0.00080
Br7 0.00036 0.00189 0.00343
Br8 -0.00433 0.00358 0.00506
Br9 -0.00115 0.00073 -0.00031
Br10 -0.00035 0.00001 0.00031
Br11 0.00270 -0.00159 -0.00537
Br12 0.00133 -0.00113 0.00006
Br13 0.00064 -0.00051 0.00036
Br14 -0.00002 0.00038 0.00001
Br15 0.00004 -0.00086 -0.00039
Br16 -0.00793 0.00291 -0.00156
Br17 -0.00081 -0.00158 -0.00009
Br18 -0.00007 0.00097 -0.00149
Br19 0.00056 -0.00010 -0.00086
Br20 -0.00072 0.00300 -0.00191
Br21 0.00189 -0.00893 0.01033
Br22 0.00056 0.00101 0.00019
Br23 0.00064 -0.00047 -0.00045
Br24 -0.00012 -0.00091 0.00038
Br25 -0.00002 -0.00109 -0.00035
Br26 -0.00143 -0.00221 0.00126
Br27 0.00125 -0.00157 -0.00063
Br28 -0.00322 -0.01359 -0.00398
Br29 -0.00012 0.00035 -0.00023
Br30 -0.00124 0.00147 0.00094
Br31 -0.00383 -0.00448 0.02033
Br32 0.00019 -0.00144 0.00023
Ag1 -0.00187 -0.00186 -0.00015
Ag2 0.00018 -0.00139 0.00107
Ag3 -0.00248 0.00296 -0.00100
Ag4 -0.00009 -0.00021 0.00013

O3 moved by 0.00053 0.00501 0.01413
O1 -0.00010 -0.00140 -0.00361
O2 0.00123 0.00139 0.00523
O3 -0.03786 -0.05390 -0.20049
O4 -0.00016 -0.00037 0.00146
Al1 -0.00106 0.00254 -0.00191
Al2 -0.01709 -0.01622 0.04820
Al3 0.03605 0.04078 0.03075
Al4 -0.00170 0.00159 -0.00127
Cr1 -0.00337 0.00224 -0.00335
Cr2 -0.00057 -0.00072 0.00234
Cr3 0.00081 0.00115 -0.00025
Cr4 0.01403 0.02043 0.09365
Ga1 -0.00030 0.00001 0.00362
Ga2 -0.00064 -0.00247 -0.00463
Ga3 0.00011 -0.00145 -0.00303
Ga4 0.00008 0.00160 0.00173
Br1 0.00793 0.00998 0.00003
Br2 -0.00043 0.00099 -0.00005
Br3 0.00085 -0.00049 -0.00067
Br4 0.00018 -0.00052 -0.00026
Br5 0.00013 -0.00091 0.00041
Br6 0.00080 -0.00021 0.00044
Br7 0.00363 -0.00152 0.00163
Br8 -0.01149 -0.00368 0.00610
Br9 -0.00129 0.00134 0.00043
Br10 -0.00019 -0.00013 0.00176
Br11 -0.00424 0.00387 0.00313
Br12 0.00146 -0.00068 -0.00061
Br13 0.00083 -0.00063 0.00052
Br14 -0.00079 0.00090 0.00061
Br15 0.00086 0.00087 -0.00133
Br16 0.00720 0.00095 -0.00284
Br17 -0.00030 -0.00038 -0.00101
Br18 0.00032 -0.00015 0.00009
Br19 -0.00060 0.00027 0.00041
Br20 0.00443 0.00005 0.01117
Br21 0.00100 -0.00935 0.00246
Br22 0.00024 0.00039 0.00147
Br23 0.00011 0.00002 -0.00036
Br24 0.00048 0.00014 0.00034
Br25 -0.00003 -0.00105 -0.00051
Br26 -0.00131 -0.00204 0.00148
Br27 0.00036 -0.00093 -0.00094
Br28 0.00258 0.01312 0.00108
Br29 0.00024 0.00044 0.00030
Br30 0.00064 0.00020 0.00123
Br31 -0.00371 -0.00696 0.00270
Br32 -0.00034 0.00051 -0.00025
Ag1 -0.00125 0.00302 0.00303
Ag2 0.00066 -0.00145 -0.00058
Ag3 0.00170 -0.00103 0.00063
Ag4 -0.00012 -0.00014 -0.00044

O3 moved by -0.00053 -0.00501 -0.01413
O1 -0.00006 -0.00178 -0.00114
O2 -0.00104 0.00180 -0.00048
O3 0.03601 0.05190 0.18947
O4 0.00012 0.00038 -0.00238
Al1 0.00069 0.00202 0.00521
Al2 0.01774 0.01222 -0.05073
Al3 -0.03375 -0.04304 -0.03018
Al4 -0.00116 0.00035 0.00181
Cr1 0.00414 -0.00257 0.00027
Cr2 -0.00028 0.00106 0.00076
Cr3 -0.00031 0.00174 0.00119
Cr4 -0.01256 -0.02157 -0.08500
Ga1 -0.00007 0.00099 0.00000
Ga2 0.00101 0.00146 0.00102
Ga3 -0.00078 -0.00298 0.00319
Ga4 0.00058 0.00284 -0.00191
Br1 -0.00849 -0.00909 0.00139
Br2 -0.00071 0.00151 -0.00147
Br3 0.00122 -0.00105 -0.00247
Br4 0.00050 -0.00075 0.00002
Br5 0.00101 -0.00159 0.00111
Br6 -0.00012 -0.00055 -0.00192
Br7 -0.00424 0.00269 -0.00146
Br8 0.00947 0.00523 -0.00292
Br9 -0.00080 -0.00041 -0.00084
Br10 -0.00100 -0.00053 -0.00055
Br11 0.00505 -0.00510 -0.00355
Br12 0.00064 -0.00026 0.00103
Br13 0.00021 -0.00021 -0.00033
Br14 -0.00013 0.00046 -0.00012
Br15 0.00035 -0.00020 0.00011
Br16 -0.00819 -0.00006 0.00270
Br17 -0.00061 -0.00109 0.00033
Br18 -0.00012 0.00104 -0.00274
Br19 0.00054 0.00008 -0.00149
Br20 -0.00489 0.00042 -0.01000
Br21 -0.00121 0.00842 0.00028
Br22 0.00066 0.00110 -0.00078
Br23 0.00047 -0.00047 -0.00049
Br24 -0.00042 -0.00048 0.00075
Br25 -0.00039 -0.00030 -0.00143
Br26 -0.00116 -0.00174 0.00018
Br27 0.00083 -0.00103 -0.00046
Br28 -0.00215 -0.01185 0.00087
Br29 -0.00002 -0.00011 -0.00051
Br30 -0.00183 0.00174 0.00018
Br31 0.00611 0.01062 -0.00438
Br32 0.00012 -0.00083 0.00046
Ag1 0.00068 -0.00069 -0.00456
Ag2 -0.00009 -0.00087 0.00215
Ag3 -0.00209 0.00196 -0.00152
Ag4 0.00051 -0.00079 0.00132

Al1 moved by 0.01500 0.00004 0.00003
O1 0.00042 -0.00060 -0.00233
O2 -0.00032 0.00131 0.00220
O3 -0.00001 -0.00059 -0.00026
O4 0.07903 0.07630 -0.04979
Al1 -0.25286 0.00017 0.07697
Al2 0.00165 -0.00165 -0.00035
Al3 -0.00079 0.00065 0.00176
Al4 0.01096 0.01805 -0.00466
Cr1 0.00094 0.00024 -0.00166
Cr2 -0.00030 0.00028 0.00247
Cr3 -0.01368 -0.00633 -0.01510
Cr4 -0.00097 -0.00084 -0.00072
Ga1 0.00076 -0.00237 0.00064
Ga2 -0.00011 0.00085 -0.00197
Ga3 0.00185 -0.00308 0.00017
Ga4 -0.00016 0.00178 0.00026
Br1 -0.00032 0.00033 0.00078
Br2 -0.00125 0.00157 -0.00134
Br3 0.09564 -0.04763 -0.06291
Br4 0.00144 -0.00172 -0.00060
Br5 0.00052 -0.00111 0.00076
Br6 0.01915 0.01585 0.01645
Br7 -0.00014 0.00051 0.00013
Br8 -0.00213 0.00093 0.00127
Br9 -0.00172 0.00079 -0.00045
Br10 -0.00059 -0.00062 0.00070
Br11 0.00110 -0.00113 -0.00089
Br12 0.00086 0.00059 0.00011
Br13 -0.00223 -0.00204 0.00030
Br14 0.00068 0.00036 0.00212
Br15 0.00090 0.00073 0.00007
Br16 0.00097 -0.00040 -0.00018
Br17 -0.00039 -0.00055 -0.00048
Br18 0.05334 -0.04765 0.03762
Br19 -0.00097 0.00057 -0.00016
Br20 -0.00038 0.00027 0.00071
Br21 0.00042 -0.00109 0.00028
Br22 0.00016 0.00063 0.00041
Br23 0.00116 0.00020 0.00124
Br24 0.00023 -0.00011 0.00052
Br25 -0.00004 -0.00337 -0.00193
Br26 -0.00103 -0.00158 0.00300
Br27 0.00049 -0.00084 -0.00061
Br28 0.00023 0.00073 -0.00017
Br29 0.00023 -0.00014 0.00003
Br30 -0.00059 0.00098 0.00070
Br31 0.00132 0.00156 -0.00088
Br32 -0.00086 0.00065 0.00009
Ag1 -0.00136 0.00115 -0.00117
Ag2 0.00900 -0.00210 -0.00335
Ag3 0.00036 -0.00007 -0.00041
Ag4 -0.00063 -0.00046 0.00059

Al1 moved by -0.01500 -0.00004 -0.00003
O1 -0.00058 -0.00257 -0.00241
O2 0.00049 0.00190 0.00254
O3 0.00004 0.00057 0.00120
O4 -0.07783 -0.07257 0.04581
Al1 0.25358 0.00006 -0.07591
Al2 -0.00127 -0.00294 -0.00296
Al3 0.00366 -0.00259 -0.00232
Al4 -0.01390 -0.01594 0.00507
Cr1 -0.00011 -0.00062 -0.00143
Cr2 -0.00055 0.00006 0.00062
Cr3 0.01413 0.00925 0.01626
Cr4 0.00048 -0.00203 -0.00024
Ga1 -0.00112 0.00335 0.00295
Ga2 0.00050 -0.00188 -0.00166
Ga3 -0.00252 -0.00137 0.00002
Ga4 0.00083 0.00266 -0.00044
Br1 -0.00036 0.00042 0.00070
Br2 0.00011 0.00093 -0.00019
Br3 -0.09730 0.04895 0.06359
Br4 -0.00076 0.00045 0.00040
Br5 0.00061 -0.00139 0.00077
Br6 -0.01837 -0.01682 -0.01825
Br7 -0.00054 0.00073 0.00011
Br8 0.00005 0.00061 0.00187
Br9 -0.00037 0.00016 0.00004
Br10 -0.00060 -0.00005 0.00051
Br11 -0.00017 -0.00022 0.00039
Br12 0.00123 -0.00152 0.00030
Br13 0.00330 0.00118 -0.00008
Br14 -0.00158 0.00097 -0.00161
Br15 0.00031 -0.00006 -0.00128
Br16 -0.00202 0.00125 -0.00001
Br17 -0.00052 -0.00092 -0.00020
Br18 -0.05183 0.04632 -0.03853
Br19 0.00091 -0.00023 -0.00094
Br20 -0.00019 0.00020 0.00014
Br21 -0.00063 0.00020 0.00235
Br22 0.00074 0.00086 0.00027
Br23 -0.00059 -0.00066 -0.00212
Br24 -0.00017 -0.00023 0.00058
Br25 -0.00037 0.00203 0.00000
Br26 -0.00142 -0.00217 -0.00138
Br27 0.00071 -0.00112 -0.00079
Br28 0.00019 0.00063 0.00211
Br29 -0.00002 0.00047 -0.00024
Br30 -0.00062 0.00097 0.00071
Br31 0.00114 0.00222 -0.00077
Br32 0.00064 -0.00098 0.00012
Ag1 0.00077 0.00117 -0.00040
Ag2 -0.00840 -0.00023 0.00490
Ag3 -0.00075 0.00100 -0.00047
Ag4 0.00102 -0.00047 0.00030

Al1 moved by 0.00154 0.01492 0.00000
O1 0.00033 -0.00170 -0.00151
O2 -0.00076 0.00000 0.00234
O3 0.00035 0.00087 0.00032
O4 0.08382 0.12480 -0.06697
Al1 -0.02940 -0.23964 0.07438
Al2 0.00100 -0.00530 -0.00167
Al3 0.00214 -0.00146 -0.00222
Al4 0.01858 0.02054 -0.00715
Cr1 0.00044 0.00173 -0.00161
Cr2 -0.00115 -0.00083 -0.00063
Cr3 -0.00956 -0.01716 -0.02380
Cr4 -0.00064 -0.00135 -0.00001
Ga1 -0.00085 0.00089 0.00311
Ga2 0.00200 0.00229 -0.00065
Ga3 -0.00098 -0.00012 -0.00032
Ga4 -0.00015 0.00318 -0.00083
Br1 -0.00048 0.00068 0.00025
Br2 -0.00001 0.00057 -0.00039
Br3 -0.03617 0.02942 0.02582
Br4 0.00005 0.00127 0.00149
Br5 0.00085 -0.00164 0.00108
Br6 0.01762 0.03281 0.02623
Br7 -0.00024 0.00048 0.00001
Br8 -0.00007 0.00145 0.00207
Br9 -0.00066 -0.00057 -0.00072
Br10 -0.00101 -0.00107 0.00043
Br11 0.00076 -0.00068 -0.00059
Br12 0.00117 -0.00047 0.00030
Br13 -0.00343 0.00067 -0.00065
Br14 -0.00089 0.00296 0.00040
Br15 0.00102 0.00052 -0.00128
Br16 -0.00108 0.00085 0.00016
Br17 -0.00047 -0.00082 -0.00008
Br18 -0.03821 0.05377 -0.03790
Br19 0.00035 -0.00051 -0.00081
Br20 -0.00009 0.00010 0.00016
Br21 -0.00090 0.00145 0.00040
Br22 0.00011 0.00002 0.00047
Br23 0.00123 0.00065 0.00168
Br24 0.00024 -0.00048 0.00064
Br25 -0.00072 -0.00472 -0.00146
Br26 -0.00026 -0.00122 0.00409
Br27 0.00087 -0.00114 -0.00043
Br28 0.00031 0.00041 0.00158
Br29 -0.00033 -0.00132 -0.00037
Br30 -0.00020 0.00036 0.00061
Br31 0.00113 0.00192 -0.00064
Br32 0.00003 -0.00037 -0.00004
Ag1 -0.00039 0.00062 0.00034
Ag2 -0.00419 -0.00549 0.00508
Ag3 -0.00058 0.00100 -0.00087
Ag4 -0.00051 0.00179 0.00017

Al1 moved by -0.00154 -0.01492 0.00000
O1 -0.00048 -0.00147 -0.00323
O2 0.00094 0.00321 0.00240
O3 -0.00031 -0.00088 0.00061
O4 -0.07772 -0.11893 0.05946
Al1 0.02163 0.24014 -0.06447
Al2 -0.00061 0.00070 -0.00164
Al3 0.00072 -0.00049 0.00166
Al4 -0.02117 -0.01851 0.00745
Cr1 0.00039 -0.00210 -0.00148
Cr2 0.00030 0.00117 0.00372
Cr3 0.01012 0.02002 0.02485
Cr4 0.00015 -0.00151 -0.00096
Ga1 0.00048 0.00009 0.00048
Ga2 -0.00165 -0.00328 -0.00297
Ga3 0.00032 -0.00432 0.00050
Ga4 0.00080 0.00127 0.00065
Br1 -0.00020 0.00007 0.00122
Br2 -0.00112 0.00194 -0.00114
Br3 0.03793 -0.03143 -0.02881
Br4 0.00061 -0.00254 -0.00170
Br5 0.00029 -0.00086 0.00044
Br6 -0.01751 -0.03407 -0.02912
Br7 -0.00045 0.00077 0.00024
Br8 -0.00201 0.00010 0.00108
Br9 -0.00142 0.00149 0.00030
Br10 -0.00019 0.00039 0.00078
Br11 0.00018 -0.00066 0.00009
Br12 0.00092 -0.00046 0.00012
Br13 0.00447 -0.00150 0.00085
Br14 -0.00004 -0.00162 0.00011
Br15 0.00020 0.00015 0.00007
Br16 0.00004 0.00000 -0.00035
Br17 -0.00044 -0.00065 -0.00060
Br18 0.04028 -0.05382 0.03664
Br19 -0.00041 0.00085 -0.00029
Br20 -0.00048 0.00037 0.00069
Br21 0.00068 -0.00232 0.00224
Br22 0.00080 0.00147 0.00022
Br23 -0.00066 -0.00111 -0.00255
Br24 -0.00018 0.00014 0.00045
Br25 0.00028 0.00334 -0.00047
Br26 -0.00219 -0.00250 -0.00247
Br27 0.00032 -0.00082 -0.00097
Br28 0.00011 0.00093 0.00036
Br29 0.00056 0.00165 0.00017
Br30 -0.00100 0.00159 0.00080
Br31 0.00133 0.00187 -0.00101
Br32 -0.00024 0.00005 0.00025
Ag1 -0.00020 0.00170 -0.00190
Ag2 0.00474 0.00319 -0.00351
Ag3 0.00019 -0.00007 -0.00002
Ag4 0.00088 -0.00272 0.00071

Al1 moved by 0.00053 0.00501 0.01413
O1 -0.00060 -0.00193 -0.00510
O2 -0.00030 0.00138 0.00401
O3 0.00009 0.00053 -0.00323
O4 -0.02596 -0.02816 0.05470
Al1 0.06611 -0.01939 -0.21310
Al2 0.00171 -0.00347 0.00413
Al3 0.00313 -0.00227 0.00258
Al4 -0.00508 -0.00073 -0.00829
Cr1 0.00107 0.00123 -0.00219
Cr2 0.00104 -0.00119 0.00478
Cr3 -0.01339 -0.02008 0.02660
Cr4 -0.00117 -0.00103 0.00140
Ga1 -0.00026 0.00313 0.00636
Ga2 0.00280 0.00025 -0.00504
Ga3 -0.00056 -0.00179 -0.00244
Ga4 0.00041 0.00181 0.00204
Br1 -0.00079 0.00046 -0.00121
Br2 -0.00031 0.00096 0.00010
Br3 -0.07213 0.04258 0.05959
Br4 -0.00057 0.00033 -0.00158
Br5 0.00036 -0.00102 0.00020
Br6 0.02506 0.03965 0.05538
Br7 -0.00027 0.00038 -0.00021
Br8 -0.00088 0.00039 0.00051
Br9 -0.00316 0.00136 0.00122
Br10 -0.00118 -0.00137 0.00179
Br11 0.00100 -0.00102 -0.00141
Br12 0.00154 -0.00175 -0.00041
Br13 0.00265 -0.00071 0.00174
Br14 0.00180 -0.00005 0.00091
Br15 0.00077 0.00035 -0.00277
Br16 -0.00158 0.00086 -0.00119
Br17 -0.00027 -0.00038 -0.00124
Br18 0.01751 -0.01740 0.02550
Br19 -0.00024 0.00034 -0.00009
Br20 -0.00039 0.00010 0.00000
Br21 -0.00097 0.00071 -0.00144
Br22 0.00035 0.00050 0.00126
Br23 -0.00058 0.00052 -0.00263
Br24 0.00021 -0.00027 0.00006
Br25 -0.00007 0.00033 0.00092
Br26 0.00158 0.00165 0.00188
Br27 -0.00006 -0.00057 -0.00129
Br28 -0.00019 0.00105 0.00067
Br29 -0.00047 -0.00043 0.00033
Br30 -0.00057 0.00095 0.00084
Br31 0.00102 0.00206 -0.00190
Br32 -0.00014 -0.00058 -0.00055
Ag1 -0.00062 0.00148 0.00211
Ag2 0.00190 -0.00010 -0.00445
Ag3 0.00026 0.00016 0.00042
Ag4 0.00037 0.00015 -0.00029

Al1 moved by -0.00053 -0.00501 -0.01413
O1 0.00044 -0.00125 0.00036
O2 0.00047 0.00182 0.00071
O3 -0.00006 -0.00053 0.00415
O4 0.02584 0.02835 -0.05482
Al1 -0.06079 0.02525 0.21977
Al2 -0.00127 -0.00117 -0.00743
Al3 -0.00026 0.00030 -0.00315
Al4 0.00212 0.00254 0.00884
Cr1 -0.00024 -0.00162 -0.00089
Cr2 -0.00189 0.00153 -0.00168
Cr3 0.01407 0.02335 -0.02599
Cr4 0.00069 -0.00184 -0.00236
Ga1 -0.00010 -0.00213 -0.00277
Ga2 -0.00244 -0.00125 0.00146
Ga3 -0.00010 -0.00265 0.00264
Ga4 0.00025 0.00263 -0.00224
Br1 0.00010 0.00029 0.00268
Br2 -0.00082 0.00154 -0.00163
Br3 0.07074 -0.04272 -0.06149
Br4 0.00124 -0.00162 0.00136
Br5 0.00078 -0.00149 0.00133
Br6 -0.02656 -0.04337 -0.06147
Br7 -0.00042 0.00087 0.00045
Br8 -0.00121 0.00117 0.00265
Br9 0.00108 -0.00043 -0.00165
Br10 -0.00001 0.00071 -0.00060
Br11 -0.00007 -0.00032 0.00091
Br12 0.00055 0.00082 0.00083
Br13 -0.00157 -0.00013 -0.00154
Br14 -0.00274 0.00138 -0.00043
Br15 0.00045 0.00031 0.00156
Br16 0.00053 -0.00001 0.00099
Br17 -0.00063 -0.00109 0.00056
Br18 -0.01736 0.01813 -0.02859
Br19 0.00018 0.00000 -0.00101
Br20 -0.00019 0.00037 0.00085
Br21 0.00073 -0.00158 0.00403
Br22 0.00055 0.00099 -0.00058
Br23 0.00116 -0.00098 0.00177
Br24 -0.00016 -0.00007 0.00104
Br25 -0.00036 -0.00166 -0.00285
Br26 -0.00406 -0.00543 -0.00027
Br27 0.00125 -0.00139 -0.00011
Br28 0.00061 0.00030 0.00128
Br29 0.00069 0.00076 -0.00055
Br30 -0.00063 0.00100 0.00056
Br31 0.00144 0.00173 0.00026
Br32 -0.00007 0.00025 0.00076
Ag1 0.00002 0.00084 -0.00367
Ag2 -0.00136 -0.00221 0.00606
Ag3 -0.00065 0.00077 -0.00131
Ag4 0.00002 -0.00108 0.00118

Al3 moved by 0.01500 0.00004 0.00003
O1 -0.00053 -0.00163 -0.00239
O2 -0.00061 0.00140 0.00148
O3 0.12265 0.11123 -0.00455
O4 0.00059 0.00013 -0.00082
Al1 -0.00240 0.00323 0.00321
Al2 0.01263 0.01655 -0.01260
Al3 -0.28030 -0.07199 -0.03416
Al4 -0.00155 0.00047 0.00032
Cr1 0.00151 -0.00030 0.00045
Cr2 0.00160 0.00129 0.00024
Cr3 -0.00022 0.00134 0.00041
Cr4 0.00474 0.01007 0.02769
Ga1 0.00152 -0.00121 0.00038
Ga2 0.00038 0.00040 -0.00142
Ga3 0.00063 -0.00298 0.00032
Ga4 -0.00002 0.00393 0.00200
Br1 -0.00213 -0.00166 -0.00013
Br2 -0.00089 0.00148 -0.00095
Br3 0.00185 -0.00075 -0.00286
Br4 0.00043 -0.00069 0.00004
Br5 0.00021 -0.00158 0.00063
Br6 0.00051 -0.00048 -0.00099
Br7 0.00002 0.00080 -0.00173
Br8 -0.00490 0.00011 0.00466
Br9 -0.00094 0.00023 -0.00037
Br10 -0.00061 -0.00071 0.00038
Br11 0.00414 -0.00135 0.00086
Br12 -0.00014 0.00163 0.00104
Br13 0.00053 -0.00032 0.00007
Br14 -0.00028 0.00064 0.00021
Br15 0.00021 -0.00002 -0.00030
Br16 0.11847 -0.02971 0.03630
Br17 -0.00154 -0.00152 -0.00066
Br18 0.00096 0.00008 -0.00160
Br19 -0.00045 0.00026 -0.00087
Br20 -0.00113 0.00034 -0.00224
Br21 0.00250 -0.00313 0.00354
Br22 0.00048 0.00099 0.00044
Br23 0.00022 -0.00039 -0.00020
Br24 0.00089 -0.00003 0.00014
Br25 -0.00023 -0.00054 -0.00089
Br26 -0.00118 -0.00172 0.00078
Br27 -0.00034 -0.00032 -0.00095
Br28 0.01694 -0.02464 -0.01580
Br29 0.00009 0.00002 -0.00021
Br30 -0.00070 0.00109 0.00060
Br31 0.00988 0.00206 0.00217
Br32 -0.00112 0.00051 0.00016
Ag1 -0.00485 -0.00903 -0.00272
Ag2 0.00027 -0.00119 0.00091
Ag3 0.00216 -0.00180 -0.00056
Ag4 0.00008 -0.00055 0.00052

Al3 moved by -0.01500 -0.00004 -0.00003
O1 0.00038 -0.00154 -0.00235
O2 0.00079 0.00180 0.00323
O3 -0.11731 -0.10281 0.00582
O4 -0.00064 -0.00013 -0.00011
Al1 0.00204 0.00135 0.00011
Al2 -0.01225 -0.02093 0.00931
Al3 0.28581 0.05795 0.03670
Al4 -0.00131 0.00147 0.00023
Cr1 -0.00068 -0.00007 -0.00350
Cr2 -0.00247 -0.00097 0.00287
Cr3 0.00072 0.00156 0.00054
Cr4 -0.00533 -0.01280 -0.02859
Ga1 -0.00190 0.00220 0.00321
Ga2 0.00000 -0.00139 -0.00216
Ga3 -0.00131 -0.00146 -0.00013
Ga4 0.00068 0.00049 -0.00221
Br1 0.00150 0.00245 0.00162
Br2 -0.00024 0.00102 -0.00058
Br3 0.00022 -0.00080 -0.00028
Br4 0.00025 -0.00058 -0.00028
Br5 0.00093 -0.00091 0.00090
Br6 0.00017 -0.00029 -0.00049
Br7 -0.00068 0.00043 0.00192
Br8 0.00280 0.00141 -0.00149
Br9 -0.00115 0.00070 -0.00005
Br10 -0.00058 0.00005 0.00082
Br11 -0.00323 0.00001 -0.00139
Br12 0.00224 -0.00257 -0.00062
Br13 0.00052 -0.00052 0.00011
Br14 -0.00064 0.00071 0.00028
Br15 0.00101 0.00069 -0.00091
Br16 -0.12694 0.03354 -0.03940
Br17 0.00066 0.00009 -0.00003
Br18 -0.00076 0.00080 -0.00106
Br19 0.00041 0.00008 -0.00023
Br20 0.00057 0.00013 0.00310
Br21 -0.00272 0.00225 -0.00089
Br22 0.00043 0.00050 0.00024
Br23 0.00036 -0.00005 -0.00065
Br24 -0.00083 -0.00030 0.00097
Br25 -0.00020 -0.00081 -0.00106
Br26 -0.00130 -0.00206 0.00088
Br27 0.00153 -0.00165 -0.00046
Br28 -0.01690 0.02613 0.01781
Br29 0.00012 0.00031 0.00000
Br30 -0.00050 0.00086 0.00079
Br31 -0.00750 0.00191 -0.00447
Br32 0.00091 -0.00084 0.00005
Ag1 0.00430 0.01137 0.00117
Ag2 0.00031 -0.00113 0.00065
Ag3 -0.00258 0.00273 -0.00033
Ag4 0.00031 -0.00037 0.00037

Al3 moved by 0.00154 0.01492 0.00000
O1 -0.00095 -0.00427 -0.00189
O2 0.00044 0.00242 0.00005
O3 0.12621 0.15232 -0.00800
O4 -0.00028 -0.00027 0.00027
Al1 0.00120 0.00174 0.00064
Al2 0.01849 0.01746 -0.01143
Al3 -0.09851 -0.29383 -0.03958
Al4 -0.00194 0.00170 -0.00098
Cr1 0.00172 -0.00159 0.00105
Cr2 -0.00064 0.00437 -0.00016
Cr3 -0.00034 0.00272 -0.00025
Cr4 0.01111 -0.00003 0.03513
Ga1 -0.00164 0.00508 0.00246
Ga2 0.00102 -0.00153 -0.00033
Ga3 -0.00302 -0.00172 0.00263
Ga4 0.00165 0.00497 -0.00028
Br1 -0.00168 -0.00102 -0.00146
Br2 -0.00001 0.00100 -0.00105
Br3 0.00074 -0.00052 -0.00102
Br4 0.00088 -0.00090 0.00051
Br5 0.00215 -0.00191 0.00025
Br6 -0.00005 -0.00066 -0.00059
Br7 -0.00169 0.00118 -0.00133
Br8 -0.00481 0.00092 0.00469
Br9 -0.00125 0.00072 -0.00058
Br10 -0.00073 0.00011 -0.00004
Br11 0.00036 -0.00126 -0.00214
Br12 0.00185 -0.00215 -0.00047
Br13 0.00079 -0.00062 0.00038
Br14 -0.00004 0.00030 0.00021
Br15 0.00006 -0.00115 -0.00037
Br16 -0.02403 0.01830 -0.00856
Br17 -0.00085 -0.00285 -0.00005
Br18 -0.00041 0.00069 -0.00091
Br19 0.00152 -0.00045 -0.00143
Br20 -0.00129 0.00076 -0.00306
Br21 0.00021 -0.00399 0.00388
Br22 0.00081 0.00092 -0.00081
Br23 0.00116 -0.00076 -0.00029
Br24 -0.00014 -0.00126 0.00029
Br25 0.00000 -0.00107 -0.00071
Br26 -0.00116 -0.00204 0.00103
Br27 0.00176 -0.00202 -0.00045
Br28 -0.02121 0.08227 0.05472
Br29 -0.00033 0.00044 -0.00039
Br30 -0.00149 0.00158 0.00041
Br31 0.00379 0.01803 -0.01823
Br32 0.00110 -0.00257 0.00035
Ag1 -0.00343 0.00588 -0.00127
Ag2 0.00026 -0.00121 0.00079
Ag3 -0.00740 0.00609 -0.00237
Ag4 0.00004 -0.00033 0.00075

Al3 moved by -0.00154 -0.01492 0.00000
O1 0.00080 0.00111 -0.00285
O2 -0.00026 0.00078 0.00468
O3 -0.11497 -0.14266 0.00940
O4 0.00024 0.00026 -0.00120
Al1 -0.00158 0.00285 0.00269
Al2 -0.01780 -0.02194 0.00815
Al3 0.08738 0.28635 0.04209
Al4 -0.00092 0.00024 0.00153
Cr1 -0.00089 0.00120 -0.00414
Cr2 -0.00023 -0.00406 0.00328
Cr3 0.00085 0.00018 0.00121
Cr4 -0.01140 -0.00289 -0.03599
Ga1 0.00126 -0.00409 0.00113
Ga2 -0.00065 0.00054 -0.00327
Ga3 0.00234 -0.00272 -0.00245
Ga4 -0.00101 -0.00054 0.00006
Br1 0.00103 0.00184 0.00295
Br2 -0.00113 0.00150 -0.00047
Br3 0.00134 -0.00102 -0.00213
Br4 -0.00020 -0.00037 -0.00076
Br5 -0.00101 -0.00059 0.00129
Br6 0.00072 -0.00011 -0.00089
Br7 0.00099 0.00008 0.00157
Br8 0.00272 0.00062 -0.00155
Br9 -0.00084 0.00021 0.00016
Br10 -0.00047 -0.00078 0.00124
Br11 0.00055 -0.00010 0.00162
Br12 0.00024 0.00122 0.00089
Br13 0.00026 -0.00022 -0.00019
Br14 -0.00088 0.00105 0.00028
Br15 0.00116 0.00182 -0.00084
Br16 0.02341 -0.01793 0.00848
Br17 -0.00003 0.00144 -0.00064
Br18 0.00062 0.00019 -0.00174
Br19 -0.00157 0.00079 0.00034
Br20 0.00071 -0.00029 0.00391
Br21 -0.00044 0.00309 -0.00122
Br22 0.00009 0.00057 0.00150
Br23 -0.00058 0.00031 -0.00057
Br24 0.00020 0.00092 0.00082
Br25 -0.00043 -0.00028 -0.00123
Br26 -0.00131 -0.00175 0.00062
Br27 -0.00057 0.00006 -0.00095
Br28 0.02350 -0.08490 -0.05623
Br29 0.00055 -0.00011 0.00018
Br30 0.00028 0.00038 0.00100
Br31 -0.00129 -0.01402 0.01632
Br32 -0.00132 0.00225 -0.00014
Ag1 0.00282 -0.00357 -0.00031
Ag2 0.00032 -0.00111 0.00078
Ag3 0.00703 -0.00518 0.00148
Ag4 0.00035 -0.00060 0.00013

Al3 moved by 0.00053 0.00501 0.01413
O1 0.00029 -0.00235 -0.00050
O2 -0.00007 0.00133 -0.00104
O3 0.04578 0.05417 0.02571
O4 0.00032 0.00139 -0.00230
Al1 0.00218 0.00009 0.00483
Al2 0.00170 -0.00215 -0.01103
Al3 -0.06449 -0.13054 -0.18612
Al4 -0.00156 0.00003 0.00187
Cr1 0.00197 0.00018 0.00124
Cr2 -0.00087 0.00166 0.00046
Cr3 -0.00112 0.00079 0.00079
Cr4 0.02458 0.02538 0.01252
Ga1 -0.00188 0.00272 0.00019
Ga2 0.00083 0.00059 0.00124
Ga3 -0.00230 -0.00087 0.00495
Ga4 0.00065 0.00421 -0.00378
Br1 -0.00274 -0.00279 0.00347
Br2 -0.00038 0.00119 -0.00184
Br3 0.00069 -0.00044 -0.00190
Br4 0.00070 -0.00076 0.00040
Br5 0.00270 -0.00236 0.00100
Br6 -0.00007 -0.00021 -0.00193
Br7 -0.00248 0.00083 -0.00055
Br8 -0.00273 0.00187 0.00402
Br9 -0.00081 -0.00016 -0.00104
Br10 -0.00114 -0.00047 -0.00061
Br11 0.00201 -0.00288 0.00071
Br12 0.00119 -0.00074 0.00050
Br13 0.00038 0.00001 -0.00023
Br14 -0.00027 0.00069 -0.00024
Br15 0.00049 -0.00037 0.00017
Br16 0.02520 -0.00272 0.01738
Br17 -0.00079 -0.00167 0.00075
Br18 -0.00050 0.00175 -0.00307
Br19 0.00135 -0.00055 -0.00172
Br20 -0.00174 -0.00017 -0.00153
Br21 0.00066 -0.00136 0.00352
Br22 0.00061 0.00004 -0.00173
Br23 0.00087 -0.00056 -0.00032
Br24 -0.00049 -0.00109 0.00077
Br25 -0.00020 -0.00057 -0.00124
Br26 -0.00057 -0.00150 0.00005
Br27 0.00146 -0.00162 -0.00048
Br28 -0.01931 0.07494 0.06336
Br29 -0.00010 -0.00012 -0.00065
Br30 -0.00057 0.00077 -0.00010
Br31 0.00104 -0.01621 0.07728
Br32 0.00115 -0.00266 0.00069
Ag1 -0.00282 -0.00049 -0.00416
Ag2 -0.00070 -0.00146 0.00210
Ag3 -0.00835 0.00574 -0.00376
Ag4 0.00021 -0.00051 0.00194

Al3 moved by -0.00053 -0.00501 -0.01413
O1 -0.00045 -0.00083 -0.00423
O2 0.00025 0.00187 0.00576
O3 -0.04543 -0.05425 -0.02569
O4 -0.00036 -0.00140 0.00138
Al1 -0.00260 0.00454 -0.00152
Al2 -0.00140 -0.00255 0.00778
Al3 0.06415 0.13466 0.18297
Al4 -0.00130 0.00192 -0.00130
Cr1 -0.00115 -0.00056 -0.00433
Cr2 0.00002 -0.00131 0.00263
Cr3 0.00161 0.00211 0.00016
Cr4 -0.02463 -0.02791 -0.01335
Ga1 0.00151 -0.00174 0.00339
Ga2 -0.00047 -0.00158 -0.00483
Ga3 0.00163 -0.00357 -0.00475
Ga4 0.00001 0.00023 0.00359
Br1 0.00208 0.00357 -0.00196
Br2 -0.00075 0.00131 0.00031
Br3 0.00140 -0.00111 -0.00125
Br4 -0.00002 -0.00051 -0.00063
Br5 -0.00157 -0.00014 0.00053
Br6 0.00076 -0.00056 0.00046
Br7 0.00178 0.00041 0.00080
Br8 0.00067 -0.00032 -0.00089
Br9 -0.00129 0.00109 0.00062
Br10 -0.00005 -0.00020 0.00181
Br11 -0.00110 0.00149 -0.00121
Br12 0.00090 -0.00017 -0.00007
Br13 0.00066 -0.00085 0.00042
Br14 -0.00065 0.00065 0.00073
Br15 0.00072 0.00103 -0.00138
Br16 -0.02580 0.00350 -0.01708
Br17 -0.00011 0.00020 -0.00143
Br18 0.00071 -0.00089 0.00045
Br19 -0.00140 0.00089 0.00062
Br20 0.00117 0.00064 0.00239
Br21 -0.00087 0.00050 -0.00088
Br22 0.00029 0.00145 0.00241
Br23 -0.00028 0.00011 -0.00053
Br24 0.00055 0.00076 0.00033
Br25 -0.00022 -0.00078 -0.00071
Br26 -0.00190 -0.00228 0.00160
Br27 -0.00028 -0.00034 -0.00092
Br28 0.02142 -0.07822 -0.06360
Br29 0.00032 0.00044 0.00044
Br30 -0.00062 0.00118 0.00150
Br31 0.00179 0.01853 -0.07389
Br32 -0.00137 0.00234 -0.00047
Ag1 0.00223 0.00276 0.00256
Ag2 0.00130 -0.00085 -0.00054
Ag3 0.00798 -0.00483 0.00286
Ag4 0.00018 -0.00042 -0.00105

Cr1 moved by 0.01500 0.00004 0.00003
O1 0.00035 -0.00130 -0.00194
O2 0.03321 0.01368 0.01595
O3 -0.00067 -0.00109 -0.00311
O4 -0.00060 0.00009 -0.00063
Al1 0.00033 0.00226 0.00235
Al2 0.00032 -0.00305 0.00016
Al3 0.00253 0.00023 0.00091
Al4 0.00062 0.00057 -0.00013
Cr1 -0.18128 0.00794 -0.02242
Cr2 -0.00075 -0.00007 0.00083
Cr3 0.00262 0.00133 0.00000
Cr4 0.00702 -0.00131 0.01607
Ga1 -0.00066 -0.00017 0.00056
Ga2 0.00493 0.00894 0.01892
Ga3 -0.01338 -0.01162 -0.01050
Ga4 -0.00052 0.00181 -0.00099
Br1 -0.00038 0.00099 -0.00027
Br2 0.00182 0.00184 -0.00092
Br3 0.00093 -0.00082 -0.00173
Br4 -0.00054 0.00048 0.00047
Br5 0.00095 -0.00139 0.00084
Br6 0.00023 -0.00065 -0.00081
Br7 0.01185 0.00174 0.00682
Br8 -0.00073 0.00075 0.00076
Br9 -0.00031 -0.00117 -0.00204
Br10 0.01884 0.01381 -0.00514
Br11 -0.00111 0.00016 -0.00162
Br12 0.00092 -0.00006 0.00032
Br13 -0.00012 -0.00106 0.00029
Br14 -0.00142 0.00185 0.00027
Br15 0.00037 0.00023 0.00000
Br16 -0.00108 0.00019 -0.00033
Br17 0.00015 -0.00060 0.00002
Br18 -0.00015 0.00053 -0.00146
Br19 0.00184 0.00115 0.00008
Br20 0.03833 -0.02130 -0.00820
Br21 -0.00033 -0.00016 0.00088
Br22 0.02125 0.01763 -0.00108
Br23 0.00021 -0.00014 -0.00035
Br24 0.00002 0.00007 0.00077
Br25 -0.00113 0.00002 -0.00106
Br26 -0.00156 -0.00196 0.00077
Br27 0.00122 -0.00122 -0.00058
Br28 0.00027 0.00020 0.00065
Br29 -0.00048 -0.00066 -0.00229
Br30 0.05262 -0.02883 -0.00663
Br31 0.00134 0.00093 -0.00197
Br32 0.00016 -0.00010 0.00027
Ag1 0.00006 0.00109 -0.00019
Ag2 -0.00065 -0.00089 0.00044
Ag3 -0.00039 0.00076 -0.00030
Ag4 0.00290 -0.00166 0.00727

Cr1 moved by -0.01500 -0.00004 -0.00003
O1 -0.00049 -0.00188 -0.00278
O2 -0.03337 -0.01058 -0.01172
O3 0.00071 0.00107 0.00403
O4 0.00054 -0.00009 -0.00030
Al1 -0.00072 0.00232 0.00096
Al2 0.00007 -0.00155 -0.00347
Al3 0.00035 -0.00216 -0.00148
Al4 -0.00346 0.00138 0.00068
Cr1 0.18205 -0.00808 0.01968
Cr2 -0.00012 0.00041 0.00226
Cr3 -0.00211 0.00156 0.00095
Cr4 -0.00759 -0.00146 -0.01710
Ga1 0.00029 0.00116 0.00303
Ga2 -0.00466 -0.00978 -0.02238
Ga3 0.01279 0.00719 0.01060
Ga4 0.00117 0.00264 0.00079
Br1 -0.00029 -0.00023 0.00175
Br2 -0.00293 0.00064 -0.00061
Br3 0.00114 -0.00072 -0.00142
Br4 0.00120 -0.00172 -0.00070
Br5 0.00019 -0.00112 0.00069
Br6 0.00045 -0.00011 -0.00067
Br7 -0.01242 -0.00049 -0.00644
Br8 -0.00135 0.00080 0.00239
Br9 -0.00179 0.00212 0.00163
Br10 -0.01945 -0.01351 0.00627
Br11 0.00202 -0.00150 0.00110
Br12 0.00117 -0.00087 0.00010
Br13 0.00116 0.00021 -0.00011
Br14 0.00050 -0.00052 0.00023
Br15 0.00084 0.00044 -0.00121
Br16 0.00003 0.00065 0.00014
Br17 -0.00105 -0.00087 -0.00068
Br18 0.00036 0.00035 -0.00119
Br19 -0.00191 -0.00080 -0.00118
Br20 -0.04160 0.02372 0.00916
Br21 0.00012 -0.00072 0.00177
Br22 -0.02086 -0.01702 0.00223
Br23 0.00037 -0.00032 -0.00050
Br24 0.00004 -0.00041 0.00032
Br25 0.00069 -0.00137 -0.00088
Br26 -0.00092 -0.00184 0.00089
Br27 -0.00002 -0.00073 -0.00083
Br28 0.00016 0.00115 0.00130
Br29 0.00070 0.00096 0.00206
Br30 -0.05084 0.02839 0.00756
Br31 0.00111 0.00285 0.00034
Br32 -0.00038 -0.00023 -0.00006
Ag1 -0.00064 0.00123 -0.00137
Ag2 0.00124 -0.00143 0.00113
Ag3 0.00001 0.00017 -0.00059
Ag4 -0.00250 0.00073 -0.00634

Cr1 moved by 0.00154 0.01492 0.00000
O1 -0.00051 -0.00262 -0.00230
O2 0.01656 0.04142 0.01782
O3 -0.00014 0.00171 0.00199
O4 -0.00117 -0.00224 -0.00059
Al1 0.00028 0.00415 0.00255
Al2 0.00032 -0.00339 -0.00256
Al3 0.00143 -0.00223 0.00072
Al4 -0.00009 0.00503 0.00031
Cr1 -0.01020 -0.16497 -0.02435
Cr2 -0.00071 0.00249 0.00171
Cr3 0.00044 0.00514 -0.00037
Cr4 0.00060 -0.00792 -0.00984
Ga1 -0.00028 0.00173 0.00050
Ga2 0.01026 0.00025 0.02676
Ga3 -0.01007 -0.02102 -0.01651
Ga4 0.00093 0.00230 0.00031
Br1 -0.00029 0.00171 0.00137
Br2 0.00038 0.00366 0.00049
Br3 0.00115 -0.00126 -0.00180
Br4 0.00088 -0.00066 -0.00045
Br5 0.00042 -0.00107 0.00054
Br6 -0.00042 -0.00174 -0.00069
Br7 0.00056 0.01482 0.01120
Br8 -0.00105 0.00095 0.00133
Br9 -0.00065 0.00011 -0.00266
Br10 0.01645 0.03491 -0.01139
Br11 -0.00067 0.00037 0.00133
Br12 0.00116 -0.00079 0.00044
Br13 0.00050 -0.00207 0.00024
Br14 0.00038 0.00008 0.00021
Br15 0.00008 -0.00036 0.00003
Br16 -0.00066 0.00092 -0.00016
Br17 -0.00091 -0.00103 -0.00033
Br18 0.00012 0.00010 -0.00151
Br19 0.00020 0.00282 0.00089
Br20 -0.01796 0.02401 0.00676
Br21 0.00005 -0.00060 0.00191
Br22 0.01807 0.03716 -0.00288
Br23 0.00068 -0.00061 -0.00048
Br24 0.00007 -0.00010 0.00043
Br25 -0.00091 -0.00175 -0.00047
Br26 -0.00208 -0.00350 0.00096
Br27 0.00122 -0.00138 -0.00132
Br28 0.00015 0.00099 0.00093
Br29 -0.00157 0.00298 -0.00193
Br30 -0.02391 0.02879 0.00581
Br31 0.00234 0.00328 -0.00139
Br32 0.00008 -0.00062 0.00026
Ag1 -0.00047 0.00111 -0.00191
Ag2 -0.00013 0.00055 0.00116
Ag3 -0.00007 0.00036 0.00021
Ag4 -0.00082 -0.00196 -0.00327

Cr1 moved by -0.00154 -0.01492 0.00000
O1 0.00038 -0.00055 -0.00243
O2 -0.01648 -0.03853 -0.01348
O3 0.00019 -0.00172 -0.00106
O4 0.00111 0.00224 -0.00035
Al1 -0.00067 0.00042 0.00076
Al2 0.00006 -0.00121 -0.00077
Al3 0.00143 0.00029 -0.00130
Al4 -0.00274 -0.00308 0.00025
Cr1 0.01038 0.16417 0.02035
Cr2 -0.00015 -0.00216 0.00138
Cr3 0.00008 -0.00224 0.00133
Cr4 -0.00113 0.00504 0.00891
Ga1 -0.00009 -0.00074 0.00310
Ga2 -0.00977 -0.00127 -0.03017
Ga3 0.00942 0.01671 0.01668
Ga4 -0.00027 0.00215 -0.00051
Br1 -0.00037 -0.00097 0.00012
Br2 -0.00151 -0.00117 -0.00203
Br3 0.00093 -0.00028 -0.00135
Br4 -0.00022 -0.00060 0.00021
Br5 0.00072 -0.00144 0.00100
Br6 0.00109 0.00099 -0.00079
Br7 -0.00112 -0.01346 -0.01073
Br8 -0.00102 0.00060 0.00182
Br9 -0.00145 0.00083 0.00224
Br10 -0.01570 -0.03267 0.01231
Br11 0.00158 -0.00171 -0.00183
Br12 0.00093 -0.00013 -0.00002
Br13 0.00054 0.00122 -0.00005
Br14 -0.00130 0.00127 0.00029
Br15 0.00114 0.00103 -0.00125
Br16 -0.00038 -0.00008 -0.00002
Br17 0.00001 -0.00044 -0.00035
Br18 0.00009 0.00078 -0.00115
Br19 -0.00029 -0.00248 -0.00198
Br20 0.01664 -0.02320 -0.00587
Br21 -0.00025 -0.00029 0.00076
Br22 -0.01882 -0.03802 0.00481
Br23 -0.00010 0.00016 -0.00037
Br24 -0.00001 -0.00024 0.00066
Br25 0.00048 0.00041 -0.00147
Br26 -0.00039 -0.00029 0.00070
Br27 -0.00003 -0.00056 -0.00008
Br28 0.00027 0.00036 0.00102
Br29 0.00182 -0.00267 0.00171
Br30 0.02365 -0.02722 -0.00453
Br31 0.00012 0.00051 -0.00024
Br32 -0.00029 0.00029 -0.00005
Ag1 -0.00011 0.00121 0.00035
Ag2 0.00071 -0.00286 0.00041
Ag3 -0.00032 0.00056 -0.00111
Ag4 0.00121 0.00105 0.00417

Cr1 moved by 0.00053 0.00501 0.01413
O1 0.00007 -0.00167 -0.00326
O2 0.01967 0.02996 0.12690
O3 -0.00299 0.00177 -0.00116
O4 0.00012 -0.00018 0.00007
Al1 -0.00013 0.00287 0.00133
Al2 0.00110 -0.00482 0.00201
Al3 0.00329 0.00088 0.00198
Al4 -0.00221 0.00083 -0.00023
Cr1 -0.02344 -0.07541 -0.26918
Cr2 -0.00118 0.00117 0.00189
Cr3 -0.00009 0.00196 -0.00007
Cr4 0.01582 -0.01427 -0.00615
Ga1 -0.00029 0.00016 0.00201
Ga2 0.02909 0.03000 0.00667
Ga3 -0.01824 -0.02952 0.02533
Ga4 0.00026 0.00276 0.00201
Br1 -0.00037 0.00183 -0.00014
Br2 -0.00155 0.00550 -0.00301
Br3 0.00088 -0.00102 -0.00165
Br4 0.00069 -0.00095 -0.00015
Br5 0.00071 -0.00123 -0.00004
Br6 0.00033 -0.00051 -0.00049
Br7 0.00119 0.01671 0.05934
Br8 -0.00073 0.00105 0.00001
Br9 -0.00164 -0.00389 -0.00102
Br10 0.00089 0.00255 0.01469
Br11 -0.00207 0.00146 0.00123
Br12 0.00091 -0.00003 -0.00001
Br13 0.00078 -0.00054 0.00013
Br14 -0.00007 0.00050 0.00045
Br15 0.00041 -0.00004 -0.00062
Br16 -0.00057 0.00041 -0.00032
Br17 -0.00073 -0.00094 -0.00072
Br18 0.00036 0.00024 -0.00137
Br19 0.00319 0.00141 -0.00308
Br20 -0.01101 0.01297 0.01779
Br21 -0.00047 0.00004 0.00068
Br22 0.00418 0.00843 0.01364
Br23 0.00068 -0.00037 -0.00013
Br24 0.00023 -0.00052 -0.00006
Br25 0.00020 -0.00093 -0.00010
Br26 -0.00105 -0.00179 0.00112
Br27 0.00149 -0.00177 -0.00067
Br28 0.00015 -0.00024 0.00022
Br29 -0.00453 0.00014 -0.00046
Br30 -0.01464 0.01558 0.01910
Br31 0.00008 0.00139 -0.00132
Br32 -0.00017 -0.00013 -0.00006
Ag1 -0.00008 0.00053 -0.00071
Ag2 -0.00077 -0.00021 0.00045
Ag3 -0.00027 0.00148 0.00066
Ag4 0.00252 -0.00358 -0.00351

Cr1 moved by -0.00053 -0.00501 -0.01413
O1 -0.00023 -0.00150 -0.00148
O2 -0.01712 -0.02464 -0.11037
O3 0.00300 -0.00178 0.00207
O4 -0.00016 0.00018 -0.00099
Al1 -0.00025 0.00171 0.00197
Al2 -0.00072 0.00022 -0.00531
Al3 -0.00041 -0.00281 -0.00252
Al4 -0.00064 0.00111 0.00077
Cr1 0.02252 0.07333 0.25845
Cr2 0.00034 -0.00084 0.00122
Cr3 0.00058 0.00093 0.00102
Cr4 -0.01629 0.01140 0.00517
Ga1 -0.00008 0.00082 0.00159
Ga2 -0.02818 -0.03047 -0.01007
Ga3 0.01731 0.02463 -0.02465
Ga4 0.00041 0.00170 -0.00218
Br1 -0.00029 -0.00108 0.00161
Br2 0.00040 -0.00298 0.00146
Br3 0.00120 -0.00052 -0.00150
Br4 -0.00001 -0.00032 -0.00009
Br5 0.00043 -0.00127 0.00156
Br6 0.00036 -0.00025 -0.00098
Br7 -0.00293 -0.01613 -0.06425
Br8 -0.00135 0.00050 0.00313
Br9 -0.00047 0.00479 0.00059
Br10 -0.00213 -0.00328 -0.01334
Br11 0.00296 -0.00278 -0.00172
Br12 0.00118 -0.00089 0.00042
Br13 0.00027 -0.00031 0.00006
Br14 -0.00085 0.00085 0.00005
Br15 0.00081 0.00071 -0.00059
Br16 -0.00048 0.00043 0.00014
Br17 -0.00019 -0.00052 0.00004
Br18 -0.00015 0.00064 -0.00128
Br19 -0.00323 -0.00106 0.00196
Br20 0.01047 -0.01251 -0.01687
Br21 0.00026 -0.00092 0.00197
Br22 -0.00314 -0.00675 -0.01292
Br23 -0.00010 -0.00008 -0.00072
Br24 -0.00017 0.00018 0.00115
Br25 -0.00063 -0.00041 -0.00184
Br26 -0.00143 -0.00199 0.00053
Br27 -0.00031 -0.00018 -0.00073
Br28 0.00027 0.00158 0.00172
Br29 0.00472 0.00016 0.00024
Br30 0.01351 -0.01360 -0.01757
Br31 0.00239 0.00239 -0.00033
Br32 -0.00005 -0.00019 0.00027
Ag1 -0.00050 0.00179 -0.00084
Ag2 0.00134 -0.00210 0.00111
Ag3 -0.00012 -0.00054 -0.00155
Ag4 -0.00213 0.00264 0.00440

Cr3 moved by 0.01500 0.00004 0.00003
O1 -0.00059 -0.00264 -0.00572
O2 -0.00050 0.00158 0.00218
O3 0.00037 0.00018 0.00098
O4 0.03359 0.01084 0.00862
Al1 -0.01406 -0.00624 -0.00945
Al2 -0.00053 -0.00262 -0.00250
Al3 0.00096 -0.00152 -0.00152
Al4 0.00355 0.01189 0.02254
Cr1 0.00278 -0.00024 -0.00196
Cr2 0.00684 0.00030 0.01821
Cr3 -0.18414 0.00755 -0.01761
Cr4 -0.00056 -0.00166 -0.00122
Ga1 0.00078 0.00149 0.00287
Ga2 0.00226 -0.00069 -0.00217
Ga3 0.00020 -0.00217 0.00085
Ga4 0.00046 0.00151 0.00143
Br1 0.00018 0.00060 0.00109
Br2 -0.00084 0.00135 -0.00091
Br3 0.00256 0.00027 -0.00048
Br4 0.04027 -0.02287 -0.00831
Br5 0.00033 -0.00098 0.00037
Br6 0.02200 0.01740 -0.00344
Br7 -0.00043 0.00071 0.00019
Br8 -0.00106 0.00098 0.00178
Br9 -0.00182 0.00102 -0.00032
Br10 -0.00094 -0.00044 0.00061
Br11 0.00110 -0.00091 -0.00011
Br12 0.00112 -0.00091 -0.00012
Br13 -0.00074 -0.00125 -0.00238
Br14 0.05223 -0.02937 -0.00744
Br15 0.00079 -0.00049 -0.00180
Br16 -0.00025 0.00048 0.00007
Br17 -0.00056 -0.00023 -0.00131
Br18 0.00268 0.00094 -0.00143
Br19 -0.00014 0.00011 -0.00069
Br20 -0.00114 0.00133 0.00101
Br21 0.00026 -0.00057 0.00138
Br22 0.00033 0.00043 0.00019
Br23 0.01324 0.00087 0.00723
Br24 0.00028 -0.00014 -0.00010
Br25 0.00057 -0.00261 -0.00304
Br26 0.01937 0.01327 -0.00399
Br27 -0.00090 -0.00020 -0.00193
Br28 0.00010 0.00106 0.00109
Br29 -0.00058 -0.00037 0.00005
Br30 -0.00150 0.00219 0.00069
Br31 0.00099 0.00179 -0.00025
Br32 -0.00067 -0.00034 -0.00011
Ag1 -0.00048 0.00143 -0.00069
Ag2 0.00288 -0.00225 0.00748
Ag3 0.00013 0.00037 0.00002
Ag4 -0.00076 -0.00023 0.00009

Cr3 moved by -0.01500 -0.00004 -0.00003
O1 0.00043 -0.00055 0.00097
O2 0.00067 0.00162 0.00255
O3 -0.00032 -0.00020 -0.00004
O4 -0.03381 -0.01085 -0.00978
Al1 0.01377 0.01085 0.01262
Al2 0.00091 -0.00197 -0.00083
Al3 0.00190 -0.00042 0.00096
Al4 -0.00654 -0.00982 -0.02183
Cr1 -0.00194 -0.00013 -0.00111
Cr2 -0.00778 0.00015 -0.01519
Cr3 0.18445 -0.00462 0.01860
Cr4 0.00007 -0.00121 0.00025
Ga1 -0.00114 -0.00049 0.00070
Ga2 -0.00187 -0.00028 -0.00143
Ga3 -0.00086 -0.00228 -0.00067
Ga4 0.00020 0.00292 -0.00162
Br1 -0.00085 0.00015 0.00039
Br2 -0.00030 0.00116 -0.00062
Br3 -0.00049 -0.00180 -0.00268
Br4 -0.04229 0.02357 0.00821
Br5 0.00081 -0.00152 0.00116
Br6 -0.02184 -0.01908 0.00245
Br7 -0.00026 0.00054 0.00006
Br8 -0.00102 0.00057 0.00138
Br9 -0.00028 -0.00009 -0.00010
Br10 -0.00026 -0.00023 0.00059
Br11 -0.00016 -0.00043 -0.00038
Br12 0.00097 -0.00001 0.00054
Br13 0.00179 0.00038 0.00254
Br14 -0.05025 0.02834 0.00747
Br15 0.00041 0.00115 0.00060
Br16 -0.00079 0.00036 -0.00026
Br17 -0.00035 -0.00124 0.00064
Br18 -0.00246 -0.00008 -0.00123
Br19 0.00008 0.00023 -0.00040
Br20 0.00056 -0.00084 -0.00016
Br21 -0.00046 -0.00032 0.00128
Br22 0.00058 0.00107 0.00050
Br23 -0.01254 -0.00132 -0.00791
Br24 -0.00022 -0.00020 0.00119
Br25 -0.00100 0.00128 0.00110
Br26 -0.02122 -0.01602 0.00556
Br27 0.00208 -0.00177 0.00052
Br28 0.00033 0.00029 0.00086
Br29 0.00079 0.00069 -0.00026
Br30 0.00030 -0.00026 0.00072
Br31 0.00147 0.00199 -0.00139
Br32 0.00045 0.00001 0.00032
Ag1 -0.00010 0.00089 -0.00088
Ag2 -0.00228 -0.00007 -0.00587
Ag3 -0.00052 0.00056 -0.00091
Ag4 0.00115 -0.00070 0.00080

Cr3 moved by 0.00154 0.01492 0.00000
O1 -0.00015 0.00021 -0.00092
O2 -0.00129 -0.00085 0.00226
O3 -0.00033 -0.00096 0.00058
O4 0.01448 0.03960 0.00845
Al1 -0.00928 -0.01629 -0.01583
Al2 0.00071 -0.00230 -0.00136
Al3 0.00127 0.00025 -0.00155
Al4 0.01048 0.00232 0.03028
Cr1 0.00055 0.00352 -0.00234
Cr2 0.00042 -0.00630 -0.00798
Cr3 -0.01261 -0.16814 -0.01678
Cr4 -0.00051 0.00089 -0.00038
Ga1 -0.00026 -0.00079 0.00294
Ga2 0.00163 0.00375 -0.00172
Ga3 0.00024 -0.00023 0.00103
Ga4 0.00029 0.00110 -0.00102
Br1 -0.00076 0.00007 0.00080
Br2 -0.00055 0.00090 -0.00094
Br3 0.00107 0.00198 0.00011
Br4 -0.01797 0.02411 0.00603
Br5 0.00077 -0.00139 0.00132
Br6 0.01904 0.03705 -0.00590
Br7 0.00006 0.00022 0.00006
Br8 -0.00101 0.00087 0.00153
Br9 -0.00169 -0.00070 0.00020
Br10 -0.00141 -0.00197 0.00085
Br11 0.00112 -0.00111 -0.00088
Br12 0.00101 -0.00015 0.00013
Br13 -0.00156 0.00249 -0.00187
Br14 -0.02389 0.02920 0.00567
Br15 0.00173 0.00163 -0.00129
Br16 -0.00034 -0.00003 0.00006
Br17 -0.00039 0.00065 0.00041
Br18 0.00138 0.00240 0.00039
Br19 0.00009 -0.00032 -0.00079
Br20 0.00024 0.00024 0.00012
Br21 -0.00022 -0.00020 0.00109
Br22 -0.00031 -0.00069 0.00020
Br23 0.00143 0.01447 0.01155
Br24 -0.00002 0.00005 0.00046
Br25 0.00017 -0.00170 -0.00388
Br26 0.01747 0.03513 -0.00986
Br27 -0.00063 0.00005 0.00092
Br28 0.00035 0.00031 0.00123
Br29 0.00003 -0.00134 -0.00002
Br30 0.00027 0.00041 0.00067
Br31 0.00068 0.00121 -0.00029
Br32 -0.00026 0.00035 0.00002
Ag1 -0.00016 0.00104 -0.00013
Ag2 -0.00072 -0.00269 -0.00287
Ag3 -0.00040 0.00042 -0.00159
Ag4 -0.00026 0.00125 0.00081

Cr3 moved by -0.00154 -0.01492 0.00000
O1 0.00001 -0.00339 -0.00381
O2 0.00143 0.00404 0.00246
O3 0.00040 0.00095 0.00037
O4 -0.01456 -0.03973 -0.00959
Al1 0.00893 0.02105 0.01909
Al2 -0.00032 -0.00227 -0.00198
Al3 0.00158 -0.00220 0.00100
Al4 -0.01321 -0.00043 -0.02952
Cr1 0.00032 -0.00387 -0.00073
Cr2 -0.00133 0.00664 0.01110
Cr3 0.01231 0.17036 0.01656
Cr4 0.00002 -0.00379 -0.00058
Ga1 -0.00010 0.00178 0.00063
Ga2 -0.00123 -0.00473 -0.00187
Ga3 -0.00090 -0.00423 -0.00085
Ga4 0.00037 0.00334 0.00080
Br1 0.00009 0.00069 0.00068
Br2 -0.00058 0.00160 -0.00059
Br3 0.00099 -0.00354 -0.00326
Br4 0.01786 -0.02501 -0.00622
Br5 0.00037 -0.00111 0.00021
Br6 -0.02005 -0.04014 0.00572
Br7 -0.00074 0.00104 0.00018
Br8 -0.00107 0.00067 0.00162
Br9 -0.00041 0.00163 -0.00062
Br10 0.00021 0.00129 0.00036
Br11 -0.00020 -0.00022 0.00038
Br12 0.00108 -0.00077 0.00029
Br13 0.00262 -0.00335 0.00205
Br14 0.02394 -0.02827 -0.00530
Br15 -0.00052 -0.00096 0.00010
Br16 -0.00070 0.00088 -0.00024
Br17 -0.00050 -0.00213 -0.00108
Br18 -0.00117 -0.00152 -0.00306
Br19 -0.00015 0.00066 -0.00030
Br20 -0.00083 0.00023 0.00072
Br21 0.00001 -0.00068 0.00158
Br22 0.00121 0.00218 0.00049
Br23 -0.00073 -0.01481 -0.01213
Br24 0.00008 -0.00038 0.00063
Br25 -0.00061 0.00036 0.00194
Br26 -0.01789 -0.03595 0.01124
Br27 0.00181 -0.00201 -0.00234
Br28 0.00007 0.00104 0.00071
Br29 0.00018 0.00165 -0.00019
Br30 -0.00147 0.00153 0.00075
Br31 0.00179 0.00259 -0.00137
Br32 0.00005 -0.00068 0.00019
Ag1 -0.00041 0.00128 -0.00144
Ag2 0.00129 0.00038 0.00444
Ag3 0.00002 0.00050 0.00070
Ag4 0.00064 -0.00217 0.00008

Cr3 moved by 0.00053 0.00501 0.01413
O1 -0.00302 0.00013 -0.00405
O2 0.00025 0.00148 0.00282
O3 0.00012 -0.00015 -0.00029
O4 0.01397 0.02252 0.09364
Al1 -0.01814 -0.02570 0.03052
Al2 0.00013 -0.00183 0.00017
Al3 0.00131 -0.00125 -0.00015
Al4 0.02924 0.03263 0.01143
Cr1 0.00002 0.00029 -0.00207
Cr2 0.01553 -0.01250 -0.00418
Cr3 -0.02143 -0.07009 -0.25030
Cr4 -0.00102 -0.00048 -0.00027
Ga1 0.00146 0.00242 0.00380
Ga2 -0.00065 -0.00072 -0.00220
Ga3 -0.00029 -0.00166 -0.00005
Ga4 0.00103 -0.00018 0.00331
Br1 -0.00058 0.00025 0.00050
Br2 -0.00033 0.00110 -0.00081
Br3 0.00456 0.00040 -0.00452
Br4 -0.01039 0.01234 0.01743
Br5 0.00018 -0.00079 0.00019
Br6 0.00492 0.00838 0.01279
Br7 0.00007 0.00047 0.00040
Br8 -0.00088 0.00049 0.00101
Br9 -0.00068 0.00025 0.00066
Br10 -0.00036 -0.00020 0.00084
Br11 0.00139 -0.00143 -0.00027
Br12 0.00101 -0.00119 -0.00030
Br13 -0.00418 -0.00046 -0.00030
Br14 -0.01435 0.01552 0.01886
Br15 -0.00057 -0.00020 -0.00115
Br16 -0.00057 0.00044 -0.00028
Br17 -0.00053 0.00064 -0.00125
Br18 -0.00070 0.00466 -0.00352
Br19 -0.00015 -0.00009 -0.00063
Br20 0.00007 -0.00005 0.00042
Br21 0.00006 -0.00045 0.00052
Br22 0.00045 0.00062 0.00051
Br23 0.00321 0.01636 0.06485
Br24 0.00021 0.00016 -0.00060
Br25 -0.00085 -0.00519 -0.00196
Br26 0.00001 0.00036 0.01587
Br27 -0.00193 0.00112 0.00098
Br28 0.00009 0.00109 0.00081
Br29 0.00035 0.00013 -0.00008
Br30 -0.00020 0.00077 0.00089
Br31 0.00103 0.00150 -0.00075
Br32 -0.00012 -0.00019 -0.00004
Ag1 -0.00037 0.00213 0.00026
Ag2 0.00244 -0.00414 -0.00316
Ag3 0.00000 -0.00015 -0.00049
Ag4 -0.00084 0.00042 0.00017

Cr3 moved by -0.00053 -0.00501 -0.01413
O1 0.00284 -0.00331 -0.00071
O2 -0.00008 0.00173 0.00191
O3 -0.00009 0.00013 0.00122
O4 -0.01196 -0.02073 -0.08460
Al1 0.01754 0.02989 -0.02668
Al2 0.00025 -0.00276 -0.00348
Al3 0.00155 -0.00070 -0.00040
Al4 -0.03157 -0.03020 -0.01062
Cr1 0.00082 -0.00067 -0.00101
Cr2 -0.01638 0.01284 0.00726
Cr3 0.02053 0.07160 0.24565
Cr4 0.00055 -0.00238 -0.00069
Ga1 -0.00181 -0.00141 -0.00020
Ga2 0.00104 -0.00027 -0.00141
Ga3 -0.00038 -0.00279 0.00023
Ga4 -0.00037 0.00461 -0.00349
Br1 -0.00010 0.00050 0.00097
Br2 -0.00080 0.00140 -0.00072
Br3 -0.00246 -0.00193 0.00133
Br4 0.01108 -0.01362 -0.01761
Br5 0.00096 -0.00171 0.00134
Br6 -0.00408 -0.00892 -0.01424
Br7 -0.00076 0.00078 -0.00016
Br8 -0.00120 0.00105 0.00213
Br9 -0.00142 0.00068 -0.00108
Br10 -0.00083 -0.00046 0.00036
Br11 -0.00046 0.00011 -0.00023
Br12 0.00108 0.00025 0.00072
Br13 0.00519 -0.00040 0.00047
Br14 0.01348 -0.01413 -0.01825
Br15 0.00179 0.00086 -0.00007
Br16 -0.00048 0.00040 0.00009
Br17 -0.00036 -0.00212 0.00057
Br18 0.00090 -0.00376 0.00084
Br19 0.00009 0.00043 -0.00046
Br20 -0.00064 0.00051 0.00042
Br21 -0.00026 -0.00043 0.00213
Br22 0.00046 0.00088 0.00018
Br23 -0.00373 -0.01748 -0.07112
Br24 -0.00014 -0.00050 0.00169
Br25 0.00041 0.00381 0.00000
Br26 -0.00254 -0.00424 -0.01406
Br27 0.00309 -0.00306 -0.00236
Br28 0.00033 0.00026 0.00113
Br29 -0.00014 0.00019 -0.00013
Br30 -0.00101 0.00118 0.00051
Br31 0.00143 0.00229 -0.00089
Br32 -0.00010 -0.00014 0.00025
Ag1 -0.00022 0.00020 -0.00182
Ag2 -0.00185 0.00182 0.00474
Ag3 -0.00039 0.00108 -0.00039
Ag4 0.00122 -0.00134 0.00071

Ga1 moved by 0.01500 0.00004 0.00003
O1 0.09746 0.09180 -0.00126
O2 0.00066 0.00175 0.00205
O3 -0.00049 -0.00016 0.00043
O4 -0.00068 -0.00017 -0.00127
Al1 0.00074 0.00153 0.00183
Al2 -0.00012 -0.00043 0.00046
Al3 0.00313 -0.00259 -0.00157
Al4 -0.00124 0.00179 0.00068
Cr1 -0.00006 -0.00023 -0.00162
Cr2 0.00432 0.00986 0.02851
Cr3 0.00120 0.00127 0.00227
Cr4 0.00182 -0.00021 -0.00189
Ga1 -0.24831 -0.04228 -0.03693
Ga2 0.00014 -0.00102 -0.00184
Ga3 -0.00260 -0.00136 0.00169
Ga4 0.01315 0.01919 -0.01277
Br1 -0.00146 -0.00034 0.00047
Br2 0.00033 0.00093 -0.00109
Br3 0.00056 -0.00061 -0.00173
Br4 -0.00044 -0.00040 -0.00258
Br5 0.00314 -0.00382 0.00302
Br6 0.00041 -0.00010 -0.00061
Br7 -0.00040 0.00044 0.00035
Br8 -0.00007 0.00083 0.00109
Br9 -0.00108 0.00058 -0.00007
Br10 -0.00058 -0.00018 0.00056
Br11 -0.00048 -0.00001 -0.00048
Br12 0.01602 -0.02896 -0.01930
Br13 0.00053 -0.00056 -0.00001
Br14 -0.00060 0.00080 0.00020
Br15 0.00711 -0.00091 0.00811
Br16 -0.00147 0.00097 -0.00002
Br17 -0.00268 -0.00318 -0.00182
Br18 -0.00017 0.00066 -0.00149
Br19 0.00077 0.00022 -0.00179
Br20 -0.00019 0.00018 0.00059
Br21 -0.00051 -0.00084 0.00122
Br22 0.00063 0.00065 0.00009
Br23 0.00038 0.00006 -0.00208
Br24 -0.00369 -0.00053 0.00355
Br25 -0.00016 -0.00089 -0.00112
Br26 -0.00126 -0.00225 0.00059
Br27 0.00418 -0.00168 0.00036
Br28 -0.00098 0.00278 0.00168
Br29 0.00013 0.00026 -0.00012
Br30 -0.00040 0.00091 0.00064
Br31 0.00079 0.00149 -0.00058
Br32 0.11487 -0.03307 0.03534
Ag1 0.00231 -0.00118 -0.00084
Ag2 0.00015 -0.00123 0.00083
Ag3 -0.00499 -0.00930 -0.00234
Ag4 0.00019 -0.00050 0.00060

Ga1 moved by -0.01500 -0.00004 -0.00003
O1 -0.09322 -0.08800 -0.00295
O2 -0.00049 0.00145 0.00267
O3 0.00053 0.00015 0.00051
O4 0.00064 0.00016 0.00033
Al1 -0.00113 0.00306 0.00149
Al2 0.00050 -0.00418 -0.00379
Al3 -0.00028 0.00065 0.00101
Al4 -0.00162 0.00015 -0.00012
Cr1 0.00090 -0.00014 -0.00146
Cr2 -0.00524 -0.00937 -0.02532
Cr3 -0.00072 0.00163 -0.00129
Cr4 -0.00231 -0.00267 0.00094
Ga1 0.25133 0.03258 0.04316
Ga2 0.00024 0.00003 -0.00175
Ga3 0.00194 -0.00309 -0.00149
Ga4 -0.01244 -0.01459 0.01261
Br1 0.00081 0.00112 0.00100
Br2 -0.00148 0.00157 -0.00044
Br3 0.00152 -0.00094 -0.00142
Br4 0.00112 -0.00088 0.00235
Br5 -0.00201 0.00132 -0.00150
Br6 0.00027 -0.00066 -0.00088
Br7 -0.00029 0.00081 -0.00011
Br8 -0.00201 0.00072 0.00207
Br9 -0.00101 0.00035 -0.00035
Br10 -0.00062 -0.00049 0.00064
Br11 0.00141 -0.00132 -0.00002
Br12 -0.01439 0.02811 0.01980
Br13 0.00052 -0.00028 0.00019
Br14 -0.00032 0.00055 0.00029
Br15 -0.00604 0.00169 -0.00989
Br16 0.00043 -0.00013 -0.00017
Br17 0.00181 0.00177 0.00117
Br18 0.00038 0.00022 -0.00117
Br19 -0.00083 0.00012 0.00070
Br20 -0.00038 0.00029 0.00025
Br21 0.00031 -0.00004 0.00144
Br22 0.00028 0.00084 0.00059
Br23 0.00023 -0.00053 0.00119
Br24 0.00373 0.00017 -0.00244
Br25 -0.00027 -0.00046 -0.00083
Br26 -0.00122 -0.00153 0.00106
Br27 -0.00300 -0.00029 -0.00178
Br28 0.00141 -0.00144 0.00026
Br29 0.00009 0.00006 -0.00009
Br30 -0.00080 0.00104 0.00076
Br31 0.00167 0.00230 -0.00106
Br32 -0.12230 0.03592 -0.03794
Ag1 -0.00292 0.00349 -0.00073
Ag2 0.00044 -0.00109 0.00074
Ag3 0.00462 0.01023 0.00146
Ag4 0.00019 -0.00043 0.00029

Ga1 moved by 0.00154 0.01492 0.00000
O1 0.10547 0.11849 -0.00376
O2 -0.00022 0.00124 0.00306
O3 -0.00072 -0.00269 0.00092
O4 0.00033 0.00073 -0.00290
Al1 -0.00295 0.00291 0.00431
Al2 0.00150 0.00054 -0.00166
Al3 -0.00011 0.00363 0.00032
Al4 -0.00052 -0.00008 0.00183
Cr1 -0.00029 0.00111 -0.00233
Cr2 0.00942 0.00095 0.03603
Cr3 0.00133 0.00004 0.00313
Cr4 -0.00025 0.00294 -0.00235
Ga1 -0.06837 -0.24932 -0.04629
Ga2 -0.00034 0.00034 -0.00312
Ga3 0.00126 -0.00283 -0.00090
Ga4 0.01637 0.02149 -0.01122
Br1 -0.00069 -0.00171 0.00110
Br2 -0.00122 0.00134 -0.00021
Br3 0.00278 -0.00176 -0.00311
Br4 -0.00053 -0.00004 -0.00346
Br5 0.00093 -0.00455 0.00323
Br6 0.00076 -0.00012 -0.00185
Br7 0.00054 0.00006 0.00027
Br8 -0.00125 -0.00046 0.00127
Br9 -0.00082 0.00009 0.00013
Br10 -0.00050 -0.00046 0.00091
Br11 0.00156 -0.00170 -0.00003
Br12 -0.02242 0.07733 0.05388
Br13 0.00005 -0.00016 -0.00024
Br14 -0.00135 0.00130 -0.00009
Br15 0.00273 0.01211 -0.01104
Br16 0.00069 -0.00206 0.00016
Br17 -0.00207 -0.00269 -0.00315
Br18 0.00067 0.00012 -0.00161
Br19 -0.00039 0.00050 -0.00002
Br20 0.00028 -0.00004 0.00108
Br21 0.00138 -0.00102 0.00073
Br22 0.00004 0.00051 0.00049
Br23 -0.00097 0.00029 -0.00189
Br24 -0.00358 -0.00007 0.00350
Br25 -0.00043 -0.00032 -0.00125
Br26 -0.00134 -0.00144 0.00027
Br27 0.00053 -0.00150 -0.00277
Br28 0.00100 -0.00106 0.00031
Br29 0.00042 -0.00007 0.00017
Br30 -0.00014 0.00057 0.00063
Br31 0.00063 0.00034 -0.00065
Br32 -0.02873 0.01644 -0.00984
Ag1 -0.00739 0.00657 -0.00280
Ag2 0.00013 -0.00099 0.00110
Ag3 -0.00335 0.00568 -0.00074
Ag4 0.00015 -0.00051 0.00045

Ga1 moved by -0.00154 -0.01492 0.00000
O1 -0.09638 -0.11382 -0.00023
O2 0.00039 0.00196 0.00166
O3 0.00077 0.00268 0.00002
O4 -0.00037 -0.00073 0.00197
Al1 0.00256 0.00168 -0.00100
Al2 -0.00114 -0.00514 -0.00170
Al3 0.00296 -0.00556 -0.00088
Al4 -0.00234 0.00201 -0.00127
Cr1 0.00113 -0.00149 -0.00074
Cr2 -0.01007 -0.00062 -0.03279
Cr3 -0.00083 0.00285 -0.00219
Cr4 -0.00025 -0.00584 0.00142
Ga1 0.05609 0.24647 0.05251
Ga2 0.00072 -0.00133 -0.00047
Ga3 -0.00192 -0.00162 0.00109
Ga4 -0.01545 -0.01693 0.01110
Br1 0.00004 0.00251 0.00038
Br2 0.00008 0.00116 -0.00132
Br3 -0.00069 0.00022 -0.00005
Br4 0.00120 -0.00124 0.00323
Br5 0.00018 0.00203 -0.00169
Br6 -0.00008 -0.00064 0.00036
Br7 -0.00123 0.00119 -0.00004
Br8 -0.00083 0.00201 0.00190
Br9 -0.00128 0.00084 -0.00055
Br10 -0.00069 -0.00021 0.00029
Br11 -0.00063 0.00036 -0.00047
Br12 0.02644 -0.08200 -0.05680
Br13 0.00100 -0.00067 0.00042
Br14 0.00043 0.00005 0.00057
Br15 -0.00152 -0.01127 0.00953
Br16 -0.00174 0.00289 -0.00035
Br17 0.00121 0.00129 0.00250
Br18 -0.00046 0.00076 -0.00104
Br19 0.00034 -0.00016 -0.00108
Br20 -0.00085 0.00051 -0.00024
Br21 -0.00158 0.00014 0.00193
Br22 0.00086 0.00098 0.00020
Br23 0.00153 -0.00074 0.00103
Br24 0.00363 -0.00027 -0.00241
Br25 0.00000 -0.00103 -0.00069
Br26 -0.00113 -0.00234 0.00138
Br27 0.00064 -0.00046 0.00135
Br28 -0.00057 0.00241 0.00163
Br29 -0.00020 0.00040 -0.00038
Br30 -0.00107 0.00138 0.00078
Br31 0.00184 0.00345 -0.00099
Br32 0.02885 -0.01737 0.01017
Ag1 0.00681 -0.00426 0.00122
Ag2 0.00045 -0.00133 0.00046
Ag3 0.00293 -0.00472 -0.00016
Ag4 0.00023 -0.00042 0.00044

Ga1 moved by 0.00053 0.00501 0.01413
O1 0.04499 0.04829 0.02067
O2 0.00056 0.00302 0.00053
O3 0.00047 -0.00082 0.00237
O4 -0.00010 -0.00036 -0.00389
Al1 -0.00222 0.00385 0.00668
Al2 0.00049 -0.00023 -0.00529
Al3 -0.00041 0.00133 -0.00190
Al4 -0.00079 0.00197 0.00334
Cr1 -0.00099 -0.00086 -0.00116
Cr2 0.02242 0.02553 0.01198
Cr3 0.00162 0.00196 0.00298
Cr4 -0.00059 0.00016 -0.00154
Ga1 -0.06042 -0.12288 -0.17047
Ga2 -0.00003 -0.00147 -0.00027
Ga3 0.00208 -0.00449 0.00335
Ga4 0.00286 0.00454 -0.00996
Br1 -0.00060 -0.00058 0.00176
Br2 -0.00135 0.00247 -0.00235
Br3 0.00257 -0.00177 -0.00328
Br4 -0.00099 -0.00105 -0.00172
Br5 0.00147 -0.00238 0.00290
Br6 0.00045 -0.00110 -0.00271
Br7 0.00023 0.00030 0.00023
Br8 -0.00163 -0.00029 0.00177
Br9 -0.00102 0.00057 -0.00039
Br10 0.00009 0.00014 -0.00030
Br11 0.00123 -0.00128 -0.00010
Br12 -0.02078 0.07297 0.06130
Br13 0.00029 -0.00071 -0.00052
Br14 -0.00047 0.00043 -0.00056
Br15 0.00121 -0.01747 0.07437
Br16 0.00084 -0.00229 0.00052
Br17 -0.00292 -0.00398 0.00191
Br18 0.00033 0.00032 -0.00245
Br19 -0.00041 0.00051 -0.00083
Br20 0.00007 0.00011 0.00095
Br21 0.00190 -0.00152 0.00151
Br22 0.00005 0.00095 -0.00089
Br23 -0.00183 -0.00004 -0.00111
Br24 -0.00209 0.00081 0.00300
Br25 0.00001 -0.00121 -0.00178
Br26 -0.00178 -0.00206 -0.00023
Br27 0.00217 -0.00309 0.00008
Br28 0.00042 0.00033 0.00122
Br29 0.00001 0.00058 -0.00040
Br30 -0.00040 0.00098 0.00026
Br31 0.00108 0.00117 -0.00013
Br32 0.02333 -0.00474 0.01430
Ag1 -0.00811 0.00613 -0.00425
Ag2 0.00025 -0.00118 0.00230
Ag3 -0.00284 -0.00081 -0.00352
Ag4 -0.00076 -0.00079 0.00170

Ga1 moved by -0.00053 -0.00501 -0.01413
O1 -0.04458 -0.05119 -0.02638
O2 -0.00039 0.00017 0.00420
O3 -0.00044 0.00081 -0.00144
O4 0.00007 0.00036 0.00296
Al1 0.00183 0.00073 -0.00336
Al2 -0.00011 -0.00436 0.00198
Al3 0.00328 -0.00328 0.00134
Al4 -0.00208 -0.00004 -0.00278
Cr1 0.00182 0.00049 -0.00193
Cr2 -0.02290 -0.02490 -0.00876
Cr3 -0.00114 0.00093 -0.00203
Cr4 0.00011 -0.00301 0.00057
Ga1 0.05627 0.12928 0.17164
Ga2 0.00041 0.00049 -0.00330
Ga3 -0.00277 0.00007 -0.00318
Ga4 -0.00228 -0.00018 0.00985
Br1 -0.00007 0.00134 -0.00029
Br2 0.00022 0.00001 0.00085
Br3 -0.00048 0.00022 0.00012
Br4 0.00167 -0.00022 0.00149
Br5 -0.00034 -0.00010 -0.00138
Br6 0.00023 0.00034 0.00122
Br7 -0.00092 0.00094 0.00001
Br8 -0.00045 0.00184 0.00139
Br9 -0.00108 0.00036 -0.00004
Br10 -0.00129 -0.00080 0.00149
Br11 -0.00032 -0.00005 -0.00040
Br12 0.02468 -0.07838 -0.06304
Br13 0.00075 -0.00012 0.00071
Br14 -0.00044 0.00092 0.00104
Br15 0.00046 0.01681 -0.07072
Br16 -0.00189 0.00313 -0.00071
Br17 0.00203 0.00254 -0.00255
Br18 -0.00012 0.00056 -0.00020
Br19 0.00036 -0.00018 -0.00027
Br20 -0.00064 0.00036 -0.00010
Br21 -0.00211 0.00064 0.00115
Br22 0.00086 0.00054 0.00158
Br23 0.00240 -0.00042 0.00026
Br24 0.00216 -0.00116 -0.00192
Br25 -0.00043 -0.00013 -0.00016
Br26 -0.00070 -0.00172 0.00188
Br27 -0.00100 0.00111 -0.00147
Br28 0.00000 0.00102 0.00073
Br29 0.00020 -0.00025 0.00019
Br30 -0.00081 0.00097 0.00115
Br31 0.00137 0.00261 -0.00151
Br32 -0.02293 0.00433 -0.01359
Ag1 0.00756 -0.00383 0.00268
Ag2 0.00033 -0.00114 -0.00074
Ag3 0.00245 0.00171 0.00260
Ag4 0.00116 -0.00014 -0.00082

Ga3 moved by 0.01500 0.00004 0.00003
O1 -0.00016 -0.00227 -0.00291
O2 0.05682 0.06257 -0.03825
O3 0.00044 0.00097 0.00058
O4 -0.00043 -0.00032 -0.00059
Al1 0.00200 0.00142 0.00164
Al2 -0.00030 -0.00272 -0.00140
Al3 0.00241 -0.00376 -0.00140
Al4 -0.00177 0.00233 0.00012
Cr1 -0.01269 -0.00870 -0.01686
Cr2 -0.00128 0.00087 0.00126
Cr3 0.00078 0.00197 0.00032
Cr4 -0.00011 -0.00149 0.00028
Ga1 -0.00246 0.00233 0.00380
Ga2 0.01294 0.01428 -0.00484
Ga3 -0.22757 0.02238 0.06473
Ga4 0.00190 0.00280 0.00095
Br1 -0.00029 0.00056 0.00060
Br2 0.05486 -0.04939 0.04094
Br3 0.00008 -0.00028 -0.00117
Br4 0.00025 -0.00059 0.00018
Br5 0.00090 -0.00190 -0.00034
Br6 0.00004 -0.00052 -0.00065
Br7 0.00051 0.00112 0.00172
Br8 -0.00078 0.00083 0.00151
Br9 -0.00100 -0.00201 -0.00119
Br10 -0.00057 -0.00022 0.00325
Br11 0.00037 -0.00053 -0.00014
Br12 0.00115 -0.00054 -0.00102
Br13 0.00071 -0.00080 0.00025
Br14 -0.00043 0.00066 0.00023
Br15 0.00068 -0.00004 -0.00066
Br16 -0.00123 0.00118 -0.00011
Br17 -0.00043 -0.00080 -0.00027
Br18 -0.00051 0.00087 -0.00187
Br19 0.09291 -0.04996 -0.06103
Br20 0.00068 -0.00068 0.00005
Br21 -0.00014 -0.00033 0.00135
Br22 0.01428 0.01392 0.01332
Br23 0.00052 -0.00035 -0.00039
Br24 -0.00085 0.00017 0.00024
Br25 -0.00119 -0.00055 -0.00122
Br26 -0.00125 -0.00221 0.00088
Br27 0.00135 -0.00157 -0.00151
Br28 -0.00010 0.00200 0.00149
Br29 -0.00203 -0.00136 0.00014
Br30 0.00030 0.00075 0.00273
Br31 0.00152 0.00231 -0.00025
Br32 0.00136 -0.00101 0.00000
Ag1 0.00026 0.00066 -0.00077
Ag2 -0.00053 -0.00110 0.00096
Ag3 -0.00131 0.00052 -0.00077
Ag4 0.00940 -0.00146 -0.00394

Ga3 moved by -0.01500 -0.00004 -0.00003
O1 0.00000 -0.00090 -0.00183
O2 -0.05583 -0.05655 0.04059
O3 -0.00040 -0.00098 0.00036
O4 0.00039 0.00033 -0.00033
Al1 -0.00238 0.00316 0.00168
Al2 0.00069 -0.00187 -0.00191
Al3 0.00046 0.00182 0.00084
Al4 -0.00107 -0.00043 0.00040
Cr1 0.01348 0.00835 0.01391
Cr2 0.00042 -0.00052 0.00184
Cr3 -0.00028 0.00092 0.00063
Cr4 -0.00037 -0.00138 -0.00124
Ga1 0.00209 -0.00134 -0.00021
Ga2 -0.01262 -0.01514 0.00112
Ga3 0.22817 -0.03039 -0.06761
Ga4 -0.00124 0.00165 -0.00114
Br1 -0.00039 0.00019 0.00087
Br2 -0.05455 0.04952 -0.04058
Br3 0.00200 -0.00127 -0.00198
Br4 0.00043 -0.00068 -0.00042
Br5 0.00024 -0.00060 0.00185
Br6 0.00064 -0.00025 -0.00083
Br7 -0.00120 0.00012 -0.00149
Br8 -0.00130 0.00072 0.00164
Br9 -0.00108 0.00295 0.00078
Br10 -0.00061 -0.00041 -0.00210
Br11 0.00056 -0.00081 -0.00035
Br12 0.00094 -0.00038 0.00144
Br13 0.00032 -0.00003 -0.00007
Br14 -0.00049 0.00070 0.00026
Br15 0.00054 0.00071 -0.00055
Br16 0.00018 -0.00034 -0.00008
Br17 -0.00048 -0.00066 -0.00041
Br18 0.00072 0.00001 -0.00079
Br19 -0.09670 0.05335 0.06366
Br20 -0.00125 0.00115 0.00081
Br21 -0.00006 -0.00056 0.00130
Br22 -0.01321 -0.01251 -0.01277
Br23 0.00006 -0.00010 -0.00045
Br24 0.00091 -0.00051 0.00085
Br25 0.00077 -0.00077 -0.00070
Br26 -0.00122 -0.00157 0.00078
Br27 -0.00015 -0.00040 0.00011
Br28 0.00052 -0.00065 0.00044
Br29 0.00227 0.00166 -0.00032
Br30 -0.00149 0.00118 -0.00130
Br31 0.00094 0.00147 -0.00139
Br32 -0.00158 0.00069 0.00020
Ag1 -0.00085 0.00166 -0.00080
Ag2 0.00112 -0.00122 0.00060
Ag3 0.00092 0.00041 -0.00012
Ag4 -0.00897 0.00051 0.00480

Ga3 moved by 0.00154 0.01492 0.00000
O1 0.00039 -0.00070 -0.00276
O2 0.06499 0.09418 -0.05199
O3 0.00045 -0.00010 0.00134
O4 -0.00079 -0.00160 -0.00054
Al1 -0.00083 0.00439 0.00136
Al2 -0.00030 -0.00133 -0.00240
Al3 0.00077 -0.00068 0.00086
Al4 0.00022 0.00369 0.00138
Cr1 -0.01017 -0.01898 -0.02498
Cr2 -0.00094 0.00036 0.00205
Cr3 0.00035 0.00350 0.00034
Cr4 -0.00092 -0.00249 -0.00254
Ga1 0.00045 -0.00001 -0.00020
Ga2 0.01836 0.01854 -0.00656
Ga3 -0.00002 -0.20071 0.05590
Ga4 0.00108 -0.00072 0.00014
Br1 -0.00035 0.00030 0.00100
Br2 -0.03941 0.04967 -0.03545
Br3 0.00139 -0.00154 -0.00184
Br4 0.00054 -0.00079 -0.00038
Br5 -0.00022 0.00057 -0.00009
Br6 -0.00002 -0.00113 -0.00055
Br7 0.00066 0.00158 0.00214
Br8 -0.00082 0.00040 0.00159
Br9 -0.00149 -0.00303 -0.00062
Br10 0.00040 -0.00005 0.00472
Br11 0.00071 -0.00080 0.00002
Br12 0.00110 -0.00061 0.00084
Br13 0.00008 -0.00207 -0.00018
Br14 -0.00006 0.00004 0.00014
Br15 0.00051 0.00034 -0.00038
Br16 -0.00041 0.00022 -0.00022
Br17 -0.00057 -0.00044 -0.00085
Br18 0.00059 -0.00028 -0.00100
Br19 -0.04234 0.03064 0.03002
Br20 -0.00053 0.00198 0.00178
Br21 0.00015 -0.00086 0.00168
Br22 0.01455 0.02867 0.02335
Br23 0.00043 -0.00039 -0.00054
Br24 0.00100 0.00039 0.00098
Br25 0.00015 -0.00162 -0.00143
Br26 -0.00166 -0.00267 0.00061
Br27 0.00103 -0.00111 -0.00116
Br28 0.00033 0.00065 0.00098
Br29 -0.00374 0.00123 -0.00102
Br30 -0.00094 0.00316 0.00084
Br31 0.00167 0.00216 -0.00143
Br32 -0.00058 0.00021 0.00042
Ag1 -0.00066 0.00170 -0.00124
Ag2 -0.00034 0.00113 0.00053
Ag3 -0.00024 -0.00011 0.00070
Ag4 -0.00401 -0.00489 0.00464

Ga3 moved by -0.00154 -0.01492 0.00000
O1 -0.00055 -0.00247 -0.00197
O2 -0.06012 -0.08664 0.05150
O3 -0.00041 0.00009 -0.00041
O4 0.00076 0.00160 -0.00038
Al1 0.00044 0.00020 0.00195
Al2 0.00068 -0.00325 -0.00091
Al3 0.00209 -0.00126 -0.00141
Al4 -0.00311 -0.00175 -0.00084
Cr1 0.01105 0.01857 0.02194
Cr2 0.00007 -0.00001 0.00104
Cr3 0.00014 -0.00060 0.00060
Cr4 0.00044 -0.00038 0.00156
Ga1 -0.00082 0.00100 0.00378
Ga2 -0.01778 -0.01943 0.00273
Ga3 -0.00642 0.19351 -0.05059
Ga4 -0.00041 0.00515 -0.00033
Br1 -0.00032 0.00045 0.00048
Br2 0.04004 -0.04793 0.03521
Br3 0.00069 -0.00001 -0.00132
Br4 0.00013 -0.00047 0.00015
Br5 0.00135 -0.00306 0.00160
Br6 0.00070 0.00036 -0.00092
Br7 -0.00136 -0.00034 -0.00190
Br8 -0.00125 0.00115 0.00156
Br9 -0.00062 0.00394 0.00022
Br10 -0.00157 -0.00056 -0.00357
Br11 0.00022 -0.00054 -0.00051
Br12 0.00100 -0.00031 -0.00041
Br13 0.00098 0.00124 0.00037
Br14 -0.00085 0.00131 0.00036
Br15 0.00071 0.00032 -0.00083
Br16 -0.00064 0.00062 0.00004
Br17 -0.00034 -0.00102 0.00017
Br18 -0.00038 0.00116 -0.00166
Br19 0.04183 -0.03087 -0.03084
Br20 -0.00005 -0.00150 -0.00091
Br21 -0.00035 -0.00002 0.00098
Br22 -0.01411 -0.02756 -0.02391
Br23 0.00015 -0.00006 -0.00031
Br24 -0.00094 -0.00073 0.00011
Br25 -0.00056 0.00027 -0.00051
Br26 -0.00081 -0.00112 0.00105
Br27 0.00017 -0.00086 -0.00025
Br28 0.00009 0.00070 0.00096
Br29 0.00395 -0.00090 0.00082
Br30 -0.00027 -0.00121 0.00057
Br31 0.00079 0.00162 -0.00021
Br32 0.00036 -0.00053 -0.00021
Ag1 0.00008 0.00062 -0.00032
Ag2 0.00091 -0.00345 0.00103
Ag3 -0.00015 0.00104 -0.00158
Ag4 0.00437 0.00397 -0.00375

Ga3 moved by 0.00053 0.00501 0.01413
O1 0.00017 -0.00110 -0.00619
O2 -0.02318 -0.02697 0.05371
O3 -0.00046 -0.00035 -0.00221
O4 -0.00040 -0.00016 0.00119
Al1 -0.00033 0.00260 -0.00084
Al2 0.00035 -0.00271 0.00048
Al3 0.00141 0.00151 0.00410
Al4 0.00112 0.00151 -0.00297
Cr1 -0.01303 -0.02104 0.02099
Cr2 -0.00144 0.00070 0.00368
Cr3 0.00100 0.00295 -0.00002
Cr4 0.00096 -0.00279 0.00254
Ga1 0.00153 -0.00078 0.00473
Ga2 -0.00569 -0.00350 -0.00951
Ga3 0.06562 -0.02415 -0.19665
Ga4 0.00158 0.00133 0.00591
Br1 -0.00013 0.00079 -0.00010
Br2 0.01667 -0.01556 0.02200
Br3 0.00079 -0.00046 -0.00106
Br4 0.00020 -0.00075 -0.00057
Br5 -0.00033 -0.00010 -0.00185
Br6 0.00021 -0.00065 0.00014
Br7 -0.00108 0.00137 -0.00170
Br8 -0.00090 0.00069 0.00110
Br9 -0.00084 0.00176 0.00158
Br10 0.00222 0.00315 0.00122
Br11 -0.00018 -0.00026 -0.00084
Br12 0.00066 -0.00018 -0.00014
Br13 0.00000 -0.00110 0.00058
Br14 -0.00043 0.00062 0.00039
Br15 0.00036 0.00052 -0.00192
Br16 -0.00060 0.00006 -0.00076
Br17 -0.00090 -0.00071 -0.00248
Br18 0.00024 0.00008 -0.00048
Br19 -0.07218 0.04455 0.05544
Br20 -0.00118 0.00123 -0.00107
Br21 -0.00030 -0.00018 0.00077
Br22 0.02380 0.04015 0.05525
Br23 0.00037 -0.00047 -0.00080
Br24 0.00027 -0.00082 -0.00055
Br25 -0.00237 0.00038 0.00057
Br26 -0.00184 -0.00290 0.00185
Br27 0.00131 -0.00150 -0.00202
Br28 0.00068 -0.00066 0.00010
Br29 0.00231 -0.00030 0.00123
Br30 0.00181 0.00018 0.00100
Br31 0.00142 0.00197 -0.00273
Br32 -0.00118 0.00027 -0.00100
Ag1 0.00016 0.00084 0.00010
Ag2 0.00059 -0.00060 0.00006
Ag3 -0.00038 0.00076 0.00245
Ag4 0.00155 0.00076 -0.00467

Ga3 moved by -0.00053 -0.00501 -0.01413
O1 -0.00033 -0.00206 0.00144
O2 0.02360 0.03074 -0.04834
O3 0.00049 0.00033 0.00315
O4 0.00036 0.00016 -0.00213
Al1 -0.00006 0.00198 0.00416
Al2 0.00003 -0.00188 -0.00380
Al3 0.00146 -0.00345 -0.00466
Al4 -0.00399 0.00042 0.00354
Cr1 0.01402 0.02097 -0.02436
Cr2 0.00058 -0.00037 -0.00058
Cr3 -0.00050 -0.00006 0.00097
Cr4 -0.00144 -0.00006 -0.00350
Ga1 -0.00188 0.00175 -0.00113
Ga2 0.00597 0.00239 0.00590
Ga3 -0.06126 0.02034 0.20058
Ga4 -0.00087 0.00306 -0.00607
Br1 -0.00054 -0.00004 0.00158
Br2 -0.01791 0.01804 -0.02400
Br3 0.00129 -0.00108 -0.00209
Br4 0.00048 -0.00052 0.00034
Br5 0.00143 -0.00239 0.00333
Br6 0.00047 -0.00012 -0.00162
Br7 0.00038 -0.00013 0.00193
Br8 -0.00117 0.00086 0.00205
Br9 -0.00126 -0.00082 -0.00199
Br10 -0.00341 -0.00380 -0.00007
Br11 0.00111 -0.00108 0.00034
Br12 0.00143 -0.00074 0.00057
Br13 0.00105 0.00027 -0.00040
Br14 -0.00049 0.00073 0.00010
Br15 0.00086 0.00015 0.00071
Br16 -0.00044 0.00078 0.00058
Br17 -0.00001 -0.00075 0.00179
Br18 -0.00004 0.00080 -0.00217
Br19 0.06888 -0.04277 -0.05551
Br20 0.00060 -0.00078 0.00192
Br21 0.00009 -0.00070 0.00189
Br22 -0.02487 -0.04147 -0.05915
Br23 0.00021 0.00003 -0.00006
Br24 -0.00022 0.00049 0.00165
Br25 0.00195 -0.00173 -0.00252
Br26 -0.00063 -0.00087 -0.00019
Br27 -0.00011 -0.00047 0.00062
Br28 -0.00026 0.00200 0.00184
Br29 -0.00204 0.00063 -0.00142
Br30 -0.00302 0.00175 0.00040
Br31 0.00104 0.00181 0.00110
Br32 0.00096 -0.00059 0.00119
Ag1 -0.00075 0.00148 -0.00167
Ag2 -0.00001 -0.00173 0.00150
Ag3 -0.00002 0.00017 -0.00332
Ag4 -0.00120 -0.00167 0.00558

Br1 moved by 0.01500 0.00004 0.00003
O1 0.00031 -0.00120 -0.00236
O2 -0.00007 0.00146 0.00214
O3 0.00709 0.01391 0.00394
O4 -0.00009 0.00024 -0.00006
Al1 -0.00017 0.00215 0.00123
Al2 0.01904 0.01342 0.01940
Al3 -0.00039 -0.00217 -0.00235
Al4 -0.00126 0.00057 -0.00003
Cr1 0.00038 -0.00013 -0.00160
Cr2 -0.00055 -0.00059 0.00181
Cr3 0.00077 0.00097 0.00037
Cr4 0.02149 0.01562 -0.00245
Ga1 -0.00134 0.00023 0.00165
Ga2 0.00026 -0.00008 -0.00185
Ga3 -0.00028 -0.00224 0.00032
Ga4 0.00003 0.00189 -0.00010
Br1 -0.05925 -0.04688 -0.01956
Br2 -0.00058 0.00128 -0.00085
Br3 0.00115 -0.00071 -0.00143
Br4 0.00019 -0.00050 -0.00006
Br5 0.00065 -0.00116 0.00076
Br6 0.00026 -0.00040 -0.00065
Br7 -0.00152 -0.00346 0.00166
Br8 -0.00174 -0.00152 -0.00162
Br9 -0.00104 0.00032 -0.00022
Br10 -0.00041 -0.00048 0.00108
Br11 0.00926 0.00211 -0.00410
Br12 0.00298 0.00007 -0.00102
Br13 0.00043 -0.00022 0.00017
Br14 -0.00092 0.00065 0.00013
Br15 0.00193 0.00191 -0.00010
Br16 -0.00005 0.00044 0.00024
Br17 -0.00025 -0.00040 -0.00038
Br18 0.00001 0.00050 -0.00116
Br19 -0.00005 0.00018 -0.00062
Br20 -0.00078 -0.00022 -0.00039
Br21 0.00306 -0.00083 0.00776
Br22 0.00051 0.00071 0.00027
Br23 0.00026 -0.00016 -0.00039
Br24 0.00009 -0.00011 0.00053
Br25 -0.00023 -0.00067 -0.00081
Br26 -0.00111 -0.00170 0.00079
Br27 0.00056 -0.00089 -0.00066
Br28 0.00012 0.00149 0.00150
Br29 0.00025 0.00001 -0.00005
Br30 -0.00054 0.00092 0.00053
Br31 0.00230 0.00503 -0.00104
Br32 0.00041 0.00079 -0.00007
Ag1 -0.00145 0.00149 -0.00084
Ag2 0.00027 -0.00112 0.00041
Ag3 -0.00010 -0.00010 -0.00049
Ag4 0.00013 -0.00043 0.00059

Br1 moved by -0.01500 -0.00004 -0.00003
O1 -0.00046 -0.00197 -0.00237
O2 0.00024 0.00173 0.00258
O3 -0.00704 -0.01407 -0.00309
O4 0.00004 -0.00024 -0.00087
Al1 -0.00021 0.00243 0.00208
Al2 -0.01847 -0.01829 -0.02316
Al3 0.00324 0.00019 0.00180
Al4 -0.00161 0.00138 0.00058
Cr1 0.00046 -0.00023 -0.00149
Cr2 -0.00033 0.00091 0.00130
Cr3 -0.00027 0.00193 0.00058
Cr4 -0.02235 -0.01933 0.00194
Ga1 0.00093 0.00074 0.00195
Ga2 0.00012 -0.00091 -0.00176
Ga3 -0.00038 -0.00220 -0.00013
Ga4 0.00063 0.00255 -0.00009
Br1 0.05903 0.04891 0.02102
Br2 -0.00056 0.00122 -0.00068
Br3 0.00092 -0.00083 -0.00172
Br4 0.00049 -0.00077 -0.00018
Br5 0.00049 -0.00134 0.00077
Br6 0.00042 -0.00037 -0.00083
Br7 0.00083 0.00474 -0.00143
Br8 -0.00037 0.00308 0.00481
Br9 -0.00106 0.00061 -0.00020
Br10 -0.00078 -0.00019 0.00016
Br11 -0.00864 -0.00354 0.00376
Br12 -0.00081 -0.00097 0.00138
Br13 0.00062 -0.00062 0.00001
Br14 -0.00001 0.00070 0.00035
Br15 -0.00068 -0.00118 -0.00110
Br16 -0.00099 0.00041 -0.00042
Br17 -0.00065 -0.00106 -0.00030
Br18 0.00020 0.00038 -0.00150
Br19 0.00000 0.00016 -0.00048
Br20 0.00021 0.00070 0.00122
Br21 -0.00326 -0.00004 -0.00516
Br22 0.00039 0.00078 0.00041
Br23 0.00033 -0.00029 -0.00046
Br24 -0.00003 -0.00023 0.00057
Br25 -0.00019 -0.00068 -0.00114
Br26 -0.00136 -0.00208 0.00087
Br27 0.00064 -0.00107 -0.00074
Br28 0.00030 -0.00013 0.00044
Br29 -0.00003 0.00032 -0.00016
Br30 -0.00066 0.00103 0.00088
Br31 0.00015 -0.00128 -0.00060
Br32 -0.00062 -0.00110 0.00027
Ag1 0.00084 0.00083 -0.00073
Ag2 0.00032 -0.00120 0.00115
Ag3 -0.00029 0.00102 -0.00040
Ag4 0.00026 -0.00050 0.00030

Br1 moved by 0.00154 0.01492 0.00000
O1 0.00050 -0.00067 -0.00231
O2 -0.00027 0.00131 0.00199
O3 0.01397 0.01524 0.00538
O4 -0.00006 0.00017 -0.00028
Al1 -0.00024 0.00259 0.00159
Al2 0.01789 0.03090 0.03170
Al3 -0.00081 -0.00233 -0.00333
Al4 -0.00151 0.00066 0.00052
Cr1 0.00102 0.00109 -0.00047
Cr2 -0.00071 -0.00126 0.00192
Cr3 0.00053 0.00106 0.00044
Cr4 0.01925 0.03602 -0.00474
Ga1 -0.00104 -0.00158 0.00152
Ga2 0.00047 -0.00022 -0.00265
Ga3 -0.00014 -0.00232 0.00059
Ga4 0.00017 0.00145 -0.00010
Br1 -0.05255 -0.10000 -0.03039
Br2 -0.00067 0.00136 -0.00095
Br3 0.00099 -0.00087 -0.00162
Br4 0.00026 -0.00048 0.00001
Br5 0.00055 -0.00107 0.00071
Br6 0.00032 -0.00042 -0.00074
Br7 -0.00177 0.01003 -0.00385
Br8 -0.00192 0.00159 0.00599
Br9 -0.00110 0.00054 -0.00009
Br10 -0.00107 -0.00053 0.00115
Br11 0.00168 -0.00219 -0.00046
Br12 0.00295 0.00029 -0.00065
Br13 0.00056 -0.00031 0.00011
Br14 -0.00117 0.00197 0.00258
Br15 0.00241 0.00252 -0.00017
Br16 0.00044 0.00011 0.00041
Br17 -0.00011 -0.00018 -0.00039
Br18 0.00016 0.00027 -0.00120
Br19 -0.00006 0.00020 -0.00066
Br20 -0.00086 -0.00028 -0.00094
Br21 -0.00180 -0.00206 0.00008
Br22 0.00042 0.00058 0.00014
Br23 0.00033 -0.00036 -0.00045
Br24 0.00002 -0.00001 0.00060
Br25 -0.00023 -0.00059 -0.00100
Br26 -0.00107 -0.00171 0.00068
Br27 0.00032 -0.00059 -0.00064
Br28 0.00012 0.00162 0.00162
Br29 0.00019 0.00004 0.00003
Br30 -0.00053 0.00081 0.00046
Br31 0.00416 0.00550 -0.00101
Br32 0.00028 0.00199 -0.00042
Ag1 -0.00057 0.00207 -0.00121
Ag2 0.00019 -0.00104 0.00038
Ag3 -0.00013 -0.00039 -0.00057
Ag4 0.00021 -0.00052 0.00073

Br1 moved by -0.00154 -0.01492 0.00000
O1 -0.00064 -0.00249 -0.00243
O2 0.00044 0.00189 0.00273
O3 -0.01420 -0.01549 -0.00460
O4 0.00001 -0.00017 -0.00063
Al1 -0.00014 0.00200 0.00171
Al2 -0.01817 -0.03588 -0.03656
Al3 0.00363 0.00034 0.00280
Al4 -0.00136 0.00127 0.00002
Cr1 -0.00017 -0.00148 -0.00258
Cr2 -0.00015 0.00157 0.00119
Cr3 -0.00002 0.00183 0.00050
Cr4 -0.02137 -0.04104 0.00487
Ga1 0.00064 0.00254 0.00209
Ga2 -0.00010 -0.00077 -0.00094
Ga3 -0.00052 -0.00213 -0.00039
Ga4 0.00049 0.00298 -0.00007
Br1 0.05426 0.10372 0.03226
Br2 -0.00047 0.00115 -0.00059
Br3 0.00109 -0.00067 -0.00153
Br4 0.00042 -0.00078 -0.00024
Br5 0.00059 -0.00143 0.00082
Br6 0.00036 -0.00035 -0.00074
Br7 0.00114 -0.00909 0.00420
Br8 -0.00015 0.00000 -0.00283
Br9 -0.00099 0.00039 -0.00033
Br10 -0.00013 -0.00013 0.00005
Br11 -0.00068 0.00089 -0.00007
Br12 -0.00081 -0.00122 0.00104
Br13 0.00048 -0.00053 0.00008
Br14 0.00023 -0.00060 -0.00202
Br15 -0.00113 -0.00178 -0.00103
Br16 -0.00149 0.00074 -0.00060
Br17 -0.00079 -0.00128 -0.00030
Br18 0.00005 0.00061 -0.00144
Br19 0.00000 0.00014 -0.00044
Br20 0.00031 0.00078 0.00175
Br21 0.00166 0.00116 0.00265
Br22 0.00048 0.00091 0.00054
Br23 0.00025 -0.00009 -0.00040
Br24 0.00004 -0.00033 0.00050
Br25 -0.00020 -0.00075 -0.00093
Br26 -0.00140 -0.00207 0.00098
Br27 0.00087 -0.00137 -0.00076
Br28 0.00030 -0.00026 0.00032
Br29 0.00002 0.00028 -0.00024
Br30 -0.00068 0.00114 0.00095
Br31 -0.00177 -0.00180 -0.00063
Br32 -0.00048 -0.00222 0.00060
Ag1 -0.00003 0.00026 -0.00035
Ag2 0.00039 -0.00127 0.00118
Ag3 -0.00026 0.00131 -0.00032
Ag4 0.00018 -0.00041 0.00017

Br1 moved by 0.00053 0.00501 0.01413
O1 -0.00005 -0.00159 -0.00286
O2 0.00017 0.00160 0.00324
O3 0.01297 0.01636 -0.00285
O4 -0.00015 0.00012 0.00075
Al1 -0.00016 0.00193 -0.00014
Al2 0.02134 0.03196 0.05672
Al3 -0.00015 -0.00343 0.00213
Al4 -0.00169 0.00103 -0.00088
Cr1 -0.00033 0.00094 -0.00226
Cr2 -0.00059 -0.00025 0.00190
Cr3 0.00068 0.00134 0.00022
Cr4 0.00384 0.00638 0.01340
Ga1 -0.00072 0.00016 0.00261
Ga2 0.00042 -0.00146 -0.00368
Ga3 -0.00039 -0.00199 -0.00067
Ga4 0.00036 0.00213 0.00071
Br1 -0.03604 -0.06011 -0.09270
Br2 -0.00049 0.00116 -0.00058
Br3 0.00112 -0.00046 -0.00106
Br4 0.00023 -0.00052 -0.00004
Br5 0.00048 -0.00119 0.00054
Br6 0.00042 -0.00040 -0.00026
Br7 -0.00002 0.00074 -0.00114
Br8 -0.00316 0.00724 0.01076
Br9 -0.00129 0.00116 0.00022
Br10 -0.00046 -0.00050 0.00216
Br11 -0.00318 -0.00152 -0.00048
Br12 0.00085 -0.00093 0.00035
Br13 0.00075 -0.00042 0.00041
Br14 -0.00151 0.00304 0.00410
Br15 0.00179 0.00164 -0.00058
Br16 -0.00012 0.00067 -0.00037
Br17 -0.00041 -0.00066 -0.00067
Br18 0.00013 0.00043 -0.00082
Br19 -0.00009 0.00017 -0.00035
Br20 -0.00115 -0.00239 0.00339
Br21 0.00765 -0.00118 0.00896
Br22 0.00040 0.00055 0.00060
Br23 0.00034 -0.00024 -0.00040
Br24 0.00013 -0.00019 0.00040
Br25 -0.00012 -0.00089 -0.00064
Br26 -0.00116 -0.00190 0.00115
Br27 0.00053 -0.00098 -0.00076
Br28 0.00028 0.00125 0.00077
Br29 0.00015 0.00025 0.00019
Br30 -0.00035 0.00079 0.00085
Br31 0.00018 0.00042 -0.00331
Br32 -0.00003 -0.00022 0.00009
Ag1 -0.00143 0.00115 0.00099
Ag2 0.00019 -0.00122 -0.00006
Ag3 -0.00013 0.00028 -0.00019
Ag4 -0.00001 -0.00029 0.00017

Br1 moved by -0.00053 -0.00501 -0.01413
O1 -0.00011 -0.00159 -0.00187
O2 -0.00001 0.00159 0.00148
O3 -0.01304 -0.01649 0.00376
O4 0.00010 -0.00012 -0.00168
Al1 -0.00022 0.00266 0.00346
Al2 -0.02322 -0.03957 -0.06448
Al3 0.00299 0.00147 -0.00272
Al4 -0.00117 0.00090 0.00144
Cr1 0.00117 -0.00130 -0.00080
Cr2 -0.00027 0.00059 0.00120
Cr3 -0.00017 0.00155 0.00075
Cr4 -0.00426 -0.00911 -0.01430
Ga1 0.00034 0.00082 0.00098
Ga2 -0.00004 0.00047 0.00008
Ga3 -0.00027 -0.00245 0.00086
Ga4 0.00030 0.00231 -0.00091
Br1 0.03773 0.06381 0.09868
Br2 -0.00065 0.00134 -0.00096
Br3 0.00095 -0.00109 -0.00209
Br4 0.00044 -0.00075 -0.00020
Br5 0.00066 -0.00132 0.00100
Br6 0.00026 -0.00037 -0.00122
Br7 -0.00067 0.00057 0.00136
Br8 0.00113 -0.00583 -0.00779
Br9 -0.00080 -0.00024 -0.00064
Br10 -0.00072 -0.00018 -0.00093
Br11 0.00414 0.00017 -0.00005
Br12 0.00126 0.00001 0.00006
Br13 0.00029 -0.00041 -0.00022
Br14 0.00054 -0.00158 -0.00345
Br15 -0.00055 -0.00095 -0.00063
Br16 -0.00092 0.00017 0.00019
Br17 -0.00050 -0.00080 0.00000
Br18 0.00007 0.00045 -0.00183
Br19 0.00004 0.00016 -0.00074
Br20 0.00054 0.00279 -0.00248
Br21 -0.00797 0.00032 -0.00641
Br22 0.00050 0.00093 0.00008
Br23 0.00024 -0.00021 -0.00045
Br24 -0.00007 -0.00015 0.00069
Br25 -0.00030 -0.00045 -0.00130
Br26 -0.00131 -0.00188 0.00050
Br27 0.00066 -0.00098 -0.00064
Br28 0.00014 0.00011 0.00118
Br29 0.00007 0.00007 -0.00040
Br30 -0.00085 0.00115 0.00055
Br31 0.00230 0.00340 0.00167
Br32 -0.00018 -0.00010 0.00013
Ag1 0.00085 0.00118 -0.00256
Ag2 0.00039 -0.00110 0.00162
Ag3 -0.00026 0.00065 -0.00070
Ag4 0.00040 -0.00064 0.00072

Br2 moved by 0.01500 0.00004 0.00003
O1 -0.00020 -0.00134 -0.00217
O2 -0.00317 -0.00033 0.00471
O3 0.00000 -0.00030 0.00072
O4 -0.00001 -0.00051 -0.00076
Al1 -0.00087 0.00292 0.00174
Al2 0.00014 -0.00201 -0.00198
Al3 0.00110 -0.00038 -0.00029
Al4 -0.00180 0.00260 0.00199
Cr1 0.00278 0.00052 -0.00293
Cr2 -0.00004 -0.00002 0.00175
Cr3 -0.00002 0.00149 0.00072
Cr4 -0.00048 -0.00120 -0.00097
Ga1 0.00072 -0.00025 0.00119
Ga2 0.00278 -0.00038 -0.00096
Ga3 0.05361 -0.04655 0.03158
Ga4 0.00067 0.00140 -0.00075
Br1 -0.00035 0.00027 0.00086
Br2 -0.08110 0.05280 -0.03299
Br3 0.00145 -0.00118 -0.00172
Br4 0.00042 -0.00065 -0.00033
Br5 0.00015 -0.00089 0.00088
Br6 0.00042 -0.00041 -0.00083
Br7 -0.00032 0.00054 0.00046
Br8 -0.00107 0.00070 0.00164
Br9 -0.00126 0.00033 -0.00026
Br10 -0.00098 -0.00079 0.00078
Br11 0.00057 -0.00076 -0.00021
Br12 0.00072 -0.00066 0.00101
Br13 0.00120 -0.00083 0.00000
Br14 -0.00038 0.00059 0.00024
Br15 0.00056 0.00043 -0.00049
Br16 -0.00032 0.00022 -0.00004
Br17 -0.00053 -0.00067 -0.00033
Br18 0.00040 0.00022 -0.00117
Br19 0.00771 -0.00734 0.00053
Br20 -0.00046 0.00037 0.00063
Br21 -0.00004 -0.00055 0.00141
Br22 0.00380 -0.00122 0.00899
Br23 0.00021 -0.00019 -0.00047
Br24 0.00219 0.00053 0.00226
Br25 0.00546 -0.00402 -0.00197
Br26 -0.00121 -0.00186 0.00047
Br27 0.00031 -0.00081 -0.00060
Br28 0.00028 0.00041 0.00090
Br29 0.00071 0.00318 -0.00102
Br30 -0.00029 0.00210 -0.00183
Br31 0.00114 0.00178 -0.00075
Br32 -0.00030 0.00005 -0.00017
Ag1 -0.00050 0.00138 -0.00092
Ag2 0.00036 -0.00094 0.00074
Ag3 0.00000 0.00046 -0.00033
Ag4 0.00580 0.00174 -0.00898

Br2 moved by -0.01500 -0.00004 -0.00003
O1 0.00004 -0.00183 -0.00256
O2 0.00333 0.00344 0.00011
O3 0.00004 0.00028 0.00022
O4 -0.00003 0.00050 -0.00018
Al1 0.00049 0.00167 0.00159
Al2 0.00024 -0.00258 -0.00134
Al3 0.00176 -0.00157 -0.00028
Al4 -0.00106 -0.00064 -0.00141
Cr1 -0.00197 -0.00091 -0.00019
Cr2 -0.00081 0.00036 0.00135
Cr3 0.00052 0.00140 0.00023
Cr4 0.00000 -0.00166 0.00000
Ga1 -0.00109 0.00123 0.00241
Ga2 -0.00236 -0.00058 -0.00262
Ga3 -0.05581 0.04454 -0.03333
Ga4 0.00001 0.00304 0.00056
Br1 -0.00033 0.00047 0.00062
Br2 0.08089 -0.05303 0.03417
Br3 0.00063 -0.00037 -0.00143
Br4 0.00025 -0.00062 0.00009
Br5 0.00099 -0.00162 0.00064
Br6 0.00026 -0.00036 -0.00065
Br7 -0.00037 0.00071 -0.00021
Br8 -0.00101 0.00085 0.00151
Br9 -0.00084 0.00060 -0.00016
Br10 -0.00022 0.00012 0.00043
Br11 0.00036 -0.00058 -0.00029
Br12 0.00136 -0.00025 -0.00061
Br13 -0.00015 -0.00002 0.00018
Br14 -0.00054 0.00076 0.00025
Br15 0.00065 0.00024 -0.00072
Br16 -0.00073 0.00062 -0.00015
Br17 -0.00038 -0.00080 -0.00035
Br18 -0.00019 0.00066 -0.00149
Br19 -0.00792 0.00786 -0.00160
Br20 -0.00011 0.00010 0.00021
Br21 -0.00017 -0.00034 0.00124
Br22 -0.00292 0.00272 -0.00843
Br23 0.00037 -0.00026 -0.00038
Br24 -0.00207 -0.00084 -0.00111
Br25 -0.00574 0.00260 0.00002
Br26 -0.00127 -0.00193 0.00117
Br27 0.00088 -0.00115 -0.00080
Br28 0.00014 0.00094 0.00105
Br29 -0.00048 -0.00281 0.00080
Br30 -0.00089 -0.00015 0.00324
Br31 0.00132 0.00201 -0.00089
Br32 0.00007 -0.00037 0.00038
Ag1 -0.00008 0.00094 -0.00065
Ag2 0.00022 -0.00138 0.00083
Ag3 -0.00039 0.00047 -0.00056
Ag4 -0.00489 -0.00247 0.00909

Br2 moved by 0.00154 0.01492 0.00000
O1 -0.00014 -0.00199 -0.00275
O2 -0.00087 0.00946 -0.00941
O3 -0.00004 0.00017 0.00016
O4 0.00024 0.00043 -0.00032
Al1 0.00006 0.00164 0.00161
Al2 0.00032 -0.00267 -0.00131
Al3 0.00162 -0.00118 -0.00026
Al4 -0.00179 0.00050 -0.00048
Cr1 0.00124 0.00225 0.00194
Cr2 -0.00052 0.00035 0.00153
Cr3 0.00032 0.00109 0.00047
Cr4 0.00000 -0.00157 0.00000
Ga1 -0.00041 0.00052 0.00299
Ga2 -0.00210 -0.00350 -0.00175
Ga3 -0.04487 0.04733 -0.03223
Ga4 -0.00029 0.00403 0.00042
Br1 -0.00031 0.00046 0.00062
Br2 0.04476 -0.06454 0.04793
Br3 0.00087 -0.00030 -0.00153
Br4 0.00031 -0.00063 -0.00012
Br5 0.00088 0.00017 0.00265
Br6 0.00044 -0.00022 -0.00075
Br7 -0.00059 0.00051 -0.00044
Br8 -0.00109 0.00088 0.00155
Br9 -0.00113 0.00110 -0.00002
Br10 -0.00046 -0.00005 -0.00020
Br11 0.00035 -0.00058 -0.00034
Br12 0.00071 0.00154 -0.00234
Br13 0.00075 0.00000 0.00031
Br14 -0.00051 0.00082 0.00032
Br15 0.00060 0.00030 -0.00077
Br16 -0.00061 0.00055 -0.00012
Br17 -0.00042 -0.00090 -0.00038
Br18 -0.00004 0.00067 -0.00143
Br19 -0.00537 0.00212 -0.00149
Br20 -0.00034 0.00006 0.00015
Br21 -0.00019 -0.00031 0.00121
Br22 0.00040 -0.00050 0.00138
Br23 0.00030 -0.00023 -0.00042
Br24 0.00029 -0.00068 0.00050
Br25 -0.00120 -0.00016 -0.00109
Br26 -0.00117 -0.00183 0.00103
Br27 0.00067 -0.00110 -0.00070
Br28 0.00017 0.00073 0.00096
Br29 0.00122 0.00173 -0.00032
Br30 0.00002 0.00029 0.00034
Br31 0.00120 0.00194 -0.00082
Br32 -0.00001 -0.00029 -0.00008
Ag1 -0.00002 0.00089 -0.00060
Ag2 0.00034 -0.00174 0.00081
Ag3 -0.00005 0.00077 -0.00067
Ag4 0.00646 0.00167 -0.00574

Br2 moved by -0.00154 -0.01492 0.00000
O1 -0.00001 -0.00117 -0.00199
O2 0.00102 -0.00615 0.01394
O3 0.00007 -0.00019 0.00079
O4 -0.00028 -0.00043 -0.00061
Al1 -0.00045 0.00295 0.00172
Al2 0.00006 -0.00191 -0.00202
Al3 0.00123 -0.00076 -0.00031
Al4 -0.00106 0.00142 0.00104
Cr1 -0.00040 -0.00259 -0.00502
Cr2 -0.00033 -0.00001 0.00158
Cr3 0.00018 0.00181 0.00049
Cr4 -0.00048 -0.00128 -0.00097
Ga1 0.00005 0.00044 0.00057
Ga2 0.00246 0.00252 -0.00185
Ga3 0.04238 -0.05108 0.03109
Ga4 0.00095 0.00043 -0.00057
Br1 -0.00037 0.00028 0.00086
Br2 -0.04401 0.06632 -0.04813
Br3 0.00122 -0.00127 -0.00162
Br4 0.00037 -0.00064 -0.00012
Br5 0.00026 -0.00261 -0.00107
Br6 0.00025 -0.00055 -0.00074
Br7 -0.00010 0.00074 0.00068
Br8 -0.00099 0.00066 0.00160
Br9 -0.00096 -0.00018 -0.00041
Br10 -0.00074 -0.00062 0.00140
Br11 0.00059 -0.00076 -0.00016
Br12 0.00139 -0.00251 0.00284
Br13 0.00027 -0.00085 -0.00013
Br14 -0.00041 0.00053 0.00017
Br15 0.00061 0.00037 -0.00044
Br16 -0.00044 0.00029 -0.00007
Br17 -0.00049 -0.00057 -0.00030
Br18 0.00025 0.00021 -0.00123
Br19 0.00525 -0.00178 0.00041
Br20 -0.00022 0.00041 0.00070
Br21 -0.00002 -0.00057 0.00145
Br22 0.00054 0.00199 -0.00063
Br23 0.00028 -0.00021 -0.00043
Br24 -0.00025 0.00034 0.00058
Br25 0.00075 -0.00118 -0.00085
Br26 -0.00130 -0.00195 0.00062
Br27 0.00052 -0.00086 -0.00070
Br28 0.00026 0.00062 0.00098
Br29 -0.00099 -0.00139 0.00011
Br30 -0.00123 0.00165 0.00108
Br31 0.00126 0.00185 -0.00082
Br32 -0.00020 -0.00003 0.00030
Ag1 -0.00057 0.00144 -0.00097
Ag2 0.00024 -0.00057 0.00076
Ag3 -0.00034 0.00016 -0.00022
Ag4 -0.00605 -0.00271 0.00662

Br2 moved by 0.00053 0.00501 0.01413
O1 0.00011 -0.00164 -0.00131
O2 0.00017 -0.00368 0.00308
O3 0.00010 -0.00005 0.00111
O4 0.00018 0.00013 -0.00076
Al1 -0.00065 0.00249 0.00238
Al2 0.00023 -0.00211 -0.00221
Al3 0.00132 -0.00130 -0.00125
Al4 -0.00169 0.00033 0.00043
Cr1 0.00055 0.00183 -0.00305
Cr2 -0.00039 0.00001 0.00081
Cr3 0.00014 0.00118 0.00048
Cr4 -0.00053 -0.00091 -0.00108
Ga1 -0.00057 0.00106 0.00040
Ga2 0.00154 0.00062 -0.00046
Ga3 0.02345 -0.02302 0.02452
Ga4 -0.00091 0.00213 -0.00224
Br1 -0.00041 0.00024 0.00095
Br2 -0.01754 0.02783 -0.04996
Br3 0.00132 -0.00096 -0.00183
Br4 0.00039 -0.00068 0.00004
Br5 0.00078 0.00101 0.00289
Br6 0.00037 -0.00038 -0.00095
Br7 -0.00008 0.00042 0.00057
Br8 -0.00110 0.00078 0.00170
Br9 -0.00106 0.00017 -0.00050
Br10 -0.00100 -0.00083 0.00057
Br11 0.00067 -0.00082 -0.00011
Br12 0.00153 -0.00238 0.00214
Br13 0.00045 -0.00009 0.00011
Br14 -0.00046 0.00068 0.00023
Br15 0.00067 0.00031 -0.00026
Br16 -0.00043 0.00040 0.00008
Br17 -0.00028 -0.00070 0.00013
Br18 0.00022 0.00040 -0.00144
Br19 -0.00381 0.00207 -0.00132
Br20 0.00001 -0.00002 0.00065
Br21 -0.00006 -0.00052 0.00146
Br22 0.00612 -0.00125 0.00862
Br23 0.00030 -0.00018 -0.00031
Br24 0.00182 0.00022 0.00175
Br25 -0.00178 -0.00007 -0.00081
Br26 -0.00115 -0.00173 0.00070
Br27 0.00049 -0.00089 -0.00042
Br28 0.00009 0.00093 0.00119
Br29 -0.00042 -0.00016 -0.00015
Br30 -0.00078 -0.00022 0.00482
Br31 0.00124 0.00180 -0.00041
Br32 -0.00027 -0.00019 0.00077
Ag1 -0.00059 0.00133 -0.00101
Ag2 0.00023 -0.00119 0.00088
Ag3 0.00012 0.00025 -0.00115
Ag4 -0.00867 -0.00265 0.00957

Br2 moved by -0.00053 -0.00501 -0.01413
O1 -0.00026 -0.00153 -0.00340
O2 0.00001 0.00687 0.00170
O3 -0.00007 0.00003 -0.00016
O4 -0.00022 -0.00013 -0.00016
Al1 0.00027 0.00210 0.00094
Al2 0.00015 -0.00247 -0.00111
Al3 0.00154 -0.00064 0.00068
Al4 -0.00118 0.00160 0.00011
Cr1 0.00028 -0.00222 -0.00006
Cr2 -0.00047 0.00034 0.00227
Cr3 0.00036 0.00171 0.00046
Cr4 0.00005 -0.00195 0.00011
Ga1 0.00020 -0.00008 0.00316
Ga2 -0.00117 -0.00158 -0.00313
Ga3 -0.02419 0.01887 -0.02392
Ga4 0.00156 0.00231 0.00203
Br1 -0.00027 0.00050 0.00053
Br2 0.01607 -0.02585 0.04833
Br3 0.00076 -0.00058 -0.00132
Br4 0.00028 -0.00059 -0.00028
Br5 0.00036 -0.00342 -0.00131
Br6 0.00031 -0.00039 -0.00053
Br7 -0.00060 0.00083 -0.00032
Br8 -0.00097 0.00076 0.00145
Br9 -0.00103 0.00075 0.00008
Br10 -0.00020 0.00015 0.00064
Br11 0.00026 -0.00052 -0.00038
Br12 0.00058 0.00142 -0.00167
Br13 0.00059 -0.00075 0.00008
Br14 -0.00046 0.00067 0.00026
Br15 0.00054 0.00036 -0.00095
Br16 -0.00061 0.00044 -0.00026
Br17 -0.00063 -0.00077 -0.00080
Br18 -0.00001 0.00048 -0.00122
Br19 0.00378 -0.00176 0.00022
Br20 -0.00057 0.00049 0.00020
Br21 -0.00014 -0.00037 0.00120
Br22 -0.00534 0.00276 -0.00808
Br23 0.00028 -0.00027 -0.00054
Br24 -0.00171 -0.00054 -0.00063
Br25 0.00134 -0.00126 -0.00113
Br26 -0.00133 -0.00206 0.00095
Br27 0.00071 -0.00108 -0.00097
Br28 0.00033 0.00042 0.00076
Br29 0.00063 0.00046 -0.00006
Br30 -0.00044 0.00219 -0.00349
Br31 0.00122 0.00198 -0.00123
Br32 0.00003 -0.00013 -0.00053
Ag1 -0.00001 0.00099 -0.00056
Ag2 0.00035 -0.00113 0.00068
Ag3 -0.00050 0.00068 0.00026
Ag4 0.00954 0.00189 -0.00891

Br3 moved by 0.01500 0.00004 0.00003
O1 -0.00044 -0.00223 -0.00279
O2 0.00021 0.00180 0.00282
O3 0.00021 -0.00005 0.00028
O4 0.00925 0.00230 -0.01285
Al1 0.09813 -0.04623 -0.06282
Al2 -0.00089 -0.00122 -0.00184
Al3 0.00225 -0.00135 -0.00055
Al4 -0.00525 -0.00242 -0.00018
Cr1 0.00031 -0.00007 -0.00175
Cr2 -0.00012 0.00012 0.00187
Cr3 0.00179 0.00135 0.00418
Cr4 -0.00025 -0.00140 -0.00032
Ga1 -0.00067 0.00227 0.00279
Ga2 0.00115 -0.00081 -0.00234
Ga3 -0.00129 -0.00178 -0.00029
Ga4 0.00059 0.00241 -0.00003
Br1 -0.00022 0.00031 0.00085
Br2 -0.00016 0.00104 -0.00041
Br3 -0.11820 0.05498 0.07468
Br4 0.00009 -0.00033 -0.00016
Br5 0.00054 -0.00130 0.00072
Br6 -0.00037 -0.00118 -0.00264
Br7 -0.00033 0.00059 0.00013
Br8 0.00086 0.00072 0.00060
Br9 -0.00047 0.00168 0.00059
Br10 -0.00067 -0.00038 0.00077
Br11 0.00046 -0.00071 -0.00030
Br12 0.00129 -0.00203 -0.00084
Br13 0.00320 -0.00061 0.00101
Br14 -0.00029 0.00063 -0.00013
Br15 0.00054 0.00008 -0.00140
Br16 -0.00113 0.00053 0.00008
Br17 -0.00050 -0.00078 -0.00041
Br18 0.00835 -0.00635 -0.00302
Br19 0.00034 -0.00003 -0.00065
Br20 -0.00025 0.00019 0.00034
Br21 0.00194 -0.00036 0.00324
Br22 0.00052 0.00074 0.00046
Br23 -0.00008 -0.00017 -0.00105
Br24 -0.00003 -0.00022 0.00051
Br25 0.00004 -0.00024 -0.00083
Br26 -0.00087 -0.00137 0.00055
Br27 0.00054 -0.00098 -0.00079
Br28 0.00014 0.00075 0.00117
Br29 -0.00010 0.00011 -0.00010
Br30 -0.00061 0.00096 0.00073
Br31 0.00115 0.00196 -0.00093
Br32 0.00030 -0.00062 0.00006
Ag1 0.00052 0.00115 -0.00044
Ag2 -0.00180 -0.00169 0.00150
Ag3 -0.00030 0.00062 -0.00037
Ag4 0.00055 -0.00037 0.00028

Br3 moved by -0.01500 -0.00004 -0.00003
O1 0.00029 -0.00093 -0.00193
O2 -0.00004 0.00140 0.00189
O3 -0.00019 0.00004 0.00066
O4 -0.00924 -0.00232 0.01175
Al1 -0.09480 0.04796 0.06227
Al2 0.00130 -0.00339 -0.00148
Al3 0.00062 -0.00059 -0.00001
Al4 0.00242 0.00434 0.00073
Cr1 0.00052 -0.00031 -0.00133
Cr2 -0.00074 0.00022 0.00121
Cr3 -0.00126 0.00157 -0.00323
Cr4 -0.00022 -0.00146 -0.00064
Ga1 0.00031 -0.00130 0.00080
Ga2 -0.00079 -0.00018 -0.00124
Ga3 0.00063 -0.00267 0.00049
Ga4 0.00007 0.00203 -0.00016
Br1 -0.00046 0.00044 0.00063
Br2 -0.00098 0.00147 -0.00112
Br3 0.11652 -0.05358 -0.07388
Br4 0.00059 -0.00093 -0.00007
Br5 0.00060 -0.00120 0.00082
Br6 0.00102 0.00043 0.00122
Br7 -0.00036 0.00066 0.00012
Br8 -0.00302 0.00082 0.00260
Br9 -0.00162 -0.00079 -0.00103
Br10 -0.00053 -0.00029 0.00042
Br11 0.00047 -0.00062 -0.00019
Br12 0.00080 0.00110 0.00125
Br13 -0.00225 -0.00020 -0.00087
Br14 -0.00064 0.00072 0.00062
Br15 0.00068 0.00060 0.00020
Br16 0.00007 0.00032 -0.00028
Br17 -0.00041 -0.00069 -0.00026
Br18 -0.00804 0.00711 0.00034
Br19 -0.00040 0.00037 -0.00045
Br20 -0.00032 0.00028 0.00050
Br21 -0.00210 -0.00049 -0.00054
Br22 0.00038 0.00075 0.00023
Br23 0.00066 -0.00028 0.00020
Br24 0.00009 -0.00012 0.00058
Br25 -0.00047 -0.00109 -0.00111
Br26 -0.00161 -0.00241 0.00110
Br27 0.00065 -0.00098 -0.00060
Br28 0.00028 0.00060 0.00078
Br29 0.00032 0.00021 -0.00011
Br30 -0.00060 0.00099 0.00068
Br31 0.00131 0.00182 -0.00071
Br32 -0.00052 0.00029 0.00015
Ag1 -0.00111 0.00118 -0.00112
Ag2 0.00239 -0.00063 0.00007
Ag3 -0.00009 0.00031 -0.00052
Ag4 -0.00017 -0.00056 0.00061

Br3 moved by 0.00154 0.01492 0.00000
O1 0.00002 -0.00127 -0.00237
O2 0.00039 0.00245 0.00241
O3 -0.00024 -0.00035 0.00087
O4 0.00359 -0.00290 -0.00539
Al1 -0.03819 0.03307 0.02936
Al2 0.00024 -0.00152 -0.00233
Al3 0.00154 -0.00076 -0.00004
Al4 -0.00246 0.00086 0.00134
Cr1 0.00036 -0.00066 -0.00165
Cr2 -0.00042 0.00034 0.00181
Cr3 0.00143 0.00409 0.00109
Cr4 -0.00003 -0.00135 -0.00080
Ga1 -0.00007 -0.00034 0.00119
Ga2 0.00034 -0.00177 -0.00254
Ga3 0.00007 -0.00299 0.00066
Ga4 0.00041 0.00186 -0.00004
Br1 -0.00027 0.00026 0.00112
Br2 -0.00094 0.00177 -0.00110
Br3 0.04292 -0.03819 -0.03504
Br4 0.00047 -0.00090 -0.00064
Br5 0.00049 -0.00114 0.00073
Br6 -0.00202 0.00057 0.00566
Br7 -0.00036 0.00066 0.00020
Br8 -0.00089 0.00092 0.00135
Br9 -0.00006 0.00301 0.00096
Br10 -0.00051 -0.00011 0.00073
Br11 0.00033 -0.00060 -0.00004
Br12 0.00009 0.00134 0.00271
Br13 0.00036 -0.00071 0.00002
Br14 -0.00052 0.00036 0.00031
Br15 0.00061 0.00043 -0.00013
Br16 -0.00066 0.00068 -0.00084
Br17 -0.00043 -0.00069 -0.00034
Br18 -0.00706 0.00251 -0.00012
Br19 -0.00023 0.00043 -0.00051
Br20 -0.00031 0.00027 0.00055
Br21 0.00088 -0.00098 0.00217
Br22 0.00053 0.00092 0.00026
Br23 0.00034 -0.00038 -0.00034
Br24 -0.00004 -0.00010 0.00056
Br25 0.00008 -0.00041 -0.00126
Br26 -0.00155 -0.00226 0.00045
Br27 0.00060 -0.00096 -0.00067
Br28 0.00019 0.00068 0.00087
Br29 0.00007 0.00053 -0.00007
Br30 -0.00069 0.00110 0.00070
Br31 0.00118 0.00184 -0.00084
Br32 -0.00030 0.00012 0.00015
Ag1 -0.00030 0.00145 -0.00140
Ag2 0.00101 -0.00026 -0.00001
Ag3 -0.00015 0.00029 -0.00041
Ag4 0.00018 -0.00123 0.00070

Br3 moved by -0.00154 -0.01492 0.00000
O1 -0.00017 -0.00190 -0.00236
O2 -0.00022 0.00075 0.00231
O3 0.00027 0.00033 0.00006
O4 -0.00371 0.00285 0.00453
Al1 0.03829 -0.02803 -0.02635
Al2 0.00014 -0.00306 -0.00099
Al3 0.00133 -0.00118 -0.00051
Al4 -0.00038 0.00112 -0.00077
Cr1 0.00047 0.00028 -0.00143
Cr2 -0.00044 0.00000 0.00128
Cr3 -0.00093 -0.00119 -0.00018
Cr4 -0.00044 -0.00151 -0.00016
Ga1 -0.00030 0.00131 0.00238
Ga2 0.00003 0.00077 -0.00105
Ga3 -0.00072 -0.00146 -0.00046
Ga4 0.00025 0.00258 -0.00015
Br1 -0.00041 0.00048 0.00036
Br2 -0.00021 0.00076 -0.00043
Br3 -0.04124 0.03623 0.03214
Br4 0.00021 -0.00037 0.00040
Br5 0.00064 -0.00136 0.00080
Br6 0.00272 -0.00133 -0.00718
Br7 -0.00033 0.00059 0.00005
Br8 -0.00119 0.00062 0.00181
Br9 -0.00210 -0.00216 -0.00141
Br10 -0.00068 -0.00056 0.00047
Br11 0.00060 -0.00074 -0.00045
Br12 0.00198 -0.00224 -0.00224
Br13 0.00068 -0.00014 0.00017
Br14 -0.00040 0.00099 0.00018
Br15 0.00061 0.00024 -0.00107
Br16 -0.00039 0.00015 0.00067
Br17 -0.00048 -0.00078 -0.00034
Br18 0.00732 -0.00162 -0.00254
Br19 0.00017 -0.00009 -0.00059
Br20 -0.00026 0.00020 0.00030
Br21 -0.00108 0.00008 0.00049
Br22 0.00038 0.00057 0.00042
Br23 0.00024 -0.00007 -0.00051
Br24 0.00010 -0.00024 0.00053
Br25 -0.00049 -0.00094 -0.00069
Br26 -0.00093 -0.00153 0.00120
Br27 0.00059 -0.00101 -0.00073
Br28 0.00023 0.00067 0.00108
Br29 0.00014 -0.00019 -0.00015
Br30 -0.00052 0.00085 0.00070
Br31 0.00128 0.00194 -0.00080
Br32 0.00008 -0.00044 0.00007
Ag1 -0.00029 0.00088 -0.00017
Ag2 -0.00043 -0.00205 0.00158
Ag3 -0.00024 0.00064 -0.00048
Ag4 0.00021 0.00029 0.00019

Br3 moved by 0.00053 0.00501 0.01413
O1 0.00037 -0.00096 -0.00136
O2 0.00028 0.00205 0.00211
O3 -0.00006 -0.00029 0.00157
O4 -0.00903 -0.00316 0.00356
Al1 -0.07093 0.04383 0.06174
Al2 -0.00007 -0.00153 -0.00313
Al3 0.00024 -0.00024 -0.00071
Al4 0.00111 0.00359 0.00203
Cr1 0.00025 -0.00054 -0.00159
Cr2 -0.00119 0.00008 0.00015
Cr3 0.00168 0.00382 -0.00282
Cr4 0.00002 -0.00146 -0.00114
Ga1 -0.00029 -0.00123 0.00040
Ga2 -0.00022 -0.00118 -0.00176
Ga3 0.00018 -0.00277 0.00089
Ga4 0.00030 0.00212 -0.00056
Br1 -0.00018 0.00028 0.00140
Br2 -0.00083 0.00148 -0.00115
Br3 0.08347 -0.05156 -0.08118
Br4 0.00068 -0.00072 0.00144
Br5 0.00060 -0.00124 0.00088
Br6 -0.00347 0.00436 0.00910
Br7 -0.00033 0.00069 0.00025
Br8 -0.00194 0.00070 0.00222
Br9 -0.00016 0.00192 0.00019
Br10 -0.00048 -0.00012 0.00047
Br11 0.00027 -0.00046 0.00021
Br12 -0.00055 0.00347 0.00455
Br13 0.00031 -0.00076 0.00014
Br14 -0.00102 0.00079 0.00032
Br15 0.00069 0.00057 0.00037
Br16 0.00046 -0.00059 0.00117
Br17 -0.00049 -0.00078 -0.00007
Br18 -0.00194 0.00088 -0.00267
Br19 -0.00020 0.00031 -0.00058
Br20 -0.00024 0.00027 0.00063
Br21 0.00192 -0.00077 0.00289
Br22 0.00045 0.00084 0.00014
Br23 0.00060 -0.00037 0.00024
Br24 -0.00004 -0.00011 0.00068
Br25 -0.00018 -0.00101 -0.00141
Br26 -0.00184 -0.00275 0.00076
Br27 0.00078 -0.00106 -0.00054
Br28 0.00038 0.00045 0.00090
Br29 0.00021 0.00040 -0.00014
Br30 -0.00058 0.00100 0.00069
Br31 0.00138 0.00178 -0.00046
Br32 -0.00040 0.00034 0.00026
Ag1 -0.00040 0.00094 -0.00210
Ag2 0.00068 -0.00091 0.00095
Ag3 -0.00029 0.00038 -0.00066
Ag4 0.00003 -0.00073 0.00071

Br3 moved by -0.00053 -0.00501 -0.01413
O1 -0.00052 -0.00219 -0.00337
O2 -0.00010 0.00116 0.00262
O3 0.00010 0.00027 -0.00062
O4 0.00904 0.00317 -0.00443
Al1 0.07407 -0.04068 -0.05970
Al2 0.00046 -0.00305 -0.00020
Al3 0.00260 -0.00169 0.00015
Al4 -0.00396 -0.00163 -0.00148
Cr1 0.00058 0.00017 -0.00151
Cr2 0.00033 0.00026 0.00293
Cr3 -0.00119 -0.00094 0.00374
Cr4 -0.00050 -0.00140 0.00017
Ga1 -0.00009 0.00218 0.00317
Ga2 0.00060 0.00017 -0.00185
Ga3 -0.00084 -0.00168 -0.00069
Ga4 0.00036 0.00232 0.00037
Br1 -0.00050 0.00046 0.00008
Br2 -0.00031 0.00103 -0.00039
Br3 -0.08495 0.05143 0.07925
Br4 0.00000 -0.00053 -0.00171
Br5 0.00054 -0.00126 0.00065
Br6 0.00424 -0.00527 -0.01080
Br7 -0.00035 0.00056 0.00000
Br8 -0.00016 0.00084 0.00095
Br9 -0.00196 -0.00100 -0.00060
Br10 -0.00072 -0.00054 0.00073
Br11 0.00066 -0.00088 -0.00071
Br12 0.00256 -0.00424 -0.00395
Br13 0.00074 -0.00008 0.00006
Br14 0.00010 0.00056 0.00018
Br15 0.00053 0.00011 -0.00156
Br16 -0.00149 0.00140 -0.00132
Br17 -0.00042 -0.00069 -0.00061
Br18 0.00208 0.00005 0.00004
Br19 0.00014 0.00003 -0.00052
Br20 -0.00032 0.00020 0.00022
Br21 -0.00207 -0.00011 -0.00021
Br22 0.00045 0.00065 0.00055
Br23 -0.00002 -0.00008 -0.00108
Br24 0.00010 -0.00022 0.00042
Br25 -0.00025 -0.00035 -0.00053
Br26 -0.00063 -0.00104 0.00090
Br27 0.00041 -0.00090 -0.00086
Br28 0.00004 0.00089 0.00105
Br29 0.00000 -0.00007 -0.00007
Br30 -0.00062 0.00095 0.00072
Br31 0.00109 0.00200 -0.00118
Br32 0.00017 -0.00066 -0.00005
Ag1 -0.00018 0.00137 0.00053
Ag2 -0.00009 -0.00141 0.00060
Ag3 -0.00010 0.00054 -0.00023
Ag4 0.00036 -0.00019 0.00017

Br4 moved by 0.01500 0.00004 0.00003
O1 -0.00155 -0.00116 0.00265
O2 0.00005 0.00123 0.00232
O3 -0.00012 -0.00025 0.00039
O4 0.00337 -0.00109 0.00401
Al1 0.00090 0.00190 0.00080
Al2 0.00039 -0.00221 -0.00162
Al3 0.00152 -0.00043 -0.00009
Al4 -0.00106 -0.00042 -0.00150
Cr1 -0.00046 0.00045 -0.00136
Cr2 0.01170 -0.00019 0.00361
Cr3 0.04276 -0.02171 -0.00462
Cr4 -0.00033 -0.00102 -0.00019
Ga1 -0.00097 -0.00031 0.00070
Ga2 0.00012 0.00040 -0.00150
Ga3 -0.00042 -0.00201 -0.00013
Ga4 0.00119 0.00315 -0.00124
Br1 -0.00049 0.00031 0.00066
Br2 -0.00049 0.00121 -0.00070
Br3 0.00079 -0.00062 -0.00126
Br4 -0.07698 0.03158 -0.00845
Br5 0.00060 -0.00150 0.00113
Br6 -0.00087 -0.00167 0.00011
Br7 -0.00025 0.00052 0.00001
Br8 -0.00102 0.00076 0.00159
Br9 -0.00082 -0.00002 -0.00013
Br10 -0.00060 -0.00061 0.00056
Br11 0.00051 -0.00073 -0.00033
Br12 0.00088 0.00008 0.00063
Br13 0.00110 -0.00010 0.00041
Br14 0.00271 -0.00241 0.00028
Br15 0.00195 0.00213 0.00261
Br16 -0.00055 0.00027 -0.00009
Br17 -0.00087 -0.00116 -0.00095
Br18 -0.00009 0.00036 -0.00096
Br19 0.00000 0.00014 -0.00050
Br20 -0.00004 -0.00015 0.00022
Br21 -0.00018 -0.00041 0.00134
Br22 0.00043 0.00077 0.00040
Br23 0.00103 -0.00313 -0.00559
Br24 -0.00035 -0.00010 0.00085
Br25 -0.00043 -0.00028 -0.00070
Br26 0.00940 -0.00047 0.00063
Br27 0.00620 -0.00337 0.00634
Br28 0.00036 0.00037 0.00106
Br29 0.00018 -0.00015 -0.00013
Br30 -0.00060 0.00010 0.00062
Br31 0.00121 0.00173 -0.00088
Br32 0.00020 0.00001 0.00036
Ag1 -0.00006 0.00110 -0.00071
Ag2 -0.00011 -0.00119 -0.00006
Ag3 -0.00042 0.00054 -0.00136
Ag4 0.00057 -0.00026 0.00077

Br4 moved by -0.01500 -0.00004 -0.00003
O1 0.00142 -0.00201 -0.00737
O2 0.00012 0.00197 0.00240
O3 0.00015 0.00023 0.00055
O4 -0.00333 0.00106 -0.00485
Al1 -0.00130 0.00268 0.00252
Al2 -0.00001 -0.00238 -0.00170
Al3 0.00134 -0.00150 -0.00047
Al4 -0.00176 0.00235 0.00207
Cr1 0.00128 -0.00083 -0.00171
Cr2 -0.01258 0.00054 -0.00042
Cr3 -0.03978 0.02272 0.00539
Cr4 -0.00015 -0.00184 -0.00078
Ga1 0.00059 0.00128 0.00290
Ga2 0.00025 -0.00139 -0.00209
Ga3 -0.00024 -0.00244 0.00032
Ga4 -0.00053 0.00129 0.00103
Br1 -0.00019 0.00044 0.00083
Br2 -0.00065 0.00129 -0.00083
Br3 0.00129 -0.00093 -0.00189
Br4 0.07476 -0.03093 0.00847
Br5 0.00055 -0.00100 0.00040
Br6 0.00149 0.00097 -0.00160
Br7 -0.00044 0.00073 0.00023
Br8 -0.00106 0.00079 0.00156
Br9 -0.00128 0.00094 -0.00029
Br10 -0.00060 -0.00006 0.00064
Br11 0.00043 -0.00061 -0.00016
Br12 0.00121 -0.00100 -0.00021
Br13 -0.00007 -0.00073 -0.00021
Br14 -0.00351 0.00365 0.00020
Br15 -0.00074 -0.00148 -0.00387
Br16 -0.00050 0.00057 -0.00009
Br17 -0.00004 -0.00030 0.00029
Br18 0.00030 0.00052 -0.00170
Br19 -0.00006 0.00020 -0.00060
Br20 -0.00052 0.00061 0.00062
Br21 -0.00002 -0.00047 0.00132
Br22 0.00047 0.00073 0.00029
Br23 -0.00046 0.00266 0.00472
Br24 0.00041 -0.00024 0.00025
Br25 0.00000 -0.00106 -0.00124
Br26 -0.01147 -0.00326 0.00098
Br27 -0.00513 0.00148 -0.00794
Br28 0.00006 0.00098 0.00089
Br29 0.00004 0.00047 -0.00009
Br30 -0.00058 0.00181 0.00079
Br31 0.00125 0.00206 -0.00076
Br32 -0.00041 -0.00033 -0.00015
Ag1 -0.00053 0.00121 -0.00086
Ag2 0.00069 -0.00113 0.00161
Ag3 0.00003 0.00039 0.00049
Ag4 -0.00018 -0.00067 0.00012

Br4 moved by 0.00154 0.01492 0.00000
O1 -0.00063 -0.00446 -0.00096
O2 0.00020 0.00183 0.00253
O3 0.00009 0.00016 0.00051
O4 -0.00001 -0.00134 -0.00178
Al1 -0.00115 0.00427 0.00195
Al2 0.00010 -0.00242 -0.00186
Al3 0.00139 -0.00118 -0.00030
Al4 -0.00122 0.00136 0.00012
Cr1 0.00143 -0.00026 -0.00185
Cr2 0.00188 0.01423 0.01415
Cr3 -0.01827 0.02594 0.00496
Cr4 -0.00017 -0.00181 -0.00047
Ga1 -0.00004 0.00098 0.00102
Ga2 0.00000 -0.00095 -0.00190
Ga3 -0.00029 -0.00237 0.00000
Ga4 0.00092 0.00323 0.00023
Br1 -0.00022 0.00050 0.00080
Br2 -0.00057 0.00126 -0.00081
Br3 0.00131 -0.00105 -0.00155
Br4 0.02328 -0.05466 -0.01540
Br5 0.00048 -0.00138 0.00063
Br6 -0.00381 0.00928 -0.00389
Br7 -0.00044 0.00068 0.00009
Br8 -0.00107 0.00081 0.00163
Br9 -0.00115 0.00061 -0.00025
Br10 -0.00058 -0.00010 0.00062
Br11 0.00039 -0.00063 -0.00022
Br12 0.00097 -0.00044 0.00041
Br13 0.00031 -0.00067 0.00000
Br14 -0.00273 0.00062 0.00004
Br15 0.00188 0.00144 0.00320
Br16 -0.00050 0.00048 -0.00007
Br17 -0.00088 -0.00122 -0.00296
Br18 0.00019 0.00026 -0.00157
Br19 -0.00008 0.00021 -0.00052
Br20 -0.00063 0.00043 0.00048
Br21 -0.00008 -0.00046 0.00139
Br22 0.00051 0.00063 0.00038
Br23 -0.00259 0.00163 0.00422
Br24 0.00003 -0.00033 0.00049
Br25 -0.00018 -0.00068 -0.00095
Br26 0.00379 -0.00305 0.00049
Br27 -0.00178 -0.00073 -0.00415
Br28 0.00017 0.00076 0.00092
Br29 0.00015 0.00033 -0.00012
Br30 -0.00176 0.00676 0.00014
Br31 0.00125 0.00195 -0.00078
Br32 -0.00004 -0.00041 0.00017
Ag1 -0.00030 0.00109 -0.00088
Ag2 0.00043 -0.00095 0.00127
Ag3 -0.00012 0.00056 0.00010
Ag4 0.00015 -0.00076 0.00035

Br4 moved by -0.00154 -0.01492 0.00000
O1 0.00049 0.00129 -0.00372
O2 -0.00003 0.00138 0.00220
O3 -0.00005 -0.00018 0.00043
O4 -0.00006 0.00133 0.00086
Al1 0.00080 0.00032 0.00141
Al2 0.00028 -0.00217 -0.00146
Al3 0.00148 -0.00076 -0.00026
Al4 -0.00166 0.00058 0.00043
Cr1 -0.00058 -0.00010 -0.00124
Cr2 -0.00270 -0.01371 -0.01092
Cr3 0.01956 -0.02338 -0.00405
Cr4 -0.00031 -0.00106 -0.00049
Ga1 -0.00035 -0.00001 0.00256
Ga2 0.00037 -0.00005 -0.00169
Ga3 -0.00037 -0.00208 0.00018
Ga4 -0.00024 0.00123 -0.00044
Br1 -0.00046 0.00025 0.00068
Br2 -0.00057 0.00125 -0.00072
Br3 0.00077 -0.00050 -0.00160
Br4 -0.02360 0.05374 0.01511
Br5 0.00065 -0.00112 0.00091
Br6 0.00463 -0.01042 0.00252
Br7 -0.00025 0.00057 0.00015
Br8 -0.00101 0.00073 0.00152
Br9 -0.00094 0.00032 -0.00018
Br10 -0.00061 -0.00057 0.00059
Br11 0.00054 -0.00071 -0.00028
Br12 0.00113 -0.00048 0.00002
Br13 0.00074 -0.00018 0.00019
Br14 0.00187 0.00071 0.00045
Br15 -0.00073 -0.00082 -0.00449
Br16 -0.00055 0.00036 -0.00011
Br17 -0.00003 -0.00026 0.00225
Br18 0.00001 0.00062 -0.00109
Br19 0.00002 0.00013 -0.00058
Br20 0.00006 0.00004 0.00037
Br21 -0.00013 -0.00043 0.00127
Br22 0.00039 0.00086 0.00031
Br23 0.00321 -0.00206 -0.00513
Br24 0.00002 -0.00001 0.00061
Br25 -0.00024 -0.00067 -0.00099
Br26 -0.00625 -0.00073 0.00116
Br27 0.00297 -0.00126 0.00274
Br28 0.00026 0.00059 0.00102
Br29 0.00007 0.00000 -0.00009
Br30 0.00053 -0.00457 0.00124
Br31 0.00121 0.00184 -0.00086
Br32 -0.00017 0.00008 0.00004
Ag1 -0.00028 0.00123 -0.00069
Ag2 0.00015 -0.00137 0.00029
Ag3 -0.00027 0.00037 -0.00098
Ag4 0.00024 -0.00017 0.00055

Br4 moved by 0.00053 0.00501 0.01413
O1 0.00273 -0.00059 0.00802
O2 -0.00003 0.00170 0.00250
O3 -0.00005 -0.00007 0.00039
O4 0.00794 -0.00447 0.00177
Al1 -0.00100 0.00454 -0.00025
Al2 0.00017 -0.00245 -0.00203
Al3 0.00156 -0.00045 0.00001
Al4 -0.00309 -0.00009 0.00006
Cr1 0.00131 -0.00059 -0.00156
Cr2 0.00600 0.01428 0.06145
Cr3 -0.01385 0.01632 0.01751
Cr4 -0.00015 -0.00162 -0.00018
Ga1 -0.00243 -0.00225 0.00104
Ga2 0.00034 -0.00053 -0.00177
Ga3 -0.00003 -0.00256 -0.00030
Ga4 0.00202 0.00430 -0.00248
Br1 -0.00024 0.00053 0.00080
Br2 -0.00078 0.00128 -0.00062
Br3 0.00109 -0.00137 0.00021
Br4 0.00078 -0.03199 -0.09629
Br5 0.00085 -0.00185 0.00135
Br6 0.00037 -0.00101 -0.00173
Br7 -0.00048 0.00063 -0.00009
Br8 -0.00105 0.00086 0.00170
Br9 -0.00109 0.00042 -0.00026
Br10 -0.00057 -0.00015 0.00055
Br11 0.00035 -0.00055 -0.00037
Br12 0.00094 0.00039 0.00063
Br13 0.00066 -0.00045 0.00009
Br14 -0.00070 0.00013 -0.00185
Br15 0.00264 0.00303 0.00232
Br16 -0.00051 0.00024 -0.00007
Br17 -0.00128 -0.00196 0.00225
Br18 0.00035 0.00004 -0.00106
Br19 -0.00012 0.00032 -0.00038
Br20 -0.00059 0.00037 0.00030
Br21 -0.00014 -0.00043 0.00148
Br22 0.00051 0.00070 0.00041
Br23 -0.00573 0.00544 0.00631
Br24 -0.00055 -0.00010 0.00112
Br25 0.00009 -0.00045 -0.00069
Br26 -0.00001 -0.00203 -0.00029
Br27 0.00351 -0.00271 -0.00015
Br28 0.00026 0.00038 0.00092
Br29 0.00007 0.00024 -0.00009
Br30 -0.00157 0.00333 -0.00005
Br31 0.00119 0.00185 -0.00089
Br32 0.00049 -0.00013 0.00028
Ag1 -0.00007 0.00094 -0.00085
Ag2 0.00021 -0.00072 0.00106
Ag3 -0.00042 0.00082 -0.00031
Ag4 0.00010 -0.00151 0.00008

Br4 moved by -0.00053 -0.00501 -0.01413
O1 -0.00295 -0.00262 -0.01297
O2 0.00021 0.00151 0.00223
O3 0.00009 0.00005 0.00055
O4 -0.00786 0.00439 -0.00267
Al1 0.00060 0.00010 0.00358
Al2 0.00021 -0.00214 -0.00130
Al3 0.00130 -0.00149 -0.00057
Al4 0.00020 0.00204 0.00054
Cr1 -0.00047 0.00020 -0.00152
Cr2 -0.00781 -0.01458 -0.06318
Cr3 0.01442 -0.01341 -0.01646
Cr4 -0.00032 -0.00125 -0.00079
Ga1 0.00209 0.00328 0.00251
Ga2 0.00003 -0.00047 -0.00182
Ga3 -0.00063 -0.00190 0.00049
Ga4 -0.00139 0.00011 0.00228
Br1 -0.00044 0.00022 0.00068
Br2 -0.00037 0.00123 -0.00091
Br3 0.00099 -0.00021 -0.00331
Br4 0.00072 0.03158 0.10119
Br5 0.00028 -0.00064 0.00018
Br6 0.00027 0.00031 0.00022
Br7 -0.00021 0.00063 0.00033
Br8 -0.00103 0.00069 0.00146
Br9 -0.00100 0.00051 -0.00016
Br10 -0.00062 -0.00051 0.00065
Br11 0.00057 -0.00078 -0.00013
Br12 0.00115 -0.00132 -0.00020
Br13 0.00038 -0.00039 0.00009
Br14 -0.00021 0.00121 0.00235
Br15 -0.00148 -0.00243 -0.00357
Br16 -0.00053 0.00060 -0.00011
Br17 0.00038 0.00052 -0.00295
Br18 -0.00014 0.00084 -0.00161
Br19 0.00007 0.00002 -0.00071
Br20 0.00001 0.00010 0.00055
Br21 -0.00007 -0.00046 0.00118
Br22 0.00040 0.00079 0.00027
Br23 0.00646 -0.00604 -0.00738
Br24 0.00061 -0.00024 -0.00002
Br25 -0.00049 -0.00091 -0.00125
Br26 -0.00253 -0.00176 0.00192
Br27 -0.00231 0.00076 -0.00120
Br28 0.00017 0.00097 0.00103
Br29 0.00015 0.00009 -0.00012
Br30 0.00035 -0.00137 0.00143
Br31 0.00127 0.00193 -0.00075
Br32 -0.00071 -0.00020 -0.00006
Ag1 -0.00051 0.00138 -0.00072
Ag2 0.00038 -0.00159 0.00052
Ag3 0.00003 0.00011 -0.00060
Ag4 0.00028 0.00055 0.00081

Br9 moved by 0.01500 0.00004 0.00003
O1 -0.00015 -0.00176 -0.00214
O2 -0.00067 0.00510 0.00342
O3 0.00011 0.00008 0.00018
O4 0.00012 -0.00030 0.00007
Al1 -0.00086 0.00273 -0.00072
Al2 0.00002 -0.00215 -0.00119
Al3 0.00153 -0.00119 0.00005
Al4 -0.00262 0.00190 0.00015
Cr1 0.00114 0.00013 -0.00233
Cr2 -0.00055 0.00030 0.00137
Cr3 -0.00053 0.00088 0.00110
Cr4 -0.00017 -0.00148 -0.00051
Ga1 -0.00022 0.00073 0.00174
Ga2 0.01519 -0.02634 -0.01703
Ga3 -0.00031 -0.00268 0.00049
Ga4 0.00044 0.00226 -0.00052
Br1 -0.00033 0.00032 0.00051
Br2 -0.00078 0.00119 -0.00075
Br3 0.00161 0.00021 -0.00098
Br4 0.00057 -0.00076 -0.00013
Br5 0.00025 -0.00155 0.00138
Br6 0.00226 0.00134 -0.00165
Br7 -0.00051 0.00056 0.00005
Br8 -0.00080 -0.00018 0.00029
Br9 -0.04944 0.04739 0.00540
Br10 -0.00200 -0.00147 -0.00094
Br11 0.00044 -0.00066 -0.00030
Br12 0.00109 -0.00053 0.00022
Br13 0.00186 -0.00253 0.00045
Br14 0.00139 -0.00083 -0.00044
Br15 0.00067 0.00027 -0.00059
Br16 -0.00060 0.00044 -0.00025
Br17 -0.00049 -0.00074 -0.00026
Br18 0.00539 -0.00107 -0.00246
Br19 0.00034 0.00034 -0.00062
Br20 -0.00048 0.00024 0.00066
Br21 -0.00005 -0.00050 0.00121
Br22 0.00039 0.00070 0.00045
Br23 0.00043 -0.00028 -0.00036
Br24 -0.00006 -0.00016 0.00073
Br25 0.00032 -0.00149 -0.00115
Br26 -0.00108 -0.00181 0.00094
Br27 0.00064 -0.00104 -0.00064
Br28 0.00011 0.00076 0.00094
Br29 0.00683 -0.00976 -0.00243
Br30 -0.00095 0.00097 0.00046
Br31 0.00119 0.00198 -0.00089
Br32 -0.00010 -0.00024 0.00013
Ag1 -0.00032 0.00118 -0.00063
Ag2 0.01904 -0.01209 0.01744
Ag3 -0.00001 0.00047 -0.00055
Ag4 0.00074 0.00110 0.00064

Br9 moved by -0.01500 -0.00004 -0.00003
O1 -0.00001 -0.00141 -0.00260
O2 0.00087 -0.00184 0.00133
O3 -0.00008 -0.00010 0.00077
O4 -0.00015 0.00029 -0.00099
Al1 0.00048 0.00184 0.00404
Al2 0.00039 -0.00245 -0.00214
Al3 0.00133 -0.00075 -0.00061
Al4 -0.00025 0.00006 0.00041
Cr1 -0.00032 -0.00051 -0.00077
Cr2 -0.00030 0.00005 0.00173
Cr3 0.00101 0.00201 -0.00016
Cr4 -0.00031 -0.00139 -0.00046
Ga1 -0.00015 0.00026 0.00184
Ga2 -0.01519 0.02523 0.01337
Ga3 -0.00037 -0.00178 -0.00028
Ga4 0.00023 0.00218 0.00032
Br1 -0.00035 0.00044 0.00098
Br2 -0.00036 0.00132 -0.00078
Br3 0.00046 -0.00174 -0.00217
Br4 0.00011 -0.00051 -0.00011
Br5 0.00088 -0.00094 0.00013
Br6 -0.00152 -0.00206 0.00012
Br7 -0.00018 0.00069 0.00020
Br8 -0.00129 0.00174 0.00288
Br9 0.04881 -0.04734 -0.00488
Br10 0.00079 0.00083 0.00217
Br11 0.00049 -0.00068 -0.00019
Br12 0.00101 -0.00040 0.00021
Br13 -0.00083 0.00170 -0.00028
Br14 -0.00232 0.00220 0.00093
Br15 0.00054 0.00039 -0.00062
Br16 -0.00045 0.00040 0.00006
Br17 -0.00042 -0.00073 -0.00042
Br18 -0.00530 0.00198 -0.00015
Br19 -0.00039 -0.00001 -0.00048
Br20 -0.00008 0.00022 0.00018
Br21 -0.00016 -0.00038 0.00145
Br22 0.00052 0.00080 0.00023
Br23 0.00015 -0.00017 -0.00050
Br24 0.00012 -0.00018 0.00037
Br25 -0.00074 0.00014 -0.00080
Br26 -0.00139 -0.00197 0.00071
Br27 0.00056 -0.00093 -0.00076
Br28 0.00031 0.00058 0.00100
Br29 -0.00646 0.00989 0.00220
Br30 -0.00026 0.00098 0.00095
Br31 0.00127 0.00181 -0.00075
Br32 -0.00011 -0.00009 0.00008
Ag1 -0.00026 0.00114 -0.00094
Ag2 -0.01958 0.01075 -0.01677
Ag3 -0.00038 0.00046 -0.00034
Ag4 -0.00034 -0.00202 0.00025

Br9 moved by 0.00154 0.01492 0.00000
O1 0.00001 -0.00118 -0.00286
O2 0.00450 0.01442 0.01012
O3 -0.00013 -0.00025 0.00146
O4 -0.00024 0.00066 -0.00087
Al1 0.00005 0.00128 0.00272
Al2 0.00124 -0.00239 -0.00297
Al3 0.00121 -0.00071 -0.00099
Al4 0.00055 -0.00083 0.00057
Cr1 -0.00114 -0.00036 -0.00605
Cr2 -0.00004 -0.00018 0.00210
Cr3 0.00072 0.00017 0.00073
Cr4 -0.00068 -0.00108 -0.00136
Ga1 -0.00008 0.00013 0.00203
Ga2 -0.02599 0.07765 0.04667
Ga3 -0.00278 -0.00550 0.00273
Ga4 0.00027 0.00208 0.00021
Br1 -0.00049 0.00046 0.00143
Br2 -0.00073 0.00190 -0.00130
Br3 0.00235 0.00182 -0.00087
Br4 -0.00012 -0.00045 -0.00022
Br5 0.00033 0.00074 -0.00186
Br6 0.00106 0.00049 -0.00160
Br7 0.00017 0.00058 0.00100
Br8 -0.00260 0.00264 0.00492
Br9 0.04057 -0.10950 -0.05610
Br10 -0.00122 0.00064 0.00413
Br11 0.00058 -0.00077 -0.00008
Br12 0.00098 -0.00035 0.00016
Br13 -0.00125 0.00435 -0.00028
Br14 -0.00168 0.00124 0.00109
Br15 0.00050 0.00044 -0.00063
Br16 -0.00045 0.00036 0.00003
Br17 -0.00045 -0.00068 -0.00057
Br18 -0.00255 0.00111 -0.00105
Br19 0.00024 0.00039 -0.00096
Br20 0.00008 0.00017 0.00060
Br21 -0.00032 -0.00035 0.00157
Br22 0.00131 0.00165 0.00070
Br23 0.00001 -0.00012 -0.00076
Br24 0.00013 -0.00022 0.00035
Br25 -0.00096 0.00047 -0.00070
Br26 -0.00114 -0.00138 0.00061
Br27 0.00043 -0.00084 -0.00078
Br28 0.00028 0.00059 0.00112
Br29 -0.00576 0.00593 0.00261
Br30 -0.00063 0.00121 0.00105
Br31 0.00133 0.00177 -0.00059
Br32 -0.00017 -0.00007 0.00005
Ag1 -0.00022 0.00118 -0.00111
Ag2 -0.00695 0.00222 -0.00630
Ag3 -0.00037 0.00044 -0.00033
Ag4 0.00022 -0.00194 0.00041

Br9 moved by -0.00154 -0.01492 0.00000
O1 -0.00017 -0.00199 -0.00187
O2 -0.00441 -0.01150 -0.00558
O3 0.00016 0.00023 -0.00052
O4 0.00019 -0.00067 -0.00006
Al1 -0.00044 0.00332 0.00059
Al2 -0.00083 -0.00219 -0.00036
Al3 0.00165 -0.00122 0.00043
Al4 -0.00339 0.00278 0.00000
Cr1 0.00197 -0.00005 0.00301
Cr2 -0.00082 0.00053 0.00100
Cr3 -0.00023 0.00273 0.00022
Cr4 0.00020 -0.00178 0.00039
Ga1 -0.00030 0.00086 0.00155
Ga2 0.02832 -0.08225 -0.05358
Ga3 0.00214 0.00106 -0.00256
Ga4 0.00040 0.00236 -0.00039
Br1 -0.00019 0.00029 0.00006
Br2 -0.00041 0.00060 -0.00023
Br3 -0.00021 -0.00329 -0.00225
Br4 0.00079 -0.00082 -0.00002
Br5 0.00081 -0.00328 0.00346
Br6 -0.00037 -0.00126 0.00011
Br7 -0.00086 0.00067 -0.00077
Br8 0.00048 -0.00106 -0.00169
Br9 -0.04440 0.11417 0.05915
Br10 0.00003 -0.00129 -0.00293
Br11 0.00034 -0.00057 -0.00042
Br12 0.00111 -0.00057 0.00026
Br13 0.00227 -0.00510 0.00046
Br14 0.00077 0.00010 -0.00060
Br15 0.00072 0.00023 -0.00058
Br16 -0.00059 0.00048 -0.00021
Br17 -0.00046 -0.00079 -0.00011
Br18 0.00276 -0.00024 -0.00160
Br19 -0.00030 -0.00005 -0.00013
Br20 -0.00065 0.00030 0.00025
Br21 0.00011 -0.00053 0.00109
Br22 -0.00040 -0.00016 -0.00002
Br23 0.00057 -0.00033 -0.00009
Br24 -0.00008 -0.00011 0.00075
Br25 0.00053 -0.00181 -0.00124
Br26 -0.00133 -0.00240 0.00104
Br27 0.00076 -0.00113 -0.00062
Br28 0.00014 0.00076 0.00082
Br29 0.00612 -0.00567 -0.00286
Br30 -0.00058 0.00074 0.00035
Br31 0.00113 0.00201 -0.00105
Br32 -0.00004 -0.00026 0.00016
Ag1 -0.00036 0.00114 -0.00046
Ag2 0.00720 -0.00447 0.00772
Ag3 -0.00002 0.00049 -0.00056
Ag4 0.00017 0.00101 0.00047

Br9 moved by 0.00053 0.00501 0.01413
O1 -0.00012 -0.00214 -0.00177
O2 0.00254 0.01002 0.00409
O3 0.00009 -0.00001 0.00140
O4 -0.00023 0.00037 -0.00147
Al1 -0.00036 0.00150 0.00363
Al2 0.00046 -0.00223 -0.00275
Al3 0.00120 -0.00122 -0.00122
Al4 0.00000 -0.00035 0.00089
Cr1 -0.00182 -0.00238 -0.00305
Cr2 -0.00019 0.00026 0.00143
Cr3 0.00030 0.00142 0.00129
Cr4 -0.00069 -0.00135 -0.00126
Ga1 -0.00002 0.00069 0.00158
Ga2 -0.02664 0.07835 0.05758
Ga3 -0.00208 -0.00363 0.00291
Ga4 -0.00086 0.00289 -0.00056
Br1 -0.00040 0.00052 0.00136
Br2 -0.00067 0.00166 -0.00130
Br3 0.00225 0.00114 -0.00135
Br4 0.00026 -0.00061 -0.00019
Br5 0.00126 -0.00313 0.00266
Br6 -0.00054 -0.00077 -0.00061
Br7 0.00022 0.00075 0.00077
Br8 -0.00258 0.00391 0.00619
Br9 0.01742 -0.08982 -0.08866
Br10 -0.00130 0.00550 0.01093
Br11 0.00048 -0.00067 -0.00006
Br12 0.00103 -0.00047 0.00020
Br13 -0.00025 0.00191 -0.00025
Br14 0.00081 -0.00022 0.00165
Br15 0.00047 0.00031 -0.00047
Br16 -0.00053 0.00045 0.00000
Br17 -0.00027 -0.00076 -0.00002
Br18 -0.00172 0.00061 -0.00099
Br19 0.00019 0.00000 -0.00100
Br20 0.00008 0.00019 0.00066
Br21 -0.00014 -0.00047 0.00165
Br22 0.00124 0.00160 0.00009
Br23 0.00028 -0.00024 -0.00057
Br24 0.00027 -0.00032 0.00045
Br25 -0.00066 0.00002 -0.00090
Br26 -0.00131 -0.00172 0.00053
Br27 0.00052 -0.00095 -0.00059
Br28 0.00020 0.00081 0.00121
Br29 -0.00133 0.00275 -0.00016
Br30 -0.00085 0.00134 0.00070
Br31 0.00139 0.00191 -0.00053
Br32 -0.00014 -0.00024 0.00014
Ag1 -0.00027 0.00118 -0.00123
Ag2 0.01260 -0.00773 0.00701
Ag3 0.00006 0.00052 -0.00077
Ag4 0.00037 -0.00114 0.00072

Br9 moved by -0.00053 -0.00501 -0.01413
O1 -0.00004 -0.00105 -0.00295
O2 -0.00238 -0.00694 0.00063
O3 -0.00006 -0.00001 -0.00046
O4 0.00020 -0.00038 0.00054
Al1 -0.00006 0.00310 -0.00030
Al2 -0.00007 -0.00235 -0.00057
Al3 0.00165 -0.00072 0.00066
Al4 -0.00288 0.00230 -0.00033
Cr1 0.00267 0.00202 -0.00005
Cr2 -0.00066 0.00008 0.00165
Cr3 0.00019 0.00149 -0.00034
Cr4 0.00022 -0.00151 0.00029
Ga1 -0.00035 0.00031 0.00200
Ga2 0.02888 -0.08392 -0.06326
Ga3 0.00142 -0.00082 -0.00272
Ga4 0.00150 0.00157 0.00036
Br1 -0.00028 0.00023 0.00012
Br2 -0.00047 0.00084 -0.00023
Br3 -0.00013 -0.00266 -0.00181
Br4 0.00042 -0.00066 -0.00004
Br5 -0.00011 0.00058 -0.00110
Br6 0.00123 0.00000 -0.00088
Br7 -0.00091 0.00050 -0.00052
Br8 0.00044 -0.00222 -0.00286
Br9 -0.02130 0.09535 0.09032
Br10 0.00014 -0.00631 -0.01008
Br11 0.00045 -0.00067 -0.00044
Br12 0.00106 -0.00045 0.00022
Br13 0.00130 -0.00278 0.00044
Br14 -0.00172 0.00157 -0.00119
Br15 0.00074 0.00036 -0.00074
Br16 -0.00051 0.00039 -0.00018
Br17 -0.00064 -0.00071 -0.00065
Br18 0.00197 0.00026 -0.00168
Br19 -0.00025 0.00034 -0.00009
Br20 -0.00065 0.00028 0.00019
Br21 -0.00007 -0.00042 0.00101
Br22 -0.00034 -0.00011 0.00060
Br23 0.00030 -0.00021 -0.00027
Br24 -0.00020 -0.00003 0.00064
Br25 0.00024 -0.00137 -0.00105
Br26 -0.00116 -0.00206 0.00112
Br27 0.00068 -0.00102 -0.00081
Br28 0.00022 0.00054 0.00073
Br29 0.00154 -0.00242 -0.00004
Br30 -0.00035 0.00060 0.00071
Br31 0.00107 0.00188 -0.00111
Br32 -0.00008 -0.00009 0.00007
Ag1 -0.00031 0.00114 -0.00034
Ag2 -0.01213 0.00555 -0.00525
Ag3 -0.00045 0.00041 -0.00012
Ag4 0.00001 0.00020 0.00016

Br10 moved by 0.01500 0.00004 0.00003
O1 0.00002 -0.00139 -0.00250
O2 -0.00012 0.00625 -0.00422
O3 -0.00008 -0.00026 0.00100
O4 0.00032 0.00054 -0.00040
Al1 -0.00018 0.00188 0.00118
Al2 0.00048 -0.00191 -0.00164
Al3 0.00141 -0.00110 -0.00081
Al4 -0.00183 0.00045 0.00035
Cr1 0.01930 0.01358 -0.00562
Cr2 -0.00066 -0.00034 0.00153
Cr3 -0.00009 0.00067 0.00102
Cr4 -0.00006 -0.00032 -0.00215
Ga1 -0.00016 0.00059 0.00250
Ga2 0.00674 0.00102 -0.00229
Ga3 -0.00032 -0.00124 0.00275
Ga4 0.00040 0.00211 -0.00033
Br1 -0.00016 -0.00011 0.00104
Br2 -0.00095 0.00143 -0.00124
Br3 0.00097 -0.00068 -0.00148
Br4 0.00034 -0.00062 -0.00010
Br5 0.00052 -0.00125 0.00083
Br6 0.00167 0.00130 -0.00012
Br7 0.00100 0.00180 0.00184
Br8 -0.00111 0.00078 0.00167
Br9 -0.00244 -0.00001 -0.00074
Br10 -0.04479 -0.02480 0.00733
Br11 0.00463 -0.00032 -0.00250
Br12 0.00111 -0.00058 0.00010
Br13 0.00061 -0.00007 0.00003
Br14 -0.00044 0.00076 0.00021
Br15 0.00071 0.00051 -0.00095
Br16 -0.00052 0.00048 0.00005
Br17 -0.00032 -0.00058 -0.00029
Br18 0.00012 0.00051 -0.00125
Br19 0.00041 -0.00020 -0.00108
Br20 0.00991 0.00411 -0.00006
Br21 -0.00020 -0.00046 0.00135
Br22 0.00162 0.00366 -0.00190
Br23 0.00027 -0.00021 -0.00048
Br24 -0.00005 -0.00022 0.00074
Br25 -0.00006 -0.00062 -0.00109
Br26 -0.00101 -0.00154 0.00077
Br27 0.00046 -0.00086 -0.00068
Br28 0.00017 0.00078 0.00110
Br29 0.00336 -0.00331 0.00619
Br30 -0.00237 -0.00289 0.00084
Br31 0.00098 0.00179 -0.00047
Br32 -0.00017 -0.00012 0.00001
Ag1 -0.00027 0.00127 -0.00091
Ag2 0.00041 -0.00129 0.00082
Ag3 -0.00015 0.00040 -0.00054
Ag4 0.00059 0.00066 0.00061

Br10 moved by -0.01500 -0.00004 -0.00003
O1 -0.00017 -0.00178 -0.00223
O2 0.00040 -0.00297 0.00891
O3 0.00012 0.00024 -0.00006
O4 -0.00036 -0.00053 -0.00053
Al1 -0.00020 0.00270 0.00212
Al2 -0.00011 -0.00267 -0.00168
Al3 0.00144 -0.00084 0.00026
Al4 -0.00104 0.00149 0.00020
Cr1 -0.01899 -0.01490 0.00264
Cr2 -0.00020 0.00068 0.00157
Cr3 0.00058 0.00223 -0.00006
Cr4 -0.00043 -0.00255 0.00117
Ga1 -0.00021 0.00040 0.00111
Ga2 -0.00643 -0.00192 -0.00172
Ga3 -0.00036 -0.00324 -0.00254
Ga4 0.00026 0.00233 0.00014
Br1 -0.00053 0.00087 0.00042
Br2 -0.00019 0.00108 -0.00029
Br3 0.00111 -0.00087 -0.00167
Br4 0.00034 -0.00065 -0.00014
Br5 0.00061 -0.00125 0.00069
Br6 -0.00094 -0.00201 -0.00134
Br7 -0.00170 -0.00057 -0.00161
Br8 -0.00096 0.00076 0.00148
Br9 0.00035 0.00094 0.00027
Br10 0.04429 0.02505 -0.00576
Br11 -0.00355 -0.00099 0.00190
Br12 0.00098 -0.00035 0.00032
Br13 0.00043 -0.00078 0.00016
Br14 -0.00048 0.00059 0.00029
Br15 0.00051 0.00015 -0.00027
Br16 -0.00052 0.00036 -0.00023
Br17 -0.00059 -0.00089 -0.00039
Br18 0.00009 0.00037 -0.00140
Br19 -0.00046 0.00054 -0.00002
Br20 -0.01088 -0.00378 0.00095
Br21 0.00000 -0.00042 0.00131
Br22 -0.00071 -0.00221 0.00261
Br23 0.00031 -0.00024 -0.00037
Br24 0.00010 -0.00012 0.00036
Br25 -0.00037 -0.00073 -0.00085
Br26 -0.00146 -0.00224 0.00089
Br27 0.00074 -0.00110 -0.00072
Br28 0.00025 0.00056 0.00084
Br29 -0.00311 0.00360 -0.00634
Br30 0.00117 0.00487 0.00056
Br31 0.00147 0.00200 -0.00117
Br32 -0.00004 -0.00021 0.00020
Ag1 -0.00031 0.00105 -0.00066
Ag2 0.00016 -0.00102 0.00076
Ag3 -0.00024 0.00053 -0.00035
Ag4 -0.00020 -0.00159 0.00028

Br10 moved by 0.00154 0.01492 0.00000
O1 0.00018 -0.00121 -0.00272
O2 0.00632 0.00859 -0.00926
O3 0.00007 -0.00039 0.00086
O4 0.00066 0.00119 -0.00031
Al1 -0.00047 0.00155 0.00076
Al2 0.00061 -0.00210 -0.00170
Al3 0.00105 -0.00050 -0.00064
Al4 -0.00182 -0.00054 0.00007
Cr1 0.01501 0.03236 -0.01063
Cr2 -0.00055 -0.00057 0.00140
Cr3 0.00012 -0.00026 0.00125
Cr4 -0.00104 0.00008 -0.00167
Ga1 -0.00003 0.00036 0.00241
Ga2 -0.00042 0.01163 -0.02409
Ga3 -0.00026 -0.00190 0.00395
Ga4 -0.00004 0.00226 0.00008
Br1 -0.00047 0.00013 0.00067
Br2 -0.00106 0.00160 -0.00143
Br3 0.00098 -0.00054 -0.00142
Br4 0.00006 -0.00037 -0.00001
Br5 0.00066 -0.00129 0.00076
Br6 0.00204 0.00180 -0.00006
Br7 0.00159 0.00169 0.00278
Br8 -0.00130 0.00090 0.00179
Br9 -0.00234 0.00148 0.00563
Br10 -0.02895 -0.07014 0.03877
Br11 0.00220 -0.00176 -0.00070
Br12 0.00099 -0.00037 0.00014
Br13 0.00052 0.00026 0.00001
Br14 -0.00067 0.00084 0.00026
Br15 0.00079 0.00311 -0.00212
Br16 -0.00030 0.00028 -0.00007
Br17 -0.00023 -0.00054 -0.00042
Br18 0.00014 0.00049 -0.00115
Br19 0.00058 -0.00023 -0.00136
Br20 0.00236 -0.00058 0.00065
Br21 -0.00021 -0.00037 0.00122
Br22 0.00382 0.00456 -0.00272
Br23 0.00013 -0.00016 -0.00050
Br24 0.00011 -0.00024 0.00047
Br25 -0.00012 -0.00019 -0.00099
Br26 -0.00085 -0.00121 0.00079
Br27 0.00039 -0.00083 -0.00063
Br28 0.00030 0.00054 0.00101
Br29 -0.00075 -0.00123 -0.00134
Br30 -0.00186 0.01106 0.00028
Br31 0.00109 0.00159 -0.00066
Br32 -0.00024 -0.00003 0.00000
Ag1 -0.00026 0.00108 -0.00045
Ag2 0.00107 -0.00195 0.00066
Ag3 -0.00020 0.00044 -0.00053
Ag4 0.00061 -0.00037 0.00096

Br10 moved by -0.00154 -0.01492 0.00000
O1 -0.00032 -0.00196 -0.00203
O2 -0.00618 -0.00536 0.01409
O3 -0.00003 0.00037 0.00008
O4 -0.00069 -0.00117 -0.00061
Al1 0.00009 0.00303 0.00253
Al2 -0.00023 -0.00247 -0.00161
Al3 0.00181 -0.00144 0.00007
Al4 -0.00104 0.00247 0.00047
Cr1 -0.01598 -0.03535 0.00805
Cr2 -0.00031 0.00090 0.00170
Cr3 0.00038 0.00314 -0.00029
Cr4 0.00055 -0.00291 0.00070
Ga1 -0.00034 0.00063 0.00119
Ga2 0.00079 -0.01232 0.02039
Ga3 -0.00044 -0.00259 -0.00376
Ga4 0.00070 0.00218 -0.00026
Br1 -0.00022 0.00060 0.00080
Br2 -0.00008 0.00091 -0.00010
Br3 0.00109 -0.00101 -0.00173
Br4 0.00061 -0.00090 -0.00023
Br5 0.00048 -0.00121 0.00077
Br6 -0.00130 -0.00251 -0.00139
Br7 -0.00227 -0.00044 -0.00255
Br8 -0.00077 0.00064 0.00136
Br9 0.00025 -0.00059 -0.00606
Br10 0.02958 0.07198 -0.03803
Br11 -0.00128 0.00040 0.00022
Br12 0.00110 -0.00056 0.00028
Br13 0.00052 -0.00110 0.00018
Br14 -0.00026 0.00051 0.00023
Br15 0.00042 -0.00233 0.00084
Br16 -0.00075 0.00055 -0.00011
Br17 -0.00068 -0.00092 -0.00026
Br18 0.00007 0.00039 -0.00150
Br19 -0.00064 0.00058 0.00027
Br20 -0.00288 0.00111 0.00019
Br21 0.00000 -0.00051 0.00144
Br22 -0.00297 -0.00313 0.00347
Br23 0.00045 -0.00029 -0.00035
Br24 -0.00005 -0.00009 0.00063
Br25 -0.00031 -0.00115 -0.00095
Br26 -0.00162 -0.00256 0.00087
Br27 0.00080 -0.00113 -0.00077
Br28 0.00013 0.00081 0.00093
Br29 0.00096 0.00158 0.00109
Br30 0.00069 -0.00945 0.00114
Br31 0.00137 0.00219 -0.00098
Br32 0.00002 -0.00029 0.00021
Ag1 -0.00032 0.00124 -0.00111
Ag2 -0.00049 -0.00036 0.00090
Ag3 -0.00019 0.00049 -0.00035
Ag4 -0.00022 -0.00057 -0.00007

Br10 moved by 0.00053 0.00501 0.01413
O1 -0.00030 -0.00195 -0.00155
O2 -0.01192 -0.01669 0.00968
O3 0.00019 0.00012 0.00166
O4 -0.00003 0.00021 -0.00106
Al1 -0.00020 0.00186 0.00262
Al2 0.00098 -0.00293 -0.00361
Al3 0.00110 -0.00139 -0.00140
Al4 -0.00128 0.00066 0.00091
Cr1 0.00024 0.00048 0.01323
Cr2 0.00009 0.00047 0.00127
Cr3 0.00021 0.00111 0.00090
Cr4 -0.00163 -0.00147 -0.00120
Ga1 -0.00017 0.00074 0.00101
Ga2 0.00860 -0.00780 0.06915
Ga3 0.00220 0.00155 0.00066
Ga4 0.00016 0.00245 -0.00143
Br1 0.00003 0.00077 0.00206
Br2 -0.00057 0.00059 -0.00076
Br3 0.00119 -0.00059 -0.00170
Br4 0.00021 -0.00053 -0.00014
Br5 0.00071 -0.00143 0.00116
Br6 0.00139 0.00072 -0.00064
Br7 0.00329 0.00425 0.00264
Br8 -0.00189 0.00134 0.00246
Br9 -0.00300 0.00437 0.01122
Br10 -0.00439 0.01229 -0.10863
Br11 -0.00124 -0.00101 0.00063
Br12 0.00104 -0.00045 0.00033
Br13 0.00037 0.00001 -0.00008
Br14 -0.00060 0.00078 0.00016
Br15 0.00035 -0.00013 -0.00031
Br16 -0.00035 0.00045 0.00000
Br17 -0.00042 -0.00083 0.00010
Br18 -0.00022 0.00071 -0.00149
Br19 -0.00005 -0.00037 -0.00075
Br20 0.00048 -0.00034 -0.00040
Br21 -0.00010 -0.00042 0.00175
Br22 0.00116 0.00157 -0.00358
Br23 0.00019 -0.00017 -0.00053
Br24 -0.00007 -0.00019 0.00096
Br25 -0.00007 -0.00075 -0.00122
Br26 -0.00119 -0.00175 0.00059
Br27 0.00055 -0.00098 -0.00064
Br28 0.00017 0.00090 0.00126
Br29 0.00320 -0.00350 0.00526
Br30 -0.00188 0.00532 -0.00113
Br31 0.00154 0.00195 -0.00049
Br32 -0.00004 -0.00027 0.00024
Ag1 -0.00027 0.00121 -0.00132
Ag2 0.00170 -0.00229 0.00142
Ag3 -0.00004 0.00046 -0.00088
Ag4 0.00058 0.00091 0.00161

Br10 moved by -0.00053 -0.00501 -0.01413
O1 0.00014 -0.00123 -0.00318
O2 0.01207 0.01979 -0.00489
O3 -0.00016 -0.00014 -0.00071
O4 -0.00001 -0.00021 0.00013
Al1 -0.00018 0.00272 0.00070
Al2 -0.00059 -0.00164 0.00030
Al3 0.00176 -0.00054 0.00084
Al4 -0.00159 0.00128 -0.00035
Cr1 0.00058 -0.00091 -0.01649
Cr2 -0.00095 -0.00013 0.00183
Cr3 0.00028 0.00178 0.00006
Cr4 0.00116 -0.00138 0.00021
Ga1 -0.00020 0.00024 0.00258
Ga2 -0.00775 0.00544 -0.06789
Ga3 -0.00287 -0.00601 -0.00043
Ga4 0.00050 0.00200 0.00124
Br1 -0.00074 -0.00003 -0.00061
Br2 -0.00057 0.00192 -0.00078
Br3 0.00089 -0.00096 -0.00146
Br4 0.00047 -0.00074 -0.00010
Br5 0.00043 -0.00107 0.00037
Br6 -0.00068 -0.00145 -0.00084
Br7 -0.00408 -0.00312 -0.00246
Br8 -0.00019 0.00021 0.00070
Br9 0.00086 -0.00331 -0.01135
Br10 0.00277 -0.01148 0.10473
Br11 0.00219 -0.00032 -0.00111
Br12 0.00105 -0.00047 0.00010
Br13 0.00067 -0.00084 0.00027
Br14 -0.00032 0.00057 0.00034
Br15 0.00086 0.00078 -0.00089
Br16 -0.00069 0.00039 -0.00018
Br17 -0.00049 -0.00064 -0.00078
Br18 0.00043 0.00018 -0.00117
Br19 0.00000 0.00071 -0.00036
Br20 -0.00098 0.00084 0.00125
Br21 -0.00012 -0.00046 0.00090
Br22 -0.00025 -0.00005 0.00426
Br23 0.00039 -0.00028 -0.00032
Br24 0.00013 -0.00014 0.00014
Br25 -0.00035 -0.00060 -0.00072
Br26 -0.00129 -0.00203 0.00106
Br27 0.00065 -0.00098 -0.00076
Br28 0.00026 0.00045 0.00068
Br29 -0.00294 0.00377 -0.00542
Br30 0.00068 -0.00335 0.00258
Br31 0.00091 0.00183 -0.00115
Br32 -0.00018 -0.00005 -0.00003
Ag1 -0.00032 0.00111 -0.00025
Ag2 -0.00111 -0.00003 0.00016
Ag3 -0.00034 0.00047 -0.00001
Ag4 -0.00019 -0.00184 -0.00072

Br11 moved by 0.01500 0.00004 0.00003
O1 -0.00017 -0.00222 -0.00236
O2 0.00077 0.00215 0.00351
O3 -0.00039 -0.00222 -0.00368
O4 -0.00044 -0.00040 -0.00066
Al1 0.00044 0.00251 0.00212
Al2 0.00134 -0.00285 0.00091
Al3 0.00513 -0.00147 0.00141
Al4 -0.00125 0.00138 0.00033
Cr1 -0.00115 -0.00114 -0.00381
Cr2 -0.00140 0.00111 0.00167
Cr3 0.00087 0.00205 0.00122
Cr4 0.05242 -0.03184 -0.00692
Ga1 -0.00114 0.00168 0.00223
Ga2 0.00004 -0.00138 -0.00150
Ga3 -0.00042 -0.00196 -0.00068
Ga4 0.00036 0.00262 -0.00020
Br1 0.00878 0.00065 -0.00366
Br2 -0.00047 0.00112 -0.00050
Br3 0.00104 -0.00091 -0.00173
Br4 0.00038 -0.00071 -0.00021
Br5 0.00065 -0.00131 0.00078
Br6 -0.00011 -0.00103 -0.00157
Br7 0.00284 -0.00207 0.00067
Br8 -0.00087 0.00069 0.00100
Br9 -0.00108 0.00059 -0.00023
Br10 0.00342 0.00098 -0.00179
Br11 -0.08141 0.04086 -0.00380
Br12 0.00288 -0.00186 0.00197
Br13 0.00049 -0.00048 0.00010
Br14 -0.00012 0.00114 0.00054
Br15 0.00062 0.00013 -0.00069
Br16 -0.00077 0.00462 0.00199
Br17 -0.00050 -0.00101 -0.00033
Br18 -0.00013 0.00054 -0.00143
Br19 -0.00008 0.00018 -0.00037
Br20 0.00558 -0.00297 0.00442
Br21 0.00007 0.00011 0.00118
Br22 0.00052 0.00084 0.00063
Br23 0.00034 -0.00139 -0.00105
Br24 0.00004 -0.00025 0.00058
Br25 -0.00017 -0.00085 -0.00098
Br26 -0.00139 -0.00208 0.00081
Br27 0.00099 -0.00155 -0.00071
Br28 -0.00018 0.00069 0.00070
Br29 0.00019 0.00036 -0.00001
Br30 -0.00009 0.00059 0.00131
Br31 -0.00054 0.00106 -0.00168
Br32 0.00020 -0.00037 0.00008
Ag1 0.00350 -0.00337 0.00984
Ag2 0.00035 -0.00119 0.00076
Ag3 -0.00011 0.00070 -0.00029
Ag4 0.00012 -0.00046 0.00007

Br11 moved by -0.01500 -0.00004 -0.00003
O1 0.00002 -0.00095 -0.00237
O2 -0.00059 0.00105 0.00124
O3 0.00035 0.00221 0.00454
O4 0.00039 0.00040 -0.00027
Al1 -0.00082 0.00207 0.00120
Al2 -0.00092 -0.00177 -0.00420
Al3 -0.00224 -0.00050 -0.00196
Al4 -0.00161 0.00057 0.00023
Cr1 0.00196 0.00078 0.00071
Cr2 0.00052 -0.00077 0.00143
Cr3 -0.00038 0.00086 -0.00026
Cr4 -0.05006 0.02670 0.00558
Ga1 0.00076 -0.00070 0.00136
Ga2 0.00031 0.00038 -0.00210
Ga3 -0.00024 -0.00248 0.00086
Ga4 0.00030 0.00183 0.00001
Br1 -0.00913 0.00013 0.00498
Br2 -0.00067 0.00138 -0.00103
Br3 0.00104 -0.00063 -0.00142
Br4 0.00030 -0.00056 -0.00003
Br5 0.00049 -0.00120 0.00075
Br6 0.00080 0.00026 0.00008
Br7 -0.00338 0.00320 -0.00042
Br8 -0.00121 0.00086 0.00215
Br9 -0.00102 0.00034 -0.00018
Br10 -0.00477 -0.00167 0.00310
Br11 0.07909 -0.03979 0.00389
Br12 -0.00083 0.00097 -0.00158
Br13 0.00055 -0.00036 0.00008
Br14 -0.00078 0.00023 -0.00004
Br15 0.00059 0.00055 -0.00053
Br16 -0.00027 -0.00377 -0.00217
Br17 -0.00041 -0.00046 -0.00035
Br18 0.00034 0.00034 -0.00122
Br19 0.00002 0.00016 -0.00072
Br20 -0.00602 0.00336 -0.00343
Br21 -0.00033 -0.00099 0.00152
Br22 0.00038 0.00065 0.00006
Br23 0.00026 0.00091 0.00019
Br24 0.00002 -0.00009 0.00051
Br25 -0.00026 -0.00050 -0.00097
Br26 -0.00109 -0.00170 0.00084
Br27 0.00021 -0.00041 -0.00069
Br28 0.00060 0.00065 0.00124
Br29 0.00003 -0.00003 -0.00021
Br30 -0.00110 0.00135 0.00009
Br31 0.00292 0.00277 0.00002
Br32 -0.00042 0.00004 0.00013
Ag1 -0.00396 0.00571 -0.01166
Ag2 0.00023 -0.00114 0.00081
Ag3 -0.00028 0.00023 -0.00060
Ag4 0.00026 -0.00047 0.00082

Br11 moved by 0.00154 0.01492 0.00000
O1 0.00005 -0.00105 -0.00253
O2 -0.00033 0.00119 0.00183
O3 -0.00352 0.00104 0.00442
O4 0.00019 0.00023 -0.00036
Al1 -0.00058 0.00235 0.00133
Al2 0.00001 -0.00003 -0.00296
Al3 0.00115 -0.00154 -0.00221
Al4 -0.00145 0.00064 0.00044
Cr1 0.00107 0.00067 0.00009
Cr2 0.00066 -0.00044 0.00159
Cr3 0.00007 0.00110 -0.00010
Cr4 -0.02325 0.02703 0.00434
Ga1 0.00037 -0.00048 0.00156
Ga2 0.00030 0.00003 -0.00224
Ga3 -0.00020 -0.00234 0.00049
Ga4 0.00031 0.00163 0.00006
Br1 0.00339 -0.00142 -0.00006
Br2 -0.00065 0.00134 -0.00093
Br3 0.00099 -0.00071 -0.00140
Br4 0.00028 -0.00059 -0.00002
Br5 0.00049 -0.00111 0.00072
Br6 0.00026 0.00085 0.00118
Br7 -0.00300 0.00061 -0.00037
Br8 -0.00106 0.00046 0.00175
Br9 -0.00104 0.00038 -0.00018
Br10 0.00017 -0.00131 0.00036
Br11 0.03180 -0.04884 -0.00602
Br12 -0.00028 0.00012 -0.00075
Br13 0.00053 -0.00032 0.00008
Br14 0.00003 0.00121 0.00077
Br15 0.00069 0.00047 -0.00056
Br16 0.00058 0.00239 0.00171
Br17 -0.00036 -0.00038 -0.00045
Br18 0.00021 0.00031 -0.00122
Br19 -0.00003 0.00018 -0.00063
Br20 -0.00222 0.00048 -0.00109
Br21 0.00108 -0.00115 0.00016
Br22 0.00040 0.00057 0.00021
Br23 -0.00061 0.00528 0.00000
Br24 0.00000 -0.00005 0.00055
Br25 -0.00027 -0.00053 -0.00100
Br26 -0.00113 -0.00176 0.00079
Br27 0.00009 -0.00055 -0.00070
Br28 0.00016 0.00098 0.00130
Br29 0.00009 0.00002 -0.00004
Br30 -0.00092 0.00093 0.00036
Br31 -0.00285 0.01232 -0.00009
Br32 -0.00033 0.00005 0.00013
Ag1 -0.00180 0.00120 -0.00120
Ag2 0.00027 -0.00106 0.00062
Ag3 -0.00010 0.00012 -0.00047
Ag4 0.00025 -0.00049 0.00072

Br11 moved by -0.00154 -0.01492 0.00000
O1 -0.00021 -0.00213 -0.00221
O2 0.00051 0.00202 0.00290
O3 0.00358 -0.00105 -0.00355
O4 -0.00024 -0.00023 -0.00057
Al1 0.00019 0.00223 0.00198
Al2 0.00039 -0.00456 -0.00035
Al3 0.00174 -0.00043 0.00164
Al4 -0.00142 0.00130 0.00012
Cr1 -0.00025 -0.00104 -0.00318
Cr2 -0.00151 0.00080 0.00151
Cr3 0.00043 0.00181 0.00106
Cr4 0.02375 -0.03036 -0.00538
Ga1 -0.00074 0.00147 0.00203
Ga2 0.00007 -0.00102 -0.00134
Ga3 -0.00047 -0.00211 -0.00030
Ga4 0.00035 0.00281 -0.00025
Br1 -0.00408 0.00219 0.00152
Br2 -0.00049 0.00116 -0.00061
Br3 0.00108 -0.00084 -0.00175
Br4 0.00039 -0.00068 -0.00022
Br5 0.00065 -0.00140 0.00081
Br6 0.00042 -0.00159 -0.00262
Br7 0.00238 0.00062 0.00062
Br8 -0.00101 0.00109 0.00140
Br9 -0.00105 0.00055 -0.00025
Br10 -0.00134 0.00065 0.00082
Br11 -0.03216 0.04815 0.00542
Br12 0.00235 -0.00104 0.00117
Br13 0.00051 -0.00052 0.00010
Br14 -0.00093 0.00016 -0.00026
Br15 0.00052 0.00020 -0.00066
Br16 -0.00164 -0.00152 -0.00192
Br17 -0.00055 -0.00108 -0.00023
Br18 0.00000 0.00058 -0.00144
Br19 -0.00002 0.00015 -0.00047
Br20 0.00165 0.00001 0.00195
Br21 -0.00130 0.00026 0.00251
Br22 0.00051 0.00092 0.00048
Br23 0.00116 -0.00551 -0.00086
Br24 0.00006 -0.00029 0.00055
Br25 -0.00016 -0.00082 -0.00094
Br26 -0.00135 -0.00202 0.00086
Br27 0.00110 -0.00141 -0.00070
Br28 0.00026 0.00037 0.00064
Br29 0.00012 0.00031 -0.00018
Br30 -0.00028 0.00102 0.00104
Br31 0.00545 -0.00897 -0.00155
Br32 0.00011 -0.00037 0.00008
Ag1 0.00131 0.00103 -0.00014
Ag2 0.00031 -0.00126 0.00095
Ag3 -0.00029 0.00081 -0.00042
Ag4 0.00013 -0.00044 0.00017

Br11 moved by 0.00053 0.00501 0.01413
O1 -0.00008 -0.00150 -0.00264
O2 0.00024 0.00123 0.00287
O3 -0.00787 0.00584 0.00332
O4 0.00023 0.00028 -0.00014
Al1 -0.00092 0.00205 0.00049
Al2 0.00190 -0.00160 -0.00147
Al3 0.00241 -0.00307 0.00066
Al4 -0.00147 0.00083 -0.00014
Cr1 -0.00066 0.00175 -0.00004
Cr2 -0.00005 -0.00008 0.00178
Cr3 0.00032 0.00071 0.00048
Cr4 -0.01511 0.01411 0.01793
Ga1 -0.00022 0.00043 0.00182
Ga2 0.00018 -0.00063 -0.00264
Ga3 -0.00019 -0.00202 -0.00046
Ga4 0.00031 0.00193 0.00014
Br1 -0.00279 -0.00002 0.00033
Br2 -0.00056 0.00119 -0.00065
Br3 0.00097 -0.00055 -0.00112
Br4 0.00024 -0.00058 -0.00022
Br5 0.00054 -0.00113 0.00071
Br6 0.00018 0.00227 0.00298
Br7 -0.00119 0.00041 -0.00207
Br8 -0.00140 0.00077 0.00169
Br9 -0.00110 0.00060 -0.00006
Br10 -0.00242 -0.00089 0.00155
Br11 0.00799 -0.02216 -0.07403
Br12 -0.00003 0.00057 0.00102
Br13 0.00054 -0.00034 0.00026
Br14 -0.00002 0.00132 0.00094
Br15 0.00060 0.00040 -0.00070
Br16 0.00108 0.00684 0.00343
Br17 -0.00038 -0.00056 -0.00046
Br18 0.00019 0.00041 -0.00102
Br19 -0.00011 0.00020 -0.00045
Br20 0.00620 -0.00390 0.00176
Br21 -0.00239 -0.00076 0.00537
Br22 0.00027 0.00048 0.00056
Br23 -0.00009 0.00116 -0.00079
Br24 0.00005 -0.00013 0.00052
Br25 -0.00016 -0.00074 -0.00083
Br26 -0.00118 -0.00178 0.00088
Br27 0.00041 -0.00084 -0.00075
Br28 -0.00007 0.00119 0.00095
Br29 0.00014 0.00017 -0.00010
Br30 -0.00011 0.00057 0.00045
Br31 -0.00011 0.00520 -0.00229
Br32 -0.00026 -0.00001 0.00010
Ag1 0.01551 -0.00840 0.03966
Ag2 0.00033 -0.00120 0.00042
Ag3 -0.00005 0.00028 -0.00033
Ag4 0.00013 -0.00030 0.00033

Br11 moved by -0.00053 -0.00501 -0.01413
O1 -0.00009 -0.00170 -0.00211
O2 -0.00006 0.00196 0.00188
O3 0.00809 -0.00602 -0.00258
O4 -0.00028 -0.00028 -0.00078
Al1 0.00053 0.00253 0.00280
Al2 -0.00149 -0.00303 -0.00185
Al3 0.00048 0.00109 -0.00123
Al4 -0.00139 0.00111 0.00070
Cr1 0.00147 -0.00209 -0.00303
Cr2 -0.00080 0.00042 0.00133
Cr3 0.00018 0.00218 0.00048
Cr4 0.01471 -0.01695 -0.01875
Ga1 -0.00016 0.00062 0.00183
Ga2 0.00019 -0.00036 -0.00096
Ga3 -0.00048 -0.00242 0.00064
Ga4 0.00035 0.00253 -0.00033
Br1 0.00209 0.00079 0.00116
Br2 -0.00058 0.00131 -0.00087
Br3 0.00110 -0.00099 -0.00202
Br4 0.00044 -0.00068 -0.00003
Br5 0.00060 -0.00137 0.00082
Br6 0.00047 -0.00292 -0.00430
Br7 0.00053 0.00081 0.00232
Br8 -0.00068 0.00079 0.00147
Br9 -0.00100 0.00033 -0.00035
Br10 0.00121 0.00021 -0.00035
Br11 -0.00635 0.02037 0.07603
Br12 0.00216 -0.00155 -0.00061
Br13 0.00050 -0.00050 -0.00007
Br14 -0.00089 0.00005 -0.00043
Br15 0.00061 0.00027 -0.00053
Br16 -0.00220 -0.00612 -0.00371
Br17 -0.00053 -0.00091 -0.00022
Br18 0.00002 0.00048 -0.00163
Br19 0.00006 0.00013 -0.00065
Br20 -0.00667 0.00431 -0.00088
Br21 0.00223 -0.00009 -0.00281
Br22 0.00063 0.00100 0.00014
Br23 0.00067 -0.00161 -0.00007
Br24 0.00001 -0.00021 0.00057
Br25 -0.00026 -0.00061 -0.00111
Br26 -0.00129 -0.00200 0.00078
Br27 0.00078 -0.00113 -0.00065
Br28 0.00049 0.00016 0.00100
Br29 0.00008 0.00016 -0.00011
Br30 -0.00108 0.00136 0.00095
Br31 0.00256 -0.00141 0.00068
Br32 0.00006 -0.00033 0.00011
Ag1 -0.01718 0.01139 -0.04377
Ag2 0.00026 -0.00112 0.00114
Ag3 -0.00034 0.00066 -0.00056
Ag4 0.00026 -0.00063 0.00055

Br13 moved by 0.01500 0.00004 0.00003
O1 0.00026 -0.00138 -0.00227
O2 0.00010 0.00125 0.00219
O3 -0.00038 -0.00009 0.00084
O4 0.01521 0.00582 0.00498
Al1 -0.00298 -0.00137 0.00531
Al2 0.00169 -0.00301 -0.00257
Al3 0.00144 -0.00071 -0.00052
Al4 0.11765 -0.03411 0.03430
Cr1 -0.00022 -0.00015 -0.00126
Cr2 -0.00098 0.00009 0.00156
Cr3 -0.00102 -0.00051 -0.00373
Cr4 0.00003 -0.00128 -0.00059
Ga1 -0.00018 0.00002 0.00172
Ga2 -0.00076 0.00081 -0.00078
Ga3 -0.00013 -0.00271 -0.00030
Ga4 -0.00038 0.00241 -0.00022
Br1 -0.00044 0.00042 0.00097
Br2 0.00011 0.00143 -0.00093
Br3 0.00382 -0.00123 -0.00174
Br4 0.00094 -0.00092 0.00010
Br5 0.00077 -0.00136 0.00089
Br6 0.00081 0.00053 -0.00066
Br7 -0.00037 0.00065 0.00012
Br8 -0.00165 0.00070 0.00265
Br9 0.00029 -0.00142 -0.00040
Br10 -0.00051 -0.00034 0.00044
Br11 0.00043 -0.00065 -0.00023
Br12 0.00097 -0.00038 0.00017
Br13 -0.14739 0.03335 -0.04593
Br14 -0.00068 0.00182 0.00163
Br15 0.00061 0.00056 -0.00050
Br16 -0.00048 0.00037 -0.00006
Br17 -0.00033 -0.00067 -0.00031
Br18 0.00072 0.00142 -0.00219
Br19 -0.00021 0.00014 -0.00045
Br20 -0.00023 0.00027 0.00037
Br21 -0.00028 -0.00026 0.00106
Br22 0.00094 0.00108 0.00026
Br23 0.00060 -0.00020 0.00017
Br24 0.00038 -0.00033 0.00045
Br25 0.00664 -0.00856 -0.00108
Br26 0.00180 -0.00300 0.00534
Br27 0.00067 -0.00100 -0.00066
Br28 0.00021 0.00061 0.00097
Br29 0.00079 -0.00062 -0.00012
Br30 -0.00027 0.00071 0.00061
Br31 0.00116 0.00178 -0.00072
Br32 -0.00014 -0.00008 0.00012
Ag1 -0.00043 0.00117 -0.00084
Ag2 0.00292 0.00798 0.00208
Ag3 -0.00013 0.00049 -0.00047
Ag4 -0.00138 0.00044 0.00025

Br13 moved by -0.01500 -0.00004 -0.00003
O1 -0.00042 -0.00179 -0.00246
O2 0.00008 0.00195 0.00253
O3 0.00042 0.00007 0.00010
O4 -0.01556 -0.00589 -0.00604
Al1 0.00256 0.00600 -0.00200
Al2 -0.00131 -0.00158 -0.00074
Al3 0.00142 -0.00124 -0.00004
Al4 -0.12780 0.03899 -0.03663
Cr1 0.00106 -0.00023 -0.00182
Cr2 0.00013 0.00026 0.00155
Cr3 0.00148 0.00343 0.00472
Cr4 -0.00051 -0.00158 -0.00037
Ga1 -0.00019 0.00097 0.00187
Ga2 0.00114 -0.00181 -0.00281
Ga3 -0.00052 -0.00175 0.00050
Ga4 0.00104 0.00203 0.00003
Br1 -0.00024 0.00032 0.00051
Br2 -0.00124 0.00108 -0.00061
Br3 -0.00163 -0.00035 -0.00138
Br4 -0.00024 -0.00036 -0.00035
Br5 0.00036 -0.00114 0.00064
Br6 -0.00013 -0.00130 -0.00082
Br7 -0.00032 0.00060 0.00012
Br8 -0.00044 0.00085 0.00049
Br9 -0.00240 0.00237 -0.00002
Br10 -0.00069 -0.00033 0.00076
Br11 0.00050 -0.00069 -0.00027
Br12 0.00112 -0.00054 0.00025
Br13 0.15593 -0.03713 0.04913
Br14 -0.00020 -0.00047 -0.00111
Br15 0.00061 0.00011 -0.00071
Br16 -0.00056 0.00047 -0.00013
Br17 -0.00058 -0.00080 -0.00037
Br18 -0.00048 -0.00055 -0.00047
Br19 0.00015 0.00020 -0.00064
Br20 -0.00034 0.00020 0.00048
Br21 0.00007 -0.00062 0.00160
Br22 -0.00003 0.00041 0.00043
Br23 -0.00002 -0.00025 -0.00102
Br24 -0.00032 -0.00001 0.00064
Br25 -0.00715 0.00734 -0.00085
Br26 -0.00427 -0.00077 -0.00372
Br27 0.00053 -0.00097 -0.00074
Br28 0.00022 0.00074 0.00097
Br29 -0.00058 0.00095 -0.00009
Br30 -0.00094 0.00125 0.00080
Br31 0.00130 0.00200 -0.00092
Br32 -0.00008 -0.00024 0.00009
Ag1 -0.00016 0.00115 -0.00073
Ag2 -0.00228 -0.01041 -0.00055
Ag3 -0.00026 0.00044 -0.00042
Ag4 0.00177 -0.00137 0.00065

Br13 moved by 0.00154 0.01492 0.00000
O1 -0.00018 -0.00174 -0.00203
O2 0.00068 0.00291 0.00264
O3 0.00015 0.00006 0.00025
O4 0.00573 -0.00224 0.00151
Al1 -0.00210 0.00315 0.00137
Al2 -0.00047 -0.00186 -0.00145
Al3 0.00153 -0.00115 0.00021
Al4 -0.02016 0.01839 -0.00572
Cr1 -0.00028 -0.00177 -0.00105
Cr2 -0.00072 0.00068 0.00136
Cr3 -0.00070 0.00424 -0.00104
Cr4 -0.00015 -0.00187 -0.00031
Ga1 -0.00032 0.00071 0.00138
Ga2 0.00065 -0.00289 -0.00366
Ga3 -0.00069 -0.00388 -0.00008
Ga4 0.00101 0.00197 -0.00042
Br1 -0.00015 0.00047 0.00072
Br2 -0.00090 0.00174 -0.00058
Br3 0.00113 -0.00108 -0.00186
Br4 0.00071 -0.00094 -0.00004
Br5 0.00040 -0.00111 0.00072
Br6 0.00041 -0.00060 -0.00036
Br7 -0.00050 0.00071 -0.00009
Br8 -0.00100 0.00102 0.00055
Br9 -0.00300 0.00516 0.00057
Br10 -0.00024 0.00031 0.00079
Br11 0.00040 -0.00056 -0.00020
Br12 0.00106 -0.00052 0.00026
Br13 0.02014 -0.04151 0.00353
Br14 0.00364 0.00231 0.00647
Br15 0.00067 0.00022 -0.00051
Br16 -0.00057 0.00044 -0.00019
Br17 -0.00057 -0.00081 -0.00020
Br18 0.00327 0.00175 -0.00229
Br19 -0.00014 0.00051 -0.00041
Br20 -0.00059 0.00043 0.00043
Br21 0.00005 -0.00061 0.00134
Br22 0.00159 0.00310 -0.00055
Br23 0.00051 -0.00048 -0.00024
Br24 -0.00031 0.00005 0.00080
Br25 -0.01020 0.00571 -0.00043
Br26 -0.00433 -0.00331 -0.00219
Br27 0.00080 -0.00114 -0.00064
Br28 0.00014 0.00078 0.00087
Br29 -0.00066 0.00139 -0.00001
Br30 -0.00078 0.00118 0.00080
Br31 0.00127 0.00200 -0.00094
Br32 -0.00004 -0.00022 0.00016
Ag1 -0.00026 0.00125 -0.00086
Ag2 0.00268 0.00916 0.00107
Ag3 -0.00015 0.00038 -0.00039
Ag4 0.00155 -0.00184 0.00096

Br13 moved by -0.00154 -0.01492 0.00000
O1 0.00002 -0.00143 -0.00270
O2 -0.00051 0.00029 0.00209
O3 -0.00012 -0.00008 0.00069
O4 -0.00569 0.00230 -0.00242
Al1 0.00168 0.00140 0.00200
Al2 0.00086 -0.00273 -0.00187
Al3 0.00133 -0.00079 -0.00078
Al4 0.01750 -0.01682 0.00633
Cr1 0.00111 0.00138 -0.00203
Cr2 -0.00014 -0.00034 0.00174
Cr3 0.00119 -0.00137 0.00196
Cr4 -0.00033 -0.00099 -0.00066
Ga1 -0.00005 0.00027 0.00220
Ga2 -0.00027 0.00191 0.00010
Ga3 0.00003 -0.00056 0.00027
Ga4 -0.00036 0.00248 0.00022
Br1 -0.00053 0.00028 0.00076
Br2 -0.00023 0.00077 -0.00095
Br3 0.00097 -0.00046 -0.00131
Br4 -0.00003 -0.00033 -0.00020
Br5 0.00074 -0.00139 0.00082
Br6 0.00028 -0.00016 -0.00113
Br7 -0.00019 0.00054 0.00033
Br8 -0.00108 0.00052 0.00262
Br9 0.00096 -0.00434 -0.00099
Br10 -0.00096 -0.00098 0.00041
Br11 0.00053 -0.00078 -0.00030
Br12 0.00103 -0.00041 0.00016
Br13 -0.01888 0.04230 -0.00317
Br14 -0.00463 -0.00098 -0.00610
Br15 0.00055 0.00045 -0.00070
Br16 -0.00048 0.00040 0.00001
Br17 -0.00034 -0.00066 -0.00047
Br18 -0.00314 -0.00091 -0.00034
Br19 0.00008 -0.00018 -0.00069
Br20 0.00002 0.00004 0.00042
Br21 -0.00025 -0.00027 0.00131
Br22 -0.00067 -0.00154 0.00119
Br23 0.00007 0.00003 -0.00060
Br24 0.00037 -0.00039 0.00030
Br25 0.00966 -0.00702 -0.00149
Br26 0.00188 -0.00050 0.00387
Br27 0.00039 -0.00082 -0.00075
Br28 0.00028 0.00057 0.00108
Br29 0.00088 -0.00108 -0.00021
Br30 -0.00042 0.00077 0.00061
Br31 0.00119 0.00179 -0.00070
Br32 -0.00018 -0.00011 0.00005
Ag1 -0.00032 0.00107 -0.00071
Ag2 -0.00244 -0.01264 0.00028
Ag3 -0.00024 0.00055 -0.00050
Ag4 -0.00116 0.00091 -0.00006

Br13 moved by 0.00053 0.00501 0.01413
O1 0.00000 -0.00153 -0.00185
O2 0.00014 0.00191 0.00213
O3 -0.00004 -0.00023 0.00091
O4 0.00480 0.00035 -0.00305
Al1 -0.00067 0.00185 0.00347
Al2 -0.00011 -0.00190 -0.00277
Al3 0.00144 -0.00076 -0.00053
Al4 0.02811 -0.00488 0.01859
Cr1 0.00037 -0.00060 -0.00139
Cr2 -0.00074 0.00030 0.00128
Cr3 -0.00238 0.00077 0.00023
Cr4 -0.00006 -0.00145 -0.00066
Ga1 -0.00033 0.00026 0.00115
Ga2 0.00040 -0.00107 -0.00189
Ga3 -0.00030 -0.00306 0.00062
Ga4 0.00055 0.00202 -0.00083
Br1 -0.00020 0.00041 0.00105
Br2 -0.00076 0.00164 -0.00077
Br3 0.00197 -0.00105 -0.00161
Br4 0.00076 -0.00086 -0.00006
Br5 0.00056 -0.00123 0.00093
Br6 0.00067 -0.00001 -0.00106
Br7 -0.00040 0.00067 0.00007
Br8 -0.00086 0.00011 0.00274
Br9 -0.00136 0.00168 -0.00017
Br10 -0.00054 -0.00019 0.00052
Br11 0.00045 -0.00064 -0.00006
Br12 0.00090 -0.00035 0.00028
Br13 -0.03784 -0.00652 -0.02639
Br14 0.00285 0.00272 0.00527
Br15 0.00076 0.00030 -0.00049
Br16 -0.00050 0.00033 -0.00003
Br17 -0.00046 -0.00065 -0.00002
Br18 0.00033 0.00069 -0.00168
Br19 -0.00006 0.00031 -0.00056
Br20 -0.00041 0.00029 0.00046
Br21 -0.00032 -0.00067 0.00210
Br22 0.00062 0.00095 0.00023
Br23 0.00060 -0.00029 -0.00021
Br24 -0.00013 -0.00006 0.00076
Br25 -0.00596 0.00389 -0.00255
Br26 0.00392 -0.00411 0.00542
Br27 0.00076 -0.00098 -0.00070
Br28 0.00021 0.00064 0.00100
Br29 -0.00017 0.00068 -0.00016
Br30 -0.00071 0.00108 0.00071
Br31 0.00115 0.00185 -0.00070
Br32 -0.00007 -0.00013 0.00018
Ag1 0.00000 0.00125 -0.00117
Ag2 0.00215 0.00700 0.00103
Ag3 -0.00022 0.00046 -0.00066
Ag4 0.00109 -0.00118 0.00093

Br13 moved by -0.00053 -0.00501 -0.01413
O1 -0.00016 -0.00164 -0.00288
O2 0.00004 0.00129 0.00259
O3 0.00007 0.00021 0.00003
O4 -0.00479 -0.00032 0.00216
Al1 0.00025 0.00273 -0.00011
Al2 0.00049 -0.00268 -0.00056
Al3 0.00142 -0.00118 -0.00003
Al4 -0.03069 0.00687 -0.01754
Cr1 0.00046 0.00022 -0.00169
Cr2 -0.00011 0.00005 0.00182
Cr3 0.00288 0.00212 0.00070
Cr4 -0.00042 -0.00141 -0.00031
Ga1 -0.00005 0.00072 0.00243
Ga2 -0.00004 0.00007 -0.00170
Ga3 -0.00036 -0.00140 -0.00042
Ga4 0.00011 0.00243 0.00064
Br1 -0.00048 0.00034 0.00044
Br2 -0.00037 0.00087 -0.00077
Br3 0.00014 -0.00051 -0.00155
Br4 -0.00008 -0.00041 -0.00017
Br5 0.00058 -0.00127 0.00061
Br6 0.00001 -0.00075 -0.00042
Br7 -0.00029 0.00058 0.00018
Br8 -0.00122 0.00142 0.00044
Br9 -0.00073 -0.00074 -0.00025
Br10 -0.00066 -0.00047 0.00068
Br11 0.00048 -0.00070 -0.00043
Br12 0.00119 -0.00057 0.00015
Br13 0.03873 0.00593 0.02607
Br14 -0.00383 -0.00142 -0.00487
Br15 0.00045 0.00037 -0.00072
Br16 -0.00054 0.00051 -0.00015
Br17 -0.00045 -0.00082 -0.00066
Br18 -0.00010 0.00019 -0.00098
Br19 0.00000 0.00003 -0.00054
Br20 -0.00016 0.00018 0.00039
Br21 0.00010 -0.00022 0.00058
Br22 0.00028 0.00053 0.00046
Br23 -0.00002 -0.00016 -0.00063
Br24 0.00019 -0.00028 0.00033
Br25 0.00554 -0.00525 0.00058
Br26 -0.00646 0.00038 -0.00382
Br27 0.00043 -0.00098 -0.00069
Br28 0.00021 0.00071 0.00094
Br29 0.00038 -0.00035 -0.00005
Br30 -0.00050 0.00087 0.00069
Br31 0.00131 0.00194 -0.00094
Br32 -0.00014 -0.00020 0.00003
Ag1 -0.00058 0.00107 -0.00041
Ag2 -0.00164 -0.00959 0.00064
Ag3 -0.00017 0.00047 -0.00024
Ag4 -0.00070 0.00025 -0.00004

Br17 moved by 0.01500 0.00004 0.00003
O1 0.00791 0.01252 0.00039
O2 0.00000 0.00186 0.00279
O3 0.00037 0.00032 0.00050
O4 -0.00013 -0.00010 -0.00064
Al1 -0.00013 0.00227 0.00186
Al2 -0.00010 -0.00261 -0.00164
Al3 0.00031 -0.00128 -0.00048
Al4 -0.00140 0.00133 0.00031
Cr1 0.00102 -0.00071 -0.00166
Cr2 0.02045 0.01622 -0.00094
Cr3 0.00015 0.00152 0.00037
Cr4 -0.00038 -0.00219 -0.00021
Ga1 -0.00244 -0.00096 -0.00024
Ga2 0.00036 -0.00093 -0.00208
Ga3 -0.00030 -0.00234 -0.00035
Ga4 0.01418 0.01522 0.02063
Br1 -0.00014 0.00070 0.00066
Br2 -0.00064 0.00129 -0.00059
Br3 0.00100 -0.00074 -0.00162
Br4 -0.00007 -0.00102 -0.00085
Br5 0.00393 -0.00166 0.00686
Br6 0.00040 -0.00042 -0.00078
Br7 -0.00036 0.00069 0.00016
Br8 -0.00097 0.00084 0.00155
Br9 -0.00108 0.00047 -0.00002
Br10 -0.00046 -0.00012 0.00056
Br11 0.00042 -0.00057 -0.00020
Br12 0.00098 0.00041 0.00075
Br13 0.00064 -0.00055 0.00013
Br14 -0.00039 0.00061 0.00008
Br15 0.00176 0.00362 -0.00108
Br16 -0.00004 0.00152 -0.00032
Br17 -0.05505 -0.04486 -0.01910
Br18 0.00010 0.00048 -0.00142
Br19 0.00008 0.00024 -0.00038
Br20 -0.00044 0.00037 0.00048
Br21 -0.00002 -0.00035 0.00132
Br22 0.00038 0.00074 0.00046
Br23 -0.00088 -0.00416 0.00108
Br24 0.00008 -0.00242 -0.00247
Br25 -0.00018 -0.00083 -0.00102
Br26 -0.00105 -0.00205 0.00122
Br27 0.00924 0.00183 -0.00437
Br28 0.00217 0.00120 -0.00023
Br29 0.00002 0.00037 -0.00003
Br30 -0.00116 0.00102 0.00073
Br31 0.00265 0.00354 -0.00021
Br32 0.00035 -0.00015 0.00042
Ag1 -0.00019 0.00054 -0.00083
Ag2 0.00021 -0.00114 0.00092
Ag3 -0.00131 0.00083 -0.00044
Ag4 0.00016 -0.00042 0.00002

Br17 moved by -0.01500 -0.00004 -0.00003
O1 -0.00806 -0.01584 -0.00519
O2 0.00017 0.00134 0.00195
O3 -0.00033 -0.00034 0.00044
O4 0.00008 0.00010 -0.00028
Al1 -0.00026 0.00232 0.00146
Al2 0.00048 -0.00198 -0.00167
Al3 0.00251 -0.00068 -0.00006
Al4 -0.00146 0.00061 0.00023
Cr1 -0.00018 0.00033 -0.00141
Cr2 -0.02168 -0.01669 0.00445
Cr3 0.00036 0.00138 0.00058
Cr4 -0.00012 -0.00069 -0.00074
Ga1 0.00205 0.00190 0.00383
Ga2 0.00001 -0.00006 -0.00151
Ga3 -0.00036 -0.00210 0.00053
Ga4 -0.01327 -0.01098 -0.02114
Br1 -0.00054 0.00005 0.00082
Br2 -0.00050 0.00121 -0.00094
Br3 0.00108 -0.00080 -0.00153
Br4 0.00075 -0.00024 0.00060
Br5 -0.00279 -0.00082 -0.00538
Br6 0.00028 -0.00034 -0.00070
Br7 -0.00032 0.00056 0.00008
Br8 -0.00111 0.00070 0.00161
Br9 -0.00101 0.00045 -0.00040
Br10 -0.00073 -0.00055 0.00064
Br11 0.00051 -0.00077 -0.00029
Br12 0.00111 -0.00133 -0.00033
Br13 0.00040 -0.00029 0.00006
Br14 -0.00053 0.00074 0.00041
Br15 -0.00056 -0.00298 -0.00014
Br16 -0.00101 -0.00066 0.00012
Br17 0.05458 0.04455 0.01830
Br18 0.00011 0.00040 -0.00123
Br19 -0.00014 0.00010 -0.00071
Br20 -0.00013 0.00010 0.00037
Br21 -0.00018 -0.00053 0.00134
Br22 0.00052 0.00074 0.00023
Br23 0.00146 0.00374 -0.00195
Br24 -0.00005 0.00211 0.00360
Br25 -0.00024 -0.00051 -0.00092
Br26 -0.00142 -0.00174 0.00046
Br27 -0.00835 -0.00389 0.00312
Br28 -0.00167 0.00017 0.00212
Br29 0.00020 -0.00005 -0.00018
Br30 -0.00006 0.00092 0.00066
Br31 -0.00015 0.00031 -0.00142
Br32 -0.00057 -0.00017 -0.00020
Ag1 -0.00040 0.00177 -0.00074
Ag2 0.00037 -0.00118 0.00064
Ag3 0.00088 0.00010 -0.00045
Ag4 0.00023 -0.00051 0.00086

Br17 moved by 0.00154 0.01492 0.00000
O1 0.01449 0.01492 0.00150
O2 0.00006 0.00177 0.00259
O3 0.00050 0.00083 0.00054
O4 -0.00031 -0.00025 -0.00077
Al1 0.00000 0.00218 0.00209
Al2 0.00005 -0.00304 -0.00165
Al3 0.00050 -0.00308 -0.00051
Al4 -0.00118 0.00116 -0.00052
Cr1 0.00062 -0.00055 -0.00168
Cr2 0.01810 0.03661 -0.00354
Cr3 0.00074 0.00279 0.00144
Cr4 -0.00057 -0.00293 -0.00007
Ga1 -0.00288 -0.00141 -0.00113
Ga2 0.00010 -0.00077 -0.00153
Ga3 -0.00040 -0.00194 -0.00004
Ga4 0.01449 0.03020 0.03442
Br1 0.00001 0.00093 0.00060
Br2 -0.00051 0.00109 -0.00065
Br3 0.00099 -0.00072 -0.00164
Br4 -0.00012 -0.00109 -0.00135
Br5 -0.00100 -0.00235 -0.00024
Br6 0.00032 -0.00055 -0.00089
Br7 -0.00032 0.00052 0.00012
Br8 -0.00103 0.00095 0.00161
Br9 -0.00105 0.00052 -0.00023
Br10 -0.00043 -0.00014 0.00044
Br11 0.00018 -0.00028 -0.00018
Br12 0.00098 0.00054 0.00085
Br13 0.00060 -0.00052 0.00021
Br14 -0.00036 0.00048 0.00001
Br15 0.00360 0.00418 -0.00116
Br16 -0.00013 0.00286 -0.00073
Br17 -0.04914 -0.09668 -0.03121
Br18 0.00002 0.00056 -0.00151
Br19 -0.00006 0.00010 -0.00055
Br20 -0.00034 0.00038 0.00057
Br21 -0.00011 -0.00024 0.00126
Br22 0.00044 0.00072 0.00037
Br23 -0.00109 0.00887 -0.00412
Br24 -0.00060 0.00081 0.00475
Br25 -0.00028 -0.00053 -0.00077
Br26 -0.00169 -0.00213 0.00135
Br27 0.00192 -0.00248 -0.00092
Br28 0.00219 0.00132 0.00007
Br29 0.00014 0.00026 -0.00010
Br30 -0.00124 0.00231 0.00321
Br31 0.00319 0.00416 -0.00026
Br32 0.00090 -0.00046 0.00059
Ag1 -0.00021 0.00024 -0.00091
Ag2 0.00028 -0.00121 0.00105
Ag3 -0.00047 0.00145 -0.00080
Ag4 0.00009 -0.00034 0.00004

Br17 moved by -0.00154 -0.01492 0.00000
O1 -0.01495 -0.01839 -0.00636
O2 0.00011 0.00143 0.00215
O3 -0.00046 -0.00084 0.00039
O4 0.00026 0.00025 -0.00017
Al1 -0.00038 0.00239 0.00123
Al2 0.00033 -0.00155 -0.00166
Al3 0.00232 0.00111 -0.00002
Al4 -0.00168 0.00078 0.00109
Cr1 0.00023 0.00017 -0.00141
Cr2 -0.02055 -0.03842 0.00769
Cr3 -0.00023 0.00009 -0.00046
Cr4 0.00009 0.00003 -0.00088
Ga1 0.00248 0.00236 0.00475
Ga2 0.00026 -0.00023 -0.00207
Ga3 -0.00026 -0.00251 0.00021
Ga4 -0.01435 -0.02599 -0.03605
Br1 -0.00068 -0.00017 0.00087
Br2 -0.00063 0.00142 -0.00087
Br3 0.00109 -0.00083 -0.00151
Br4 0.00081 -0.00014 0.00107
Br5 0.00221 -0.00018 0.00184
Br6 0.00037 -0.00021 -0.00060
Br7 -0.00036 0.00074 0.00012
Br8 -0.00104 0.00059 0.00154
Br9 -0.00104 0.00041 -0.00018
Br10 -0.00077 -0.00053 0.00077
Br11 0.00074 -0.00106 -0.00032
Br12 0.00111 -0.00146 -0.00042
Br13 0.00044 -0.00032 -0.00003
Br14 -0.00057 0.00087 0.00048
Br15 -0.00246 -0.00359 -0.00004
Br16 -0.00089 -0.00192 0.00051
Br17 0.05046 0.09809 0.03085
Br18 0.00018 0.00033 -0.00114
Br19 0.00000 0.00024 -0.00055
Br20 -0.00023 0.00010 0.00028
Br21 -0.00009 -0.00064 0.00139
Br22 0.00046 0.00077 0.00032
Br23 0.00173 -0.00963 0.00337
Br24 0.00067 -0.00112 -0.00366
Br25 -0.00015 -0.00082 -0.00117
Br26 -0.00078 -0.00165 0.00030
Br27 -0.00066 0.00056 -0.00052
Br28 -0.00172 0.00002 0.00185
Br29 0.00008 0.00006 -0.00010
Br30 0.00001 -0.00034 -0.00174
Br31 -0.00066 -0.00030 -0.00137
Br32 -0.00112 0.00013 -0.00038
Ag1 -0.00037 0.00207 -0.00066
Ag2 0.00030 -0.00111 0.00052
Ag3 0.00006 -0.00051 -0.00008
Ag4 0.00029 -0.00059 0.00084

Br17 moved by 0.00053 0.00501 0.01413
O1 0.01449 0.01671 -0.00655
O2 -0.00008 0.00172 0.00368
O3 0.00008 0.00005 -0.00009
O4 0.00010 0.00003 0.00050
Al1 -0.00026 0.00252 0.00082
Al2 0.00020 -0.00243 -0.00078
Al3 0.00082 -0.00137 0.00063
Al4 -0.00124 -0.00007 -0.00167
Cr1 0.00082 -0.00034 -0.00196
Cr2 0.00454 0.00938 0.01427
Cr3 -0.00050 0.00271 -0.00036
Cr4 -0.00050 -0.00206 -0.00013
Ga1 -0.00251 -0.00268 0.00397
Ga2 -0.00007 -0.00043 -0.00298
Ga3 -0.00028 -0.00262 -0.00191
Ga4 0.01636 0.03140 0.05875
Br1 -0.00025 0.00052 0.00038
Br2 -0.00054 0.00116 -0.00025
Br3 0.00095 -0.00075 -0.00133
Br4 -0.00042 -0.00324 0.00298
Br5 0.00815 -0.00151 0.00835
Br6 0.00026 -0.00063 -0.00046
Br7 -0.00029 0.00061 0.00017
Br8 -0.00093 0.00074 0.00141
Br9 -0.00098 0.00025 0.00017
Br10 -0.00050 -0.00035 0.00101
Br11 0.00038 -0.00064 -0.00031
Br12 0.00113 0.00021 0.00005
Br13 0.00058 -0.00033 0.00041
Br14 -0.00016 0.00045 0.00042
Br15 -0.00048 -0.00106 -0.00367
Br16 -0.00047 0.00042 -0.00013
Br17 -0.03355 -0.05965 -0.09206
Br18 0.00017 0.00035 -0.00113
Br19 0.00007 0.00057 0.00003
Br20 -0.00039 0.00036 0.00053
Br21 -0.00018 -0.00033 0.00108
Br22 0.00056 0.00075 0.00093
Br23 0.00069 -0.00016 -0.00144
Br24 -0.00150 0.00616 0.00922
Br25 -0.00048 0.00019 -0.00028
Br26 -0.00114 -0.00212 0.00232
Br27 -0.00307 -0.00178 -0.00093
Br28 0.00011 0.00015 0.00104
Br29 0.00036 0.00016 0.00019
Br30 -0.00164 0.00360 0.00506
Br31 0.00254 0.00333 -0.00078
Br32 0.00042 0.00009 -0.00012
Ag1 -0.00021 0.00090 -0.00050
Ag2 0.00007 -0.00098 0.00048
Ag3 -0.00129 0.00052 0.00142
Ag4 0.00004 -0.00048 -0.00048

Br17 moved by -0.00053 -0.00501 -0.01413
O1 -0.01481 -0.02007 0.00179
O2 0.00024 0.00148 0.00105
O3 -0.00004 -0.00006 0.00103
O4 -0.00015 -0.00004 -0.00144
Al1 -0.00013 0.00207 0.00250
Al2 0.00017 -0.00215 -0.00254
Al3 0.00203 -0.00058 -0.00119
Al4 -0.00161 0.00202 0.00223
Cr1 0.00003 -0.00004 -0.00111
Cr2 -0.00533 -0.00891 -0.01108
Cr3 0.00101 0.00020 0.00133
Cr4 0.00001 -0.00082 -0.00082
Ga1 0.00211 0.00365 -0.00041
Ga2 0.00044 -0.00057 -0.00060
Ga3 -0.00038 -0.00182 0.00210
Ga4 -0.01767 -0.02975 -0.06345
Br1 -0.00042 0.00023 0.00110
Br2 -0.00060 0.00135 -0.00128
Br3 0.00113 -0.00080 -0.00182
Br4 0.00106 0.00190 -0.00315
Br5 -0.00716 -0.00098 -0.00697
Br6 0.00042 -0.00014 -0.00103
Br7 -0.00040 0.00064 0.00006
Br8 -0.00115 0.00080 0.00174
Br9 -0.00112 0.00067 -0.00059
Br10 -0.00070 -0.00032 0.00019
Br11 0.00055 -0.00070 -0.00018
Br12 0.00096 -0.00113 0.00038
Br13 0.00047 -0.00051 -0.00022
Br14 -0.00076 0.00090 0.00007
Br15 0.00171 0.00175 0.00247
Br16 -0.00057 0.00043 -0.00006
Br17 0.03480 0.06100 0.09594
Br18 0.00003 0.00054 -0.00153
Br19 -0.00012 -0.00023 -0.00113
Br20 -0.00019 0.00012 0.00031
Br21 -0.00002 -0.00056 0.00158
Br22 0.00035 0.00074 -0.00025
Br23 -0.00011 -0.00023 0.00057
Br24 0.00162 -0.00665 -0.00833
Br25 0.00006 -0.00154 -0.00166
Br26 -0.00132 -0.00168 -0.00064
Br27 0.00429 -0.00019 -0.00050
Br28 0.00033 0.00120 0.00089
Br29 -0.00014 0.00017 -0.00040
Br30 0.00038 -0.00152 -0.00347
Br31 -0.00006 0.00048 -0.00086
Br32 -0.00063 -0.00041 0.00033
Ag1 -0.00037 0.00142 -0.00107
Ag2 0.00051 -0.00134 0.00109
Ag3 0.00090 0.00041 -0.00232
Ag4 0.00034 -0.00044 0.00136

Br18 moved by 0.01500 0.00004 0.00003
O1 -0.00013 -0.00188 -0.00215
O2 0.00007 0.00114 0.00213
O3 -0.00018 0.00018 0.00064
O4 -0.00388 -0.00167 0.00146
Al1 0.05175 -0.04141 0.03321
Al2 0.00072 -0.00314 -0.00228
Al3 0.00229 -0.00158 -0.00074
Al4 0.00119 0.00104 0.00098
Cr1 0.00016 -0.00015 -0.00128
Cr2 -0.00065 0.00035 0.00111
Cr3 0.00281 0.00247 -0.00084
Cr4 0.00012 -0.00158 -0.00027
Ga1 -0.00046 0.00109 0.00183
Ga2 -0.00023 0.00104 -0.00018
Ga3 -0.00095 -0.00167 0.00008
Ga4 0.00029 0.00248 -0.00039
Br1 -0.00043 0.00044 0.00075
Br2 -0.00027 0.00108 -0.00059
Br3 0.00917 -0.00876 -0.00116
Br4 0.00014 -0.00052 0.00011
Br5 0.00063 -0.00134 0.00084
Br6 0.00350 -0.00245 0.00813
Br7 -0.00042 0.00066 0.00007
Br8 0.00101 0.00156 0.00337
Br9 0.00437 -0.00279 -0.00123
Br10 -0.00058 -0.00030 0.00024
Br11 0.00023 -0.00054 -0.00019
Br12 0.00110 -0.00069 0.00025
Br13 0.00112 0.00277 -0.00083
Br14 -0.00025 0.00185 -0.00262
Br15 0.00051 0.00023 -0.00055
Br16 -0.00070 0.00059 -0.00037
Br17 -0.00046 -0.00081 -0.00023
Br18 -0.07877 0.05085 -0.03226
Br19 0.00036 -0.00016 -0.00067
Br20 -0.00021 0.00024 0.00022
Br21 -0.00056 -0.00002 0.00139
Br22 0.00053 0.00073 0.00026
Br23 0.00029 -0.00031 -0.00014
Br24 0.00002 -0.00022 0.00060
Br25 -0.00047 -0.00076 -0.00100
Br26 -0.00164 -0.00232 0.00088
Br27 0.00068 -0.00106 -0.00067
Br28 -0.00005 0.00050 0.00160
Br29 0.00090 -0.00020 -0.00012
Br30 -0.00051 0.00089 0.00071
Br31 0.00117 0.00197 -0.00077
Br32 0.00009 -0.00036 0.00015
Ag1 -0.00013 0.00119 -0.00063
Ag2 0.00683 0.00099 -0.00868
Ag3 -0.00035 0.00066 -0.00055
Ag4 0.00025 -0.00028 0.00040

Br18 moved by -0.01500 -0.00004 -0.00003
O1 -0.00002 -0.00130 -0.00258
O2 0.00011 0.00206 0.00259
O3 0.00021 -0.00020 0.00029
O4 0.00386 0.00156 -0.00228
Al1 -0.05343 0.04824 -0.03166
Al2 -0.00032 -0.00145 -0.00104
Al3 0.00057 -0.00037 0.00019
Al4 -0.00401 0.00093 -0.00041
Cr1 0.00067 -0.00023 -0.00180
Cr2 -0.00020 0.00000 0.00199
Cr3 -0.00233 0.00042 0.00176
Cr4 -0.00060 -0.00128 -0.00069
Ga1 0.00009 -0.00010 0.00176
Ga2 0.00060 -0.00201 -0.00338
Ga3 0.00028 -0.00277 0.00012
Ga4 0.00037 0.00197 0.00020
Br1 -0.00025 0.00031 0.00073
Br2 -0.00087 0.00142 -0.00094
Br3 -0.00721 0.00738 -0.00199
Br4 0.00053 -0.00074 -0.00035
Br5 0.00051 -0.00116 0.00070
Br6 -0.00282 0.00170 -0.00971
Br7 -0.00027 0.00059 0.00017
Br8 -0.00302 0.00001 -0.00016
Br9 -0.00632 0.00365 0.00080
Br10 -0.00061 -0.00037 0.00095
Br11 0.00070 -0.00080 -0.00030
Br12 0.00099 -0.00024 0.00017
Br13 -0.00007 -0.00355 0.00100
Br14 -0.00065 -0.00050 0.00311
Br15 0.00071 0.00043 -0.00065
Br16 -0.00035 0.00025 0.00018
Br17 -0.00045 -0.00066 -0.00044
Br18 0.07954 -0.05251 0.03216
Br19 -0.00041 0.00050 -0.00043
Br20 -0.00035 0.00023 0.00062
Br21 0.00035 -0.00087 0.00125
Br22 0.00037 0.00076 0.00042
Br23 0.00029 -0.00014 -0.00071
Br24 0.00004 -0.00011 0.00049
Br25 0.00004 -0.00059 -0.00095
Br26 -0.00084 -0.00146 0.00077
Br27 0.00051 -0.00091 -0.00073
Br28 0.00047 0.00086 0.00033
Br29 -0.00067 0.00051 -0.00009
Br30 -0.00069 0.00106 0.00070
Br31 0.00129 0.00182 -0.00087
Br32 -0.00031 0.00003 0.00006
Ag1 -0.00045 0.00113 -0.00094
Ag2 -0.00567 -0.00311 0.00944
Ag3 -0.00004 0.00027 -0.00034
Ag4 0.00014 -0.00065 0.00049

Br18 moved by 0.00154 0.01492 0.00000
O1 -0.00010 -0.00138 -0.00270
O2 0.00035 0.00203 0.00253
O3 -0.00006 -0.00050 0.00005
O4 -0.00180 0.00855 -0.01277
Al1 -0.04253 0.05675 -0.03353
Al2 -0.00040 -0.00043 -0.00116
Al3 0.00116 -0.00076 0.00097
Al4 -0.00384 -0.00228 0.00062
Cr1 0.00048 -0.00053 -0.00160
Cr2 -0.00018 0.00001 0.00207
Cr3 0.00101 0.00348 0.00409
Cr4 -0.00032 -0.00120 -0.00055
Ga1 0.00000 0.00022 0.00179
Ga2 -0.00025 -0.00088 -0.00256
Ga3 0.00003 -0.00293 -0.00003
Ga4 0.00044 0.00182 0.00029
Br1 -0.00029 0.00020 0.00079
Br2 -0.00076 0.00148 -0.00087
Br3 -0.00484 0.00115 -0.00182
Br4 0.00024 -0.00080 -0.00046
Br5 0.00047 -0.00112 0.00065
Br6 0.00030 -0.00217 -0.00001
Br7 -0.00032 0.00061 0.00014
Br8 -0.00077 0.00032 0.00159
Br9 -0.00203 0.00097 -0.00036
Br10 -0.00053 -0.00028 0.00082
Br11 0.00054 -0.00080 -0.00023
Br12 0.00099 -0.00039 0.00016
Br13 0.00157 0.00114 -0.00021
Br14 0.00011 0.00003 -0.00014
Br15 0.00058 0.00040 -0.00060
Br16 -0.00036 0.00025 -0.00030
Br17 -0.00042 -0.00063 -0.00047
Br18 0.04443 -0.06944 0.04957
Br19 -0.00026 0.00066 -0.00044
Br20 -0.00030 0.00023 0.00043
Br21 0.00027 0.00074 0.00329
Br22 0.00055 0.00093 0.00038
Br23 0.00006 -0.00032 -0.00095
Br24 -0.00002 -0.00008 0.00051
Br25 -0.00031 0.00006 -0.00078
Br26 -0.00111 -0.00163 0.00012
Br27 0.00047 -0.00088 -0.00079
Br28 -0.00008 0.00242 -0.00140
Br29 0.00041 0.00060 0.00014
Br30 -0.00065 0.00112 0.00078
Br31 0.00122 0.00183 -0.00099
Br32 -0.00020 -0.00002 0.00008
Ag1 -0.00010 0.00148 -0.00105
Ag2 0.00677 0.00089 -0.00527
Ag3 0.00010 0.00016 -0.00026
Ag4 0.00027 -0.00107 0.00046

Br18 moved by -0.00154 -0.01492 0.00000
O1 -0.00006 -0.00181 -0.00203
O2 -0.00018 0.00117 0.00219
O3 0.00010 0.00050 0.00089
O4 0.00169 -0.00846 0.01165
Al1 0.04027 -0.05128 0.03537
Al2 0.00079 -0.00415 -0.00212
Al3 0.00171 -0.00121 -0.00155
Al4 0.00096 0.00423 -0.00007
Cr1 0.00035 0.00015 -0.00147
Cr2 -0.00068 0.00034 0.00103
Cr3 -0.00051 -0.00055 -0.00314
Cr4 -0.00015 -0.00167 -0.00040
Ga1 -0.00038 0.00078 0.00180
Ga2 0.00063 -0.00012 -0.00102
Ga3 -0.00070 -0.00151 0.00023
Ga4 0.00022 0.00263 -0.00049
Br1 -0.00039 0.00055 0.00069
Br2 -0.00038 0.00102 -0.00066
Br3 0.00687 -0.00271 -0.00133
Br4 0.00043 -0.00047 0.00022
Br5 0.00067 -0.00139 0.00089
Br6 0.00043 0.00139 -0.00140
Br7 -0.00037 0.00064 0.00011
Br8 -0.00132 0.00123 0.00155
Br9 -0.00009 -0.00003 -0.00006
Br10 -0.00067 -0.00038 0.00037
Br11 0.00039 -0.00054 -0.00026
Br12 0.00110 -0.00053 0.00026
Br13 -0.00051 -0.00197 0.00039
Br14 -0.00103 0.00131 0.00065
Br15 0.00064 0.00027 -0.00061
Br16 -0.00069 0.00060 0.00011
Br17 -0.00049 -0.00084 -0.00021
Br18 -0.04227 0.06945 -0.05075
Br19 0.00022 -0.00035 -0.00067
Br20 -0.00027 0.00024 0.00041
Br21 -0.00047 -0.00158 -0.00058
Br22 0.00035 0.00056 0.00030
Br23 0.00052 -0.00013 0.00010
Br24 0.00008 -0.00026 0.00059
Br25 -0.00012 -0.00141 -0.00116
Br26 -0.00136 -0.00215 0.00153
Br27 0.00073 -0.00109 -0.00060
Br28 0.00051 -0.00110 0.00342
Br29 -0.00021 -0.00029 -0.00036
Br30 -0.00056 0.00083 0.00062
Br31 0.00124 0.00196 -0.00065
Br32 -0.00001 -0.00032 0.00013
Ag1 -0.00048 0.00083 -0.00052
Ag2 -0.00617 -0.00332 0.00683
Ag3 -0.00050 0.00078 -0.00063
Ag4 0.00012 0.00015 0.00043

Br18 moved by 0.00053 0.00501 0.01413
O1 0.00000 -0.00163 -0.00171
O2 0.00029 0.00177 0.00210
O3 0.00024 -0.00005 0.00171
O4 0.00021 -0.00585 -0.00039
Al1 0.02180 -0.01846 0.02984
Al2 -0.00098 -0.00245 -0.00394
Al3 0.00108 -0.00047 -0.00178
Al4 -0.00015 0.00209 0.00174
Cr1 0.00031 -0.00046 -0.00155
Cr2 -0.00076 0.00070 0.00088
Cr3 0.00041 0.00377 -0.00109
Cr4 -0.00023 -0.00159 -0.00124
Ga1 -0.00027 0.00015 0.00076
Ga2 -0.00007 -0.00119 -0.00168
Ga3 -0.00073 -0.00210 0.00079
Ga4 0.00039 0.00242 -0.00064
Br1 -0.00016 0.00041 0.00122
Br2 -0.00048 0.00122 -0.00088
Br3 -0.00249 0.00116 -0.00343
Br4 0.00066 -0.00095 0.00012
Br5 0.00062 -0.00133 0.00089
Br6 0.00633 -0.00282 0.00755
Br7 -0.00033 0.00068 0.00025
Br8 0.00086 0.00124 0.00287
Br9 -0.00246 0.00101 0.00000
Br10 -0.00051 -0.00016 0.00046
Br11 0.00039 -0.00060 0.00003
Br12 0.00091 -0.00020 0.00043
Br13 0.00007 -0.00074 -0.00003
Br14 -0.00044 -0.00062 0.00456
Br15 0.00062 0.00025 -0.00014
Br16 -0.00073 0.00041 0.00060
Br17 -0.00053 -0.00087 -0.00012
Br18 -0.01592 0.02755 -0.05242
Br19 0.00021 0.00008 -0.00077
Br20 -0.00023 0.00018 0.00060
Br21 0.00008 0.00182 0.00349
Br22 0.00047 0.00075 0.00012
Br23 0.00057 -0.00044 -0.00001
Br24 -0.00004 -0.00017 0.00067
Br25 -0.00023 -0.00094 -0.00127
Br26 -0.00163 -0.00240 0.00076
Br27 0.00082 -0.00114 -0.00056
Br28 0.00064 -0.00118 0.00290
Br29 0.00006 0.00053 -0.00007
Br30 -0.00060 0.00097 0.00070
Br31 0.00129 0.00188 -0.00049
Br32 -0.00002 -0.00017 0.00028
Ag1 0.00005 0.00094 -0.00151
Ag2 -0.00901 -0.00318 0.00954
Ag3 -0.00052 0.00066 -0.00067
Ag4 0.00014 -0.00051 0.00054

Br18 moved by -0.00053 -0.00501 -0.01413
O1 -0.00016 -0.00155 -0.00302
O2 -0.00011 0.00143 0.00263
O3 -0.00020 0.00004 -0.00074
O4 -0.00025 0.00582 -0.00047
Al1 -0.02226 0.02334 -0.02613
Al2 0.00135 -0.00215 0.00059
Al3 0.00177 -0.00147 0.00118
Al4 -0.00270 -0.00012 -0.00118
Cr1 0.00052 0.00008 -0.00154
Cr2 -0.00009 -0.00036 0.00221
Cr3 0.00008 -0.00088 0.00201
Cr4 -0.00026 -0.00128 0.00026
Ga1 -0.00010 0.00084 0.00282
Ga2 0.00044 0.00019 -0.00192
Ga3 0.00006 -0.00235 -0.00059
Ga4 0.00027 0.00203 0.00045
Br1 -0.00051 0.00033 0.00026
Br2 -0.00066 0.00128 -0.00065
Br3 0.00459 -0.00274 0.00026
Br4 0.00002 -0.00032 -0.00036
Br5 0.00052 -0.00118 0.00064
Br6 -0.00579 0.00208 -0.00916
Br7 -0.00036 0.00057 -0.00001
Br8 -0.00288 0.00032 0.00032
Br9 0.00036 -0.00007 -0.00041
Br10 -0.00069 -0.00050 0.00074
Br11 0.00054 -0.00074 -0.00052
Br12 0.00118 -0.00073 -0.00001
Br13 0.00098 -0.00012 0.00022
Br14 -0.00049 0.00200 -0.00414
Br15 0.00060 0.00042 -0.00107
Br16 -0.00033 0.00044 -0.00076
Br17 -0.00038 -0.00060 -0.00056
Br18 0.01581 -0.02719 0.04962
Br19 -0.00026 0.00026 -0.00033
Br20 -0.00034 0.00029 0.00025
Br21 -0.00029 -0.00261 -0.00079
Br22 0.00043 0.00074 0.00056
Br23 0.00002 -0.00001 -0.00084
Br24 0.00010 -0.00017 0.00043
Br25 -0.00019 -0.00041 -0.00067
Br26 -0.00085 -0.00139 0.00090
Br27 0.00038 -0.00083 -0.00084
Br28 -0.00021 0.00248 -0.00091
Br29 0.00016 -0.00020 -0.00014
Br30 -0.00060 0.00098 0.00070
Br31 0.00117 0.00190 -0.00114
Br32 -0.00019 -0.00015 -0.00006
Ag1 -0.00063 0.00138 -0.00006
Ag2 0.01007 0.00102 -0.00817
Ag3 0.00012 0.00027 -0.00022
Ag4 0.00025 -0.00042 0.00035

Br19 moved by 0.01500 0.00004 0.00003
O1 0.00016 -0.00153 -0.00269
O2 0.00919 0.00444 -0.00933
O3 -0.00025 -0.00056 0.00008
O4 0.00008 0.00014 -0.00004
Al1 -0.00113 0.00277 0.00131
Al2 0.00039 -0.00211 -0.00154
Al3 0.00100 0.00062 0.00063
Al4 -0.00057 0.00071 -0.00020
Cr1 0.00230 -0.00011 0.00177
Cr2 -0.00044 0.00021 0.00174
Cr3 0.00014 0.00158 0.00031
Cr4 0.00001 -0.00151 -0.00028
Ga1 0.00062 0.00004 0.00152
Ga2 -0.00349 -0.00374 -0.00276
Ga3 0.09635 -0.05576 -0.06161
Ga4 -0.00054 0.00328 -0.00019
Br1 -0.00036 0.00034 0.00068
Br2 0.00732 -0.00497 -0.00291
Br3 0.00141 -0.00102 -0.00168
Br4 0.00037 -0.00068 -0.00020
Br5 0.00273 -0.00119 0.00257
Br6 0.00040 -0.00040 -0.00064
Br7 -0.00072 0.00067 -0.00049
Br8 -0.00110 0.00071 0.00153
Br9 -0.00069 0.00071 -0.00007
Br10 -0.00017 0.00023 0.00035
Br11 0.00041 -0.00067 -0.00034
Br12 0.00095 -0.00035 0.00042
Br13 0.00034 -0.00051 0.00010
Br14 -0.00045 0.00065 0.00028
Br15 0.00053 0.00042 -0.00074
Br16 -0.00017 0.00004 -0.00014
Br17 -0.00035 -0.00077 -0.00022
Br18 0.00048 0.00016 -0.00099
Br19 -0.11912 0.05996 0.07353
Br20 -0.00053 0.00057 0.00044
Br21 -0.00011 -0.00049 0.00128
Br22 0.00050 0.00012 -0.00104
Br23 0.00030 -0.00025 -0.00042
Br24 0.00207 -0.00032 -0.00056
Br25 0.00047 0.00047 -0.00022
Br26 -0.00130 -0.00193 0.00097
Br27 0.00061 -0.00104 -0.00081
Br28 0.00050 -0.00102 -0.00054
Br29 0.00277 -0.00019 0.00096
Br30 -0.00045 0.00094 0.00038
Br31 0.00117 0.00166 -0.00145
Br32 -0.00071 -0.00010 0.00040
Ag1 -0.00039 0.00130 -0.00071
Ag2 0.00060 -0.00103 0.00060
Ag3 0.00061 0.00038 -0.00005
Ag4 -0.00173 -0.00088 0.00105

Br19 moved by -0.01500 -0.00004 -0.00003
O1 -0.00034 -0.00164 -0.00203
O2 -0.00892 -0.00123 0.01385
O3 0.00029 0.00055 0.00086
O4 -0.00012 -0.00014 -0.00090
Al1 0.00075 0.00181 0.00201
Al2 -0.00001 -0.00248 -0.00178
Al3 0.00187 -0.00257 -0.00119
Al4 -0.00230 0.00123 0.00077
Cr1 -0.00144 -0.00024 -0.00485
Cr2 -0.00041 0.00013 0.00135
Cr3 0.00036 0.00131 0.00065
Cr4 -0.00049 -0.00136 -0.00069
Ga1 -0.00098 0.00094 0.00207
Ga2 0.00390 0.00273 -0.00083
Ga3 -0.09326 0.04821 0.05799
Ga4 0.00122 0.00114 0.00000
Br1 -0.00031 0.00040 0.00080
Br2 -0.00831 0.00731 0.00138
Br3 0.00067 -0.00053 -0.00147
Br4 0.00030 -0.00058 -0.00004
Br5 -0.00154 -0.00129 -0.00099
Br6 0.00028 -0.00036 -0.00085
Br7 0.00003 0.00058 0.00074
Br8 -0.00098 0.00084 0.00163
Br9 -0.00142 0.00024 -0.00034
Br10 -0.00104 -0.00090 0.00083
Br11 0.00052 -0.00067 -0.00016
Br12 0.00114 -0.00058 0.00000
Br13 0.00071 -0.00033 0.00009
Br14 -0.00047 0.00070 0.00021
Br15 0.00068 0.00024 -0.00047
Br16 -0.00088 0.00080 -0.00004
Br17 -0.00056 -0.00069 -0.00045
Br18 -0.00028 0.00072 -0.00167
Br19 0.11516 -0.05643 -0.07072
Br20 -0.00003 -0.00010 0.00042
Br21 -0.00009 -0.00039 0.00138
Br22 0.00038 0.00138 0.00176
Br23 0.00027 -0.00019 -0.00043
Br24 -0.00209 -0.00003 0.00171
Br25 -0.00089 -0.00185 -0.00173
Br26 -0.00118 -0.00185 0.00068
Br27 0.00058 -0.00092 -0.00059
Br28 -0.00007 0.00237 0.00248
Br29 -0.00264 0.00055 -0.00122
Br30 -0.00076 0.00100 0.00102
Br31 0.00129 0.00213 -0.00018
Br32 0.00049 -0.00021 -0.00020
Ag1 -0.00019 0.00102 -0.00086
Ag2 -0.00002 -0.00129 0.00097
Ag3 -0.00100 0.00055 -0.00082
Ag4 0.00213 -0.00005 -0.00016

Br19 moved by 0.00154 0.01492 0.00000
O1 -0.00043 -0.00196 -0.00182
O2 0.00303 0.00005 -0.00211
O3 0.00005 0.00020 0.00044
O4 0.00018 0.00073 -0.00036
Al1 0.00012 0.00162 0.00205
Al2 0.00027 -0.00259 -0.00164
Al3 0.00148 -0.00144 -0.00073
Al4 -0.00121 -0.00016 -0.00036
Cr1 0.00157 0.00237 -0.00085
Cr2 -0.00019 0.00022 0.00117
Cr3 0.00018 0.00098 0.00036
Cr4 -0.00019 -0.00123 -0.00019
Ga1 -0.00005 0.00078 0.00202
Ga2 -0.00053 -0.00068 -0.00088
Ga3 -0.04175 0.02873 0.02896
Ga4 0.00058 0.00287 -0.00099
Br1 -0.00033 0.00040 0.00073
Br2 -0.00729 0.00335 0.00036
Br3 0.00087 -0.00051 -0.00153
Br4 0.00031 -0.00059 0.00001
Br5 0.00147 -0.00183 0.00153
Br6 0.00041 -0.00023 -0.00081
Br7 -0.00031 0.00046 0.00019
Br8 -0.00110 0.00084 0.00160
Br9 -0.00083 0.00069 -0.00046
Br10 -0.00092 -0.00064 0.00015
Br11 0.00047 -0.00066 -0.00022
Br12 0.00105 -0.00051 0.00010
Br13 0.00047 -0.00008 0.00012
Br14 -0.00054 0.00080 0.00025
Br15 0.00055 0.00027 -0.00062
Br16 -0.00065 0.00062 -0.00006
Br17 -0.00037 -0.00082 0.00012
Br18 -0.00019 0.00096 -0.00157
Br19 0.04567 -0.03887 -0.03527
Br20 -0.00018 -0.00002 -0.00001
Br21 -0.00016 -0.00035 0.00130
Br22 -0.00181 0.00188 0.00658
Br23 0.00027 -0.00018 -0.00035
Br24 0.00010 0.00012 0.00038
Br25 0.00065 0.00169 0.00008
Br26 -0.00116 -0.00169 0.00095
Br27 0.00040 -0.00085 -0.00043
Br28 -0.00073 0.00227 0.00347
Br29 -0.00010 -0.00002 -0.00014
Br30 -0.00066 0.00069 0.00076
Br31 0.00121 0.00193 -0.00051
Br32 -0.00028 0.00019 -0.00075
Ag1 -0.00025 0.00102 -0.00075
Ag2 0.00028 -0.00187 0.00101
Ag3 -0.00020 0.00070 -0.00107
Ag4 0.00080 0.00034 -0.00021

Br19 moved by -0.00154 -0.01492 0.00000
O1 0.00028 -0.00122 -0.00292
O2 -0.00294 0.00309 0.00691
O3 -0.00001 -0.00021 0.00051
O4 -0.00022 -0.00073 -0.00057
Al1 -0.00049 0.00296 0.00128
Al2 0.00011 -0.00200 -0.00168
Al3 0.00138 -0.00052 0.00016
Al4 -0.00166 0.00210 0.00092
Cr1 -0.00074 -0.00275 -0.00226
Cr2 -0.00067 0.00013 0.00193
Cr3 0.00032 0.00191 0.00059
Cr4 -0.00029 -0.00164 -0.00078
Ga1 -0.00031 0.00021 0.00157
Ga2 0.00093 -0.00028 -0.00269
Ga3 0.04177 -0.03272 -0.02922
Ga4 0.00008 0.00160 0.00080
Br1 -0.00035 0.00035 0.00075
Br2 0.00623 -0.00085 -0.00188
Br3 0.00120 -0.00103 -0.00162
Br4 0.00036 -0.00067 -0.00025
Br5 -0.00033 -0.00068 0.00000
Br6 0.00027 -0.00054 -0.00067
Br7 -0.00037 0.00079 0.00006
Br8 -0.00098 0.00070 0.00155
Br9 -0.00125 0.00024 0.00003
Br10 -0.00028 -0.00003 0.00105
Br11 0.00046 -0.00068 -0.00027
Br12 0.00105 -0.00042 0.00032
Br13 0.00057 -0.00076 0.00007
Br14 -0.00038 0.00055 0.00024
Br15 0.00066 0.00039 -0.00059
Br16 -0.00040 0.00023 -0.00013
Br17 -0.00054 -0.00065 -0.00080
Br18 0.00039 -0.00005 -0.00110
Br19 -0.04633 0.03885 0.03456
Br20 -0.00038 0.00049 0.00085
Br21 -0.00005 -0.00053 0.00136
Br22 0.00272 -0.00040 -0.00597
Br23 0.00031 -0.00027 -0.00050
Br24 -0.00004 -0.00048 0.00072
Br25 -0.00113 -0.00311 -0.00206
Br26 -0.00131 -0.00210 0.00070
Br27 0.00079 -0.00112 -0.00097
Br28 0.00113 -0.00089 -0.00148
Br29 0.00032 0.00034 -0.00007
Br30 -0.00054 0.00126 0.00065
Br31 0.00125 0.00186 -0.00112
Br32 0.00007 -0.00053 0.00098
Ag1 -0.00033 0.00129 -0.00082
Ag2 0.00030 -0.00046 0.00056
Ag3 -0.00019 0.00023 0.00018
Ag4 -0.00041 -0.00127 0.00110

Br19 moved by 0.00053 0.00501 0.01413
O1 -0.00027 -0.00189 -0.00119
O2 -0.00816 -0.00157 0.00651
O3 0.00032 0.00033 0.00131
O4 0.00011 0.00040 -0.00069
Al1 0.00028 0.00178 0.00234
Al2 0.00019 -0.00230 -0.00217
Al3 0.00115 -0.00194 -0.00130
Al4 -0.00174 0.00037 0.00036
Cr1 0.00139 0.00196 -0.00431
Cr2 -0.00013 0.00006 0.00085
Cr3 0.00009 0.00108 0.00043
Cr4 -0.00083 -0.00138 -0.00150
Ga1 -0.00132 0.00122 0.00141
Ga2 0.00275 0.00195 -0.00003
Ga3 -0.07143 0.04219 0.05458
Ga4 0.00013 0.00288 -0.00165
Br1 -0.00040 0.00029 0.00097
Br2 -0.00184 0.00097 -0.00084
Br3 0.00089 -0.00064 -0.00161
Br4 0.00037 -0.00060 0.00008
Br5 0.00248 -0.00164 0.00223
Br6 0.00035 -0.00028 -0.00093
Br7 -0.00005 0.00048 0.00074
Br8 -0.00109 0.00082 0.00171
Br9 -0.00104 0.00015 -0.00061
Br10 -0.00120 -0.00116 0.00053
Br11 0.00063 -0.00076 -0.00011
Br12 0.00122 -0.00069 0.00014
Br13 0.00060 -0.00018 0.00005
Br14 -0.00045 0.00071 0.00022
Br15 0.00077 0.00022 -0.00017
Br16 -0.00066 0.00074 0.00005
Br17 -0.00027 -0.00078 0.00040
Br18 -0.00011 0.00073 -0.00167
Br19 0.08170 -0.05216 -0.07632
Br20 0.00005 0.00009 0.00162
Br21 -0.00007 -0.00045 0.00145
Br22 -0.00316 0.00532 0.00969
Br23 0.00028 -0.00015 -0.00031
Br24 -0.00103 -0.00012 0.00133
Br25 0.00055 0.00065 -0.00065
Br26 -0.00113 -0.00170 0.00072
Br27 0.00032 -0.00069 -0.00016
Br28 -0.00133 0.00418 0.00533
Br29 0.00003 -0.00008 0.00020
Br30 -0.00111 0.00107 0.00076
Br31 0.00128 0.00202 -0.00021
Br32 0.00088 -0.00119 0.00137
Ag1 -0.00037 0.00113 -0.00098
Ag2 0.00013 -0.00142 0.00104
Ag3 -0.00026 0.00021 -0.00169
Ag4 0.00052 -0.00026 0.00069

Br19 moved by -0.00053 -0.00501 -0.01413
O1 0.00011 -0.00129 -0.00353
O2 0.00842 0.00480 -0.00177
O3 -0.00028 -0.00034 -0.00036
O4 -0.00015 -0.00040 -0.00023
Al1 -0.00065 0.00280 0.00098
Al2 0.00019 -0.00229 -0.00115
Al3 0.00170 -0.00002 0.00074
Al4 -0.00111 0.00155 0.00018
Cr1 -0.00058 -0.00236 0.00121
Cr2 -0.00072 0.00029 0.00224
Cr3 0.00041 0.00182 0.00052
Cr4 0.00034 -0.00148 0.00053
Ga1 0.00094 -0.00022 0.00218
Ga2 -0.00238 -0.00292 -0.00357
Ga3 0.07423 -0.04816 -0.05547
Ga4 0.00054 0.00157 0.00145
Br1 -0.00028 0.00046 0.00051
Br2 0.00067 0.00157 -0.00068
Br3 0.00118 -0.00091 -0.00155
Br4 0.00030 -0.00067 -0.00032
Br5 -0.00130 -0.00086 -0.00068
Br6 0.00033 -0.00049 -0.00056
Br7 -0.00064 0.00077 -0.00049
Br8 -0.00098 0.00073 0.00145
Br9 -0.00105 0.00077 0.00018
Br10 0.00001 0.00049 0.00068
Br11 0.00030 -0.00058 -0.00038
Br12 0.00088 -0.00024 0.00027
Br13 0.00045 -0.00066 0.00014
Br14 -0.00046 0.00064 0.00027
Br15 0.00045 0.00045 -0.00104
Br16 -0.00039 0.00011 -0.00023
Br17 -0.00064 -0.00069 -0.00107
Br18 0.00032 0.00015 -0.00099
Br19 -0.08528 0.05402 0.07633
Br20 -0.00062 0.00039 -0.00080
Br21 -0.00013 -0.00043 0.00121
Br22 0.00413 -0.00399 -0.00926
Br23 0.00030 -0.00030 -0.00054
Br24 0.00106 -0.00022 -0.00022
Br25 -0.00100 -0.00202 -0.00129
Br26 -0.00135 -0.00208 0.00093
Br27 0.00087 -0.00128 -0.00124
Br28 0.00168 -0.00270 -0.00321
Br29 0.00018 0.00040 -0.00040
Br30 -0.00009 0.00088 0.00065
Br31 0.00118 0.00177 -0.00142
Br32 -0.00108 0.00083 -0.00113
Ag1 -0.00022 0.00118 -0.00059
Ag2 0.00045 -0.00090 0.00052
Ag3 -0.00013 0.00072 0.00080
Ag4 -0.00013 -0.00067 0.00019

Br20 moved by 0.01500 0.00004 0.00003
O1 -0.00025 -0.00186 -0.00241
O2 0.00373 0.00050 0.00726
O3 -0.00140 0.00056 0.00529
O4 -0.00003 -0.00035 -0.00053
Al1 -0.00029 0.00250 0.00148
Al2 0.00107 -0.00143 -0.00293
Al3 0.00058 -0.00190 -0.00147
Al4 -0.00150 0.00186 0.00058
Cr1 0.04161 -0.02258 -0.00686
Cr2 -0.00051 0.00057 0.00183
Cr3 -0.00061 0.00207 0.00066
Cr4 0.01265 -0.00162 0.00302
Ga1 -0.00009 0.00105 0.00197
Ga2 0.00029 -0.00176 -0.00359
Ga3 0.00062 -0.00256 -0.00076
Ga4 0.00056 0.00234 -0.00006
Br1 -0.00083 -0.00016 0.00006
Br2 -0.00075 0.00121 -0.00044
Br3 0.00107 -0.00080 -0.00152
Br4 0.00058 -0.00100 -0.00031
Br5 0.00049 -0.00123 0.00077
Br6 0.00031 -0.00033 -0.00070
Br7 0.00040 -0.00237 -0.00530
Br8 -0.00141 0.00086 0.00189
Br9 -0.00125 0.00085 0.00005
Br10 0.01000 0.00125 0.00041
Br11 0.00619 -0.00318 0.00715
Br12 0.00119 -0.00075 0.00030
Br13 0.00058 -0.00073 0.00007
Br14 -0.00042 -0.00022 0.00015
Br15 0.00058 0.00017 -0.00066
Br16 -0.00021 0.00061 0.00016
Br17 -0.00061 -0.00077 -0.00042
Br18 0.00017 0.00042 -0.00126
Br19 -0.00028 0.00029 -0.00023
Br20 -0.07737 0.03167 -0.00905
Br21 -0.00010 -0.00068 0.00170
Br22 -0.00075 -0.00050 0.00126
Br23 0.00037 -0.00032 -0.00054
Br24 0.00004 -0.00019 0.00054
Br25 0.00002 -0.00117 -0.00090
Br26 -0.00124 -0.00217 0.00079
Br27 0.00063 -0.00103 -0.00078
Br28 0.00005 0.00119 0.00138
Br29 0.00066 0.00046 0.00013
Br30 0.00301 -0.00238 0.00065
Br31 0.00260 0.00377 0.00251
Br32 -0.00013 -0.00032 0.00010
Ag1 -0.00052 0.00120 -0.00175
Ag2 0.00066 -0.00098 0.00110
Ag3 0.00003 0.00041 -0.00039
Ag4 -0.00022 -0.00046 -0.00040

Br20 moved by -0.01500 -0.00004 -0.00003
O1 0.00009 -0.00132 -0.00232
O2 -0.00347 0.00267 -0.00246
O3 0.00146 -0.00057 -0.00435
O4 -0.00002 0.00035 -0.00040
Al1 -0.00009 0.00208 0.00184
Al2 -0.00069 -0.00316 -0.00040
Al3 0.00228 -0.00006 0.00091
Al4 -0.00136 0.00009 -0.00002
Cr1 -0.03830 0.02034 0.00361
Cr2 -0.00034 -0.00022 0.00127
Cr3 0.00109 0.00083 0.00029
Cr4 -0.01315 -0.00122 -0.00385
Ga1 -0.00028 -0.00006 0.00162
Ga2 0.00013 0.00077 0.00002
Ga3 -0.00130 -0.00189 0.00096
Ga4 0.00011 0.00211 -0.00013
Br1 0.00016 0.00092 0.00144
Br2 -0.00039 0.00129 -0.00109
Br3 0.00101 -0.00074 -0.00163
Br4 0.00010 -0.00026 0.00007
Br5 0.00065 -0.00127 0.00076
Br6 0.00037 -0.00043 -0.00078
Br7 -0.00109 0.00359 0.00553
Br8 -0.00067 0.00069 0.00127
Br9 -0.00085 0.00008 -0.00047
Br10 -0.01080 -0.00186 0.00075
Br11 -0.00539 0.00192 -0.00786
Br12 0.00090 -0.00017 0.00012
Br13 0.00047 -0.00011 0.00012
Br14 -0.00049 0.00154 0.00034
Br15 0.00063 0.00049 -0.00055
Br16 -0.00083 0.00023 -0.00035
Br17 -0.00030 -0.00070 -0.00026
Br18 0.00003 0.00047 -0.00139
Br19 0.00022 0.00004 -0.00087
Br20 0.07392 -0.02931 0.01014
Br21 -0.00010 -0.00021 0.00096
Br22 0.00160 0.00205 -0.00058
Br23 0.00021 -0.00013 -0.00031
Br24 0.00001 -0.00015 0.00055
Br25 -0.00045 -0.00018 -0.00104
Br26 -0.00123 -0.00162 0.00086
Br27 0.00056 -0.00094 -0.00062
Br28 0.00037 0.00016 0.00056
Br29 -0.00047 -0.00014 -0.00033
Br30 -0.00410 0.00423 0.00074
Br31 -0.00015 -0.00001 -0.00420
Br32 -0.00009 -0.00001 0.00011
Ag1 -0.00006 0.00112 0.00019
Ag2 -0.00008 -0.00134 0.00047
Ag3 -0.00042 0.00051 -0.00050
Ag4 0.00061 -0.00047 0.00127

Br20 moved by 0.00154 0.01492 0.00000
O1 0.00000 -0.00141 -0.00234
O2 0.00006 0.00021 0.00093
O3 -0.00032 -0.00270 0.00177
O4 0.00007 0.00020 -0.00030
Al1 -0.00017 0.00217 0.00155
Al2 0.00071 -0.00135 -0.00132
Al3 0.00144 -0.00056 -0.00102
Al4 -0.00160 0.00054 0.00015
Cr1 -0.01753 0.02337 0.00301
Cr2 -0.00034 -0.00019 0.00157
Cr3 0.00125 0.00141 0.00019
Cr4 0.00213 0.01316 0.01264
Ga1 -0.00023 0.00029 0.00178
Ga2 0.00047 -0.00014 -0.00196
Ga3 -0.00113 -0.00042 0.00047
Ga4 0.00023 0.00208 -0.00030
Br1 -0.00084 -0.00016 -0.00190
Br2 -0.00045 0.00106 -0.00094
Br3 0.00100 -0.00074 -0.00155
Br4 -0.00002 -0.00044 -0.00006
Br5 0.00059 -0.00126 0.00082
Br6 0.00040 -0.00052 -0.00070
Br7 -0.00314 0.00247 0.00495
Br8 -0.00102 0.00062 0.00151
Br9 -0.00105 0.00044 -0.00021
Br10 0.00440 -0.00142 0.00025
Br11 -0.00208 -0.00038 -0.00389
Br12 0.00101 -0.00038 0.00016
Br13 0.00057 -0.00026 0.00008
Br14 -0.00163 0.00622 -0.00023
Br15 0.00062 0.00038 -0.00057
Br16 -0.00046 0.00018 -0.00005
Br17 -0.00033 -0.00061 -0.00027
Br18 0.00011 0.00043 -0.00137
Br19 0.00028 -0.00011 -0.00058
Br20 0.02194 -0.05280 -0.01553
Br21 -0.00019 -0.00056 0.00118
Br22 -0.00355 0.01009 -0.00275
Br23 0.00020 -0.00019 -0.00046
Br24 0.00000 -0.00012 0.00061
Br25 -0.00032 -0.00053 -0.00100
Br26 -0.00122 -0.00166 0.00085
Br27 0.00053 -0.00095 -0.00068
Br28 0.00014 0.00069 0.00116
Br29 -0.00010 -0.00004 -0.00022
Br30 -0.00308 0.00107 0.00054
Br31 0.00256 0.00302 0.00312
Br32 -0.00008 -0.00011 0.00012
Ag1 -0.00022 0.00126 -0.00023
Ag2 0.00025 -0.00144 0.00065
Ag3 -0.00021 0.00039 -0.00053
Ag4 0.00034 -0.00028 0.00093

Br20 moved by -0.00154 -0.01492 0.00000
O1 -0.00016 -0.00177 -0.00240
O2 0.00008 0.00298 0.00379
O3 0.00037 0.00269 -0.00080
O4 -0.00012 -0.00020 -0.00063
Al1 -0.00022 0.00241 0.00177
Al2 -0.00032 -0.00321 -0.00201
Al3 0.00140 -0.00139 0.00045
Al4 -0.00126 0.00139 0.00041
Cr1 0.01914 -0.02406 -0.00613
Cr2 -0.00051 0.00053 0.00153
Cr3 -0.00073 0.00149 0.00075
Cr4 -0.00257 -0.01583 -0.01342
Ga1 -0.00014 0.00070 0.00181
Ga2 -0.00012 -0.00084 -0.00163
Ga3 0.00050 -0.00402 -0.00024
Ga4 0.00043 0.00236 0.00010
Br1 0.00017 0.00091 0.00334
Br2 -0.00069 0.00144 -0.00059
Br3 0.00108 -0.00081 -0.00160
Br4 0.00069 -0.00083 -0.00018
Br5 0.00054 -0.00124 0.00071
Br6 0.00028 -0.00024 -0.00078
Br7 0.00250 -0.00121 -0.00476
Br8 -0.00106 0.00092 0.00165
Br9 -0.00103 0.00049 -0.00021
Br10 -0.00559 0.00075 0.00094
Br11 0.00300 -0.00098 0.00338
Br12 0.00109 -0.00054 0.00026
Br13 0.00048 -0.00058 0.00010
Br14 0.00068 -0.00463 0.00070
Br15 0.00060 0.00029 -0.00064
Br16 -0.00058 0.00066 -0.00014
Br17 -0.00057 -0.00085 -0.00041
Br18 0.00009 0.00046 -0.00128
Br19 -0.00034 0.00044 -0.00052
Br20 -0.02347 0.05358 0.01630
Br21 -0.00002 -0.00033 0.00148
Br22 0.00459 -0.00896 0.00354
Br23 0.00038 -0.00026 -0.00039
Br24 0.00006 -0.00022 0.00049
Br25 -0.00011 -0.00082 -0.00094
Br26 -0.00125 -0.00212 0.00081
Br27 0.00066 -0.00102 -0.00072
Br28 0.00028 0.00066 0.00078
Br29 0.00032 0.00037 0.00001
Br30 0.00192 0.00087 0.00085
Br31 -0.00016 0.00072 -0.00485
Br32 -0.00013 -0.00022 0.00009
Ag1 -0.00037 0.00106 -0.00133
Ag2 0.00034 -0.00088 0.00092
Ag3 -0.00018 0.00054 -0.00036
Ag4 0.00004 -0.00064 -0.00004

Br20 moved by 0.00053 0.00501 0.01413
O1 -0.00017 -0.00166 -0.00244
O2 0.00831 -0.00300 0.00482
O3 0.00282 0.00094 0.01060
O4 -0.00014 0.00011 -0.00035
Al1 0.00009 0.00196 0.00129
Al2 0.00193 -0.00016 -0.00445
Al3 -0.00105 -0.00385 -0.00133
Al4 -0.00128 0.00093 0.00029
Cr1 -0.01389 0.01459 0.01525
Cr2 -0.00032 -0.00001 0.00187
Cr3 0.00114 0.00109 0.00048
Cr4 0.00706 0.01358 0.06533
Ga1 -0.00005 0.00103 0.00209
Ga2 -0.00126 -0.00160 -0.00202
Ga3 -0.00096 -0.00028 -0.00172
Ga4 0.00033 0.00207 -0.00050
Br1 -0.00126 -0.00098 0.00324
Br2 -0.00033 0.00090 -0.00051
Br3 0.00095 -0.00063 -0.00140
Br4 0.00003 -0.00050 -0.00024
Br5 0.00054 -0.00125 0.00090
Br6 0.00040 -0.00046 -0.00070
Br7 -0.00609 0.00609 0.00692
Br8 -0.00162 0.00086 0.00219
Br9 -0.00081 0.00059 -0.00004
Br10 0.00058 -0.00044 -0.00043
Br11 0.00332 -0.00239 0.00038
Br12 0.00110 -0.00076 0.00016
Br13 0.00048 -0.00036 0.00012
Br14 -0.00144 0.00297 -0.00043
Br15 0.00056 0.00029 -0.00068
Br16 0.00006 0.00045 0.00007
Br17 -0.00036 -0.00056 -0.00025
Br18 -0.00009 0.00047 -0.00117
Br19 0.00009 -0.00035 0.00082
Br20 -0.00112 -0.03130 -0.10052
Br21 0.00013 -0.00100 0.00187
Br22 0.00051 0.00028 -0.00048
Br23 0.00015 -0.00024 -0.00065
Br24 0.00002 -0.00008 0.00066
Br25 -0.00027 -0.00072 -0.00102
Br26 -0.00122 -0.00171 0.00077
Br27 0.00049 -0.00086 -0.00083
Br28 0.00012 0.00149 0.00140
Br29 0.00018 0.00016 -0.00013
Br30 -0.00076 0.00039 -0.00138
Br31 0.00336 0.00470 0.00210
Br32 -0.00010 -0.00034 0.00012
Ag1 -0.00048 0.00148 -0.00066
Ag2 0.00019 -0.00217 0.00041
Ag3 0.00002 0.00025 -0.00051
Ag4 0.00011 -0.00004 0.00069

Br20 moved by -0.00053 -0.00501 -0.01413
O1 0.00001 -0.00151 -0.00229
O2 -0.00802 0.00612 -0.00007
O3 -0.00286 -0.00099 -0.00988
O4 0.00009 -0.00010 -0.00058
Al1 -0.00047 0.00261 0.00204
Al2 -0.00158 -0.00447 0.00114
Al3 0.00395 0.00195 0.00074
Al4 -0.00158 0.00100 0.00027
Cr1 0.01479 -0.01495 -0.01824
Cr2 -0.00053 0.00035 0.00123
Cr3 -0.00063 0.00180 0.00047
Cr4 -0.00854 -0.01710 -0.07143
Ga1 -0.00033 -0.00004 0.00150
Ga2 0.00161 0.00061 -0.00153
Ga3 0.00029 -0.00411 0.00193
Ga4 0.00033 0.00238 0.00030
Br1 0.00060 0.00177 -0.00178
Br2 -0.00081 0.00160 -0.00103
Br3 0.00112 -0.00091 -0.00175
Br4 0.00064 -0.00077 0.00001
Br5 0.00060 -0.00126 0.00063
Br6 0.00029 -0.00030 -0.00079
Br7 0.00556 -0.00499 -0.00689
Br8 -0.00046 0.00068 0.00096
Br9 -0.00126 0.00033 -0.00038
Br10 -0.00185 -0.00024 0.00161
Br11 -0.00239 0.00106 -0.00083
Br12 0.00099 -0.00017 0.00026
Br13 0.00056 -0.00048 0.00006
Br14 0.00051 -0.00161 0.00089
Br15 0.00065 0.00038 -0.00054
Br16 -0.00111 0.00039 -0.00026
Br17 -0.00055 -0.00091 -0.00042
Br18 0.00029 0.00042 -0.00148
Br19 -0.00014 0.00065 -0.00187
Br20 0.00143 0.03264 0.10681
Br21 -0.00034 0.00013 0.00079
Br22 0.00037 0.00127 0.00113
Br23 0.00042 -0.00021 -0.00020
Br24 0.00004 -0.00026 0.00044
Br25 -0.00016 -0.00063 -0.00093
Br26 -0.00126 -0.00207 0.00088
Br27 0.00071 -0.00111 -0.00057
Br28 0.00031 -0.00015 0.00054
Br29 0.00003 0.00017 -0.00008
Br30 -0.00044 0.00156 0.00280
Br31 -0.00096 -0.00099 -0.00378
Br32 -0.00011 0.00001 0.00010
Ag1 -0.00009 0.00083 -0.00092
Ag2 0.00038 -0.00018 0.00115
Ag3 -0.00041 0.00068 -0.00038
Ag4 0.00028 -0.00089 0.00020

Br25 moved by 0.01500 0.00004 0.00003
O1 0.00004 -0.00147 -0.00261
O2 0.00020 0.00136 0.00281
O3 -0.00004 -0.00020 0.00073
O4 -0.00197 0.00370 0.00088
Al1 -0.00005 0.00175 0.00201
Al2 0.00022 -0.00220 -0.00212
Al3 0.00142 -0.00075 -0.00035
Al4 0.01531 -0.02289 -0.01315
Cr1 -0.00049 -0.00080 -0.00086
Cr2 -0.00038 0.00011 0.00150
Cr3 0.00102 0.00174 -0.00036
Cr4 -0.00035 -0.00128 -0.00066
Ga1 -0.00013 0.00027 0.00210
Ga2 -0.00101 0.00042 -0.00185
Ga3 -0.00131 -0.00177 -0.00231
Ga4 0.00004 0.00237 0.00035
Br1 -0.00036 0.00036 0.00084
Br2 0.00496 -0.00030 -0.00205
Br3 0.00130 -0.00052 -0.00164
Br4 0.00013 -0.00059 0.00018
Br5 0.00064 -0.00130 0.00066
Br6 0.00025 -0.00045 -0.00063
Br7 -0.00019 0.00056 0.00018
Br8 -0.00111 0.00076 0.00176
Br9 -0.00052 -0.00034 -0.00042
Br10 -0.00044 -0.00025 0.00071
Br11 0.00051 -0.00073 -0.00018
Br12 0.00094 -0.00038 0.00018
Br13 0.00749 -0.01120 -0.00249
Br14 -0.00085 0.00066 -0.00003
Br15 0.00057 0.00042 -0.00068
Br16 -0.00053 0.00035 -0.00007
Br17 -0.00043 -0.00080 -0.00059
Br18 -0.00015 0.00038 -0.00132
Br19 0.00065 0.00101 -0.00004
Br20 -0.00005 0.00011 0.00040
Br21 -0.00037 -0.00071 0.00187
Br22 0.00239 0.00253 -0.00050
Br23 0.00013 -0.00028 -0.00050
Br24 0.00030 -0.00112 -0.00070
Br25 -0.04874 0.04497 0.00362
Br26 -0.00299 -0.00295 -0.00083
Br27 0.00057 -0.00097 -0.00075
Br28 0.00024 0.00060 0.00097
Br29 0.00138 -0.00201 0.00022
Br30 0.00141 -0.00061 0.00026
Br31 0.00129 0.00183 -0.00081
Br32 -0.00016 -0.00014 -0.00004
Ag1 -0.00009 0.00117 -0.00090
Ag2 0.00090 0.00058 0.00103
Ag3 -0.00023 0.00048 -0.00031
Ag4 0.01864 -0.01151 0.01649

Br25 moved by -0.01500 -0.00004 -0.00003
O1 -0.00021 -0.00171 -0.00211
O2 -0.00002 0.00183 0.00192
O3 0.00007 0.00018 0.00021
O4 0.00195 -0.00364 -0.00177
Al1 -0.00036 0.00281 0.00133
Al2 0.00017 -0.00239 -0.00120
Al3 0.00144 -0.00119 -0.00021
Al4 -0.01850 0.02483 0.01371
Cr1 0.00132 0.00042 -0.00224
Cr2 -0.00048 0.00023 0.00160
Cr3 -0.00053 0.00114 0.00129
Cr4 -0.00013 -0.00158 -0.00031
Ga1 -0.00024 0.00072 0.00149
Ga2 0.00138 -0.00140 -0.00174
Ga3 0.00064 -0.00268 0.00251
Ga4 0.00065 0.00206 -0.00055
Br1 -0.00032 0.00039 0.00064
Br2 -0.00622 0.00282 0.00057
Br3 0.00078 -0.00104 -0.00151
Br4 0.00055 -0.00069 -0.00042
Br5 0.00050 -0.00120 0.00087
Br6 0.00043 -0.00031 -0.00085
Br7 -0.00049 0.00069 0.00006
Br8 -0.00097 0.00079 0.00139
Br9 -0.00158 0.00127 0.00000
Br10 -0.00075 -0.00041 0.00049
Br11 0.00042 -0.00061 -0.00032
Br12 0.00115 -0.00054 0.00025
Br13 -0.00633 0.01016 0.00264
Br14 -0.00007 0.00069 0.00052
Br15 0.00065 0.00024 -0.00053
Br16 -0.00052 0.00049 -0.00012
Br17 -0.00049 -0.00066 -0.00007
Br18 0.00036 0.00051 -0.00134
Br19 -0.00071 -0.00066 -0.00105
Br20 -0.00052 0.00037 0.00044
Br21 0.00015 -0.00016 0.00077
Br22 -0.00144 -0.00101 0.00114
Br23 0.00045 -0.00017 -0.00035
Br24 -0.00026 0.00079 0.00180
Br25 0.04974 -0.04730 -0.00473
Br26 0.00050 -0.00080 0.00253
Br27 0.00062 -0.00100 -0.00065
Br28 0.00018 0.00075 0.00098
Br29 -0.00117 0.00235 -0.00044
Br30 -0.00262 0.00258 0.00114
Br31 0.00117 0.00195 -0.00083
Br32 -0.00006 -0.00019 0.00025
Ag1 -0.00049 0.00115 -0.00067
Ag2 -0.00031 -0.00289 0.00054
Ag3 -0.00016 0.00045 -0.00058
Ag4 -0.01935 0.01156 -0.01646

Br25 moved by 0.00154 0.01492 0.00000
O1 -0.00032 -0.00192 -0.00129
O2 -0.00004 0.00221 0.00197
O3 0.00007 0.00039 -0.00005
O4 0.00415 0.01393 0.00775
Al1 -0.00284 -0.00152 0.00416
Al2 0.00025 -0.00255 -0.00121
Al3 0.00156 -0.00136 -0.00004
Al4 -0.02437 0.08278 0.04846
Cr1 0.00102 -0.00140 -0.00136
Cr2 -0.00090 0.00053 0.00047
Cr3 -0.00160 0.00064 -0.00398
Cr4 0.00013 -0.00182 0.00007
Ga1 -0.00039 0.00086 0.00113
Ga2 0.00218 -0.00235 -0.00155
Ga3 -0.00033 -0.00312 0.00129
Ga4 0.00163 0.00208 -0.00145
Br1 -0.00034 0.00045 0.00049
Br2 -0.00329 0.00193 -0.00045
Br3 0.00148 -0.00052 -0.00202
Br4 0.00071 -0.00067 0.00016
Br5 0.00031 -0.00118 0.00101
Br6 0.00113 0.00047 -0.00047
Br7 -0.00063 0.00073 -0.00021
Br8 -0.00097 0.00077 0.00136
Br9 -0.00181 0.00160 0.00010
Br10 -0.00053 0.00015 0.00036
Br11 0.00029 -0.00052 -0.00036
Br12 0.00112 -0.00055 0.00038
Br13 -0.00664 0.00564 0.00239
Br14 -0.00048 0.00098 0.00065
Br15 0.00071 0.00019 -0.00032
Br16 -0.00059 0.00053 -0.00016
Br17 -0.00061 -0.00058 0.00051
Br18 -0.00001 0.00118 -0.00186
Br19 0.00122 0.00257 0.00008
Br20 -0.00075 0.00042 0.00032
Br21 -0.00031 0.00130 -0.00114
Br22 0.00116 0.00152 -0.00053
Br23 0.00079 -0.00027 0.00043
Br24 -0.00166 0.00150 0.00352
Br25 0.04025 -0.11374 -0.05732
Br26 -0.00164 -0.00116 0.00532
Br27 0.00071 -0.00108 -0.00053
Br28 0.00014 0.00081 0.00096
Br29 -0.00162 0.00492 -0.00047
Br30 -0.00203 0.00166 0.00139
Br31 0.00113 0.00201 -0.00082
Br32 -0.00003 -0.00025 0.00020
Ag1 -0.00050 0.00112 -0.00061
Ag2 0.00027 -0.00280 0.00073
Ag3 -0.00012 0.00049 -0.00079
Ag4 -0.00706 0.00300 -0.00665

Br25 moved by -0.00154 -0.01492 0.00000
O1 0.00015 -0.00126 -0.00343
O2 0.00021 0.00098 0.00275
O3 -0.00003 -0.00040 0.00098
O4 -0.00423 -0.01417 -0.00886
Al1 0.00248 0.00610 -0.00087
Al2 0.00014 -0.00204 -0.00210
Al3 0.00130 -0.00059 -0.00052
Al4 0.02334 -0.08470 -0.05127
Cr1 -0.00019 0.00103 -0.00172
Cr2 0.00004 -0.00019 0.00262
Cr3 0.00209 0.00224 0.00497
Cr4 -0.00061 -0.00104 -0.00103
Ga1 0.00002 0.00014 0.00246
Ga2 -0.00179 0.00137 -0.00203
Ga3 -0.00035 -0.00130 -0.00111
Ga4 -0.00095 0.00236 0.00126
Br1 -0.00034 0.00030 0.00099
Br2 0.00216 0.00056 -0.00108
Br3 0.00059 -0.00102 -0.00113
Br4 -0.00003 -0.00059 -0.00039
Br5 0.00082 -0.00133 0.00052
Br6 -0.00045 -0.00123 -0.00102
Br7 -0.00006 0.00051 0.00045
Br8 -0.00111 0.00078 0.00179
Br9 -0.00029 -0.00067 -0.00052
Br10 -0.00067 -0.00082 0.00084
Br11 0.00064 -0.00082 -0.00014
Br12 0.00097 -0.00038 0.00005
Br13 0.00780 -0.00652 -0.00223
Br14 -0.00044 0.00037 -0.00017
Br15 0.00050 0.00047 -0.00089
Br16 -0.00046 0.00032 -0.00002
Br17 -0.00030 -0.00088 -0.00117
Br18 0.00022 -0.00029 -0.00079
Br19 -0.00121 -0.00216 -0.00115
Br20 0.00018 0.00005 0.00052
Br21 0.00010 -0.00220 0.00386
Br22 -0.00025 -0.00004 0.00121
Br23 -0.00021 -0.00018 -0.00128
Br24 0.00168 -0.00181 -0.00237
Br25 -0.04227 0.11626 0.05891
Br26 -0.00083 -0.00257 -0.00364
Br27 0.00048 -0.00088 -0.00087
Br28 0.00028 0.00054 0.00099
Br29 0.00182 -0.00451 0.00025
Br30 0.00083 0.00027 0.00002
Br31 0.00133 0.00178 -0.00082
Br32 -0.00018 -0.00008 0.00001
Ag1 -0.00008 0.00120 -0.00095
Ag2 0.00031 0.00048 0.00084
Ag3 -0.00027 0.00044 -0.00010
Ag4 0.00708 -0.00385 0.00739

Br25 moved by 0.00053 0.00501 0.01413
O1 -0.00016 -0.00169 -0.00124
O2 -0.00007 0.00196 0.00136
O3 0.00005 -0.00047 0.00097
O4 0.00242 0.00920 0.00080
Al1 -0.00199 0.00063 0.00455
Al2 -0.00087 -0.00169 -0.00202
Al3 0.00155 -0.00086 -0.00056
Al4 -0.02464 0.08093 0.06084
Cr1 0.00053 -0.00010 -0.00078
Cr2 -0.00089 0.00029 0.00045
Cr3 -0.00230 -0.00136 -0.00104
Cr4 -0.00001 -0.00132 -0.00055
Ga1 -0.00039 0.00037 0.00085
Ga2 0.00152 -0.00181 -0.00125
Ga3 -0.00059 -0.00293 0.00220
Ga4 0.00127 0.00214 -0.00142
Br1 -0.00018 0.00035 0.00100
Br2 -0.00240 0.00146 -0.00047
Br3 0.00132 -0.00097 -0.00207
Br4 0.00071 -0.00066 0.00025
Br5 0.00041 -0.00123 0.00107
Br6 0.00110 0.00046 -0.00107
Br7 -0.00036 0.00060 -0.00002
Br8 -0.00083 0.00065 0.00146
Br9 -0.00147 0.00112 -0.00012
Br10 -0.00069 -0.00018 0.00028
Br11 0.00040 -0.00065 -0.00013
Br12 0.00104 -0.00034 0.00045
Br13 -0.00201 0.00214 -0.00087
Br14 -0.00072 0.00112 0.00025
Br15 0.00077 0.00031 -0.00023
Br16 -0.00054 0.00035 -0.00005
Br17 -0.00056 -0.00049 0.00058
Br18 0.00004 0.00087 -0.00187
Br19 0.00111 0.00192 -0.00039
Br20 -0.00037 0.00026 0.00035
Br21 0.00043 -0.00222 0.00322
Br22 -0.00041 0.00028 0.00042
Br23 0.00084 -0.00010 0.00023
Br24 -0.00201 0.00295 0.00506
Br25 0.01699 -0.09239 -0.08866
Br26 -0.00187 0.00438 0.01172
Br27 0.00060 -0.00098 -0.00049
Br28 0.00018 0.00071 0.00102
Br29 -0.00061 0.00228 -0.00042
Br30 0.00050 0.00015 0.00217
Br31 0.00110 0.00189 -0.00071
Br32 -0.00010 -0.00016 0.00018
Ag1 -0.00005 0.00122 -0.00111
Ag2 0.00042 -0.00190 0.00105
Ag3 -0.00017 0.00048 -0.00092
Ag4 0.01198 -0.00693 0.00566

Br25 moved by -0.00053 -0.00501 -0.01413
O1 -0.00001 -0.00149 -0.00348
O2 0.00025 0.00123 0.00336
O3 -0.00002 0.00044 -0.00002
O4 -0.00246 -0.00928 -0.00171
Al1 0.00162 0.00394 -0.00124
Al2 0.00124 -0.00289 -0.00131
Al3 0.00131 -0.00108 -0.00001
Al4 0.02349 -0.08362 -0.06237
Cr1 0.00030 -0.00026 -0.00230
Cr2 0.00004 0.00006 0.00264
Cr3 0.00282 0.00428 0.00197
Cr4 -0.00047 -0.00153 -0.00043
Ga1 0.00002 0.00063 0.00274
Ga2 -0.00116 0.00083 -0.00234
Ga3 -0.00010 -0.00150 -0.00199
Ga4 -0.00059 0.00232 0.00123
Br1 -0.00049 0.00040 0.00048
Br2 0.00130 0.00103 -0.00107
Br3 0.00075 -0.00057 -0.00108
Br4 -0.00004 -0.00061 -0.00049
Br5 0.00072 -0.00127 0.00046
Br6 -0.00043 -0.00123 -0.00041
Br7 -0.00033 0.00064 0.00027
Br8 -0.00124 0.00089 0.00169
Br9 -0.00062 -0.00019 -0.00030
Br10 -0.00051 -0.00049 0.00092
Br11 0.00053 -0.00069 -0.00036
Br12 0.00105 -0.00058 -0.00003
Br13 0.00304 -0.00295 0.00107
Br14 -0.00020 0.00023 0.00024
Br15 0.00045 0.00035 -0.00098
Br16 -0.00050 0.00049 -0.00013
Br17 -0.00035 -0.00097 -0.00124
Br18 0.00016 0.00001 -0.00078
Br19 -0.00113 -0.00155 -0.00072
Br20 -0.00019 0.00021 0.00049
Br21 -0.00063 0.00129 -0.00053
Br22 0.00132 0.00121 0.00025
Br23 -0.00026 -0.00035 -0.00108
Br24 0.00198 -0.00315 -0.00379
Br25 -0.01909 0.09563 0.08867
Br26 -0.00056 -0.00831 -0.01037
Br27 0.00060 -0.00098 -0.00091
Br28 0.00024 0.00064 0.00092
Br29 0.00083 -0.00198 0.00021
Br30 -0.00168 0.00178 -0.00079
Br31 0.00136 0.00189 -0.00093
Br32 -0.00011 -0.00017 0.00004
Ag1 -0.00052 0.00110 -0.00046
Ag2 0.00016 -0.00042 0.00051
Ag3 -0.00022 0.00045 0.00003
Ag4 -0.01167 0.00612 -0.00457

Br26 moved by 0.01500 0.00004 0.00003
O1 -0.00018 -0.00186 -0.00185
O2 0.00047 0.00218 0.00244
O3 0.00010 0.00018 0.00032
O4 -0.00076 0.00511 -0.00748
Al1 -0.00001 0.00323 0.00432
Al2 0.00029 -0.00241 -0.00184
Al3 0.00149 -0.00090 0.00041
Al4 0.00726 0.00270 -0.00119
Cr1 0.00009 -0.00101 -0.00103
Cr2 -0.00032 0.00127 -0.00008
Cr3 0.02026 0.01669 -0.00444
Cr4 -0.00049 -0.00197 -0.00050
Ga1 -0.00021 0.00039 0.00126
Ga2 -0.00026 -0.00106 -0.00173
Ga3 -0.00035 -0.00265 -0.00041
Ga4 0.00062 0.00263 -0.00005
Br1 -0.00021 0.00053 0.00076
Br2 -0.00054 0.00131 -0.00069
Br3 0.00142 -0.00112 -0.00211
Br4 0.01057 0.00326 -0.00056
Br5 0.00048 -0.00128 0.00079
Br6 0.00142 0.00248 -0.00292
Br7 -0.00037 0.00064 0.00007
Br8 -0.00112 0.00073 0.00175
Br9 -0.00089 0.00054 -0.00032
Br10 -0.00038 0.00003 0.00052
Br11 0.00032 -0.00054 -0.00023
Br12 0.00100 -0.00036 0.00035
Br13 0.00357 -0.00389 0.00675
Br14 -0.00217 -0.00327 0.00031
Br15 0.00036 0.00022 -0.00022
Br16 -0.00059 0.00047 -0.00019
Br17 -0.00028 -0.00121 -0.00009
Br18 -0.00030 0.00061 -0.00178
Br19 -0.00009 0.00025 -0.00046
Br20 -0.00029 0.00025 0.00044
Br21 -0.00016 -0.00044 0.00140
Br22 0.00187 0.00257 0.00105
Br23 0.00166 0.00100 0.00138
Br24 -0.00003 -0.00018 0.00061
Br25 -0.00196 -0.00090 -0.00151
Br26 -0.04789 -0.02873 0.00932
Br27 0.00485 -0.00062 -0.00301
Br28 0.00027 0.00056 0.00087
Br29 0.00022 0.00047 -0.00015
Br30 -0.00060 0.00105 0.00068
Br31 0.00136 0.00209 -0.00110
Br32 -0.00009 -0.00011 0.00025
Ag1 -0.00025 0.00109 -0.00087
Ag2 0.00065 0.00000 0.00091
Ag3 -0.00019 0.00057 -0.00056
Ag4 0.00036 -0.00062 0.00045

Br26 moved by -0.01500 -0.00004 -0.00003
O1 0.00003 -0.00132 -0.00289
O2 -0.00029 0.00103 0.00228
O3 -0.00006 -0.00020 0.00062
O4 0.00082 -0.00505 0.00652
Al1 -0.00039 0.00132 -0.00100
Al2 0.00010 -0.00218 -0.00147
Al3 0.00137 -0.00104 -0.00095
Al4 -0.01012 -0.00063 0.00126
Cr1 0.00073 0.00063 -0.00204
Cr2 -0.00054 -0.00093 0.00316
Cr3 -0.02032 -0.01479 0.00547
Cr4 0.00000 -0.00090 -0.00046
Ga1 -0.00016 0.00060 0.00233
Ga2 0.00062 0.00007 -0.00186
Ga3 -0.00032 -0.00180 0.00058
Ga4 0.00004 0.00181 -0.00014
Br1 -0.00047 0.00022 0.00072
Br2 -0.00060 0.00119 -0.00084
Br3 0.00066 -0.00042 -0.00105
Br4 -0.01029 -0.00467 0.00037
Br5 0.00066 -0.00123 0.00074
Br6 -0.00074 -0.00329 0.00147
Br7 -0.00032 0.00061 0.00017
Br8 -0.00096 0.00082 0.00140
Br9 -0.00120 0.00038 -0.00010
Br10 -0.00082 -0.00070 0.00068
Br11 0.00061 -0.00080 -0.00026
Br12 0.00109 -0.00057 0.00008
Br13 -0.00251 0.00301 -0.00649
Br14 0.00127 0.00465 0.00018
Br15 0.00085 0.00045 -0.00099
Br16 -0.00046 0.00038 0.00000
Br17 -0.00064 -0.00026 -0.00061
Br18 0.00050 0.00028 -0.00087
Br19 0.00003 0.00009 -0.00064
Br20 -0.00028 0.00022 0.00040
Br21 -0.00004 -0.00044 0.00126
Br22 -0.00093 -0.00102 -0.00034
Br23 -0.00109 -0.00147 -0.00225
Br24 0.00009 -0.00016 0.00049
Br25 0.00154 -0.00046 -0.00048
Br26 0.04608 0.02590 -0.00723
Br27 -0.00350 -0.00132 0.00151
Br28 0.00015 0.00078 0.00107
Br29 0.00000 -0.00015 -0.00006
Br30 -0.00061 0.00090 0.00073
Br31 0.00111 0.00169 -0.00055
Br32 -0.00013 -0.00022 -0.00003
Ag1 -0.00034 0.00122 -0.00069
Ag2 -0.00007 -0.00232 0.00065
Ag3 -0.00020 0.00036 -0.00033
Ag4 0.00002 -0.00030 0.00044

Br26 moved by 0.00154 0.01492 0.00000
O1 -0.00004 -0.00203 -0.00196
O2 0.00085 0.00286 0.00248
O3 0.00023 0.00031 0.00017
O4 0.00581 0.00626 -0.01265
Al1 0.00009 0.00298 0.00544
Al2 -0.00013 -0.00225 -0.00151
Al3 0.00160 -0.00113 0.00026
Al4 -0.00046 0.01732 -0.02385
Cr1 0.00033 -0.00188 -0.00081
Cr2 -0.00138 0.00178 0.00036
Cr3 0.01589 0.03577 -0.00999
Cr4 -0.00037 -0.00217 -0.00066
Ga1 -0.00055 0.00097 0.00140
Ga2 -0.00025 -0.00207 -0.00200
Ga3 -0.00065 -0.00301 -0.00076
Ga4 0.00078 0.00250 -0.00010
Br1 -0.00013 0.00056 0.00067
Br2 -0.00053 0.00132 -0.00060
Br3 0.00160 -0.00123 -0.00240
Br4 0.00282 -0.00150 0.00010
Br5 0.00044 -0.00120 0.00065
Br6 0.00355 0.00321 -0.00380
Br7 -0.00051 0.00070 0.00005
Br8 -0.00097 0.00071 0.00149
Br9 -0.00096 0.00097 -0.00022
Br10 -0.00023 0.00035 0.00050
Br11 0.00026 -0.00050 -0.00018
Br12 0.00113 -0.00058 0.00028
Br13 -0.00028 -0.00205 -0.00112
Br14 -0.00150 0.01083 -0.00002
Br15 0.00048 0.00003 -0.00039
Br16 -0.00064 0.00054 -0.00019
Br17 -0.00059 -0.00101 -0.00046
Br18 -0.00036 0.00077 -0.00200
Br19 -0.00008 0.00039 -0.00041
Br20 -0.00056 0.00049 0.00053
Br21 -0.00003 -0.00052 0.00135
Br22 0.00222 0.00302 0.00115
Br23 0.00231 0.00085 0.00235
Br24 -0.00021 -0.00011 0.00067
Br25 -0.00147 0.00010 0.00542
Br26 -0.03216 -0.07623 0.04174
Br27 0.00243 -0.00208 -0.00121
Br28 0.00016 0.00078 0.00092
Br29 0.00012 0.00080 -0.00018
Br30 -0.00082 0.00111 0.00072
Br31 0.00144 0.00440 -0.00210
Br32 0.00012 -0.00031 0.00013
Ag1 -0.00030 0.00114 -0.00089
Ag2 0.00070 -0.00110 0.00135
Ag3 -0.00016 0.00040 -0.00011
Ag4 0.00096 -0.00124 0.00036

Br26 moved by -0.00154 -0.01492 0.00000
O1 -0.00012 -0.00116 -0.00278
O2 -0.00066 0.00036 0.00225
O3 -0.00018 -0.00032 0.00075
O4 -0.00587 -0.00621 0.01184
Al1 -0.00052 0.00156 -0.00213
Al2 0.00051 -0.00234 -0.00180
Al3 0.00126 -0.00081 -0.00081
Al4 -0.00239 -0.01506 0.02437
Cr1 0.00051 0.00148 -0.00226
Cr2 0.00051 -0.00141 0.00273
Cr3 -0.01729 -0.03556 0.01140
Cr4 -0.00012 -0.00070 -0.00031
Ga1 0.00017 0.00002 0.00219
Ga2 0.00062 0.00107 -0.00160
Ga3 -0.00002 -0.00144 0.00093
Ga4 -0.00012 0.00196 -0.00008
Br1 -0.00054 0.00020 0.00081
Br2 -0.00060 0.00118 -0.00092
Br3 0.00048 -0.00031 -0.00075
Br4 -0.00210 0.00029 -0.00034
Br5 0.00069 -0.00131 0.00088
Br6 -0.00293 -0.00404 0.00239
Br7 -0.00018 0.00055 0.00019
Br8 -0.00110 0.00084 0.00165
Br9 -0.00114 -0.00004 -0.00020
Br10 -0.00097 -0.00101 0.00070
Br11 0.00067 -0.00083 -0.00032
Br12 0.00097 -0.00035 0.00014
Br13 0.00130 0.00124 0.00125
Br14 0.00061 -0.00981 0.00053
Br15 0.00074 0.00063 -0.00082
Br16 -0.00041 0.00030 0.00000
Br17 -0.00032 -0.00047 -0.00022
Br18 0.00057 0.00012 -0.00066
Br19 0.00002 -0.00005 -0.00069
Br20 -0.00001 -0.00002 0.00031
Br21 -0.00017 -0.00036 0.00131
Br22 -0.00126 -0.00147 -0.00043
Br23 -0.00173 -0.00131 -0.00322
Br24 0.00027 -0.00023 0.00042
Br25 0.00105 -0.00148 -0.00737
Br26 0.03160 0.07499 -0.04060
Br27 -0.00125 0.00009 -0.00018
Br28 0.00027 0.00057 0.00102
Br29 0.00010 -0.00047 -0.00003
Br30 -0.00039 0.00085 0.00069
Br31 0.00103 -0.00051 0.00039
Br32 -0.00034 -0.00002 0.00008
Ag1 -0.00028 0.00118 -0.00068
Ag2 -0.00012 -0.00124 0.00023
Ag3 -0.00023 0.00054 -0.00078
Ag4 -0.00057 0.00032 0.00052

Br26 moved by 0.00053 0.00501 0.01413
O1 0.00011 -0.00153 -0.00130
O2 0.00016 0.00189 0.00183
O3 -0.00015 -0.00029 0.00117
O4 -0.00990 -0.01656 0.00602
Al1 0.00196 0.00542 0.00292
Al2 0.00003 -0.00210 -0.00276
Al3 0.00144 -0.00083 -0.00094
Al4 0.00207 -0.01110 0.07606
Cr1 0.00033 -0.00063 -0.00104
Cr2 -0.00183 0.00028 0.00084
Cr3 0.00132 0.00386 0.01532
Cr4 0.00025 -0.00123 -0.00065
Ga1 -0.00052 0.00015 0.00079
Ga2 0.00026 -0.00089 -0.00123
Ga3 -0.00039 -0.00270 0.00090
Ga4 0.00103 0.00169 -0.00181
Br1 -0.00031 0.00030 0.00109
Br2 -0.00089 0.00151 -0.00091
Br3 0.00097 -0.00126 -0.00181
Br4 0.00105 -0.00122 -0.00103
Br5 0.00059 -0.00124 0.00113
Br6 0.00124 0.00069 -0.00421
Br7 -0.00046 0.00069 0.00002
Br8 -0.00112 0.00074 0.00192
Br9 -0.00090 0.00042 -0.00044
Br10 -0.00053 -0.00014 0.00035
Br11 0.00038 -0.00064 -0.00016
Br12 0.00101 -0.00028 0.00045
Br13 0.00455 -0.00431 0.00535
Br14 -0.00162 0.00491 -0.00156
Br15 0.00089 0.00035 -0.00025
Br16 -0.00047 0.00034 0.00003
Br17 -0.00016 -0.00037 0.00091
Br18 0.00000 -0.00012 -0.00139
Br19 0.00010 0.00034 -0.00065
Br20 -0.00041 0.00034 0.00040
Br21 -0.00003 -0.00063 0.00172
Br22 0.00162 0.00198 0.00046
Br23 0.00406 0.00353 0.00208
Br24 -0.00065 0.00020 0.00109
Br25 -0.00227 0.00405 0.01085
Br26 -0.00421 0.01175 -0.11364
Br27 -0.00116 -0.00140 0.00020
Br28 0.00020 0.00071 0.00107
Br29 -0.00001 0.00057 -0.00026
Br30 -0.00070 0.00105 0.00064
Br31 0.00104 0.00156 -0.00064
Br32 0.00007 -0.00016 0.00016
Ag1 -0.00015 0.00115 -0.00119
Ag2 0.00067 0.00025 0.00181
Ag3 -0.00019 0.00050 -0.00088
Ag4 0.00161 -0.00161 0.00115

Br26 moved by -0.00053 -0.00501 -0.01413
O1 -0.00027 -0.00166 -0.00342
O2 0.00002 0.00132 0.00290
O3 0.00019 0.00027 -0.00023
O4 0.00988 0.01651 -0.00693
Al1 -0.00235 -0.00084 0.00043
Al2 0.00035 -0.00249 -0.00056
Al3 0.00142 -0.00112 0.00039
Al4 -0.00465 0.01146 -0.07051
Cr1 0.00050 0.00025 -0.00203
Cr2 0.00098 0.00007 0.00224
Cr3 -0.00083 -0.00102 -0.01452
Cr4 -0.00073 -0.00164 -0.00032
Ga1 0.00015 0.00084 0.00279
Ga2 0.00010 -0.00011 -0.00236
Ga3 -0.00027 -0.00175 -0.00071
Ga4 -0.00036 0.00277 0.00162
Br1 -0.00037 0.00045 0.00039
Br2 -0.00025 0.00100 -0.00062
Br3 0.00111 -0.00029 -0.00135
Br4 -0.00031 -0.00002 0.00080
Br5 0.00054 -0.00126 0.00039
Br6 -0.00054 -0.00143 0.00273
Br7 -0.00023 0.00056 0.00022
Br8 -0.00095 0.00080 0.00123
Br9 -0.00119 0.00051 0.00002
Br10 -0.00067 -0.00053 0.00085
Br11 0.00055 -0.00070 -0.00033
Br12 0.00109 -0.00065 -0.00003
Br13 -0.00346 0.00343 -0.00513
Br14 0.00070 -0.00355 0.00208
Br15 0.00032 0.00031 -0.00095
Br16 -0.00058 0.00050 -0.00022
Br17 -0.00078 -0.00111 -0.00162
Br18 0.00021 0.00101 -0.00127
Br19 -0.00015 0.00000 -0.00045
Br20 -0.00016 0.00013 0.00045
Br21 -0.00017 -0.00025 0.00094
Br22 -0.00068 -0.00046 0.00023
Br23 -0.00359 -0.00410 -0.00299
Br24 0.00071 -0.00054 0.00000
Br25 0.00180 -0.00530 -0.01252
Br26 0.00145 -0.01388 0.11011
Br27 0.00237 -0.00056 -0.00158
Br28 0.00022 0.00064 0.00088
Br29 0.00022 -0.00024 0.00005
Br30 -0.00050 0.00090 0.00077
Br31 0.00142 0.00222 -0.00100
Br32 -0.00028 -0.00017 0.00006
Ag1 -0.00043 0.00117 -0.00038
Ag2 -0.00008 -0.00257 -0.00024
Ag3 -0.00020 0.00043 -0.00001
Ag4 -0.00122 0.00068 -0.00025

Br27 moved by 0.01500 0.00004 0.00003
O1 -0.00029 -0.00399 -0.00668
O2 -0.00040 0.00110 0.00221
O3 -0.00005 -0.00066 0.00045
O4 0.00064 0.00056 0.00063
Al1 -0.00030 0.00258 0.00086
Al2 0.00020 -0.00189 -0.00177
Al3 0.00049 0.00029 0.00023
Al4 -0.00154 0.00009 0.00061
Cr1 0.00103 0.00038 -0.00080
Cr2 0.05277 -0.03017 -0.00513
Cr3 -0.00125 0.00039 -0.00175
Cr4 -0.00116 -0.00047 -0.00036
Ga1 0.00342 0.00006 0.00350
Ga2 0.00038 -0.00005 -0.00174
Ga3 0.00042 -0.00187 0.00070
Ga4 0.00125 0.00178 0.00259
Br1 -0.00038 0.00010 0.00077
Br2 -0.00085 0.00135 -0.00091
Br3 0.00098 -0.00076 -0.00138
Br4 0.00607 -0.00365 0.00388
Br5 0.00084 -0.00065 0.00039
Br6 0.00039 -0.00032 -0.00050
Br7 -0.00034 -0.00053 -0.00049
Br8 -0.00104 0.00069 0.00163
Br9 -0.00100 0.00029 -0.00024
Br10 -0.00074 -0.00052 0.00062
Br11 0.00085 -0.00122 -0.00026
Br12 0.00070 -0.00045 -0.00005
Br13 0.00059 -0.00022 0.00020
Br14 0.00005 0.00030 0.00087
Br15 -0.00121 -0.00072 -0.00151
Br16 -0.00019 0.00020 -0.00014
Br17 0.00851 -0.00033 -0.00479
Br18 0.00019 0.00030 -0.00105
Br19 -0.00001 -0.00002 -0.00077
Br20 -0.00025 0.00016 0.00033
Br21 -0.00002 -0.00050 0.00134
Br22 -0.00009 0.00017 -0.00051
Br23 0.00391 -0.00316 0.00029
Br24 0.00018 -0.00024 0.00003
Br25 -0.00024 -0.00055 -0.00101
Br26 0.00286 -0.00049 -0.00166
Br27 -0.08151 0.04073 -0.00375
Br28 0.00220 -0.00095 0.00263
Br29 0.00007 0.00010 -0.00010
Br30 -0.00034 0.00136 0.00094
Br31 0.00124 0.00168 -0.00085
Br32 -0.00036 0.00395 0.00207
Ag1 -0.00022 0.00140 -0.00064
Ag2 0.00023 -0.00116 0.00040
Ag3 0.00304 -0.00397 0.01027
Ag4 0.00026 -0.00050 0.00041

Br27 moved by -0.01500 -0.00004 -0.00003
O1 0.00006 0.00082 0.00188
O2 0.00058 0.00209 0.00252
O3 0.00009 0.00064 0.00049
O4 -0.00068 -0.00056 -0.00154
Al1 -0.00008 0.00201 0.00245
Al2 0.00018 -0.00269 -0.00155
Al3 0.00237 -0.00224 -0.00079
Al4 -0.00135 0.00184 -0.00007
Cr1 -0.00020 -0.00075 -0.00227
Cr2 -0.05069 0.02820 0.00783
Cr3 0.00172 0.00252 0.00268
Cr4 0.00065 -0.00239 -0.00061
Ga1 -0.00377 0.00091 0.00010
Ga2 -0.00001 -0.00094 -0.00185
Ga3 -0.00107 -0.00258 -0.00050
Ga4 -0.00055 0.00263 -0.00276
Br1 -0.00030 0.00064 0.00071
Br2 -0.00029 0.00115 -0.00062
Br3 0.00109 -0.00078 -0.00177
Br4 -0.00527 0.00231 -0.00398
Br5 0.00024 -0.00184 0.00118
Br6 0.00028 -0.00046 -0.00098
Br7 -0.00033 0.00174 0.00073
Br8 -0.00103 0.00086 0.00153
Br9 -0.00109 0.00063 -0.00018
Br10 -0.00046 -0.00015 0.00058
Br11 0.00008 -0.00012 -0.00024
Br12 0.00139 -0.00047 0.00047
Br13 0.00045 -0.00061 -0.00001
Br14 -0.00096 0.00105 -0.00038
Br15 0.00234 0.00143 0.00029
Br16 -0.00086 0.00064 -0.00005
Br17 -0.00910 -0.00110 0.00396
Br18 0.00002 0.00058 -0.00161
Br19 -0.00005 0.00036 -0.00033
Br20 -0.00032 0.00031 0.00052
Br21 -0.00019 -0.00039 0.00131
Br22 0.00100 0.00131 0.00117
Br23 -0.00320 0.00260 -0.00113
Br24 -0.00013 -0.00009 0.00106
Br25 -0.00018 -0.00079 -0.00093
Br26 -0.00549 -0.00332 0.00342
Br27 0.07939 -0.04026 0.00291
Br28 -0.00182 0.00234 -0.00071
Br29 0.00015 0.00023 -0.00011
Br30 -0.00085 0.00061 0.00048
Br31 0.00122 0.00212 -0.00080
Br32 0.00015 -0.00427 -0.00186
Ag1 -0.00036 0.00092 -0.00093
Ag2 0.00035 -0.00116 0.00117
Ag3 -0.00330 0.00491 -0.01138
Ag4 0.00013 -0.00044 0.00048

Br27 moved by 0.00154 0.01492 0.00000
O1 -0.00375 -0.00038 0.00160
O2 0.00037 0.00190 0.00248
O3 0.00010 0.00051 0.00031
O4 -0.00041 -0.00039 -0.00099
Al1 -0.00006 0.00215 0.00207
Al2 0.00020 -0.00287 -0.00148
Al3 0.00200 -0.00195 -0.00053
Al4 -0.00132 0.00147 -0.00011
Cr1 0.00024 -0.00051 -0.00216
Cr2 -0.02316 0.02790 0.00636
Cr3 0.00087 0.00229 0.00208
Cr4 0.00089 -0.00201 -0.00049
Ga1 -0.00049 -0.00001 -0.00007
Ga2 0.00014 -0.00085 -0.00165
Ga3 -0.00084 -0.00225 -0.00035
Ga4 0.00021 0.00438 -0.00143
Br1 -0.00025 0.00073 0.00060
Br2 -0.00043 0.00113 -0.00064
Br3 0.00103 -0.00075 -0.00165
Br4 -0.00149 -0.00042 -0.00163
Br5 0.00172 -0.00198 -0.00030
Br6 0.00029 -0.00053 -0.00085
Br7 -0.00122 0.00637 0.00053
Br8 -0.00105 0.00089 0.00156
Br9 -0.00110 0.00060 -0.00023
Br10 -0.00050 -0.00021 0.00055
Br11 -0.00007 -0.00023 -0.00025
Br12 0.00100 -0.00022 0.00049
Br13 0.00052 -0.00056 0.00016
Br14 -0.00079 0.00063 -0.00009
Br15 -0.00339 0.01067 0.00025
Br16 -0.00076 0.00063 -0.00006
Br17 0.00329 -0.00250 -0.00110
Br18 0.00004 0.00054 -0.00150
Br19 -0.00009 0.00029 -0.00031
Br20 -0.00032 0.00027 0.00053
Br21 -0.00018 -0.00030 0.00128
Br22 0.00044 0.00201 0.00251
Br23 -0.00260 -0.00009 -0.00100
Br24 0.00002 -0.00046 0.00070
Br25 -0.00020 -0.00076 -0.00094
Br26 -0.00045 -0.00286 0.00049
Br27 0.03209 -0.04878 -0.00572
Br28 -0.00117 0.00137 0.00004
Br29 0.00012 0.00026 -0.00011
Br30 -0.00020 0.00141 0.00114
Br31 0.00130 0.00200 -0.00079
Br32 0.00093 0.00171 0.00176
Ag1 -0.00020 0.00083 -0.00080
Ag2 0.00034 -0.00119 0.00106
Ag3 -0.00182 0.00051 -0.00163
Ag4 0.00016 -0.00037 0.00030

Br27 moved by -0.00154 -0.01492 0.00000
O1 0.00362 -0.00279 -0.00640
O2 -0.00019 0.00130 0.00225
O3 -0.00006 -0.00053 0.00062
O4 0.00037 0.00039 0.00006
Al1 -0.00032 0.00244 0.00125
Al2 0.00018 -0.00172 -0.00184
Al3 0.00086 0.00001 -0.00002
Al4 -0.00154 0.00047 0.00068
Cr1 0.00060 0.00014 -0.00092
Cr2 0.02326 -0.02799 -0.00333
Cr3 -0.00038 0.00061 -0.00114
Cr4 -0.00136 -0.00084 -0.00048
Ga1 0.00014 0.00097 0.00365
Ga2 0.00023 -0.00014 -0.00195
Ga3 0.00017 -0.00220 0.00053
Ga4 0.00046 0.00006 0.00124
Br1 -0.00043 0.00002 0.00087
Br2 -0.00071 0.00138 -0.00089
Br3 0.00105 -0.00080 -0.00150
Br4 0.00216 -0.00083 0.00140
Br5 -0.00058 -0.00052 0.00185
Br6 0.00039 -0.00023 -0.00063
Br7 0.00051 -0.00490 -0.00030
Br8 -0.00103 0.00065 0.00159
Br9 -0.00100 0.00033 -0.00019
Br10 -0.00070 -0.00045 0.00065
Br11 0.00099 -0.00110 -0.00025
Br12 0.00109 -0.00070 -0.00007
Br13 0.00053 -0.00028 0.00002
Br14 -0.00013 0.00072 0.00058
Br15 0.00476 -0.01042 -0.00146
Br16 -0.00029 0.00021 -0.00012
Br17 -0.00422 0.00105 0.00041
Br18 0.00017 0.00034 -0.00116
Br19 0.00003 0.00005 -0.00079
Br20 -0.00024 0.00020 0.00031
Br21 -0.00003 -0.00059 0.00138
Br22 0.00046 -0.00051 -0.00178
Br23 0.00324 -0.00037 0.00015
Br24 0.00004 0.00012 0.00040
Br25 -0.00022 -0.00059 -0.00101
Br26 -0.00200 -0.00091 0.00114
Br27 -0.03216 0.04743 0.00421
Br28 0.00158 -0.00001 0.00190
Br29 0.00009 0.00006 -0.00010
Br30 -0.00099 0.00056 0.00028
Br31 0.00116 0.00179 -0.00085
Br32 -0.00116 -0.00201 -0.00157
Ag1 -0.00038 0.00149 -0.00077
Ag2 0.00024 -0.00113 0.00051
Ag3 0.00151 0.00032 0.00098
Ag4 0.00023 -0.00056 0.00059

Br27 moved by 0.00053 0.00501 0.01413
O1 -0.00857 0.00476 0.00056
O2 0.00045 0.00200 0.00260
O3 0.00001 0.00009 0.00020
O4 0.00013 -0.00039 -0.00003
Al1 -0.00007 0.00249 0.00111
Al2 0.00019 -0.00257 -0.00142
Al3 0.00138 -0.00101 -0.00020
Al4 -0.00148 0.00086 -0.00056
Cr1 0.00048 -0.00090 -0.00151
Cr2 -0.01486 0.01512 0.01985
Cr3 -0.00071 0.00341 0.00215
Cr4 0.00012 -0.00166 -0.00027
Ga1 0.00074 -0.00175 0.00263
Ga2 0.00011 -0.00068 -0.00217
Ga3 -0.00127 -0.00259 -0.00123
Ga4 0.00220 0.00286 -0.00028
Br1 -0.00027 0.00055 0.00061
Br2 -0.00042 0.00120 -0.00045
Br3 0.00095 -0.00073 -0.00145
Br4 0.00651 -0.00456 0.00106
Br5 -0.00142 -0.00159 0.00464
Br6 0.00016 -0.00066 -0.00054
Br7 -0.00071 0.00200 -0.00030
Br8 -0.00102 0.00081 0.00156
Br9 -0.00100 0.00042 -0.00008
Br10 -0.00055 -0.00023 0.00062
Br11 0.00028 -0.00052 -0.00030
Br12 0.00080 -0.00003 0.00018
Br13 0.00056 -0.00042 0.00009
Br14 0.00002 0.00027 -0.00001
Br15 -0.00063 0.00346 -0.00202
Br16 -0.00068 0.00058 -0.00011
Br17 -0.00273 -0.00114 -0.00073
Br18 0.00011 0.00038 -0.00121
Br19 -0.00016 0.00048 -0.00001
Br20 -0.00037 0.00027 0.00032
Br21 -0.00012 -0.00032 0.00128
Br22 0.00045 0.00357 0.00458
Br23 -0.00071 -0.00033 -0.00265
Br24 -0.00028 -0.00018 0.00063
Br25 -0.00025 -0.00053 -0.00080
Br26 -0.00311 -0.00249 0.00178
Br27 0.00866 -0.02171 -0.07526
Br28 -0.00065 0.00157 0.00190
Br29 0.00015 0.00023 0.00004
Br30 -0.00025 0.00151 0.00129
Br31 0.00123 0.00194 -0.00089
Br32 0.00153 0.00612 0.00350
Ag1 -0.00017 0.00098 -0.00067
Ag2 0.00024 -0.00100 0.00068
Ag3 0.01481 -0.00946 0.04113
Ag4 0.00021 -0.00051 0.00012

Br27 moved by -0.00053 -0.00501 -0.01413
O1 0.00860 -0.00810 -0.00548
O2 -0.00027 0.00121 0.00213
O3 0.00001 -0.00012 0.00073
O4 -0.00017 0.00038 -0.00088
Al1 -0.00032 0.00210 0.00219
Al2 0.00019 -0.00200 -0.00189
Al3 0.00147 -0.00087 -0.00030
Al4 -0.00138 0.00107 0.00110
Cr1 0.00036 0.00052 -0.00157
Cr2 0.01408 -0.01475 -0.01660
Cr3 0.00119 -0.00047 -0.00118
Cr4 -0.00060 -0.00120 -0.00068
Ga1 -0.00108 0.00270 0.00094
Ga2 0.00026 -0.00031 -0.00143
Ga3 0.00059 -0.00187 0.00139
Ga4 -0.00151 0.00155 0.00009
Br1 -0.00041 0.00020 0.00086
Br2 -0.00071 0.00130 -0.00108
Br3 0.00113 -0.00082 -0.00170
Br4 -0.00574 0.00323 -0.00127
Br5 0.00260 -0.00088 -0.00320
Br6 0.00052 -0.00012 -0.00093
Br7 0.00002 -0.00075 0.00054
Br8 -0.00106 0.00073 0.00159
Br9 -0.00109 0.00050 -0.00034
Br10 -0.00065 -0.00044 0.00058
Br11 0.00065 -0.00082 -0.00020
Br12 0.00129 -0.00090 0.00024
Br13 0.00048 -0.00042 0.00009
Br14 -0.00092 0.00106 0.00049
Br15 0.00184 -0.00278 0.00083
Br16 -0.00035 0.00024 -0.00008
Br17 0.00179 -0.00030 0.00007
Br18 0.00010 0.00050 -0.00144
Br19 0.00009 -0.00013 -0.00107
Br20 -0.00020 0.00020 0.00052
Br21 -0.00008 -0.00057 0.00137
Br22 0.00043 -0.00195 -0.00372
Br23 0.00132 -0.00014 0.00181
Br24 0.00033 -0.00015 0.00046
Br25 -0.00017 -0.00081 -0.00113
Br26 0.00062 -0.00131 -0.00013
Br27 -0.00676 0.01924 0.07642
Br28 0.00111 -0.00027 0.00002
Br29 0.00007 0.00009 -0.00025
Br30 -0.00094 0.00046 0.00014
Br31 0.00123 0.00184 -0.00077
Br32 -0.00182 -0.00657 -0.00337
Ag1 -0.00041 0.00134 -0.00090
Ag2 0.00034 -0.00131 0.00089
Ag3 -0.01625 0.01110 -0.04464
Ag4 0.00018 -0.00042 0.00076

Br29 moved by 0.01500 0.00004 0.00003
O1 -0.00047 -0.00174 -0.00198
O2 0.01433 0.00765 0.00763
O3 0.00035 0.00018 0.00053
O4 0.00007 -0.00030 -0.00061
Al1 -0.00006 0.00182 0.00121
Al2 -0.00056 -0.00208 -0.00175
Al3 0.00142 -0.00141 -0.00035
Al4 -0.00244 0.00228 0.00118
Cr1 -0.00019 -0.00182 -0.00583
Cr2 -0.00016 0.00033 0.00142
Cr3 -0.00044 0.00144 0.00077
Cr4 -0.00080 -0.00153 -0.00043
Ga1 -0.00017 0.00080 0.00158
Ga2 0.11526 -0.04013 0.03155
Ga3 -0.00250 -0.00584 0.00376
Ga4 0.00180 0.00160 -0.00107
Br1 -0.00020 0.00044 0.00075
Br2 0.00005 0.00230 -0.00172
Br3 0.00083 -0.00078 -0.00145
Br4 0.00040 -0.00060 -0.00018
Br5 0.00038 -0.00114 0.00058
Br6 0.00086 -0.00005 -0.00080
Br7 -0.00004 0.00065 0.00073
Br8 -0.00063 0.00054 0.00134
Br9 0.00552 -0.00609 0.00039
Br10 0.00262 -0.00152 0.00412
Br11 0.00055 -0.00069 -0.00021
Br12 0.00105 -0.00053 0.00020
Br13 0.00120 -0.00126 0.00008
Br14 -0.00015 0.00042 0.00015
Br15 0.00054 0.00021 -0.00049
Br16 -0.00055 0.00050 -0.00008
Br17 -0.00055 -0.00069 -0.00008
Br18 0.00089 0.00068 -0.00150
Br19 0.00273 -0.00034 -0.00054
Br20 0.00029 -0.00004 0.00057
Br21 0.00009 -0.00056 0.00146
Br22 0.00091 0.00171 0.00054
Br23 0.00027 -0.00020 -0.00043
Br24 -0.00058 -0.00028 0.00165
Br25 0.00105 -0.00251 -0.00112
Br26 -0.00113 -0.00189 0.00070
Br27 0.00056 -0.00096 -0.00066
Br28 0.00016 0.00075 0.00095
Br29 -0.14440 0.03720 -0.04513
Br30 -0.00083 0.00206 0.00214
Br31 0.00125 0.00212 -0.00072
Br32 -0.00010 -0.00022 0.00013
Ag1 -0.00022 0.00117 -0.00079
Ag2 -0.00098 -0.00044 0.00072
Ag3 -0.00030 0.00048 -0.00051
Ag4 0.00298 0.00829 0.00159

Br29 moved by -0.01500 -0.00004 -0.00003
O1 0.00031 -0.00144 -0.00275
O2 -0.01453 -0.00458 -0.00306
O3 -0.00032 -0.00020 0.00041
O4 -0.00011 0.00031 -0.00033
Al1 -0.00031 0.00275 0.00211
Al2 0.00094 -0.00251 -0.00157
Al3 0.00144 -0.00053 -0.00021
Al4 -0.00042 -0.00035 -0.00063
Cr1 0.00098 0.00146 0.00278
Cr2 -0.00070 0.00001 0.00168
Cr3 0.00094 0.00146 0.00019
Cr4 0.00032 -0.00133 -0.00052
Ga1 -0.00021 0.00019 0.00201
Ga2 -0.12195 0.04233 -0.03795
Ga3 0.00181 0.00144 -0.00360
Ga4 -0.00114 0.00284 0.00089
Br1 -0.00048 0.00030 0.00073
Br2 -0.00116 0.00019 0.00019
Br3 0.00124 -0.00076 -0.00170
Br4 0.00027 -0.00067 -0.00006
Br5 0.00075 -0.00136 0.00096
Br6 -0.00018 -0.00071 -0.00068
Br7 -0.00065 0.00059 -0.00050
Br8 -0.00145 0.00101 0.00181
Br9 -0.00774 0.00719 -0.00079
Br10 -0.00385 0.00088 -0.00299
Br11 0.00038 -0.00065 -0.00029
Br12 0.00104 -0.00040 0.00022
Br13 -0.00016 0.00042 0.00011
Br14 -0.00077 0.00093 0.00034
Br15 0.00067 0.00046 -0.00072
Br16 -0.00049 0.00034 -0.00010
Br17 -0.00036 -0.00078 -0.00060
Br18 -0.00068 0.00021 -0.00116
Br19 -0.00268 0.00064 -0.00052
Br20 -0.00084 0.00050 0.00026
Br21 -0.00030 -0.00033 0.00120
Br22 -0.00001 -0.00022 0.00014
Br23 0.00031 -0.00025 -0.00042
Br24 0.00062 -0.00005 -0.00056
Br25 -0.00149 0.00119 -0.00082
Br26 -0.00135 -0.00189 0.00095
Br27 0.00064 -0.00100 -0.00074
Br28 0.00026 0.00059 0.00099
Br29 0.15206 -0.04004 0.04789
Br30 -0.00034 -0.00011 -0.00071
Br31 0.00121 0.00166 -0.00093
Br32 -0.00012 -0.00011 0.00008
Ag1 -0.00036 0.00114 -0.00077
Ag2 0.00157 -0.00189 0.00086
Ag3 -0.00010 0.00045 -0.00038
Ag4 -0.00254 -0.00934 -0.00074

Br29 moved by 0.00154 0.01492 0.00000
O1 0.00006 -0.00148 -0.00258
O2 0.00505 0.00036 0.00418
O3 -0.00010 -0.00016 0.00084
O4 0.00041 0.00120 -0.00022
Al1 -0.00048 0.00079 0.00150
Al2 0.00092 -0.00256 -0.00203
Al3 0.00129 -0.00073 -0.00068
Al4 -0.00086 -0.00137 -0.00140
Cr1 -0.00046 0.00254 -0.00301
Cr2 -0.00033 -0.00027 0.00173
Cr3 -0.00036 0.00000 0.00100
Cr4 -0.00047 -0.00091 -0.00068
Ga1 -0.00008 0.00028 0.00229
Ga2 -0.02189 0.01550 -0.00896
Ga3 -0.00207 -0.00139 -0.00037
Ga4 -0.00036 0.00262 0.00013
Br1 -0.00048 0.00028 0.00088
Br2 0.00244 0.00259 -0.00173
Br3 0.00097 -0.00041 -0.00144
Br4 0.00004 -0.00043 -0.00011
Br5 0.00076 -0.00139 0.00076
Br6 0.00134 0.00169 -0.00157
Br7 -0.00014 0.00037 0.00031
Br8 -0.00145 0.00107 0.00198
Br9 -0.01021 0.00662 0.00055
Br10 -0.00368 -0.00152 -0.00236
Br11 0.00067 -0.00084 -0.00019
Br12 0.00097 -0.00037 0.00010
Br13 -0.00019 0.00081 0.00019
Br14 -0.00063 0.00088 0.00034
Br15 0.00064 0.00045 -0.00075
Br16 -0.00044 0.00037 -0.00003
Br17 -0.00026 -0.00065 -0.00036
Br18 -0.00016 0.00095 -0.00111
Br19 -0.00010 -0.00003 -0.00074
Br20 0.00008 -0.00003 0.00051
Br21 -0.00027 -0.00028 0.00128
Br22 0.00051 0.00055 0.00073
Br23 0.00014 -0.00015 -0.00063
Br24 0.00002 0.00017 -0.00052
Br25 -0.00223 0.00402 -0.00041
Br26 -0.00092 -0.00129 0.00101
Br27 0.00053 -0.00087 -0.00066
Br28 0.00023 0.00059 0.00100
Br29 0.02349 -0.03929 0.00476
Br30 0.00341 0.00251 0.00682
Br31 0.00128 0.00176 -0.00076
Br32 -0.00016 -0.00012 0.00001
Ag1 -0.00025 0.00107 -0.00075
Ag2 0.00143 -0.00233 0.00123
Ag3 -0.00017 0.00054 -0.00050
Ag4 0.00253 0.00830 0.00045

Br29 moved by -0.00154 -0.01492 0.00000
O1 -0.00022 -0.00170 -0.00216
O2 -0.00478 0.00291 0.00056
O3 0.00013 0.00015 0.00010
O4 -0.00046 -0.00120 -0.00070
Al1 0.00010 0.00380 0.00181
Al2 -0.00055 -0.00202 -0.00129
Al3 0.00157 -0.00122 0.00012
Al4 -0.00200 0.00332 0.00198
Cr1 0.00128 -0.00294 -0.00011
Cr2 -0.00052 0.00062 0.00137
Cr3 0.00084 0.00289 -0.00005
Cr4 -0.00001 -0.00195 -0.00028
Ga1 -0.00029 0.00071 0.00129
Ga2 0.02231 -0.01692 0.00538
Ga3 0.00138 -0.00309 0.00062
Ga4 0.00103 0.00183 -0.00032
Br1 -0.00020 0.00047 0.00060
Br2 -0.00364 -0.00013 0.00023
Br3 0.00111 -0.00114 -0.00171
Br4 0.00064 -0.00084 -0.00013
Br5 0.00038 -0.00111 0.00077
Br6 -0.00064 -0.00239 0.00006
Br7 -0.00054 0.00088 -0.00006
Br8 -0.00063 0.00047 0.00117
Br9 0.00800 -0.00563 -0.00093
Br10 0.00251 0.00083 0.00357
Br11 0.00026 -0.00050 -0.00031
Br12 0.00112 -0.00056 0.00033
Br13 0.00124 -0.00166 -0.00001
Br14 -0.00029 0.00047 0.00016
Br15 0.00057 0.00022 -0.00045
Br16 -0.00060 0.00048 -0.00015
Br17 -0.00066 -0.00082 -0.00032
Br18 0.00038 -0.00006 -0.00154
Br19 0.00007 0.00036 -0.00037
Br20 -0.00064 0.00050 0.00034
Br21 0.00007 -0.00060 0.00138
Br22 0.00040 0.00095 -0.00005
Br23 0.00044 -0.00030 -0.00022
Br24 0.00003 -0.00051 0.00164
Br25 0.00187 -0.00548 -0.00153
Br26 -0.00155 -0.00249 0.00064
Br27 0.00067 -0.00109 -0.00074
Br28 0.00019 0.00076 0.00094
Br29 -0.02294 0.04115 -0.00478
Br30 -0.00469 -0.00059 -0.00554
Br31 0.00118 0.00202 -0.00089
Br32 -0.00005 -0.00021 0.00021
Ag1 -0.00033 0.00125 -0.00082
Ag2 -0.00084 0.00001 0.00035
Ag3 -0.00022 0.00039 -0.00039
Ag4 -0.00248 -0.01028 0.00024

Br29 moved by 0.00053 0.00501 0.01413
O1 -0.00013 -0.00178 -0.00199
O2 0.00453 0.00233 0.00036
O3 0.00008 0.00004 0.00096
O4 0.00000 0.00030 -0.00070
Al1 -0.00016 0.00151 0.00214
Al2 0.00042 -0.00252 -0.00240
Al3 0.00128 -0.00115 -0.00087
Al4 -0.00119 0.00041 0.00021
Cr1 -0.00192 -0.00079 -0.00178
Cr2 -0.00024 0.00015 0.00139
Cr3 0.00019 0.00103 0.00065
Cr4 -0.00052 -0.00132 -0.00066
Ga1 -0.00017 0.00069 0.00158
Ga2 0.02751 -0.00812 0.01335
Ga3 -0.00072 -0.00283 0.00159
Ga4 0.00001 0.00267 -0.00123
Br1 -0.00033 0.00046 0.00104
Br2 -0.00040 0.00159 -0.00107
Br3 0.00102 -0.00061 -0.00158
Br4 0.00022 -0.00058 -0.00009
Br5 0.00037 -0.00145 0.00149
Br6 0.00051 -0.00017 -0.00086
Br7 -0.00004 0.00057 0.00034
Br8 -0.00122 0.00092 0.00185
Br9 -0.00628 0.00532 -0.00095
Br10 0.00423 -0.00247 0.00532
Br11 0.00063 -0.00067 -0.00025
Br12 0.00104 -0.00049 0.00023
Br13 0.00027 0.00009 0.00004
Br14 -0.00054 0.00077 0.00026
Br15 0.00053 0.00028 -0.00048
Br16 -0.00048 0.00045 -0.00001
Br17 -0.00032 -0.00072 -0.00005
Br18 0.00000 0.00085 -0.00131
Br19 0.00099 -0.00004 -0.00031
Br20 0.00005 0.00001 0.00046
Br21 -0.00012 -0.00041 0.00149
Br22 0.00077 0.00111 0.00008
Br23 0.00024 -0.00018 -0.00049
Br24 0.00031 -0.00092 0.00174
Br25 -0.00059 0.00055 -0.00098
Br26 -0.00118 -0.00175 0.00076
Br27 0.00058 -0.00096 -0.00054
Br28 0.00008 0.00075 0.00102
Br29 -0.03609 -0.00412 -0.02469
Br30 0.00257 0.00285 0.00561
Br31 0.00138 0.00186 -0.00076
Br32 -0.00010 -0.00025 0.00015
Ag1 -0.00030 0.00115 -0.00099
Ag2 0.00106 -0.00177 0.00127
Ag3 0.00008 0.00055 -0.00079
Ag4 0.00208 0.00680 0.00046

Br29 moved by -0.00053 -0.00501 -0.01413
O1 -0.00003 -0.00140 -0.00274
O2 -0.00431 0.00090 0.00440
O3 -0.00004 -0.00006 -0.00001
O4 -0.00004 -0.00030 -0.00024
Al1 -0.00022 0.00306 0.00118
Al2 -0.00004 -0.00206 -0.00093
Al3 0.00157 -0.00079 0.00030
Al4 -0.00167 0.00153 0.00035
Cr1 0.00275 0.00040 -0.00132
Cr2 -0.00061 0.00019 0.00171
Cr3 0.00031 0.00187 0.00030
Cr4 0.00004 -0.00154 -0.00031
Ga1 -0.00020 0.00031 0.00201
Ga2 -0.02682 0.00716 -0.01644
Ga3 0.00001 -0.00161 -0.00135
Ga4 0.00066 0.00178 0.00102
Br1 -0.00034 0.00028 0.00044
Br2 -0.00072 0.00091 -0.00047
Br3 0.00106 -0.00093 -0.00158
Br4 0.00046 -0.00069 -0.00014
Br5 0.00076 -0.00105 0.00006
Br6 0.00017 -0.00060 -0.00062
Br7 -0.00065 0.00068 -0.00009
Br8 -0.00085 0.00063 0.00130
Br9 0.00419 -0.00441 0.00051
Br10 -0.00548 0.00185 -0.00418
Br11 0.00030 -0.00067 -0.00025
Br12 0.00105 -0.00044 0.00020
Br13 0.00078 -0.00093 0.00014
Br14 -0.00038 0.00059 0.00023
Br15 0.00069 0.00039 -0.00073
Br16 -0.00056 0.00039 -0.00017
Br17 -0.00059 -0.00075 -0.00062
Br18 0.00021 0.00004 -0.00135
Br19 -0.00100 0.00036 -0.00080
Br20 -0.00062 0.00046 0.00038
Br21 -0.00009 -0.00047 0.00117
Br22 0.00014 0.00038 0.00060
Br23 0.00034 -0.00027 -0.00036
Br24 -0.00025 0.00056 -0.00061
Br25 0.00016 -0.00189 -0.00096
Br26 -0.00130 -0.00203 0.00089
Br27 0.00062 -0.00101 -0.00086
Br28 0.00034 0.00060 0.00092
Br29 0.03609 0.00471 0.02399
Br30 -0.00384 -0.00095 -0.00430
Br31 0.00108 0.00192 -0.00088
Br32 -0.00011 -0.00008 0.00006
Ag1 -0.00028 0.00117 -0.00058
Ag2 -0.00048 -0.00055 0.00030
Ag3 -0.00046 0.00038 -0.00010
Ag4 -0.00177 -0.00798 0.00052

Ag1 moved by 0.01500 0.00004 0.00003
O1 0.00081 0.00038 -0.00134
O2 0.00007 0.00189 0.00193
O3 0.00140 0.00141 -0.00111
O4 0.00027 0.00008 -0.00011
Al1 -0.00126 0.00231 0.00136
Al2 0.00893 -0.00769 0.00163
Al3 -0.00318 -0.00364 -0.00186
Al4 -0.00145 0.00094 -0.00077
Cr1 0.00077 -0.00041 -0.00125
Cr2 -0.00137 -0.00015 0.00057
Cr3 0.00006 0.00160 0.00035
Cr4 0.00235 -0.00273 0.00215
Ga1 0.00245 -0.00690 -0.00401
Ga2 0.00004 -0.00064 -0.00177
Ga3 0.00022 -0.00265 0.00071
Ga4 -0.00050 0.00168 0.00045
Br1 -0.00148 0.00022 -0.00037
Br2 -0.00078 0.00155 -0.00117
Br3 0.00186 -0.00086 -0.00169
Br4 0.00057 -0.00067 0.00012
Br5 0.00064 -0.00121 0.00069
Br6 0.00031 -0.00048 -0.00082
Br7 -0.00074 0.00081 -0.00002
Br8 -0.00313 0.00172 0.00173
Br9 -0.00108 0.00053 -0.00022
Br10 -0.00058 -0.00030 0.00061
Br11 0.00406 -0.00265 0.01778
Br12 0.01975 -0.00911 0.01546
Br13 0.00038 -0.00038 0.00039
Br14 -0.00040 0.00065 0.00029
Br15 0.00072 0.00110 0.00062
Br16 0.00213 0.00274 0.00103
Br17 -0.00035 -0.00067 -0.00028
Br18 0.00026 0.00062 -0.00104
Br19 -0.00013 0.00022 -0.00064
Br20 -0.00051 0.00034 0.00019
Br21 0.00641 0.00551 -0.01146
Br22 0.00038 0.00075 0.00011
Br23 0.00066 -0.00031 -0.00051
Br24 0.00034 -0.00021 0.00038
Br25 -0.00001 -0.00091 -0.00065
Br26 -0.00119 -0.00191 0.00098
Br27 0.00067 -0.00090 -0.00060
Br28 0.00082 0.00059 0.00112
Br29 0.00018 0.00020 -0.00013
Br30 -0.00067 0.00104 0.00063
Br31 0.00159 0.00227 -0.00056
Br32 -0.00140 0.00112 0.00052
Ag1 -0.03872 0.01458 -0.02015
Ag2 0.00041 -0.00126 0.00067
Ag3 -0.00030 0.00018 -0.00055
Ag4 -0.00030 -0.00040 0.00063

Ag1 moved by -0.01500 -0.00004 -0.00003
O1 -0.00096 -0.00354 -0.00338
O2 0.00011 0.00131 0.00279
O3 -0.00131 -0.00150 0.00205
O4 -0.00031 -0.00009 -0.00082
Al1 0.00087 0.00228 0.00196
Al2 -0.00847 0.00310 -0.00497
Al3 0.00601 0.00167 0.00130
Al4 -0.00141 0.00100 0.00132
Cr1 0.00007 0.00003 -0.00183
Cr2 0.00051 0.00049 0.00252
Cr3 0.00044 0.00130 0.00059
Cr4 -0.00282 -0.00015 -0.00308
Ga1 -0.00283 0.00789 0.00756
Ga2 0.00033 -0.00035 -0.00181
Ga3 -0.00089 -0.00180 -0.00052
Ga4 0.00115 0.00276 -0.00063
Br1 0.00081 0.00053 0.00185
Br2 -0.00036 0.00095 -0.00036
Br3 0.00022 -0.00068 -0.00146
Br4 0.00010 -0.00060 -0.00036
Br5 0.00050 -0.00129 0.00084
Br6 0.00037 -0.00029 -0.00067
Br7 0.00005 0.00044 0.00026
Br8 0.00106 -0.00017 0.00142
Br9 -0.00101 0.00039 -0.00021
Br10 -0.00062 -0.00036 0.00059
Br11 -0.00336 0.00126 -0.01811
Br12 -0.01886 0.00915 -0.01581
Br13 0.00066 -0.00046 -0.00021
Br14 -0.00052 0.00070 0.00020
Br15 0.00049 -0.00043 -0.00181
Br16 -0.00312 -0.00192 -0.00119
Br17 -0.00056 -0.00080 -0.00039
Br18 -0.00006 0.00026 -0.00162
Br19 0.00007 0.00012 -0.00045
Br20 -0.00005 0.00013 0.00065
Br21 -0.00608 -0.00621 0.01341
Br22 0.00053 0.00074 0.00057
Br23 -0.00008 -0.00014 -0.00034
Br24 -0.00028 -0.00012 0.00072
Br25 -0.00041 -0.00044 -0.00129
Br26 -0.00128 -0.00188 0.00067
Br27 0.00053 -0.00106 -0.00079
Br28 -0.00040 0.00076 0.00082
Br29 0.00004 0.00013 -0.00008
Br30 -0.00054 0.00092 0.00078
Br31 0.00087 0.00151 -0.00108
Br32 0.00116 -0.00143 -0.00030
Ag1 0.03886 -0.01326 0.01986
Ag2 0.00018 -0.00106 0.00090
Ag3 -0.00008 0.00075 -0.00034
Ag4 0.00068 -0.00053 0.00026

Ag1 moved by 0.00154 0.01492 0.00000
O1 -0.00067 -0.00375 -0.00287
O2 0.00007 0.00135 0.00276
O3 0.00271 0.00287 0.00119
O4 0.00006 0.00023 -0.00082
Al1 -0.00031 0.00176 0.00216
Al2 0.00015 -0.00707 0.00132
Al3 -0.00915 0.00450 -0.00381
Al4 -0.00146 0.00092 -0.00013
Cr1 0.00038 -0.00025 -0.00215
Cr2 -0.00027 0.00182 0.00184
Cr3 0.00050 0.00131 0.00153
Cr4 -0.00106 -0.00296 -0.00281
Ga1 -0.00227 0.00537 0.00451
Ga2 0.00010 -0.00033 -0.00187
Ga3 -0.00077 -0.00168 -0.00037
Ga4 0.00030 0.00445 -0.00026
Br1 -0.00012 0.00122 0.00029
Br2 -0.00037 0.00098 -0.00053
Br3 0.00111 -0.00050 -0.00192
Br4 0.00031 -0.00071 -0.00030
Br5 0.00080 -0.00186 0.00094
Br6 0.00038 -0.00028 -0.00086
Br7 -0.00042 0.00086 0.00049
Br8 -0.00178 0.00182 0.00154
Br9 -0.00103 0.00048 -0.00020
Br10 -0.00049 -0.00042 0.00068
Br11 -0.00365 -0.00023 -0.00894
Br12 -0.00846 0.00317 -0.00640
Br13 0.00051 -0.00033 0.00019
Br14 -0.00048 0.00078 0.00017
Br15 0.00049 -0.00036 -0.00139
Br16 0.00866 0.01006 0.00478
Br17 -0.00105 -0.00158 -0.00028
Br18 0.00015 0.00078 -0.00164
Br19 0.00010 0.00002 -0.00054
Br20 -0.00026 0.00034 0.00070
Br21 0.00260 0.00204 -0.00290
Br22 0.00047 0.00069 0.00052
Br23 0.00051 -0.00053 -0.00140
Br24 0.00019 -0.00090 0.00050
Br25 -0.00018 -0.00074 -0.00086
Br26 -0.00130 -0.00191 0.00083
Br27 0.00084 -0.00133 -0.00076
Br28 0.00200 -0.00115 0.00078
Br29 0.00013 0.00008 -0.00009
Br30 -0.00061 0.00095 0.00087
Br31 0.00241 0.00188 0.00066
Br32 0.00048 -0.00127 -0.00008
Ag1 0.00988 -0.02034 0.01445
Ag2 0.00020 -0.00142 0.00098
Ag3 -0.00056 0.00142 -0.00066
Ag4 0.00019 -0.00027 0.00015

Ag1 moved by -0.00154 -0.01492 0.00000
O1 0.00052 0.00058 -0.00186
O2 0.00010 0.00185 0.00197
O3 -0.00265 -0.00293 -0.00026
O4 -0.00011 -0.00023 -0.00012
Al1 -0.00008 0.00283 0.00116
Al2 0.00021 0.00253 -0.00466
Al3 0.01210 -0.00651 0.00328
Al4 -0.00140 0.00102 0.00070
Cr1 0.00045 -0.00012 -0.00092
Cr2 -0.00060 -0.00147 0.00126
Cr3 0.00001 0.00158 -0.00056
Cr4 0.00056 0.00014 0.00186
Ga1 0.00187 -0.00441 -0.00098
Ga2 0.00027 -0.00066 -0.00172
Ga3 0.00011 -0.00277 0.00057
Ga4 0.00036 -0.00001 0.00006
Br1 -0.00055 -0.00048 0.00119
Br2 -0.00077 0.00152 -0.00100
Br3 0.00097 -0.00105 -0.00124
Br4 0.00037 -0.00056 0.00006
Br5 0.00034 -0.00065 0.00059
Br6 0.00030 -0.00048 -0.00063
Br7 -0.00027 0.00039 -0.00025
Br8 -0.00029 -0.00028 0.00162
Br9 -0.00106 0.00044 -0.00022
Br10 -0.00071 -0.00025 0.00052
Br11 0.00458 -0.00093 0.00828
Br12 0.01026 -0.00399 0.00675
Br13 0.00053 -0.00051 -0.00001
Br14 -0.00044 0.00058 0.00032
Br15 0.00073 0.00104 0.00019
Br16 -0.01010 -0.01032 -0.00524
Br17 0.00014 0.00011 -0.00039
Br18 0.00006 0.00010 -0.00101
Br19 -0.00016 0.00032 -0.00056
Br20 -0.00030 0.00012 0.00014
Br21 -0.00277 -0.00296 0.00559
Br22 0.00044 0.00080 0.00016
Br23 0.00007 0.00008 0.00052
Br24 -0.00013 0.00055 0.00059
Br25 -0.00024 -0.00061 -0.00109
Br26 -0.00118 -0.00187 0.00081
Br27 0.00035 -0.00064 -0.00063
Br28 -0.00159 0.00250 0.00116
Br29 0.00009 0.00025 -0.00012
Br30 -0.00060 0.00100 0.00053
Br31 0.00003 0.00191 -0.00232
Br32 -0.00071 0.00096 0.00030
Ag1 -0.00986 0.02354 -0.01550
Ag2 0.00038 -0.00090 0.00058
Ag3 0.00017 -0.00050 -0.00023
Ag4 0.00019 -0.00066 0.00074

Ag1 moved by 0.00053 0.00501 0.01413
O1 -0.00007 -0.00189 -0.00168
O2 0.00005 0.00183 0.00147
O3 0.00082 0.00036 0.00471
O4 -0.00004 -0.00019 -0.00185
Al1 -0.00059 0.00321 0.00433
Al2 -0.00370 0.00055 -0.00733
Al3 -0.00396 0.00062 -0.00466
Al4 -0.00132 0.00095 0.00146
Cr1 0.00095 -0.00134 -0.00131
Cr2 -0.00070 0.00112 0.00119
Cr3 0.00042 0.00202 0.00164
Cr4 0.00578 -0.00606 -0.00399
Ga1 -0.00092 0.00024 -0.00007
Ga2 0.00020 -0.00014 -0.00041
Ga3 -0.00047 -0.00248 0.00097
Ga4 0.00049 0.00272 -0.00079
Br1 -0.00032 0.00026 0.00250
Br2 -0.00063 0.00135 -0.00097
Br3 0.00138 -0.00130 -0.00279
Br4 0.00040 -0.00076 -0.00021
Br5 0.00060 -0.00143 0.00091
Br6 0.00001 -0.00069 -0.00149
Br7 -0.00114 0.00124 0.00035
Br8 -0.00061 0.00030 0.00200
Br9 -0.00089 0.00014 -0.00054
Br10 -0.00068 -0.00004 -0.00002
Br11 0.00965 -0.00240 0.04001
Br12 0.01404 -0.00756 0.00657
Br13 0.00047 -0.00045 -0.00023
Br14 -0.00049 0.00056 -0.00008
Br15 0.00059 -0.00002 -0.00020
Br16 0.00382 0.00398 0.00166
Br17 -0.00070 -0.00113 0.00001
Br18 0.00026 0.00029 -0.00207
Br19 0.00008 0.00015 -0.00075
Br20 -0.00119 0.00089 0.00047
Br21 -0.00752 -0.00437 0.01067
Br22 0.00059 0.00097 0.00001
Br23 0.00067 -0.00048 -0.00107
Br24 -0.00009 -0.00018 0.00072
Br25 -0.00031 -0.00053 -0.00131
Br26 -0.00134 -0.00199 0.00046
Br27 0.00081 -0.00113 -0.00060
Br28 0.00104 -0.00002 0.00119
Br29 0.00011 0.00017 -0.00032
Br30 -0.00097 0.00127 0.00056
Br31 0.00175 0.00241 0.00052
Br32 0.00003 -0.00012 0.00038
Ag1 -0.01650 0.01023 -0.05138
Ag2 0.00015 -0.00105 0.00137
Ag3 -0.00043 0.00060 -0.00077
Ag4 0.00039 -0.00071 0.00074

Ag1 moved by -0.00053 -0.00501 -0.01413
O1 -0.00009 -0.00130 -0.00306
O2 0.00012 0.00137 0.00326
O3 -0.00078 -0.00038 -0.00379
O4 -0.00001 0.00018 0.00092
Al1 0.00023 0.00137 -0.00103
Al2 0.00407 -0.00515 0.00404
Al3 0.00684 -0.00254 0.00412
Al4 -0.00154 0.00100 -0.00090
Cr1 -0.00013 0.00096 -0.00178
Cr2 -0.00016 -0.00077 0.00191
Cr3 0.00008 0.00088 -0.00069
Cr4 -0.00628 0.00321 0.00302
Ga1 0.00055 0.00077 0.00367
Ga2 0.00018 -0.00085 -0.00318
Ga3 -0.00020 -0.00197 -0.00079
Ga4 0.00017 0.00173 0.00059
Br1 -0.00035 0.00049 -0.00103
Br2 -0.00051 0.00116 -0.00056
Br3 0.00068 -0.00025 -0.00035
Br4 0.00027 -0.00051 -0.00003
Br5 0.00053 -0.00108 0.00062
Br6 0.00067 -0.00007 0.00001
Br7 0.00048 -0.00001 -0.00011
Br8 -0.00146 0.00124 0.00115
Br9 -0.00120 0.00078 0.00012
Br10 -0.00052 -0.00063 0.00122
Br11 -0.00772 0.00050 -0.03801
Br12 -0.01192 0.00666 -0.00598
Br13 0.00058 -0.00039 0.00041
Br14 -0.00043 0.00080 0.00057
Br15 0.00062 0.00069 -0.00101
Br16 -0.00495 -0.00335 -0.00183
Br17 -0.00021 -0.00034 -0.00068
Br18 -0.00006 0.00060 -0.00058
Br19 -0.00014 0.00019 -0.00034
Br20 0.00063 -0.00042 0.00039
Br21 0.00773 0.00364 -0.00824
Br22 0.00032 0.00052 0.00068
Br23 -0.00008 0.00004 0.00022
Br24 0.00014 -0.00016 0.00038
Br25 -0.00012 -0.00082 -0.00063
Br26 -0.00113 -0.00180 0.00119
Br27 0.00038 -0.00084 -0.00080
Br28 -0.00062 0.00136 0.00075
Br29 0.00011 0.00015 0.00010
Br30 -0.00023 0.00068 0.00084
Br31 0.00070 0.00138 -0.00216
Br32 -0.00024 -0.00022 -0.00017
Ag1 0.01453 -0.00736 0.04732
Ag2 0.00043 -0.00127 0.00020
Ag3 0.00004 0.00033 -0.00012
Ag4 0.00000 -0.00022 0.00015

Ag3 moved by 0.01500 0.00004 0.00003
O1 0.00120 0.00023 -0.00389
O2 0.00036 0.00168 0.00263
O3 0.00091 0.00218 0.00168
O4 -0.00007 0.00029 -0.00091
Al1 0.00036 0.00184 0.00228
Al2 -0.00064 -0.00290 -0.00123
Al3 0.00382 -0.00846 -0.00639
Al4 -0.00154 0.00083 0.00036
Cr1 0.00021 -0.00004 -0.00166
Cr2 0.00229 -0.00115 0.00438
Cr3 0.00057 0.00120 0.00076
Cr4 -0.00120 -0.00178 -0.00142
Ga1 -0.00503 -0.00216 0.00009
Ga2 0.00019 -0.00054 -0.00280
Ga3 -0.00145 -0.00215 -0.00007
Ga4 0.00956 -0.00295 0.00283
Br1 -0.00025 0.00043 0.00079
Br2 -0.00038 0.00138 -0.00049
Br3 0.00094 -0.00072 -0.00169
Br4 0.00011 -0.00053 -0.00038
Br5 0.00616 0.00458 -0.01147
Br6 0.00027 -0.00036 -0.00096
Br7 0.00003 0.00054 0.00004
Br8 -0.00068 0.00072 0.00141
Br9 -0.00086 0.00027 0.00012
Br10 -0.00055 -0.00035 0.00076
Br11 0.00055 -0.00058 -0.00013
Br12 0.00159 -0.00050 0.00039
Br13 0.00059 -0.00038 0.00005
Br14 -0.00053 0.00074 0.00016
Br15 0.00100 0.00071 -0.00034
Br16 -0.00211 0.00195 0.00038
Br17 -0.00154 -0.00089 -0.00140
Br18 -0.00005 0.00076 -0.00177
Br19 0.00078 0.00008 -0.00062
Br20 -0.00006 0.00020 0.00065
Br21 -0.00005 -0.00038 0.00125
Br22 0.00041 0.00065 0.00022
Br23 -0.00013 -0.00003 -0.00057
Br24 -0.00190 0.00064 0.00068
Br25 -0.00025 -0.00060 -0.00098
Br26 -0.00123 -0.00186 0.00082
Br27 0.00363 -0.00301 0.01648
Br28 0.01862 -0.00793 0.01567
Br29 0.00001 0.00020 0.00017
Br30 -0.00054 0.00094 0.00073
Br31 0.00139 0.00264 0.00041
Br32 0.00270 0.00207 0.00128
Ag1 -0.00040 0.00080 -0.00090
Ag2 -0.00020 -0.00111 0.00099
Ag3 -0.03693 0.01336 -0.01873
Ag4 0.00030 -0.00055 0.00034

Ag3 moved by -0.01500 -0.00004 -0.00003
O1 -0.00130 -0.00347 -0.00084
O2 -0.00018 0.00152 0.00210
O3 -0.00087 -0.00219 -0.00073
O4 0.00002 -0.00029 -0.00003
Al1 -0.00074 0.00274 0.00104
Al2 0.00102 -0.00169 -0.00209
Al3 -0.00097 0.00651 0.00580
Al4 -0.00132 0.00111 0.00020
Cr1 0.00062 -0.00033 -0.00142
Cr2 -0.00313 0.00148 -0.00125
Cr3 -0.00007 0.00169 0.00020
Cr4 0.00072 -0.00108 0.00045
Ga1 0.00463 0.00312 0.00349
Ga2 0.00019 -0.00046 -0.00079
Ga3 0.00078 -0.00229 0.00026
Ga4 -0.00880 0.00739 -0.00305
Br1 -0.00043 0.00032 0.00069
Br2 -0.00076 0.00113 -0.00104
Br3 0.00114 -0.00083 -0.00146
Br4 0.00057 -0.00073 0.00014
Br5 -0.00453 -0.00690 0.01232
Br6 0.00041 -0.00040 -0.00052
Br7 -0.00072 0.00071 0.00021
Br8 -0.00140 0.00083 0.00175
Br9 -0.00123 0.00065 -0.00054
Br10 -0.00065 -0.00032 0.00044
Br11 0.00038 -0.00076 -0.00036
Br12 0.00050 -0.00043 0.00003
Br13 0.00046 -0.00045 0.00013
Br14 -0.00039 0.00061 0.00033
Br15 0.00022 -0.00005 -0.00087
Br16 0.00105 -0.00109 -0.00056
Br17 0.00064 -0.00058 0.00073
Br18 0.00026 0.00012 -0.00088
Br19 -0.00084 0.00026 -0.00048
Br20 -0.00051 0.00027 0.00019
Br21 -0.00016 -0.00051 0.00141
Br22 0.00049 0.00084 0.00047
Br23 0.00070 -0.00042 -0.00028
Br24 0.00197 -0.00098 0.00042
Br25 -0.00018 -0.00075 -0.00097
Br26 -0.00124 -0.00193 0.00083
Br27 -0.00267 0.00100 -0.01776
Br28 -0.01936 0.01024 -0.01445
Br29 0.00021 0.00013 -0.00038
Br30 -0.00067 0.00101 0.00067
Br31 0.00107 0.00114 -0.00204
Br32 -0.00286 -0.00243 -0.00104
Ag1 -0.00018 0.00151 -0.00066
Ag2 0.00078 -0.00121 0.00058
Ag3 0.03724 -0.01339 0.01911
Ag4 0.00009 -0.00038 0.00054

Ag3 moved by 0.00154 0.01492 0.00000
O1 0.00290 0.00119 -0.00177
O2 0.00017 0.00183 0.00199
O3 -0.00045 -0.00221 -0.00010
O4 0.00001 -0.00023 -0.00008
Al1 -0.00066 0.00284 0.00121
Al2 0.00010 -0.00010 -0.00177
Al3 -0.00061 0.00411 0.00265
Al4 -0.00153 0.00110 0.00019
Cr1 0.00069 -0.00031 -0.00044
Cr2 -0.00134 -0.00132 -0.00091
Cr3 0.00019 0.00140 -0.00013
Cr4 -0.00012 0.00022 -0.00025
Ga1 -0.01035 0.00638 -0.00153
Ga2 0.00016 -0.00054 -0.00222
Ga3 -0.00040 -0.00279 0.00059
Ga4 0.00029 -0.00261 0.00305
Br1 -0.00089 -0.00041 0.00085
Br2 -0.00056 0.00157 -0.00107
Br3 0.00119 -0.00096 -0.00161
Br4 0.00039 -0.00054 0.00019
Br5 0.00323 0.00129 -0.00362
Br6 0.00036 -0.00044 -0.00056
Br7 -0.00010 0.00030 -0.00089
Br8 -0.00091 0.00000 0.00155
Br9 -0.00102 0.00042 -0.00011
Br10 -0.00066 -0.00035 0.00061
Br11 0.00071 -0.00103 -0.00031
Br12 0.00266 -0.00210 0.00004
Br13 0.00055 -0.00051 0.00012
Br14 -0.00046 0.00065 0.00042
Br15 0.00176 0.00036 0.00083
Br16 0.00021 -0.00088 -0.00031
Br17 -0.00021 0.00019 -0.00073
Br18 0.00028 0.00015 -0.00106
Br19 -0.00003 0.00040 -0.00091
Br20 -0.00031 0.00016 0.00025
Br21 0.00009 -0.00106 0.00149
Br22 0.00050 0.00085 0.00026
Br23 0.00025 -0.00002 -0.00006
Br24 -0.00058 0.00076 0.00050
Br25 -0.00020 -0.00064 -0.00097
Br26 -0.00114 -0.00197 0.00089
Br27 -0.00347 -0.00054 -0.00989
Br28 -0.00945 0.00441 -0.00561
Br29 0.00011 0.00024 -0.00001
Br30 -0.00063 0.00107 0.00063
Br31 0.00110 0.00121 -0.00162
Br32 0.00872 0.00796 0.00460
Ag1 -0.00059 0.00211 -0.00099
Ag2 0.00031 -0.00096 0.00048
Ag3 0.00961 -0.01994 0.01550
Ag4 0.00012 -0.00072 0.00063

Ag3 moved by -0.00154 -0.01492 0.00000
O1 -0.00304 -0.00440 -0.00296
O2 0.00001 0.00137 0.00272
O3 0.00049 0.00220 0.00104
O4 -0.00006 0.00023 -0.00086
Al1 0.00028 0.00174 0.00211
Al2 0.00027 -0.00449 -0.00155
Al3 0.00345 -0.00609 -0.00327
Al4 -0.00133 0.00084 0.00037
Cr1 0.00015 -0.00008 -0.00262
Cr2 0.00046 0.00171 0.00401
Cr3 0.00031 0.00151 0.00109
Cr4 -0.00037 -0.00308 -0.00071
Ga1 0.01008 -0.00548 0.00515
Ga2 0.00022 -0.00045 -0.00136
Ga3 -0.00028 -0.00165 -0.00040
Ga4 0.00035 0.00710 -0.00326
Br1 0.00021 0.00116 0.00063
Br2 -0.00058 0.00093 -0.00046
Br3 0.00089 -0.00059 -0.00154
Br4 0.00029 -0.00073 -0.00043
Br5 -0.00205 -0.00384 0.00518
Br6 0.00032 -0.00033 -0.00092
Br7 -0.00059 0.00094 0.00110
Br8 -0.00117 0.00154 0.00161
Br9 -0.00107 0.00051 -0.00031
Br10 -0.00054 -0.00032 0.00058
Br11 0.00022 -0.00031 -0.00018
Br12 -0.00057 0.00118 0.00037
Br13 0.00049 -0.00033 0.00007
Br14 -0.00046 0.00070 0.00007
Br15 -0.00055 0.00031 -0.00205
Br16 -0.00127 0.00174 0.00013
Br17 -0.00070 -0.00166 0.00006
Br18 -0.00007 0.00074 -0.00160
Br19 -0.00003 -0.00007 -0.00019
Br20 -0.00026 0.00031 0.00060
Br21 -0.00029 0.00018 0.00117
Br22 0.00041 0.00064 0.00042
Br23 0.00033 -0.00042 -0.00079
Br24 0.00064 -0.00110 0.00060
Br25 -0.00022 -0.00071 -0.00098
Br26 -0.00134 -0.00182 0.00076
Br27 0.00467 -0.00124 0.00833
Br28 0.00956 -0.00294 0.00747
Br29 0.00010 0.00008 -0.00020
Br30 -0.00058 0.00088 0.00078
Br31 0.00137 0.00258 -0.00001
Br32 -0.00933 -0.00926 -0.00465
Ag1 0.00001 0.00020 -0.00058
Ag2 0.00027 -0.00136 0.00109
Ag3 -0.00940 0.02165 -0.01589
Ag4 0.00027 -0.00021 0.00026

Ag3 moved by 0.00053 0.00501 0.01413
O1 0.00076 -0.00129 0.00184
O2 0.00004 0.00141 0.00106
O3 0.00009 -0.00025 0.00117
O4 -0.00005 0.00022 -0.00131
Al1 -0.00032 0.00207 0.00251
Al2 0.00030 -0.00182 -0.00235
Al3 0.00065 -0.00107 -0.00195
Al4 -0.00140 0.00130 0.00163
Cr1 0.00064 0.00038 -0.00029
Cr2 0.00569 -0.00452 -0.00199
Cr3 0.00066 0.00030 0.00060
Cr4 -0.00053 -0.00049 -0.00079
Ga1 -0.00540 0.00241 -0.00228
Ga2 0.00032 -0.00052 -0.00068
Ga3 -0.00066 -0.00131 0.00275
Ga4 -0.00380 0.00498 -0.00555
Br1 -0.00057 -0.00001 0.00108
Br2 -0.00046 0.00114 -0.00150
Br3 0.00116 -0.00081 -0.00181
Br4 -0.00052 0.00000 -0.00005
Br5 -0.00684 -0.00527 0.01047
Br6 0.00048 -0.00015 -0.00105
Br7 0.00005 0.00039 -0.00054
Br8 -0.00115 0.00077 0.00175
Br9 -0.00114 0.00057 -0.00054
Br10 -0.00071 -0.00042 0.00020
Br11 0.00069 -0.00083 -0.00015
Br12 0.00177 -0.00106 0.00044
Br13 0.00051 -0.00040 -0.00013
Br14 -0.00081 0.00096 0.00010
Br15 0.00114 0.00081 0.00087
Br16 -0.00046 0.00048 0.00015
Br17 -0.00037 -0.00076 0.00151
Br18 0.00006 0.00053 -0.00153
Br19 0.00033 -0.00038 -0.00171
Br20 -0.00024 0.00012 0.00032
Br21 -0.00008 -0.00063 0.00147
Br22 0.00007 0.00044 -0.00047
Br23 -0.00050 0.00037 -0.00022
Br24 0.00040 -0.00053 0.00099
Br25 -0.00008 -0.00100 -0.00133
Br26 -0.00131 -0.00159 0.00030
Br27 0.00986 -0.00347 0.04087
Br28 0.01258 -0.00635 0.00634
Br29 0.00005 0.00014 -0.00040
Br30 -0.00064 0.00087 0.00041
Br31 0.00119 0.00159 -0.00036
Br32 0.00398 0.00262 0.00161
Ag1 -0.00049 0.00128 -0.00110
Ag2 0.00047 -0.00139 0.00107
Ag3 -0.01552 0.01052 -0.05246
Ag4 0.00007 -0.00036 0.00099

Ag3 moved by -0.00053 -0.00501 -0.01413
O1 -0.00091 -0.00190 -0.00659
O2 0.00013 0.00178 0.00367
O3 -0.00006 0.00023 -0.00023
O4 0.00001 -0.00023 0.00039
Al1 -0.00006 0.00252 0.00080
Al2 0.00008 -0.00276 -0.00098
Al3 0.00220 -0.00086 0.00140
Al4 -0.00146 0.00064 -0.00108
Cr1 0.00020 -0.00076 -0.00279
Cr2 -0.00656 0.00487 0.00508
Cr3 -0.00018 0.00260 0.00034
Cr4 0.00005 -0.00236 -0.00017
Ga1 0.00505 -0.00139 0.00589
Ga2 0.00006 -0.00047 -0.00291
Ga3 0.00001 -0.00315 -0.00258
Ga4 0.00445 -0.00055 0.00539
Br1 -0.00011 0.00075 0.00040
Br2 -0.00069 0.00137 -0.00003
Br3 0.00092 -0.00073 -0.00134
Br4 0.00120 -0.00127 -0.00018
Br5 0.00840 0.00294 -0.00920
Br6 0.00020 -0.00062 -0.00043
Br7 -0.00073 0.00087 0.00079
Br8 -0.00093 0.00077 0.00140
Br9 -0.00095 0.00036 0.00012
Br10 -0.00049 -0.00025 0.00100
Br11 0.00024 -0.00051 -0.00035
Br12 0.00032 0.00013 -0.00002
Br13 0.00054 -0.00044 0.00031
Br14 -0.00010 0.00038 0.00039
Br15 0.00006 -0.00015 -0.00208
Br16 -0.00058 0.00035 -0.00033
Br17 -0.00054 -0.00070 -0.00220
Br18 0.00014 0.00035 -0.00113
Br19 -0.00040 0.00072 0.00061
Br20 -0.00033 0.00035 0.00052
Br21 -0.00012 -0.00026 0.00119
Br22 0.00083 0.00105 0.00115
Br23 0.00110 -0.00084 -0.00063
Br24 -0.00033 0.00019 0.00010
Br25 -0.00034 -0.00035 -0.00061
Br26 -0.00116 -0.00219 0.00135
Br27 -0.00767 0.00091 -0.03968
Br28 -0.01210 0.00771 -0.00421
Br29 0.00017 0.00018 0.00018
Br30 -0.00056 0.00108 0.00100
Br31 0.00127 0.00220 -0.00128
Br32 -0.00428 -0.00313 -0.00137
Ag1 -0.00009 0.00104 -0.00047
Ag2 0.00011 -0.00092 0.00049
Ag3 0.01370 -0.00900 0.04900
Ag4 0.00032 -0.00057 -0.00011
```

### The modes' shifts

Each relaxed mode's eigenvector was applied to the two cells' dynamical matrices, which gives its frequency in each to first order and keeps the modes paired. The bulk modulus from the two cells is 0.2615/0.02400 = 10.9 GPa. For the highest mode the slope is (870.49 − 867.18)/0.2615 = 12.66 cm⁻¹ per GPa, and its Grüneisen parameter, the modulus times the slope over the frequency, is 10.9 × 12.66/868.9 = 0.16. An error bar is half the difference between the slopes from squeezing and from stretching, so it holds both the noise and the curvature.

| cm⁻¹ | Symmetry | Squeezed | Stretched | Slope (cm⁻¹ per GPa) | Grüneisen parameter | Kinetic energy and motion |
| --- | --- | --- | --- | --- | --- | --- |
| 10.96 | Au | 10.55 | 11.24 | -2.62 ± 0.45 | -2.61 | Br 87% |
| 16.31 | Ag | 16.51 | 16.18 | 1.27 ± 0.19 | 0.85 | Br 61%, Ag 30% |
| 20.65 | Ag | 20.99 | 20.36 | 2.40 ± 0.15 | 1.27 | Br 56%, Ag 40% |
| 21.12 | Au | 21.61 | 20.70 | 3.49 ± 0.19 | 1.80 | Br 62%, Ag 29% |
| 23.53 | Ag | 24.12 | 22.99 | 4.30 ± 0.06 | 1.99 | Br 61%, Ag 31% |
| 23.97 | Ag | 24.51 | 23.47 | 3.97 ± 0.06 | 1.80 | Br 63%, Ag 31% |
| 24.34 | Au | 24.42 | 24.30 | 0.48 ± 0.16 | 0.21 | Br 52%, Ag 43% |
| 24.99 | Au | 25.22 | 24.80 | 1.61 ± 0.13 | 0.70 | Br 69%, Ag 25% |
| 25.39 | Ag | 26.10 | 24.73 | 5.22 ± 0.03 | 2.24 | Br 66%, Ag 16% |
| 26.11 | Au | 26.64 | 25.64 | 3.80 ± 0.09 | 1.59 | Br 76%, Ag 19% |
| 27.51 | Au | 28.30 | 26.77 | 5.85 ± 0.02 | 2.32 | Br 69%, Ag 24% |
| 29.53 | Ag | 30.36 | 28.73 | 6.21 ± 0.09 | 2.29 | Br 65%, Ag 26% |
| 30.53 | Ag | 30.92 | 30.15 | 2.96 ± 0.03 | 1.06 | Br 71%, Ag 23% |
| 30.75 | Au | 31.17 | 30.39 | 2.99 ± 0.13 | 1.06 | Br 50%, Ag 44% |
| 34.73 | Ag | 35.14 | 34.32 | 3.15 ± 0.07 | 0.99 | Br 76%, Ag 17% |
| 36.68 | Ag | 37.41 | 36.01 | 5.34 ± 0.05 | 1.59 | Br 63%, Ag 29% |
| 37.06 | Au | 37.39 | 36.79 | 2.27 ± 0.18 | 0.67 | Br 80%, Ag 16% |
| 38.57 | Ag | 39.13 | 38.04 | 4.20 ± 0.05 | 1.19 | Br 64%, Ag 29% |
| 38.81 | Au | 38.90 | 38.77 | 0.48 ± 0.14 | 0.13 | Br 77%, Ag 22% |
| 41.36 | Ag | 42.36 | 40.43 | 7.39 ± 0.01 | 1.95 | Br 72% |
| 42.28 | Ag | 43.18 | 41.44 | 6.64 ± 0.06 | 1.71 | Br 93% |
| 43.04 | Au | 43.45 | 42.70 | 2.87 ± 0.23 | 0.73 | Br 83% |
| 43.21 | Ag | 43.74 | 42.74 | 3.79 ± 0.13 | 0.96 | Br 78%, Ag 19% |
| 46.01 | Au | 47.36 | 44.73 | 10.07 ± 0.03 | 2.39 | Br 94% |
| 46.10 | Ag | 46.91 | 45.39 | 5.82 ± 0.23 | 1.38 | Br 86% |
| 46.66 | Ag | 47.32 | 46.06 | 4.85 ± 0.10 | 1.13 | Br 91% |
| 47.91 | Au | 48.78 | 47.14 | 6.28 ± 0.22 | 1.43 | Br 85% |
| 48.44 | Ag | 49.26 | 47.71 | 5.95 ± 0.13 | 1.34 | Br 87% |
| 48.78 | Ag | 49.79 | 47.85 | 7.43 ± 0.09 | 1.66 | Br 78%, Ag 16% |
| 48.94 | Au | 49.81 | 48.19 | 6.19 ± 0.27 | 1.38 | Br 87% |
| 49.83 | Au | 50.83 | 48.92 | 7.33 ± 0.08 | 1.60 | Br 76%, Ag 20% |
| 51.64 | Au | 52.61 | 50.74 | 7.14 ± 0.05 | 1.51 | Br 70%, Ag 25% |
| 52.47 | Au | 53.77 | 51.27 | 9.56 ± 0.07 | 1.99 | Br 85% |
| 53.27 | Ag | 54.48 | 52.13 | 8.97 ± 0.02 | 1.83 | Br 77% |
| 55.19 | Ag | 56.06 | 54.37 | 6.47 ± 0.01 | 1.28 | Br 71%, Ag 22% |
| 55.59 | Au | 56.24 | 54.97 | 4.85 ± 0.05 | 0.95 | Br 80%, Ag 18% |
| 56.20 | Au | 57.89 | 54.65 | 12.37 ± 0.10 | 2.40 | Br 81% |
| 56.58 | Ag | 58.06 | 55.19 | 10.97 ± 0.02 | 2.11 | Br 83% |
| 58.67 | Ag | 60.62 | 56.85 | 14.41 ± 0.03 | 2.68 | Br 92% |
| 62.45 | Ag | 63.29 | 61.66 | 6.24 ± 0.02 | 1.09 | Br 82% |
| 64.96 | Au | 66.00 | 64.00 | 7.63 ± 0.04 | 1.28 | Br 79% |
| 65.64 | Ag | 66.66 | 64.71 | 7.44 ± 0.11 | 1.23 | Br 79% |
| 66.77 | Au | 67.46 | 66.16 | 4.98 ± 0.11 | 0.81 | Br 73% |
| 74.35 | Au | 74.69 | 74.05 | 2.47 ± 0.08 | 0.36 | Br 72% |
| 76.49 | Ag | 76.87 | 76.15 | 2.74 ± 0.07 | 0.39 | Br 79% |
| 77.02 | Au | 77.43 | 76.64 | 3.02 ± 0.01 | 0.43 | Br 71%, Ga 18% |
| 79.03 | Au | 79.54 | 78.55 | 3.80 ± 0.03 | 0.52 | Br 75% |
| 79.57 | Ag | 80.00 | 79.16 | 3.22 ± 0.01 | 0.44 | Br 74%, Ga 15% |
| 80.78 | Ag | 81.31 | 80.28 | 3.96 ± 0.03 | 0.53 | Br 68%, Ga 18% |
| 81.25 | Au | 81.32 | 81.17 | 0.58 ± 0.03 | 0.08 | Br 73%, Ga 19% |
| 82.94 | Ag | 83.38 | 82.54 | 3.23 ± 0.02 | 0.42 | Br 79% |
| 84.88 | Ag | 85.44 | 84.35 | 4.16 ± 0.01 | 0.53 | Br 84% |
| 85.58 | Au | 85.90 | 85.27 | 2.43 ± 0.04 | 0.31 | Br 83% |
| 86.07 | Au | 86.39 | 85.75 | 2.44 ± 0.03 | 0.31 | Br 85% |
| 87.94 | Ag | 88.25 | 87.65 | 2.31 ± 0.02 | 0.29 | Br 73%, Ga 18% |
| 88.44 | Au | 88.83 | 88.08 | 2.86 ± 0.01 | 0.35 | Br 77%, Ga 19% |
| 90.01 | Ag | 90.64 | 89.42 | 4.67 ± 0.01 | 0.57 | Br 89% |
| 90.69 | Ag | 91.25 | 90.16 | 4.19 ± 0.03 | 0.50 | Br 83% |
| 91.55 | Au | 92.03 | 91.09 | 3.61 ± 0.07 | 0.43 | Br 82% |
| 92.48 | Ag | 93.01 | 91.98 | 3.97 ± 0.01 | 0.47 | Br 81% |
| 93.30 | Au | 94.18 | 92.48 | 6.52 ± 0.04 | 0.76 | Br 85% |
| 96.02 | Au | 96.48 | 95.58 | 3.42 ± 0.04 | 0.39 | Br 87% |
| 97.02 | Ag | 97.62 | 96.45 | 4.46 ± 0.01 | 0.50 | Br 89% |
| 99.20 | Au | 99.95 | 98.50 | 5.57 ± 0.04 | 0.61 | Br 88% |
| 99.81 | Ag | 100.42 | 99.22 | 4.58 ± 0.07 | 0.50 | Br 85% |
| 101.93 | Au | 102.50 | 101.38 | 4.28 ± 0.03 | 0.46 | Br 88% |
| 103.02 | Ag | 103.55 | 102.51 | 3.97 ± 0.05 | 0.42 | Br 90% |
| 104.20 | Au | 104.30 | 104.09 | 0.82 ± 0.03 | 0.09 | Br 80% |
| 105.18 | Ag | 105.50 | 104.87 | 2.42 ± 0.04 | 0.25 | Br 82% |
| 106.61 | Au | 107.01 | 106.24 | 2.97 ± 0.04 | 0.30 | Br 85% |
| 107.41 | Ag | 107.75 | 107.10 | 2.50 ± 0.02 | 0.25 | Br 85% |
| 108.40 | Au | 108.72 | 108.10 | 2.39 ± 0.01 | 0.24 | Br 86% |
| 108.88 | Ag | 109.31 | 108.46 | 3.23 ± 0.05 | 0.32 | Br 83% |
| 109.45 | Ag | 109.77 | 109.15 | 2.36 ± 0.04 | 0.23 | Br 82% |
| 113.44 | Au | 113.87 | 113.04 | 3.18 ± 0.02 | 0.31 | Br 88% |
| 114.25 | Ag | 114.83 | 113.71 | 4.29 ± 0.01 | 0.41 | Br 90% |
| 114.61 | Au | 115.25 | 114.00 | 4.80 ± 0.05 | 0.46 | Br 81% |
| 119.29 | Au | 119.76 | 118.82 | 3.59 ± 0.11 | 0.33 | Br 87% |
| 121.18 | Ag | 121.72 | 120.65 | 4.08 ± 0.11 | 0.37 | Br 83% |
| 124.32 | Au | 125.18 | 123.45 | 6.64 ± 0.26 | 0.58 | Br 86% |
| 125.51 | Ag | 126.26 | 124.75 | 5.75 ± 0.21 | 0.50 | Br 88% |
| 127.10 | Ag | 127.71 | 126.48 | 4.71 ± 0.23 | 0.40 | Br 90% |
| 127.95 | Au | 128.76 | 127.13 | 6.23 ± 0.24 | 0.53 | Br 91% |
| 133.13 | Au | 134.06 | 132.22 | 7.06 ± 0.17 | 0.58 | Br 92% |
| 135.48 | Ag | 136.62 | 134.37 | 8.60 ± 0.17 | 0.69 | Br 91% |
| 138.00 | Ag | 138.76 | 137.27 | 5.67 ± 0.10 | 0.45 | Br 84% |
| 138.17 | Au | 138.62 | 137.73 | 3.41 ± 0.10 | 0.27 | Br 76%, Ga 19% |
| 139.36 | Ag | 140.26 | 138.49 | 6.75 ± 0.13 | 0.53 | Br 83% |
| 140.20 | Au | 141.18 | 139.25 | 7.37 ± 0.12 | 0.57 | Br 89% |
| 147.89 | Au | 148.46 | 147.35 | 4.26 ± 0.08 | 0.31 | Br 89% |
| 151.56 | Ag | 152.16 | 150.98 | 4.51 ± 0.05 | 0.32 | Br 89% |
| 151.93 | Ag | 152.60 | 151.26 | 5.14 ± 0.15 | 0.37 | Br 82% |
| 153.04 | Au | 153.54 | 152.55 | 3.79 ± 0.08 | 0.27 | Br 83% |
| 156.62 | Au | 157.12 | 156.12 | 3.85 ± 0.14 | 0.27 | Br 94% |
| 158.33 | Au | 159.08 | 157.58 | 5.74 ± 0.22 | 0.39 | Br 80% |
| 158.54 | Ag | 159.16 | 157.93 | 4.70 ± 0.14 | 0.32 | Br 96% |
| 158.75 | Ag | 159.38 | 158.12 | 4.82 ± 0.19 | 0.33 | Br 88% |
| 167.66 | Ag | 168.35 | 166.94 | 5.40 ± 0.26 | 0.35 | Br 64%, Ag 34% |
| 168.27 | Au | 168.88 | 167.64 | 4.72 ± 0.25 | 0.31 | Br 64%, Ag 33% |
| 170.50 | Ag | 171.06 | 169.91 | 4.42 ± 0.23 | 0.28 | Br 72%, Ag 25% |
| 170.66 | Au | 171.28 | 170.01 | 4.86 ± 0.24 | 0.31 | Br 79%, Ag 20% |
| 183.37 | Au | 183.98 | 182.76 | 4.67 ± 0.13 | 0.28 | Br 73%, Ga 23% |
| 183.98 | Ag | 184.60 | 183.36 | 4.74 ± 0.14 | 0.28 | Br 73%, Ga 22% |
| 190.14 | Ag | 190.97 | 189.31 | 6.34 ± 0.23 | 0.36 | Br 50%, Ga 26%, Cr 23% |
| 190.15 | Au | 191.02 | 189.28 | 6.66 ± 0.22 | 0.38 | Br 50%, Ga 26%, Cr 23% |
| 194.38 | Au | 195.06 | 193.72 | 5.12 ± 0.13 | 0.29 | Br 96% |
| 194.93 | Ag | 195.69 | 194.19 | 5.72 ± 0.13 | 0.32 | Br 95% |
| 220.06 | Au | 220.37 | 219.74 | 2.43 ± 0.11 | 0.12 | Ga 40%, Br 40% |
| 221.94 | Ag | 222.37 | 221.50 | 3.32 ± 0.13 | 0.16 | Br 39%, Ga 38%, Cr 17% |
| 232.41 | Ag | 233.67 | 231.07 | 9.95 ± 0.59 | 0.47 | Cr 64%, Br 18% |
| 232.45 | Au | 233.75 | 231.09 | 10.17 ± 0.55 | 0.48 | Cr 68%, Al 17% |
| 235.73 | Au | 236.43 | 235.03 | 5.36 ± 0.20 | 0.25 | Br 38%, O 34%, Cr 20% |
| 237.15 | Ag | 237.71 | 236.58 | 4.29 ± 0.16 | 0.20 | O 50%, Br 26%, Cr 18% |
| 239.07 | Ag | 239.98 | 238.14 | 7.03 ± 0.30 | 0.32 | Br 42%, Cr 28%, O 15% |
| 239.97 | Au | 240.74 | 239.17 | 6.00 ± 0.25 | 0.27 | Br 35%, O 29%, Cr 25% |
| 250.95 | Au | 251.44 | 250.46 | 3.74 ± 0.16 | 0.16 | Br 41%, Cr 29%, Ga 23% |
| 254.06 | Ag | 254.55 | 253.55 | 3.81 ± 0.17 | 0.16 | Br 40%, Cr 27%, Ga 26% |
| 258.08 | Ag | 258.58 | 257.58 | 3.82 ± 0.17 | 0.16 | Cr 58%, Br 22%, O 16% |
| 258.74 | Au | 259.26 | 258.21 | 4.02 ± 0.17 | 0.17 | Cr 54%, O 22%, Br 21% |
| 262.63 | Ag | 263.23 | 262.01 | 4.69 ± 0.22 | 0.19 | Cr 36%, O 33%, Br 25% |
| 262.98 | Au | 263.59 | 262.36 | 4.70 ± 0.20 | 0.19 | Cr 40%, O 27%, Br 26% |
| 273.53 | Ag | 274.02 | 273.02 | 3.83 ± 0.17 | 0.15 | Br 42%, Al 36% |
| 273.79 | Au | 274.30 | 273.28 | 3.90 ± 0.17 | 0.16 | Br 43%, Al 38% |
| 283.39 | Au | 284.19 | 282.56 | 6.23 ± 0.33 | 0.24 | Cr 36%, Ga 34%, Br 26% |
| 286.02 | Ag | 286.94 | 285.07 | 7.17 ± 0.34 | 0.27 | Ga 34%, Cr 32%, Br 28% |
| 291.67 | Ag | 292.47 | 290.84 | 6.25 ± 0.32 | 0.23 | Cr 46%, Br 23%, Ga 18% |
| 292.15 | Au | 293.02 | 291.26 | 6.75 ± 0.28 | 0.25 | Cr 34%, Ga 30%, Br 29% |
| 296.81 | Au | 297.60 | 296.02 | 6.06 ± 0.22 | 0.22 | Ga 35%, Cr 27%, Br 26% |
| 297.74 | Ag | 298.48 | 296.99 | 5.70 ± 0.22 | 0.21 | Ga 41%, Br 28%, Cr 18% |
| 303.13 | Au | 303.64 | 302.61 | 3.94 ± 0.21 | 0.14 | O 45%, Cr 34% |
| 304.84 | Ag | 305.49 | 304.18 | 5.01 ± 0.23 | 0.18 | O 35%, Cr 34%, Br 16% |
| 317.68 | Au | 318.48 | 316.85 | 6.24 ± 0.37 | 0.21 | Ga 57%, Br 33% |
| 318.20 | Ag | 318.92 | 317.43 | 5.71 ± 0.36 | 0.20 | Ga 52%, Br 32% |
| 340.68 | Au | 340.96 | 340.37 | 2.25 ± 0.18 | 0.07 | Ga 55%, Cr 31% |
| 341.84 | Ag | 342.12 | 341.53 | 2.27 ± 0.18 | 0.07 | Ga 54%, Cr 30% |
| 355.78 | Au | 355.55 | 355.97 | -1.60 ± 0.10 | -0.05 | Al 82%, Br 16% |
| 366.57 | Ag | 366.62 | 366.50 | 0.47 ± 0.14 | 0.01 | Al 81%, Br 15% |
| 394.05 | Ag | 394.34 | 393.70 | 2.43 ± 0.29 | 0.07 | Al 75% |
| 394.13 | Au | 394.39 | 393.81 | 2.20 ± 0.28 | 0.06 | Al 75% |
| 421.19 | Au | 422.06 | 420.31 | 6.70 ± 0.29 | 0.17 | Al 82%, Br 17% |
| 424.08 | Ag | 424.94 | 423.20 | 6.63 ± 0.29 | 0.17 | Al 81%, Br 16% |
| 450.03 | Ag | 450.76 | 449.25 | 5.79 ± 0.38 | 0.14 | Al 79% |
| 454.23 | Au | 455.18 | 453.24 | 7.45 ± 0.40 | 0.18 | Al 80% |
| 469.90 | Au | 470.34 | 469.43 | 3.48 ± 0.24 | 0.08 | O 40%, Al 37%, Cr 19% |
| 471.55 | Ag | 472.10 | 470.97 | 4.32 ± 0.25 | 0.10 | Al 40%, O 37%, Cr 18% |
| 550.21 | Au | 550.17 | 550.21 | -0.13 ± 0.17 | 0.00 | O 84% |
| 552.95 | Ag | 552.98 | 552.89 | 0.34 ± 0.17 | 0.01 | O 81% |
| 569.66 | Au | 569.43 | 569.84 | -1.60 ± 0.13 | -0.03 | Al 54%, O 44% |
| 578.35 | Ag | 578.13 | 578.53 | -1.51 ± 0.12 | -0.03 | Al 49%, O 48% |
| 742.03 | Au | 743.47 | 740.48 | 11.43 ± 0.76 | 0.17 | O 92%; stretches Ga–O |
| 742.81 | Ag | 744.24 | 741.26 | 11.43 ± 0.82 | 0.17 | O 92%; stretches Ga–O |
| 868.30 | Au | 869.90 | 866.60 | 12.60 ± 0.75 | 0.16 | O 79%, Al 20%; stretches Al–O |
| 868.88 | Ag | 870.49 | 867.18 | 12.66 ± 0.78 | 0.16 | O 79%, Al 20%; stretches Al–O |

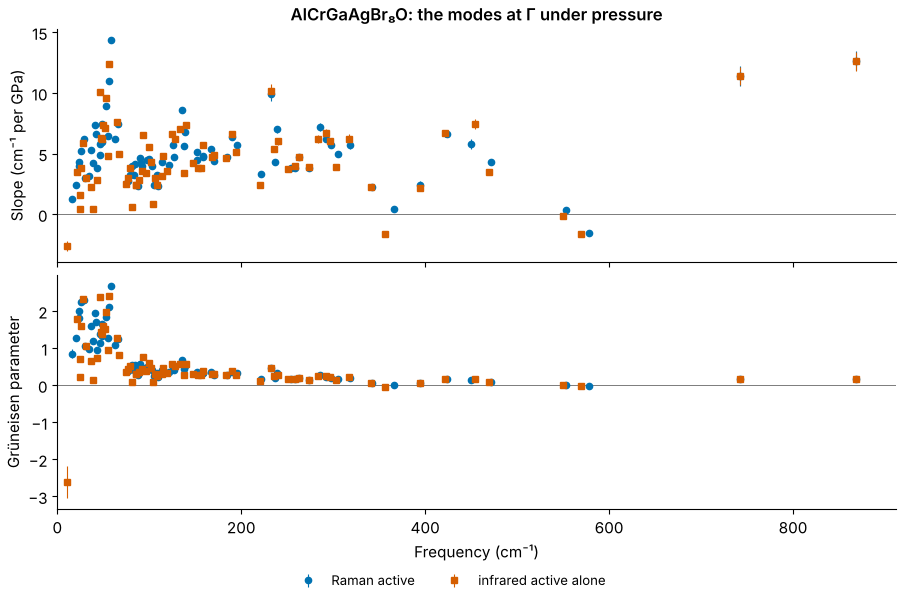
The slope with pressure (top) and the Grüneisen parameter (bottom) of each mode at Γ of ordering F1-7 (P-1). An error bar is half the difference between the slopes from squeezing and from stretching.

The error bars are numerical, and rounded up. They leave out the functional's own error, which is usually the larger, and all effects of temperature.


```
Our DFT code, r²SCAN+rVV10+U with spin, the forces in the squeezed cell: 52 atoms (P-1 at rest), 3×3×3 k-points, 500 eV, 18 s (median of 157 runs) on one NVIDIA GB200 GPU
Our DFT code, r²SCAN+rVV10+U with spin, the forces in the stretched cell: 52 atoms (P-1 at rest), 3×3×3 k-points, 500 eV, 19 s (median of 157 runs) on one NVIDIA GB200 GPU
```

## Photoelasticity: polymorph F1 of AlCrGaAgBr8O

### Ordering F1-7 (P-1)

It stands for 50% of the polymorph at 300 K. Its modes are its own, so what follows isn't averaged with other orderings.

The modes are from r²SCAN+rVV10 with a Hubbard U of 3.67 eV on Cr, and the response to a field from HSE06, in our DFT code. The log of the vibrations tells of the spins and the U.

A strain changes the refractive indices. The photoelastic tensor p is the slope of the inverse of ε∞ against the strain.

The relaxed cell was strained in each of the six ways, in both senses, with the atoms held at their fractional places. The stress in GPa, positive in tension, and the forces in eV/Å are from r²SCAN+rVV10 with a Hubbard U of 3.67 eV on Cr on a mesh of 4×3×3 k-points. ε∞ is from HSE06 on a mesh of 2×2×2. Shears are engineering strains, and tensors are listed as xx, yy, zz, yz, xz and xy. Our DFT code returned:

```
strain xx +1%
stress 0.7746 0.3399 0.2460 -0.0179 0.0042 -0.1156
ε∞ 3.329185 3.225633 3.171612 -0.022714 0.120124 -0.237675
O1 -0.03739 -0.03446 -0.02942
O2 0.03740 0.03447 0.02941
O3 -0.04067 -0.03308 -0.02810
O4 0.04066 0.03306 0.02811
Al1 -0.00204 0.05376 0.05699
Al2 0.00204 -0.05376 -0.05699
Al3 -0.04150 0.13184 -0.05100
Al4 0.04150 -0.13184 0.05100
Cr1 0.02176 -0.00309 0.00663
Cr2 -0.02177 0.00308 -0.00662
Cr3 0.01853 0.00123 0.00552
Cr4 -0.01852 -0.00122 -0.00553
Ga1 -0.05237 0.12439 -0.04358
Ga2 0.05237 -0.12439 0.04358
Ga3 -0.00354 0.04428 0.05782
Ga4 0.00354 -0.04428 -0.05782
Br1 -0.05735 -0.03849 -0.01227
Br2 -0.04234 0.06591 -0.06197
Br3 0.12786 -0.06378 -0.08122
Br4 0.08273 -0.03466 -0.01943
Br5 0.04234 -0.06591 0.06196
Br6 0.05736 0.03847 0.01227
Br7 -0.08274 0.03464 0.01943
Br8 -0.12786 0.06378 0.08122
Br9 -0.02038 -0.00231 -0.03504
Br10 -0.02710 -0.02711 0.01144
Br11 0.09375 -0.04725 -0.01746
Br12 0.02038 0.00231 0.03504
Br13 -0.20204 0.04194 -0.05910
Br14 -0.09374 0.04726 0.01745
Br15 0.02712 0.02711 -0.01145
Br16 0.20204 -0.04194 0.05910
Br17 -0.05361 -0.03679 -0.01157
Br18 -0.03677 0.06213 -0.06011
Br19 0.12559 -0.06724 -0.07804
Br20 0.08057 -0.03287 -0.01846
Br21 0.03677 -0.06213 0.06011
Br22 0.05360 0.03681 0.01157
Br23 -0.08056 0.03289 0.01845
Br24 -0.12559 0.06724 0.07804
Br25 -0.01928 -0.00288 -0.03423
Br26 -0.02900 -0.02831 0.00923
Br27 0.09556 -0.04826 -0.01710
Br28 0.01928 0.00288 0.03423
Br29 -0.19865 0.04737 -0.05802
Br30 -0.09557 0.04825 0.01711
Br31 0.02899 0.02831 -0.00922
Br32 0.19865 -0.04738 0.05802
Ag1 -0.00468 0.00689 -0.02984
Ag2 0.00468 -0.00689 0.02984
Ag3 -0.00309 0.00715 -0.02901
Ag4 0.00309 -0.00715 0.02901

strain xx -1%
stress -0.8253 -0.3641 -0.2663 0.0212 -0.0038 0.1284
ε∞ 3.330815 3.253800 3.198626 -0.025154 0.117095 -0.230185
O1 0.04151 0.03542 0.02715
O2 -0.04150 -0.03542 -0.02715
O3 0.04503 0.03727 0.03116
O4 -0.04503 -0.03728 -0.03115
Al1 0.00440 -0.05261 -0.05893
Al2 -0.00440 0.05261 0.05893
Al3 0.05506 -0.14536 0.05551
Al4 -0.05506 0.14536 -0.05551
Cr1 -0.02157 0.00301 -0.00960
Cr2 0.02156 -0.00303 0.00961
Cr3 -0.01843 0.00180 -0.00453
Cr4 0.01844 -0.00179 0.00452
Ga1 0.06250 -0.13547 0.05205
Ga2 -0.06250 0.13547 -0.05205
Ga3 0.00573 -0.05213 -0.06332
Ga4 -0.00573 0.05213 0.06332
Br1 0.05973 0.04163 0.01318
Br2 0.04166 -0.06792 0.06544
Br3 -0.13203 0.06692 0.08477
Br4 -0.09058 0.03709 0.01981
Br5 -0.04166 0.06792 -0.06544
Br6 -0.05973 -0.04164 -0.01318
Br7 0.09057 -0.03710 -0.01981
Br8 0.13203 -0.06692 -0.08477
Br9 0.02203 0.00157 0.03888
Br10 0.02930 0.02855 -0.01096
Br11 -0.10132 0.05154 0.01815
Br12 -0.02203 -0.00157 -0.03888
Br13 0.21950 -0.04809 0.06539
Br14 0.10133 -0.05153 -0.01816
Br15 -0.02928 -0.02855 0.01095
Br16 -0.21950 0.04809 -0.06539
Br17 0.05580 0.03771 0.01045
Br18 0.03669 -0.06513 0.06193
Br19 -0.13250 0.07290 0.08378
Br20 -0.08952 0.03691 0.01995
Br21 -0.03669 0.06513 -0.06193
Br22 -0.05580 -0.03770 -0.01045
Br23 0.08953 -0.03689 -0.01995
Br24 0.13250 -0.07291 -0.08378
Br25 0.02246 -0.00019 0.03631
Br26 0.03008 0.02667 -0.00840
Br27 -0.10294 0.05193 0.01697
Br28 -0.02246 0.00019 -0.03631
Br29 0.21538 -0.05289 0.06395
Br30 0.10294 -0.05194 -0.01696
Br31 -0.03009 -0.02667 0.00841
Br32 -0.21538 0.05289 -0.06395
Ag1 0.00499 -0.00734 0.03244
Ag2 -0.00499 0.00734 -0.03244
Ag3 0.00349 -0.00895 0.03222
Ag4 -0.00349 0.00895 -0.03222

strain yy +1%
stress 0.3396 0.6622 0.2588 0.0100 -0.0107 0.0200
ε∞ 3.314341 3.230462 3.170656 -0.025030 0.118395 -0.235629
O1 -0.02931 -0.01081 -0.04207
O2 0.02932 0.01082 0.04206
O3 -0.03138 -0.00991 -0.04140
O4 0.03137 0.00989 0.04141
Al1 0.06812 0.04753 -0.02907
Al2 -0.06813 -0.04753 0.02907
Al3 0.11464 0.03956 -0.05307
Al4 -0.11464 -0.03956 0.05307
Cr1 0.01909 0.00390 0.02740
Cr2 -0.01911 -0.00393 -0.02738
Cr3 0.01879 0.00630 0.02486
Cr4 -0.01878 -0.00628 -0.02487
Ga1 0.10025 0.02846 -0.04325
Ga2 -0.10024 -0.02846 0.04325
Ga3 0.05586 0.03386 -0.02803
Ga4 -0.05586 -0.03386 0.02803
Br1 -0.04814 -0.12050 -0.01569
Br2 -0.04855 0.07228 -0.04177
Br3 0.03667 -0.03402 -0.02496
Br4 0.02959 -0.04316 -0.01194
Br5 0.04855 -0.07228 0.04177
Br6 0.04815 0.12049 0.01569
Br7 -0.02960 0.04314 0.01194
Br8 -0.03667 0.03402 0.02497
Br9 0.02186 -0.11026 -0.07715
Br10 -0.02699 -0.08167 0.03500
Br11 0.03399 -0.04492 -0.01529
Br12 -0.02186 0.11026 0.07715
Br13 -0.04549 -0.00957 -0.01277
Br14 -0.03398 0.04492 0.01529
Br15 0.02700 0.08167 -0.03501
Br16 0.04549 0.00957 0.01277
Br17 -0.04562 -0.11786 -0.01766
Br18 -0.04720 0.07650 -0.04562
Br19 0.03946 -0.03490 -0.02559
Br20 0.02830 -0.04121 -0.01156
Br21 0.04720 -0.07650 0.04562
Br22 0.04562 0.11788 0.01766
Br23 -0.02829 0.04123 0.01155
Br24 -0.03946 0.03490 0.02559
Br25 0.01945 -0.11432 -0.07869
Br26 -0.02956 -0.08685 0.03450
Br27 0.03465 -0.04351 -0.01528
Br28 -0.01945 0.11432 0.07870
Br29 -0.04829 -0.00539 -0.01201
Br30 -0.03466 0.04350 0.01529
Br31 0.02954 0.08685 -0.03449
Br32 0.04829 0.00539 0.01201
Ag1 -0.01116 -0.01531 -0.00968
Ag2 0.01116 0.01531 0.00968
Ag3 -0.01132 -0.01380 -0.00833
Ag4 0.01132 0.01380 0.00833

strain yy -1%
stress -0.3645 -0.7028 -0.2777 -0.0100 0.0129 -0.0278
ε∞ 3.345287 3.249186 3.199485 -0.022827 0.118773 -0.232043
O1 0.03307 0.01084 0.04203
O2 -0.03307 -0.01083 -0.04204
O3 0.03544 0.01314 0.04687
O4 -0.03545 -0.01316 -0.04686
Al1 -0.07339 -0.04479 0.03398
Al2 0.07339 0.04479 -0.03398
Al3 -0.12189 -0.04158 0.05800
Al4 0.12189 0.04158 -0.05800
Cr1 -0.01939 -0.00555 -0.03141
Cr2 0.01938 0.00552 0.03142
Cr3 -0.01945 -0.00466 -0.02490
Cr4 0.01946 0.00468 0.02489
Ga1 -0.11055 -0.02762 0.05201
Ga2 0.11055 0.02762 -0.05201
Ga3 -0.06053 -0.04013 0.02956
Ga4 0.06053 0.04013 -0.02956
Br1 0.05160 0.12868 0.01584
Br2 0.05069 -0.07247 0.04318
Br3 -0.03647 0.03307 0.02371
Br4 -0.03106 0.04283 0.01129
Br5 -0.05069 0.07247 -0.04318
Br6 -0.05159 -0.12869 -0.01585
Br7 0.03105 -0.04284 -0.01129
Br8 0.03647 -0.03307 -0.02371
Br9 -0.02592 0.11838 0.08502
Br10 0.03025 0.08876 -0.03524
Br11 -0.03611 0.04573 0.01609
Br12 0.02592 -0.11837 -0.08502
Br13 0.04947 0.01337 0.01435
Br14 0.03612 -0.04572 -0.01609
Br15 -0.03023 -0.08876 0.03523
Br16 -0.04947 -0.01337 -0.01435
Br17 0.04890 0.12395 0.01581
Br18 0.05051 -0.07829 0.04601
Br19 -0.04197 0.03613 0.02658
Br20 -0.03085 0.04251 0.01206
Br21 -0.05051 0.07829 -0.04601
Br22 -0.04890 -0.12394 -0.01580
Br23 0.03086 -0.04249 -0.01206
Br24 0.04198 -0.03613 -0.02658
Br25 -0.02160 0.12016 0.08499
Br26 0.03166 0.09093 -0.03438
Br27 -0.03640 0.04348 0.01520
Br28 0.02160 -0.12016 -0.08499
Br29 0.05167 0.00996 0.01316
Br30 0.03639 -0.04349 -0.01520
Br31 -0.03167 -0.09093 0.03439
Br32 -0.05167 -0.00996 -0.01316
Ag1 0.01232 0.02163 0.00949
Ag2 -0.01232 -0.02163 -0.00949
Ag3 0.01274 0.01851 0.00880
Ag4 -0.01274 -0.01851 -0.00880

strain zz +1%
stress 0.2483 0.2606 0.8682 0.0131 0.0495 -0.0134
ε∞ 3.313116 3.225701 3.177176 -0.023647 0.117623 -0.230846
O1 0.04846 0.05691 0.12254
O2 -0.04845 -0.05690 -0.12255
O3 0.04850 0.05540 0.09388
O4 -0.04850 -0.05542 -0.09387
Al1 0.00733 0.03036 -0.09057
Al2 -0.00733 -0.03037 0.09057
Al3 0.03103 -0.03774 0.09077
Al4 -0.03103 0.03774 -0.09077
Cr1 0.00411 0.01005 0.09199
Cr2 -0.00413 -0.01007 -0.09198
Cr3 -0.00258 0.00222 0.06224
Cr4 0.00259 -0.00220 -0.06225
Ga1 0.04101 -0.02739 0.08628
Ga2 -0.04101 0.02739 -0.08628
Ga3 0.01305 0.02560 -0.09621
Ga4 -0.01305 -0.02560 0.09622
Br1 -0.03679 -0.04680 -0.07625
Br2 -0.02500 0.04575 -0.07195
Br3 0.06270 -0.03264 -0.05516
Br4 -0.01220 -0.02900 -0.14016
Br5 0.02500 -0.04574 0.07195
Br6 0.03680 0.04679 0.07624
Br7 0.01219 0.02898 0.14016
Br8 -0.06270 0.03264 0.05516
Br9 0.00418 -0.04787 -0.05644
Br10 0.00212 -0.03996 0.17597
Br11 -0.01669 0.00443 -0.08757
Br12 -0.00418 0.04787 0.05644
Br13 -0.02587 -0.00252 -0.02221
Br14 0.01670 -0.00442 0.08757
Br15 -0.00211 0.03996 -0.17598
Br16 0.02587 0.00252 0.02221
Br17 -0.03643 -0.05014 -0.08012
Br18 -0.02232 0.04725 -0.07428
Br19 0.05722 -0.03308 -0.04853
Br20 -0.01339 -0.02874 -0.14600
Br21 0.02232 -0.04725 0.07428
Br22 0.03643 0.05016 0.08012
Br23 0.01340 0.02876 0.14600
Br24 -0.05722 0.03308 0.04853
Br25 0.00294 -0.04862 -0.05593
Br26 -0.00001 -0.04392 0.18213
Br27 -0.01609 0.00579 -0.08869
Br28 -0.00294 0.04862 0.05593
Br29 -0.02376 -0.00159 -0.02134
Br30 0.01608 -0.00580 0.08869
Br31 -0.00001 0.04392 -0.18212
Br32 0.02376 0.00159 0.02134
Ag1 0.03389 -0.01024 0.05070
Ag2 -0.03389 0.01024 -0.05070
Ag3 0.03317 -0.01159 0.05478
Ag4 -0.03317 0.01159 -0.05478

strain zz -1%
stress -0.2640 -0.2759 -0.9481 -0.0162 -0.0603 0.0114
ε∞ 3.346403 3.253492 3.193350 -0.024167 0.119735 -0.236868
O1 -0.05434 -0.06580 -0.14699
O2 0.05434 0.06580 0.14699
O3 -0.05334 -0.05983 -0.11081
O4 0.05334 0.05982 0.11082
Al1 -0.00641 -0.02490 0.10097
Al2 0.00641 0.02490 -0.10097
Al3 -0.03017 0.04038 -0.10735
Al4 0.03017 -0.04038 0.10735
Cr1 -0.00364 -0.01189 -0.10342
Cr2 0.00363 0.01188 0.10343
Cr3 0.00322 0.00005 -0.06686
Cr4 -0.00321 -0.00003 0.06685
Ga1 -0.04423 0.03235 -0.09855
Ga2 0.04424 -0.03235 0.09855
Ga3 -0.01259 -0.02950 0.10436
Ga4 0.01259 0.02950 -0.10435
Br1 0.04018 0.05300 0.08246
Br2 0.02465 -0.04546 0.07374
Br3 -0.06410 0.03255 0.05374
Br4 0.01564 0.03039 0.15532
Br5 -0.02465 0.04546 -0.07374
Br6 -0.04018 -0.05301 -0.08246
Br7 -0.01565 -0.03041 -0.15532
Br8 0.06410 -0.03255 -0.05374
Br9 -0.00600 0.05149 0.05895
Br10 -0.00335 0.04387 -0.19412
Br11 0.02027 -0.00684 0.09723
Br12 0.00600 -0.05149 -0.05895
Br13 0.02882 0.00239 0.02272
Br14 -0.02027 0.00684 -0.09724
Br15 0.00336 -0.04387 0.19411
Br16 -0.02882 -0.00239 -0.02272
Br17 0.03978 0.05460 0.08497
Br18 0.02311 -0.04844 0.07453
Br19 -0.06104 0.03522 0.04920
Br20 0.01562 0.03187 0.16284
Br21 -0.02311 0.04844 -0.07453
Br22 -0.03979 -0.05458 -0.08497
Br23 -0.01561 -0.03185 -0.16285
Br24 0.06104 -0.03522 -0.04920
Br25 -0.00318 0.04981 0.05655
Br26 -0.00201 0.04514 -0.19981
Br27 0.01994 -0.00904 0.09778
Br28 0.00318 -0.04981 -0.05655
Br29 0.02600 0.00262 0.02163
Br30 -0.01995 0.00903 -0.09778
Br31 0.00200 -0.04514 0.19982
Br32 -0.02600 -0.00263 -0.02163
Ag1 -0.03946 0.01355 -0.05972
Ag2 0.03946 -0.01355 0.05972
Ag3 -0.03850 0.01361 -0.06340
Ag4 0.03849 -0.01361 0.06340

strain yz +2%
stress -0.0495 0.0080 0.0117 0.5471 -0.0249 -0.0435
ε∞ 3.336078 3.240242 3.186504 -0.015090 0.117297 -0.235259
O1 -0.06159 -0.06066 0.12130
O2 0.06159 0.06065 -0.12130
O3 -0.07268 -0.07822 0.11747
O4 0.07268 0.07821 -0.11746
Al1 -0.28055 -0.05280 0.07686
Al2 0.28055 0.05280 -0.07686
Al3 0.08768 -0.10239 -0.08206
Al4 -0.08768 0.10239 0.08206
Cr1 0.03815 0.04536 -0.00061
Cr2 -0.03816 -0.04537 0.00061
Cr3 0.04350 0.04973 -0.01194
Cr4 -0.04350 -0.04972 0.01194
Ga1 0.09136 -0.10218 -0.07785
Ga2 -0.09136 0.10218 0.07785
Ga3 -0.26008 -0.02559 0.06757
Ga4 0.26008 0.02559 -0.06757
Br1 -0.02026 -0.02692 -0.11609
Br2 0.06348 -0.09332 0.09566
Br3 0.07914 -0.05654 -0.07217
Br4 0.00589 -0.03899 -0.07732
Br5 -0.06348 0.09332 -0.09566
Br6 0.02026 0.02692 0.11609
Br7 -0.00589 0.03899 0.07732
Br8 -0.07914 0.05654 0.07217
Br9 0.06085 -0.15295 -0.10445
Br10 0.02028 0.07619 -0.09483
Br11 0.01306 -0.01950 -0.00880
Br12 -0.06085 0.15295 0.10445
Br13 0.01532 -0.01807 0.01223
Br14 -0.01306 0.01950 0.00880
Br15 -0.02028 -0.07618 0.09483
Br16 -0.01532 0.01807 -0.01223
Br17 -0.01500 -0.02433 -0.10898
Br18 0.06206 -0.09891 0.09910
Br19 0.07862 -0.05921 -0.07195
Br20 0.00596 -0.03979 -0.07709
Br21 -0.06206 0.09891 -0.09910
Br22 0.01500 0.02433 0.10898
Br23 -0.00596 0.03979 0.07709
Br24 -0.07862 0.05921 0.07195
Br25 0.05707 -0.15626 -0.10351
Br26 0.02231 0.08179 -0.10813
Br27 0.01433 -0.02047 -0.00555
Br28 -0.05707 0.15626 0.10351
Br29 0.01851 -0.01524 0.01397
Br30 -0.01433 0.02047 0.00555
Br31 -0.02231 -0.08179 0.10813
Br32 -0.01851 0.01524 -0.01397
Ag1 -0.00751 -0.01112 0.00879
Ag2 0.00751 0.01112 -0.00879
Ag3 -0.00802 -0.00890 0.00641
Ag4 0.00802 0.00890 -0.00641

strain yz -2%
stress 0.0286 -0.0320 -0.0471 -0.5510 0.0281 0.0413
ε∞ 3.323795 3.239637 3.184502 -0.032572 0.119817 -0.232361
O1 0.05400 0.04654 -0.12115
O2 -0.05400 -0.04654 0.12115
O3 0.06456 0.06635 -0.11293
O4 -0.06456 -0.06636 0.11293
Al1 0.27259 0.05581 -0.06282
Al2 -0.27259 -0.05581 0.06282
Al3 -0.09046 0.11446 0.08613
Al4 0.09046 -0.11446 -0.08613
Cr1 -0.03585 -0.04397 -0.00689
Cr2 0.03585 0.04398 0.00689
Cr3 -0.04178 -0.04536 0.00813
Cr4 0.04178 0.04537 -0.00813
Ga1 -0.09803 0.11640 0.08724
Ga2 0.09803 -0.11640 -0.08724
Ga3 0.25234 0.01809 -0.05575
Ga4 -0.25234 -0.01809 0.05575
Br1 0.02672 0.03804 0.12436
Br2 -0.05802 0.08862 -0.09333
Br3 -0.08241 0.05688 0.07237
Br4 -0.00597 0.03887 0.08012
Br5 0.05802 -0.08862 0.09333
Br6 -0.02672 -0.03804 -0.12436
Br7 0.00596 -0.03887 -0.08012
Br8 0.08241 -0.05688 -0.07237
Br9 -0.06614 0.16894 0.11273
Br10 -0.01784 -0.07494 0.09073
Br11 -0.01324 0.01822 0.00934
Br12 0.06614 -0.16894 -0.11273
Br13 -0.01222 0.01782 -0.01111
Br14 0.01324 -0.01822 -0.00934
Br15 0.01784 0.07494 -0.09073
Br16 0.01222 -0.01782 0.01111
Br17 0.02040 0.03262 0.11505
Br18 -0.05549 0.09220 -0.09793
Br19 -0.08479 0.06222 0.07430
Br20 -0.00731 0.04134 0.08091
Br21 0.05549 -0.09220 0.09793
Br22 -0.02040 -0.03262 -0.11505
Br23 0.00731 -0.04134 -0.08091
Br24 0.08479 -0.06222 -0.07430
Br25 -0.06026 0.16958 0.10987
Br26 -0.02105 -0.08365 0.10359
Br27 -0.01414 0.01868 0.00528
Br28 0.06026 -0.16958 -0.10987
Br29 -0.01608 0.01601 -0.01329
Br30 0.01414 -0.01868 -0.00528
Br31 0.02105 0.08365 -0.10359
Br32 0.01608 -0.01601 0.01329
Ag1 0.00815 0.01279 -0.00984
Ag2 -0.00815 -0.01279 0.00984
Ag3 0.00886 0.00916 -0.00685
Ag4 -0.00886 -0.00916 0.00685

strain xz +2%
stress -0.0083 -0.0331 0.0942 -0.0247 0.5469 -0.0336
ε∞ 3.333548 3.239780 3.187785 -0.025946 0.126935 -0.231348
O1 -0.03992 -0.06912 0.10908
O2 0.03992 0.06913 -0.10908
O3 -0.05219 -0.06974 0.10511
O4 0.05218 0.06973 -0.10510
Al1 0.09860 -0.26725 -0.00963
Al2 -0.09860 0.26725 0.00963
Al3 -0.08230 0.09018 0.05335
Al4 0.08230 -0.09018 -0.05335
Cr1 0.02202 0.04265 -0.00288
Cr2 -0.02203 -0.04265 0.00288
Cr3 0.01950 0.04887 -0.01094
Cr4 -0.01950 -0.04887 0.01094
Ga1 -0.08209 0.10433 0.05739
Ga2 0.08209 -0.10433 -0.05739
Ga3 0.12132 -0.25464 -0.00924
Ga4 -0.12132 0.25464 0.00924
Br1 -0.02483 -0.02182 -0.09818
Br2 -0.11372 0.05701 -0.04776
Br3 -0.17557 0.07657 0.13888
Br4 -0.05582 0.00772 -0.01263
Br5 0.11372 -0.05701 0.04775
Br6 0.02483 0.02181 0.09818
Br7 0.05582 -0.00772 0.01264
Br8 0.17557 -0.07657 -0.13888
Br9 -0.05884 0.06026 0.00919
Br10 0.03371 0.01960 0.00043
Br11 -0.03978 0.01403 -0.00586
Br12 0.05884 -0.06026 -0.00919
Br13 -0.11597 0.00986 -0.06569
Br14 0.03979 -0.01403 0.00586
Br15 -0.03371 -0.01959 -0.00043
Br16 0.11597 -0.00986 0.06569
Br17 -0.02052 -0.01778 -0.09091
Br18 -0.10977 0.05706 -0.04860
Br19 -0.17340 0.08278 0.13330
Br20 -0.05899 0.00954 -0.01400
Br21 0.10977 -0.05706 0.04860
Br22 0.02052 0.01779 0.09091
Br23 0.05899 -0.00954 0.01400
Br24 0.17340 -0.08278 -0.13330
Br25 -0.05472 0.05469 0.00704
Br26 0.03462 0.02200 -0.00831
Br27 -0.03883 0.01437 -0.00902
Br28 0.05472 -0.05469 -0.00704
Br29 -0.11565 0.01412 -0.06363
Br30 0.03883 -0.01437 0.00903
Br31 -0.03462 -0.02200 0.00831
Br32 0.11565 -0.01412 0.06363
Ag1 -0.03349 -0.01031 0.04881
Ag2 0.03349 0.01031 -0.04881
Ag3 -0.03263 -0.01086 0.05298
Ag4 0.03263 0.01086 -0.05298

strain xz -2%
stress -0.0241 0.0140 -0.1246 0.0283 -0.5459 0.0391
ε∞ 3.327079 3.239875 3.183000 -0.021821 0.110491 -0.236436
O1 0.03169 0.05823 -0.11277
O2 -0.03169 -0.05823 0.11276
O3 0.04363 0.06165 -0.10388
O4 -0.04363 -0.06166 0.10388
Al1 -0.09397 0.26451 0.00972
Al2 0.09397 -0.26451 -0.00972
Al3 0.09133 -0.09380 -0.05385
Al4 -0.09133 0.09380 0.05385
Cr1 -0.02035 -0.04334 -0.00245
Cr2 0.02034 0.04334 0.00246
Cr3 -0.01859 -0.04658 0.00923
Cr4 0.01859 0.04659 -0.00924
Ga1 0.08770 -0.10480 -0.05347
Ga2 -0.08770 0.10480 0.05347
Ga3 -0.11835 0.24254 0.00713
Ga4 0.11835 -0.24254 -0.00713
Br1 0.02838 0.02801 0.10469
Br2 0.11410 -0.06315 0.05676
Br3 0.16230 -0.07053 -0.13250
Br4 0.05637 -0.00736 0.01514
Br5 -0.11410 0.06315 -0.05676
Br6 -0.02838 -0.02802 -0.10469
Br7 -0.05637 0.00736 -0.01513
Br8 -0.16230 0.07053 0.13250
Br9 0.06090 -0.06078 -0.00433
Br10 -0.03508 -0.01749 0.00017
Br11 0.03931 -0.01455 0.01048
Br12 -0.06090 0.06078 0.00433
Br13 0.12431 -0.01253 0.06704
Br14 -0.03931 0.01456 -0.01049
Br15 0.03508 0.01749 -0.00018
Br16 -0.12431 0.01253 -0.06704
Br17 0.02334 0.02111 0.09502
Br18 0.11050 -0.06437 0.05607
Br19 0.15823 -0.07430 -0.12543
Br20 0.05844 -0.00766 0.01758
Br21 -0.11050 0.06437 -0.05607
Br22 -0.02334 -0.02111 -0.09501
Br23 -0.05844 0.00767 -0.01758
Br24 -0.15823 0.07430 0.12543
Br25 0.05814 -0.05756 -0.00428
Br26 -0.03742 -0.02308 0.00953
Br27 0.03858 -0.01549 0.01256
Br28 -0.05814 0.05756 0.00428
Br29 0.12327 -0.01566 0.06458
Br30 -0.03858 0.01549 -0.01256
Br31 0.03742 0.02308 -0.00953
Br32 -0.12327 0.01566 -0.06458
Ag1 0.03020 0.00976 -0.04947
Ag2 -0.03020 -0.00976 0.04947
Ag3 0.02962 0.00896 -0.05280
Ag4 -0.02962 -0.00896 0.05280

strain xy +2%
stress -0.2719 0.0237 -0.0372 -0.0405 -0.0356 0.7405
ε∞ 3.312973 3.225322 3.179429 -0.024052 0.119275 -0.216913
O1 -0.05844 -0.05681 -0.06250
O2 0.05845 0.05682 0.06250
O3 -0.06003 -0.06104 -0.06310
O4 0.06002 0.06103 0.06310
Al1 0.11968 0.15422 -0.30009
Al2 -0.11968 -0.15422 0.30009
Al3 0.29123 0.27125 0.12122
Al4 -0.29123 -0.27125 -0.12122
Cr1 -0.00103 0.04331 0.07894
Cr2 0.00102 -0.04333 -0.07894
Cr3 0.00118 0.04525 0.07387
Cr4 -0.00117 -0.04523 -0.07388
Ga1 0.26601 0.23908 0.14335
Ga2 -0.26601 -0.23908 -0.14335
Ga3 0.10351 0.11746 -0.29609
Ga4 -0.10351 -0.11746 0.29609
Br1 -0.09766 -0.10692 -0.02363
Br2 0.13856 -0.11871 0.08007
Br3 -0.14526 0.08183 0.08789
Br4 -0.09158 0.08044 0.00710
Br5 -0.13856 0.11871 -0.08007
Br6 0.09766 0.10691 0.02363
Br7 0.09157 -0.08045 -0.00709
Br8 0.14526 -0.08183 -0.08789
Br9 -0.00847 0.07437 0.08512
Br10 -0.06848 -0.06137 0.02682
Br11 -0.12232 0.10365 0.01284
Br12 0.00847 -0.07437 -0.08512
Br13 0.11697 -0.08661 0.02795
Br14 0.12233 -0.10364 -0.01285
Br15 0.06850 0.06137 -0.02682
Br16 -0.11697 0.08661 -0.02795
Br17 -0.09172 -0.10240 -0.02485
Br18 0.13520 -0.12143 0.07965
Br19 -0.15447 0.09198 0.09238
Br20 -0.09057 0.07819 0.00610
Br21 -0.13520 0.12143 -0.07965
Br22 0.09172 0.10241 0.02485
Br23 0.09058 -0.07817 -0.00611
Br24 0.15447 -0.09198 -0.09238
Br25 -0.00718 0.07043 0.07939
Br26 -0.07148 -0.06556 0.02135
Br27 -0.12271 0.10228 0.01348
Br28 0.00718 -0.07043 -0.07939
Br29 0.12371 -0.08852 0.02992
Br30 0.12270 -0.10229 -0.01347
Br31 0.07147 0.06556 -0.02134
Br32 -0.12371 0.08852 -0.02992
Ag1 0.03321 -0.02531 0.01670
Ag2 -0.03321 0.02531 -0.01670
Ag3 0.03216 -0.02516 0.01632
Ag4 -0.03216 0.02516 -0.01632

strain xy -2%
stress 0.2159 -0.0723 0.0127 0.0442 0.0370 -0.7481
ε∞ 3.348059 3.255360 3.191076 -0.023691 0.118078 -0.251484
O1 0.07094 0.06665 0.06554
O2 -0.07093 -0.06664 -0.06554
O3 0.07314 0.07428 0.07161
O4 -0.07314 -0.07430 -0.07160
Al1 -0.12877 -0.15512 0.30199
Al2 0.12877 0.15512 -0.30199
Al3 -0.30599 -0.29823 -0.11838
Al4 0.30599 0.29823 0.11838
Cr1 -0.00123 -0.04518 -0.08479
Cr2 0.00122 0.04517 0.08480
Cr3 -0.00386 -0.04402 -0.07583
Cr4 0.00387 0.04404 0.07581
Ga1 -0.28150 -0.26108 -0.13640
Ga2 0.28150 0.26108 0.13640
Ga3 -0.11119 -0.12705 0.29280
Ga4 0.11119 0.12705 -0.29280
Br1 0.10310 0.11919 0.02382
Br2 -0.13038 0.11129 -0.07181
Br3 0.13821 -0.07870 -0.08401
Br4 0.08029 -0.07291 -0.00606
Br5 0.13038 -0.11129 0.07181
Br6 -0.10310 -0.11921 -0.02382
Br7 -0.08029 0.07290 0.00606
Br8 -0.13821 0.07870 0.08401
Br9 0.00931 -0.07125 -0.07818
Br10 0.07446 0.07113 -0.02853
Br11 0.10844 -0.09549 -0.01025
Br12 -0.00931 0.07125 0.07818
Br13 -0.10671 0.08631 -0.02530
Br14 -0.10843 0.09550 0.01025
Br15 -0.07445 -0.07113 0.02852
Br16 0.10671 -0.08631 0.02530
Br17 0.09689 0.11238 0.02300
Br18 -0.12678 0.11270 -0.07310
Br19 0.14345 -0.08580 -0.08546
Br20 0.07827 -0.06926 -0.00394
Br21 0.12678 -0.11270 0.07310
Br22 -0.09689 -0.11236 -0.02300
Br23 -0.07826 0.06927 0.00394
Br24 -0.14345 0.08580 0.08546
Br25 0.00989 -0.07030 -0.07477
Br26 0.07648 0.07235 -0.02243
Br27 0.10936 -0.09504 -0.01148
Br28 -0.00989 0.07030 0.07477
Br29 -0.11243 0.08883 -0.02698
Br30 -0.10937 0.09503 0.01148
Br31 -0.07650 -0.07234 0.02243
Br32 0.11243 -0.08883 0.02698
Ag1 -0.02956 0.02637 -0.01465
Ag2 0.02956 -0.02637 0.01465
Ag3 -0.02818 0.02471 -0.01365
Ag4 0.02818 -0.02471 0.01365
```

For the strain xx, ε∞ xx has the slope (3.329185 − 3.330815)/0.02 = -0.0815. The slope of the inverse is −ε∞⁻¹ (slope) ε∞⁻¹. Here and for the indices, ε∞ is the unstrained one of the permittivity's run, from a mesh of 3×2×2, whose xx, yy, zz, yz, xz and xy are 3.3386, 3.2403, 3.1851, -0.0239, 0.1188, -0.2337. With the light's pairs xx, yy, zz, yz, xz and xy as rows and the strains as columns, and averaged over the symmetry, p with the atoms held is:

```
 0.014   0.143   0.147  -0.027  -0.014   0.069
 0.140   0.093   0.130  -0.001  -0.001   0.061
 0.134   0.143   0.079  -0.006  -0.009   0.029
-0.013   0.011   0.000  -0.042   0.008   0.004
-0.020  -0.008   0.001   0.004  -0.037  -0.007
 0.046   0.033  -0.008   0.006  -0.013  -0.070
```

The strain's forces shift the atoms by the inverse of the force constants times those forces, and the Raman tensors turn the shifts into a further change of ε∞, 4π/V times their product. That adds:

```
 0.299   0.151   0.144   0.013   0.001  -0.048
 0.141   0.227   0.142   0.020  -0.011  -0.004
 0.147   0.129   0.220   0.007   0.015  -0.024
-0.007   0.003   0.014   0.064  -0.008  -0.013
-0.012  -0.028  -0.044   0.003   0.059   0.003
 0.012   0.036   0.032  -0.026   0.018   0.089
```

So the whole tensor is:

```
 0.313   0.295   0.292  -0.014  -0.013   0.021
 0.281   0.321   0.273   0.019  -0.013   0.057
 0.281   0.271   0.299   0.001   0.006   0.005
-0.020   0.014   0.014   0.022   0.000  -0.009
-0.032  -0.035  -0.043   0.007   0.022  -0.004
 0.058   0.069   0.024  -0.020   0.005   0.019
```

The strain zz was repeated from a mesh of 3×2×2, which returned these values of ε∞ for its two senses:

```
3.322162 3.226648 3.177445 -0.023666 0.117798 -0.230699
3.355730 3.254445 3.193631 -0.024191 0.119952 -0.236786
```

Its largest entry is p₂₂ = 0.321. The tests of the frequencies move the ions' part by up to 0.0003, and an error of 1% in every Raman tensor, half of the largest change that the finer mesh made in a tensor's square, by up to 0.0025. That repeat moves its column by up to 0.0012. In quadrature, and rounded up, that is ±0.003. The cutoff and the size of the strains weren't tested.

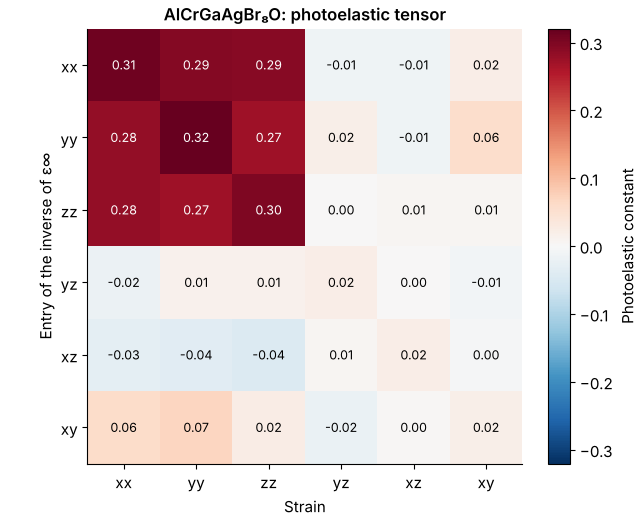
The photoelastic constants of ordering F1-7 (P-1), with the atoms free: the change of each entry of the inverse of ε∞ for each strain.

The same stresses and forces give the elastic constants in GPa, with the atoms free:

```
18.3   8.3   8.6  -2.4  -0.3  -1.0
 8.3  18.5   7.6   0.6  -0.1  -0.4
 8.6   7.6  15.2   0.2   0.2  -1.4
-2.4   0.6   0.2   8.5  -2.2   0.6
-0.3  -0.1   0.2  -2.2   5.2  -1.1
-1.0  -0.4  -1.4   0.6  -1.1   5.9
```

Their inverse gives the strains for a pressure of 1 GPa as -2.5731, -2.6683, -3.9306, -0.4672, -0.5894, -1.6257%. Through p, ε∞ then changes by 0.29960, 0.28280 and 0.26518 along x, y and z, and over 2n that is 0.08198, 0.07855 and 0.07429 in the index for each GPa.

Sound bends light in proportion to n⁶p²/ρv³. The density ρ is 3944 kg/m³, and the speed v of a compression along each axis, taken as √(C/ρ) with that axis's own constant, is 2156, 2167 and 1964 m/s. With the light's polarisation as rows and the sound's direction as columns, the figures in 10⁻¹⁵ s³/kg are:

```
 92.19   80.56  105.91
 68.09   87.15   84.57
 64.60   59.35   96.67
```

That leaves out the coupling to shear waves along an axis of low symmetry.

The error bars are numerical, and rounded up. They leave out the functional's own error, which is usually the larger, and all effects of temperature.


```
Our DFT code, r²SCAN+rVV10+U with spin, the stress and forces of a strained cell: 52 atoms (P-1 at rest), 4×3×3 k-points, 500 eV, 25 s (median of 12 runs) on one NVIDIA GB200 GPU
Our DFT code, HSE06 with spin, ε∞ of a strained cell: 52 atoms (P-1 at rest), 2×2×2 k-points, 500 eV, 8.3 min (median of 12 runs) on one NVIDIA GB200 GPU
Our DFT code, HSE06 with spin, ε∞ of a strained cell, from a finer mesh: 52 atoms (P-1 at rest), 3×2×2 k-points, 500 eV, 11.1 min (median of 2 runs) on one NVIDIA GB200 GPU
```

## Thermal expansion and heat capacity of polymorph F1

The phonons here are calculated in the learned interatomic potential that was used for the structure search.

A harmonic crystal doesn't expand. A real one does because its frequencies change with strain, so that straining it can lower the phonons' free energy at the cost of some elastic energy. Two routes are taken. The first expands to first order about the static structure, which gives every direction. The second finds the least of the free energy over several volumes, which also gives the bulk modulus against temperature, but it keeps the static shape of the cell at each volume. Neither includes the change of frequency that the phonons' own amplitudes bring.

Polymorph F1 is an ensemble of orderings. The values are for ordering F1-7 (P-1, 52 atoms), ordering F1-3 (P1, 52 atoms) and ordering F1-20 (P1, 52 atoms), which stand for 50%, 33% and 14% of its weight at 300 K, each for itself and for any uncalculated orderings that are assigned to it. Its values are their averages with those weights, scaled to add up to one, at every temperature, and a spread is their weighted standard deviation. Each is a periodic ordering, so disorder within a crystal isn't included.

### Ordering F1-7

The ordering (P-1, 52 atoms) was taken from DFT and relaxed again in the learned potential, since phonons need a structure at rest in the forces that are used. Its volume went from 29.408 to 29.200 Å³ per atom, a change of −0.7%, and the furthest that an atom moved within the cell was 0.052 Å. The conventional cell is then a = 9.257, b = 13.214 and c = 13.265 Å, with α = 70.2°, β = 88.1° and γ = 84.1°.

The force constants come from moving each of the 52 atoms of the primitive cell by ±0.02 Å along three axes, in a supercell of 1456 atoms whose shortest repeat is 36.6 Å. On a mesh of 8×6×6 wave vectors, which avoids Γ, the frequencies reach 26.55 THz and average 5.29 THz. The lowest is 0.11 THz, so none is imaginary.

The mesh's modes are spread as follows, per atom of the crystal. Each mode is divided among the elements by their shares of its kinetic energy.

| Frequency (THz) | All | O | Al | Cr | Ga | Br | Ag |
| --- | --- | --- | --- | --- | --- | --- | --- |
| 0.00 to 0.89 | 0.2592 | 0.0020 | 0.0044 | 0.0069 | 0.0114 | 0.1709 | 0.0636 |
| 0.89 to 1.77 | 0.5445 | 0.0033 | 0.0057 | 0.0083 | 0.0157 | 0.4271 | 0.0844 |
| 1.77 to 2.66 | 0.2887 | 0.0027 | 0.0046 | 0.0073 | 0.0304 | 0.2210 | 0.0228 |
| 2.66 to 3.54 | 0.4460 | 0.0045 | 0.0167 | 0.0095 | 0.0161 | 0.3776 | 0.0217 |
| 3.54 to 4.43 | 0.2308 | 0.0016 | 0.0016 | 0.0062 | 0.0148 | 0.1988 | 0.0078 |
| 4.43 to 5.31 | 0.2053 | 0.0018 | 0.0057 | 0.0024 | 0.0026 | 0.1662 | 0.0265 |
| 5.31 to 6.20 | 0.1409 | 0.0009 | 0.0011 | 0.0096 | 0.0193 | 0.1066 | 0.0034 |
| 6.20 to 7.08 | 0.0385 | 0.0021 | 0.0000 | 0.0054 | 0.0149 | 0.0161 | 0.0000 |
| 7.08 to 7.97 | 0.1691 | 0.0315 | 0.0083 | 0.0622 | 0.0153 | 0.0516 | 0.0002 |
| 7.97 to 8.85 | 0.1386 | 0.0209 | 0.0153 | 0.0442 | 0.0163 | 0.0418 | 0.0001 |
| 8.85 to 9.74 | 0.1179 | 0.0217 | 0.0011 | 0.0369 | 0.0308 | 0.0273 | 0.0001 |
| 9.74 to 10.62 | 0.0744 | 0.0031 | 0.0006 | 0.0156 | 0.0392 | 0.0159 | 0.0000 |
| 10.62 to 11.51 | 0.0385 | 0.0006 | 0.0309 | 0.0006 | 0.0002 | 0.0060 | 0.0000 |
| 11.51 to 12.39 | 0.0385 | 0.0014 | 0.0288 | 0.0028 | 0.0000 | 0.0054 | 0.0000 |
| 12.39 to 13.28 | 0.0385 | 0.0005 | 0.0314 | 0.0002 | 0.0001 | 0.0063 | 0.0000 |
| 13.28 to 14.16 | 0.0314 | 0.0019 | 0.0243 | 0.0010 | 0.0000 | 0.0042 | 0.0000 |
| 14.16 to 15.05 | 0.0455 | 0.0149 | 0.0210 | 0.0069 | 0.0000 | 0.0027 | 0.0000 |
| 15.93 to 16.82 | 0.0227 | 0.0186 | 0.0012 | 0.0024 | 0.0004 | 0.0001 | 0.0000 |
| 16.82 to 17.70 | 0.0542 | 0.0309 | 0.0201 | 0.0023 | 0.0004 | 0.0005 | 0.0000 |
| 22.13 to 23.01 | 0.0385 | 0.0354 | 0.0000 | 0.0001 | 0.0028 | 0.0001 | 0.0000 |
| 25.67 to 26.55 | 0.0385 | 0.0305 | 0.0079 | 0.0001 | 0.0000 | 0.0000 | 0.0000 |

#### Heat capacity and entropy

With x = hν/kT, a mode adds k·x²eˣ/(eˣ − 1)² to the heat capacity, k[x/(eˣ − 1) − ln(1 − e⁻ˣ)] to the entropy, and hν/2 + kT ln(1 − e⁻ˣ) to the free energy. These are averaged over the mesh, and given per atom. The mean square frequency is 53.29 THz², which corresponds to a Debye temperature of (h/k)·√(5⟨ν²⟩/3) = 452 K.

| T (K) | Free energy (meV) | Energy (meV) | Entropy (k) | Cv (k) | Cv (J/(g K)) |
| --- | --- | --- | --- | --- | --- |
| 0 | 32.80 | 32.80 | 0.0000 | 0.0000 | 0.0000 |
| 30 | 32.24 | 33.73 | 0.5761 | 0.8214 | 0.0974 |
| 40 | 31.63 | 34.56 | 0.8489 | 1.0800 | 0.1280 |
| 50 | 30.78 | 35.58 | 1.1138 | 1.2964 | 0.1537 |
| 75 | 27.71 | 38.84 | 1.7215 | 1.7012 | 0.2017 |
| 100 | 23.42 | 42.82 | 2.2514 | 1.9806 | 0.2348 |
| 125 | 18.06 | 47.32 | 2.7162 | 2.1822 | 0.2587 |
| 150 | 11.76 | 52.19 | 3.1279 | 2.3317 | 0.2764 |
| 200 | −3.28 | 62.71 | 3.8288 | 2.5333 | 0.3003 |
| 250 | −21.06 | 73.91 | 4.4085 | 2.6585 | 0.3151 |
| 300 | −41.15 | 85.55 | 4.9010 | 2.7409 | 0.3249 |
| 350 | −63.20 | 97.49 | 5.3281 | 2.7977 | 0.3317 |
| 400 | −86.99 | 109.64 | 5.7044 | 2.8383 | 0.3365 |
| 450 | −112.30 | 121.94 | 6.0405 | 2.8681 | 0.3400 |
| 500 | −138.99 | 134.34 | 6.3439 | 2.8906 | 0.3427 |
| 600 | −196.01 | 159.40 | 6.8739 | 2.9215 | 0.3463 |
| 700 | −257.24 | 184.66 | 7.3259 | 2.9411 | 0.3487 |
| 800 | −322.10 | 210.07 | 7.7195 | 2.9543 | 0.3502 |
| 900 | −390.15 | 235.57 | 8.0680 | 2.9635 | 0.3513 |
| 1000 | −461.05 | 261.14 | 8.3806 | 2.9703 | 0.3521 |

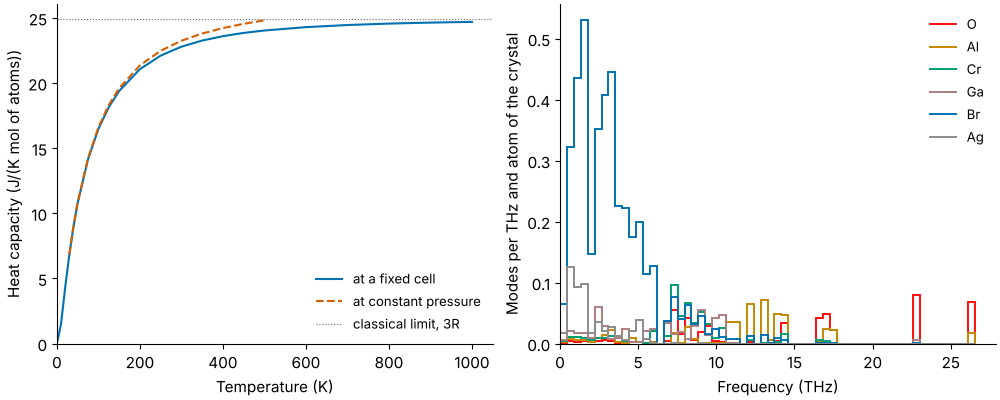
The lattice's heat capacity in ordering F1-7 (left), and the density of the phonons from which it comes, divided among the elements by their shares of each mode's kinetic energy (right). The curve at constant pressure ends before the strain from warming passes 1.7% in the mean or 3% in one direction.

#### Stiffness

The cell was strained by ±0.6% in each of the six Voigt directions, with shears as engineering strains, and its atoms were relaxed each time. x, y and z are the Cartesian axes in which the conventional cell's unit vectors are a = (1.000, 0.001, 0.001), b = (0.100, 0.995, 0.001), c = (0.031, 0.337, 0.941). Stresses are in GPa, and positive in tension.

| Strain | xx | yy | zz | yz | xz | xy | Energy (meV/atom) | Largest shift (Å) |
| --- | --- | --- | --- | --- | --- | --- | --- | --- |
| +xx | 0.102 | 0.046 | 0.046 | −0.014 | −0.001 | −0.006 | 0.060 | 0.029 |
| −xx | −0.112 | −0.050 | −0.052 | 0.015 | 0.001 | 0.007 | 0.063 | 0.028 |
| +yy | 0.047 | 0.106 | 0.039 | 0.005 | 0.000 | −0.005 | 0.062 | 0.019 |
| −yy | −0.049 | −0.114 | −0.042 | −0.004 | 0.001 | 0.003 | 0.065 | 0.019 |
| +zz | 0.047 | 0.039 | 0.089 | 0.001 | 0.003 | −0.006 | 0.053 | 0.018 |
| −zz | −0.051 | −0.042 | −0.093 | −0.001 | −0.003 | 0.006 | 0.054 | 0.018 |
| +yz | −0.015 | 0.004 | 0.000 | 0.047 | −0.012 | 0.002 | 0.029 | 0.011 |
| −yz | 0.014 | −0.006 | −0.002 | −0.048 | 0.013 | −0.003 | 0.029 | 0.011 |
| +xz | −0.002 | 0.000 | 0.002 | −0.013 | 0.032 | −0.007 | 0.021 | 0.018 |
| −xz | 0.000 | 0.000 | −0.003 | 0.013 | −0.032 | 0.007 | 0.021 | 0.018 |
| +xy | −0.007 | −0.005 | −0.006 | 0.002 | −0.007 | 0.034 | 0.022 | 0.021 |
| −xy | 0.007 | 0.004 | 0.006 | −0.003 | 0.007 | −0.035 | 0.022 | 0.020 |

Each column of the stiffness is the difference between two such stresses over 0.012. So C₁₁ = (0.102 − (−0.112))/0.012 = 17.8 GPa. Making the matrix symmetric and giving it the relaxed structure's symmetry changes no entry by more than 0.1 GPa.

| C (GPa) | xx | yy | zz | yz | xz | xy |
| --- | --- | --- | --- | --- | --- | --- |
| xx | 17.8 | 8.0 | 8.2 | −2.4 | −0.2 | −1.1 |
| yy | 8.0 | 18.3 | 6.7 | 0.8 | −0.1 | −0.7 |
| zz | 8.2 | 6.7 | 15.2 | 0.1 | 0.5 | −1.0 |
| yz | −2.4 | 0.8 | 0.1 | 7.9 | −2.1 | 0.4 |
| xz | −0.2 | −0.1 | 0.5 | −2.1 | 5.4 | −1.2 |
| xy | −1.1 | −0.7 | −1.0 | 0.4 | −1.2 | 5.8 |

Its least eigenvalue is 3.4 GPa, so it resists every strain. Its inverse is the compliance S, and one over the sum of S's upper left nine entries is the static bulk modulus under even pressure, 10.5 GPa.

#### Grüneisen parameters

The force constants were calculated again in each of the twelve strained cells. A mode with eigenvector e and angular frequency ω then has γᵢ = −⟨e|∂D/∂εᵢ|e⟩/(2ω²) = −∂ln ω/∂εᵢ, where D is the dynamical matrix, and its volume parameter is the mean of γ along x, y and z. The optical modes at Γ are these. Modes within 0.005 THz share their mean. No separate long-range electric term is added to the phonons, so the splitting of longitudinal from transverse optical modes is missing at Γ and rough near it.

| Mode | THz | Mostly | γ xx | γ yy | γ zz | γ volume |
| --- | --- | --- | --- | --- | --- | --- |
| 4 | 0.38 | Br 83% | −2.44 | 1.53 | −0.09 | −0.33 |
| 5 | 0.49 | Br 62% | 0.82 | 0.64 | 1.03 | 0.83 |
| 6 | 0.62 | Br 55% | −0.70 | 3.48 | 1.46 | 1.41 |
| 7 | 0.63 | Br 67% | 1.52 | 4.65 | 0.20 | 2.12 |
| 8 | 0.68 | Br 65% | 2.64 | 0.52 | 2.58 | 1.92 |
| 9 | 0.71 | Br 59% | 0.32 | 1.55 | 3.34 | 1.73 |
| 10 | 0.74 | Br 55% | −0.01 | −0.50 | 0.17 | −0.12 |
| 11 | 0.75 | Br 71% | 1.37 | 2.22 | 3.97 | 2.52 |
| 12 | 0.77 | Br 77% | 0.78 | 1.28 | 1.28 | 1.11 |
| 13 | 0.79 | Br 69% | 1.71 | 1.46 | 1.37 | 1.52 |
| 14 | 0.80 | Br 75% | 1.28 | 2.58 | 1.53 | 1.79 |
| 15 | 0.88 | Br 72% | 2.91 | 1.70 | 4.55 | 3.05 |
| 16 | 0.92 | Br 72% | 0.46 | 1.00 | 1.78 | 1.08 |
| 17 | 0.94 | Ag 50% | 0.44 | 1.53 | 0.76 | 0.91 |
| 18 | 1.04 | Br 72% | −0.56 | 1.77 | 1.34 | 0.85 |
| 19 | 1.09 | Br 64% | 0.89 | 1.65 | 2.71 | 1.75 |
| 20 | 1.12 | Br 77% | 0.43 | 0.67 | 0.71 | 0.60 |
| 21 | 1.18 | Br 64% | 0.53 | 1.43 | 1.52 | 1.16 |
| 22 | 1.19 | Br 77% | 0.17 | −0.24 | 0.37 | 0.10 |
| 23 | 1.23 | Br 77% | 1.80 | 2.53 | 0.89 | 1.74 |
| 24 | 1.27 | Br 88% | 1.68 | 2.15 | 2.65 | 2.16 |
| 25 | 1.30 | Br 78% | 1.21 | 0.52 | 1.21 | 0.98 |
| 26 | 1.32 | Br 87% | 1.12 | 0.44 | 1.29 | 0.95 |
| 27 | 1.35 | Br 95% | 2.53 | 2.43 | 3.39 | 2.78 |
| 28 | 1.36 | Br 86% | 1.68 | 0.57 | 2.11 | 1.46 |
| 29 | 1.39 | Br 90% | −0.04 | 0.42 | 1.77 | 0.71 |
| 30 | 1.44 | Br 88% | 1.46 | 1.31 | 1.75 | 1.50 |
| 31 | 1.46 | Br 81% | 1.30 | 1.54 | 1.68 | 1.50 |
| 32 | 1.47 | Br 90% | 1.30 | 1.54 | 1.68 | 1.50 |
| 33 | 1.48 | Br 84% | 1.67 | 0.54 | 1.64 | 1.28 |
| 34 | 1.52 | Br 83% | 1.47 | 2.02 | 2.02 | 1.84 |
| 35 | 1.57 | Br 52% | 1.14 | 0.66 | 0.66 | 0.82 |
| 36 | 1.58 | Br 85% | 1.50 | 1.50 | 2.54 | 1.85 |
| 37 | 1.58 | Br 79% | 1.50 | 1.50 | 2.54 | 1.85 |
| 38 | 1.67 | Br 68% | 0.77 | 1.01 | 1.01 | 0.93 |
| 39 | 1.68 | Br 79% | 1.97 | 1.97 | 2.93 | 2.29 |
| 40 | 1.70 | Br 81% | 1.19 | 1.43 | 1.69 | 1.44 |
| 41 | 1.70 | Br 77% | 1.19 | 1.43 | 1.69 | 1.44 |
| 42 | 1.77 | Br 89% | 2.02 | 2.28 | 2.76 | 2.36 |
| 43 | 1.90 | Br 82% | 1.37 | 0.57 | 1.31 | 1.08 |
| 44 | 1.96 | Br 81% | 1.56 | 1.37 | 0.97 | 1.30 |
| 45 | 1.98 | Br 78% | 1.27 | 0.45 | 1.64 | 1.12 |
| 46 | 2.02 | Br 73% | 1.22 | 0.70 | 0.66 | 0.86 |
| 47 | 2.25 | Br 71% | 0.68 | 0.28 | 0.26 | 0.41 |
| 48 | 2.33 | Br 79% | 0.46 | 0.23 | 0.46 | 0.38 |
| 49 | 2.37 | Br 68% | 0.48 | 0.15 | 0.41 | 0.35 |
| 50 | 2.43 | Br 75% | 0.28 | 0.43 | 0.57 | 0.43 |
| 51 | 2.43 | Br 74% | 0.28 | 0.43 | 0.57 | 0.43 |
| 52 | 2.47 | Br 64% | 1.10 | −0.01 | 0.28 | 0.46 |
| 53 | 2.49 | Br 73% | 0.43 | −0.03 | 0.03 | 0.14 |
| 54 | 2.53 | Br 83% | 0.64 | 0.20 | 0.49 | 0.44 |
| 55 | 2.57 | Br 83% | 0.62 | 0.16 | 0.31 | 0.36 |
| 56 | 2.58 | Br 80% | 0.62 | 0.16 | 0.31 | 0.36 |
| 57 | 2.63 | Br 86% | 0.38 | 0.60 | 0.26 | 0.41 |
| 58 | 2.66 | Br 73% | 0.63 | −0.04 | 0.28 | 0.29 |
| 59 | 2.71 | Br 81% | 0.36 | 0.31 | 0.43 | 0.37 |
| 60 | 2.74 | Br 82% | 0.58 | 0.16 | 0.53 | 0.42 |
| 61 | 2.75 | Br 80% | 0.78 | 0.35 | 0.31 | 0.48 |
| 62 | 2.76 | Br 89% | 0.78 | 0.35 | 0.31 | 0.48 |
| 63 | 2.80 | Br 80% | 0.44 | 0.36 | 0.56 | 0.45 |
| 64 | 2.82 | Br 85% | 0.61 | 0.40 | 1.01 | 0.67 |
| 65 | 2.95 | Br 86% | 0.29 | 0.42 | 0.39 | 0.37 |
| 66 | 2.97 | Br 88% | 0.68 | 0.02 | 0.68 | 0.46 |
| 67 | 3.03 | Br 88% | 0.92 | 0.11 | 0.87 | 0.63 |
| 68 | 3.04 | Br 85% | 0.29 | 0.90 | 0.41 | 0.53 |
| 69 | 3.11 | Br 87% | 0.27 | 0.60 | 0.37 | 0.41 |
| 70 | 3.14 | Br 90% | 0.19 | 0.62 | 0.26 | 0.36 |
| 71 | 3.18 | Br 81% | 0.01 | 0.16 | 0.14 | 0.10 |
| 72 | 3.22 | Br 82% | 0.13 | 0.33 | 0.14 | 0.20 |
| 73 | 3.23 | Br 85% | 0.08 | 0.56 | 0.14 | 0.26 |
| 74 | 3.26 | Br 83% | 0.00 | 0.85 | 0.15 | 0.33 |
| 75 | 3.29 | Br 87% | 0.22 | 0.69 | 0.02 | 0.31 |
| 76 | 3.30 | Br 85% | 0.24 | 0.80 | 0.15 | 0.40 |
| 77 | 3.35 | Br 84% | 0.23 | 0.30 | 0.25 | 0.26 |
| 78 | 3.45 | Br 89% | 0.23 | 0.61 | 0.19 | 0.34 |
| 79 | 3.48 | Br 90% | 0.52 | 0.43 | 0.38 | 0.44 |
| 80 | 3.50 | Br 82% | 0.23 | 0.61 | 0.59 | 0.48 |
| 81 | 3.65 | Br 88% | 0.38 | 0.77 | 0.34 | 0.50 |
| 82 | 3.72 | Br 84% | 0.48 | 0.78 | 0.48 | 0.58 |
| 83 | 3.77 | Br 84% | 0.84 | 0.96 | 0.25 | 0.68 |
| 84 | 3.83 | Br 86% | 0.47 | 0.66 | 0.22 | 0.45 |
| 85 | 3.87 | Br 89% | 0.44 | 0.73 | 0.18 | 0.45 |
| 86 | 3.91 | Br 89% | 0.60 | 0.53 | 0.31 | 0.48 |
| 87 | 4.15 | Br 91% | 0.38 | 0.49 | 0.53 | 0.47 |
| 88 | 4.17 | Br 83% | 0.46 | 0.62 | 0.38 | 0.49 |
| 89 | 4.22 | Br 78% | 0.31 | 0.39 | 0.21 | 0.31 |
| 90 | 4.27 | Br 85% | 0.42 | 0.52 | 0.49 | 0.48 |
| 91 | 4.29 | Br 89% | 0.50 | 0.61 | 0.51 | 0.54 |
| 92 | 4.34 | Br 88% | 0.51 | 0.55 | 0.40 | 0.49 |
| 93 | 4.55 | Br 86% | 0.28 | 0.42 | 0.20 | 0.30 |
| 94 | 4.62 | Br 79% | 0.40 | 0.48 | 0.23 | 0.37 |
| 95 | 4.66 | Br 84% | 0.25 | 0.34 | 0.19 | 0.26 |
| 96 | 4.68 | Br 89% | 0.28 | 0.35 | 0.25 | 0.29 |
| 97 | 4.82 | Br 69% | 0.60 | 0.74 | 0.19 | 0.51 |
| 98 | 4.89 | Br 77% | 0.52 | 0.64 | 0.23 | 0.46 |
| 99 | 4.92 | Br 96% | 0.44 | 0.39 | 0.14 | 0.32 |
| 100 | 4.95 | Br 91% | 0.47 | 0.45 | 0.12 | 0.35 |
| 101 | 5.11 | Br 66% | 0.64 | 0.72 | 0.03 | 0.46 |
| 102 | 5.11 | Br 70% | 0.56 | 0.75 | 0.08 | 0.46 |
| 103 | 5.30 | Br 85% | 0.58 | 0.46 | 0.09 | 0.38 |
| 104 | 5.36 | Br 90% | 0.53 | 0.54 | 0.14 | 0.40 |
| 105 | 5.64 | Br 72% | 0.29 | 0.17 | 0.25 | 0.24 |
| 106 | 5.66 | Br 73% | 0.30 | 0.23 | 0.24 | 0.26 |
| 107 | 5.84 | Br 50% | 0.17 | 0.24 | 0.51 | 0.30 |
| 108 | 5.84 | Br 50% | 0.17 | 0.24 | 0.51 | 0.30 |
| 109 | 5.95 | Br 96% | 0.31 | 0.25 | 0.26 | 0.27 |
| 110 | 5.96 | Br 95% | 0.33 | 0.32 | 0.27 | 0.31 |
| 111 | 6.77 | Br 43% | 0.08 | −0.07 | 0.27 | 0.09 |
| 112 | 6.82 | Br 42% | 0.07 | −0.02 | 0.34 | 0.13 |
| 113 | 7.12 | Cr 67% | 0.28 | 0.31 | 0.50 | 0.36 |
| 114 | 7.13 | Cr 65% | 0.27 | 0.32 | 0.51 | 0.37 |
| 115 | 7.28 | Br 42% | 0.22 | 0.20 | 0.25 | 0.22 |
| 116 | 7.33 | Br 35% | 0.17 | 0.18 | 0.26 | 0.21 |
| 117 | 7.38 | Br 36% | 0.21 | 0.24 | 0.24 | 0.23 |
| 118 | 7.41 | O 34% | 0.20 | 0.19 | 0.26 | 0.22 |
| 119 | 7.74 | Br 40% | 0.24 | 0.12 | 0.11 | 0.16 |
| 120 | 7.83 | Br 38% | 0.27 | 0.16 | 0.11 | 0.18 |
| 121 | 7.95 | Cr 54% | 0.09 | 0.02 | 0.28 | 0.13 |
| 122 | 7.96 | Cr 48% | 0.13 | 0.08 | 0.23 | 0.15 |
| 123 | 8.08 | Cr 35% | 0.20 | 0.13 | 0.16 | 0.16 |
| 124 | 8.10 | Cr 41% | 0.15 | 0.10 | 0.21 | 0.15 |
| 125 | 8.38 | Br 42% | 0.10 | 0.09 | 0.24 | 0.14 |
| 126 | 8.39 | Br 42% | 0.08 | 0.07 | 0.26 | 0.14 |
| 127 | 8.74 | Cr 37% | 0.26 | 0.13 | 0.19 | 0.19 |
| 128 | 8.83 | Ga 35% | 0.23 | 0.21 | 0.24 | 0.23 |
| 129 | 8.99 | Cr 44% | 0.20 | 0.24 | 0.18 | 0.21 |
| 130 | 9.00 | Ga 33% | 0.21 | 0.29 | 0.21 | 0.24 |
| 131 | 9.14 | Ga 31% | 0.18 | 0.20 | 0.19 | 0.19 |
| 132 | 9.18 | Ga 37% | 0.12 | 0.20 | 0.17 | 0.16 |
| 133 | 9.31 | O 37% | 0.12 | 0.15 | 0.12 | 0.13 |
| 134 | 9.37 | Cr 34% | 0.19 | 0.15 | 0.19 | 0.18 |
| 135 | 9.78 | Ga 56% | 0.19 | 0.14 | 0.24 | 0.19 |
| 136 | 9.80 | Ga 50% | 0.19 | 0.12 | 0.21 | 0.17 |
| 137 | 10.43 | Ga 53% | 0.12 | 0.04 | 0.05 | 0.07 |
| 138 | 10.47 | Ga 53% | 0.11 | 0.05 | 0.05 | 0.07 |
| 139 | 10.86 | Al 81% | 0.09 | 0.05 | −0.19 | −0.02 |
| 140 | 11.18 | Al 80% | 0.12 | 0.07 | −0.08 | 0.03 |
| 141 | 12.06 | Al 75% | 0.18 | 0.08 | −0.03 | 0.08 |
| 142 | 12.06 | Al 75% | 0.18 | 0.08 | −0.03 | 0.08 |
| 143 | 12.93 | Al 82% | 0.09 | 0.22 | 0.14 | 0.15 |
| 144 | 13.02 | Al 82% | 0.07 | 0.21 | 0.15 | 0.14 |
| 145 | 13.77 | Al 79% | 0.17 | 0.10 | 0.11 | 0.13 |
| 146 | 13.90 | Al 80% | 0.17 | 0.12 | 0.21 | 0.16 |
| 147 | 14.37 | O 40% | 0.05 | 0.05 | 0.11 | 0.07 |
| 148 | 14.44 | Al 41% | 0.04 | 0.04 | 0.16 | 0.08 |
| 149 | 16.73 | O 84% | 0.14 | 0.11 | −0.22 | 0.01 |
| 150 | 16.82 | O 77% | 0.12 | 0.10 | −0.19 | 0.01 |
| 151 | 17.13 | Al 53% | 0.11 | 0.12 | −0.25 | −0.01 |
| 152 | 17.54 | O 52% | 0.10 | 0.11 | −0.29 | −0.03 |
| 153 | 22.59 | O 92% | 0.14 | 0.12 | 0.15 | 0.14 |
| 154 | 22.62 | O 92% | 0.15 | 0.13 | 0.14 | 0.14 |
| 155 | 26.40 | O 79% | 0.13 | 0.12 | 0.15 | 0.13 |
| 156 | 26.42 | O 79% | 0.13 | 0.12 | 0.15 | 0.13 |

Over the whole mesh, with the branches numbered by frequency at each wave vector:

| Branch | Range (THz) | Mean γ | Its standard deviation | Heat capacity at 300 K (k) | Mostly |
| --- | --- | --- | --- | --- | --- |
| 1 | 0.11 to 0.44 | 1.64 | 1.21 | 1.000 | Br 68% |
| 2 | 0.12 to 0.53 | 1.32 | 1.23 | 1.000 | Br 66% |
| 3 | 0.18 to 0.55 | 1.61 | 1.15 | 1.000 | Br 68% |
| 4 | 0.37 to 0.56 | 1.42 | 1.06 | 0.999 | Br 68% |
| 5 | 0.45 to 0.60 | 1.68 | 0.83 | 0.999 | Br 66% |
| 6 | 0.54 to 0.62 | 1.83 | 0.65 | 0.999 | Br 64% |
| 7 | 0.57 to 0.66 | 1.96 | 0.66 | 0.999 | Br 65% |
| 8 | 0.61 to 0.70 | 1.85 | 0.60 | 0.999 | Br 65% |
| 9 | 0.66 to 0.74 | 1.39 | 0.68 | 0.999 | Br 63% |
| 10 | 0.67 to 0.76 | 1.26 | 0.59 | 0.999 | Br 61% |
| 11 | 0.72 to 0.82 | 1.48 | 0.55 | 0.999 | Br 65% |
| 12 | 0.75 to 0.85 | 1.72 | 0.55 | 0.999 | Br 67% |
| 13 | 0.77 to 0.92 | 1.92 | 0.65 | 0.998 | Br 70% |
| 14 | 0.79 to 0.94 | 1.90 | 0.62 | 0.998 | Br 72% |
| 15 | 0.89 to 0.98 | 1.74 | 0.64 | 0.998 | Br 71% |
| 16 | 0.91 to 1.03 | 1.69 | 0.57 | 0.998 | Br 70% |
| 17 | 0.93 to 1.06 | 1.57 | 0.52 | 0.998 | Br 71% |
| 18 | 1.00 to 1.10 | 1.64 | 0.53 | 0.998 | Br 75% |
| 19 | 1.02 to 1.12 | 1.44 | 0.43 | 0.998 | Br 76% |
| 20 | 1.04 to 1.14 | 1.36 | 0.43 | 0.997 | Br 75% |
| 21 | 1.09 to 1.21 | 1.31 | 0.41 | 0.997 | Br 77% |
| 22 | 1.12 to 1.22 | 1.50 | 0.49 | 0.997 | Br 79% |
| 23 | 1.16 to 1.25 | 1.33 | 0.49 | 0.997 | Br 79% |
| 24 | 1.19 to 1.29 | 1.13 | 0.41 | 0.997 | Br 81% |
| 25 | 1.21 to 1.31 | 1.07 | 0.32 | 0.997 | Br 81% |
| 26 | 1.27 to 1.34 | 1.22 | 0.27 | 0.996 | Br 85% |
| 27 | 1.29 to 1.37 | 1.28 | 0.31 | 0.996 | Br 85% |
| 28 | 1.31 to 1.39 | 1.28 | 0.27 | 0.996 | Br 84% |
| 29 | 1.35 to 1.41 | 1.31 | 0.27 | 0.996 | Br 84% |
| 30 | 1.38 to 1.44 | 1.34 | 0.27 | 0.996 | Br 82% |
| 31 | 1.41 to 1.47 | 1.35 | 0.22 | 0.996 | Br 82% |
| 32 | 1.43 to 1.49 | 1.44 | 0.25 | 0.995 | Br 82% |
| 33 | 1.46 to 1.53 | 1.56 | 0.23 | 0.995 | Br 82% |
| 34 | 1.47 to 1.56 | 1.63 | 0.25 | 0.995 | Br 82% |
| 35 | 1.50 to 1.59 | 1.64 | 0.25 | 0.995 | Br 80% |
| 36 | 1.54 to 1.62 | 1.51 | 0.31 | 0.995 | Br 76% |
| 37 | 1.56 to 1.64 | 1.56 | 0.29 | 0.995 | Br 75% |
| 38 | 1.57 to 1.66 | 1.58 | 0.36 | 0.994 | Br 75% |
| 39 | 1.65 to 1.68 | 1.33 | 0.32 | 0.994 | Br 73% |
| 40 | 1.67 to 1.71 | 1.54 | 0.30 | 0.994 | Br 76% |
| 41 | 1.69 to 1.74 | 1.75 | 0.27 | 0.994 | Br 79% |
| 42 | 1.71 to 1.80 | 1.98 | 0.26 | 0.993 | Br 86% |
| 43 | 1.84 to 1.93 | 0.89 | 0.13 | 0.992 | Br 83% |
| 44 | 1.87 to 1.96 | 1.08 | 0.11 | 0.992 | Br 86% |
| 45 | 1.92 to 2.00 | 1.03 | 0.16 | 0.992 | Br 74% |
| 46 | 1.98 to 2.06 | 0.93 | 0.14 | 0.991 | Br 77% |
| 47 | 2.24 to 2.31 | 0.45 | 0.09 | 0.989 | Br 69% |
| 48 | 2.29 to 2.35 | 0.41 | 0.06 | 0.989 | Br 74% |
| 49 | 2.36 to 2.41 | 0.36 | 0.04 | 0.988 | Br 72% |
| 50 | 2.40 to 2.45 | 0.42 | 0.07 | 0.988 | Br 73% |
| 51 | 2.43 to 2.48 | 0.42 | 0.07 | 0.987 | Br 73% |
| 52 | 2.46 to 2.51 | 0.38 | 0.12 | 0.987 | Br 71% |
| 53 | 2.49 to 2.53 | 0.27 | 0.05 | 0.987 | Br 73% |
| 54 | 2.51 to 2.57 | 0.42 | 0.09 | 0.986 | Br 76% |
| 55 | 2.57 to 2.62 | 0.48 | 0.03 | 0.986 | Br 82% |
| 56 | 2.59 to 2.65 | 0.42 | 0.08 | 0.985 | Br 81% |
| 57 | 2.63 to 2.68 | 0.39 | 0.07 | 0.985 | Br 80% |
| 58 | 2.65 to 2.69 | 0.38 | 0.07 | 0.985 | Br 79% |
| 59 | 2.68 to 2.72 | 0.38 | 0.07 | 0.985 | Br 82% |
| 60 | 2.69 to 2.75 | 0.41 | 0.08 | 0.984 | Br 82% |
| 61 | 2.71 to 2.76 | 0.39 | 0.06 | 0.984 | Br 82% |
| 62 | 2.73 to 2.77 | 0.48 | 0.09 | 0.984 | Br 84% |
| 63 | 2.75 to 2.81 | 0.54 | 0.07 | 0.984 | Br 84% |
| 64 | 2.80 to 2.83 | 0.52 | 0.06 | 0.983 | Br 84% |
| 65 | 2.89 to 2.96 | 0.31 | 0.06 | 0.982 | Br 86% |
| 66 | 2.93 to 2.99 | 0.38 | 0.08 | 0.982 | Br 87% |
| 67 | 2.96 to 3.03 | 0.49 | 0.05 | 0.981 | Br 86% |
| 68 | 3.03 to 3.06 | 0.52 | 0.03 | 0.980 | Br 86% |
| 69 | 3.10 to 3.12 | 0.35 | 0.03 | 0.980 | Br 89% |
| 70 | 3.11 to 3.15 | 0.40 | 0.03 | 0.979 | Br 88% |
| 71 | 3.18 to 3.22 | 0.19 | 0.05 | 0.978 | Br 82% |
| 72 | 3.20 to 3.24 | 0.22 | 0.04 | 0.978 | Br 81% |
| 73 | 3.23 to 3.27 | 0.25 | 0.03 | 0.978 | Br 85% |
| 74 | 3.25 to 3.28 | 0.31 | 0.02 | 0.978 | Br 84% |
| 75 | 3.28 to 3.30 | 0.34 | 0.03 | 0.977 | Br 86% |
| 76 | 3.30 to 3.33 | 0.38 | 0.02 | 0.977 | Br 87% |
| 77 | 3.34 to 3.44 | 0.39 | 0.07 | 0.976 | Br 83% |
| 78 | 3.42 to 3.46 | 0.39 | 0.04 | 0.975 | Br 88% |
| 79 | 3.45 to 3.48 | 0.44 | 0.01 | 0.975 | Br 89% |
| 80 | 3.46 to 3.53 | 0.48 | 0.03 | 0.974 | Br 84% |
| 81 | 3.63 to 3.70 | 0.51 | 0.03 | 0.972 | Br 87% |
| 82 | 3.69 to 3.76 | 0.52 | 0.08 | 0.971 | Br 84% |
| 83 | 3.74 to 3.81 | 0.62 | 0.08 | 0.970 | Br 85% |
| 84 | 3.78 to 3.83 | 0.52 | 0.04 | 0.970 | Br 85% |
| 85 | 3.86 to 3.91 | 0.47 | 0.02 | 0.968 | Br 88% |
| 86 | 3.88 to 3.92 | 0.48 | 0.02 | 0.968 | Br 90% |
| 87 | 4.12 to 4.17 | 0.48 | 0.03 | 0.964 | Br 87% |
| 88 | 4.17 to 4.21 | 0.41 | 0.04 | 0.963 | Br 84% |
| 89 | 4.21 to 4.26 | 0.40 | 0.05 | 0.963 | Br 82% |
| 90 | 4.23 to 4.29 | 0.50 | 0.05 | 0.962 | Br 85% |
| 91 | 4.28 to 4.32 | 0.52 | 0.03 | 0.961 | Br 88% |
| 92 | 4.33 to 4.39 | 0.44 | 0.02 | 0.960 | Br 87% |
| 93 | 4.55 to 4.58 | 0.34 | 0.03 | 0.957 | Br 86% |
| 94 | 4.60 to 4.64 | 0.33 | 0.06 | 0.956 | Br 82% |
| 95 | 4.63 to 4.68 | 0.31 | 0.04 | 0.955 | Br 85% |
| 96 | 4.67 to 4.71 | 0.30 | 0.04 | 0.954 | Br 83% |
| 97 | 4.82 to 4.88 | 0.49 | 0.03 | 0.951 | Br 72% |
| 98 | 4.87 to 4.90 | 0.46 | 0.04 | 0.951 | Br 76% |
| 99 | 4.91 to 4.94 | 0.33 | 0.02 | 0.950 | Br 95% |
| 100 | 4.94 to 4.96 | 0.32 | 0.03 | 0.949 | Br 93% |
| 101 | 5.09 to 5.10 | 0.49 | 0.01 | 0.946 | Br 66% |
| 102 | 5.10 to 5.11 | 0.47 | 0.01 | 0.946 | Br 68% |
| 103 | 5.29 to 5.33 | 0.37 | 0.01 | 0.942 | Br 86% |
| 104 | 5.33 to 5.37 | 0.40 | 0.01 | 0.941 | Br 88% |
| 105 | 5.62 to 5.65 | 0.23 | 0.01 | 0.935 | Br 73% |
| 106 | 5.65 to 5.66 | 0.24 | 0.01 | 0.934 | Br 73% |
| 107 | 5.84 to 5.85 | 0.30 | 0.00 | 0.930 | Br 50% |
| 108 | 5.84 to 5.85 | 0.30 | 0.01 | 0.930 | Br 50% |
| 109 | 5.93 to 5.96 | 0.27 | 0.01 | 0.928 | Br 96% |
| 110 | 5.95 to 5.97 | 0.29 | 0.01 | 0.928 | Br 96% |
| 111 | 6.77 to 6.82 | 0.10 | 0.00 | 0.907 | Br 42% |
| 112 | 6.80 to 6.84 | 0.12 | 0.00 | 0.906 | Br 42% |
| 113 | 7.11 to 7.13 | 0.36 | 0.01 | 0.898 | Cr 66% |
| 114 | 7.13 to 7.15 | 0.35 | 0.01 | 0.898 | Cr 65% |
| 115 | 7.28 to 7.32 | 0.22 | 0.01 | 0.894 | Br 40% |
| 116 | 7.32 to 7.34 | 0.20 | 0.02 | 0.893 | Br 36% |
| 117 | 7.38 to 7.40 | 0.23 | 0.01 | 0.891 | Br 35% |
| 118 | 7.41 to 7.46 | 0.24 | 0.02 | 0.890 | Br 35% |
| 119 | 7.72 to 7.77 | 0.17 | 0.01 | 0.881 | Br 40% |
| 120 | 7.78 to 7.83 | 0.15 | 0.01 | 0.880 | Br 37% |
| 121 | 7.94 to 7.98 | 0.15 | 0.01 | 0.875 | Cr 49% |
| 122 | 7.96 to 8.02 | 0.13 | 0.02 | 0.874 | Cr 50% |
| 123 | 8.07 to 8.09 | 0.17 | 0.01 | 0.872 | Cr 35% |
| 124 | 8.10 to 8.23 | 0.15 | 0.01 | 0.870 | Cr 40% |
| 125 | 8.37 to 8.40 | 0.14 | 0.00 | 0.863 | Br 42% |
| 126 | 8.39 to 8.45 | 0.15 | 0.01 | 0.862 | Br 42% |
| 127 | 8.74 to 8.79 | 0.20 | 0.01 | 0.851 | Cr 35% |
| 128 | 8.77 to 8.84 | 0.21 | 0.01 | 0.850 | Cr 35% |
| 129 | 8.93 to 8.99 | 0.21 | 0.01 | 0.845 | Cr 36% |
| 130 | 8.98 to 9.03 | 0.23 | 0.00 | 0.844 | Ga 34% |
| 131 | 9.15 to 9.21 | 0.19 | 0.01 | 0.838 | Ga 35% |
| 132 | 9.17 to 9.27 | 0.19 | 0.01 | 0.837 | Ga 32% |
| 133 | 9.30 to 9.36 | 0.14 | 0.01 | 0.833 | Cr 36% |
| 134 | 9.31 to 9.39 | 0.16 | 0.01 | 0.832 | Cr 35% |
| 135 | 9.73 to 9.80 | 0.17 | 0.00 | 0.819 | Ga 52% |
| 136 | 9.80 to 10.05 | 0.18 | 0.00 | 0.813 | Ga 52% |
| 137 | 10.42 to 10.45 | 0.07 | 0.00 | 0.797 | Ga 54% |
| 138 | 10.44 to 10.48 | 0.07 | 0.00 | 0.796 | Ga 53% |
| 139 | 10.87 to 11.02 | 0.00 | 0.01 | 0.780 | Al 81% |
| 140 | 11.11 to 11.18 | 0.03 | 0.00 | 0.772 | Al 80% |
| 141 | 11.98 to 12.07 | 0.08 | 0.00 | 0.741 | Al 75% |
| 142 | 12.07 to 12.15 | 0.08 | 0.00 | 0.738 | Al 75% |
| 143 | 12.91 to 12.99 | 0.15 | 0.00 | 0.708 | Al 82% |
| 144 | 12.95 to 13.03 | 0.14 | 0.00 | 0.706 | Al 82% |
| 145 | 13.71 to 13.76 | 0.13 | 0.00 | 0.679 | Al 77% |
| 146 | 13.93 to 14.24 | 0.16 | 0.01 | 0.665 | Al 75% |
| 147 | 14.36 to 14.45 | 0.08 | 0.01 | 0.655 | Al 40% |
| 148 | 14.43 to 14.49 | 0.09 | 0.00 | 0.652 | Al 43% |
| 149 | 16.70 to 16.84 | 0.01 | 0.00 | 0.568 | O 82% |
| 150 | 16.77 to 17.02 | 0.01 | 0.00 | 0.563 | O 81% |
| 151 | 17.13 to 17.30 | 0.00 | 0.00 | 0.552 | Al 51% |
| 152 | 17.24 to 17.60 | −0.01 | 0.00 | 0.545 | Al 49% |
| 153 | 22.59 to 22.64 | 0.14 | 0.00 | 0.371 | O 92% |
| 154 | 22.62 to 22.74 | 0.14 | 0.00 | 0.369 | O 92% |
| 155 | 26.39 to 26.43 | 0.13 | 0.00 | 0.269 | O 79% |
| 156 | 26.41 to 26.55 | 0.13 | 0.00 | 0.267 | O 79% |

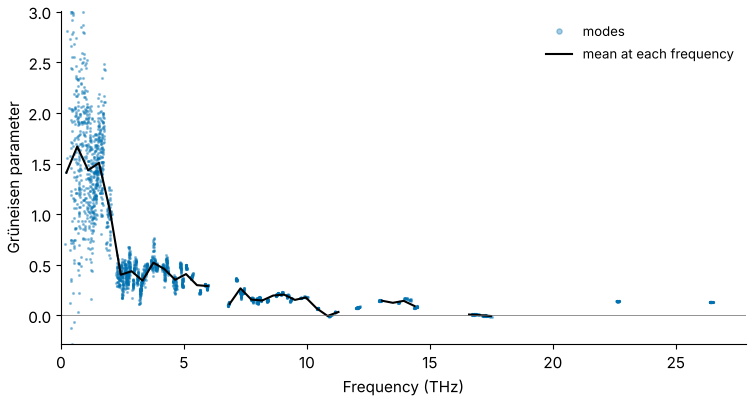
The volume Grüneisen parameters of 2,500 modes of ordering F1-7 picked at random from the mesh, of which 15 lie outside the plot. A positive one softens as the crystal swells. Modes with a negative one hold 1.5% of the heat capacity at 300 K.

#### Expansion to first order

Warming at a fixed cell builds up a thermal pressure, positive in compression, whose slope with temperature is Σ c·γᵢ/V over the modes, where c is a mode's heat capacity. Letting the cell yield turns that into α = S·Σ c·γ/V. At 300 K, Cv = 2.7409 k per atom and V = 29.200 Å³ per atom, so Cv/V = 1.2960 MPa/K.

| Direction | γ, weighted by heat capacity | Thermal pressure's slope (MPa/K) | α (10⁻⁶/K) |
| --- | --- | --- | --- |
| xx | 0.629 | 0.816 | 15.89 |
| yy | 0.687 | 0.890 | 26.91 |
| zz | 0.740 | 0.960 | 44.06 |
| yz | −0.051 | −0.066 | −0.51 |
| xz | 0.108 | 0.140 | 30.45 |
| xy | 0.067 | 0.087 | 35.39 |

The first three add up to a volume coefficient of 86.9×10⁻⁶/K, and the shears are engineering strains. The tensor's principal values are −0.7, 34.5, 53.1×10⁻⁶/K. Zero-point motion alone swells the static cell by 0.49% in volume. The heat capacity at constant pressure adds T·V·α·C·α, which is 0.0549 k per atom at 300 K.

| T (K) | γ = αBV/Cv | α along a (10⁻⁶/K) | along b | along c | α volume | Volume over the static one (%) | Cp (J/(K mol of atoms)) |
| --- | --- | --- | --- | --- | --- | --- | --- |
| 30 | 1.366 | 6.66 | 18.28 | 29.42 | 50.43 | 0.570 | 6.848 |
| 40 | 1.217 | 8.50 | 20.77 | 33.55 | 59.09 | 0.625 | 9.011 |
| 50 | 1.114 | 9.84 | 22.64 | 35.96 | 64.95 | 0.687 | 10.825 |
| 75 | 0.962 | 11.95 | 25.64 | 39.03 | 73.59 | 0.861 | 14.230 |
| 100 | 0.879 | 13.16 | 27.26 | 40.56 | 78.22 | 1.052 | 16.595 |
| 125 | 0.826 | 13.94 | 28.22 | 41.48 | 81.00 | 1.251 | 18.312 |
| 150 | 0.790 | 14.50 | 28.85 | 42.06 | 82.82 | 1.456 | 19.597 |
| 200 | 0.746 | 15.23 | 29.61 | 42.70 | 84.96 | 1.876 | 21.356 |
| 250 | 0.721 | 15.67 | 30.05 | 43.02 | 86.14 | 2.304 | 22.479 |
| 300 | 0.705 | 15.96 | 30.34 | 43.20 | 86.86 | 2.736 | 23.246 |
| 350 | 0.694 | 16.16 | 30.53 | 43.31 | 87.33 | 3.172 | 23.800 |
| 400 | 0.687 | 16.30 | 30.66 | 43.38 | 87.66 | 3.609 | 24.218 |
| 450 | 0.682 | 16.40 | 30.76 | 43.44 | 87.89 | 4.048 | 24.546 |
| 500 | 0.678 | 16.47 | 30.84 | 43.47 | 88.07 | 4.488 | 24.814 |

Under 30 K the mesh is too coarse for the few modes that count. By 600 K the strain from warming has passed 1.7% in the mean or 3% in one direction, and a theory of first order gives no value.

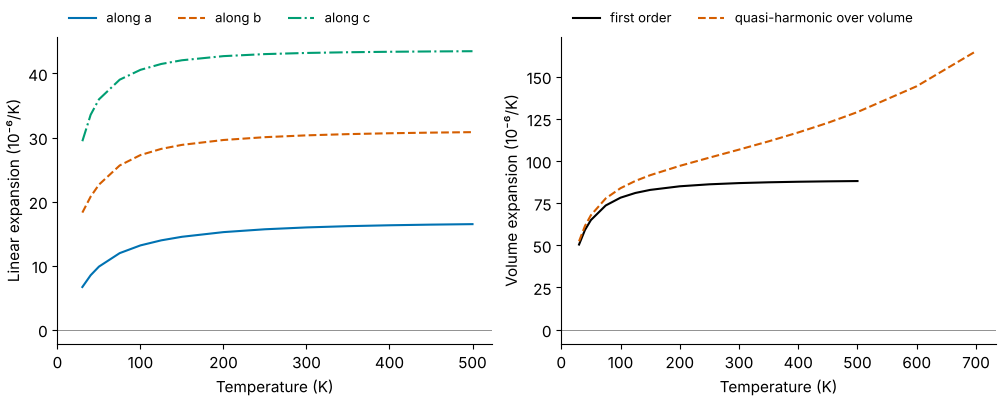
The coefficients of thermal expansion of ordering F1-7, along the conventional cell's axes to first order (left) and of its volume (right). The first-order curves end before the strain from warming passes 1.7% in the mean or 3% in one direction. The quasi-harmonic curve ends where its least free energy leaves the volumes in the fit, or at 1,000 K.

#### The quasi-harmonic approximation over volume

At each of these volumes the cell's shape and the atoms were relaxed in the static potential, and the phonons were calculated again. Energies are in meV per atom, the static one being measured from the static minimum.

| Change (%) | Volume (Å³/atom) | Static energy | Static pressure (GPa) | Lowest mode (THz) | Mean (THz) | Phonons' free energy at 0 K | 300 K | 600 K | 900 K | In the fit |
| --- | --- | --- | --- | --- | --- | --- | --- | --- | --- | --- |
| −3.5 | 28.178 | 1.33 | 0.440 | 0.12 | 5.347 | 33.17 | −39.24 | −192.27 | −384.56 | yes |
| −2.0 | 28.616 | 0.41 | 0.233 | 0.12 | 5.320 | 33.01 | −40.06 | −193.88 | −386.98 | yes |
| −1.0 | 28.908 | 0.10 | 0.111 | 0.11 | 5.303 | 32.90 | −40.63 | −195.00 | −388.64 | yes |
| 0.0 | 29.200 | 0.00 | 0.000 | 0.11 | 5.288 | 32.80 | −41.15 | −196.01 | −390.16 | yes |
| 1.0 | 29.492 | 0.09 | −0.100 | 0.10 | 5.273 | 32.71 | −41.67 | −197.04 | −391.70 | yes |
| 2.0 | 29.784 | 0.36 | −0.190 | 0.10 | 5.259 | 32.62 | −42.17 | −198.02 | −393.15 | yes |
| 3.5 | 30.222 | 1.04 | −0.307 | 0.09 | 5.239 | 32.50 | −42.92 | −199.49 | −395.35 | yes |
| 5.0 | 30.660 | 2.02 | −0.403 | 0.08 | 5.222 | 32.40 | −43.64 | −200.92 | −397.49 | yes |
| 7.0 | 31.244 | 3.68 | −0.505 | 0.07 | 5.203 | 32.27 | −44.58 | −202.75 | −400.22 | yes |
| 9.5 | 31.973 | 6.20 | −0.593 | 0.06 | 5.183 | 32.15 | −45.74 | −205.06 | −403.68 | yes |

The static energy is fitted by a third-order Birch–Murnaghan curve, which gives the calculated pressures within 0.01 GPa, and the phonons' free energy by a parabola, which misses it at 300 K by at most 0.021 meV per atom. Their sum F is least at the equilibrium volume. There B = V·∂²F/∂V², α = (∂s/∂V)/B with s the entropy, and Cp = Cv + T·V·B·α².

| T (K) | Volume (Å³/atom) | B (GPa) | α volume (10⁻⁶/K) | The same to first order | Cp (J/(K mol of atoms)) |
| --- | --- | --- | --- | --- | --- |
| 0 | 29.3420 | 10.4 | 0.0 | 0.0 | 0.000 |
| 50 | 29.4008 | 10.1 | 67.8 | 64.9 | 10.850 |
| 75 | 29.4539 | 9.9 | 77.8 | 73.6 | 14.252 |
| 100 | 29.5137 | 9.7 | 83.8 | 78.2 | 16.616 |
| 125 | 29.5773 | 9.5 | 88.1 | 81.0 | 18.333 |
| 150 | 29.6437 | 9.4 | 91.5 | 82.8 | 19.620 |
| 200 | 29.7842 | 9.0 | 97.1 | 85.0 | 21.386 |
| 250 | 29.9332 | 8.6 | 101.9 | 86.1 | 22.523 |
| 300 | 30.0898 | 8.2 | 106.7 | 86.9 | 23.312 |
| 350 | 30.2539 | 7.8 | 111.6 | 87.3 | 23.894 |
| 400 | 30.4276 | 7.4 | 116.9 | 87.7 | 24.351 |
| 450 | 30.6098 | 7.0 | 122.6 | 87.9 | 24.728 |
| 500 | 30.8034 | 6.6 | 129.0 | 88.1 | 25.057 |
| 600 | 31.2257 | 5.7 | 144.3 | none | 25.644 |
| 700 | 31.7106 | 4.9 | 165.0 | none | 26.229 |

By 800 K the least free energy has left the volumes in the fit, and no value is given.

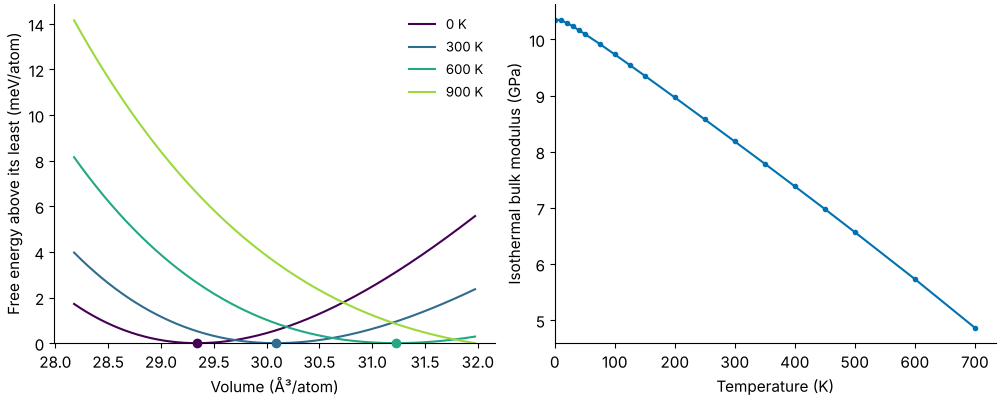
The fitted quasi-harmonic free energy of ordering F1-7 against volume, each curve measured from its own lowest value, with a dot on each minimum that lies inside the range (left). The bulk modulus is the curvature at the minimum (right).

#### Error bars

The first-order calculation was repeated with a supercell of 624 atoms, a mesh of 6×4×4 and strains of ±1.0%. Its lowest mode is 0.12 THz. At 300 K the two runs give the following.

| Run | α along a (10⁻⁶/K) | along b | along c | α volume | γ = αBV/Cv | Static B (GPa) | Cp (J/(K mol of atoms)) | Entropy (J/(K mol of atoms)) |
| --- | --- | --- | --- | --- | --- | --- | --- | --- |
| Main | 15.96 | 30.34 | 43.20 | 86.86 | 0.70 | 10.52 | 23.25 | 40.75 |
| Repeated | 15.86 | 29.97 | 43.84 | 87.64 | 0.71 | 10.55 | 23.25 | 40.76 |

The fit over volume was repeated without an outer volume.

| Fit | B (GPa) | α volume (10⁻⁶/K) |
| --- | --- | --- |
| All volumes | 8.18 | 106.70 |
| Without the smallest | 8.16 | 106.72 |
| Without the largest | 8.32 | 104.11 |

The potential was tested against r²SCAN+rVV10 (with parallel spins, and U = 2.30 eV on Cr, from the calculation of U) in a cell of 52 atoms of ordering F1-7, at rest and with every atom moved at random by about 0.06 Å along each axis, one way and then the opposite way. The part of the forces that changes sign is harmonic, and the part that keeps its sign is anharmonic.

| Part | DFT's rms force (eV/Å) | The potential's over DFT's, by least squares | Rms miss |
| --- | --- | --- | --- |
| Harmonic | 0.7566 | 0.99 | 3% |
| Anharmonic | 0.1813 | 0.99 | 3% |

Scaling each set of constants to match DFT gives a further row. The expansion goes as the cubic constants over the square of the harmonic ones, γ as their plain ratio, B as the harmonic ones, and the entropy as −1.5R times their logarithm.

| Value | Source | Arithmetic | Change |
| --- | --- | --- | --- |
| Volume expansion, first order (10⁻⁶/K) | supercell, mesh and strain | 87.64 − 86.86 | 0.78 |
| Volume expansion, first order (10⁻⁶/K) | the two theories | 106.70 − 86.86 | 19.84 |
| Volume expansion, first order (10⁻⁶/K) | the overall force ratio to DFT | 86.86 × (0.99²/0.99 − 1) | −0.87 |
| Volume expansion, quasi-harmonic over volume (10⁻⁶/K) | the two theories | 86.86 − 106.70 | −19.84 |
| Volume expansion, quasi-harmonic over volume (10⁻⁶/K) | the fit's range | 104.11 − 106.70 | −2.59 |
| Volume expansion, quasi-harmonic over volume (10⁻⁶/K) | the overall force ratio to DFT | 106.70 × (0.99²/0.99 − 1) | −1.07 |
| Grüneisen parameter, αBV/Cv | supercell, mesh and strain | 0.71 − 0.70 | 0.01 |
| Grüneisen parameter, αBV/Cv | the two theories | 19.84 × 0.0081, which is BV/Cv in 10⁶ K | 0.16 |
| Grüneisen parameter, αBV/Cv | the overall force ratio to DFT | 0.70 × (0.99/0.99 − 1) | 0.00 |
| Cp (J/(K mol of atoms)) | supercell, mesh and strain | 23.25 − 23.25 | 0.00 |
| Cp (J/(K mol of atoms)) | the expansion's bar | 2 × 19.87/88.31 × 0.46, which is Cp − Cv; 88.31 is the sum of the principal expansions without their signs | 0.21 |
| Vibrational entropy (J/(K mol of atoms)) | supercell, mesh and strain | 40.76 − 40.75 | 0.01 |
| Vibrational entropy (J/(K mol of atoms)) | the overall force ratio to DFT | 1.5R × ln 0.99 | −0.13 |
| Static bulk modulus (GPa) | supercell, mesh and strain | 10.55 − 10.52 | 0.03 |
| Static bulk modulus (GPa) | the overall force ratio to DFT | 10.52 × (1/0.99 − 1) | 0.11 |
| Bulk modulus, quasi-harmonic over volume (GPa) | the fit's range | 8.32 − 8.18 | 0.14 |
| Bulk modulus, quasi-harmonic over volume (GPa) | the overall force ratio to DFT | 8.18 × (1/0.99 − 1) | 0.08 |

A value's bar is the root of the sum of the squares of its changes, and at least one in the last place that is printed.

### Ordering F1-3

The ordering (P1, 52 atoms) was taken from DFT and relaxed again in the learned potential, since phonons need a structure at rest in the forces that are used. Its volume went from 29.393 to 29.204 Å³ per atom, a change of −0.6%, and the furthest that an atom moved within the cell was 0.051 Å. The conventional cell is then a = 9.264, b = 13.209 and c = 13.261 Å, with α = 70.2°, β = 88.2° and γ = 84.2°.

The force constants come from moving each of the 52 atoms of the primitive cell by ±0.02 Å along three axes, in a supercell of 1456 atoms whose shortest repeat is 36.6 Å. On a mesh of 8×6×6 wave vectors, which avoids Γ, the frequencies reach 26.48 THz and average 5.29 THz. The lowest is 0.11 THz, so none is imaginary.

The mesh's modes are spread as follows, per atom of the crystal. Each mode is divided among the elements by their shares of its kinetic energy.

| Frequency (THz) | All | O | Al | Cr | Ga | Br | Ag |
| --- | --- | --- | --- | --- | --- | --- | --- |
| 0.00 to 0.88 | 0.2595 | 0.0020 | 0.0042 | 0.0069 | 0.0119 | 0.1713 | 0.0631 |
| 0.88 to 1.77 | 0.5447 | 0.0032 | 0.0055 | 0.0081 | 0.0160 | 0.4266 | 0.0853 |
| 1.77 to 2.65 | 0.2819 | 0.0026 | 0.0054 | 0.0075 | 0.0261 | 0.2183 | 0.0220 |
| 2.65 to 3.53 | 0.4522 | 0.0046 | 0.0153 | 0.0092 | 0.0223 | 0.3785 | 0.0223 |
| 3.53 to 4.41 | 0.2146 | 0.0015 | 0.0022 | 0.0057 | 0.0115 | 0.1862 | 0.0075 |
| 4.41 to 5.30 | 0.2175 | 0.0017 | 0.0048 | 0.0030 | 0.0066 | 0.1752 | 0.0262 |
| 5.30 to 6.18 | 0.1641 | 0.0009 | 0.0020 | 0.0135 | 0.0234 | 0.1205 | 0.0039 |
| 6.18 to 7.06 | 0.0192 | 0.0011 | 0.0000 | 0.0027 | 0.0075 | 0.0080 | 0.0000 |
| 7.06 to 7.94 | 0.1816 | 0.0369 | 0.0060 | 0.0672 | 0.0142 | 0.0571 | 0.0002 |
| 7.94 to 8.83 | 0.1261 | 0.0167 | 0.0118 | 0.0396 | 0.0218 | 0.0361 | 0.0001 |
| 8.83 to 9.71 | 0.0962 | 0.0210 | 0.0020 | 0.0375 | 0.0162 | 0.0195 | 0.0001 |
| 9.71 to 10.59 | 0.0769 | 0.0031 | 0.0015 | 0.0092 | 0.0420 | 0.0211 | 0.0000 |
| 10.59 to 11.48 | 0.0577 | 0.0010 | 0.0393 | 0.0034 | 0.0051 | 0.0089 | 0.0000 |
| 11.48 to 12.36 | 0.0192 | 0.0007 | 0.0144 | 0.0014 | 0.0000 | 0.0027 | 0.0000 |
| 12.36 to 13.24 | 0.0577 | 0.0011 | 0.0464 | 0.0007 | 0.0004 | 0.0091 | 0.0000 |
| 13.24 to 14.12 | 0.0577 | 0.0059 | 0.0371 | 0.0065 | 0.0026 | 0.0056 | 0.0000 |
| 14.12 to 15.01 | 0.0192 | 0.0071 | 0.0079 | 0.0033 | 0.0000 | 0.0009 | 0.0000 |
| 15.89 to 16.77 | 0.0389 | 0.0315 | 0.0033 | 0.0030 | 0.0009 | 0.0002 | 0.0000 |
| 16.77 to 17.65 | 0.0381 | 0.0245 | 0.0105 | 0.0023 | 0.0004 | 0.0003 | 0.0000 |
| 22.07 to 22.95 | 0.0192 | 0.0177 | 0.0000 | 0.0001 | 0.0014 | 0.0000 | 0.0000 |
| 24.72 to 25.60 | 0.0385 | 0.0308 | 0.0070 | 0.0001 | 0.0006 | 0.0000 | 0.0000 |
| 25.60 to 26.48 | 0.0192 | 0.0152 | 0.0040 | 0.0000 | 0.0000 | 0.0000 | 0.0000 |

#### Heat capacity and entropy

With x = hν/kT, a mode adds k·x²eˣ/(eˣ − 1)² to the heat capacity, k[x/(eˣ − 1) − ln(1 − e⁻ˣ)] to the entropy, and hν/2 + kT ln(1 − e⁻ˣ) to the free energy. These are averaged over the mesh, and given per atom. The mean square frequency is 53.30 THz², which corresponds to a Debye temperature of (h/k)·√(5⟨ν²⟩/3) = 452 K.

| T (K) | Free energy (meV) | Energy (meV) | Entropy (k) | Cv (k) | Cv (J/(g K)) |
| --- | --- | --- | --- | --- | --- |
| 0 | 32.80 | 32.80 | 0.0000 | 0.0000 | 0.0000 |
| 30 | 32.25 | 33.73 | 0.5750 | 0.8214 | 0.0974 |
| 40 | 31.63 | 34.56 | 0.8478 | 1.0802 | 0.1280 |
| 50 | 30.79 | 35.58 | 1.1128 | 1.2966 | 0.1537 |
| 75 | 27.72 | 38.84 | 1.7204 | 1.7009 | 0.2016 |
| 100 | 23.43 | 42.82 | 2.2503 | 1.9800 | 0.2347 |
| 125 | 18.07 | 47.32 | 2.7149 | 2.1817 | 0.2586 |
| 150 | 11.77 | 52.19 | 3.1266 | 2.3315 | 0.2764 |
| 200 | −3.26 | 62.70 | 3.8274 | 2.5334 | 0.3003 |
| 250 | −21.04 | 73.91 | 4.4072 | 2.6586 | 0.3152 |
| 300 | −41.11 | 85.55 | 4.8997 | 2.7411 | 0.3249 |
| 350 | −63.17 | 97.49 | 5.3268 | 2.7978 | 0.3317 |
| 400 | −86.94 | 109.64 | 5.7032 | 2.8384 | 0.3365 |
| 450 | −112.25 | 121.94 | 6.0393 | 2.8682 | 0.3400 |
| 500 | −138.94 | 134.34 | 6.3427 | 2.8906 | 0.3427 |
| 600 | −195.95 | 159.40 | 6.8727 | 2.9215 | 0.3463 |
| 700 | −257.17 | 184.66 | 7.3246 | 2.9411 | 0.3487 |
| 800 | −322.02 | 210.07 | 7.7182 | 2.9543 | 0.3502 |
| 900 | −390.06 | 235.57 | 8.0668 | 2.9635 | 0.3513 |
| 1000 | −460.94 | 261.14 | 8.3794 | 2.9703 | 0.3521 |

#### Stiffness

The cell was strained by ±0.6% in each of the six Voigt directions, with shears as engineering strains, and its atoms were relaxed each time. x, y and z are the Cartesian axes in which the conventional cell's unit vectors are a = (1.000, 0.001, 0.000), b = (0.100, 0.995, 0.001), c = (0.031, 0.337, 0.941). Stresses are in GPa, and positive in tension.

| Strain | xx | yy | zz | yz | xz | xy | Energy (meV/atom) | Largest shift (Å) |
| --- | --- | --- | --- | --- | --- | --- | --- | --- |
| +xx | 0.101 | 0.046 | 0.046 | −0.014 | −0.001 | −0.006 | 0.060 | 0.029 |
| −xx | −0.112 | −0.050 | −0.052 | 0.015 | 0.000 | 0.007 | 0.064 | 0.028 |
| +yy | 0.047 | 0.107 | 0.039 | 0.005 | 0.000 | −0.005 | 0.062 | 0.019 |
| −yy | −0.049 | −0.115 | −0.042 | −0.004 | 0.001 | 0.004 | 0.065 | 0.019 |
| +zz | 0.047 | 0.039 | 0.089 | 0.001 | 0.002 | −0.006 | 0.053 | 0.018 |
| −zz | −0.051 | −0.042 | −0.093 | −0.001 | −0.003 | 0.006 | 0.054 | 0.018 |
| +yz | −0.015 | 0.003 | 0.000 | 0.047 | −0.013 | 0.002 | 0.029 | 0.011 |
| −yz | 0.014 | −0.006 | −0.002 | −0.048 | 0.013 | −0.002 | 0.029 | 0.011 |
| +xz | −0.002 | −0.001 | 0.002 | −0.013 | 0.032 | −0.007 | 0.021 | 0.018 |
| −xz | −0.001 | 0.000 | −0.003 | 0.013 | −0.032 | 0.007 | 0.021 | 0.018 |
| +xy | −0.007 | −0.005 | −0.006 | 0.002 | −0.007 | 0.034 | 0.022 | 0.021 |
| −xy | 0.006 | 0.004 | 0.007 | −0.003 | 0.007 | −0.036 | 0.023 | 0.020 |

Each column of the stiffness is the difference between two such stresses over 0.012. So C₁₁ = (0.101 − (−0.112))/0.012 = 17.8 GPa. Making the matrix symmetric and giving it the relaxed structure's symmetry changes no entry by more than 0.1 GPa.

| C (GPa) | xx | yy | zz | yz | xz | xy |
| --- | --- | --- | --- | --- | --- | --- |
| xx | 17.8 | 8.0 | 8.1 | −2.4 | −0.1 | −1.1 |
| yy | 8.0 | 18.4 | 6.7 | 0.8 | −0.1 | −0.7 |
| zz | 8.1 | 6.7 | 15.2 | 0.2 | 0.4 | −1.1 |
| yz | −2.4 | 0.8 | 0.2 | 7.9 | −2.1 | 0.4 |
| xz | −0.1 | −0.1 | 0.4 | −2.1 | 5.4 | −1.2 |
| xy | −1.1 | −0.7 | −1.1 | 0.4 | −1.2 | 5.8 |

Its least eigenvalue is 3.5 GPa, so it resists every strain. Its inverse is the compliance S, and one over the sum of S's upper left nine entries is the static bulk modulus under even pressure, 10.5 GPa.

#### Grüneisen parameters

The force constants were calculated again in each of the twelve strained cells. A mode with eigenvector e and angular frequency ω then has γᵢ = −⟨e|∂D/∂εᵢ|e⟩/(2ω²) = −∂ln ω/∂εᵢ, where D is the dynamical matrix, and its volume parameter is the mean of γ along x, y and z. The optical modes at Γ are these. Modes within 0.005 THz share their mean. No separate long-range electric term is added to the phonons, so the splitting of longitudinal from transverse optical modes is missing at Γ and rough near it.

| Mode | THz | Mostly | γ xx | γ yy | γ zz | γ volume |
| --- | --- | --- | --- | --- | --- | --- |
| 4 | 0.38 | Br 82% | −2.07 | 1.30 | −0.03 | −0.27 |
| 5 | 0.49 | Br 63% | 0.42 | 0.51 | 0.46 | 0.46 |
| 6 | 0.62 | Br 55% | −0.54 | 3.52 | 1.49 | 1.49 |
| 7 | 0.63 | Br 67% | 1.53 | 4.47 | 0.40 | 2.13 |
| 8 | 0.69 | Br 67% | 2.74 | 0.30 | 2.72 | 1.92 |
| 9 | 0.72 | Br 59% | 0.45 | 1.67 | 3.43 | 1.85 |
| 10 | 0.75 | Br 69% | 1.07 | 2.02 | 3.53 | 2.21 |
| 11 | 0.76 | Br 54% | 0.65 | −0.02 | 1.03 | 0.55 |
| 12 | 0.76 | Br 73% | 0.65 | −0.02 | 1.03 | 0.55 |
| 13 | 0.79 | Br 77% | 1.61 | 2.77 | 1.97 | 2.12 |
| 14 | 0.79 | Br 74% | 1.61 | 2.77 | 1.97 | 2.12 |
| 15 | 0.88 | Br 74% | 2.99 | 1.73 | 4.72 | 3.14 |
| 16 | 0.93 | Br 72% | 0.52 | 0.94 | 1.93 | 1.13 |
| 17 | 0.94 | Ag 50% | 0.56 | 1.78 | 0.95 | 1.10 |
| 18 | 1.04 | Br 72% | −0.58 | 2.10 | 1.28 | 0.93 |
| 19 | 1.10 | Br 66% | 1.11 | 1.91 | 3.02 | 2.01 |
| 20 | 1.12 | Br 75% | 0.60 | 0.75 | 0.81 | 0.72 |
| 21 | 1.18 | Br 64% | 0.33 | 1.20 | 1.21 | 0.92 |
| 22 | 1.19 | Br 78% | 0.29 | −0.07 | 0.23 | 0.15 |
| 23 | 1.23 | Br 78% | 1.84 | 2.58 | 0.90 | 1.77 |
| 24 | 1.26 | Br 89% | 1.88 | 2.04 | 2.78 | 2.24 |
| 25 | 1.29 | Br 76% | 0.99 | 0.53 | 1.10 | 0.87 |
| 26 | 1.32 | Br 84% | 1.24 | 0.41 | 1.57 | 1.07 |
| 27 | 1.35 | Br 92% | 2.49 | 2.11 | 3.09 | 2.56 |
| 28 | 1.37 | Br 87% | 1.39 | 0.87 | 1.94 | 1.40 |
| 29 | 1.39 | Br 91% | 0.12 | 0.40 | 1.95 | 0.82 |
| 30 | 1.44 | Br 82% | 1.41 | 1.78 | 1.61 | 1.60 |
| 31 | 1.44 | Br 86% | 1.21 | 0.74 | 1.93 | 1.29 |
| 32 | 1.47 | Br 85% | 1.56 | 0.93 | 1.74 | 1.41 |
| 33 | 1.48 | Br 86% | 1.68 | 1.52 | 1.47 | 1.55 |
| 34 | 1.53 | Br 90% | 1.56 | 2.17 | 2.09 | 1.94 |
| 35 | 1.56 | Br 82% | 1.90 | 1.35 | 2.51 | 1.92 |
| 36 | 1.57 | Br 62% | 1.39 | 1.33 | 1.58 | 1.43 |
| 37 | 1.59 | Br 67% | 1.42 | 1.30 | 1.86 | 1.53 |
| 38 | 1.66 | Br 80% | 1.20 | 1.28 | 1.76 | 1.41 |
| 39 | 1.68 | Br 71% | 1.60 | 1.72 | 1.98 | 1.77 |
| 40 | 1.69 | Br 75% | 1.14 | 1.20 | 1.48 | 1.27 |
| 41 | 1.71 | Br 79% | 1.52 | 1.94 | 1.89 | 1.79 |
| 42 | 1.76 | Br 89% | 2.16 | 2.27 | 2.85 | 2.43 |
| 43 | 1.90 | Br 81% | 1.52 | 0.69 | 1.35 | 1.19 |
| 44 | 1.96 | Br 79% | 1.37 | 1.00 | 1.26 | 1.21 |
| 45 | 1.97 | Br 79% | 1.36 | 0.87 | 1.35 | 1.19 |
| 46 | 2.04 | Br 76% | 1.23 | 0.72 | 0.81 | 0.92 |
| 47 | 2.24 | Br 72% | 0.66 | 0.21 | 0.36 | 0.41 |
| 48 | 2.34 | Br 72% | 0.46 | 0.25 | 0.50 | 0.40 |
| 49 | 2.37 | Br 76% | 0.46 | 0.30 | 0.53 | 0.43 |
| 50 | 2.42 | Br 72% | 0.46 | 0.34 | 0.63 | 0.48 |
| 51 | 2.45 | Br 74% | 0.57 | 0.53 | 0.66 | 0.59 |
| 52 | 2.49 | Br 76% | 0.56 | 0.06 | 0.20 | 0.27 |
| 53 | 2.52 | Br 78% | 0.74 | 0.08 | 0.36 | 0.39 |
| 54 | 2.54 | Br 83% | 0.57 | 0.37 | 0.47 | 0.47 |
| 55 | 2.60 | Br 81% | 0.55 | 0.30 | 0.29 | 0.38 |
| 56 | 2.61 | Br 78% | 0.97 | −0.08 | 0.10 | 0.33 |
| 57 | 2.63 | Br 86% | 0.29 | 0.48 | 0.43 | 0.40 |
| 58 | 2.66 | Br 81% | 0.63 | 0.48 | 0.55 | 0.55 |
| 59 | 2.73 | Br 75% | 0.60 | 0.33 | 0.25 | 0.39 |
| 60 | 2.75 | Br 79% | 0.64 | 0.46 | 0.48 | 0.53 |
| 61 | 2.76 | Br 83% | 0.62 | 0.32 | 0.55 | 0.50 |
| 62 | 2.78 | Br 85% | 0.48 | 0.37 | 0.56 | 0.47 |
| 63 | 2.84 | Br 88% | 0.73 | 0.18 | 0.68 | 0.53 |
| 64 | 2.90 | Br 71% | 0.38 | −0.02 | 0.17 | 0.18 |
| 65 | 2.93 | Br 77% | 0.59 | 0.04 | 0.32 | 0.31 |
| 66 | 2.94 | Br 80% | 0.55 | 0.40 | 0.52 | 0.49 |
| 67 | 2.99 | Br 82% | 0.35 | 0.41 | 0.46 | 0.41 |
| 68 | 3.02 | Br 87% | 0.71 | 0.28 | 0.78 | 0.59 |
| 69 | 3.08 | Br 86% | 0.44 | 0.81 | 0.32 | 0.53 |
| 70 | 3.10 | Br 89% | 0.13 | 0.50 | 0.23 | 0.29 |
| 71 | 3.15 | Br 86% | 0.18 | 0.70 | 0.23 | 0.37 |
| 72 | 3.17 | Br 86% | −0.05 | 0.67 | 0.08 | 0.23 |
| 73 | 3.22 | Br 82% | 0.13 | 0.36 | 0.15 | 0.21 |
| 74 | 3.26 | Br 84% | 0.07 | 0.69 | 0.15 | 0.30 |
| 75 | 3.27 | Br 82% | 0.18 | 0.51 | 0.17 | 0.29 |
| 76 | 3.29 | Br 87% | 0.36 | 0.61 | 0.21 | 0.40 |
| 77 | 3.32 | Br 90% | 0.33 | 0.56 | 0.27 | 0.38 |
| 78 | 3.37 | Br 89% | 0.47 | 0.43 | 0.43 | 0.45 |
| 79 | 3.47 | Br 89% | 0.36 | 0.60 | 0.27 | 0.41 |
| 80 | 3.49 | Br 82% | 0.26 | 0.61 | 0.56 | 0.48 |
| 81 | 3.65 | Br 86% | 0.39 | 0.73 | 0.35 | 0.49 |
| 82 | 3.73 | Br 86% | 0.56 | 0.90 | 0.44 | 0.63 |
| 83 | 3.77 | Br 84% | 0.80 | 0.90 | 0.24 | 0.64 |
| 84 | 3.85 | Br 88% | 0.55 | 0.81 | 0.20 | 0.52 |
| 85 | 3.86 | Br 88% | 0.49 | 0.68 | 0.22 | 0.46 |
| 86 | 3.94 | Br 91% | 0.52 | 0.44 | 0.33 | 0.43 |
| 87 | 4.16 | Br 93% | 0.44 | 0.51 | 0.53 | 0.49 |
| 88 | 4.19 | Br 79% | 0.30 | 0.43 | 0.26 | 0.33 |
| 89 | 4.26 | Br 87% | 0.48 | 0.61 | 0.46 | 0.52 |
| 90 | 4.27 | Br 91% | 0.54 | 0.70 | 0.59 | 0.61 |
| 91 | 4.39 | Br 88% | 0.47 | 0.48 | 0.42 | 0.46 |
| 92 | 4.41 | Br 77% | 0.32 | 0.38 | 0.24 | 0.31 |
| 93 | 4.46 | Br 82% | 0.42 | 0.52 | 0.22 | 0.39 |
| 94 | 4.50 | Br 83% | 0.15 | 0.29 | 0.17 | 0.20 |
| 95 | 4.65 | Br 82% | 0.29 | 0.37 | 0.18 | 0.28 |
| 96 | 4.69 | Br 89% | 0.27 | 0.37 | 0.25 | 0.30 |
| 97 | 4.82 | Br 70% | 0.66 | 0.79 | 0.18 | 0.54 |
| 98 | 4.90 | Br 78% | 0.52 | 0.63 | 0.20 | 0.45 |
| 99 | 4.92 | Br 94% | 0.41 | 0.39 | 0.11 | 0.30 |
| 100 | 4.95 | Br 89% | 0.51 | 0.52 | 0.08 | 0.37 |
| 101 | 5.08 | Br 68% | 0.64 | 0.75 | 0.07 | 0.48 |
| 102 | 5.12 | Br 68% | 0.60 | 0.79 | 0.06 | 0.48 |
| 103 | 5.29 | Br 85% | 0.57 | 0.45 | 0.07 | 0.37 |
| 104 | 5.35 | Br 90% | 0.53 | 0.54 | 0.12 | 0.40 |
| 105 | 5.64 | Br 73% | 0.28 | 0.22 | 0.24 | 0.25 |
| 106 | 5.79 | Br 78% | 0.30 | 0.17 | 0.24 | 0.24 |
| 107 | 5.80 | Br 78% | 0.30 | 0.22 | 0.24 | 0.25 |
| 108 | 5.84 | Br 51% | 0.16 | 0.23 | 0.49 | 0.29 |
| 109 | 5.96 | Br 95% | 0.32 | 0.28 | 0.26 | 0.29 |
| 110 | 6.13 | Br 58% | 0.15 | 0.38 | 0.51 | 0.35 |
| 111 | 6.16 | Br 58% | 0.15 | 0.37 | 0.54 | 0.35 |
| 112 | 6.80 | Br 42% | 0.06 | −0.05 | 0.30 | 0.10 |
| 113 | 7.15 | Cr 66% | 0.26 | 0.36 | 0.52 | 0.38 |
| 114 | 7.27 | Br 46% | 0.24 | 0.27 | 0.30 | 0.27 |
| 115 | 7.37 | O 43% | 0.17 | 0.13 | 0.24 | 0.18 |
| 116 | 7.41 | Br 42% | 0.29 | 0.18 | 0.34 | 0.27 |
| 117 | 7.46 | Br 42% | 0.29 | 0.21 | 0.28 | 0.26 |
| 118 | 7.67 | Cr 36% | 0.21 | 0.17 | 0.24 | 0.20 |
| 119 | 7.70 | O 35% | 0.23 | 0.19 | 0.23 | 0.22 |
| 120 | 7.78 | Cr 50% | 0.18 | 0.18 | 0.27 | 0.21 |
| 121 | 7.83 | Br 32% | 0.12 | 0.06 | 0.13 | 0.10 |
| 122 | 7.91 | Cr 45% | 0.11 | 0.05 | 0.24 | 0.14 |
| 123 | 7.99 | Cr 41% | 0.12 | 0.05 | 0.23 | 0.13 |
| 124 | 8.17 | Cr 40% | 0.11 | 0.06 | 0.23 | 0.14 |
| 125 | 8.37 | Br 39% | 0.10 | 0.07 | 0.21 | 0.13 |
| 126 | 8.42 | Br 28% | 0.17 | 0.11 | 0.13 | 0.14 |
| 127 | 8.58 | Ga 34% | 0.18 | 0.11 | 0.19 | 0.16 |
| 128 | 8.77 | Cr 35% | 0.25 | 0.18 | 0.20 | 0.21 |
| 129 | 8.97 | Cr 43% | 0.19 | 0.22 | 0.18 | 0.20 |
| 130 | 9.10 | Ga 29% | 0.15 | 0.19 | 0.17 | 0.17 |
| 131 | 9.13 | Cr 46% | 0.23 | 0.17 | 0.15 | 0.18 |
| 132 | 9.24 | Cr 38% | 0.15 | 0.20 | 0.16 | 0.17 |
| 133 | 9.42 | Cr 42% | 0.19 | 0.11 | 0.17 | 0.16 |
| 134 | 9.75 | Ga 56% | 0.20 | 0.11 | 0.21 | 0.17 |
| 135 | 9.86 | Ga 57% | 0.21 | 0.13 | 0.25 | 0.20 |
| 136 | 9.90 | Ga 54% | 0.20 | 0.13 | 0.22 | 0.18 |
| 137 | 10.45 | Ga 53% | 0.11 | 0.05 | 0.05 | 0.07 |
| 138 | 10.92 | Al 66% | 0.14 | −0.01 | −0.07 | 0.02 |
| 139 | 10.94 | Al 65% | 0.13 | −0.04 | −0.06 | 0.01 |
| 140 | 11.13 | Al 74% | 0.13 | 0.02 | −0.11 | 0.02 |
| 141 | 12.07 | Al 75% | 0.19 | 0.09 | −0.01 | 0.09 |
| 142 | 12.75 | Al 81% | 0.08 | 0.23 | 0.15 | 0.15 |
| 143 | 12.90 | Al 81% | 0.08 | 0.23 | 0.13 | 0.15 |
| 144 | 13.10 | Al 80% | 0.08 | 0.22 | 0.15 | 0.15 |
| 145 | 13.33 | Al 58% | 0.15 | 0.12 | 0.14 | 0.14 |
| 146 | 13.38 | Al 58% | 0.15 | 0.15 | 0.13 | 0.14 |
| 147 | 13.84 | Al 79% | 0.19 | 0.09 | 0.15 | 0.14 |
| 148 | 14.42 | Al 39% | 0.07 | 0.04 | 0.14 | 0.08 |
| 149 | 16.30 | O 82% | 0.13 | 0.12 | −0.29 | −0.01 |
| 150 | 16.47 | O 80% | 0.12 | 0.10 | −0.22 | 0.00 |
| 151 | 16.82 | O 78% | 0.12 | 0.11 | −0.24 | 0.00 |
| 152 | 17.38 | O 51% | 0.12 | 0.12 | −0.26 | −0.01 |
| 153 | 22.62 | O 92% | 0.13 | 0.13 | 0.14 | 0.13 |
| 154 | 24.99 | O 80% | 0.13 | 0.12 | 0.14 | 0.13 |
| 155 | 25.05 | O 80% | 0.13 | 0.12 | 0.14 | 0.13 |
| 156 | 26.40 | O 79% | 0.13 | 0.12 | 0.15 | 0.13 |

Over the whole mesh, with the branches numbered by frequency at each wave vector:

| Branch | Range (THz) | Mean γ | Its standard deviation | Heat capacity at 300 K (k) | Mostly |
| --- | --- | --- | --- | --- | --- |
| 1 | 0.11 to 0.45 | 1.72 | 1.19 | 1.000 | Br 68% |
| 2 | 0.13 to 0.53 | 1.37 | 1.27 | 1.000 | Br 66% |
| 3 | 0.19 to 0.55 | 1.64 | 1.26 | 1.000 | Br 67% |
| 4 | 0.37 to 0.57 | 1.45 | 1.10 | 0.999 | Br 67% |
| 5 | 0.45 to 0.61 | 1.73 | 0.89 | 0.999 | Br 66% |
| 6 | 0.54 to 0.62 | 1.93 | 0.65 | 0.999 | Br 64% |
| 7 | 0.57 to 0.67 | 2.08 | 0.59 | 0.999 | Br 66% |
| 8 | 0.61 to 0.70 | 1.95 | 0.58 | 0.999 | Br 65% |
| 9 | 0.66 to 0.74 | 1.56 | 0.62 | 0.999 | Br 64% |
| 10 | 0.68 to 0.76 | 1.33 | 0.54 | 0.999 | Br 62% |
| 11 | 0.72 to 0.82 | 1.56 | 0.52 | 0.999 | Br 64% |
| 12 | 0.75 to 0.85 | 1.72 | 0.57 | 0.999 | Br 66% |
| 13 | 0.77 to 0.92 | 2.05 | 0.59 | 0.999 | Br 70% |
| 14 | 0.79 to 0.94 | 1.91 | 0.64 | 0.998 | Br 72% |
| 15 | 0.89 to 0.98 | 1.88 | 0.60 | 0.998 | Br 72% |
| 16 | 0.92 to 1.03 | 1.78 | 0.55 | 0.998 | Br 71% |
| 17 | 0.94 to 1.06 | 1.67 | 0.51 | 0.998 | Br 71% |
| 18 | 1.00 to 1.09 | 1.77 | 0.52 | 0.998 | Br 76% |
| 19 | 1.02 to 1.13 | 1.48 | 0.37 | 0.998 | Br 76% |
| 20 | 1.04 to 1.14 | 1.38 | 0.41 | 0.997 | Br 74% |
| 21 | 1.08 to 1.21 | 1.33 | 0.42 | 0.997 | Br 77% |
| 22 | 1.12 to 1.22 | 1.54 | 0.45 | 0.997 | Br 79% |
| 23 | 1.16 to 1.26 | 1.34 | 0.49 | 0.997 | Br 79% |
| 24 | 1.19 to 1.28 | 1.22 | 0.45 | 0.997 | Br 81% |
| 25 | 1.22 to 1.32 | 1.08 | 0.32 | 0.997 | Br 80% |
| 26 | 1.27 to 1.34 | 1.22 | 0.26 | 0.996 | Br 84% |
| 27 | 1.30 to 1.37 | 1.28 | 0.31 | 0.996 | Br 84% |
| 28 | 1.31 to 1.39 | 1.26 | 0.25 | 0.996 | Br 83% |
| 29 | 1.35 to 1.41 | 1.30 | 0.23 | 0.996 | Br 82% |
| 30 | 1.38 to 1.44 | 1.34 | 0.25 | 0.996 | Br 80% |
| 31 | 1.40 to 1.47 | 1.37 | 0.22 | 0.996 | Br 81% |
| 32 | 1.43 to 1.50 | 1.42 | 0.23 | 0.995 | Br 82% |
| 33 | 1.45 to 1.52 | 1.61 | 0.24 | 0.995 | Br 83% |
| 34 | 1.47 to 1.55 | 1.71 | 0.22 | 0.995 | Br 82% |
| 35 | 1.50 to 1.59 | 1.73 | 0.23 | 0.995 | Br 82% |
| 36 | 1.54 to 1.62 | 1.62 | 0.28 | 0.995 | Br 77% |
| 37 | 1.56 to 1.63 | 1.62 | 0.30 | 0.995 | Br 74% |
| 38 | 1.56 to 1.66 | 1.64 | 0.33 | 0.994 | Br 73% |
| 39 | 1.64 to 1.68 | 1.46 | 0.27 | 0.994 | Br 72% |
| 40 | 1.66 to 1.70 | 1.58 | 0.25 | 0.994 | Br 77% |
| 41 | 1.68 to 1.74 | 1.79 | 0.27 | 0.994 | Br 78% |
| 42 | 1.71 to 1.79 | 1.98 | 0.30 | 0.994 | Br 86% |
| 43 | 1.83 to 1.92 | 0.98 | 0.14 | 0.993 | Br 82% |
| 44 | 1.88 to 1.96 | 1.05 | 0.10 | 0.992 | Br 85% |
| 45 | 1.92 to 2.00 | 1.07 | 0.15 | 0.992 | Br 76% |
| 46 | 1.99 to 2.07 | 0.92 | 0.13 | 0.991 | Br 78% |
| 47 | 2.23 to 2.28 | 0.48 | 0.08 | 0.989 | Br 70% |
| 48 | 2.32 to 2.37 | 0.41 | 0.05 | 0.988 | Br 74% |
| 49 | 2.36 to 2.41 | 0.45 | 0.04 | 0.988 | Br 74% |
| 50 | 2.41 to 2.45 | 0.52 | 0.04 | 0.988 | Br 73% |
| 51 | 2.44 to 2.48 | 0.53 | 0.05 | 0.987 | Br 74% |
| 52 | 2.48 to 2.52 | 0.32 | 0.05 | 0.987 | Br 74% |
| 53 | 2.52 to 2.57 | 0.51 | 0.05 | 0.986 | Br 79% |
| 54 | 2.54 to 2.60 | 0.49 | 0.05 | 0.986 | Br 81% |
| 55 | 2.59 to 2.63 | 0.42 | 0.05 | 0.986 | Br 80% |
| 56 | 2.61 to 2.65 | 0.41 | 0.06 | 0.985 | Br 81% |
| 57 | 2.62 to 2.67 | 0.40 | 0.06 | 0.985 | Br 82% |
| 58 | 2.65 to 2.69 | 0.50 | 0.06 | 0.985 | Br 81% |
| 59 | 2.68 to 2.73 | 0.44 | 0.06 | 0.984 | Br 80% |
| 60 | 2.71 to 2.76 | 0.46 | 0.06 | 0.984 | Br 79% |
| 61 | 2.73 to 2.78 | 0.49 | 0.03 | 0.984 | Br 83% |
| 62 | 2.75 to 2.80 | 0.48 | 0.04 | 0.984 | Br 84% |
| 63 | 2.81 to 2.84 | 0.51 | 0.03 | 0.983 | Br 88% |
| 64 | 2.85 to 2.91 | 0.22 | 0.03 | 0.982 | Br 75% |
| 65 | 2.87 to 2.93 | 0.25 | 0.03 | 0.982 | Br 77% |
| 66 | 2.92 to 2.95 | 0.38 | 0.10 | 0.982 | Br 80% |
| 67 | 2.97 to 3.00 | 0.38 | 0.06 | 0.981 | Br 82% |
| 68 | 2.98 to 3.03 | 0.45 | 0.05 | 0.981 | Br 82% |
| 69 | 3.04 to 3.09 | 0.50 | 0.04 | 0.980 | Br 86% |
| 70 | 3.10 to 3.13 | 0.38 | 0.03 | 0.980 | Br 88% |
| 71 | 3.13 to 3.17 | 0.28 | 0.04 | 0.979 | Br 87% |
| 72 | 3.15 to 3.19 | 0.28 | 0.03 | 0.979 | Br 87% |
| 73 | 3.21 to 3.25 | 0.22 | 0.04 | 0.978 | Br 82% |
| 74 | 3.25 to 3.27 | 0.32 | 0.02 | 0.978 | Br 85% |
| 75 | 3.27 to 3.29 | 0.35 | 0.04 | 0.977 | Br 86% |
| 76 | 3.28 to 3.31 | 0.43 | 0.03 | 0.977 | Br 86% |
| 77 | 3.32 to 3.35 | 0.41 | 0.02 | 0.977 | Br 89% |
| 78 | 3.35 to 3.42 | 0.45 | 0.04 | 0.976 | Br 85% |
| 79 | 3.43 to 3.47 | 0.44 | 0.03 | 0.975 | Br 88% |
| 80 | 3.46 to 3.53 | 0.47 | 0.03 | 0.974 | Br 84% |
| 81 | 3.63 to 3.69 | 0.49 | 0.03 | 0.972 | Br 86% |
| 82 | 3.70 to 3.76 | 0.62 | 0.05 | 0.971 | Br 86% |
| 83 | 3.75 to 3.80 | 0.59 | 0.06 | 0.970 | Br 85% |
| 84 | 3.79 to 3.85 | 0.55 | 0.02 | 0.969 | Br 87% |
| 85 | 3.85 to 3.90 | 0.53 | 0.02 | 0.969 | Br 87% |
| 86 | 3.91 to 3.95 | 0.42 | 0.02 | 0.968 | Br 92% |
| 87 | 4.15 to 4.18 | 0.47 | 0.03 | 0.964 | Br 88% |
| 88 | 4.19 to 4.22 | 0.43 | 0.06 | 0.963 | Br 85% |
| 89 | 4.24 to 4.27 | 0.55 | 0.04 | 0.962 | Br 89% |
| 90 | 4.27 to 4.30 | 0.51 | 0.05 | 0.962 | Br 86% |
| 91 | 4.35 to 4.40 | 0.39 | 0.04 | 0.960 | Br 84% |
| 92 | 4.41 to 4.46 | 0.36 | 0.05 | 0.959 | Br 81% |
| 93 | 4.46 to 4.51 | 0.34 | 0.04 | 0.958 | Br 82% |
| 94 | 4.50 to 4.53 | 0.32 | 0.07 | 0.958 | Br 83% |
| 95 | 4.60 to 4.67 | 0.31 | 0.02 | 0.955 | Br 85% |
| 96 | 4.67 to 4.71 | 0.29 | 0.02 | 0.954 | Br 86% |
| 97 | 4.82 to 4.84 | 0.53 | 0.02 | 0.952 | Br 71% |
| 98 | 4.89 to 4.91 | 0.43 | 0.03 | 0.950 | Br 80% |
| 99 | 4.92 to 4.95 | 0.34 | 0.03 | 0.950 | Br 92% |
| 100 | 4.94 to 4.96 | 0.34 | 0.02 | 0.949 | Br 91% |
| 101 | 5.06 to 5.08 | 0.49 | 0.01 | 0.947 | Br 66% |
| 102 | 5.10 to 5.12 | 0.48 | 0.00 | 0.946 | Br 66% |
| 103 | 5.28 to 5.32 | 0.37 | 0.01 | 0.942 | Br 87% |
| 104 | 5.33 to 5.36 | 0.40 | 0.01 | 0.941 | Br 88% |
| 105 | 5.63 to 5.65 | 0.23 | 0.01 | 0.935 | Br 73% |
| 106 | 5.78 to 5.79 | 0.23 | 0.01 | 0.932 | Br 79% |
| 107 | 5.79 to 5.81 | 0.25 | 0.01 | 0.931 | Br 78% |
| 108 | 5.84 to 5.85 | 0.30 | 0.00 | 0.930 | Br 51% |
| 109 | 5.95 to 5.97 | 0.28 | 0.01 | 0.928 | Br 95% |
| 110 | 6.13 to 6.14 | 0.34 | 0.00 | 0.924 | Br 58% |
| 111 | 6.15 to 6.16 | 0.35 | 0.00 | 0.923 | Br 57% |
| 112 | 6.80 to 6.83 | 0.10 | 0.00 | 0.907 | Br 41% |
| 113 | 7.15 to 7.16 | 0.37 | 0.00 | 0.898 | Cr 65% |
| 114 | 7.28 to 7.31 | 0.24 | 0.01 | 0.894 | Br 43% |
| 115 | 7.36 to 7.39 | 0.22 | 0.02 | 0.892 | Br 33% |
| 116 | 7.39 to 7.45 | 0.26 | 0.01 | 0.891 | Br 40% |
| 117 | 7.43 to 7.52 | 0.26 | 0.01 | 0.889 | Br 40% |
| 118 | 7.66 to 7.68 | 0.20 | 0.01 | 0.883 | Cr 35% |
| 119 | 7.69 to 7.72 | 0.21 | 0.00 | 0.883 | O 36% |
| 120 | 7.78 to 7.82 | 0.18 | 0.02 | 0.880 | Cr 40% |
| 121 | 7.83 to 7.88 | 0.13 | 0.01 | 0.878 | Cr 35% |
| 122 | 7.92 to 7.97 | 0.14 | 0.01 | 0.876 | Cr 45% |
| 123 | 7.98 to 8.04 | 0.16 | 0.01 | 0.874 | Cr 39% |
| 124 | 8.17 to 8.24 | 0.13 | 0.01 | 0.868 | Cr 43% |
| 125 | 8.35 to 8.40 | 0.14 | 0.01 | 0.863 | Br 37% |
| 126 | 8.42 to 8.51 | 0.14 | 0.01 | 0.860 | Br 29% |
| 127 | 8.53 to 8.58 | 0.15 | 0.00 | 0.857 | Ga 32% |
| 128 | 8.74 to 8.79 | 0.20 | 0.00 | 0.851 | Cr 35% |
| 129 | 8.92 to 8.97 | 0.20 | 0.00 | 0.846 | Cr 38% |
| 130 | 9.10 to 9.16 | 0.18 | 0.00 | 0.840 | Cr 36% |
| 131 | 9.13 to 9.22 | 0.19 | 0.01 | 0.838 | Cr 43% |
| 132 | 9.21 to 9.26 | 0.19 | 0.01 | 0.836 | Cr 37% |
| 133 | 9.38 to 9.44 | 0.15 | 0.01 | 0.831 | Cr 41% |
| 134 | 9.73 to 9.80 | 0.18 | 0.00 | 0.819 | Ga 56% |
| 135 | 9.79 to 9.92 | 0.18 | 0.00 | 0.816 | Ga 54% |
| 136 | 9.91 to 10.08 | 0.19 | 0.00 | 0.811 | Ga 55% |
| 137 | 10.43 to 10.45 | 0.07 | 0.00 | 0.797 | Ga 53% |
| 138 | 10.92 to 10.96 | 0.01 | 0.01 | 0.780 | Al 64% |
| 139 | 10.93 to 10.99 | 0.02 | 0.01 | 0.779 | Al 65% |
| 140 | 11.08 to 11.19 | 0.03 | 0.00 | 0.773 | Al 75% |
| 141 | 12.07 to 12.09 | 0.09 | 0.00 | 0.739 | Al 75% |
| 142 | 12.75 to 12.89 | 0.15 | 0.00 | 0.713 | Al 81% |
| 143 | 12.89 to 12.99 | 0.15 | 0.00 | 0.709 | Al 80% |
| 144 | 12.99 to 13.11 | 0.16 | 0.00 | 0.704 | Al 80% |
| 145 | 13.32 to 13.35 | 0.14 | 0.00 | 0.694 | Al 58% |
| 146 | 13.38 to 13.40 | 0.14 | 0.00 | 0.692 | Al 58% |
| 147 | 13.85 to 14.05 | 0.14 | 0.00 | 0.671 | Al 77% |
| 148 | 14.42 to 14.46 | 0.09 | 0.00 | 0.653 | Al 41% |
| 149 | 16.27 to 16.42 | −0.01 | 0.00 | 0.584 | O 81% |
| 150 | 16.42 to 16.65 | 0.00 | 0.00 | 0.577 | O 80% |
| 151 | 16.77 to 16.97 | 0.00 | 0.00 | 0.565 | O 83% |
| 152 | 17.20 to 17.49 | −0.01 | 0.00 | 0.548 | Al 51% |
| 153 | 22.62 to 22.68 | 0.14 | 0.00 | 0.370 | O 92% |
| 154 | 24.99 to 25.03 | 0.13 | 0.00 | 0.304 | O 80% |
| 155 | 25.06 to 25.17 | 0.13 | 0.00 | 0.301 | O 80% |
| 156 | 26.40 to 26.48 | 0.14 | 0.00 | 0.268 | O 79% |

#### Expansion to first order

Warming at a fixed cell builds up a thermal pressure, positive in compression, whose slope with temperature is Σ c·γᵢ/V over the modes, where c is a mode's heat capacity. Letting the cell yield turns that into α = S·Σ c·γ/V. At 300 K, Cv = 2.7411 k per atom and V = 29.204 Å³ per atom, so Cv/V = 1.2959 MPa/K.

| Direction | γ, weighted by heat capacity | Thermal pressure's slope (MPa/K) | α (10⁻⁶/K) |
| --- | --- | --- | --- |
| xx | 0.657 | 0.852 | 16.42 |
| yy | 0.706 | 0.915 | 27.42 |
| zz | 0.761 | 0.987 | 45.04 |
| yz | −0.062 | −0.080 | −2.54 |
| xz | 0.108 | 0.140 | 28.10 |
| xy | 0.026 | 0.033 | 26.35 |

The first three add up to a volume coefficient of 88.9×10⁻⁶/K, and the shears are engineering strains. The tensor's principal values are 3.8, 33.6, 51.5×10⁻⁶/K. Zero-point motion alone swells the static cell by 0.50% in volume. The heat capacity at constant pressure adds T·V·α·C·α, which is 0.0562 k per atom at 300 K.

| T (K) | γ = αBV/Cv | α along a (10⁻⁶/K) | along b | along c | α volume | Volume over the static one (%) | Cp (J/(K mol of atoms)) |
| --- | --- | --- | --- | --- | --- | --- | --- |
| 30 | 1.401 | 6.62 | 17.96 | 29.71 | 51.78 | 0.579 | 6.847 |
| 40 | 1.248 | 8.55 | 20.45 | 33.81 | 60.65 | 0.636 | 9.012 |
| 50 | 1.142 | 9.97 | 22.31 | 36.20 | 66.63 | 0.700 | 10.827 |
| 75 | 0.986 | 12.19 | 25.30 | 39.23 | 75.43 | 0.879 | 14.229 |
| 100 | 0.899 | 13.47 | 26.91 | 40.74 | 80.13 | 1.074 | 16.592 |
| 125 | 0.845 | 14.30 | 27.86 | 41.64 | 82.95 | 1.278 | 18.312 |
| 150 | 0.808 | 14.89 | 28.48 | 42.21 | 84.79 | 1.488 | 19.599 |
| 200 | 0.763 | 15.66 | 29.23 | 42.84 | 86.96 | 1.917 | 21.363 |
| 250 | 0.737 | 16.13 | 29.66 | 43.14 | 88.15 | 2.356 | 22.489 |
| 300 | 0.721 | 16.44 | 29.94 | 43.32 | 88.88 | 2.798 | 23.257 |
| 350 | 0.710 | 16.64 | 30.13 | 43.42 | 89.35 | 3.244 | 23.813 |
| 400 | 0.702 | 16.79 | 30.26 | 43.49 | 89.69 | 3.692 | 24.232 |
| 450 | 0.697 | 16.90 | 30.36 | 43.54 | 89.92 | 4.141 | 24.563 |
| 500 | 0.693 | 16.98 | 30.43 | 43.58 | 90.10 | 4.591 | 24.832 |
| 600 | 0.687 | 17.09 | 30.53 | 43.63 | 90.34 | 5.493 | 25.253 |

Under 30 K the mesh is too coarse for the few modes that count. By 700 K the strain from warming has passed 1.7% in the mean or 3% in one direction, and a theory of first order gives no value.

#### The quasi-harmonic approximation over volume

At each of these volumes the cell's shape and the atoms were relaxed in the static potential, and the phonons were calculated again. Energies are in meV per atom, the static one being measured from the static minimum.

| Change (%) | Volume (Å³/atom) | Static energy | Static pressure (GPa) | Lowest mode (THz) | Mean (THz) | Phonons' free energy at 0 K | 300 K | 600 K | 900 K | In the fit |
| --- | --- | --- | --- | --- | --- | --- | --- | --- | --- | --- |
| −3.5 | 28.181 | 1.32 | 0.440 | 0.12 | 5.348 | 33.18 | −39.19 | −192.19 | −384.44 | yes |
| −2.0 | 28.619 | 0.41 | 0.233 | 0.12 | 5.321 | 33.01 | −40.03 | −193.83 | −386.89 | yes |
| −1.0 | 28.911 | 0.10 | 0.111 | 0.12 | 5.304 | 32.90 | −40.57 | −194.88 | −388.47 | yes |
| 0.0 | 29.204 | 0.00 | 0.000 | 0.11 | 5.288 | 32.80 | −41.11 | −195.94 | −390.06 | yes |
| 1.0 | 29.496 | 0.09 | −0.100 | 0.11 | 5.273 | 32.71 | −41.65 | −196.99 | −391.62 | yes |
| 2.0 | 29.788 | 0.36 | −0.190 | 0.10 | 5.259 | 32.62 | −42.16 | −198.00 | −393.13 | yes |
| 3.5 | 30.226 | 1.04 | −0.306 | 0.09 | 5.239 | 32.50 | −42.90 | −199.46 | −395.30 | yes |
| 5.0 | 30.664 | 2.01 | −0.403 | 0.09 | 5.223 | 32.40 | −43.61 | −200.86 | −397.39 | yes |
| 7.0 | 31.248 | 3.67 | −0.504 | 0.07 | 5.203 | 32.28 | −44.56 | −202.72 | −400.17 | yes |
| 9.5 | 31.978 | 6.19 | −0.592 | 0.06 | 5.183 | 32.15 | −45.72 | −205.01 | −403.60 | yes |

The static energy is fitted by a third-order Birch–Murnaghan curve, which gives the calculated pressures within 0.01 GPa, and the phonons' free energy by a parabola, which misses it at 300 K by at most 0.019 meV per atom. Their sum F is least at the equilibrium volume. There B = V·∂²F/∂V², α = (∂s/∂V)/B with s the entropy, and Cp = Cv + T·V·B·α².

| T (K) | Volume (Å³/atom) | B (GPa) | α volume (10⁻⁶/K) | The same to first order | Cp (J/(K mol of atoms)) |
| --- | --- | --- | --- | --- | --- |
| 0 | 29.3469 | 10.3 | 0.0 | 0.0 | 0.000 |
| 50 | 29.4057 | 10.1 | 68.3 | 66.6 | 10.853 |
| 75 | 29.4598 | 9.9 | 78.3 | 75.4 | 14.251 |
| 100 | 29.5206 | 9.7 | 84.4 | 80.1 | 16.613 |
| 125 | 29.5842 | 9.5 | 88.7 | 83.0 | 18.332 |
| 150 | 29.6516 | 9.3 | 92.0 | 84.8 | 19.620 |
| 200 | 29.7920 | 9.0 | 97.5 | 87.0 | 21.390 |
| 250 | 29.9410 | 8.6 | 102.2 | 88.2 | 22.528 |
| 300 | 30.0986 | 8.2 | 106.9 | 88.9 | 23.316 |
| 350 | 30.2628 | 7.8 | 111.6 | 89.4 | 23.897 |
| 400 | 30.4365 | 7.4 | 116.7 | 89.7 | 24.351 |
| 450 | 30.6187 | 7.0 | 122.1 | 89.9 | 24.726 |
| 500 | 30.8104 | 6.6 | 128.1 | 90.1 | 25.050 |
| 600 | 31.2290 | 5.8 | 142.4 | 90.3 | 25.624 |
| 700 | 31.7054 | 5.0 | 161.3 | none | 26.181 |

By 800 K the least free energy has left the volumes in the fit, and no value is given.

#### Error bars

The first-order calculation was repeated with a supercell of 624 atoms, a mesh of 6×4×4 and strains of ±1.0%. Its lowest mode is 0.11 THz. At 300 K the two runs give the following.

| Run | α along a (10⁻⁶/K) | along b | along c | α volume | γ = αBV/Cv | Static B (GPa) | Cp (J/(K mol of atoms)) | Entropy (J/(K mol of atoms)) |
| --- | --- | --- | --- | --- | --- | --- | --- | --- |
| Main | 16.44 | 29.94 | 43.32 | 88.88 | 0.72 | 10.51 | 23.26 | 40.74 |
| Repeated | 12.79 | 31.02 | 45.19 | 88.33 | 0.72 | 10.53 | 23.26 | 40.75 |

The fit over volume was repeated without an outer volume.

| Fit | B (GPa) | α volume (10⁻⁶/K) |
| --- | --- | --- |
| All volumes | 8.19 | 106.88 |
| Without the smallest | 8.18 | 106.82 |
| Without the largest | 8.33 | 104.36 |

The potential was tested against r²SCAN+rVV10 (with parallel spins, and U = 2.30 eV on Cr, from the calculation of U) in a cell of 52 atoms of ordering F1-3, at rest and with every atom moved at random by about 0.06 Å along each axis, one way and then the opposite way. The part of the forces that changes sign is harmonic, and the part that keeps its sign is anharmonic.

| Part | DFT's rms force (eV/Å) | The potential's over DFT's, by least squares | Rms miss |
| --- | --- | --- | --- |
| Harmonic | 0.8782 | 0.99 | 2% |
| Anharmonic | 0.2491 | 1.00 | 1% |

Scaling each set of constants to match DFT gives a further row. The expansion goes as the cubic constants over the square of the harmonic ones, γ as their plain ratio, B as the harmonic ones, and the entropy as −1.5R times their logarithm.

| Value | Source | Arithmetic | Change |
| --- | --- | --- | --- |
| Volume expansion, first order (10⁻⁶/K) | supercell, mesh and strain | 88.33 − 88.88 | −0.55 |
| Volume expansion, first order (10⁻⁶/K) | the two theories | 106.88 − 88.88 | 18.00 |
| Volume expansion, first order (10⁻⁶/K) | the overall force ratio to DFT | 88.88 × (0.99²/1.00 − 1) | −1.77 |
| Volume expansion, quasi-harmonic over volume (10⁻⁶/K) | the two theories | 88.88 − 106.88 | −18.00 |
| Volume expansion, quasi-harmonic over volume (10⁻⁶/K) | the fit's range | 104.36 − 106.88 | −2.52 |
| Volume expansion, quasi-harmonic over volume (10⁻⁶/K) | the overall force ratio to DFT | 106.88 × (0.99²/1.00 − 1) | −2.13 |
| Grüneisen parameter, αBV/Cv | supercell, mesh and strain | 0.72 − 0.72 | 0.00 |
| Grüneisen parameter, αBV/Cv | the two theories | 18.00 × 0.0081, which is BV/Cv in 10⁶ K | 0.15 |
| Grüneisen parameter, αBV/Cv | the overall force ratio to DFT | 0.72 × (0.99/1.00 − 1) | −0.01 |
| Cp (J/(K mol of atoms)) | supercell, mesh and strain | 23.26 − 23.26 | 0.00 |
| Cp (J/(K mol of atoms)) | the expansion's bar | 2 × 18.10/88.88 × 0.47, which is Cp − Cv | 0.19 |
| Vibrational entropy (J/(K mol of atoms)) | supercell, mesh and strain | 40.75 − 40.74 | 0.01 |
| Vibrational entropy (J/(K mol of atoms)) | the overall force ratio to DFT | 1.5R × ln 0.99 | −0.13 |
| Static bulk modulus (GPa) | supercell, mesh and strain | 10.53 − 10.51 | 0.02 |
| Static bulk modulus (GPa) | the overall force ratio to DFT | 10.51 × (1/0.99 − 1) | 0.11 |
| Bulk modulus, quasi-harmonic over volume (GPa) | the fit's range | 8.33 − 8.19 | 0.14 |
| Bulk modulus, quasi-harmonic over volume (GPa) | the overall force ratio to DFT | 8.19 × (1/0.99 − 1) | 0.08 |

A value's bar is the root of the sum of the squares of its changes, and at least one in the last place that is printed.

### Ordering F1-20

The ordering (P1, 52 atoms) was taken from DFT and relaxed again in the learned potential, since phonons need a structure at rest in the forces that are used. Its volume went from 29.392 to 29.184 Å³ per atom, a change of −0.7%, and the furthest that an atom moved within the cell was 0.054 Å. The conventional cell is then a = 9.247, b = 13.220 and c = 13.266 Å, with α = 70.2°, β = 88.1° and γ = 84.1°.

The force constants come from moving each of the 52 atoms of the primitive cell by ±0.02 Å along three axes, in a supercell of 1456 atoms whose shortest repeat is 36.6 Å. On a mesh of 8×6×6 wave vectors, which avoids Γ, the frequencies reach 26.45 THz and average 5.29 THz. The lowest is 0.11 THz, so none is imaginary.

The mesh's modes are spread as follows, per atom of the crystal. Each mode is divided among the elements by their shares of its kinetic energy.

| Frequency (THz) | All | O | Al | Cr | Ga | Br | Ag |
| --- | --- | --- | --- | --- | --- | --- | --- |
| 0.00 to 0.88 | 0.2585 | 0.0020 | 0.0044 | 0.0068 | 0.0112 | 0.1699 | 0.0642 |
| 0.88 to 1.76 | 0.5429 | 0.0033 | 0.0060 | 0.0083 | 0.0151 | 0.4263 | 0.0838 |
| 1.76 to 2.65 | 0.2833 | 0.0024 | 0.0039 | 0.0067 | 0.0288 | 0.2175 | 0.0239 |
| 2.65 to 3.53 | 0.4502 | 0.0047 | 0.0157 | 0.0099 | 0.0212 | 0.3784 | 0.0203 |
| 3.53 to 4.41 | 0.2158 | 0.0015 | 0.0021 | 0.0058 | 0.0107 | 0.1879 | 0.0078 |
| 4.41 to 5.29 | 0.2109 | 0.0017 | 0.0052 | 0.0028 | 0.0066 | 0.1690 | 0.0255 |
| 5.29 to 6.17 | 0.1346 | 0.0009 | 0.0013 | 0.0061 | 0.0139 | 0.1076 | 0.0047 |
| 6.17 to 7.05 | 0.0577 | 0.0012 | 0.0013 | 0.0111 | 0.0158 | 0.0282 | 0.0001 |
| 7.05 to 7.94 | 0.1731 | 0.0360 | 0.0059 | 0.0647 | 0.0128 | 0.0535 | 0.0002 |
| 7.94 to 8.82 | 0.1346 | 0.0176 | 0.0140 | 0.0400 | 0.0239 | 0.0391 | 0.0001 |
| 8.82 to 9.70 | 0.1346 | 0.0224 | 0.0019 | 0.0391 | 0.0382 | 0.0329 | 0.0001 |
| 9.70 to 10.58 | 0.0385 | 0.0015 | 0.0009 | 0.0077 | 0.0201 | 0.0083 | 0.0000 |
| 10.58 to 11.46 | 0.0577 | 0.0009 | 0.0386 | 0.0041 | 0.0051 | 0.0090 | 0.0000 |
| 11.46 to 12.35 | 0.0192 | 0.0007 | 0.0144 | 0.0014 | 0.0000 | 0.0027 | 0.0000 |
| 12.35 to 13.23 | 0.0577 | 0.0032 | 0.0396 | 0.0053 | 0.0031 | 0.0064 | 0.0000 |
| 13.23 to 14.11 | 0.0439 | 0.0025 | 0.0331 | 0.0018 | 0.0005 | 0.0061 | 0.0000 |
| 14.11 to 14.99 | 0.0330 | 0.0079 | 0.0183 | 0.0038 | 0.0001 | 0.0028 | 0.0000 |
| 15.87 to 16.75 | 0.0385 | 0.0310 | 0.0034 | 0.0029 | 0.0010 | 0.0002 | 0.0000 |
| 16.75 to 17.64 | 0.0385 | 0.0250 | 0.0104 | 0.0023 | 0.0004 | 0.0003 | 0.0000 |
| 22.05 to 22.93 | 0.0192 | 0.0177 | 0.0000 | 0.0001 | 0.0014 | 0.0000 | 0.0000 |
| 24.69 to 25.57 | 0.0385 | 0.0314 | 0.0062 | 0.0001 | 0.0007 | 0.0000 | 0.0000 |
| 25.57 to 26.46 | 0.0192 | 0.0152 | 0.0040 | 0.0000 | 0.0000 | 0.0000 | 0.0000 |

#### Heat capacity and entropy

With x = hν/kT, a mode adds k·x²eˣ/(eˣ − 1)² to the heat capacity, k[x/(eˣ − 1) − ln(1 − e⁻ˣ)] to the entropy, and hν/2 + kT ln(1 − e⁻ˣ) to the free energy. These are averaged over the mesh, and given per atom. The mean square frequency is 53.29 THz², which corresponds to a Debye temperature of (h/k)·√(5⟨ν²⟩/3) = 452 K.

| T (K) | Free energy (meV) | Energy (meV) | Entropy (k) | Cv (k) | Cv (J/(g K)) |
| --- | --- | --- | --- | --- | --- |
| 0 | 32.81 | 32.81 | 0.0000 | 0.0000 | 0.0000 |
| 30 | 32.25 | 33.74 | 0.5771 | 0.8220 | 0.0974 |
| 40 | 31.63 | 34.56 | 0.8500 | 1.0803 | 0.1281 |
| 50 | 30.78 | 35.59 | 1.1150 | 1.2964 | 0.1537 |
| 75 | 27.71 | 38.85 | 1.7225 | 1.7006 | 0.2016 |
| 100 | 23.42 | 42.83 | 2.2523 | 1.9800 | 0.2347 |
| 125 | 18.06 | 47.32 | 2.7170 | 2.1817 | 0.2586 |
| 150 | 11.75 | 52.19 | 3.1286 | 2.3313 | 0.2764 |
| 200 | −3.29 | 62.71 | 3.8294 | 2.5331 | 0.3003 |
| 250 | −21.08 | 73.91 | 4.4091 | 2.6584 | 0.3151 |
| 300 | −41.16 | 85.55 | 4.9016 | 2.7409 | 0.3249 |
| 350 | −63.22 | 97.49 | 5.3286 | 2.7977 | 0.3316 |
| 400 | −87.01 | 109.64 | 5.7050 | 2.8383 | 0.3365 |
| 450 | −112.33 | 121.94 | 6.0411 | 2.8681 | 0.3400 |
| 500 | −139.02 | 134.35 | 6.3445 | 2.8906 | 0.3427 |
| 600 | −196.04 | 159.40 | 6.8745 | 2.9215 | 0.3463 |
| 700 | −257.27 | 184.66 | 7.3264 | 2.9411 | 0.3486 |
| 800 | −322.14 | 210.07 | 7.7201 | 2.9543 | 0.3502 |
| 900 | −390.20 | 235.57 | 8.0686 | 2.9635 | 0.3513 |
| 1000 | −461.10 | 261.14 | 8.3812 | 2.9702 | 0.3521 |

#### Stiffness

The cell was strained by ±0.6% in each of the six Voigt directions, with shears as engineering strains, and its atoms were relaxed each time. x, y and z are the Cartesian axes in which the conventional cell's unit vectors are a = (1.000, 0.002, 0.001), b = (0.101, 0.995, 0.001), c = (0.032, 0.337, 0.941). Stresses are in GPa, and positive in tension.

| Strain | xx | yy | zz | yz | xz | xy | Energy (meV/atom) | Largest shift (Å) |
| --- | --- | --- | --- | --- | --- | --- | --- | --- |
| +xx | 0.103 | 0.047 | 0.047 | −0.014 | −0.001 | −0.006 | 0.060 | 0.029 |
| −xx | −0.112 | −0.050 | −0.052 | 0.015 | 0.001 | 0.007 | 0.063 | 0.029 |
| +yy | 0.047 | 0.106 | 0.039 | 0.005 | 0.000 | −0.005 | 0.062 | 0.019 |
| −yy | −0.049 | −0.114 | −0.042 | −0.005 | 0.001 | 0.003 | 0.065 | 0.019 |
| +zz | 0.048 | 0.039 | 0.089 | 0.000 | 0.003 | −0.006 | 0.053 | 0.018 |
| −zz | −0.051 | −0.042 | −0.093 | −0.001 | −0.003 | 0.006 | 0.054 | 0.018 |
| +yz | −0.015 | 0.004 | 0.000 | 0.047 | −0.012 | 0.002 | 0.029 | 0.011 |
| −yz | 0.014 | −0.006 | −0.001 | −0.048 | 0.013 | −0.003 | 0.029 | 0.011 |
| +xz | −0.002 | 0.000 | 0.003 | −0.013 | 0.032 | −0.007 | 0.021 | 0.018 |
| −xz | 0.000 | 0.000 | −0.003 | 0.013 | −0.032 | 0.007 | 0.020 | 0.017 |
| +xy | −0.007 | −0.005 | −0.006 | 0.002 | −0.007 | 0.033 | 0.022 | 0.020 |
| −xy | 0.006 | 0.003 | 0.006 | −0.003 | 0.007 | −0.035 | 0.023 | 0.020 |

Each column of the stiffness is the difference between two such stresses over 0.012. So C₁₁ = (0.103 − (−0.112))/0.012 = 17.9 GPa. Making the matrix symmetric and giving it the relaxed structure's symmetry changes no entry by more than 0.1 GPa.

| C (GPa) | xx | yy | zz | yz | xz | xy |
| --- | --- | --- | --- | --- | --- | --- |
| xx | 17.9 | 8.0 | 8.2 | −2.4 | −0.2 | −1.1 |
| yy | 8.0 | 18.3 | 6.8 | 0.8 | 0.0 | −0.7 |
| zz | 8.2 | 6.8 | 15.2 | 0.1 | 0.5 | −1.0 |
| yz | −2.4 | 0.8 | 0.1 | 7.9 | −2.1 | 0.4 |
| xz | −0.2 | 0.0 | 0.5 | −2.1 | 5.3 | −1.1 |
| xy | −1.1 | −0.7 | −1.0 | 0.4 | −1.1 | 5.7 |

Its least eigenvalue is 3.4 GPa, so it resists every strain. Its inverse is the compliance S, and one over the sum of S's upper left nine entries is the static bulk modulus under even pressure, 10.6 GPa.

#### Grüneisen parameters

The force constants were calculated again in each of the twelve strained cells. A mode with eigenvector e and angular frequency ω then has γᵢ = −⟨e|∂D/∂εᵢ|e⟩/(2ω²) = −∂ln ω/∂εᵢ, where D is the dynamical matrix, and its volume parameter is the mean of γ along x, y and z. The optical modes at Γ are these. Modes within 0.005 THz share their mean. No separate long-range electric term is added to the phonons, so the splitting of longitudinal from transverse optical modes is missing at Γ and rough near it.

| Mode | THz | Mostly | γ xx | γ yy | γ zz | γ volume |
| --- | --- | --- | --- | --- | --- | --- |
| 4 | 0.38 | Br 84% | −2.90 | 1.41 | −0.47 | −0.65 |
| 5 | 0.48 | Br 62% | 1.07 | 0.52 | 0.14 | 0.58 |
| 6 | 0.61 | Br 54% | −0.22 | 3.48 | 1.32 | 1.53 |
| 7 | 0.63 | Br 65% | 1.56 | 4.24 | 0.43 | 2.08 |
| 8 | 0.69 | Br 65% | 2.81 | 0.74 | 2.69 | 2.08 |
| 9 | 0.70 | Br 59% | 0.46 | 1.19 | 3.22 | 1.62 |
| 10 | 0.74 | Br 52% | 0.23 | −0.14 | 0.24 | 0.11 |
| 11 | 0.75 | Br 74% | 1.23 | 2.17 | 3.53 | 2.31 |
| 12 | 0.76 | Br 79% | 1.26 | 1.24 | 1.73 | 1.41 |
| 13 | 0.79 | Br 65% | 1.64 | 1.99 | 1.64 | 1.76 |
| 14 | 0.80 | Br 75% | 1.64 | 1.99 | 1.64 | 1.76 |
| 15 | 0.88 | Br 71% | 2.75 | 1.85 | 4.14 | 2.91 |
| 16 | 0.92 | Br 71% | 0.58 | 1.07 | 1.87 | 1.17 |
| 17 | 0.94 | Ag 47% | 0.58 | 1.32 | 0.99 | 0.96 |
| 18 | 1.04 | Br 72% | −0.48 | 1.89 | 1.46 | 0.96 |
| 19 | 1.10 | Br 64% | 1.18 | 1.39 | 2.76 | 1.78 |
| 20 | 1.13 | Br 76% | 0.45 | 0.82 | 0.88 | 0.72 |
| 21 | 1.17 | Br 65% | 0.31 | 1.19 | 1.26 | 0.92 |
| 22 | 1.19 | Br 77% | 0.33 | −0.03 | 0.38 | 0.22 |
| 23 | 1.22 | Br 77% | 2.08 | 2.82 | 1.00 | 1.96 |
| 24 | 1.26 | Br 89% | 1.68 | 2.13 | 2.58 | 2.13 |
| 25 | 1.30 | Br 78% | 1.29 | 0.52 | 1.32 | 1.04 |
| 26 | 1.32 | Br 87% | 1.22 | 0.38 | 1.45 | 1.02 |
| 27 | 1.35 | Br 93% | 2.74 | 1.82 | 3.07 | 2.55 |
| 28 | 1.37 | Br 90% | 1.99 | 1.18 | 2.50 | 1.89 |
| 29 | 1.40 | Br 91% | −0.19 | 0.39 | 1.78 | 0.66 |
| 30 | 1.44 | Br 86% | 1.24 | 1.77 | 1.54 | 1.52 |
| 31 | 1.46 | Br 85% | 1.25 | 0.80 | 1.80 | 1.28 |
| 32 | 1.48 | Br 85% | 1.47 | 1.52 | 1.68 | 1.56 |
| 33 | 1.48 | Br 86% | 1.53 | 0.97 | 1.69 | 1.40 |
| 34 | 1.53 | Br 77% | 1.18 | 1.90 | 1.63 | 1.57 |
| 35 | 1.56 | Br 63% | 1.59 | 0.78 | 1.28 | 1.22 |
| 36 | 1.57 | Br 84% | 1.79 | 1.34 | 2.37 | 1.83 |
| 37 | 1.59 | Br 80% | 1.49 | 1.56 | 2.95 | 2.00 |
| 38 | 1.66 | Br 58% | 0.86 | 1.20 | 0.84 | 0.97 |
| 39 | 1.68 | Br 81% | 1.93 | 1.93 | 2.80 | 2.22 |
| 40 | 1.69 | Br 81% | 1.37 | 1.55 | 1.89 | 1.60 |
| 41 | 1.71 | Br 85% | 1.08 | 1.16 | 1.70 | 1.31 |
| 42 | 1.77 | Br 89% | 2.08 | 2.29 | 2.84 | 2.40 |
| 43 | 1.89 | Br 80% | 1.47 | 0.60 | 1.33 | 1.13 |
| 44 | 1.95 | Br 81% | 1.53 | 1.13 | 1.16 | 1.27 |
| 45 | 1.98 | Br 77% | 1.34 | 0.66 | 1.39 | 1.13 |
| 46 | 2.04 | Br 75% | 1.17 | 0.73 | 0.73 | 0.87 |
| 47 | 2.21 | Br 69% | 0.66 | 0.28 | 0.35 | 0.43 |
| 48 | 2.31 | Br 76% | 0.54 | 0.10 | 0.36 | 0.33 |
| 49 | 2.33 | Br 68% | 0.66 | 0.20 | 0.33 | 0.40 |
| 50 | 2.39 | Br 69% | 0.49 | 0.43 | 0.40 | 0.44 |
| 51 | 2.41 | Br 75% | 0.71 | −0.04 | 0.04 | 0.24 |
| 52 | 2.47 | Br 72% | 0.58 | 0.04 | 0.15 | 0.26 |
| 53 | 2.52 | Br 82% | 0.61 | 0.20 | 0.51 | 0.44 |
| 54 | 2.55 | Br 78% | 0.82 | −0.03 | 0.26 | 0.35 |
| 55 | 2.58 | Br 82% | 0.51 | 0.39 | 0.37 | 0.43 |
| 56 | 2.60 | Br 85% | 0.60 | 0.11 | 0.40 | 0.37 |
| 57 | 2.64 | Br 86% | 0.48 | 0.22 | 0.32 | 0.34 |
| 58 | 2.66 | Br 80% | 0.55 | 0.37 | 0.44 | 0.45 |
| 59 | 2.67 | Br 79% | 0.52 | 0.43 | 0.50 | 0.48 |
| 60 | 2.71 | Br 86% | 0.57 | 0.27 | 0.47 | 0.44 |
| 61 | 2.77 | Br 80% | 0.90 | 0.26 | 0.27 | 0.48 |
| 62 | 2.77 | Br 86% | 0.54 | 0.48 | 0.67 | 0.56 |
| 63 | 2.82 | Br 86% | 0.58 | 0.36 | 1.04 | 0.66 |
| 64 | 2.89 | Br 73% | 0.42 | 0.06 | 0.40 | 0.29 |
| 65 | 2.91 | Br 77% | 0.42 | 0.04 | 0.37 | 0.28 |
| 66 | 2.94 | Br 82% | 0.33 | 0.42 | 0.43 | 0.39 |
| 67 | 3.02 | Br 82% | 0.37 | 0.24 | 0.41 | 0.34 |
| 68 | 3.05 | Br 85% | 0.42 | 0.51 | 0.58 | 0.50 |
| 69 | 3.09 | Br 88% | 0.44 | 0.55 | 0.40 | 0.46 |
| 70 | 3.11 | Br 88% | 0.35 | 0.54 | 0.45 | 0.44 |
| 71 | 3.18 | Br 87% | 0.14 | 0.37 | 0.29 | 0.27 |
| 72 | 3.21 | Br 85% | 0.17 | 0.41 | 0.32 | 0.30 |
| 73 | 3.22 | Br 87% | 0.13 | 0.42 | 0.22 | 0.25 |
| 74 | 3.25 | Br 84% | 0.04 | 0.69 | 0.20 | 0.31 |
| 75 | 3.29 | Br 86% | 0.27 | 0.72 | 0.16 | 0.38 |
| 76 | 3.31 | Br 83% | 0.28 | 0.34 | 0.30 | 0.31 |
| 77 | 3.42 | Br 85% | 0.32 | 0.79 | 0.21 | 0.44 |
| 78 | 3.44 | Br 87% | 0.28 | 0.71 | 0.18 | 0.39 |
| 79 | 3.46 | Br 90% | 0.31 | 0.57 | 0.28 | 0.38 |
| 80 | 3.51 | Br 83% | 0.18 | 0.62 | 0.51 | 0.44 |
| 81 | 3.66 | Br 88% | 0.38 | 0.76 | 0.37 | 0.50 |
| 82 | 3.75 | Br 85% | 0.55 | 0.90 | 0.50 | 0.65 |
| 83 | 3.78 | Br 85% | 0.88 | 1.01 | 0.25 | 0.71 |
| 84 | 3.83 | Br 87% | 0.48 | 0.56 | 0.31 | 0.45 |
| 85 | 3.86 | Br 89% | 0.52 | 0.89 | 0.16 | 0.52 |
| 86 | 3.93 | Br 91% | 0.50 | 0.38 | 0.34 | 0.41 |
| 87 | 4.17 | Br 91% | 0.41 | 0.46 | 0.51 | 0.46 |
| 88 | 4.18 | Br 85% | 0.42 | 0.57 | 0.37 | 0.45 |
| 89 | 4.24 | Br 89% | 0.58 | 0.66 | 0.58 | 0.61 |
| 90 | 4.26 | Br 83% | 0.38 | 0.51 | 0.37 | 0.42 |
| 91 | 4.36 | Br 86% | 0.47 | 0.53 | 0.36 | 0.45 |
| 92 | 4.42 | Br 80% | 0.22 | 0.28 | 0.24 | 0.25 |
| 93 | 4.47 | Br 87% | 0.40 | 0.43 | 0.30 | 0.37 |
| 94 | 4.54 | Br 83% | 0.22 | 0.26 | 0.22 | 0.23 |
| 95 | 4.64 | Br 81% | 0.32 | 0.43 | 0.20 | 0.32 |
| 96 | 4.69 | Br 90% | 0.23 | 0.32 | 0.24 | 0.26 |
| 97 | 4.79 | Br 66% | 0.71 | 0.89 | 0.18 | 0.59 |
| 98 | 4.88 | Br 75% | 0.51 | 0.62 | 0.22 | 0.45 |
| 99 | 4.93 | Br 96% | 0.44 | 0.39 | 0.15 | 0.33 |
| 100 | 4.95 | Br 90% | 0.52 | 0.50 | 0.11 | 0.38 |
| 101 | 5.09 | Br 68% | 0.61 | 0.75 | 0.05 | 0.47 |
| 102 | 5.13 | Br 67% | 0.61 | 0.80 | 0.04 | 0.48 |
| 103 | 5.30 | Br 85% | 0.57 | 0.48 | 0.11 | 0.39 |
| 104 | 5.36 | Br 89% | 0.53 | 0.55 | 0.15 | 0.41 |
| 105 | 5.65 | Br 73% | 0.30 | 0.22 | 0.25 | 0.26 |
| 106 | 5.77 | Br 82% | 0.27 | 0.24 | 0.32 | 0.28 |
| 107 | 5.82 | Br 80% | 0.28 | 0.28 | 0.32 | 0.29 |
| 108 | 5.84 | Br 53% | 0.17 | 0.24 | 0.50 | 0.30 |
| 109 | 5.96 | Br 95% | 0.31 | 0.29 | 0.27 | 0.29 |
| 110 | 6.28 | Br 54% | 0.21 | 0.01 | 0.30 | 0.17 |
| 111 | 6.29 | Br 50% | 0.20 | 0.00 | 0.31 | 0.17 |
| 112 | 6.80 | Br 42% | 0.07 | −0.04 | 0.31 | 0.12 |
| 113 | 7.13 | Cr 66% | 0.27 | 0.33 | 0.51 | 0.37 |
| 114 | 7.29 | Br 41% | 0.21 | 0.22 | 0.27 | 0.23 |
| 115 | 7.37 | Cr 44% | 0.24 | 0.31 | 0.43 | 0.33 |
| 116 | 7.39 | O 33% | 0.21 | 0.20 | 0.25 | 0.22 |
| 117 | 7.45 | Cr 43% | 0.22 | 0.23 | 0.36 | 0.27 |
| 118 | 7.68 | O 44% | 0.19 | 0.18 | 0.24 | 0.20 |
| 119 | 7.69 | O 34% | 0.23 | 0.18 | 0.20 | 0.21 |
| 120 | 7.84 | Cr 36% | 0.17 | 0.09 | 0.18 | 0.14 |
| 121 | 7.85 | Cr 37% | 0.17 | 0.08 | 0.20 | 0.15 |
| 122 | 7.97 | Cr 42% | 0.13 | 0.08 | 0.25 | 0.15 |
| 123 | 8.03 | Cr 47% | 0.17 | 0.07 | 0.25 | 0.17 |
| 124 | 8.22 | Cr 41% | 0.10 | 0.03 | 0.23 | 0.12 |
| 125 | 8.39 | Br 41% | 0.10 | 0.09 | 0.24 | 0.15 |
| 126 | 8.65 | Ga 41% | 0.19 | 0.16 | 0.07 | 0.14 |
| 127 | 8.71 | Ga 41% | 0.18 | 0.17 | 0.07 | 0.14 |
| 128 | 8.78 | Ga 34% | 0.24 | 0.17 | 0.22 | 0.21 |
| 129 | 8.94 | Cr 34% | 0.19 | 0.22 | 0.17 | 0.20 |
| 130 | 9.01 | Cr 31% | 0.21 | 0.29 | 0.21 | 0.24 |
| 131 | 9.06 | Cr 32% | 0.20 | 0.27 | 0.19 | 0.22 |
| 132 | 9.17 | Ga 40% | 0.14 | 0.22 | 0.17 | 0.18 |
| 133 | 9.21 | Ga 35% | 0.17 | 0.18 | 0.17 | 0.17 |
| 134 | 9.37 | Cr 36% | 0.13 | 0.14 | 0.16 | 0.14 |
| 135 | 9.54 | Ga 30% | 0.14 | 0.18 | 0.17 | 0.16 |
| 136 | 9.79 | Ga 54% | 0.20 | 0.13 | 0.22 | 0.18 |
| 137 | 10.45 | Ga 53% | 0.12 | 0.06 | 0.05 | 0.08 |
| 138 | 10.59 | Al 60% | 0.08 | 0.10 | −0.02 | 0.05 |
| 139 | 10.63 | Al 62% | 0.08 | 0.11 | 0.02 | 0.07 |
| 140 | 11.05 | Al 80% | 0.13 | 0.07 | −0.11 | 0.03 |
| 141 | 12.07 | Al 75% | 0.20 | 0.09 | −0.01 | 0.09 |
| 142 | 12.94 | Al 63% | 0.21 | 0.05 | 0.10 | 0.12 |
| 143 | 12.97 | Al 74% | 0.13 | 0.15 | 0.14 | 0.14 |
| 144 | 13.01 | Al 70% | 0.15 | 0.15 | 0.11 | 0.14 |
| 145 | 13.83 | Al 79% | 0.17 | 0.09 | 0.17 | 0.14 |
| 146 | 13.94 | Al 74% | 0.08 | 0.06 | 0.17 | 0.11 |
| 147 | 14.08 | Al 75% | 0.09 | 0.11 | 0.18 | 0.13 |
| 148 | 14.44 | Al 39% | 0.07 | 0.04 | 0.15 | 0.09 |
| 149 | 16.39 | O 81% | 0.09 | 0.10 | −0.30 | −0.04 |
| 150 | 16.47 | O 80% | 0.12 | 0.11 | −0.30 | −0.02 |
| 151 | 16.86 | O 79% | 0.11 | 0.10 | −0.22 | 0.00 |
| 152 | 17.40 | O 52% | 0.13 | 0.13 | −0.28 | −0.01 |
| 153 | 22.62 | O 92% | 0.14 | 0.13 | 0.14 | 0.14 |
| 154 | 24.77 | O 82% | 0.14 | 0.13 | 0.16 | 0.14 |
| 155 | 24.88 | O 82% | 0.15 | 0.13 | 0.16 | 0.15 |
| 156 | 26.38 | O 79% | 0.13 | 0.12 | 0.15 | 0.13 |

Over the whole mesh, with the branches numbered by frequency at each wave vector:

| Branch | Range (THz) | Mean γ | Its standard deviation | Heat capacity at 300 K (k) | Mostly |
| --- | --- | --- | --- | --- | --- |
| 1 | 0.11 to 0.45 | 1.53 | 1.19 | 1.000 | Br 68% |
| 2 | 0.13 to 0.53 | 1.25 | 1.22 | 1.000 | Br 66% |
| 3 | 0.19 to 0.54 | 1.60 | 1.20 | 1.000 | Br 67% |
| 4 | 0.37 to 0.56 | 1.31 | 1.08 | 0.999 | Br 68% |
| 5 | 0.45 to 0.60 | 1.60 | 0.85 | 0.999 | Br 66% |
| 6 | 0.54 to 0.61 | 1.85 | 0.63 | 0.999 | Br 63% |
| 7 | 0.57 to 0.66 | 1.98 | 0.61 | 0.999 | Br 65% |
| 8 | 0.61 to 0.70 | 1.87 | 0.63 | 0.999 | Br 64% |
| 9 | 0.66 to 0.74 | 1.39 | 0.68 | 0.999 | Br 62% |
| 10 | 0.67 to 0.75 | 1.33 | 0.59 | 0.999 | Br 61% |
| 11 | 0.71 to 0.82 | 1.51 | 0.52 | 0.999 | Br 65% |
| 12 | 0.75 to 0.85 | 1.72 | 0.55 | 0.999 | Br 67% |
| 13 | 0.77 to 0.92 | 1.95 | 0.62 | 0.998 | Br 70% |
| 14 | 0.79 to 0.94 | 1.96 | 0.60 | 0.998 | Br 73% |
| 15 | 0.88 to 0.97 | 1.69 | 0.61 | 0.998 | Br 70% |
| 16 | 0.91 to 1.03 | 1.74 | 0.53 | 0.998 | Br 71% |
| 17 | 0.93 to 1.06 | 1.60 | 0.51 | 0.998 | Br 70% |
| 18 | 0.99 to 1.09 | 1.68 | 0.51 | 0.998 | Br 75% |
| 19 | 1.01 to 1.12 | 1.46 | 0.39 | 0.998 | Br 75% |
| 20 | 1.04 to 1.14 | 1.42 | 0.41 | 0.997 | Br 74% |
| 21 | 1.08 to 1.21 | 1.34 | 0.42 | 0.997 | Br 77% |
| 22 | 1.12 to 1.22 | 1.52 | 0.48 | 0.997 | Br 78% |
| 23 | 1.16 to 1.25 | 1.34 | 0.49 | 0.997 | Br 79% |
| 24 | 1.19 to 1.28 | 1.15 | 0.43 | 0.997 | Br 81% |
| 25 | 1.22 to 1.32 | 1.10 | 0.30 | 0.997 | Br 82% |
| 26 | 1.27 to 1.34 | 1.27 | 0.26 | 0.996 | Br 85% |
| 27 | 1.29 to 1.37 | 1.31 | 0.32 | 0.996 | Br 85% |
| 28 | 1.30 to 1.40 | 1.30 | 0.26 | 0.996 | Br 84% |
| 29 | 1.36 to 1.42 | 1.37 | 0.30 | 0.996 | Br 85% |
| 30 | 1.38 to 1.44 | 1.34 | 0.28 | 0.996 | Br 82% |
| 31 | 1.41 to 1.47 | 1.34 | 0.23 | 0.996 | Br 81% |
| 32 | 1.44 to 1.50 | 1.40 | 0.25 | 0.995 | Br 82% |
| 33 | 1.46 to 1.53 | 1.54 | 0.25 | 0.995 | Br 83% |
| 34 | 1.47 to 1.55 | 1.63 | 0.25 | 0.995 | Br 81% |
| 35 | 1.50 to 1.59 | 1.64 | 0.25 | 0.995 | Br 79% |
| 36 | 1.53 to 1.63 | 1.52 | 0.28 | 0.995 | Br 77% |
| 37 | 1.56 to 1.64 | 1.63 | 0.29 | 0.995 | Br 77% |
| 38 | 1.56 to 1.66 | 1.61 | 0.37 | 0.994 | Br 74% |
| 39 | 1.65 to 1.68 | 1.42 | 0.34 | 0.994 | Br 75% |
| 40 | 1.67 to 1.71 | 1.52 | 0.24 | 0.994 | Br 75% |
| 41 | 1.69 to 1.75 | 1.78 | 0.26 | 0.994 | Br 83% |
| 42 | 1.71 to 1.81 | 1.96 | 0.28 | 0.993 | Br 86% |
| 43 | 1.83 to 1.91 | 0.98 | 0.12 | 0.993 | Br 83% |
| 44 | 1.88 to 1.95 | 1.04 | 0.11 | 0.992 | Br 86% |
| 45 | 1.93 to 2.00 | 1.05 | 0.14 | 0.992 | Br 75% |
| 46 | 2.00 to 2.07 | 0.91 | 0.12 | 0.991 | Br 77% |
| 47 | 2.19 to 2.24 | 0.46 | 0.07 | 0.990 | Br 66% |
| 48 | 2.28 to 2.34 | 0.41 | 0.05 | 0.989 | Br 72% |
| 49 | 2.31 to 2.39 | 0.34 | 0.05 | 0.988 | Br 69% |
| 50 | 2.37 to 2.43 | 0.36 | 0.05 | 0.988 | Br 74% |
| 51 | 2.41 to 2.47 | 0.34 | 0.06 | 0.987 | Br 74% |
| 52 | 2.47 to 2.51 | 0.33 | 0.07 | 0.987 | Br 73% |
| 53 | 2.50 to 2.53 | 0.43 | 0.07 | 0.987 | Br 77% |
| 54 | 2.53 to 2.57 | 0.41 | 0.06 | 0.986 | Br 79% |
| 55 | 2.58 to 2.60 | 0.39 | 0.06 | 0.986 | Br 81% |
| 56 | 2.59 to 2.64 | 0.43 | 0.06 | 0.986 | Br 82% |
| 57 | 2.63 to 2.67 | 0.41 | 0.06 | 0.985 | Br 82% |
| 58 | 2.65 to 2.68 | 0.43 | 0.06 | 0.985 | Br 82% |
| 59 | 2.67 to 2.71 | 0.51 | 0.05 | 0.985 | Br 83% |
| 60 | 2.70 to 2.74 | 0.49 | 0.07 | 0.984 | Br 84% |
| 61 | 2.73 to 2.77 | 0.48 | 0.07 | 0.984 | Br 83% |
| 62 | 2.74 to 2.78 | 0.50 | 0.07 | 0.984 | Br 84% |
| 63 | 2.75 to 2.82 | 0.58 | 0.07 | 0.983 | Br 85% |
| 64 | 2.85 to 2.89 | 0.28 | 0.03 | 0.983 | Br 77% |
| 65 | 2.86 to 2.92 | 0.30 | 0.03 | 0.982 | Br 80% |
| 66 | 2.94 to 2.98 | 0.45 | 0.04 | 0.982 | Br 81% |
| 67 | 2.98 to 3.03 | 0.33 | 0.05 | 0.981 | Br 81% |
| 68 | 3.01 to 3.05 | 0.34 | 0.06 | 0.981 | Br 80% |
| 69 | 3.05 to 3.11 | 0.49 | 0.04 | 0.980 | Br 87% |
| 70 | 3.10 to 3.14 | 0.42 | 0.04 | 0.979 | Br 88% |
| 71 | 3.16 to 3.20 | 0.26 | 0.03 | 0.979 | Br 88% |
| 72 | 3.18 to 3.21 | 0.28 | 0.03 | 0.978 | Br 87% |
| 73 | 3.22 to 3.25 | 0.24 | 0.03 | 0.978 | Br 85% |
| 74 | 3.25 to 3.27 | 0.30 | 0.02 | 0.978 | Br 85% |
| 75 | 3.28 to 3.29 | 0.40 | 0.02 | 0.977 | Br 86% |
| 76 | 3.31 to 3.39 | 0.41 | 0.05 | 0.976 | Br 83% |
| 77 | 3.39 to 3.42 | 0.41 | 0.02 | 0.976 | Br 86% |
| 78 | 3.43 to 3.46 | 0.44 | 0.03 | 0.975 | Br 86% |
| 79 | 3.44 to 3.48 | 0.43 | 0.03 | 0.975 | Br 88% |
| 80 | 3.47 to 3.55 | 0.47 | 0.03 | 0.974 | Br 84% |
| 81 | 3.63 to 3.69 | 0.49 | 0.04 | 0.972 | Br 87% |
| 82 | 3.71 to 3.77 | 0.63 | 0.06 | 0.971 | Br 87% |
| 83 | 3.75 to 3.81 | 0.63 | 0.08 | 0.970 | Br 86% |
| 84 | 3.80 to 3.85 | 0.54 | 0.04 | 0.969 | Br 87% |
| 85 | 3.85 to 3.89 | 0.53 | 0.02 | 0.969 | Br 88% |
| 86 | 3.91 to 3.95 | 0.42 | 0.03 | 0.968 | Br 92% |
| 87 | 4.13 to 4.18 | 0.47 | 0.02 | 0.964 | Br 88% |
| 88 | 4.18 to 4.22 | 0.44 | 0.04 | 0.963 | Br 86% |
| 89 | 4.22 to 4.26 | 0.53 | 0.05 | 0.963 | Br 87% |
| 90 | 4.25 to 4.32 | 0.50 | 0.04 | 0.962 | Br 87% |
| 91 | 4.33 to 4.39 | 0.41 | 0.05 | 0.960 | Br 85% |
| 92 | 4.41 to 4.45 | 0.30 | 0.05 | 0.959 | Br 82% |
| 93 | 4.46 to 4.52 | 0.38 | 0.04 | 0.958 | Br 83% |
| 94 | 4.54 to 4.55 | 0.24 | 0.01 | 0.957 | Br 84% |
| 95 | 4.62 to 4.66 | 0.31 | 0.02 | 0.955 | Br 84% |
| 96 | 4.67 to 4.70 | 0.28 | 0.03 | 0.955 | Br 86% |
| 97 | 4.79 to 4.82 | 0.59 | 0.01 | 0.952 | Br 67% |
| 98 | 4.88 to 4.90 | 0.47 | 0.02 | 0.951 | Br 75% |
| 99 | 4.91 to 4.94 | 0.32 | 0.02 | 0.950 | Br 96% |
| 100 | 4.94 to 4.96 | 0.34 | 0.02 | 0.949 | Br 93% |
| 101 | 5.07 to 5.09 | 0.49 | 0.01 | 0.947 | Br 66% |
| 102 | 5.11 to 5.13 | 0.49 | 0.00 | 0.946 | Br 65% |
| 103 | 5.29 to 5.33 | 0.38 | 0.01 | 0.942 | Br 86% |
| 104 | 5.33 to 5.37 | 0.41 | 0.01 | 0.941 | Br 88% |
| 105 | 5.63 to 5.65 | 0.24 | 0.01 | 0.935 | Br 73% |
| 106 | 5.77 to 5.79 | 0.28 | 0.01 | 0.932 | Br 82% |
| 107 | 5.79 to 5.82 | 0.29 | 0.01 | 0.931 | Br 82% |
| 108 | 5.84 to 5.85 | 0.31 | 0.00 | 0.930 | Br 52% |
| 109 | 5.95 to 5.96 | 0.28 | 0.01 | 0.928 | Br 96% |
| 110 | 6.28 to 6.29 | 0.17 | 0.00 | 0.920 | Br 53% |
| 111 | 6.29 to 6.30 | 0.17 | 0.00 | 0.920 | Br 52% |
| 112 | 6.80 to 6.82 | 0.11 | 0.00 | 0.907 | Br 41% |
| 113 | 7.13 to 7.14 | 0.36 | 0.00 | 0.898 | Cr 65% |
| 114 | 7.29 to 7.32 | 0.23 | 0.01 | 0.894 | Br 40% |
| 115 | 7.37 to 7.40 | 0.27 | 0.04 | 0.891 | Br 37% |
| 116 | 7.39 to 7.44 | 0.27 | 0.03 | 0.891 | Br 36% |
| 117 | 7.44 to 7.52 | 0.29 | 0.02 | 0.889 | Cr 43% |
| 118 | 7.68 to 7.69 | 0.20 | 0.00 | 0.883 | O 40% |
| 119 | 7.69 to 7.71 | 0.20 | 0.00 | 0.883 | O 39% |
| 120 | 7.81 to 7.84 | 0.16 | 0.02 | 0.879 | Cr 39% |
| 121 | 7.83 to 7.88 | 0.15 | 0.02 | 0.878 | Cr 35% |
| 122 | 7.97 to 8.00 | 0.15 | 0.01 | 0.875 | Cr 43% |
| 123 | 8.00 to 8.08 | 0.15 | 0.00 | 0.873 | Cr 46% |
| 124 | 8.22 to 8.27 | 0.12 | 0.01 | 0.867 | Cr 41% |
| 125 | 8.39 to 8.44 | 0.15 | 0.00 | 0.862 | Br 41% |
| 126 | 8.63 to 8.67 | 0.13 | 0.01 | 0.855 | Ga 39% |
| 127 | 8.67 to 8.76 | 0.15 | 0.01 | 0.853 | Ga 41% |
| 128 | 8.76 to 8.81 | 0.20 | 0.01 | 0.850 | Ga 33% |
| 129 | 8.90 to 8.96 | 0.20 | 0.00 | 0.846 | Cr 34% |
| 130 | 9.00 to 9.03 | 0.22 | 0.01 | 0.843 | Ga 33% |
| 131 | 9.03 to 9.06 | 0.23 | 0.00 | 0.842 | Ga 33% |
| 132 | 9.17 to 9.24 | 0.20 | 0.01 | 0.837 | Ga 36% |
| 133 | 9.21 to 9.36 | 0.16 | 0.01 | 0.834 | Cr 28% |
| 134 | 9.36 to 9.46 | 0.16 | 0.01 | 0.831 | Cr 33% |
| 135 | 9.45 to 9.58 | 0.16 | 0.01 | 0.827 | Cr 29% |
| 136 | 9.79 to 9.94 | 0.18 | 0.00 | 0.816 | Ga 52% |
| 137 | 10.42 to 10.45 | 0.07 | 0.00 | 0.797 | Ga 52% |
| 138 | 10.59 to 10.63 | 0.06 | 0.00 | 0.791 | Al 60% |
| 139 | 10.63 to 10.68 | 0.07 | 0.00 | 0.789 | Al 61% |
| 140 | 11.03 to 11.11 | 0.04 | 0.00 | 0.776 | Al 80% |
| 141 | 12.07 to 12.08 | 0.09 | 0.00 | 0.739 | Al 75% |
| 142 | 12.93 to 12.96 | 0.13 | 0.01 | 0.708 | Al 71% |
| 143 | 12.96 to 12.99 | 0.12 | 0.01 | 0.707 | Al 66% |
| 144 | 13.00 to 13.04 | 0.13 | 0.01 | 0.705 | Al 69% |
| 145 | 13.82 to 13.85 | 0.13 | 0.01 | 0.675 | Al 76% |
| 146 | 13.94 to 14.09 | 0.12 | 0.00 | 0.668 | Al 74% |
| 147 | 14.04 to 14.29 | 0.14 | 0.01 | 0.663 | Al 75% |
| 148 | 14.44 to 14.48 | 0.09 | 0.00 | 0.652 | Al 41% |
| 149 | 16.34 to 16.53 | −0.03 | 0.00 | 0.581 | O 81% |
| 150 | 16.43 to 16.75 | −0.02 | 0.00 | 0.576 | O 80% |
| 151 | 16.81 to 16.93 | 0.01 | 0.00 | 0.564 | O 83% |
| 152 | 17.22 to 17.49 | 0.00 | 0.00 | 0.548 | Al 50% |
| 153 | 22.62 to 22.68 | 0.14 | 0.00 | 0.370 | O 92% |
| 154 | 24.77 to 24.85 | 0.15 | 0.00 | 0.309 | O 82% |
| 155 | 24.86 to 24.98 | 0.15 | 0.00 | 0.306 | O 81% |
| 156 | 26.38 to 26.45 | 0.14 | 0.00 | 0.269 | O 79% |

#### Expansion to first order

Warming at a fixed cell builds up a thermal pressure, positive in compression, whose slope with temperature is Σ c·γᵢ/V over the modes, where c is a mode's heat capacity. Letting the cell yield turns that into α = S·Σ c·γ/V. At 300 K, Cv = 2.7409 k per atom and V = 29.184 Å³ per atom, so Cv/V = 1.2966 MPa/K.

| Direction | γ, weighted by heat capacity | Thermal pressure's slope (MPa/K) | α (10⁻⁶/K) |
| --- | --- | --- | --- |
| xx | 0.645 | 0.837 | 17.11 |
| yy | 0.681 | 0.884 | 25.67 |
| zz | 0.745 | 0.966 | 43.86 |
| yz | −0.054 | −0.070 | −0.27 |
| xz | 0.111 | 0.144 | 29.78 |
| xy | 0.040 | 0.052 | 29.02 |

The first three add up to a volume coefficient of 86.6×10⁻⁶/K, and the shears are engineering strains. The tensor's principal values are 2.6, 32.1, 52.0×10⁻⁶/K. Zero-point motion alone swells the static cell by 0.50% in volume. The heat capacity at constant pressure adds T·V·α·C·α, which is 0.0540 k per atom at 300 K.

| T (K) | γ = αBV/Cv | α along a (10⁻⁶/K) | along b | along c | α volume | Volume over the static one (%) | Cp (J/(K mol of atoms)) |
| --- | --- | --- | --- | --- | --- | --- | --- |
| 30 | 1.359 | 7.30 | 17.14 | 29.07 | 50.09 | 0.571 | 6.852 |
| 40 | 1.213 | 9.37 | 19.37 | 33.20 | 58.76 | 0.626 | 9.012 |
| 50 | 1.112 | 10.84 | 21.08 | 35.61 | 64.63 | 0.688 | 10.823 |
| 75 | 0.962 | 13.07 | 23.90 | 38.70 | 73.30 | 0.861 | 14.223 |
| 100 | 0.878 | 14.32 | 25.46 | 40.25 | 77.94 | 1.051 | 16.587 |
| 125 | 0.826 | 15.13 | 26.40 | 41.18 | 80.75 | 1.250 | 18.305 |
| 150 | 0.790 | 15.70 | 27.02 | 41.76 | 82.57 | 1.454 | 19.590 |
| 200 | 0.746 | 16.44 | 27.77 | 42.41 | 84.73 | 1.873 | 21.349 |
| 250 | 0.721 | 16.89 | 28.21 | 42.73 | 85.92 | 2.300 | 22.472 |
| 300 | 0.705 | 17.18 | 28.49 | 42.91 | 86.64 | 2.731 | 23.238 |
| 350 | 0.695 | 17.38 | 28.67 | 43.02 | 87.12 | 3.166 | 23.791 |
| 400 | 0.687 | 17.52 | 28.81 | 43.09 | 87.45 | 3.602 | 24.208 |
| 450 | 0.682 | 17.62 | 28.91 | 43.14 | 87.68 | 4.040 | 24.535 |
| 500 | 0.678 | 17.70 | 28.98 | 43.18 | 87.86 | 4.479 | 24.801 |
| 600 | 0.673 | 17.80 | 29.08 | 43.23 | 88.10 | 5.359 | 25.216 |

Under 30 K the mesh is too coarse for the few modes that count. By 700 K the strain from warming has passed 1.7% in the mean or 3% in one direction, and a theory of first order gives no value.

#### The quasi-harmonic approximation over volume

At each of these volumes the cell's shape and the atoms were relaxed in the static potential, and the phonons were calculated again. Energies are in meV per atom, the static one being measured from the static minimum.

| Change (%) | Volume (Å³/atom) | Static energy | Static pressure (GPa) | Lowest mode (THz) | Mean (THz) | Phonons' free energy at 0 K | 300 K | 600 K | 900 K | In the fit |
| --- | --- | --- | --- | --- | --- | --- | --- | --- | --- | --- |
| −3.5 | 28.163 | 1.33 | 0.442 | 0.12 | 5.349 | 33.18 | −39.24 | −192.27 | −384.57 | yes |
| −2.0 | 28.601 | 0.41 | 0.234 | 0.12 | 5.321 | 33.01 | −40.08 | −193.92 | −387.03 | yes |
| −1.0 | 28.893 | 0.10 | 0.111 | 0.11 | 5.304 | 32.91 | −40.62 | −194.99 | −388.63 | yes |
| 0.0 | 29.184 | 0.00 | 0.000 | 0.11 | 5.288 | 32.81 | −41.16 | −196.04 | −390.20 | yes |
| 1.0 | 29.476 | 0.09 | −0.100 | 0.10 | 5.274 | 32.72 | −41.66 | −197.01 | −391.65 | yes |
| 2.0 | 29.768 | 0.36 | −0.190 | 0.10 | 5.260 | 32.63 | −42.16 | −198.00 | −393.13 | yes |
| 3.5 | 30.206 | 1.04 | −0.307 | 0.09 | 5.240 | 32.51 | −42.92 | −199.49 | −395.36 | yes |
| 5.0 | 30.644 | 2.02 | −0.404 | 0.08 | 5.223 | 32.40 | −43.65 | −200.94 | −397.52 | yes |
| 7.0 | 31.227 | 3.69 | −0.507 | 0.07 | 5.204 | 32.28 | −44.56 | −202.71 | −400.16 | yes |
| 9.5 | 31.957 | 6.21 | −0.595 | 0.06 | 5.184 | 32.16 | −45.72 | −205.02 | −403.61 | yes |

The static energy is fitted by a third-order Birch–Murnaghan curve, which gives the calculated pressures within 0.01 GPa, and the phonons' free energy by a parabola, which misses it at 300 K by at most 0.028 meV per atom. Their sum F is least at the equilibrium volume. There B = V·∂²F/∂V², α = (∂s/∂V)/B with s the entropy, and Cp = Cv + T·V·B·α².

| T (K) | Volume (Å³/atom) | B (GPa) | α volume (10⁻⁶/K) | The same to first order | Cp (J/(K mol of atoms)) |
| --- | --- | --- | --- | --- | --- |
| 0 | 29.3267 | 10.4 | 0.0 | 0.0 | 0.000 |
| 50 | 29.3846 | 10.1 | 67.3 | 64.6 | 10.848 |
| 75 | 29.4386 | 10.0 | 77.2 | 73.3 | 14.246 |
| 100 | 29.4974 | 9.8 | 83.2 | 77.9 | 16.609 |
| 125 | 29.5610 | 9.6 | 87.5 | 80.7 | 18.327 |
| 150 | 29.6264 | 9.4 | 90.8 | 82.6 | 19.614 |
| 200 | 29.7659 | 9.0 | 96.2 | 84.7 | 21.381 |
| 250 | 29.9129 | 8.6 | 100.9 | 85.9 | 22.517 |
| 300 | 30.0675 | 8.2 | 105.5 | 86.6 | 23.303 |
| 350 | 30.2297 | 7.9 | 110.2 | 87.1 | 23.883 |
| 400 | 30.4013 | 7.5 | 115.2 | 87.4 | 24.336 |
| 450 | 30.5806 | 7.1 | 120.6 | 87.7 | 24.709 |
| 500 | 30.7703 | 6.7 | 126.6 | 87.9 | 25.032 |
| 600 | 31.1829 | 5.8 | 140.7 | 88.1 | 25.603 |
| 700 | 31.6534 | 5.0 | 159.5 | none | 26.158 |

By 800 K the least free energy has left the volumes in the fit, and no value is given.

#### Error bars

The first-order calculation was repeated with a supercell of 624 atoms, a mesh of 6×4×4 and strains of ±1.0%. Its lowest mode is 0.12 THz. At 300 K the two runs give the following.

| Run | α along a (10⁻⁶/K) | along b | along c | α volume | γ = αBV/Cv | Static B (GPa) | Cp (J/(K mol of atoms)) | Entropy (J/(K mol of atoms)) |
| --- | --- | --- | --- | --- | --- | --- | --- | --- |
| Main | 17.18 | 28.49 | 42.91 | 86.64 | 0.71 | 10.55 | 23.24 | 40.75 |
| Repeated | 16.93 | 28.54 | 43.72 | 87.54 | 0.71 | 10.58 | 23.25 | 40.76 |

The fit over volume was repeated without an outer volume.

| Fit | B (GPa) | α volume (10⁻⁶/K) |
| --- | --- | --- |
| All volumes | 8.24 | 105.49 |
| Without the smallest | 8.22 | 105.55 |
| Without the largest | 8.38 | 103.00 |

The potential was tested against r²SCAN+rVV10 (with parallel spins, and U = 2.30 eV on Cr, from the calculation of U) in a cell of 52 atoms of ordering F1-20, at rest and with every atom moved at random by about 0.06 Å along each axis, one way and then the opposite way. The part of the forces that changes sign is harmonic, and the part that keeps its sign is anharmonic.

| Part | DFT's rms force (eV/Å) | The potential's over DFT's, by least squares | Rms miss |
| --- | --- | --- | --- |
| Harmonic | 0.7780 | 0.99 | 3% |
| Anharmonic | 0.1755 | 0.99 | 3% |

Scaling each set of constants to match DFT gives a further row. The expansion goes as the cubic constants over the square of the harmonic ones, γ as their plain ratio, B as the harmonic ones, and the entropy as −1.5R times their logarithm.

| Value | Source | Arithmetic | Change |
| --- | --- | --- | --- |
| Volume expansion, first order (10⁻⁶/K) | supercell, mesh and strain | 87.54 − 86.64 | 0.90 |
| Volume expansion, first order (10⁻⁶/K) | the two theories | 105.49 − 86.64 | 18.85 |
| Volume expansion, first order (10⁻⁶/K) | the overall force ratio to DFT | 86.64 × (0.99²/0.99 − 1) | −0.87 |
| Volume expansion, quasi-harmonic over volume (10⁻⁶/K) | the two theories | 86.64 − 105.49 | −18.85 |
| Volume expansion, quasi-harmonic over volume (10⁻⁶/K) | the fit's range | 103.00 − 105.49 | −2.49 |
| Volume expansion, quasi-harmonic over volume (10⁻⁶/K) | the overall force ratio to DFT | 105.49 × (0.99²/0.99 − 1) | −1.05 |
| Grüneisen parameter, αBV/Cv | supercell, mesh and strain | 0.71 − 0.71 | 0.00 |
| Grüneisen parameter, αBV/Cv | the two theories | 18.85 × 0.0081, which is BV/Cv in 10⁶ K | 0.15 |
| Grüneisen parameter, αBV/Cv | the overall force ratio to DFT | 0.71 × (0.99/0.99 − 1) | 0.00 |
| Cp (J/(K mol of atoms)) | supercell, mesh and strain | 23.25 − 23.24 | 0.01 |
| Cp (J/(K mol of atoms)) | the expansion's bar | 2 × 18.89/86.64 × 0.45, which is Cp − Cv | 0.20 |
| Vibrational entropy (J/(K mol of atoms)) | supercell, mesh and strain | 40.76 − 40.75 | 0.01 |
| Vibrational entropy (J/(K mol of atoms)) | the overall force ratio to DFT | 1.5R × ln 0.99 | −0.13 |
| Static bulk modulus (GPa) | supercell, mesh and strain | 10.58 − 10.55 | 0.03 |
| Static bulk modulus (GPa) | the overall force ratio to DFT | 10.55 × (1/0.99 − 1) | 0.11 |
| Bulk modulus, quasi-harmonic over volume (GPa) | the fit's range | 8.38 − 8.24 | 0.14 |
| Bulk modulus, quasi-harmonic over volume (GPa) | the overall force ratio to DFT | 8.24 × (1/0.99 − 1) | 0.08 |

A value's bar is the root of the sum of the squares of its changes, and at least one in the last place that is printed.

### The polymorph's values

| At 300 K | Value | Error bar | The bar covers | Spread among orderings |
| --- | --- | --- | --- | --- |
| Volume expansion, first order (10⁻⁶/K) | 87.5 | ±19.1 | supercell, mesh and strain; the two theories; the overall force ratio to DFT | 1.0 |
| Volume expansion, quasi-harmonic over volume (10⁻⁶/K) | 106.6 | ±19.3 | the two theories; the fit's range; the overall force ratio to DFT | 0.5 |
| Grüneisen parameter, αBV/Cv | 0.71 | ±0.16 | supercell, mesh and strain; the two theories; the overall force ratio to DFT | 0.01 |
| Cp (J/(K mol of atoms)) | 23.25 | ±0.20 | supercell, mesh and strain; the expansion's bar | 0.01 |
| Vibrational entropy (J/(K mol of atoms)) | 40.75 | ±0.13 | supercell, mesh and strain; the overall force ratio to DFT | 0.01 |
| Static bulk modulus (GPa) | 10.5 | ±0.1 | supercell, mesh and strain; the overall force ratio to DFT | 0.0 |
| Bulk modulus, quasi-harmonic over volume (GPa) | 8.2 | ±0.2 | the fit's range; the overall force ratio to DFT | 0.0 |
| Cp (J/(g K)) | 0.331 | ±0.003 | supercell, mesh and strain; the expansion's bar | 0.000 |
| Debye temperature of the hot limit, from the mean square frequency (K) | 452 | not calculated | nothing | 0 |

The linear expansion of ordering F1-7 at 300 K, to first order and in 10⁻⁶/K, is:

| Run | Along a | Along b | Along c | Least principal value | Middle | Greatest |
| --- | --- | --- | --- | --- | --- | --- |
| Main | 16.0 | 30.3 | 43.2 | −0.7 | 34.5 | 53.1 |
| Repeated with other settings | 15.9 | 30.0 | 43.8 | 1.5 | 34.4 | 51.8 |

As a test, six supercells were drawn from the harmonic phonons' own distribution of displacements, with zero-point motion. This is the rms force that the harmonic constants miss in them, as a share of the whole, at the first of 100, 300 and 600 K where it passes 40%. The test's supercell is smaller than the phonons', and has harmonic constants of its own. A large share need not shift an element's mean frequency much.

| T (K) | All atoms of ordering F1-7 | O | Al | Cr | Ga | Br | Ag |
| --- | --- | --- | --- | --- | --- | --- | --- |
| 300 | 30% | 24% | 27% | 22% | 30% | 35% | 54% |
| 600 | 46% | 35% | 35% | 37% | 41% | 49% | 77% |

| T (K) | All atoms of ordering F1-3 | O | Al | Cr | Ga | Br | Ag |
| --- | --- | --- | --- | --- | --- | --- | --- |
| 300 | 31% | 25% | 27% | 20% | 30% | 36% | 60% |
| 600 | 51% | 32% | 35% | 31% | 41% | 58% | 82% |

| T (K) | All atoms of ordering F1-20 | O | Al | Cr | Ga | Br | Ag |
| --- | --- | --- | --- | --- | --- | --- | --- |
| 300 | 32% | 20% | 29% | 22% | 31% | 39% | 59% |
| 600 | 44% | 31% | 34% | 30% | 39% | 52% | 65% |

Each error bar is the weighted mean of the orderings' own. No bar covers anharmonicity beyond the quasi-harmonic level or the functional's error. The test against DFT enters only as overall ratios of the forces in a fixed cell, and strains nothing, so the potential's error can be far over these bars, most of all in the bulk modulus. The potential has no spins, so magnetic order, its heat capacity and its coupling to the lattice are left out. In ordering F1-7 46% of the rms force at 600 K isn't harmonic, so its values at that temperature and above are rough. For Ag in ordering F1-7 54% of the rms force isn't harmonic at 300 K, so that element's motion is rough from there. In ordering F1-3 51% of the rms force at 600 K isn't harmonic, so its values at that temperature and above are rough. For Ag in ordering F1-3 60% of the rms force isn't harmonic at 300 K, so that element's motion is rough from there. In ordering F1-20 44% of the rms force at 600 K isn't harmonic, so its values at that temperature and above are rough. For Ag in ordering F1-20 59% of the rms force isn't harmonic at 300 K, so that element's motion is rough from there. No separate long-range electric term is added to the phonons, so the splitting of longitudinal from transverse optical modes is missing at Γ and rough near it. Values above room temperature assume that the phase survives.

## Thermal conductivity of the lattice of polymorph F1

The phonons here are calculated in the learned interatomic potential that was used for the structure search.

Phonons carry heat in two ways. Each mode travels as a particle until it is scattered, which gives κ = Σ c·v·v·τ/V from its heat capacity c, group velocity v and lifetime τ. Where branches lie closer together than their widths, heat also passes between them like a wave. That second part, the coherence, comes from the terms of the Green–Kubo formula that join two different branches at one wave vector, each weighted by a Lorentzian of their difference in frequency with the sum of their widths. It is negligible in simple crystals, but its share grows with temperature, and it can dominate in large or soft cells. Both need the modes' widths, and so the cubic part of the energy.

Polymorph F1 is an ensemble of orderings. The values are for ordering F1-7 (P-1, 52 atoms), ordering F1-3 (P1, 52 atoms) and ordering F1-20 (P1, 52 atoms), which stand for 50%, 33% and 14% of its weight at 300 K, each for itself and for any uncalculated orderings that are assigned to it. Its values are their averages with those weights, scaled to add up to one, at every temperature, and a spread is their weighted standard deviation. Each is a periodic ordering, so disorder within a crystal isn't included.

### Ordering F1-7

The structure (52 atoms in the primitive cell) is at rest in the potential, and its harmonic constants come from a supercell of 1456 atoms.

#### How anharmonic it is

Six supercells were drawn at each temperature from the harmonic phonons' own distribution of displacements, with zero-point motion and without modes under 0.3 THz. The measure is the rms of the force that the harmonic constants miss, over the rms of the whole force. The test's supercell is smaller than the phonons', and has harmonic constants of its own. Perturbation theory is taken here to be rough where that passes 0.4.

| T (K) | All atoms | O | Al | Cr | Ga | Br | Ag |
| --- | --- | --- | --- | --- | --- | --- | --- |
| 100 | 0.193 | 0.174 | 0.186 | 0.166 | 0.220 | 0.201 | 0.319 |
| 300 | 0.305 | 0.243 | 0.266 | 0.224 | 0.299 | 0.352 | 0.536 |
| 600 | 0.457 | 0.346 | 0.351 | 0.374 | 0.411 | 0.490 | 0.770 |

#### Third-order force constants

Each atom of the primitive cell was moved by ±0.03 Å along each axis, together with each atom within 6.72 Å of it, in a supercell of 104 atoms. That took 79,920 supercells. From the force F on a third atom, Φ = −[F(+,+) − F(+,−) − F(−,+) + F(−,−)]/(4h²), where h is the step. The constants were kept for the 49,600 ordered sets of three atoms, the first in the primitive cell, that all lie within that range of one another. They should not depend on the order of the three, and averaging over the orders changed them by 0.34%. They should also sum to zero over any one atom, since moving the whole crystal costs nothing. The cut-off breaks that rule slightly, and restoring it changed them by 0.32%.

#### Widths

A mode decays into two others, or merges with one, at a rate given by the golden rule, and its width is that rate over 2π. The sum runs over a mesh of 80 wave vectors, of which 42 are distinct, with tetrahedra for the conservation of energy. Natural isotopes add a width that doesn't depend on temperature. Widths here are full widths in THz, and a lifetime is τ = 1/(2π × width). These are the optical modes at Γ. The rule fails for a mode that is wider than its frequency, and overstates the isotopes' width in a flat branch. No separate long-range electric term is added to the phonons, so the splitting of longitudinal from transverse optical modes is missing at Γ and rough near it.

| Mode | THz | Width at 100 K | 300 K | 600 K | From isotopes | Lifetime at 300 K (ps) |
| --- | --- | --- | --- | --- | --- | --- |
| 4 | 0.38 | 0.0134 | 0.0408 | 0.0818 | 0.0000 | 3.90 |
| 5 | 0.49 | 0.0079 | 0.0249 | 0.0500 | 0.0000 | 6.40 |
| 6 | 0.62 | 0.0134 | 0.0418 | 0.0839 | 0.0001 | 3.80 |
| 7 | 0.63 | 0.0116 | 0.0362 | 0.0726 | 0.0000 | 4.40 |
| 8 | 0.68 | 0.0125 | 0.0391 | 0.0786 | 0.0000 | 4.07 |
| 9 | 0.71 | 0.0158 | 0.0484 | 0.0971 | 0.0001 | 3.28 |
| 10 | 0.74 | 0.0143 | 0.0455 | 0.0915 | 0.0000 | 3.49 |
| 11 | 0.75 | 0.0133 | 0.0409 | 0.0820 | 0.0000 | 3.89 |
| 12 | 0.77 | 0.0113 | 0.0352 | 0.0708 | 0.0001 | 4.51 |
| 13 | 0.79 | 0.0142 | 0.0444 | 0.0892 | 0.0001 | 3.58 |
| 14 | 0.80 | 0.0152 | 0.0475 | 0.0953 | 0.0000 | 3.35 |
| 15 | 0.88 | 0.0319 | 0.0979 | 0.1962 | 0.0000 | 1.63 |
| 16 | 0.92 | 0.0185 | 0.0574 | 0.1153 | 0.0001 | 2.77 |
| 17 | 0.94 | 0.0277 | 0.0872 | 0.1755 | 0.0001 | 1.82 |
| 18 | 1.04 | 0.0373 | 0.1166 | 0.2341 | 0.0001 | 1.36 |
| 19 | 1.09 | 0.0310 | 0.0951 | 0.1906 | 0.0001 | 1.67 |
| 20 | 1.12 | 0.0167 | 0.0521 | 0.1048 | 0.0002 | 3.04 |
| 21 | 1.18 | 0.0212 | 0.0662 | 0.1329 | 0.0001 | 2.40 |
| 22 | 1.19 | 0.0292 | 0.0907 | 0.1821 | 0.0002 | 1.75 |
| 23 | 1.23 | 0.0227 | 0.0706 | 0.1416 | 0.0001 | 2.25 |
| 24 | 1.27 | 0.0270 | 0.0835 | 0.1675 | 0.0002 | 1.90 |
| 25 | 1.30 | 0.0246 | 0.0760 | 0.1524 | 0.0004 | 2.09 |
| 26 | 1.32 | 0.0271 | 0.0840 | 0.1685 | 0.0004 | 1.89 |
| 27 | 1.35 | 0.0300 | 0.0931 | 0.1867 | 0.0003 | 1.71 |
| 28 | 1.36 | 0.0358 | 0.1104 | 0.2214 | 0.0005 | 1.43 |
| 29 | 1.39 | 0.0287 | 0.0880 | 0.1765 | 0.0004 | 1.80 |
| 30 | 1.44 | 0.0324 | 0.1001 | 0.2008 | 0.0005 | 1.58 |
| 31 | 1.46 | 0.0324 | 0.0997 | 0.2000 | 0.0004 | 1.59 |
| 32 | 1.47 | 0.0337 | 0.1040 | 0.2087 | 0.0005 | 1.52 |
| 33 | 1.48 | 0.0275 | 0.0852 | 0.1711 | 0.0006 | 1.85 |
| 34 | 1.52 | 0.0325 | 0.0996 | 0.1997 | 0.0004 | 1.59 |
| 35 | 1.57 | 0.0507 | 0.1588 | 0.3190 | 0.0003 | 1.00 |
| 36 | 1.58 | 0.0314 | 0.0976 | 0.1960 | 0.0006 | 1.62 |
| 37 | 1.58 | 0.0396 | 0.1225 | 0.2458 | 0.0002 | 1.30 |
| 38 | 1.67 | 0.0527 | 0.1634 | 0.3280 | 0.0010 | 0.968 |
| 39 | 1.68 | 0.0318 | 0.0981 | 0.1968 | 0.0001 | 1.62 |
| 40 | 1.70 | 0.0501 | 0.1543 | 0.3096 | 0.0004 | 1.03 |
| 41 | 1.70 | 0.0440 | 0.1357 | 0.2724 | 0.0003 | 1.17 |
| 42 | 1.77 | 0.0316 | 0.0973 | 0.1952 | 0.0005 | 1.63 |
| 43 | 1.90 | 0.0440 | 0.1355 | 0.2717 | 0.0009 | 1.17 |
| 44 | 1.96 | 0.0736 | 0.2273 | 0.4561 | 0.0002 | 0.700 |
| 45 | 1.98 | 0.0566 | 0.1758 | 0.3531 | 0.0007 | 0.902 |
| 46 | 2.02 | 0.0398 | 0.1231 | 0.2473 | 0.0006 | 1.29 |
| 47 | 2.25 | 0.0553 | 0.1683 | 0.3371 | 0.0007 | 0.942 |
| 48 | 2.33 | 0.0416 | 0.1262 | 0.2528 | 0.0004 | 1.26 |
| 49 | 2.37 | 0.0578 | 0.1770 | 0.3549 | 0.0008 | 0.895 |
| 50 | 2.43 | 0.0423 | 0.1289 | 0.2584 | 0.0048 | 1.19 |
| 51 | 2.43 | 0.0262 | 0.0796 | 0.1595 | 0.0012 | 1.97 |
| 52 | 2.47 | 0.0763 | 0.2303 | 0.4610 | 0.0008 | 0.689 |
| 53 | 2.49 | 0.0531 | 0.1591 | 0.3184 | 0.0009 | 0.995 |
| 54 | 2.53 | 0.0443 | 0.1355 | 0.2718 | 0.0015 | 1.16 |
| 55 | 2.57 | 0.0319 | 0.0983 | 0.1973 | 0.0000 | 1.62 |
| 56 | 2.58 | 0.0691 | 0.2093 | 0.4192 | 0.0004 | 0.759 |
| 57 | 2.63 | 0.0359 | 0.1087 | 0.2178 | 0.0014 | 1.44 |
| 58 | 2.66 | 0.0923 | 0.2797 | 0.5602 | 0.0052 | 0.559 |
| 59 | 2.71 | 0.0447 | 0.1362 | 0.2730 | 0.0014 | 1.16 |
| 60 | 2.74 | 0.0693 | 0.2086 | 0.4176 | 0.0031 | 0.752 |
| 61 | 2.75 | 0.1128 | 0.3339 | 0.6673 | 0.0050 | 0.470 |
| 62 | 2.76 | 0.0523 | 0.1557 | 0.3115 | 0.0032 | 1.00 |
| 63 | 2.80 | 0.0390 | 0.1173 | 0.2347 | 0.0010 | 1.35 |
| 64 | 2.82 | 0.0325 | 0.1010 | 0.2040 | 0.0028 | 1.53 |
| 65 | 2.95 | 0.0163 | 0.0498 | 0.0999 | 0.0026 | 3.04 |
| 66 | 2.97 | 0.0217 | 0.0684 | 0.1377 | 0.0022 | 2.26 |
| 67 | 3.03 | 0.0239 | 0.0776 | 0.1571 | 0.0000 | 2.05 |
| 68 | 3.04 | 0.0266 | 0.0809 | 0.1622 | 0.0057 | 1.84 |
| 69 | 3.11 | 0.0440 | 0.1365 | 0.2745 | 0.0056 | 1.12 |
| 70 | 3.14 | 0.0446 | 0.1413 | 0.2852 | 0.0105 | 1.05 |
| 71 | 3.18 | 0.0359 | 0.1097 | 0.2203 | 0.0003 | 1.45 |
| 72 | 3.22 | 0.0499 | 0.1515 | 0.3036 | 0.0041 | 1.02 |
| 73 | 3.23 | 0.0775 | 0.2330 | 0.4664 | 0.0032 | 0.674 |
| 74 | 3.26 | 0.0678 | 0.2037 | 0.4078 | 0.0056 | 0.761 |
| 75 | 3.29 | 0.0431 | 0.1283 | 0.2566 | 0.0218 | 1.06 |
| 76 | 3.30 | 0.0477 | 0.1427 | 0.2854 | 0.0001 | 1.11 |
| 77 | 3.35 | 0.0275 | 0.0829 | 0.1661 | 0.0011 | 1.89 |
| 78 | 3.45 | 0.0411 | 0.1219 | 0.2439 | 0.0114 | 1.19 |
| 79 | 3.48 | 0.0323 | 0.0956 | 0.1911 | 0.0023 | 1.63 |
| 80 | 3.50 | 0.0441 | 0.1346 | 0.2701 | 0.0026 | 1.16 |
| 81 | 3.65 | 0.0416 | 0.1339 | 0.2711 | 0.0022 | 1.17 |
| 82 | 3.72 | 0.0547 | 0.1649 | 0.3305 | 0.0031 | 0.947 |
| 83 | 3.77 | 0.0424 | 0.1274 | 0.2551 | 0.0048 | 1.20 |
| 84 | 3.83 | 0.0452 | 0.1405 | 0.2826 | 0.0054 | 1.09 |
| 85 | 3.87 | 0.0563 | 0.1764 | 0.3548 | 0.0011 | 0.897 |
| 86 | 3.91 | 0.0517 | 0.1685 | 0.3406 | 0.0070 | 0.907 |
| 87 | 4.15 | 0.0241 | 0.0828 | 0.1685 | 0.0035 | 1.84 |
| 88 | 4.17 | 0.0481 | 0.1471 | 0.2951 | 0.0002 | 1.08 |
| 89 | 4.22 | 0.0351 | 0.1051 | 0.2105 | 0.0028 | 1.47 |
| 90 | 4.27 | 0.0201 | 0.0605 | 0.1212 | 0.0056 | 2.41 |
| 91 | 4.29 | 0.0385 | 0.1212 | 0.2440 | 0.0159 | 1.16 |
| 92 | 4.34 | 0.0268 | 0.0861 | 0.1737 | 0.0032 | 1.78 |
| 93 | 4.55 | 0.0448 | 0.1364 | 0.2738 | 0.0206 | 1.01 |
| 94 | 4.62 | 0.0540 | 0.1661 | 0.3339 | 0.0093 | 0.907 |
| 95 | 4.66 | 0.0324 | 0.0957 | 0.1913 | 0.0028 | 1.62 |
| 96 | 4.68 | 0.0171 | 0.0532 | 0.1072 | 0.0044 | 2.76 |
| 97 | 4.82 | 0.0564 | 0.1672 | 0.3348 | 0.0000 | 0.952 |
| 98 | 4.89 | 0.0508 | 0.1541 | 0.3101 | 0.0193 | 0.918 |
| 99 | 4.92 | 0.0209 | 0.0726 | 0.1493 | 0.0409 | 1.40 |
| 100 | 4.95 | 0.0332 | 0.1081 | 0.2199 | 0.0288 | 1.16 |
| 101 | 5.11 | 0.0895 | 0.2530 | 0.5035 | 0.0317 | 0.559 |
| 102 | 5.11 | 0.0654 | 0.1875 | 0.3736 | 0.0006 | 0.846 |
| 103 | 5.30 | 0.0723 | 0.2031 | 0.4037 | 0.0251 | 0.697 |
| 104 | 5.36 | 0.0547 | 0.1564 | 0.3113 | 0.0220 | 0.893 |
| 105 | 5.64 | 0.0285 | 0.0897 | 0.1806 | 0.0389 | 1.24 |
| 106 | 5.66 | 0.0255 | 0.0780 | 0.1567 | 0.0462 | 1.28 |
| 107 | 5.84 | 0.0251 | 0.1044 | 0.2525 | 0.1574 | 0.608 |
| 108 | 5.84 | 0.0231 | 0.0816 | 0.1801 | 0.1500 | 0.687 |
| 109 | 5.95 | 0.0164 | 0.0486 | 0.0978 | 0.0456 | 1.69 |
| 110 | 5.96 | 0.0225 | 0.0678 | 0.1370 | 0.0422 | 1.45 |
| 111 | 6.77 | 0.0320 | 0.1146 | 0.2359 | 0.0000 | 1.39 |
| 112 | 6.82 | 0.0232 | 0.0747 | 0.1523 | 0.0414 | 1.37 |
| 113 | 7.12 | 0.0803 | 0.2248 | 0.4488 | 0.0000 | 0.708 |
| 114 | 7.13 | 0.0401 | 0.1228 | 0.2483 | 0.1471 | 0.590 |
| 115 | 7.28 | 0.0266 | 0.0838 | 0.1691 | 0.0000 | 1.90 |
| 116 | 7.33 | 0.0402 | 0.1259 | 0.2543 | 0.0373 | 0.975 |
| 117 | 7.38 | 0.0245 | 0.0711 | 0.1421 | 0.0241 | 1.67 |
| 118 | 7.41 | 0.0321 | 0.0925 | 0.1848 | 0.0000 | 1.72 |
| 119 | 7.74 | 0.0349 | 0.1069 | 0.2149 | 0.0209 | 1.24 |
| 120 | 7.83 | 0.0241 | 0.0809 | 0.1666 | 0.0000 | 1.97 |
| 121 | 7.95 | 0.0218 | 0.0729 | 0.1534 | 0.0818 | 1.03 |
| 122 | 7.96 | 0.0247 | 0.0870 | 0.1853 | 0.0526 | 1.14 |
| 123 | 8.08 | 0.0379 | 0.1230 | 0.2556 | 0.0435 | 0.956 |
| 124 | 8.10 | 0.0558 | 0.1573 | 0.3170 | 0.0008 | 1.01 |
| 125 | 8.38 | 0.0222 | 0.0639 | 0.1281 | 0.0347 | 1.61 |
| 126 | 8.39 | 0.0227 | 0.0644 | 0.1287 | 0.0215 | 1.85 |
| 127 | 8.74 | 0.0372 | 0.1032 | 0.2052 | 0.0555 | 1.00 |
| 128 | 8.83 | 0.0341 | 0.0917 | 0.1816 | 0.0257 | 1.36 |
| 129 | 8.99 | 0.0397 | 0.1066 | 0.2111 | 0.0182 | 1.27 |
| 130 | 9.00 | 0.0355 | 0.0971 | 0.1927 | 0.0616 | 1.00 |
| 131 | 9.14 | 0.0461 | 0.1240 | 0.2482 | 0.0000 | 1.28 |
| 132 | 9.18 | 0.0395 | 0.1208 | 0.2480 | 0.0456 | 0.957 |
| 133 | 9.31 | 0.0514 | 0.1616 | 0.3349 | 0.0254 | 0.851 |
| 134 | 9.37 | 0.0264 | 0.0917 | 0.1925 | 0.0379 | 1.23 |
| 135 | 9.78 | 0.0363 | 0.0967 | 0.1910 | 0.0640 | 0.990 |
| 136 | 9.80 | 0.0299 | 0.0810 | 0.1605 | 0.0000 | 1.97 |
| 137 | 10.43 | 0.0685 | 0.1736 | 0.3413 | 0.3768 | 0.289 |
| 138 | 10.47 | 0.0839 | 0.2043 | 0.3998 | 0.0485 | 0.630 |
| 139 | 10.86 | 0.0374 | 0.0985 | 0.1948 | 0.0000 | 1.62 |
| 140 | 11.18 | 0.0343 | 0.1114 | 0.2265 | 0.0000 | 1.43 |
| 141 | 12.06 | 0.1699 | 0.4193 | 0.8706 | 0.0019 | 0.378 |
| 142 | 12.06 | 0.2682 | 0.6143 | 1.2367 | 0.0009 | 0.259 |
| 143 | 12.93 | 0.0463 | 0.1200 | 0.2361 | 0.0087 | 1.24 |
| 144 | 13.02 | 0.0637 | 0.1631 | 0.3203 | 0.0004 | 0.974 |
| 145 | 13.77 | 0.0398 | 0.1018 | 0.2003 | 0.0000 | 1.56 |
| 146 | 13.90 | 0.1896 | 0.3845 | 0.7291 | 0.0000 | 0.414 |
| 147 | 14.37 | 0.0187 | 0.0936 | 0.2376 | 0.0283 | 1.30 |
| 148 | 14.44 | 0.0337 | 0.1083 | 0.2323 | 0.0125 | 1.32 |
| 149 | 16.73 | 0.0384 | 0.0787 | 0.1494 | 0.1383 | 0.733 |
| 150 | 16.82 | 0.1060 | 0.6365 | 1.4743 | 0.0274 | 0.240 |
| 151 | 17.13 | 0.2120 | 0.3813 | 0.7027 | 0.0000 | 0.417 |
| 152 | 17.54 | 0.0441 | 0.0952 | 0.1809 | 0.0006 | 1.66 |
| 153 | 22.59 | 1.1436 | 1.8470 | 3.2566 | 0.1162 | 0.0811 |
| 154 | 22.62 | 0.2895 | 0.4676 | 0.8244 | 0.2287 | 0.229 |
| 155 | 26.40 | 0.6976 | 0.8913 | 1.4472 | 0.1968 | 0.146 |
| 156 | 26.42 | 0.1216 | 0.1554 | 0.2523 | 0.3281 | 0.329 |

Over the whole mesh at 300 K, with the branches numbered by frequency and the means weighted by heat capacity:

| Branch | Mean THz | Heat capacity (kJ/(m³ K)) | Mean speed (km/s) | Mean width (THz) | Particle conductivity (mW/(m K)) |
| --- | --- | --- | --- | --- | --- |
| 1 | 0.36 | 9.0 | 0.538 | 0.0197 | 19.7 |
| 2 | 0.40 | 9.0 | 0.582 | 0.0220 | 21.7 |
| 3 | 0.46 | 9.0 | 0.440 | 0.0269 | 5.6 |
| 4 | 0.51 | 9.1 | 0.471 | 0.0298 | 8.4 |
| 5 | 0.54 | 9.1 | 0.384 | 0.0309 | 4.3 |
| 6 | 0.58 | 9.1 | 0.231 | 0.0345 | 1.4 |
| 7 | 0.61 | 9.1 | 0.268 | 0.0354 | 1.7 |
| 8 | 0.66 | 9.1 | 0.294 | 0.0362 | 1.7 |
| 9 | 0.70 | 9.1 | 0.279 | 0.0391 | 1.3 |
| 10 | 0.72 | 9.1 | 0.237 | 0.0414 | 0.9 |
| 11 | 0.76 | 9.1 | 0.281 | 0.0464 | 1.1 |
| 12 | 0.79 | 9.1 | 0.285 | 0.0480 | 1.1 |
| 13 | 0.84 | 9.1 | 0.314 | 0.0524 | 1.2 |
| 14 | 0.86 | 9.1 | 0.320 | 0.0553 | 1.2 |
| 15 | 0.93 | 9.1 | 0.216 | 0.0728 | 0.4 |
| 16 | 0.96 | 9.1 | 0.239 | 0.0755 | 0.6 |
| 17 | 0.99 | 9.1 | 0.310 | 0.0784 | 0.7 |
| 18 | 1.04 | 9.1 | 0.249 | 0.0826 | 0.5 |
| 19 | 1.07 | 9.1 | 0.238 | 0.0913 | 0.4 |
| 20 | 1.10 | 9.1 | 0.244 | 0.0805 | 0.5 |
| 21 | 1.14 | 9.1 | 0.274 | 0.0724 | 0.7 |
| 22 | 1.18 | 9.1 | 0.226 | 0.0834 | 0.4 |
| 23 | 1.20 | 9.1 | 0.217 | 0.0755 | 0.4 |
| 24 | 1.24 | 9.1 | 0.246 | 0.0702 | 0.5 |
| 25 | 1.27 | 9.1 | 0.266 | 0.0776 | 0.6 |
| 26 | 1.30 | 9.1 | 0.200 | 0.0797 | 0.3 |
| 27 | 1.33 | 9.1 | 0.241 | 0.0829 | 0.4 |
| 28 | 1.36 | 9.1 | 0.240 | 0.0916 | 0.4 |
| 29 | 1.39 | 9.1 | 0.189 | 0.0870 | 0.3 |
| 30 | 1.41 | 9.1 | 0.181 | 0.0860 | 0.3 |
| 31 | 1.44 | 9.1 | 0.177 | 0.0870 | 0.2 |
| 32 | 1.46 | 9.1 | 0.199 | 0.0946 | 0.2 |
| 33 | 1.49 | 9.1 | 0.201 | 0.1063 | 0.2 |
| 34 | 1.52 | 9.0 | 0.242 | 0.1133 | 0.3 |
| 35 | 1.55 | 9.0 | 0.240 | 0.1163 | 0.3 |
| 36 | 1.58 | 9.0 | 0.207 | 0.1168 | 0.2 |
| 37 | 1.61 | 9.0 | 0.206 | 0.1195 | 0.2 |
| 38 | 1.63 | 9.0 | 0.203 | 0.1438 | 0.2 |
| 39 | 1.67 | 9.0 | 0.112 | 0.1428 | 0.1 |
| 40 | 1.69 | 9.0 | 0.116 | 0.1347 | 0.1 |
| 41 | 1.71 | 9.0 | 0.159 | 0.1402 | 0.1 |
| 42 | 1.75 | 9.0 | 0.199 | 0.1288 | 0.2 |
| 43 | 1.88 | 9.0 | 0.147 | 0.1423 | 0.1 |
| 44 | 1.91 | 9.0 | 0.161 | 0.1509 | 0.1 |
| 45 | 1.97 | 9.0 | 0.173 | 0.1723 | 0.1 |
| 46 | 2.02 | 9.0 | 0.172 | 0.1461 | 0.1 |
| 47 | 2.27 | 9.0 | 0.120 | 0.1469 | 0.1 |
| 48 | 2.32 | 9.0 | 0.113 | 0.1265 | 0.1 |
| 49 | 2.39 | 9.0 | 0.101 | 0.1367 | 0.0 |
| 50 | 2.42 | 9.0 | 0.117 | 0.1198 | 0.1 |
| 51 | 2.45 | 9.0 | 0.109 | 0.1356 | 0.1 |
| 52 | 2.48 | 9.0 | 0.108 | 0.1620 | 0.1 |
| 53 | 2.51 | 9.0 | 0.108 | 0.1925 | 0.0 |
| 54 | 2.54 | 9.0 | 0.116 | 0.1498 | 0.1 |
| 55 | 2.59 | 9.0 | 0.092 | 0.1182 | 0.0 |
| 56 | 2.62 | 9.0 | 0.112 | 0.1633 | 0.0 |
| 57 | 2.65 | 9.0 | 0.098 | 0.2046 | 0.0 |
| 58 | 2.67 | 9.0 | 0.081 | 0.2541 | 0.0 |
| 59 | 2.70 | 9.0 | 0.088 | 0.1572 | 0.0 |
| 60 | 2.72 | 9.0 | 0.121 | 0.1986 | 0.0 |
| 61 | 2.74 | 8.9 | 0.105 | 0.2319 | 0.0 |
| 62 | 2.75 | 8.9 | 0.105 | 0.2063 | 0.0 |
| 63 | 2.78 | 8.9 | 0.129 | 0.1257 | 0.1 |
| 64 | 2.81 | 8.9 | 0.073 | 0.1176 | 0.0 |
| 65 | 2.93 | 8.9 | 0.100 | 0.0674 | 0.1 |
| 66 | 2.96 | 8.9 | 0.102 | 0.0676 | 0.1 |
| 67 | 2.99 | 8.9 | 0.119 | 0.0798 | 0.1 |
| 68 | 3.05 | 8.9 | 0.053 | 0.0793 | 0.0 |
| 69 | 3.11 | 8.9 | 0.047 | 0.1385 | 0.0 |
| 70 | 3.14 | 8.9 | 0.057 | 0.1784 | 0.0 |
| 71 | 3.20 | 8.9 | 0.071 | 0.1641 | 0.0 |
| 72 | 3.22 | 8.9 | 0.064 | 0.1497 | 0.0 |
| 73 | 3.25 | 8.9 | 0.065 | 0.1828 | 0.0 |
| 74 | 3.27 | 8.9 | 0.051 | 0.1374 | 0.0 |
| 75 | 3.29 | 8.9 | 0.045 | 0.1728 | 0.0 |
| 76 | 3.31 | 8.9 | 0.054 | 0.1602 | 0.0 |
| 77 | 3.37 | 8.9 | 0.204 | 0.1360 | 0.2 |
| 78 | 3.45 | 8.9 | 0.089 | 0.1121 | 0.0 |
| 79 | 3.46 | 8.9 | 0.047 | 0.1204 | 0.0 |
| 80 | 3.49 | 8.9 | 0.151 | 0.1188 | 0.1 |
| 81 | 3.67 | 8.8 | 0.139 | 0.1182 | 0.1 |
| 82 | 3.73 | 8.8 | 0.174 | 0.1296 | 0.2 |
| 83 | 3.77 | 8.8 | 0.210 | 0.1634 | 0.2 |
| 84 | 3.81 | 8.8 | 0.110 | 0.1427 | 0.1 |
| 85 | 3.88 | 8.8 | 0.099 | 0.1747 | 0.0 |
| 86 | 3.90 | 8.8 | 0.067 | 0.1458 | 0.0 |
| 87 | 4.14 | 8.8 | 0.082 | 0.1498 | 0.0 |
| 88 | 4.19 | 8.8 | 0.085 | 0.1145 | 0.0 |
| 89 | 4.24 | 8.8 | 0.070 | 0.0939 | 0.0 |
| 90 | 4.27 | 8.7 | 0.115 | 0.0950 | 0.1 |
| 91 | 4.30 | 8.7 | 0.076 | 0.1133 | 0.0 |
| 92 | 4.36 | 8.7 | 0.114 | 0.0971 | 0.1 |
| 93 | 4.56 | 8.7 | 0.064 | 0.1412 | 0.0 |
| 94 | 4.62 | 8.7 | 0.094 | 0.1461 | 0.0 |
| 95 | 4.65 | 8.7 | 0.108 | 0.1052 | 0.1 |
| 96 | 4.69 | 8.7 | 0.097 | 0.1287 | 0.0 |
| 97 | 4.85 | 8.7 | 0.106 | 0.1711 | 0.0 |
| 98 | 4.88 | 8.6 | 0.058 | 0.1690 | 0.0 |
| 99 | 4.92 | 8.6 | 0.053 | 0.1094 | 0.0 |
| 100 | 4.95 | 8.6 | 0.047 | 0.1369 | 0.0 |
| 101 | 5.10 | 8.6 | 0.036 | 0.2647 | 0.0 |
| 102 | 5.11 | 8.6 | 0.039 | 0.2581 | 0.0 |
| 103 | 5.31 | 8.6 | 0.104 | 0.1956 | 0.0 |
| 104 | 5.35 | 8.6 | 0.105 | 0.1948 | 0.0 |
| 105 | 5.64 | 8.5 | 0.051 | 0.0979 | 0.0 |
| 106 | 5.66 | 8.5 | 0.040 | 0.1111 | 0.0 |
| 107 | 5.84 | 8.5 | 0.019 | 0.2441 | 0.0 |
| 108 | 5.85 | 8.5 | 0.016 | 0.2524 | 0.0 |
| 109 | 5.95 | 8.4 | 0.043 | 0.0919 | 0.0 |
| 110 | 5.96 | 8.4 | 0.036 | 0.1144 | 0.0 |
| 111 | 6.79 | 8.2 | 0.079 | 0.1387 | 0.0 |
| 112 | 6.82 | 8.2 | 0.060 | 0.1168 | 0.0 |
| 113 | 7.12 | 8.2 | 0.040 | 0.3433 | 0.0 |
| 114 | 7.14 | 8.2 | 0.061 | 0.2624 | 0.0 |
| 115 | 7.30 | 8.1 | 0.079 | 0.1097 | 0.0 |
| 116 | 7.33 | 8.1 | 0.062 | 0.1450 | 0.0 |
| 117 | 7.38 | 8.1 | 0.039 | 0.1242 | 0.0 |
| 118 | 7.42 | 8.1 | 0.078 | 0.1127 | 0.0 |
| 119 | 7.74 | 8.0 | 0.090 | 0.1271 | 0.0 |
| 120 | 7.81 | 8.0 | 0.079 | 0.1065 | 0.0 |
| 121 | 7.96 | 8.0 | 0.062 | 0.1412 | 0.0 |
| 122 | 7.99 | 7.9 | 0.105 | 0.1072 | 0.1 |
| 123 | 8.08 | 7.9 | 0.036 | 0.1702 | 0.0 |
| 124 | 8.15 | 7.9 | 0.213 | 0.1132 | 0.3 |
| 125 | 8.38 | 7.8 | 0.043 | 0.0900 | 0.0 |
| 126 | 8.41 | 7.8 | 0.114 | 0.0780 | 0.1 |
| 127 | 8.76 | 7.7 | 0.097 | 0.1659 | 0.0 |
| 128 | 8.81 | 7.7 | 0.128 | 0.1330 | 0.1 |
| 129 | 8.96 | 7.7 | 0.092 | 0.1131 | 0.0 |
| 130 | 9.01 | 7.7 | 0.089 | 0.1351 | 0.0 |
| 131 | 9.19 | 7.6 | 0.119 | 0.1565 | 0.0 |
| 132 | 9.23 | 7.6 | 0.232 | 0.1396 | 0.2 |
| 133 | 9.33 | 7.6 | 0.130 | 0.1646 | 0.1 |
| 134 | 9.36 | 7.6 | 0.124 | 0.1430 | 0.1 |
| 135 | 9.76 | 7.5 | 0.143 | 0.1692 | 0.1 |
| 136 | 9.94 | 7.4 | 0.376 | 0.1392 | 0.6 |
| 137 | 10.43 | 7.2 | 0.056 | 0.4178 | 0.0 |
| 138 | 10.46 | 7.2 | 0.080 | 0.3116 | 0.0 |
| 139 | 10.92 | 7.1 | 0.241 | 0.1391 | 0.2 |
| 140 | 11.15 | 7.0 | 0.112 | 0.1172 | 0.0 |
| 141 | 12.03 | 6.7 | 0.182 | 0.3011 | 0.1 |
| 142 | 12.11 | 6.7 | 0.162 | 0.1408 | 0.1 |
| 143 | 12.94 | 6.4 | 0.128 | 0.1317 | 0.1 |
| 144 | 12.99 | 6.4 | 0.142 | 0.1309 | 0.1 |
| 145 | 13.73 | 6.2 | 0.093 | 0.1590 | 0.0 |
| 146 | 14.10 | 6.0 | 0.510 | 0.1804 | 0.7 |
| 147 | 14.39 | 6.0 | 0.153 | 0.1490 | 0.1 |
| 148 | 14.46 | 5.9 | 0.119 | 0.1292 | 0.0 |
| 149 | 16.74 | 5.2 | 0.219 | 0.5422 | 0.0 |
| 150 | 16.87 | 5.1 | 0.445 | 0.3812 | 0.6 |
| 151 | 17.19 | 5.0 | 0.299 | 0.3074 | 0.1 |
| 152 | 17.36 | 5.0 | 0.510 | 0.3967 | 0.3 |
| 153 | 22.61 | 3.4 | 0.112 | 1.3005 | 0.0 |
| 154 | 22.68 | 3.4 | 0.219 | 0.9682 | 0.0 |
| 155 | 26.41 | 2.4 | 0.095 | 0.5799 | 0.0 |
| 156 | 26.48 | 2.4 | 0.222 | 0.6444 | 0.0 |

The heat capacity comes to 1.30 MJ/(m³ K), and the last column to 0.0886 W/(m K). The mean mode moves at 0.15 km/s and has a width of 0.14 THz, against a mean spacing between branches of 26.55/156 = 0.17 THz. Weighted by the particle conductivity, the median speed is 0.83 km/s, the median lifetime 8.7 ps and the median mean free path 7.7 nm.

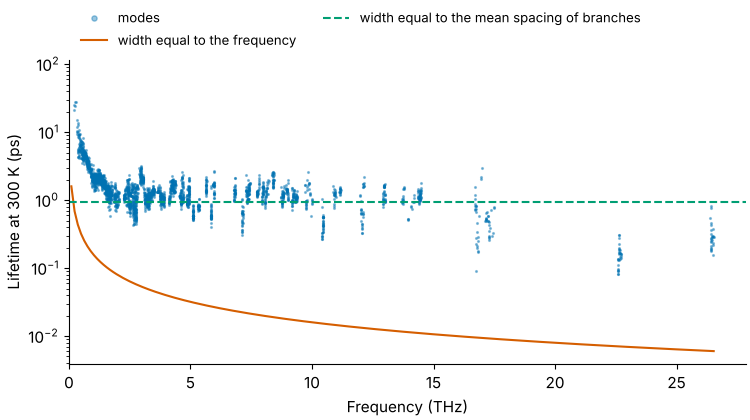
The lifetimes at 300 K of 2,500 modes of ordering F1-7, picked at random from the mesh's distinct wave vectors. Modes below the dashed line overlap their neighbours, as do some above it where branches crowd. Below the solid line a mode would hardly oscillate, and none of those drawn lies there.

#### The conductivity

Conductivities are in W/(m K). x, y and z are the Cartesian axes in which the conventional cell's unit vectors are a = (1.000, 0.001, 0.001), b = (0.100, 0.995, 0.001), c = (0.031, 0.337, 0.941).

| T (K) | xx | yy | zz | yz | xz | xy | Mean as particles | Mean between branches | Mean in total | Width ÷ frequency, capped at 100%, mean by heat capacity |
| --- | --- | --- | --- | --- | --- | --- | --- | --- | --- | --- |
| 50 | 0.526 | 0.613 | 0.599 | 0.050 | 0.003 | −0.093 | 0.538 | 0.042 | 0.580 | 0.9% |
| 100 | 0.294 | 0.341 | 0.333 | 0.019 | 0.010 | −0.059 | 0.258 | 0.064 | 0.323 | 1.6% |
| 150 | 0.231 | 0.262 | 0.259 | 0.009 | 0.013 | −0.049 | 0.173 | 0.078 | 0.250 | 2.3% |
| 200 | 0.203 | 0.225 | 0.226 | 0.004 | 0.016 | −0.045 | 0.131 | 0.087 | 0.218 | 2.9% |
| 300 | 0.181 | 0.193 | 0.200 | −0.002 | 0.020 | −0.040 | 0.089 | 0.103 | 0.191 | 4.3% |
| 400 | 0.175 | 0.180 | 0.191 | −0.004 | 0.022 | −0.037 | 0.067 | 0.115 | 0.182 | 5.6% |
| 500 | 0.174 | 0.175 | 0.188 | −0.006 | 0.023 | −0.035 | 0.054 | 0.125 | 0.179 | 6.9% |
| 600 | 0.175 | 0.173 | 0.188 | −0.007 | 0.024 | −0.034 | 0.045 | 0.134 | 0.179 | 8.3% |
| 750 | 0.181 | 0.174 | 0.191 | −0.009 | 0.025 | −0.033 | 0.036 | 0.146 | 0.182 | 10.3% |
| 900 | 0.187 | 0.177 | 0.196 | −0.009 | 0.026 | −0.032 | 0.030 | 0.156 | 0.187 | 12.3% |

At 300 K the principal values are 0.144, 0.197 and 0.233, and the terms between branches give 54% of the mean. From 300 to 600 K the mean goes as T to the power −0.10, where particles with a classical heat capacity would give −1. The value at 50 K hangs on few modes, and is the least sure.

With the heat capacity C, the mean conductivity gives the diffusivity κ/C, which sets how fast a change of temperature spreads, and the effusivity √(κC), which sets how much heat a surface takes up.

| T (K) | κ (W/(m K)) | C (MJ/(m³ K)) | Diffusivity (mm²/s) | Effusivity (W √s/(m² K)) |
| --- | --- | --- | --- | --- |
| 100 | 0.323 | 0.936 | 0.345 | 550 |
| 300 | 0.191 | 1.30 | 0.148 | 500 |
| 600 | 0.179 | 1.38 | 0.130 | 500 |

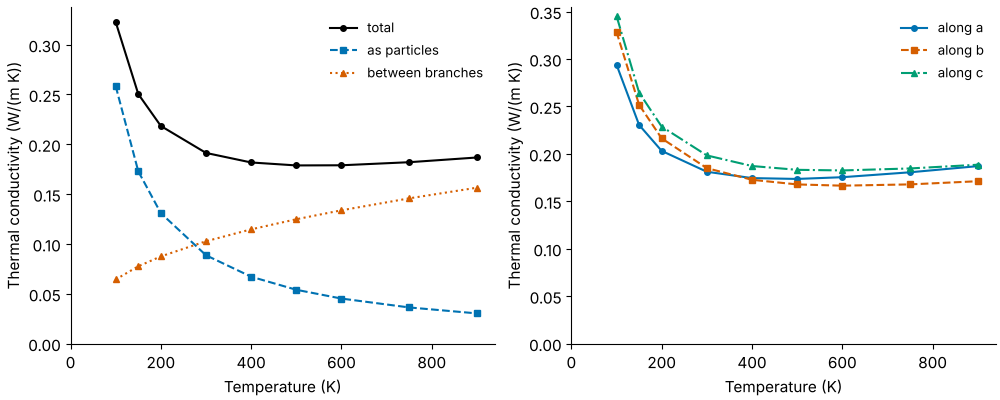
The lattice's thermal conductivity of ordering F1-7, from the first run (on a mesh, with Lorentzian lines), as the mean over directions with its two parts (left), and in total along the conventional cell's axes (right).

#### Which phonons carry it

| Frequency (THz) | Particle conductivity at 300 K (mW/(m K)) |
| --- | --- |
| 0.00 to 1.33 | 77.4 |
| 1.33 to 2.65 | 4.6 |
| 2.65 to 3.98 | 1.6 |
| 3.98 to 5.31 | 0.6 |
| 5.31 to 6.63 | 0.1 |
| 6.63 to 7.96 | 0.2 |
| 7.96 to 9.29 | 0.9 |
| 9.29 to 10.62 | 0.7 |
| 10.62 to 11.94 | 0.3 |
| 11.94 to 13.27 | 0.3 |
| 13.27 to 14.60 | 0.8 |
| 14.60 to 15.92 | 0.0 |
| 15.92 to 17.25 | 0.8 |
| 17.25 to 18.58 | 0.3 |
| 18.58 to 19.90 | 0.0 |
| 19.90 to 21.23 | 0.0 |
| 21.23 to 22.56 | 0.0 |
| 22.56 to 23.89 | 0.0 |
| 23.89 to 25.21 | 0.0 |
| 25.21 to 26.54 | 0.0 |

| Mean free path up to (nm) | Share of the particle conductivity |
| --- | --- |
| 0.12 | 1.0% |
| 0.24 | 3.7% |
| 0.48 | 9.2% |
| 0.96 | 18.1% |
| 1.9 | 29.4% |
| 3.9 | 38.5% |
| 7.7 | 49.4% |
| 15 | 65.8% |
| 31 | 87.7% |

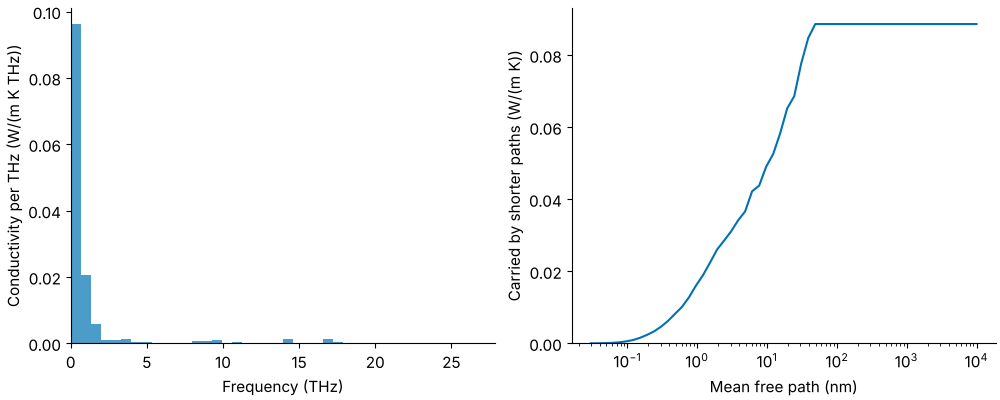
Which phonons of ordering F1-7 carry the particle part of the conductivity at 300 K, by frequency (left) and accumulated over mean free path (right). Half of it comes from under 0.4 THz, and half from paths shorter than 7.7 nm.

Walls a distance L apart add a rate of about v/L to each mode. This is the mean conductivity with them, taking the terms between branches as unchanged, beside that of an isotopically pure crystal.

| T (K) | Large crystal | L = 10 nm | L = 30 nm | L = 100 nm | L = 1,000 nm | No isotopes |
| --- | --- | --- | --- | --- | --- | --- |
| 100 | 0.323 | 0.162 | 0.210 | 0.261 | 0.313 | 0.325 |
| 300 | 0.191 | 0.155 | 0.170 | 0.182 | 0.190 | 0.192 |
| 600 | 0.179 | 0.166 | 0.172 | 0.177 | 0.179 | 0.179 |

#### Convergence

At 300 K, as means over directions in W/(m K):

| Run | Wave vectors | Range of the constants (Å) | As particles | Between branches | Total |
| --- | --- | --- | --- | --- | --- |
| Main | 80 | 6.72 | 0.089 | 0.103 | 0.191 |
| Coarser mesh | 36 | 6.72 | 0.081 | 0.100 | 0.182 |
| Coarser mesh and shorter range | 36 | 5.50 | 0.072 | 0.102 | 0.174 |

The bar below also uses the test against r²SCAN+rVV10 that was made for the thermal expansion, in which the potential's harmonic forces were 0.99 times DFT's, and its anharmonic ones 0.99 times.

The runs' differences give an error bar on the mean at 300 K. Where the finer mesh gives more, what a mesh misses is taken to go as its spacing. The particle part goes as the harmonic constants to the power 3.5, over the square of the cubic ones, and the coherence roughly as the root of the harmonic ones. Scaling each set to match DFT's forces gives the last two rows.

| Source | Arithmetic | Change (W/(m K)) |
| --- | --- | --- |
| Mesh, carried on to an endless one | (0.191 − 0.182)/(∛(80/36) − 1) | 0.030 |
| Range of the constants | 0.174 − 0.182 | −0.008 |
| The potential against DFT, in the particle part | 0.089 × (0.99²/0.99^3.5 − 1) | 0.001 |
| The potential against DFT, in the coherence | 0.103 × (1/√0.99 − 1) | 0.001 |

The root of the sum of their squares is 0.031 W/(m K).

A finite mesh misses the longest sound waves, and relaxation times treat collisions that keep the crystal momentum as if they resisted the flow. Both tend to make the value too low, and leaving out four-phonon scattering and defects makes it too high.

### Ordering F1-3

The structure (52 atoms in the primitive cell) is at rest in the potential, and its harmonic constants come from a supercell of 1456 atoms.

#### How anharmonic it is

Six supercells were drawn at each temperature from the harmonic phonons' own distribution of displacements, with zero-point motion and without modes under 0.3 THz. The measure is the rms of the force that the harmonic constants miss, over the rms of the whole force. The test's supercell is smaller than the phonons', and has harmonic constants of its own. Perturbation theory is taken here to be rough where that passes 0.4.

| T (K) | All atoms | O | Al | Cr | Ga | Br | Ag |
| --- | --- | --- | --- | --- | --- | --- | --- |
| 100 | 0.186 | 0.165 | 0.187 | 0.154 | 0.203 | 0.195 | 0.371 |
| 300 | 0.313 | 0.253 | 0.269 | 0.205 | 0.305 | 0.364 | 0.600 |
| 600 | 0.515 | 0.325 | 0.355 | 0.310 | 0.409 | 0.581 | 0.815 |

#### Third-order force constants

Each atom of the primitive cell was moved by ±0.03 Å along each axis, together with each atom within 6.73 Å of it, in a supercell of 104 atoms. That took 80,280 supercells. From the force F on a third atom, Φ = −[F(+,+) − F(+,−) − F(−,+) + F(−,−)]/(4h²), where h is the step. The constants were kept for the 50,164 ordered sets of three atoms, the first in the primitive cell, that all lie within that range of one another. They should not depend on the order of the three, and averaging over the orders changed them by 0.34%. They should also sum to zero over any one atom, since moving the whole crystal costs nothing. The cut-off breaks that rule slightly, and restoring it changed them by 0.31%.

#### Widths

A mode decays into two others, or merges with one, at a rate given by the golden rule, and its width is that rate over 2π. The sum runs over a mesh of 80 wave vectors, of which 42 are distinct, with tetrahedra for the conservation of energy. Natural isotopes add a width that doesn't depend on temperature. Widths here are full widths in THz, and a lifetime is τ = 1/(2π × width). These are the optical modes at Γ. The rule fails for a mode that is wider than its frequency, and overstates the isotopes' width in a flat branch. No separate long-range electric term is added to the phonons, so the splitting of longitudinal from transverse optical modes is missing at Γ and rough near it.

| Mode | THz | Width at 100 K | 300 K | 600 K | From isotopes | Lifetime at 300 K (ps) |
| --- | --- | --- | --- | --- | --- | --- |
| 4 | 0.38 | 0.0125 | 0.0383 | 0.0768 | 0.0000 | 4.15 |
| 5 | 0.49 | 0.0075 | 0.0237 | 0.0475 | 0.0000 | 6.73 |
| 6 | 0.62 | 0.0145 | 0.0457 | 0.0919 | 0.0001 | 3.47 |
| 7 | 0.63 | 0.0117 | 0.0366 | 0.0735 | 0.0000 | 4.35 |
| 8 | 0.69 | 0.0120 | 0.0379 | 0.0761 | 0.0000 | 4.20 |
| 9 | 0.72 | 0.0153 | 0.0470 | 0.0942 | 0.0001 | 3.38 |
| 10 | 0.75 | 0.0134 | 0.0411 | 0.0825 | 0.0000 | 3.87 |
| 11 | 0.76 | 0.0132 | 0.0413 | 0.0829 | 0.0001 | 3.85 |
| 12 | 0.76 | 0.0119 | 0.0372 | 0.0747 | 0.0001 | 4.27 |
| 13 | 0.79 | 0.0148 | 0.0462 | 0.0927 | 0.0000 | 3.44 |
| 14 | 0.79 | 0.0132 | 0.0411 | 0.0826 | 0.0000 | 3.86 |
| 15 | 0.88 | 0.0323 | 0.0994 | 0.1994 | 0.0000 | 1.60 |
| 16 | 0.93 | 0.0179 | 0.0553 | 0.1109 | 0.0001 | 2.88 |
| 17 | 0.94 | 0.0241 | 0.0763 | 0.1536 | 0.0001 | 2.08 |
| 18 | 1.04 | 0.0340 | 0.1061 | 0.2131 | 0.0001 | 1.50 |
| 19 | 1.10 | 0.0294 | 0.0906 | 0.1818 | 0.0002 | 1.75 |
| 20 | 1.12 | 0.0171 | 0.0533 | 0.1072 | 0.0002 | 2.98 |
| 21 | 1.18 | 0.0228 | 0.0722 | 0.1453 | 0.0001 | 2.20 |
| 22 | 1.19 | 0.0274 | 0.0860 | 0.1728 | 0.0002 | 1.85 |
| 23 | 1.23 | 0.0216 | 0.0668 | 0.1340 | 0.0001 | 2.38 |
| 24 | 1.26 | 0.0296 | 0.0921 | 0.1848 | 0.0002 | 1.73 |
| 25 | 1.29 | 0.0250 | 0.0774 | 0.1553 | 0.0004 | 2.05 |
| 26 | 1.32 | 0.0271 | 0.0838 | 0.1680 | 0.0004 | 1.89 |
| 27 | 1.35 | 0.0259 | 0.0806 | 0.1617 | 0.0002 | 1.97 |
| 28 | 1.37 | 0.0336 | 0.1034 | 0.2072 | 0.0003 | 1.53 |
| 29 | 1.39 | 0.0316 | 0.0974 | 0.1955 | 0.0005 | 1.63 |
| 30 | 1.44 | 0.0315 | 0.0976 | 0.1958 | 0.0004 | 1.63 |
| 31 | 1.44 | 0.0326 | 0.1006 | 0.2018 | 0.0005 | 1.57 |
| 32 | 1.47 | 0.0298 | 0.0922 | 0.1851 | 0.0004 | 1.72 |
| 33 | 1.48 | 0.0282 | 0.0869 | 0.1744 | 0.0009 | 1.81 |
| 34 | 1.53 | 0.0340 | 0.1040 | 0.2085 | 0.0004 | 1.52 |
| 35 | 1.56 | 0.0302 | 0.0940 | 0.1888 | 0.0004 | 1.69 |
| 36 | 1.57 | 0.0432 | 0.1355 | 0.2722 | 0.0003 | 1.17 |
| 37 | 1.59 | 0.0387 | 0.1213 | 0.2438 | 0.0002 | 1.31 |
| 38 | 1.66 | 0.0391 | 0.1214 | 0.2438 | 0.0008 | 1.30 |
| 39 | 1.68 | 0.0471 | 0.1468 | 0.2949 | 0.0004 | 1.08 |
| 40 | 1.69 | 0.0470 | 0.1459 | 0.2931 | 0.0007 | 1.09 |
| 41 | 1.71 | 0.0465 | 0.1434 | 0.2877 | 0.0006 | 1.11 |
| 42 | 1.76 | 0.0293 | 0.0905 | 0.1817 | 0.0005 | 1.75 |
| 43 | 1.90 | 0.0441 | 0.1370 | 0.2751 | 0.0007 | 1.16 |
| 44 | 1.96 | 0.0605 | 0.1878 | 0.3772 | 0.0003 | 0.846 |
| 45 | 1.97 | 0.0567 | 0.1749 | 0.3509 | 0.0007 | 0.907 |
| 46 | 2.04 | 0.0411 | 0.1268 | 0.2544 | 0.0007 | 1.25 |
| 47 | 2.24 | 0.0496 | 0.1506 | 0.3017 | 0.0003 | 1.06 |
| 48 | 2.34 | 0.0458 | 0.1392 | 0.2790 | 0.0015 | 1.13 |
| 49 | 2.37 | 0.0458 | 0.1393 | 0.2793 | 0.0003 | 1.14 |
| 50 | 2.42 | 0.0395 | 0.1213 | 0.2436 | 0.0015 | 1.30 |
| 51 | 2.45 | 0.0344 | 0.1045 | 0.2093 | 0.0023 | 1.49 |
| 52 | 2.49 | 0.0564 | 0.1693 | 0.3388 | 0.0041 | 0.918 |
| 53 | 2.52 | 0.0700 | 0.2121 | 0.4249 | 0.0000 | 0.750 |
| 54 | 2.54 | 0.0351 | 0.1080 | 0.2165 | 0.0004 | 1.47 |
| 55 | 2.60 | 0.0273 | 0.0833 | 0.1671 | 0.0010 | 1.89 |
| 56 | 2.61 | 0.0923 | 0.2783 | 0.5572 | 0.0019 | 0.568 |
| 57 | 2.63 | 0.0358 | 0.1111 | 0.2231 | 0.0016 | 1.41 |
| 58 | 2.66 | 0.0432 | 0.1312 | 0.2629 | 0.0015 | 1.20 |
| 59 | 2.73 | 0.0686 | 0.2059 | 0.4120 | 0.0028 | 0.763 |
| 60 | 2.75 | 0.0893 | 0.2661 | 0.5322 | 0.0019 | 0.594 |
| 61 | 2.76 | 0.0642 | 0.1934 | 0.3881 | 0.0033 | 0.809 |
| 62 | 2.78 | 0.0410 | 0.1254 | 0.2514 | 0.0051 | 1.22 |
| 63 | 2.84 | 0.0437 | 0.1314 | 0.2631 | 0.0000 | 1.21 |
| 64 | 2.90 | 0.0776 | 0.2673 | 0.5427 | 0.0059 | 0.583 |
| 65 | 2.93 | 0.0407 | 0.1279 | 0.2575 | 0.0006 | 1.24 |
| 66 | 2.94 | 0.0230 | 0.0701 | 0.1406 | 0.0040 | 2.15 |
| 67 | 2.99 | 0.0241 | 0.0748 | 0.1506 | 0.0038 | 2.02 |
| 68 | 3.02 | 0.0194 | 0.0612 | 0.1235 | 0.0008 | 2.57 |
| 69 | 3.08 | 0.0292 | 0.0890 | 0.1785 | 0.0037 | 1.72 |
| 70 | 3.10 | 0.0453 | 0.1371 | 0.2746 | 0.0000 | 1.16 |
| 71 | 3.15 | 0.0711 | 0.2148 | 0.4301 | 0.0075 | 0.716 |
| 72 | 3.17 | 0.0634 | 0.1935 | 0.3881 | 0.0095 | 0.784 |
| 73 | 3.22 | 0.0582 | 0.1815 | 0.3650 | 0.0015 | 0.869 |
| 74 | 3.26 | 0.0769 | 0.2305 | 0.4612 | 0.0160 | 0.646 |
| 75 | 3.27 | 0.0353 | 0.1064 | 0.2131 | 0.0016 | 1.47 |
| 76 | 3.29 | 0.0468 | 0.1402 | 0.2807 | 0.0029 | 1.11 |
| 77 | 3.32 | 0.0347 | 0.1042 | 0.2086 | 0.0006 | 1.52 |
| 78 | 3.37 | 0.0344 | 0.1032 | 0.2065 | 0.0036 | 1.49 |
| 79 | 3.47 | 0.0336 | 0.0999 | 0.1998 | 0.0089 | 1.46 |
| 80 | 3.49 | 0.0354 | 0.1082 | 0.2176 | 0.0031 | 1.43 |
| 81 | 3.65 | 0.0385 | 0.1199 | 0.2415 | 0.0023 | 1.30 |
| 82 | 3.73 | 0.0627 | 0.1889 | 0.3784 | 0.0042 | 0.824 |
| 83 | 3.77 | 0.0458 | 0.1380 | 0.2764 | 0.0054 | 1.11 |
| 84 | 3.85 | 0.0450 | 0.1360 | 0.2724 | 0.0012 | 1.16 |
| 85 | 3.86 | 0.0521 | 0.1561 | 0.3124 | 0.0037 | 0.996 |
| 86 | 3.94 | 0.0357 | 0.1154 | 0.2334 | 0.0092 | 1.28 |
| 87 | 4.16 | 0.0214 | 0.0722 | 0.1466 | 0.0135 | 1.86 |
| 88 | 4.19 | 0.0352 | 0.1062 | 0.2128 | 0.0002 | 1.50 |
| 89 | 4.26 | 0.0305 | 0.1023 | 0.2076 | 0.0240 | 1.26 |
| 90 | 4.27 | 0.0333 | 0.1159 | 0.2364 | 0.0115 | 1.25 |
| 91 | 4.39 | 0.0265 | 0.0870 | 0.1761 | 0.0070 | 1.69 |
| 92 | 4.41 | 0.0467 | 0.1440 | 0.2895 | 0.0025 | 1.09 |
| 93 | 4.46 | 0.0474 | 0.1420 | 0.2843 | 0.0024 | 1.10 |
| 94 | 4.50 | 0.0386 | 0.1187 | 0.2385 | 0.0032 | 1.31 |
| 95 | 4.65 | 0.0382 | 0.1150 | 0.2304 | 0.0040 | 1.34 |
| 96 | 4.69 | 0.0225 | 0.0684 | 0.1373 | 0.0315 | 1.59 |
| 97 | 4.82 | 0.0545 | 0.1648 | 0.3313 | 0.0000 | 0.966 |
| 98 | 4.90 | 0.0482 | 0.1396 | 0.2786 | 0.0276 | 0.952 |
| 99 | 4.92 | 0.0304 | 0.1614 | 0.3513 | 0.0270 | 0.845 |
| 100 | 4.95 | 0.0466 | 0.1413 | 0.2836 | 0.0799 | 0.720 |
| 101 | 5.08 | 0.0713 | 0.2020 | 0.4019 | 0.0000 | 0.788 |
| 102 | 5.12 | 0.0670 | 0.1912 | 0.3808 | 0.0000 | 0.832 |
| 103 | 5.29 | 0.0696 | 0.1951 | 0.3878 | 0.0252 | 0.722 |
| 104 | 5.35 | 0.0501 | 0.1435 | 0.2859 | 0.0217 | 0.963 |
| 105 | 5.64 | 0.0282 | 0.0830 | 0.1659 | 0.0648 | 1.08 |
| 106 | 5.79 | 0.0624 | 0.1729 | 0.3433 | 0.0409 | 0.745 |
| 107 | 5.80 | 0.0992 | 0.2703 | 0.5368 | 0.0466 | 0.502 |
| 108 | 5.84 | 0.0226 | 0.1179 | 0.3091 | 0.0000 | 1.35 |
| 109 | 5.96 | 0.0163 | 0.0547 | 0.1128 | 0.1234 | 0.894 |
| 110 | 6.13 | 0.0195 | 0.0636 | 0.1290 | 0.0000 | 2.50 |
| 111 | 6.16 | 0.0183 | 0.0583 | 0.1177 | 0.0000 | 2.73 |
| 112 | 6.80 | 0.0284 | 0.0899 | 0.1824 | 0.0491 | 1.14 |
| 113 | 7.15 | 0.0503 | 0.2285 | 0.4855 | 0.0000 | 0.696 |
| 114 | 7.27 | 0.0315 | 0.0918 | 0.1837 | 0.0000 | 1.73 |
| 115 | 7.37 | 0.0292 | 0.0875 | 0.1755 | 0.0541 | 1.12 |
| 116 | 7.41 | 0.0399 | 0.1092 | 0.2166 | 0.0288 | 1.15 |
| 117 | 7.46 | 0.0328 | 0.0892 | 0.1769 | 0.0161 | 1.51 |
| 118 | 7.67 | 0.0322 | 0.0954 | 0.1910 | 0.0979 | 0.823 |
| 119 | 7.70 | 0.0314 | 0.0951 | 0.1911 | 0.0460 | 1.13 |
| 120 | 7.78 | 0.0203 | 0.0607 | 0.1219 | 0.0361 | 1.65 |
| 121 | 7.83 | 0.0194 | 0.0595 | 0.1201 | 0.0001 | 2.67 |
| 122 | 7.91 | 0.0301 | 0.0845 | 0.1697 | 0.0000 | 1.88 |
| 123 | 7.99 | 0.0241 | 0.0794 | 0.1642 | 0.0556 | 1.18 |
| 124 | 8.17 | 0.0265 | 0.0789 | 0.1602 | 0.0000 | 2.02 |
| 125 | 8.37 | 0.0239 | 0.0701 | 0.1406 | 0.0230 | 1.71 |
| 126 | 8.42 | 0.0427 | 0.1167 | 0.2332 | 0.0000 | 1.36 |
| 127 | 8.58 | 0.0664 | 0.1730 | 0.3444 | 0.0567 | 0.693 |
| 128 | 8.77 | 0.0486 | 0.1285 | 0.2539 | 0.0774 | 0.773 |
| 129 | 8.97 | 0.0390 | 0.1088 | 0.2169 | 0.0359 | 1.10 |
| 130 | 9.10 | 0.0502 | 0.1349 | 0.2687 | 0.0000 | 1.18 |
| 131 | 9.13 | 0.0365 | 0.0952 | 0.1878 | 0.0226 | 1.35 |
| 132 | 9.24 | 0.0398 | 0.1218 | 0.2495 | 0.0710 | 0.826 |
| 133 | 9.42 | 0.0414 | 0.1234 | 0.2513 | 0.0446 | 0.947 |
| 134 | 9.75 | 0.0436 | 0.1122 | 0.2209 | 0.0700 | 0.873 |
| 135 | 9.86 | 0.0235 | 0.0628 | 0.1241 | 0.0611 | 1.28 |
| 136 | 9.90 | 0.0287 | 0.0769 | 0.1521 | 0.0066 | 1.91 |
| 137 | 10.45 | 0.0557 | 0.1426 | 0.2807 | 0.4962 | 0.249 |
| 138 | 10.92 | 0.0317 | 0.0891 | 0.1777 | 0.0000 | 1.79 |
| 139 | 10.94 | 0.0386 | 0.1164 | 0.2345 | 0.0139 | 1.22 |
| 140 | 11.13 | 0.0577 | 0.1842 | 0.3736 | 0.0029 | 0.851 |
| 141 | 12.07 | 0.0469 | 0.1270 | 0.2531 | 0.0034 | 1.22 |
| 142 | 12.75 | 0.0389 | 0.1108 | 0.2206 | 0.0001 | 1.44 |
| 143 | 12.90 | 0.0480 | 0.1229 | 0.2411 | 0.0006 | 1.29 |
| 144 | 13.10 | 0.0306 | 0.0873 | 0.1784 | 0.0000 | 1.82 |
| 145 | 13.33 | 0.0376 | 0.1008 | 0.2001 | 0.0117 | 1.41 |
| 146 | 13.38 | 0.0435 | 0.1108 | 0.2190 | 0.0505 | 0.987 |
| 147 | 13.84 | 0.0413 | 0.1119 | 0.2226 | 0.0000 | 1.42 |
| 148 | 14.42 | 0.0226 | 0.0570 | 0.1118 | 0.0000 | 2.79 |
| 149 | 16.30 | 0.0333 | 0.0720 | 0.1373 | 0.0839 | 1.02 |
| 150 | 16.47 | 0.0201 | 0.0521 | 0.1058 | 0.0430 | 1.67 |
| 151 | 16.82 | 0.3241 | 2.8806 | 6.8663 | 0.0869 | 0.0536 |
| 152 | 17.38 | 0.2597 | 0.4472 | 0.8158 | 0.0034 | 0.353 |
| 153 | 22.62 | 0.2761 | 0.4461 | 0.7865 | 0.0000 | 0.357 |
| 154 | 24.99 | 0.0650 | 0.0902 | 0.1514 | 0.0976 | 0.847 |
| 155 | 25.05 | 0.0299 | 0.0422 | 0.0712 | 0.0000 | 3.77 |
| 156 | 26.40 | 0.0223 | 0.0290 | 0.0473 | 0.0000 | 5.49 |

Over the whole mesh at 300 K, with the branches numbered by frequency and the means weighted by heat capacity:

| Branch | Mean THz | Heat capacity (kJ/(m³ K)) | Mean speed (km/s) | Mean width (THz) | Particle conductivity (mW/(m K)) |
| --- | --- | --- | --- | --- | --- |
| 1 | 0.36 | 9.0 | 0.538 | 0.0198 | 19.2 |
| 2 | 0.40 | 9.0 | 0.580 | 0.0219 | 22.0 |
| 3 | 0.46 | 9.0 | 0.462 | 0.0261 | 5.9 |
| 4 | 0.51 | 9.1 | 0.474 | 0.0291 | 9.5 |
| 5 | 0.55 | 9.1 | 0.385 | 0.0300 | 4.5 |
| 6 | 0.59 | 9.1 | 0.238 | 0.0342 | 1.4 |
| 7 | 0.62 | 9.1 | 0.263 | 0.0366 | 1.5 |
| 8 | 0.66 | 9.1 | 0.303 | 0.0380 | 1.6 |
| 9 | 0.70 | 9.1 | 0.282 | 0.0387 | 1.3 |
| 10 | 0.73 | 9.1 | 0.224 | 0.0395 | 0.9 |
| 11 | 0.76 | 9.1 | 0.283 | 0.0431 | 1.1 |
| 12 | 0.79 | 9.1 | 0.274 | 0.0451 | 1.1 |
| 13 | 0.84 | 9.1 | 0.320 | 0.0498 | 1.3 |
| 14 | 0.86 | 9.1 | 0.312 | 0.0530 | 1.2 |
| 15 | 0.94 | 9.1 | 0.214 | 0.0705 | 0.4 |
| 16 | 0.96 | 9.1 | 0.248 | 0.0737 | 0.7 |
| 17 | 1.00 | 9.1 | 0.325 | 0.0763 | 0.9 |
| 18 | 1.04 | 9.1 | 0.257 | 0.0783 | 0.6 |
| 19 | 1.08 | 9.1 | 0.237 | 0.0854 | 0.4 |
| 20 | 1.10 | 9.1 | 0.244 | 0.0738 | 0.5 |
| 21 | 1.14 | 9.1 | 0.285 | 0.0729 | 0.8 |
| 22 | 1.18 | 9.1 | 0.222 | 0.0800 | 0.4 |
| 23 | 1.21 | 9.1 | 0.223 | 0.0741 | 0.4 |
| 24 | 1.24 | 9.1 | 0.260 | 0.0712 | 0.6 |
| 25 | 1.27 | 9.1 | 0.252 | 0.0805 | 0.6 |
| 26 | 1.30 | 9.1 | 0.201 | 0.0798 | 0.3 |
| 27 | 1.33 | 9.1 | 0.226 | 0.0802 | 0.4 |
| 28 | 1.36 | 9.1 | 0.220 | 0.0874 | 0.3 |
| 29 | 1.38 | 9.1 | 0.175 | 0.0885 | 0.2 |
| 30 | 1.41 | 9.1 | 0.194 | 0.0863 | 0.3 |
| 31 | 1.43 | 9.1 | 0.184 | 0.0848 | 0.3 |
| 32 | 1.46 | 9.1 | 0.200 | 0.0910 | 0.3 |
| 33 | 1.48 | 9.0 | 0.201 | 0.1001 | 0.3 |
| 34 | 1.52 | 9.0 | 0.226 | 0.1125 | 0.3 |
| 35 | 1.54 | 9.0 | 0.225 | 0.1061 | 0.3 |
| 36 | 1.58 | 9.0 | 0.198 | 0.1122 | 0.2 |
| 37 | 1.60 | 9.0 | 0.179 | 0.1211 | 0.2 |
| 38 | 1.63 | 9.0 | 0.198 | 0.1336 | 0.2 |
| 39 | 1.66 | 9.0 | 0.093 | 0.1439 | 0.0 |
| 40 | 1.68 | 9.0 | 0.106 | 0.1409 | 0.0 |
| 41 | 1.71 | 9.0 | 0.144 | 0.1422 | 0.1 |
| 42 | 1.75 | 9.0 | 0.198 | 0.1264 | 0.2 |
| 43 | 1.87 | 9.0 | 0.145 | 0.1431 | 0.1 |
| 44 | 1.92 | 9.0 | 0.140 | 0.1504 | 0.1 |
| 45 | 1.96 | 9.0 | 0.131 | 0.1666 | 0.1 |
| 46 | 2.03 | 9.0 | 0.146 | 0.1468 | 0.1 |
| 47 | 2.25 | 9.0 | 0.100 | 0.1362 | 0.0 |
| 48 | 2.34 | 9.0 | 0.102 | 0.1469 | 0.0 |
| 49 | 2.38 | 9.0 | 0.087 | 0.1145 | 0.0 |
| 50 | 2.43 | 9.0 | 0.083 | 0.1388 | 0.0 |
| 51 | 2.46 | 9.0 | 0.095 | 0.1317 | 0.0 |
| 52 | 2.50 | 9.0 | 0.075 | 0.1640 | 0.0 |
| 53 | 2.55 | 9.0 | 0.092 | 0.1360 | 0.0 |
| 54 | 2.58 | 9.0 | 0.094 | 0.1376 | 0.0 |
| 55 | 2.61 | 9.0 | 0.095 | 0.1669 | 0.0 |
| 56 | 2.63 | 9.0 | 0.093 | 0.1660 | 0.0 |
| 57 | 2.65 | 9.0 | 0.102 | 0.1836 | 0.0 |
| 58 | 2.67 | 9.0 | 0.086 | 0.1897 | 0.0 |
| 59 | 2.71 | 9.0 | 0.084 | 0.1992 | 0.0 |
| 60 | 2.74 | 8.9 | 0.114 | 0.2186 | 0.0 |
| 61 | 2.76 | 8.9 | 0.085 | 0.1562 | 0.0 |
| 62 | 2.78 | 8.9 | 0.076 | 0.1629 | 0.0 |
| 63 | 2.82 | 8.9 | 0.045 | 0.1286 | 0.0 |
| 64 | 2.88 | 8.9 | 0.106 | 0.1794 | 0.0 |
| 65 | 2.90 | 8.9 | 0.098 | 0.1700 | 0.0 |
| 66 | 2.94 | 8.9 | 0.059 | 0.0926 | 0.0 |
| 67 | 2.98 | 8.9 | 0.067 | 0.0807 | 0.0 |
| 68 | 3.00 | 8.9 | 0.089 | 0.0755 | 0.1 |
| 69 | 3.07 | 8.9 | 0.112 | 0.0938 | 0.1 |
| 70 | 3.12 | 8.9 | 0.086 | 0.1584 | 0.0 |
| 71 | 3.15 | 8.9 | 0.062 | 0.2100 | 0.0 |
| 72 | 3.17 | 8.9 | 0.057 | 0.1895 | 0.0 |
| 73 | 3.23 | 8.9 | 0.061 | 0.1755 | 0.0 |
| 74 | 3.26 | 8.9 | 0.039 | 0.1701 | 0.0 |
| 75 | 3.28 | 8.9 | 0.053 | 0.1444 | 0.0 |
| 76 | 3.30 | 8.9 | 0.056 | 0.1504 | 0.0 |
| 77 | 3.34 | 8.9 | 0.055 | 0.1211 | 0.0 |
| 78 | 3.38 | 8.9 | 0.122 | 0.1327 | 0.1 |
| 79 | 3.45 | 8.9 | 0.079 | 0.1156 | 0.0 |
| 80 | 3.49 | 8.9 | 0.137 | 0.1133 | 0.1 |
| 81 | 3.66 | 8.8 | 0.117 | 0.1209 | 0.1 |
| 82 | 3.73 | 8.8 | 0.143 | 0.1668 | 0.1 |
| 83 | 3.78 | 8.8 | 0.187 | 0.1649 | 0.1 |
| 84 | 3.83 | 8.8 | 0.133 | 0.1503 | 0.1 |
| 85 | 3.87 | 8.8 | 0.111 | 0.1637 | 0.0 |
| 86 | 3.93 | 8.8 | 0.070 | 0.1350 | 0.0 |
| 87 | 4.16 | 8.8 | 0.075 | 0.1204 | 0.0 |
| 88 | 4.21 | 8.8 | 0.055 | 0.1160 | 0.0 |
| 89 | 4.26 | 8.7 | 0.074 | 0.1168 | 0.0 |
| 90 | 4.28 | 8.7 | 0.057 | 0.1404 | 0.0 |
| 91 | 4.38 | 8.7 | 0.086 | 0.1082 | 0.0 |
| 92 | 4.43 | 8.7 | 0.115 | 0.1278 | 0.1 |
| 93 | 4.48 | 8.7 | 0.082 | 0.1476 | 0.0 |
| 94 | 4.52 | 8.7 | 0.051 | 0.1399 | 0.0 |
| 95 | 4.64 | 8.7 | 0.183 | 0.1132 | 0.2 |
| 96 | 4.69 | 8.7 | 0.076 | 0.1085 | 0.0 |
| 97 | 4.83 | 8.7 | 0.069 | 0.1957 | 0.0 |
| 98 | 4.90 | 8.6 | 0.051 | 0.1704 | 0.0 |
| 99 | 4.93 | 8.6 | 0.068 | 0.1484 | 0.0 |
| 100 | 4.95 | 8.6 | 0.046 | 0.1539 | 0.0 |
| 101 | 5.07 | 8.6 | 0.034 | 0.2525 | 0.0 |
| 102 | 5.11 | 8.6 | 0.033 | 0.2652 | 0.0 |
| 103 | 5.30 | 8.6 | 0.108 | 0.1783 | 0.0 |
| 104 | 5.35 | 8.6 | 0.106 | 0.1764 | 0.0 |
| 105 | 5.64 | 8.5 | 0.032 | 0.1349 | 0.0 |
| 106 | 5.79 | 8.5 | 0.022 | 0.2802 | 0.0 |
| 107 | 5.80 | 8.5 | 0.032 | 0.2771 | 0.0 |
| 108 | 5.84 | 8.5 | 0.013 | 0.4080 | 0.0 |
| 109 | 5.96 | 8.4 | 0.027 | 0.1470 | 0.0 |
| 110 | 6.13 | 8.4 | 0.027 | 0.2789 | 0.0 |
| 111 | 6.15 | 8.4 | 0.018 | 0.3335 | 0.0 |
| 112 | 6.81 | 8.2 | 0.035 | 0.1715 | 0.0 |
| 113 | 7.15 | 8.2 | 0.025 | 0.7198 | 0.0 |
| 114 | 7.30 | 8.1 | 0.056 | 0.1198 | 0.0 |
| 115 | 7.37 | 8.1 | 0.049 | 0.1352 | 0.0 |
| 116 | 7.41 | 8.1 | 0.110 | 0.1159 | 0.1 |
| 117 | 7.46 | 8.1 | 0.145 | 0.1116 | 0.1 |
| 118 | 7.67 | 8.0 | 0.028 | 0.1675 | 0.0 |
| 119 | 7.70 | 8.0 | 0.051 | 0.1301 | 0.0 |
| 120 | 7.80 | 8.0 | 0.059 | 0.1013 | 0.0 |
| 121 | 7.85 | 8.0 | 0.088 | 0.0919 | 0.0 |
| 122 | 7.95 | 8.0 | 0.096 | 0.1235 | 0.0 |
| 123 | 8.01 | 7.9 | 0.139 | 0.1288 | 0.1 |
| 124 | 8.19 | 7.9 | 0.114 | 0.1337 | 0.1 |
| 125 | 8.37 | 7.8 | 0.094 | 0.0996 | 0.0 |
| 126 | 8.47 | 7.8 | 0.190 | 0.1220 | 0.2 |
| 127 | 8.56 | 7.8 | 0.096 | 0.2267 | 0.0 |
| 128 | 8.76 | 7.7 | 0.084 | 0.1845 | 0.0 |
| 129 | 8.94 | 7.7 | 0.085 | 0.1760 | 0.0 |
| 130 | 9.13 | 7.6 | 0.131 | 0.1593 | 0.1 |
| 131 | 9.18 | 7.6 | 0.175 | 0.1403 | 0.1 |
| 132 | 9.24 | 7.6 | 0.097 | 0.1595 | 0.0 |
| 133 | 9.40 | 7.6 | 0.098 | 0.1923 | 0.0 |
| 134 | 9.76 | 7.5 | 0.116 | 0.1464 | 0.1 |
| 135 | 9.86 | 7.4 | 0.259 | 0.1071 | 0.3 |
| 136 | 10.00 | 7.4 | 0.278 | 0.1164 | 0.3 |
| 137 | 10.44 | 7.2 | 0.032 | 0.5687 | 0.0 |
| 138 | 10.94 | 7.1 | 0.073 | 0.1113 | 0.0 |
| 139 | 10.96 | 7.1 | 0.098 | 0.1397 | 0.0 |
| 140 | 11.12 | 7.0 | 0.154 | 0.1878 | 0.1 |
| 141 | 12.08 | 6.7 | 0.042 | 0.4425 | 0.0 |
| 142 | 12.81 | 6.5 | 0.314 | 0.1823 | 0.2 |
| 143 | 12.93 | 6.4 | 0.224 | 0.0976 | 0.3 |
| 144 | 13.05 | 6.4 | 0.230 | 0.1224 | 0.2 |
| 145 | 13.34 | 6.3 | 0.047 | 0.1424 | 0.0 |
| 146 | 13.39 | 6.3 | 0.040 | 0.1500 | 0.0 |
| 147 | 13.95 | 6.1 | 0.342 | 0.1836 | 0.3 |
| 148 | 14.44 | 5.9 | 0.072 | 0.1493 | 0.0 |
| 149 | 16.32 | 5.3 | 0.223 | 0.1449 | 0.2 |
| 150 | 16.51 | 5.2 | 0.397 | 0.1028 | 0.6 |
| 151 | 16.82 | 5.1 | 0.266 | 1.1328 | 0.2 |
| 152 | 17.28 | 5.0 | 0.381 | 0.3182 | 0.2 |
| 153 | 22.66 | 3.4 | 0.113 | 3.2475 | 0.0 |
| 154 | 25.01 | 2.8 | 0.079 | 0.5787 | 0.0 |
| 155 | 25.11 | 2.7 | 0.190 | 0.2177 | 0.0 |
| 156 | 26.44 | 2.4 | 0.128 | 0.4207 | 0.0 |

The heat capacity comes to 1.30 MJ/(m³ K), and the last column to 0.0892 W/(m K). The mean mode moves at 0.15 km/s and has a width of 0.15 THz, against a mean spacing between branches of 26.48/156 = 0.17 THz. Weighted by the particle conductivity, the median speed is 0.84 km/s, the median lifetime 9.1 ps and the median mean free path 8.6 nm.

#### The conductivity

Conductivities are in W/(m K). x, y and z are the Cartesian axes in which the conventional cell's unit vectors are a = (1.000, 0.001, 0.000), b = (0.100, 0.995, 0.001), c = (0.031, 0.337, 0.941).

| T (K) | xx | yy | zz | yz | xz | xy | Mean as particles | Mean between branches | Mean in total | Width ÷ frequency, capped at 100%, mean by heat capacity |
| --- | --- | --- | --- | --- | --- | --- | --- | --- | --- | --- |
| 50 | 0.530 | 0.643 | 0.600 | 0.046 | 0.009 | −0.088 | 0.546 | 0.045 | 0.591 | 0.9% |
| 100 | 0.296 | 0.356 | 0.336 | 0.019 | 0.012 | −0.056 | 0.261 | 0.068 | 0.329 | 1.6% |
| 150 | 0.233 | 0.273 | 0.262 | 0.010 | 0.015 | −0.047 | 0.174 | 0.081 | 0.256 | 2.3% |
| 200 | 0.206 | 0.235 | 0.230 | 0.006 | 0.017 | −0.043 | 0.132 | 0.092 | 0.223 | 2.9% |
| 300 | 0.184 | 0.201 | 0.203 | 0.001 | 0.020 | −0.039 | 0.089 | 0.107 | 0.196 | 4.3% |
| 400 | 0.177 | 0.188 | 0.194 | −0.002 | 0.022 | −0.037 | 0.068 | 0.119 | 0.186 | 5.6% |
| 500 | 0.176 | 0.182 | 0.192 | −0.004 | 0.023 | −0.036 | 0.054 | 0.129 | 0.183 | 6.9% |
| 600 | 0.178 | 0.180 | 0.192 | −0.006 | 0.024 | −0.035 | 0.046 | 0.138 | 0.183 | 8.3% |
| 750 | 0.183 | 0.180 | 0.195 | −0.007 | 0.025 | −0.034 | 0.037 | 0.150 | 0.186 | 10.3% |
| 900 | 0.190 | 0.183 | 0.200 | −0.008 | 0.026 | −0.033 | 0.031 | 0.160 | 0.191 | 12.3% |

At 300 K the principal values are 0.148, 0.203 and 0.237, and the terms between branches give 54% of the mean. From 300 to 600 K the mean goes as T to the power −0.10, where particles with a classical heat capacity would give −1. The value at 50 K hangs on few modes, and is the least sure.

With the heat capacity C, the mean conductivity gives the diffusivity κ/C, which sets how fast a change of temperature spreads, and the effusivity √(κC), which sets how much heat a surface takes up.

| T (K) | κ (W/(m K)) | C (MJ/(m³ K)) | Diffusivity (mm²/s) | Effusivity (W √s/(m² K)) |
| --- | --- | --- | --- | --- |
| 100 | 0.329 | 0.936 | 0.352 | 550 |
| 300 | 0.196 | 1.30 | 0.151 | 500 |
| 600 | 0.183 | 1.38 | 0.133 | 500 |

#### Which phonons carry it

| Frequency (THz) | Particle conductivity at 300 K (mW/(m K)) |
| --- | --- |
| 0.00 to 1.32 | 79.3 |
| 1.32 to 2.65 | 4.2 |
| 2.65 to 3.97 | 1.1 |
| 3.97 to 5.29 | 0.5 |
| 5.29 to 6.62 | 0.1 |
| 6.62 to 7.94 | 0.3 |
| 7.94 to 9.27 | 0.7 |
| 9.27 to 10.59 | 0.7 |
| 10.59 to 11.91 | 0.1 |
| 11.91 to 13.24 | 0.8 |
| 13.24 to 14.56 | 0.3 |
| 14.56 to 15.88 | 0.0 |
| 15.88 to 17.21 | 0.9 |
| 17.21 to 18.53 | 0.2 |
| 18.53 to 19.86 | 0.0 |
| 19.86 to 21.18 | 0.0 |
| 21.18 to 22.50 | 0.0 |
| 22.50 to 23.83 | 0.0 |
| 23.83 to 25.15 | 0.0 |
| 25.15 to 26.47 | 0.0 |

| Mean free path up to (nm) | Share of the particle conductivity |
| --- | --- |
| 0.12 | 1.0% |
| 0.24 | 3.4% |
| 0.48 | 8.1% |
| 0.96 | 16.3% |
| 1.9 | 28.2% |
| 3.9 | 37.7% |
| 7.7 | 48.6% |
| 15 | 65.8% |
| 31 | 88.4% |

Walls a distance L apart add a rate of about v/L to each mode. This is the mean conductivity with them, taking the terms between branches as unchanged, beside that of an isotopically pure crystal.

| T (K) | Large crystal | L = 10 nm | L = 30 nm | L = 100 nm | L = 1,000 nm | No isotopes |
| --- | --- | --- | --- | --- | --- | --- |
| 100 | 0.329 | 0.165 | 0.214 | 0.267 | 0.319 | 0.331 |
| 300 | 0.196 | 0.159 | 0.175 | 0.187 | 0.195 | 0.198 |
| 600 | 0.183 | 0.170 | 0.177 | 0.181 | 0.183 | 0.184 |

#### Convergence

At 300 K, as means over directions in W/(m K):

| Run | Wave vectors | Range of the constants (Å) | As particles | Between branches | Total |
| --- | --- | --- | --- | --- | --- |
| Main | 80 | 6.73 | 0.089 | 0.107 | 0.196 |
| Coarser mesh | 36 | 6.73 | 0.080 | 0.105 | 0.185 |
| Coarser mesh and shorter range | 36 | 5.52 | 0.072 | 0.106 | 0.178 |

The bar below also uses the test against r²SCAN+rVV10 that was made for the thermal expansion, in which the potential's harmonic forces were 0.99 times DFT's, and its anharmonic ones 1.00 times.

The runs' differences give an error bar on the mean at 300 K. Where the finer mesh gives more, what a mesh misses is taken to go as its spacing. The particle part goes as the harmonic constants to the power 3.5, over the square of the cubic ones, and the coherence roughly as the root of the harmonic ones. Scaling each set to match DFT's forces gives the last two rows.

| Source | Arithmetic | Change (W/(m K)) |
| --- | --- | --- |
| Mesh, carried on to an endless one | (0.196 − 0.185)/(∛(80/36) − 1) | 0.036 |
| Range of the constants | 0.178 − 0.185 | −0.007 |
| The potential against DFT, in the particle part | 0.089 × (1.00²/0.99^3.5 − 1) | 0.003 |
| The potential against DFT, in the coherence | 0.107 × (1/√0.99 − 1) | 0.001 |

The root of the sum of their squares is 0.037 W/(m K).

A finite mesh misses the longest sound waves, and relaxation times treat collisions that keep the crystal momentum as if they resisted the flow. Both tend to make the value too low, and leaving out four-phonon scattering and defects makes it too high.

### Ordering F1-20

The structure (52 atoms in the primitive cell) is at rest in the potential, and its harmonic constants come from a supercell of 1456 atoms.

#### How anharmonic it is

Six supercells were drawn at each temperature from the harmonic phonons' own distribution of displacements, with zero-point motion and without modes under 0.3 THz. The measure is the rms of the force that the harmonic constants miss, over the rms of the whole force. The test's supercell is smaller than the phonons', and has harmonic constants of its own. Perturbation theory is taken here to be rough where that passes 0.4.

| T (K) | All atoms | O | Al | Cr | Ga | Br | Ag |
| --- | --- | --- | --- | --- | --- | --- | --- |
| 100 | 0.188 | 0.166 | 0.185 | 0.166 | 0.221 | 0.197 | 0.318 |
| 300 | 0.319 | 0.204 | 0.291 | 0.225 | 0.310 | 0.390 | 0.588 |
| 600 | 0.441 | 0.311 | 0.345 | 0.304 | 0.387 | 0.518 | 0.654 |

#### Third-order force constants

Each atom of the primitive cell was moved by ±0.03 Å along each axis, together with each atom within 6.75 Å of it, in a supercell of 104 atoms. That took 80,496 supercells. From the force F on a third atom, Φ = −[F(+,+) − F(+,−) − F(−,+) + F(−,−)]/(4h²), where h is the step. The constants were kept for the 50,512 ordered sets of three atoms, the first in the primitive cell, that all lie within that range of one another. They should not depend on the order of the three, and averaging over the orders changed them by 0.35%. They should also sum to zero over any one atom, since moving the whole crystal costs nothing. The cut-off breaks that rule slightly, and restoring it changed them by 0.32%.

#### Widths

A mode decays into two others, or merges with one, at a rate given by the golden rule, and its width is that rate over 2π. The sum runs over a mesh of 80 wave vectors, of which 42 are distinct, with tetrahedra for the conservation of energy. Natural isotopes add a width that doesn't depend on temperature. Widths here are full widths in THz, and a lifetime is τ = 1/(2π × width). These are the optical modes at Γ. The rule fails for a mode that is wider than its frequency, and overstates the isotopes' width in a flat branch. No separate long-range electric term is added to the phonons, so the splitting of longitudinal from transverse optical modes is missing at Γ and rough near it.

| Mode | THz | Width at 100 K | 300 K | 600 K | From isotopes | Lifetime at 300 K (ps) |
| --- | --- | --- | --- | --- | --- | --- |
| 4 | 0.38 | 0.0132 | 0.0405 | 0.0812 | 0.0000 | 3.93 |
| 5 | 0.48 | 0.0079 | 0.0247 | 0.0496 | 0.0000 | 6.44 |
| 6 | 0.61 | 0.0150 | 0.0469 | 0.0942 | 0.0001 | 3.39 |
| 7 | 0.63 | 0.0122 | 0.0385 | 0.0774 | 0.0000 | 4.13 |
| 8 | 0.69 | 0.0120 | 0.0379 | 0.0761 | 0.0000 | 4.20 |
| 9 | 0.70 | 0.0168 | 0.0517 | 0.1036 | 0.0001 | 3.08 |
| 10 | 0.74 | 0.0157 | 0.0495 | 0.0995 | 0.0001 | 3.21 |
| 11 | 0.75 | 0.0135 | 0.0414 | 0.0829 | 0.0000 | 3.84 |
| 12 | 0.76 | 0.0122 | 0.0379 | 0.0761 | 0.0001 | 4.19 |
| 13 | 0.79 | 0.0142 | 0.0447 | 0.0898 | 0.0001 | 3.55 |
| 14 | 0.80 | 0.0165 | 0.0511 | 0.1025 | 0.0001 | 3.11 |
| 15 | 0.88 | 0.0331 | 0.1026 | 0.2058 | 0.0000 | 1.55 |
| 16 | 0.92 | 0.0202 | 0.0626 | 0.1256 | 0.0000 | 2.54 |
| 17 | 0.94 | 0.0308 | 0.0967 | 0.1945 | 0.0001 | 1.64 |
| 18 | 1.04 | 0.0383 | 0.1196 | 0.2401 | 0.0001 | 1.33 |
| 19 | 1.10 | 0.0312 | 0.0959 | 0.1923 | 0.0001 | 1.66 |
| 20 | 1.13 | 0.0175 | 0.0544 | 0.1093 | 0.0001 | 2.92 |
| 21 | 1.17 | 0.0198 | 0.0613 | 0.1231 | 0.0001 | 2.59 |
| 22 | 1.19 | 0.0287 | 0.0896 | 0.1800 | 0.0002 | 1.77 |
| 23 | 1.22 | 0.0216 | 0.0666 | 0.1336 | 0.0001 | 2.39 |
| 24 | 1.26 | 0.0291 | 0.0900 | 0.1805 | 0.0002 | 1.76 |
| 25 | 1.30 | 0.0227 | 0.0700 | 0.1405 | 0.0004 | 2.26 |
| 26 | 1.32 | 0.0260 | 0.0801 | 0.1606 | 0.0004 | 1.98 |
| 27 | 1.35 | 0.0325 | 0.1009 | 0.2026 | 0.0003 | 1.57 |
| 28 | 1.37 | 0.0326 | 0.1001 | 0.2008 | 0.0004 | 1.58 |
| 29 | 1.40 | 0.0323 | 0.0998 | 0.2002 | 0.0006 | 1.59 |
| 30 | 1.44 | 0.0323 | 0.0998 | 0.2003 | 0.0004 | 1.59 |
| 31 | 1.46 | 0.0370 | 0.1140 | 0.2285 | 0.0004 | 1.39 |
| 32 | 1.48 | 0.0303 | 0.0933 | 0.1872 | 0.0006 | 1.69 |
| 33 | 1.48 | 0.0284 | 0.0879 | 0.1764 | 0.0007 | 1.80 |
| 34 | 1.53 | 0.0320 | 0.0991 | 0.1990 | 0.0004 | 1.60 |
| 35 | 1.56 | 0.0531 | 0.1656 | 0.3325 | 0.0004 | 0.959 |
| 36 | 1.57 | 0.0354 | 0.1097 | 0.2202 | 0.0006 | 1.44 |
| 37 | 1.59 | 0.0396 | 0.1224 | 0.2455 | 0.0002 | 1.30 |
| 38 | 1.66 | 0.0689 | 0.2145 | 0.4307 | 0.0002 | 0.741 |
| 39 | 1.68 | 0.0322 | 0.0992 | 0.1990 | 0.0002 | 1.60 |
| 40 | 1.69 | 0.0420 | 0.1291 | 0.2589 | 0.0008 | 1.23 |
| 41 | 1.71 | 0.0422 | 0.1296 | 0.2598 | 0.0008 | 1.22 |
| 42 | 1.77 | 0.0319 | 0.0986 | 0.1979 | 0.0005 | 1.61 |
| 43 | 1.89 | 0.0498 | 0.1539 | 0.3088 | 0.0006 | 1.03 |
| 44 | 1.95 | 0.0641 | 0.1971 | 0.3953 | 0.0002 | 0.807 |
| 45 | 1.98 | 0.0587 | 0.1811 | 0.3634 | 0.0010 | 0.874 |
| 46 | 2.04 | 0.0420 | 0.1300 | 0.2610 | 0.0007 | 1.22 |
| 47 | 2.21 | 0.0463 | 0.1413 | 0.2832 | 0.0018 | 1.11 |
| 48 | 2.31 | 0.0634 | 0.1935 | 0.3879 | 0.0014 | 0.817 |
| 49 | 2.33 | 0.0662 | 0.1997 | 0.3997 | 0.0007 | 0.794 |
| 50 | 2.39 | 0.0333 | 0.1017 | 0.2040 | 0.0019 | 1.54 |
| 51 | 2.41 | 0.0910 | 0.2732 | 0.5467 | 0.0011 | 0.580 |
| 52 | 2.47 | 0.0688 | 0.2066 | 0.4133 | 0.0001 | 0.770 |
| 53 | 2.52 | 0.0517 | 0.1562 | 0.3128 | 0.0026 | 1.00 |
| 54 | 2.55 | 0.0650 | 0.1958 | 0.3919 | 0.0025 | 0.802 |
| 55 | 2.58 | 0.0442 | 0.1363 | 0.2735 | 0.0006 | 1.16 |
| 56 | 2.60 | 0.0695 | 0.2082 | 0.4164 | 0.0020 | 0.757 |
| 57 | 2.64 | 0.0561 | 0.1690 | 0.3385 | 0.0014 | 0.934 |
| 58 | 2.66 | 0.0620 | 0.1893 | 0.3800 | 0.0019 | 0.832 |
| 59 | 2.67 | 0.0340 | 0.1036 | 0.2076 | 0.0010 | 1.52 |
| 60 | 2.71 | 0.0423 | 0.1282 | 0.2568 | 0.0006 | 1.24 |
| 61 | 2.77 | 0.1004 | 0.3009 | 0.6023 | 0.0048 | 0.521 |
| 62 | 2.77 | 0.0496 | 0.1522 | 0.3055 | 0.0008 | 1.04 |
| 63 | 2.82 | 0.0277 | 0.0839 | 0.1681 | 0.0008 | 1.88 |
| 64 | 2.89 | 0.0290 | 0.0901 | 0.1809 | 0.0053 | 1.67 |
| 65 | 2.91 | 0.0548 | 0.1860 | 0.3771 | 0.0028 | 0.843 |
| 66 | 2.94 | 0.0231 | 0.0751 | 0.1517 | 0.0000 | 2.12 |
| 67 | 3.02 | 0.0329 | 0.1048 | 0.2119 | 0.0032 | 1.47 |
| 68 | 3.05 | 0.0249 | 0.0808 | 0.1636 | 0.0000 | 1.97 |
| 69 | 3.09 | 0.0326 | 0.0993 | 0.1990 | 0.0033 | 1.55 |
| 70 | 3.11 | 0.0380 | 0.1195 | 0.2409 | 0.0026 | 1.30 |
| 71 | 3.18 | 0.0570 | 0.1709 | 0.3419 | 0.0039 | 0.910 |
| 72 | 3.21 | 0.0632 | 0.1953 | 0.3923 | 0.0056 | 0.792 |
| 73 | 3.22 | 0.0385 | 0.1183 | 0.2374 | 0.0021 | 1.32 |
| 74 | 3.25 | 0.0602 | 0.1802 | 0.3605 | 0.0094 | 0.839 |
| 75 | 3.29 | 0.0484 | 0.1447 | 0.2895 | 0.0309 | 0.906 |
| 76 | 3.31 | 0.0282 | 0.0870 | 0.1748 | 0.0000 | 1.83 |
| 77 | 3.42 | 0.0514 | 0.1531 | 0.3066 | 0.0061 | 1.000 |
| 78 | 3.44 | 0.0428 | 0.1297 | 0.2605 | 0.0307 | 0.992 |
| 79 | 3.46 | 0.0325 | 0.0978 | 0.1964 | 0.0072 | 1.52 |
| 80 | 3.51 | 0.0372 | 0.1119 | 0.2240 | 0.0024 | 1.39 |
| 81 | 3.66 | 0.0386 | 0.1196 | 0.2408 | 0.0026 | 1.30 |
| 82 | 3.75 | 0.0565 | 0.1765 | 0.3550 | 0.0056 | 0.874 |
| 83 | 3.78 | 0.0448 | 0.1347 | 0.2697 | 0.0038 | 1.15 |
| 84 | 3.83 | 0.0458 | 0.1412 | 0.2841 | 0.0057 | 1.08 |
| 85 | 3.86 | 0.0351 | 0.1072 | 0.2150 | 0.0102 | 1.36 |
| 86 | 3.93 | 0.0409 | 0.1377 | 0.2797 | 0.0109 | 1.07 |
| 87 | 4.17 | 0.0207 | 0.0684 | 0.1386 | 0.0039 | 2.20 |
| 88 | 4.18 | 0.0382 | 0.1158 | 0.2320 | 0.0004 | 1.37 |
| 89 | 4.24 | 0.0312 | 0.0990 | 0.1997 | 0.0218 | 1.32 |
| 90 | 4.26 | 0.0362 | 0.1119 | 0.2249 | 0.0007 | 1.41 |
| 91 | 4.36 | 0.0430 | 0.1399 | 0.2835 | 0.0083 | 1.07 |
| 92 | 4.42 | 0.0388 | 0.1201 | 0.2414 | 0.0060 | 1.26 |
| 93 | 4.47 | 0.0268 | 0.0839 | 0.1690 | 0.0137 | 1.63 |
| 94 | 4.54 | 0.0300 | 0.0910 | 0.1826 | 0.0716 | 0.979 |
| 95 | 4.64 | 0.0460 | 0.1383 | 0.2770 | 0.0066 | 1.10 |
| 96 | 4.69 | 0.0212 | 0.0641 | 0.1287 | 0.0270 | 1.75 |
| 97 | 4.79 | 0.0627 | 0.1898 | 0.3811 | 0.0000 | 0.839 |
| 98 | 4.88 | 0.0540 | 0.1566 | 0.3125 | 0.0120 | 0.944 |
| 99 | 4.93 | 0.0197 | 0.0609 | 0.1225 | 0.0381 | 1.61 |
| 100 | 4.95 | 0.0395 | 0.1208 | 0.2428 | 0.0121 | 1.20 |
| 101 | 5.09 | 0.0748 | 0.2134 | 0.4254 | 0.0000 | 0.746 |
| 102 | 5.13 | 0.0844 | 0.2383 | 0.4739 | 0.0000 | 0.668 |
| 103 | 5.30 | 0.0610 | 0.1725 | 0.3434 | 0.0336 | 0.772 |
| 104 | 5.36 | 0.0561 | 0.1598 | 0.3180 | 0.0237 | 0.868 |
| 105 | 5.65 | 0.0266 | 0.0814 | 0.1635 | 0.0377 | 1.34 |
| 106 | 5.77 | 0.0420 | 0.1248 | 0.2539 | 0.0000 | 1.28 |
| 107 | 5.82 | 0.0402 | 0.1256 | 0.2623 | 0.0030 | 1.24 |
| 108 | 5.84 | 0.0273 | 0.1627 | 0.4458 | 0.0441 | 0.770 |
| 109 | 5.96 | 0.0149 | 0.0446 | 0.0897 | 0.1062 | 1.06 |
| 110 | 6.28 | 0.0201 | 0.0748 | 0.1543 | 0.0593 | 1.19 |
| 111 | 6.29 | 0.0209 | 0.0802 | 0.1660 | 0.4145 | 0.322 |
| 112 | 6.80 | 0.0299 | 0.0921 | 0.1852 | 0.0691 | 0.987 |
| 113 | 7.13 | 0.0605 | 0.2284 | 0.4759 | 0.0000 | 0.697 |
| 114 | 7.29 | 0.0256 | 0.0740 | 0.1477 | 0.0000 | 2.15 |
| 115 | 7.37 | 0.0305 | 0.0858 | 0.1709 | 0.0121 | 1.62 |
| 116 | 7.39 | 0.0209 | 0.0610 | 0.1220 | 0.0310 | 1.73 |
| 117 | 7.45 | 0.0260 | 0.0787 | 0.1589 | 0.0209 | 1.60 |
| 118 | 7.68 | 0.0246 | 0.0699 | 0.1396 | 0.0403 | 1.44 |
| 119 | 7.69 | 0.0273 | 0.0812 | 0.1629 | 0.0000 | 1.96 |
| 120 | 7.84 | 0.0318 | 0.0953 | 0.1930 | 0.0252 | 1.32 |
| 121 | 7.85 | 0.0384 | 0.1127 | 0.2276 | 0.0161 | 1.24 |
| 122 | 7.97 | 0.0222 | 0.0856 | 0.1853 | 0.0000 | 1.86 |
| 123 | 8.03 | 0.0393 | 0.1146 | 0.2302 | 0.0424 | 1.01 |
| 124 | 8.22 | 0.0289 | 0.0886 | 0.1813 | 0.0311 | 1.33 |
| 125 | 8.39 | 0.0257 | 0.0823 | 0.1671 | 0.0316 | 1.40 |
| 126 | 8.65 | 0.0413 | 0.1086 | 0.2147 | 0.1094 | 0.730 |
| 127 | 8.71 | 0.0369 | 0.1005 | 0.2002 | 0.0651 | 0.961 |
| 128 | 8.78 | 0.0381 | 0.1043 | 0.2069 | 0.0866 | 0.834 |
| 129 | 8.94 | 0.0347 | 0.0967 | 0.1924 | 0.0307 | 1.25 |
| 130 | 9.01 | 0.0368 | 0.1022 | 0.2035 | 0.0586 | 0.990 |
| 131 | 9.06 | 0.0281 | 0.0793 | 0.1591 | 0.0315 | 1.44 |
| 132 | 9.17 | 0.0319 | 0.0892 | 0.1780 | 0.0009 | 1.77 |
| 133 | 9.21 | 0.0359 | 0.0965 | 0.1914 | 0.0151 | 1.43 |
| 134 | 9.37 | 0.0379 | 0.1333 | 0.2807 | 0.0028 | 1.17 |
| 135 | 9.54 | 0.0354 | 0.1254 | 0.2586 | 0.0197 | 1.10 |
| 136 | 9.79 | 0.0216 | 0.0604 | 0.1201 | 0.0000 | 2.63 |
| 137 | 10.45 | 0.0647 | 0.1580 | 0.3087 | 0.0016 | 0.997 |
| 138 | 10.59 | 0.1214 | 0.3210 | 0.6426 | 0.0035 | 0.490 |
| 139 | 10.63 | 0.0891 | 0.2152 | 0.4219 | 0.0002 | 0.739 |
| 140 | 11.05 | 0.0625 | 0.1950 | 0.3951 | 0.0062 | 0.791 |
| 141 | 12.07 | 0.1720 | 0.3684 | 0.7059 | 0.0000 | 0.432 |
| 142 | 12.94 | 0.0660 | 0.1713 | 0.3395 | 0.0081 | 0.887 |
| 143 | 12.97 | 0.0499 | 0.1337 | 0.2647 | 0.0117 | 1.09 |
| 144 | 13.01 | 0.0408 | 0.1098 | 0.2178 | 0.0162 | 1.26 |
| 145 | 13.83 | 0.0651 | 0.1615 | 0.3166 | 0.0138 | 0.908 |
| 146 | 13.94 | 0.0307 | 0.0776 | 0.1525 | 0.0000 | 2.05 |
| 147 | 14.08 | 0.0413 | 0.1104 | 0.2185 | 0.0029 | 1.40 |
| 148 | 14.44 | 0.0234 | 0.0670 | 0.1344 | 0.0000 | 2.37 |
| 149 | 16.39 | 0.1457 | 0.2791 | 0.5212 | 0.1079 | 0.411 |
| 150 | 16.47 | 0.1062 | 0.2033 | 0.3793 | 0.0430 | 0.646 |
| 151 | 16.86 | 0.0424 | 0.1408 | 0.2986 | 0.1002 | 0.661 |
| 152 | 17.40 | 0.1120 | 0.2104 | 0.3915 | 0.0038 | 0.743 |
| 153 | 22.62 | 0.0447 | 0.0724 | 0.1277 | the rule fails | none |
| 154 | 24.77 | 0.0158 | 0.0223 | 0.0377 | 0.0000 | 7.14 |
| 155 | 24.88 | 0.0129 | 0.0175 | 0.0291 | 0.1722 | 0.839 |
| 156 | 26.38 | 0.0007 | 0.0012 | 0.0021 | 0.0000 | 132 |

Over the whole mesh at 300 K, with the branches numbered by frequency and the means weighted by heat capacity:

| Branch | Mean THz | Heat capacity (kJ/(m³ K)) | Mean speed (km/s) | Mean width (THz) | Particle conductivity (mW/(m K)) |
| --- | --- | --- | --- | --- | --- |
| 1 | 0.36 | 9.0 | 0.528 | 0.0208 | 19.1 |
| 2 | 0.40 | 9.0 | 0.576 | 0.0227 | 19.8 |
| 3 | 0.46 | 9.0 | 0.467 | 0.0266 | 5.7 |
| 4 | 0.50 | 9.1 | 0.457 | 0.0302 | 7.7 |
| 5 | 0.54 | 9.1 | 0.372 | 0.0312 | 4.1 |
| 6 | 0.58 | 9.1 | 0.243 | 0.0350 | 1.5 |
| 7 | 0.61 | 9.1 | 0.271 | 0.0366 | 1.6 |
| 8 | 0.65 | 9.1 | 0.301 | 0.0384 | 1.6 |
| 9 | 0.70 | 9.1 | 0.277 | 0.0413 | 1.3 |
| 10 | 0.72 | 9.1 | 0.250 | 0.0431 | 0.9 |
| 11 | 0.76 | 9.1 | 0.286 | 0.0478 | 1.1 |
| 12 | 0.79 | 9.1 | 0.295 | 0.0502 | 1.1 |
| 13 | 0.84 | 9.1 | 0.308 | 0.0553 | 1.1 |
| 14 | 0.86 | 9.1 | 0.321 | 0.0574 | 1.2 |
| 15 | 0.93 | 9.1 | 0.207 | 0.0764 | 0.4 |
| 16 | 0.96 | 9.1 | 0.260 | 0.0796 | 0.7 |
| 17 | 0.99 | 9.1 | 0.307 | 0.0827 | 0.7 |
| 18 | 1.04 | 9.1 | 0.263 | 0.0844 | 0.6 |
| 19 | 1.07 | 9.1 | 0.255 | 0.0918 | 0.5 |
| 20 | 1.10 | 9.1 | 0.240 | 0.0823 | 0.5 |
| 21 | 1.14 | 9.1 | 0.273 | 0.0763 | 0.6 |
| 22 | 1.17 | 9.1 | 0.219 | 0.0868 | 0.3 |
| 23 | 1.20 | 9.1 | 0.211 | 0.0790 | 0.4 |
| 24 | 1.24 | 9.1 | 0.260 | 0.0735 | 0.6 |
| 25 | 1.27 | 9.1 | 0.259 | 0.0795 | 0.6 |
| 26 | 1.30 | 9.1 | 0.203 | 0.0806 | 0.3 |
| 27 | 1.33 | 9.1 | 0.238 | 0.0831 | 0.4 |
| 28 | 1.36 | 9.1 | 0.249 | 0.0930 | 0.5 |
| 29 | 1.39 | 9.1 | 0.201 | 0.0906 | 0.3 |
| 30 | 1.41 | 9.1 | 0.181 | 0.0893 | 0.3 |
| 31 | 1.44 | 9.1 | 0.185 | 0.0913 | 0.3 |
| 32 | 1.46 | 9.1 | 0.169 | 0.0971 | 0.2 |
| 33 | 1.49 | 9.1 | 0.192 | 0.1090 | 0.2 |
| 34 | 1.52 | 9.1 | 0.249 | 0.1195 | 0.3 |
| 35 | 1.55 | 9.1 | 0.238 | 0.1161 | 0.3 |
| 36 | 1.58 | 9.0 | 0.196 | 0.1217 | 0.2 |
| 37 | 1.61 | 9.0 | 0.219 | 0.1263 | 0.2 |
| 38 | 1.63 | 9.0 | 0.212 | 0.1575 | 0.2 |
| 39 | 1.67 | 9.0 | 0.092 | 0.1417 | 0.0 |
| 40 | 1.69 | 9.0 | 0.111 | 0.1388 | 0.1 |
| 41 | 1.71 | 9.0 | 0.164 | 0.1344 | 0.1 |
| 42 | 1.75 | 9.0 | 0.219 | 0.1251 | 0.2 |
| 43 | 1.87 | 9.0 | 0.125 | 0.1558 | 0.1 |
| 44 | 1.92 | 9.0 | 0.141 | 0.1555 | 0.1 |
| 45 | 1.97 | 9.0 | 0.137 | 0.1682 | 0.1 |
| 46 | 2.03 | 9.0 | 0.136 | 0.1494 | 0.1 |
| 47 | 2.21 | 9.0 | 0.083 | 0.1295 | 0.0 |
| 48 | 2.31 | 9.0 | 0.092 | 0.1521 | 0.0 |
| 49 | 2.35 | 9.0 | 0.138 | 0.2074 | 0.1 |
| 50 | 2.40 | 9.0 | 0.115 | 0.1502 | 0.1 |
| 51 | 2.44 | 9.0 | 0.130 | 0.2169 | 0.1 |
| 52 | 2.49 | 9.0 | 0.075 | 0.2165 | 0.0 |
| 53 | 2.51 | 9.0 | 0.088 | 0.1797 | 0.0 |
| 54 | 2.55 | 9.0 | 0.082 | 0.2067 | 0.0 |
| 55 | 2.59 | 9.0 | 0.065 | 0.2048 | 0.0 |
| 56 | 2.62 | 9.0 | 0.095 | 0.1810 | 0.0 |
| 57 | 2.65 | 9.0 | 0.070 | 0.1542 | 0.0 |
| 58 | 2.67 | 9.0 | 0.070 | 0.1681 | 0.0 |
| 59 | 2.69 | 9.0 | 0.071 | 0.1459 | 0.0 |
| 60 | 2.72 | 9.0 | 0.078 | 0.1478 | 0.0 |
| 61 | 2.75 | 9.0 | 0.085 | 0.1676 | 0.0 |
| 62 | 2.76 | 9.0 | 0.076 | 0.2093 | 0.0 |
| 63 | 2.80 | 8.9 | 0.133 | 0.1030 | 0.1 |
| 64 | 2.88 | 8.9 | 0.070 | 0.0951 | 0.0 |
| 65 | 2.89 | 8.9 | 0.090 | 0.1346 | 0.0 |
| 66 | 2.95 | 8.9 | 0.070 | 0.0809 | 0.0 |
| 67 | 3.00 | 8.9 | 0.083 | 0.0908 | 0.0 |
| 68 | 3.03 | 8.9 | 0.057 | 0.0949 | 0.0 |
| 69 | 3.08 | 8.9 | 0.115 | 0.0981 | 0.1 |
| 70 | 3.12 | 8.9 | 0.081 | 0.1453 | 0.0 |
| 71 | 3.18 | 8.9 | 0.062 | 0.1710 | 0.0 |
| 72 | 3.20 | 8.9 | 0.047 | 0.1753 | 0.0 |
| 73 | 3.23 | 8.9 | 0.054 | 0.1590 | 0.0 |
| 74 | 3.26 | 8.9 | 0.037 | 0.1378 | 0.0 |
| 75 | 3.29 | 8.9 | 0.028 | 0.1682 | 0.0 |
| 76 | 3.36 | 8.9 | 0.160 | 0.1269 | 0.1 |
| 77 | 3.41 | 8.9 | 0.069 | 0.1476 | 0.0 |
| 78 | 3.44 | 8.9 | 0.065 | 0.1458 | 0.0 |
| 79 | 3.46 | 8.9 | 0.081 | 0.1288 | 0.0 |
| 80 | 3.51 | 8.9 | 0.176 | 0.1181 | 0.2 |
| 81 | 3.67 | 8.8 | 0.105 | 0.1107 | 0.1 |
| 82 | 3.74 | 8.8 | 0.158 | 0.1505 | 0.1 |
| 83 | 3.79 | 8.8 | 0.183 | 0.1654 | 0.1 |
| 84 | 3.83 | 8.8 | 0.131 | 0.1414 | 0.1 |
| 85 | 3.86 | 8.8 | 0.080 | 0.1412 | 0.0 |
| 86 | 3.93 | 8.8 | 0.070 | 0.1330 | 0.0 |
| 87 | 4.15 | 8.8 | 0.094 | 0.1200 | 0.0 |
| 88 | 4.20 | 8.8 | 0.077 | 0.1081 | 0.0 |
| 89 | 4.24 | 8.8 | 0.076 | 0.1067 | 0.0 |
| 90 | 4.29 | 8.7 | 0.111 | 0.1139 | 0.1 |
| 91 | 4.36 | 8.7 | 0.133 | 0.1377 | 0.1 |
| 92 | 4.43 | 8.7 | 0.078 | 0.1159 | 0.0 |
| 93 | 4.48 | 8.7 | 0.130 | 0.1047 | 0.1 |
| 94 | 4.54 | 8.7 | 0.035 | 0.1355 | 0.0 |
| 95 | 4.64 | 8.7 | 0.091 | 0.1327 | 0.0 |
| 96 | 4.68 | 8.7 | 0.058 | 0.1114 | 0.0 |
| 97 | 4.81 | 8.7 | 0.065 | 0.2000 | 0.0 |
| 98 | 4.89 | 8.6 | 0.052 | 0.1911 | 0.0 |
| 99 | 4.93 | 8.6 | 0.057 | 0.1045 | 0.0 |
| 100 | 4.95 | 8.6 | 0.046 | 0.1578 | 0.0 |
| 101 | 5.07 | 8.6 | 0.031 | 0.3158 | 0.0 |
| 102 | 5.12 | 8.6 | 0.032 | 0.2898 | 0.0 |
| 103 | 5.31 | 8.6 | 0.090 | 0.1762 | 0.0 |
| 104 | 5.35 | 8.6 | 0.095 | 0.1875 | 0.0 |
| 105 | 5.64 | 8.5 | 0.035 | 0.1324 | 0.0 |
| 106 | 5.78 | 8.5 | 0.043 | 0.1824 | 0.0 |
| 107 | 5.81 | 8.5 | 0.057 | 0.1335 | 0.0 |
| 108 | 5.84 | 8.5 | 0.013 | 0.3921 | 0.0 |
| 109 | 5.96 | 8.4 | 0.027 | 0.1313 | 0.0 |
| 110 | 6.29 | 8.4 | 0.018 | 0.3306 | 0.0 |
| 111 | 6.29 | 8.4 | 0.013 | 0.4505 | 0.0 |
| 112 | 6.81 | 8.2 | 0.038 | 0.1644 | 0.0 |
| 113 | 7.14 | 8.2 | 0.037 | 0.5040 | 0.0 |
| 114 | 7.30 | 8.1 | 0.045 | 0.1433 | 0.0 |
| 115 | 7.39 | 8.1 | 0.080 | 0.1073 | 0.0 |
| 116 | 7.41 | 8.1 | 0.119 | 0.1219 | 0.1 |
| 117 | 7.47 | 8.1 | 0.174 | 0.1075 | 0.2 |
| 118 | 7.68 | 8.0 | 0.029 | 0.1677 | 0.0 |
| 119 | 7.70 | 8.0 | 0.041 | 0.1205 | 0.0 |
| 120 | 7.83 | 8.0 | 0.058 | 0.1223 | 0.0 |
| 121 | 7.85 | 8.0 | 0.093 | 0.1277 | 0.0 |
| 122 | 7.98 | 8.0 | 0.043 | 0.1901 | 0.0 |
| 123 | 8.03 | 7.9 | 0.122 | 0.1447 | 0.1 |
| 124 | 8.23 | 7.9 | 0.083 | 0.1327 | 0.0 |
| 125 | 8.40 | 7.8 | 0.094 | 0.1198 | 0.0 |
| 126 | 8.65 | 7.8 | 0.080 | 0.1972 | 0.0 |
| 127 | 8.71 | 7.8 | 0.165 | 0.1373 | 0.1 |
| 128 | 8.79 | 7.7 | 0.085 | 0.1530 | 0.0 |
| 129 | 8.93 | 7.7 | 0.097 | 0.1199 | 0.0 |
| 130 | 9.02 | 7.7 | 0.050 | 0.1807 | 0.0 |
| 131 | 9.05 | 7.7 | 0.049 | 0.1748 | 0.0 |
| 132 | 9.21 | 7.6 | 0.140 | 0.1358 | 0.1 |
| 133 | 9.30 | 7.6 | 0.305 | 0.1580 | 0.3 |
| 134 | 9.39 | 7.6 | 0.176 | 0.1513 | 0.2 |
| 135 | 9.52 | 7.5 | 0.231 | 0.1252 | 0.2 |
| 136 | 9.86 | 7.4 | 0.219 | 0.1600 | 0.2 |
| 137 | 10.43 | 7.3 | 0.049 | 0.4521 | 0.0 |
| 138 | 10.61 | 7.2 | 0.072 | 0.2814 | 0.0 |
| 139 | 10.65 | 7.2 | 0.102 | 0.1999 | 0.0 |
| 140 | 11.06 | 7.1 | 0.112 | 0.2281 | 0.0 |
| 141 | 12.08 | 6.7 | 0.035 | 0.3030 | 0.0 |
| 142 | 12.95 | 6.4 | 0.063 | 0.1607 | 0.0 |
| 143 | 12.97 | 6.4 | 0.079 | 0.1409 | 0.0 |
| 144 | 13.01 | 6.4 | 0.070 | 0.1479 | 0.0 |
| 145 | 13.83 | 6.1 | 0.062 | 0.1392 | 0.0 |
| 146 | 14.02 | 6.1 | 0.265 | 0.1178 | 0.3 |
| 147 | 14.17 | 6.0 | 0.427 | 0.1142 | 0.7 |
| 148 | 14.46 | 5.9 | 0.063 | 0.1735 | 0.0 |
| 149 | 16.39 | 5.3 | 0.239 | 0.2764 | 0.1 |
| 150 | 16.53 | 5.2 | 0.561 | 0.2396 | 1.1 |
| 151 | 16.85 | 5.1 | 0.174 | 1.1481 | 0.0 |
| 152 | 17.30 | 5.0 | 0.376 | 0.3278 | 0.2 |
| 153 | 22.65 | 3.4 | 0.110 | the rule fails | 0.0 |
| 154 | 24.81 | 2.8 | 0.223 | 0.1900 | 0.1 |
| 155 | 24.91 | 2.8 | 0.219 | 0.1446 | 0.1 |
| 156 | 26.42 | 2.4 | 0.127 | 0.4237 | 0.0 |

The heat capacity comes to 1.30 MJ/(m³ K), and the last column to 0.0847 W/(m K). The mean mode moves at 0.15 km/s and has a width of 0.15 THz, against a mean spacing between branches of 26.45/156 = 0.17 THz. Weighted by the particle conductivity, the median speed is 0.81 km/s, the median lifetime 8.1 ps and the median mean free path 6.5 nm.

#### The conductivity

Conductivities are in W/(m K). x, y and z are the Cartesian axes in which the conventional cell's unit vectors are a = (1.000, 0.002, 0.001), b = (0.101, 0.995, 0.001), c = (0.032, 0.337, 0.941).

| T (K) | xx | yy | zz | yz | xz | xy | Mean as particles | Mean between branches | Mean in total | Width ÷ frequency, capped at 100%, mean by heat capacity |
| --- | --- | --- | --- | --- | --- | --- | --- | --- | --- | --- |
| 50 | 0.502 | 0.600 | 0.570 | 0.039 | 0.003 | −0.085 | 0.513 | 0.044 | 0.557 | 0.9% |
| 100 | 0.284 | 0.337 | 0.323 | 0.014 | 0.009 | −0.055 | 0.246 | 0.069 | 0.315 | 1.7% |
| 150 | 0.225 | 0.261 | 0.254 | 0.007 | 0.013 | −0.047 | 0.165 | 0.082 | 0.247 | 2.4% |
| 200 | 0.201 | 0.227 | 0.224 | 0.003 | 0.016 | −0.043 | 0.125 | 0.092 | 0.217 | 3.0% |
| 300 | 0.181 | 0.195 | 0.199 | −0.001 | 0.020 | −0.039 | 0.085 | 0.107 | 0.192 | 4.4% |
| 400 | 0.176 | 0.183 | 0.191 | −0.004 | 0.022 | −0.037 | 0.064 | 0.119 | 0.183 | 5.8% |
| 500 | 0.175 | 0.178 | 0.189 | −0.005 | 0.024 | −0.036 | 0.052 | 0.129 | 0.181 | 7.1% |
| 600 | 0.177 | 0.176 | 0.190 | −0.006 | 0.025 | −0.035 | 0.044 | 0.138 | 0.181 | 8.5% |
| 750 | 0.183 | 0.177 | 0.194 | −0.007 | 0.026 | −0.034 | 0.035 | 0.149 | 0.185 | 10.6% |
| 900 | 0.189 | 0.180 | 0.198 | −0.008 | 0.026 | −0.033 | 0.029 | 0.160 | 0.189 | 12.7% |

At 300 K the principal values are 0.145, 0.197 and 0.234, and the terms between branches give 56% of the mean. From 300 to 600 K the mean goes as T to the power −0.08, where particles with a classical heat capacity would give −1. The value at 50 K hangs on few modes, and is the least sure.

With the heat capacity C, the mean conductivity gives the diffusivity κ/C, which sets how fast a change of temperature spreads, and the effusivity √(κC), which sets how much heat a surface takes up.

| T (K) | κ (W/(m K)) | C (MJ/(m³ K)) | Diffusivity (mm²/s) | Effusivity (W √s/(m² K)) |
| --- | --- | --- | --- | --- |
| 100 | 0.315 | 0.936 | 0.336 | 540 |
| 300 | 0.192 | 1.30 | 0.148 | 500 |
| 600 | 0.181 | 1.38 | 0.131 | 500 |

#### Which phonons carry it

| Frequency (THz) | Particle conductivity at 300 K (mW/(m K)) |
| --- | --- |
| 0.00 to 1.32 | 74.2 |
| 1.32 to 2.65 | 4.3 |
| 2.65 to 3.97 | 1.3 |
| 3.97 to 5.29 | 0.5 |
| 5.29 to 6.61 | 0.1 |
| 6.61 to 7.94 | 0.4 |
| 7.94 to 9.26 | 0.4 |
| 9.26 to 10.58 | 0.9 |
| 10.58 to 11.90 | 0.1 |
| 11.90 to 13.23 | 0.0 |
| 13.23 to 14.55 | 1.0 |
| 14.55 to 15.87 | 0.0 |
| 15.87 to 17.19 | 1.2 |
| 17.19 to 18.52 | 0.2 |
| 18.52 to 19.84 | 0.0 |
| 19.84 to 21.16 | 0.0 |
| 21.16 to 22.48 | 0.0 |
| 22.48 to 23.81 | 0.0 |
| 23.81 to 25.13 | 0.2 |
| 25.13 to 26.45 | 0.0 |

| Mean free path up to (nm) | Share of the particle conductivity |
| --- | --- |
| 0.12 | 1.0% |
| 0.24 | 3.4% |
| 0.48 | 8.8% |
| 0.96 | 17.4% |
| 1.9 | 29.3% |
| 3.9 | 39.9% |
| 7.7 | 52.2% |
| 15 | 68.4% |
| 31 | 91.2% |

Walls a distance L apart add a rate of about v/L to each mode. This is the mean conductivity with them, taking the terms between branches as unchanged, beside that of an isotopically pure crystal.

| T (K) | Large crystal | L = 10 nm | L = 30 nm | L = 100 nm | L = 1,000 nm | No isotopes |
| --- | --- | --- | --- | --- | --- | --- |
| 100 | 0.315 | 0.164 | 0.209 | 0.258 | 0.306 | 0.317 |
| 300 | 0.192 | 0.158 | 0.172 | 0.184 | 0.191 | 0.197 |
| 600 | 0.181 | 0.169 | 0.175 | 0.179 | 0.181 | 0.187 |

#### Convergence

At 300 K, as means over directions in W/(m K):

| Run | Wave vectors | Range of the constants (Å) | As particles | Between branches | Total |
| --- | --- | --- | --- | --- | --- |
| Main | 80 | 6.75 | 0.085 | 0.107 | 0.192 |
| Coarser mesh | 36 | 6.75 | 0.079 | 0.105 | 0.184 |
| Coarser mesh and shorter range | 36 | 5.54 | 0.069 | 0.107 | 0.175 |

The bar below also uses the test against r²SCAN+rVV10 that was made for the thermal expansion, in which the potential's harmonic forces were 0.99 times DFT's, and its anharmonic ones 0.99 times.

The runs' differences give an error bar on the mean at 300 K. Where the finer mesh gives more, what a mesh misses is taken to go as its spacing. The particle part goes as the harmonic constants to the power 3.5, over the square of the cubic ones, and the coherence roughly as the root of the harmonic ones. Scaling each set to match DFT's forces gives the last two rows.

| Source | Arithmetic | Change (W/(m K)) |
| --- | --- | --- |
| Mesh, carried on to an endless one | (0.192 − 0.184)/(∛(80/36) − 1) | 0.026 |
| Range of the constants | 0.175 − 0.184 | −0.009 |
| The potential against DFT, in the particle part | 0.085 × (0.99²/0.99^3.5 − 1) | 0.001 |
| The potential against DFT, in the coherence | 0.107 × (1/√0.99 − 1) | 0.001 |

The root of the sum of their squares is 0.028 W/(m K).

A finite mesh misses the longest sound waves, and relaxation times treat collisions that keep the crystal momentum as if they resisted the flow. Both tend to make the value too low, and leaving out four-phonon scattering and defects makes it too high.

### The polymorph's values

| T (K) | Mean over directions (W/(m K)) | Share from coherence between branches | Spread among orderings |
| --- | --- | --- | --- |
| 100 | 0.324 | 20% | 0.0047 |
| 200 | 0.220 | 41% | 0.0026 |
| 300 | 0.193 | 54% | 0.0022 |
| 600 | 0.181 | 75% | 0.0020 |
| 900 | 0.189 | 84% | 0.0019 |

At 300 K the mean is 0.19 ± 0.03 W/(m K). That bar is the mean's alone, and covers the mesh and the range of the third-order constants, and the potential's difference from DFT. It doesn't cover the harmonic supercell's size, four-phonon scattering, the shift of frequencies with temperature or defects, which may matter more.

At 300 K ordering F1-7 conducts 0.181, 0.185 and 0.198 W/(m K) along its conventional axes a, b and c. Half of its particle part comes from mean free paths under 7.7 nm, and grains of 30 nm would bring the average over the orderings down to 0.172 W/(m K).

The error bar is the weighted mean of the orderings' own, which are 0.031 for ordering F1-7, 0.037 for ordering F1-3 and 0.028 for ordering F1-20. The formula for the coherence counts beating within one layer, chain or molecular unit as flow, even where no force joins that unit to the next. So it can overstate the conductivity across weak bonds, and with it the mean, which the bar doesn't cover. The potential has no spins, so magnetic order, its heat capacity and its coupling to the lattice are left out. In ordering F1-7 46% of the rms force at 600 K isn't harmonic, so its values at that temperature and above are rough. For Ag in ordering F1-7 54% of the rms force isn't harmonic at 300 K, so that element's motion is rough from there. In ordering F1-3 51% of the rms force at 600 K isn't harmonic, so its values at that temperature and above are rough. For Ag in ordering F1-3 60% of the rms force isn't harmonic at 300 K, so that element's motion is rough from there. In ordering F1-20 44% of the rms force at 600 K isn't harmonic, so its values at that temperature and above are rough. For Ag in ordering F1-20 59% of the rms force isn't harmonic at 300 K, so that element's motion is rough from there. No separate long-range electric term is added to the phonons, so the splitting of longitudinal from transverse optical modes is missing at Γ and rough near it. The values are for a perfect crystal, and assume that the phase survives at each temperature.

The terms between branches here have Lorentzian lines, which overstate the pairs of modes that lie far apart in frequency. A rough test took the modes as damped oscillators instead, with 16 wave vectors, a small supercell and the widths found before. At 300 K it lowers the mean conductivity of ordering F1-7 by 6%, or 7% in the worst direction; and the mean conductivity of ordering F1-3 by 5%, or 6% in the worst direction; and the mean conductivity of ordering F1-20 by 6%, or 7% in the worst direction. So the values with Lorentzians are probably too high by about that much, which their bars don't cover.

Further known sources of error: the Lorentzian lines, which overstate the terms between branches; the mesh of k-points or wave vectors.

## Powder patterns and thermal motion of polymorph F1

DFT here is VASP in r²SCAN+rVV10.

The phonons here are calculated in the learned interatomic potential that was used for the structure search.

A powder pattern is how a laboratory would recognise the phase. The lines' places follow from the cell by Bragg's law, λ = 2d sin θ, and their strengths from the structure factor F = Σ f·exp(−2π² g·U·g)·exp(2πi g·r), summed over the atoms. Here g is the reciprocal vector of length 1/d, r an atom's place, U its tensor of mean square displacements, and f its scattering strength. For X-rays f starts at the atomic number and falls with sin θ/λ, and for neutrons it's a fixed length, which doesn't grow with the atomic number. Both come from standard tables for neutral, natural atoms. The wavelength is set to λ = 1.5406 Å (copper Kα₁) throughout.

Polymorph F1 is an ensemble of orderings. Patterns were simulated for ordering F1-7 (P-1, 52 atoms), ordering F1-3 (P1, 52 atoms) and ordering F1-20 (P1, 52 atoms), which stand for 50%, 33% and 14% of its weight at 300 K, each for itself and for any uncalculated orderings that are assigned to it. The drawn pattern is their sum with those weights. Each is a periodic ordering, so disorder within a crystal isn't included.

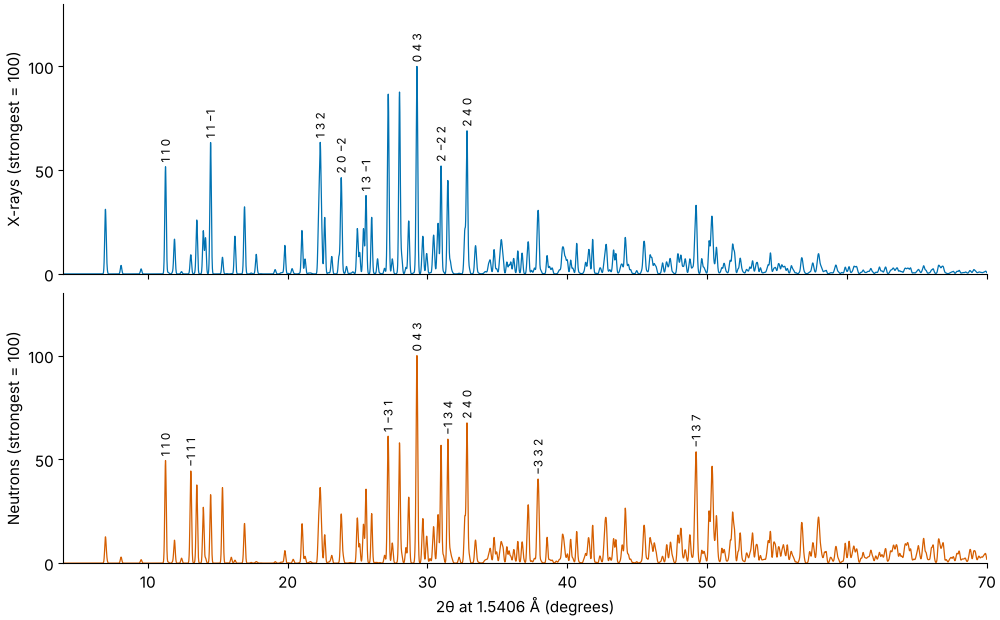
The calculated powder pattern of ordering F1-7, ordering F1-3 and ordering F1-20, added by their weights as separate crystallites, for X-rays (top) and neutrons (bottom). Lines are given a full width of 0.12°, and some strong peaks are labelled, in the conventional cell of ordering F1-7, by the reflection that adds the most at their top.

### Ordering F1-7

DFT's static cell, in P-1, has a = 9.284, b = 13.245 and c = 13.277 Å, with α = 70.3°, β = 88.1° and γ = 84.3°. The thermal strain comes from the learned potential's phonons in twelve strained cells. To first order it is the elastic compliance times Σ E·γ/V, where E is a mode's energy with its zero-point part, γ its Grüneisen tensor and V the volume. At 300 K that gives 0.54%, 0.97% and 1.32% along a, b and c. The cell then has a = 9.334, b = 13.373 and c = 13.453 Å, with α = 70.3°, β = 87.4° and γ = 83.6°, which is 2.8% larger in volume. The fractional coordinates are left as DFT's.

#### Thermal motion

An atom of mass m has U = Σ E·e·e*/(m·ω²), averaged over the mesh's wave vectors and summed over the branches, where E is a mode's energy with its zero-point part and e the atom's part of its eigenvector. These come from the learned potential's harmonic phonons, on a mesh of 8×6×6. A finite mesh misses a little of the longest waves' motion. At 300 K the distinct sites have the following, in Å², with B = 8π²U for the mean.

| Element and Wyckoff letter | x | y | z | Least U | Middle | Greatest | Mean U | B |
| --- | --- | --- | --- | --- | --- | --- | --- | --- |
| O i | 0.0685 | 0.8472 | 0.2586 | 0.0207 | 0.0233 | 0.0315 | 0.0252 | 1.99 |
| O i | 0.5676 | 0.3472 | 0.2547 | 0.0208 | 0.0241 | 0.0281 | 0.0244 | 1.92 |
| Al i | 0.3459 | 0.5395 | 0.8210 | 0.0219 | 0.0268 | 0.0338 | 0.0275 | 2.17 |
| Al i | 0.4542 | 0.2507 | 0.2509 | 0.0206 | 0.0230 | 0.0342 | 0.0259 | 2.05 |
| Cr i | 0.8958 | 0.1770 | 0.5912 | 0.0204 | 0.0211 | 0.0259 | 0.0224 | 1.77 |
| Cr i | 0.3955 | 0.6778 | 0.5915 | 0.0202 | 0.0215 | 0.0256 | 0.0224 | 1.77 |
| Ga i | 0.9487 | 0.7475 | 0.2498 | 0.0206 | 0.0232 | 0.0352 | 0.0263 | 2.08 |
| Ga i | 0.8415 | 0.0343 | 0.8257 | 0.0212 | 0.0282 | 0.0333 | 0.0275 | 2.17 |
| Br i | 0.7284 | 0.4959 | 0.3338 | 0.0198 | 0.0303 | 0.0565 | 0.0355 | 2.81 |
| Br i | 0.0139 | 0.8964 | 0.9154 | 0.0251 | 0.0597 | 0.0748 | 0.0532 | 4.20 |
| Br i | 0.1576 | 0.5771 | 0.9174 | 0.0263 | 0.0444 | 0.0765 | 0.0491 | 3.87 |
| Br i | 0.1561 | 0.7829 | 0.6026 | 0.0203 | 0.0278 | 0.0446 | 0.0309 | 2.44 |
| Br i | 0.9608 | 0.3583 | 0.8504 | 0.0244 | 0.0334 | 0.0614 | 0.0398 | 3.14 |
| Br i | 0.0224 | 0.3481 | 0.5609 | 0.0203 | 0.0367 | 0.0536 | 0.0368 | 2.91 |
| Br i | 0.3750 | 0.4238 | 0.4291 | 0.0225 | 0.0439 | 0.0555 | 0.0406 | 3.21 |
| Br i | 0.7762 | 0.6791 | 0.8034 | 0.0223 | 0.0455 | 0.0914 | 0.0531 | 4.19 |
| Br i | 0.2266 | 0.9979 | 0.3356 | 0.0197 | 0.0302 | 0.0579 | 0.0359 | 2.84 |
| Br i | 0.5106 | 0.3991 | 0.9119 | 0.0251 | 0.0619 | 0.0692 | 0.0521 | 4.11 |
| Br i | 0.6518 | 0.0794 | 0.9192 | 0.0261 | 0.0439 | 0.0793 | 0.0498 | 3.93 |
| Br i | 0.6552 | 0.2822 | 0.6009 | 0.0203 | 0.0286 | 0.0445 | 0.0311 | 2.46 |
| Br i | 0.4604 | 0.8565 | 0.8474 | 0.0239 | 0.0332 | 0.0599 | 0.0390 | 3.08 |
| Br i | 0.5232 | 0.8472 | 0.5636 | 0.0206 | 0.0363 | 0.0542 | 0.0370 | 2.92 |
| Br i | 0.8732 | 0.9225 | 0.4304 | 0.0229 | 0.0429 | 0.0547 | 0.0402 | 3.17 |
| Br i | 0.2832 | 0.1776 | 0.8032 | 0.0224 | 0.0463 | 0.0947 | 0.0545 | 4.30 |
| Ag i | 0.2759 | 0.5157 | 0.2341 | 0.0315 | 0.0711 | 0.1004 | 0.0677 | 5.34 |
| Ag i | 0.7777 | 0.0161 | 0.2353 | 0.0323 | 0.0684 | 0.1004 | 0.0670 | 5.29 |

| T (K) | Mean U of O | Mean U of Al | Mean U of Cr | Mean U of Ga | Mean U of Br | Mean U of Ag |
| --- | --- | --- | --- | --- | --- | --- |
| 0 | 0.0037 | 0.0030 | 0.0022 | 0.0023 | 0.0033 | 0.0040 |
| 100 | 0.0096 | 0.0098 | 0.0080 | 0.0094 | 0.0146 | 0.0228 |
| 200 | 0.0171 | 0.0182 | 0.0151 | 0.0181 | 0.0284 | 0.0450 |
| 300 | 0.0248 | 0.0267 | 0.0224 | 0.0269 | 0.0424 | 0.0673 |
| 400 | 0.0326 | 0.0354 | 0.0298 | 0.0358 | 0.0564 | 0.0897 |
| 600 | 0.0484 | 0.0527 | 0.0445 | 0.0536 | 0.0846 | 0.1345 |
| 900 | 0.0723 | 0.0789 | 0.0666 | 0.0803 | 0.1268 | 0.2017 |

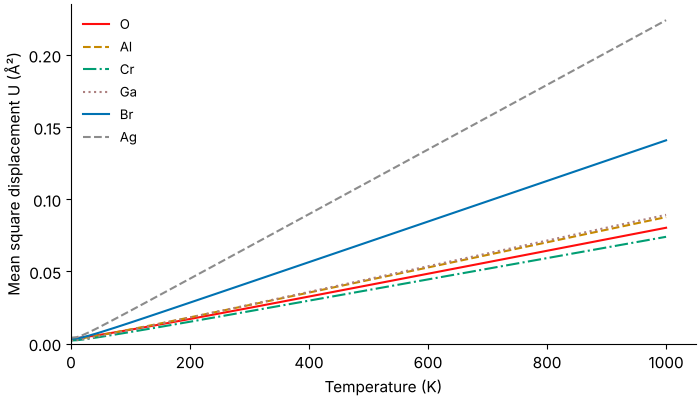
The harmonic mean square displacement along one direction in ordering F1-7, averaged over directions and over each element's atoms. What remains at 0 K is zero-point motion.

#### The strongest X-ray line, worked through

For 1 1 4, d = 3.1851 Å, so 2θ = 27.99° and sin θ/λ = 0.1570 per Å. Each element's sum is over its atoms in the calculated cell of 52, and holds their phases and thermal factors.

| Element | f (electrons) | Sum, real part | Imaginary part |
| --- | --- | --- | --- |
| O | 6.36 | 3.562 | 0.006 |
| Al | 9.91 | 0.432 | −0.001 |
| Cr | 19.77 | −3.546 | −0.007 |
| Ga | 26.50 | 0.195 | 0.003 |
| Br | 29.76 | −20.933 | −0.038 |
| Ag | 40.74 | −0.415 | −0.001 |

Adding f times each sum gives |F| = 677.8 electrons. The line's strength is |F|² times the number of equivalent reflections, 2, times the Lorentz and polarisation factor (1 + cos²2θ)/(sin²θ·cos θ) = 31.4. Neutrons have the same form without the factor 1 + cos²2θ.

#### Lines

From 2θ = 3.1° to 70°, 455 distinct reflections reach 1% of the strongest for X-rays or for neutrons. These are the 150 strongest. Reflections that overlap are listed apart.

| h k l | d (Å) | 2θ (°) | Equivalents | X-ray F (electrons) | X-ray strength (strongest = 100) | Neutron F (fm) | Neutron strength (strongest = 100) |
| --- | --- | --- | --- | --- | --- | --- | --- |
| 0 0 1 | 12.6671 | 6.97 | 2 | 93.3 | 32.5 | 15.0 | 16.6 |
| 0 1 1 | 10.9150 | 8.09 | 2 | 52.4 | 7.6 | 11.3 | 7.0 |
| 1 1 0 | 7.8458 | 11.27 | 2 | 194.4 | 53.6 | 48.7 | 67.8 |
| 1 1 1 | 7.4268 | 11.91 | 2 | 121.7 | 18.8 | 25.1 | 16.2 |
| −1 1 1 | 6.7572 | 13.09 | 2 | 99.0 | 10.3 | 55.3 | 65.1 |
| 0 2 1 | 6.5511 | 13.51 | 2 | 166.0 | 27.1 | 51.1 | 52.3 |
| 0 0 2 | 6.3336 | 13.97 | 2 | 157.3 | 22.7 | 45.4 | 38.6 |
| 0 2 0 | 6.2633 | 14.13 | 2 | 136.6 | 16.7 | 11.5 | 2.4 |
| 1 1 −1 | 6.1056 | 14.50 | 2 | 289.3 | 71.3 | 53.1 | 49.0 |
| 1 −1 1 | 5.7685 | 15.35 | 2 | 107.4 | 8.7 | 57.7 | 51.8 |
| 0 2 2 | 5.4575 | 16.23 | 2 | 165.3 | 18.5 | 9.9 | 1.4 |
| −1 1 2 | 5.2326 | 16.93 | 2 | 239.9 | 35.7 | 46.4 | 27.6 |
| 0 2 −1 | 4.9909 | 17.76 | 2 | 133.8 | 10.1 | 8.6 | 0.9 |
| 1 1 −2 | 4.4780 | 19.81 | 2 | 176.8 | 14.0 | 28.6 | 7.7 |
| 0 0 3 | 4.2224 | 21.02 | 2 | 232.4 | 21.4 | 49.5 | 20.5 |
| 0 2 3 | 4.2140 | 21.07 | 2 | 33.3 | 0.4 | 29.3 | 7.2 |
| 1 3 1 | 4.1815 | 21.23 | 2 | 138.1 | 7.4 | 22.6 | 4.2 |
| 2 2 1 | 3.9994 | 22.21 | 2 | 285.4 | 28.8 | 59.1 | 26.4 |
| 1 3 2 | 3.9804 | 22.32 | 2 | 432.5 | 65.6 | 81.3 | 49.4 |
| 1 3 0 | 3.9612 | 22.43 | 2 | 231.2 | 18.5 | 41.1 | 12.5 |
| 2 2 0 | 3.9229 | 22.65 | 2 | 299.3 | 30.4 | 52.6 | 20.1 |
| −1 3 1 | 3.8359 | 23.17 | 2 | 171.9 | 9.6 | 28.3 | 5.6 |
| 2 0 2 | 3.7563 | 23.67 | 2 | 164.0 | 8.3 | 4.3 | 0.1 |
| 2 0 −2 | 3.7278 | 23.85 | 2 | 420.3 | 53.9 | 73.6 | 35.6 |
| 2 −2 0 | 3.5584 | 25.00 | 2 | 303.6 | 25.5 | 74.5 | 33.3 |
| 2 2 −1 | 3.5376 | 25.15 | 2 | 199.8 | 10.9 | 46.7 | 12.9 |
| 1 3 3 | 3.5027 | 25.41 | 2 | 303.0 | 24.5 | 69.0 | 27.7 |
| 1 3 −1 | 3.4767 | 25.60 | 2 | 396.6 | 41.3 | 94.4 | 51.1 |
| 1 1 −3 | 3.4224 | 26.01 | 2 | 344.0 | 30.1 | 78.7 | 34.5 |
| 1 −1 3 | 3.3698 | 26.43 | 2 | 176.7 | 7.7 | 4.1 | 0.1 |
| 1 −3 1 | 3.2799 | 27.17 | 2 | 338.9 | 26.6 | 88.7 | 40.3 |
| 0 4 2 | 3.2755 | 27.20 | 2 | 448.0 | 46.4 | 82.6 | 34.8 |
| 2 −2 1 | 3.2728 | 27.23 | 2 | 359.2 | 29.8 | 65.6 | 21.9 |
| 2 2 3 | 3.2447 | 27.47 | 2 | 192.1 | 8.4 | 54.0 | 14.7 |
| 1 1 4 | 3.1851 | 27.99 | 2 | 677.8 | 100.0 | 134.0 | 86.9 |
| 0 0 4 | 3.1668 | 28.16 | 2 | 196.9 | 8.3 | 34.2 | 5.6 |
| 2 0 3 | 3.1348 | 28.45 | 2 | 120.7 | 3.1 | 44.9 | 9.5 |
| −1 1 4 | 3.1135 | 28.65 | 2 | 181.8 | 6.8 | 41.1 | 7.8 |
| 2 0 −3 | 3.1099 | 28.68 | 2 | 337.8 | 23.6 | 95.2 | 41.9 |
| 0 2 −3 | 3.0592 | 29.17 | 2 | 125.4 | 3.1 | 48.4 | 10.5 |
| 2 2 −2 | 3.0528 | 29.23 | 2 | 236.5 | 11.1 | 43.3 | 8.3 |
| 3 1 1 | 3.0524 | 29.23 | 2 | 474.9 | 44.7 | 116.5 | 60.4 |
| 0 4 3 | 3.0497 | 29.26 | 2 | 547.5 | 59.4 | 134.2 | 80.1 |
| −2 2 3 | 3.0067 | 29.69 | 2 | 344.7 | 22.8 | 90.6 | 35.6 |
| 1 3 4 | 2.9832 | 29.93 | 2 | 243.0 | 11.1 | 67.7 | 19.5 |
| 3 −1 0 | 2.9334 | 30.45 | 2 | 310.5 | 17.5 | 75.4 | 23.5 |
| 3 1 −1 | 2.9289 | 30.50 | 2 | 196.8 | 7.0 | 39.4 | 6.4 |
| −3 1 1 | 2.9032 | 30.77 | 2 | 429.0 | 32.7 | 100.8 | 41.1 |
| 2 −2 2 | 2.8843 | 30.98 | 2 | 570.0 | 56.9 | 142.8 | 81.5 |
| 2 4 1 | 2.8447 | 31.42 | 2 | 368.5 | 23.1 | 81.0 | 25.6 |
| −1 3 4 | 2.8404 | 31.47 | 2 | 348.0 | 20.5 | 110.1 | 47.0 |
| 1 −3 2 | 2.8381 | 31.50 | 2 | 254.2 | 10.9 | 73.1 | 20.7 |
| 1 1 −4 | 2.7384 | 32.67 | 2 | 324.0 | 16.4 | 78.5 | 22.3 |
| −3 1 2 | 2.7365 | 32.70 | 2 | 211.2 | 7.0 | 53.2 | 10.2 |
| 2 4 0 | 2.7272 | 32.81 | 2 | 702.7 | 76.4 | 166.9 | 100.0 |
| 2 4 3 | 2.6803 | 33.40 | 2 | 252.0 | 9.5 | 64.1 | 14.2 |
| 3 1 3 | 2.5998 | 34.47 | 2 | 210.7 | 6.2 | 50.9 | 8.5 |
| 1 1 5 | 2.5793 | 34.75 | 2 | 313.9 | 13.5 | 76.0 | 18.6 |
| −2 4 1 | 2.5640 | 34.97 | 2 | 142.5 | 2.7 | 50.6 | 8.2 |
| −2 4 2 | 2.5463 | 35.22 | 2 | 268.2 | 9.5 | 52.1 | 8.5 |
| 1 5 3 | 2.5424 | 35.27 | 2 | 341.5 | 15.4 | 64.3 | 13.0 |
| 0 0 5 | 2.5334 | 35.40 | 2 | 235.3 | 7.3 | 49.0 | 7.5 |
| 1 3 −3 | 2.5147 | 35.67 | 2 | 207.5 | 5.6 | 56.7 | 9.9 |
| 2 −2 3 | 2.5038 | 35.84 | 2 | 174.6 | 3.9 | 50.3 | 7.7 |
| −1 5 1 | 2.4618 | 36.47 | 2 | 310.9 | 11.9 | 70.5 | 14.7 |
| 1 −3 3 | 2.4411 | 36.79 | 2 | 223.2 | 6.0 | 54.0 | 8.5 |
| −3 3 1 | 2.4133 | 37.23 | 2 | 426.1 | 21.3 | 133.9 | 51.0 |
| 2 2 5 | 2.3748 | 37.85 | 2 | 305.4 | 10.6 | 86.1 | 20.5 |
| −3 3 2 | 2.3691 | 37.95 | 2 | 559.4 | 35.2 | 145.4 | 58.0 |
| 3 −1 3 | 2.3331 | 38.56 | 2 | 292.9 | 9.3 | 80.6 | 17.3 |
| 1 1 −5 | 2.2716 | 39.64 | 2 | 228.6 | 5.3 | 66.9 | 11.4 |
| 4 2 1 | 2.2663 | 39.74 | 2 | 329.0 | 11.0 | 75.2 | 14.3 |
| 0 2 6 | 2.2399 | 40.23 | 2 | 217.4 | 4.7 | 72.5 | 13.0 |
| 2 0 −5 | 2.2159 | 40.68 | 2 | 414.8 | 16.6 | 96.4 | 22.5 |
| 2 −2 4 | 2.1755 | 41.47 | 2 | 209.0 | 4.0 | 59.4 | 8.3 |
| 1 5 5 | 2.1717 | 41.55 | 2 | 326.9 | 9.8 | 67.5 | 10.6 |
| 1 1 6 | 2.1591 | 41.80 | 2 | 285.0 | 7.4 | 87.0 | 17.5 |
| 1 3 −4 | 2.1590 | 41.81 | 2 | 354.5 | 11.4 | 65.9 | 10.0 |
| 3 5 1 | 2.1203 | 42.61 | 2 | 232.5 | 4.7 | 63.4 | 9.0 |
| 0 2 −5 | 2.1157 | 42.70 | 2 | 210.7 | 3.8 | 68.5 | 10.4 |
| 0 0 6 | 2.1112 | 42.80 | 2 | 357.4 | 11.0 | 97.3 | 21.0 |
| 1 5 −2 | 2.0874 | 43.31 | 2 | 304.2 | 7.8 | 67.3 | 9.8 |
| 3 −1 4 | 2.0800 | 43.47 | 2 | 343.6 | 9.8 | 80.3 | 13.9 |
| 2 6 1 | 2.0602 | 43.91 | 2 | 222.3 | 4.0 | 81.3 | 14.0 |
| 3 5 0 | 2.0512 | 44.11 | 2 | 455.0 | 16.7 | 129.1 | 35.0 |
| 3 1 5 | 2.0480 | 44.19 | 2 | 292.8 | 6.9 | 75.1 | 11.8 |
| 3 5 4 | 1.9939 | 45.45 | 2 | 532.5 | 21.3 | 128.3 | 32.8 |
| 2 4 6 | 1.9760 | 45.89 | 2 | 336.0 | 8.3 | 90.2 | 16.0 |
| −4 2 3 | 1.9692 | 46.06 | 2 | 379.8 | 10.5 | 87.8 | 15.0 |
| 1 5 6 | 1.9634 | 46.20 | 2 | 274.8 | 5.5 | 89.5 | 15.5 |
| 2 0 6 | 1.9273 | 47.12 | 2 | 148.4 | 1.5 | 61.6 | 7.1 |
| −2 6 3 | 1.8966 | 47.93 | 2 | 300.2 | 6.0 | 76.7 | 10.7 |
| −2 6 1 | 1.8961 | 47.94 | 2 | 239.6 | 3.8 | 65.8 | 7.9 |
| 1 7 3 | 1.8936 | 48.01 | 2 | 216.9 | 3.1 | 65.6 | 7.8 |
| 4 2 −3 | 1.8884 | 48.15 | 2 | 381.9 | 9.6 | 115.5 | 24.1 |
| −2 4 6 | 1.8654 | 48.78 | 2 | 330.9 | 7.0 | 98.2 | 17.0 |
| 3 −1 5 | 1.8536 | 49.11 | 2 | 467.3 | 13.8 | 130.5 | 29.8 |
| −1 3 7 | 1.8502 | 49.21 | 2 | 589.7 | 21.9 | 158.7 | 43.9 |
| 1 −3 5 | 1.8489 | 49.24 | 2 | 462.5 | 13.4 | 131.1 | 29.9 |
| 1 7 4 | 1.8477 | 49.28 | 2 | 183.5 | 2.1 | 63.0 | 6.9 |
| 2 −6 0 | 1.8352 | 49.63 | 2 | 316.4 | 6.2 | 68.5 | 8.1 |
| −1 7 2 | 1.8185 | 50.12 | 2 | 284.7 | 4.9 | 85.3 | 12.3 |
| 2 4 −4 | 1.8178 | 50.15 | 2 | 403.8 | 9.8 | 96.2 | 15.6 |
| −1 7 3 | 1.8131 | 50.28 | 2 | 439.4 | 11.5 | 106.1 | 18.9 |
| 0 6 −2 | 1.8110 | 50.34 | 2 | 354.8 | 7.5 | 106.9 | 19.2 |
| 4 −2 3 | 1.8102 | 50.37 | 2 | 471.8 | 13.3 | 120.9 | 24.5 |
| 3 5 −2 | 1.8091 | 50.40 | 2 | 189.7 | 2.1 | 68.1 | 7.8 |
| −4 4 1 | 1.8082 | 50.43 | 2 | 347.1 | 7.2 | 116.7 | 22.8 |
| −3 5 4 | 1.8040 | 50.55 | 2 | 142.5 | 1.2 | 66.6 | 7.4 |
| −4 4 2 | 1.8012 | 50.64 | 2 | 306.2 | 5.5 | 89.6 | 13.3 |
| 4 2 5 | 1.8007 | 50.65 | 2 | 433.0 | 11.0 | 125.3 | 26.1 |
| −1 7 1 | 1.7873 | 51.06 | 2 | 221.5 | 2.8 | 75.9 | 9.4 |
| 5 3 2 | 1.7679 | 51.66 | 2 | 254.4 | 3.6 | 77.7 | 9.7 |
| 5 3 0 | 1.7632 | 51.81 | 2 | 404.9 | 9.2 | 117.0 | 21.9 |
| 5 1 −2 | 1.7599 | 51.92 | 2 | 386.9 | 8.3 | 104.1 | 17.3 |
| −5 1 2 | 1.7581 | 51.97 | 2 | 424.6 | 10.0 | 105.0 | 17.6 |
| 2 −6 1 | 1.7457 | 52.37 | 2 | 331.8 | 6.0 | 97.1 | 14.8 |
| 3 5 6 | 1.7323 | 52.80 | 2 | 243.6 | 3.2 | 80.4 | 10.0 |
| 5 −1 2 | 1.7209 | 53.18 | 2 | 185.1 | 1.8 | 72.3 | 8.0 |
| −1 5 7 | 1.7185 | 53.26 | 2 | 318.2 | 5.3 | 94.6 | 13.7 |
| −3 5 5 | 1.7082 | 53.61 | 2 | 359.9 | 6.7 | 89.0 | 12.0 |
| −2 4 7 | 1.6859 | 54.37 | 2 | 266.2 | 3.5 | 86.1 | 11.0 |
| 4 6 3 | 1.6854 | 54.39 | 2 | 186.9 | 1.7 | 68.2 | 6.9 |
| 2 0 −7 | 1.6813 | 54.54 | 2 | 403.3 | 8.1 | 106.3 | 16.6 |
| 0 6 7 | 1.6715 | 54.88 | 2 | 215.0 | 2.3 | 76.3 | 8.5 |
| 3 7 4 | 1.6660 | 55.08 | 2 | 169.0 | 1.4 | 68.8 | 6.9 |
| 3 −1 6 | 1.6589 | 55.34 | 2 | 265.1 | 3.4 | 70.3 | 7.1 |
| 1 3 −6 | 1.6559 | 55.45 | 2 | 203.7 | 2.0 | 80.6 | 9.3 |
| 4 4 −3 | 1.6480 | 55.73 | 2 | 211.0 | 2.1 | 88.7 | 11.2 |
| 1 1 8 | 1.6215 | 56.73 | 2 | 217.6 | 2.2 | 76.1 | 8.0 |
| 2 8 3 | 1.6210 | 56.74 | 2 | 386.8 | 6.8 | 121.3 | 20.3 |
| 2 6 7 | 1.6190 | 56.82 | 2 | 243.4 | 2.7 | 86.0 | 10.2 |
| 2 8 4 | 1.6008 | 57.53 | 2 | 182.2 | 1.5 | 76.6 | 7.9 |
| −3 1 7 | 1.5912 | 57.91 | 2 | 326.5 | 4.6 | 106.6 | 15.2 |
| 1 7 −2 | 1.5895 | 57.98 | 2 | 373.4 | 6.0 | 124.5 | 20.7 |
| −4 2 6 | 1.5762 | 58.51 | 2 | 248.5 | 2.6 | 90.5 | 10.8 |
| 5 3 5 | 1.5600 | 59.18 | 2 | 331.6 | 4.5 | 94.0 | 11.4 |
| 5 1 5 | 1.5439 | 59.86 | 2 | 238.2 | 2.3 | 93.1 | 11.0 |
| 3 5 −4 | 1.5371 | 60.15 | 2 | 271.2 | 2.9 | 93.8 | 11.1 |
| 4 −6 0 | 1.4787 | 62.79 | 2 | 333.8 | 4.0 | 98.2 | 11.4 |
| −3 7 5 | 1.4680 | 63.30 | 2 | 302.3 | 3.3 | 99.1 | 11.5 |
| −5 3 5 | 1.4584 | 63.77 | 2 | 233.2 | 1.9 | 78.9 | 7.2 |
| 4 2 −6 | 1.4500 | 64.18 | 2 | 259.1 | 2.3 | 92.5 | 9.8 |
| 6 −2 1 | 1.4453 | 64.41 | 2 | 240.0 | 2.0 | 80.1 | 7.3 |
| −1 9 2 | 1.4243 | 65.48 | 2 | 283.9 | 2.7 | 96.9 | 10.5 |
| 4 0 −7 | 1.4211 | 65.64 | 2 | 247.7 | 2.0 | 82.1 | 7.5 |
| 6 4 −1 | 1.4110 | 66.17 | 2 | 257.0 | 2.1 | 92.9 | 9.5 |
| 5 7 3 | 1.4042 | 66.54 | 2 | 217.6 | 1.5 | 88.3 | 8.5 |
| 6 4 4 | 1.4038 | 66.56 | 2 | 291.5 | 2.7 | 83.5 | 7.6 |
| 5 5 −3 | 1.3769 | 68.03 | 2 | 247.4 | 1.9 | 86.7 | 8.0 |

### Ordering F1-3

DFT's static cell, in P1, has a = 9.293, b = 13.234 and c = 13.268 Å, with α = 70.3°, β = 88.2° and γ = 84.3°. The thermal strain comes from the learned potential's phonons in twelve strained cells. To first order it is the elastic compliance times Σ E·γ/V, where E is a mode's energy with its zero-point part, γ its Grüneisen tensor and V the volume. At 300 K that gives 0.55%, 0.95% and 1.33% along a, b and c. The cell then has a = 9.345, b = 13.360 and c = 13.444 Å, with α = 70.4°, β = 87.6° and γ = 83.8°, which is 2.8% larger in volume. The fractional coordinates are left as DFT's.

#### Thermal motion

An atom of mass m has U = Σ E·e·e*/(m·ω²), averaged over the mesh's wave vectors and summed over the branches, where E is a mode's energy with its zero-point part and e the atom's part of its eigenvector. These come from the learned potential's harmonic phonons, on a mesh of 8×6×6. A finite mesh misses a little of the longest waves' motion. At 300 K the distinct sites have the following, in Å², with B = 8π²U for the mean.

| Element and Wyckoff letter | x | y | z | Least U | Middle | Greatest | Mean U | B |
| --- | --- | --- | --- | --- | --- | --- | --- | --- |
| O a | 0.0675 | 0.8472 | 0.2587 | 0.0207 | 0.0235 | 0.0315 | 0.0252 | 1.99 |
| O a | 0.9318 | 0.1537 | 0.7456 | 0.0206 | 0.0236 | 0.0278 | 0.0240 | 1.89 |
| O a | 0.5664 | 0.3442 | 0.2577 | 0.0206 | 0.0234 | 0.0293 | 0.0244 | 1.93 |
| O a | 0.4339 | 0.6534 | 0.7437 | 0.0207 | 0.0238 | 0.0289 | 0.0245 | 1.93 |
| Al a | 0.0463 | 0.2497 | 0.7487 | 0.0205 | 0.0227 | 0.0335 | 0.0256 | 2.02 |
| Al a | 0.8449 | 0.0403 | 0.8218 | 0.0213 | 0.0273 | 0.0333 | 0.0273 | 2.16 |
| Al a | 0.4536 | 0.2484 | 0.2523 | 0.0204 | 0.0228 | 0.0338 | 0.0257 | 2.03 |
| Al a | 0.5459 | 0.7493 | 0.7499 | 0.0205 | 0.0226 | 0.0343 | 0.0258 | 2.04 |
| Cr a | 0.8948 | 0.1773 | 0.5919 | 0.0201 | 0.0212 | 0.0253 | 0.0222 | 1.75 |
| Cr a | 0.1042 | 0.8224 | 0.4093 | 0.0204 | 0.0211 | 0.0255 | 0.0223 | 1.76 |
| Cr a | 0.3961 | 0.6770 | 0.5919 | 0.0203 | 0.0212 | 0.0253 | 0.0223 | 1.76 |
| Cr a | 0.6038 | 0.3226 | 0.4089 | 0.0201 | 0.0212 | 0.0255 | 0.0222 | 1.76 |
| Ga a | 0.3432 | 0.5331 | 0.8257 | 0.0214 | 0.0277 | 0.0333 | 0.0274 | 2.17 |
| Ga a | 0.6573 | 0.4639 | 0.1744 | 0.0213 | 0.0278 | 0.0332 | 0.0274 | 2.17 |
| Ga a | 0.9477 | 0.7475 | 0.2498 | 0.0204 | 0.0231 | 0.0352 | 0.0262 | 2.07 |
| Ga a | 0.1573 | 0.9667 | 0.1749 | 0.0214 | 0.0277 | 0.0332 | 0.0274 | 2.17 |
| Br a | 0.7268 | 0.4965 | 0.3347 | 0.0197 | 0.0301 | 0.0575 | 0.0358 | 2.82 |
| Br a | 0.0094 | 0.9003 | 0.9144 | 0.0247 | 0.0609 | 0.0709 | 0.0522 | 4.12 |
| Br a | 0.1532 | 0.5778 | 0.9189 | 0.0261 | 0.0439 | 0.0791 | 0.0497 | 3.92 |
| Br a | 0.1562 | 0.7810 | 0.6033 | 0.0203 | 0.0276 | 0.0444 | 0.0307 | 2.43 |
| Br a | 0.9852 | 0.1054 | 0.0860 | 0.0250 | 0.0602 | 0.0715 | 0.0522 | 4.12 |
| Br a | 0.2746 | 0.5024 | 0.6644 | 0.0198 | 0.0298 | 0.0568 | 0.0354 | 2.80 |
| Br a | 0.8436 | 0.2169 | 0.3993 | 0.0203 | 0.0280 | 0.0446 | 0.0310 | 2.44 |
| Br a | 0.8467 | 0.4181 | 0.0816 | 0.0263 | 0.0442 | 0.0760 | 0.0489 | 3.86 |
| Br a | 0.9630 | 0.3579 | 0.8461 | 0.0239 | 0.0328 | 0.0583 | 0.0384 | 3.03 |
| Br a | 0.0231 | 0.3468 | 0.5628 | 0.0202 | 0.0358 | 0.0538 | 0.0366 | 2.89 |
| Br a | 0.3741 | 0.4237 | 0.4293 | 0.0227 | 0.0423 | 0.0549 | 0.0400 | 3.15 |
| Br a | 0.0386 | 0.6419 | 0.1492 | 0.0242 | 0.0328 | 0.0633 | 0.0401 | 3.17 |
| Br a | 0.7762 | 0.6791 | 0.8050 | 0.0220 | 0.0451 | 0.0938 | 0.0536 | 4.23 |
| Br a | 0.6268 | 0.5772 | 0.5704 | 0.0224 | 0.0435 | 0.0551 | 0.0403 | 3.18 |
| Br a | 0.9784 | 0.6511 | 0.4387 | 0.0204 | 0.0363 | 0.0533 | 0.0366 | 2.89 |
| Br a | 0.2234 | 0.3192 | 0.1973 | 0.0221 | 0.0451 | 0.0923 | 0.0532 | 4.20 |
| Br a | 0.2261 | 0.9972 | 0.3366 | 0.0196 | 0.0298 | 0.0565 | 0.0353 | 2.79 |
| Br a | 0.5154 | 0.3948 | 0.9146 | 0.0250 | 0.0604 | 0.0722 | 0.0526 | 4.15 |
| Br a | 0.6564 | 0.0786 | 0.9173 | 0.0261 | 0.0447 | 0.0757 | 0.0488 | 3.85 |
| Br a | 0.6556 | 0.2830 | 0.6020 | 0.0203 | 0.0275 | 0.0446 | 0.0308 | 2.43 |
| Br a | 0.4848 | 0.6018 | 0.0852 | 0.0249 | 0.0590 | 0.0724 | 0.0521 | 4.11 |
| Br a | 0.7722 | 0.0039 | 0.6672 | 0.0196 | 0.0308 | 0.0570 | 0.0358 | 2.83 |
| Br a | 0.3448 | 0.7183 | 0.3986 | 0.0202 | 0.0282 | 0.0441 | 0.0309 | 2.44 |
| Br a | 0.3463 | 0.9222 | 0.0806 | 0.0263 | 0.0442 | 0.0787 | 0.0497 | 3.93 |
| Br a | 0.4608 | 0.8562 | 0.8483 | 0.0240 | 0.0329 | 0.0597 | 0.0388 | 3.07 |
| Br a | 0.5230 | 0.8474 | 0.5640 | 0.0204 | 0.0366 | 0.0533 | 0.0367 | 2.90 |
| Br a | 0.8732 | 0.9215 | 0.4314 | 0.0229 | 0.0429 | 0.0547 | 0.0402 | 3.17 |
| Br a | 0.5385 | 0.1415 | 0.1541 | 0.0240 | 0.0331 | 0.0584 | 0.0385 | 3.04 |
| Br a | 0.2760 | 0.1782 | 0.8030 | 0.0219 | 0.0454 | 0.0908 | 0.0527 | 4.16 |
| Br a | 0.1245 | 0.0762 | 0.5717 | 0.0224 | 0.0430 | 0.0549 | 0.0401 | 3.17 |
| Br a | 0.4760 | 0.1522 | 0.4388 | 0.0203 | 0.0359 | 0.0541 | 0.0368 | 2.90 |
| Br a | 0.7162 | 0.8224 | 0.1967 | 0.0224 | 0.0456 | 0.0932 | 0.0537 | 4.24 |
| Ag a | 0.2740 | 0.5135 | 0.2343 | 0.0318 | 0.0678 | 0.0965 | 0.0654 | 5.16 |
| Ag a | 0.7245 | 0.4857 | 0.7659 | 0.0317 | 0.0704 | 0.0954 | 0.0658 | 5.20 |
| Ag a | 0.7781 | 0.0158 | 0.2360 | 0.0322 | 0.0696 | 0.0991 | 0.0670 | 5.29 |
| Ag a | 0.2224 | 0.9822 | 0.7671 | 0.0311 | 0.0706 | 0.1002 | 0.0673 | 5.31 |

| T (K) | Mean U of O | Mean U of Al | Mean U of Cr | Mean U of Ga | Mean U of Br | Mean U of Ag |
| --- | --- | --- | --- | --- | --- | --- |
| 0 | 0.0037 | 0.0030 | 0.0021 | 0.0023 | 0.0033 | 0.0040 |
| 100 | 0.0095 | 0.0096 | 0.0080 | 0.0095 | 0.0145 | 0.0224 |
| 200 | 0.0169 | 0.0177 | 0.0150 | 0.0182 | 0.0282 | 0.0443 |
| 300 | 0.0245 | 0.0261 | 0.0223 | 0.0271 | 0.0421 | 0.0664 |
| 400 | 0.0323 | 0.0345 | 0.0295 | 0.0361 | 0.0561 | 0.0884 |
| 600 | 0.0479 | 0.0515 | 0.0441 | 0.0540 | 0.0840 | 0.1325 |
| 900 | 0.0716 | 0.0770 | 0.0661 | 0.0809 | 0.1260 | 0.1988 |

#### The strongest X-ray line, worked through

For 1 1 4, d = 3.1810 Å, so 2θ = 28.03° and sin θ/λ = 0.1572 per Å. Each element's sum is over its atoms in the calculated cell of 52, and holds their phases and thermal factors.

| Element | f (electrons) | Sum, real part | Imaginary part |
| --- | --- | --- | --- |
| O | 6.35 | 3.554 | 0.116 |
| Al | 9.91 | −0.284 | 1.746 |
| Cr | 19.76 | −3.551 | −0.034 |
| Ga | 26.49 | 0.909 | −1.745 |
| Br | 29.75 | −20.978 | −0.154 |
| Ag | 40.73 | −0.463 | −0.011 |

Adding f times each sum gives |F| = 670.1 electrons. The line's strength is |F|² times the number of equivalent reflections, 2, times the Lorentz and polarisation factor (1 + cos²2θ)/(sin²θ·cos θ) = 31.3. Neutrons have the same form without the factor 1 + cos²2θ.

#### Lines

From 2θ = 3.1° to 70°, 446 distinct reflections reach 1% of the strongest for X-rays or for neutrons. These are the 150 strongest. Reflections that overlap are listed apart.

| h k l | d (Å) | 2θ (°) | Equivalents | X-ray F (electrons) | X-ray strength (strongest = 100) | Neutron F (fm) | Neutron strength (strongest = 100) |
| --- | --- | --- | --- | --- | --- | --- | --- |
| 0 0 1 | 12.6607 | 6.98 | 2 | 90.4 | 31.3 | 14.8 | 15.9 |
| 1 1 0 | 7.8431 | 11.27 | 2 | 212.0 | 65.4 | 52.5 | 77.4 |
| 1 1 1 | 7.4160 | 11.92 | 2 | 103.4 | 13.9 | 21.3 | 11.4 |
| −1 1 1 | 6.7734 | 13.06 | 2 | 100.8 | 11.0 | 55.7 | 65.1 |
| 0 2 1 | 6.5473 | 13.51 | 2 | 178.8 | 32.2 | 53.8 | 56.8 |
| 0 0 2 | 6.3304 | 13.98 | 2 | 150.2 | 21.2 | 43.8 | 35.3 |
| 0 2 0 | 6.2600 | 14.14 | 2 | 167.9 | 25.9 | 18.2 | 5.9 |
| 1 1 −1 | 6.1077 | 14.49 | 2 | 258.0 | 58.2 | 46.4 | 36.8 |
| 1 −1 1 | 5.7706 | 15.34 | 2 | 104.8 | 8.6 | 57.0 | 49.6 |
| 0 2 2 | 5.4542 | 16.24 | 2 | 183.8 | 23.4 | 14.1 | 2.7 |
| −1 1 2 | 5.2418 | 16.90 | 2 | 228.6 | 33.4 | 43.9 | 24.3 |
| 0 2 −1 | 4.9884 | 17.77 | 2 | 133.2 | 10.2 | 8.7 | 0.9 |
| 1 1 −2 | 4.4795 | 19.80 | 2 | 175.9 | 14.3 | 28.5 | 7.5 |
| 0 0 3 | 4.2202 | 21.03 | 2 | 248.5 | 25.1 | 52.9 | 23.1 |
| 0 2 3 | 4.2116 | 21.08 | 2 | 51.3 | 1.1 | 32.6 | 8.7 |
| 1 3 1 | 4.1749 | 21.26 | 2 | 161.5 | 10.4 | 27.5 | 6.1 |
| 2 2 1 | 3.9956 | 22.23 | 2 | 291.4 | 30.8 | 60.1 | 26.7 |
| 1 3 2 | 3.9732 | 22.36 | 2 | 435.1 | 67.8 | 81.8 | 48.9 |
| 1 3 0 | 3.9567 | 22.45 | 2 | 239.9 | 20.4 | 42.9 | 13.4 |
| 2 2 0 | 3.9216 | 22.66 | 2 | 285.8 | 28.5 | 50.0 | 17.9 |
| −1 3 1 | 3.8398 | 23.14 | 2 | 145.6 | 7.1 | 22.5 | 3.5 |
| 2 0 2 | 3.7554 | 23.67 | 2 | 172.8 | 9.5 | 6.1 | 0.2 |
| 2 0 −2 | 3.7349 | 23.80 | 2 | 443.1 | 61.7 | 78.6 | 40.0 |
| 2 −2 0 | 3.5647 | 24.96 | 2 | 300.6 | 25.7 | 73.8 | 32.2 |
| 2 2 −1 | 3.5380 | 25.15 | 2 | 209.8 | 12.3 | 48.6 | 13.8 |
| 1 3 3 | 3.4964 | 25.45 | 2 | 332.8 | 30.2 | 75.5 | 32.5 |
| 1 3 −1 | 3.4741 | 25.62 | 2 | 391.1 | 41.2 | 93.6 | 49.3 |
| 1 1 −3 | 3.4231 | 26.01 | 2 | 323.1 | 27.2 | 74.2 | 30.1 |
| 1 −1 3 | 3.3677 | 26.44 | 2 | 193.6 | 9.4 | 9.2 | 0.4 |
| 1 −3 1 | 3.2806 | 27.16 | 2 | 371.6 | 32.9 | 96.0 | 46.4 |
| 2 −2 1 | 3.2761 | 27.20 | 2 | 350.3 | 29.1 | 63.6 | 20.3 |
| 0 4 2 | 3.2736 | 27.22 | 2 | 432.6 | 44.3 | 79.2 | 31.4 |
| 2 2 3 | 3.2393 | 27.51 | 2 | 199.0 | 9.2 | 56.2 | 15.5 |
| 1 1 4 | 3.1810 | 28.03 | 2 | 670.1 | 100.0 | 132.1 | 82.8 |
| 0 0 4 | 3.1652 | 28.17 | 2 | 216.9 | 10.4 | 38.9 | 7.1 |
| 2 0 3 | 3.1326 | 28.47 | 2 | 145.9 | 4.6 | 50.4 | 11.7 |
| 2 0 −3 | 3.1147 | 28.64 | 2 | 344.0 | 25.2 | 96.3 | 42.3 |
| 0 2 −3 | 3.0578 | 29.18 | 2 | 109.7 | 2.5 | 44.6 | 8.7 |
| 2 2 −2 | 3.0538 | 29.22 | 2 | 241.8 | 11.9 | 45.0 | 8.9 |
| 3 1 1 | 3.0535 | 29.22 | 2 | 455.2 | 42.2 | 112.4 | 55.3 |
| 0 4 3 | 3.0479 | 29.28 | 2 | 532.5 | 57.5 | 131.2 | 75.2 |
| −2 2 3 | 3.0131 | 29.62 | 2 | 325.2 | 20.9 | 86.1 | 31.6 |
| 1 3 4 | 2.9784 | 29.98 | 2 | 252.6 | 12.3 | 70.1 | 20.5 |
| 3 −1 0 | 2.9389 | 30.39 | 2 | 344.7 | 22.3 | 83.4 | 28.3 |
| 3 1 −1 | 2.9327 | 30.46 | 2 | 208.3 | 8.1 | 41.5 | 7.0 |
| −3 1 1 | 2.9099 | 30.70 | 2 | 412.1 | 31.1 | 96.9 | 37.5 |
| 2 −2 2 | 2.8853 | 30.97 | 2 | 552.8 | 55.0 | 138.7 | 75.6 |
| −1 3 4 | 2.8425 | 31.45 | 2 | 362.9 | 22.9 | 113.8 | 49.4 |
| 2 4 1 | 2.8406 | 31.47 | 2 | 345.0 | 20.7 | 75.0 | 21.4 |
| 1 −3 2 | 2.8378 | 31.50 | 2 | 237.7 | 9.8 | 69.0 | 18.1 |
| −3 1 2 | 2.7432 | 32.62 | 2 | 234.9 | 8.9 | 58.7 | 12.3 |
| 1 1 −4 | 2.7387 | 32.67 | 2 | 318.0 | 16.2 | 76.7 | 20.9 |
| 2 4 0 | 2.7242 | 32.85 | 2 | 709.4 | 79.7 | 168.6 | 100.0 |
| 3 1 −2 | 2.6775 | 33.44 | 2 | 212.6 | 6.9 | 36.0 | 4.4 |
| 2 4 3 | 2.6752 | 33.47 | 2 | 248.0 | 9.4 | 62.7 | 13.3 |
| 3 1 3 | 2.5981 | 34.49 | 2 | 236.5 | 8.0 | 56.6 | 10.3 |
| 1 1 5 | 2.5763 | 34.79 | 2 | 312.7 | 13.7 | 75.9 | 18.2 |
| −2 4 1 | 2.5678 | 34.91 | 2 | 131.4 | 2.4 | 47.8 | 7.2 |
| −2 4 2 | 2.5506 | 35.16 | 2 | 301.2 | 12.4 | 60.0 | 11.2 |
| 1 5 3 | 2.5386 | 35.33 | 2 | 342.4 | 15.8 | 64.2 | 12.7 |
| 0 0 5 | 2.5321 | 35.42 | 2 | 251.6 | 8.5 | 52.6 | 8.5 |
| 1 3 −3 | 2.5138 | 35.69 | 2 | 210.5 | 5.9 | 57.8 | 10.1 |
| 2 −2 3 | 2.5036 | 35.84 | 2 | 176.0 | 4.1 | 50.4 | 7.6 |
| −1 5 1 | 2.4627 | 36.45 | 2 | 315.7 | 12.6 | 71.3 | 14.8 |
| 1 −3 3 | 2.4404 | 36.80 | 2 | 205.5 | 5.2 | 50.1 | 7.2 |
| −3 3 1 | 2.4186 | 37.14 | 2 | 431.5 | 22.5 | 135.1 | 51.2 |
| −3 3 2 | 2.3747 | 37.86 | 2 | 546.6 | 34.7 | 142.1 | 54.7 |
| 2 2 5 | 2.3711 | 37.92 | 2 | 320.7 | 11.9 | 90.6 | 22.2 |
| 3 −1 3 | 2.3332 | 38.55 | 2 | 301.8 | 10.2 | 83.0 | 18.1 |
| −2 2 5 | 2.2734 | 39.61 | 2 | 254.1 | 6.8 | 48.0 | 5.8 |
| 1 1 −5 | 2.2717 | 39.64 | 2 | 219.3 | 5.0 | 65.0 | 10.5 |
| 4 2 1 | 2.2667 | 39.73 | 2 | 310.1 | 10.0 | 69.9 | 12.2 |
| 3 3 −2 | 2.2523 | 40.00 | 2 | 237.9 | 5.8 | 52.7 | 6.8 |
| 0 2 6 | 2.2387 | 40.25 | 2 | 213.3 | 4.6 | 71.5 | 12.4 |
| 2 0 −5 | 2.2179 | 40.65 | 2 | 420.5 | 17.5 | 98.1 | 22.9 |
| 1 5 5 | 2.1686 | 41.61 | 2 | 325.0 | 9.9 | 66.7 | 10.2 |
| 1 3 −4 | 2.1584 | 41.82 | 2 | 342.7 | 10.9 | 62.6 | 8.9 |
| 1 1 6 | 2.1568 | 41.85 | 2 | 282.7 | 7.4 | 86.5 | 16.9 |
| −4 2 1 | 2.1187 | 42.64 | 2 | 177.0 | 2.8 | 56.8 | 7.1 |
| 3 5 1 | 2.1176 | 42.66 | 2 | 258.0 | 5.9 | 70.3 | 10.8 |
| 0 2 −5 | 2.1146 | 42.73 | 2 | 195.9 | 3.4 | 64.6 | 9.1 |
| 0 0 6 | 2.1101 | 42.82 | 2 | 328.4 | 9.5 | 89.9 | 17.6 |
| 1 5 −2 | 2.0859 | 43.34 | 2 | 321.6 | 8.9 | 72.3 | 11.1 |
| 3 −1 4 | 2.0794 | 43.49 | 2 | 342.1 | 10.0 | 79.8 | 13.5 |
| 2 6 1 | 2.0573 | 43.98 | 2 | 212.7 | 3.8 | 78.7 | 12.9 |
| 3 5 0 | 2.0493 | 44.16 | 2 | 444.8 | 16.3 | 126.4 | 32.9 |
| 3 1 5 | 2.0457 | 44.24 | 2 | 303.8 | 7.6 | 77.5 | 12.3 |
| 3 5 4 | 1.9902 | 45.54 | 2 | 556.6 | 23.8 | 134.8 | 35.5 |
| −4 2 3 | 1.9741 | 45.93 | 2 | 362.3 | 9.9 | 83.4 | 13.4 |
| 2 4 6 | 1.9725 | 45.97 | 2 | 348.2 | 9.1 | 93.6 | 16.8 |
| 1 5 6 | 1.9608 | 46.26 | 2 | 282.0 | 5.9 | 90.7 | 15.6 |
| 2 0 6 | 1.9254 | 47.17 | 2 | 146.6 | 1.5 | 61.0 | 6.8 |
| −2 6 3 | 1.8987 | 47.87 | 2 | 325.2 | 7.3 | 82.8 | 12.3 |
| −2 6 1 | 1.8977 | 47.90 | 2 | 227.8 | 3.6 | 63.2 | 7.2 |
| 4 2 −3 | 1.8904 | 48.09 | 2 | 405.7 | 11.2 | 122.3 | 26.6 |
| −2 4 6 | 1.8676 | 48.72 | 2 | 332.5 | 7.3 | 98.6 | 16.9 |
| 3 −1 5 | 1.8527 | 49.14 | 2 | 466.7 | 14.1 | 130.5 | 29.2 |
| −1 3 7 | 1.8506 | 49.20 | 2 | 590.7 | 22.5 | 159.0 | 43.3 |
| 1 −3 5 | 1.8480 | 49.27 | 2 | 464.8 | 13.9 | 132.3 | 29.9 |
| 2 −6 0 | 1.8364 | 49.60 | 2 | 317.7 | 6.4 | 69.0 | 8.0 |
| −1 7 2 | 1.8188 | 50.11 | 2 | 272.1 | 4.6 | 81.3 | 11.0 |
| 2 4 −4 | 1.8174 | 50.16 | 2 | 383.3 | 9.1 | 90.7 | 13.7 |
| −1 7 3 | 1.8134 | 50.27 | 2 | 437.8 | 11.8 | 105.1 | 18.3 |
| −4 4 1 | 1.8120 | 50.31 | 2 | 347.2 | 7.4 | 116.7 | 22.5 |
| 4 −2 3 | 1.8112 | 50.34 | 2 | 468.1 | 13.4 | 120.2 | 23.8 |
| 0 6 −2 | 1.8101 | 50.37 | 2 | 380.3 | 8.8 | 114.1 | 21.4 |
| 3 5 −2 | 1.8083 | 50.43 | 2 | 192.7 | 2.3 | 68.7 | 7.8 |
| −3 5 4 | 1.8075 | 50.45 | 2 | 142.4 | 1.2 | 66.7 | 7.3 |
| −4 4 2 | 1.8054 | 50.51 | 2 | 311.0 | 5.9 | 90.8 | 13.5 |
| 4 2 5 | 1.7987 | 50.71 | 2 | 431.6 | 11.2 | 124.6 | 25.3 |
| −1 7 1 | 1.7875 | 51.06 | 2 | 242.9 | 3.5 | 82.3 | 10.9 |
| 5 3 2 | 1.7675 | 51.68 | 2 | 232.5 | 3.1 | 71.4 | 8.0 |
| 5 3 0 | 1.7639 | 51.79 | 2 | 391.9 | 8.8 | 113.1 | 20.1 |
| 5 1 −2 | 1.7627 | 51.82 | 2 | 413.0 | 9.8 | 111.8 | 19.6 |
| −5 1 2 | 1.7621 | 51.84 | 2 | 423.5 | 10.3 | 104.7 | 17.2 |
| 2 −6 1 | 1.7465 | 52.34 | 2 | 332.2 | 6.2 | 97.7 | 14.8 |
| 3 5 6 | 1.7290 | 52.91 | 2 | 224.2 | 2.7 | 75.2 | 8.6 |
| 5 −1 2 | 1.7227 | 53.12 | 2 | 199.4 | 2.2 | 76.3 | 8.8 |
| −1 5 7 | 1.7188 | 53.25 | 2 | 328.3 | 5.8 | 97.3 | 14.2 |
| −3 5 5 | 1.7113 | 53.50 | 2 | 356.6 | 6.8 | 88.1 | 11.6 |
| −2 4 7 | 1.6876 | 54.32 | 2 | 266.5 | 3.7 | 86.0 | 10.8 |
| 4 6 3 | 1.6828 | 54.48 | 2 | 185.4 | 1.8 | 68.5 | 6.8 |
| 2 0 −7 | 1.6822 | 54.51 | 2 | 407.1 | 8.5 | 107.5 | 16.7 |
| 0 6 7 | 1.6705 | 54.92 | 2 | 226.2 | 2.6 | 79.3 | 9.0 |
| 3 7 4 | 1.6629 | 55.19 | 2 | 168.0 | 1.4 | 69.1 | 6.8 |
| 3 −1 6 | 1.6577 | 55.38 | 2 | 268.0 | 3.5 | 70.9 | 7.1 |
| 1 3 −6 | 1.6554 | 55.46 | 2 | 224.1 | 2.5 | 86.6 | 10.6 |
| 4 4 −3 | 1.6485 | 55.72 | 2 | 215.7 | 2.3 | 89.6 | 11.2 |
| 1 1 8 | 1.6200 | 56.78 | 2 | 209.9 | 2.1 | 74.2 | 7.5 |
| 2 8 3 | 1.6186 | 56.84 | 2 | 387.4 | 7.0 | 122.3 | 20.2 |
| 2 6 7 | 1.6162 | 56.93 | 2 | 231.2 | 2.5 | 82.3 | 9.2 |
| 2 8 4 | 1.5983 | 57.63 | 2 | 172.3 | 1.3 | 73.8 | 7.2 |
| −3 1 7 | 1.5931 | 57.83 | 2 | 319.0 | 4.5 | 104.8 | 14.5 |
| 1 7 −2 | 1.5883 | 58.02 | 2 | 375.9 | 6.3 | 125.1 | 20.5 |
| −4 2 6 | 1.5793 | 58.38 | 2 | 238.2 | 2.5 | 87.7 | 10.0 |
| 5 3 5 | 1.5585 | 59.24 | 2 | 316.9 | 4.2 | 89.9 | 10.3 |
| 5 1 5 | 1.5432 | 59.89 | 2 | 246.6 | 2.5 | 95.6 | 11.4 |
| 3 5 −4 | 1.5368 | 60.16 | 2 | 272.4 | 3.0 | 93.6 | 10.9 |
| 4 −6 0 | 1.4808 | 62.69 | 2 | 350.2 | 4.6 | 102.8 | 12.3 |
| −3 7 5 | 1.4701 | 63.20 | 2 | 306.8 | 3.4 | 100.4 | 11.6 |
| −5 3 5 | 1.4619 | 63.59 | 2 | 225.7 | 1.8 | 76.7 | 6.7 |
| 4 2 −6 | 1.4514 | 64.11 | 2 | 275.4 | 2.7 | 97.1 | 10.7 |
| 6 −2 1 | 1.4476 | 64.30 | 2 | 252.3 | 2.2 | 83.9 | 7.9 |
| −1 9 2 | 1.4242 | 65.48 | 2 | 292.8 | 2.9 | 100.1 | 11.0 |
| 4 0 −7 | 1.4231 | 65.54 | 2 | 263.2 | 2.3 | 87.0 | 8.3 |
| 6 4 −1 | 1.4116 | 66.14 | 2 | 258.0 | 2.2 | 93.3 | 9.4 |
| 6 4 4 | 1.4028 | 66.61 | 2 | 302.2 | 3.0 | 87.2 | 8.1 |
| 5 7 3 | 1.4022 | 66.64 | 2 | 228.9 | 1.7 | 92.4 | 9.1 |
| 5 5 −3 | 1.3772 | 68.02 | 2 | 257.9 | 2.1 | 89.0 | 8.2 |
| −6 4 2 | 1.3452 | 69.87 | 2 | 207.8 | 1.3 | 82.9 | 6.9 |

### Ordering F1-20

DFT's static cell, in P1, has a = 9.273, b = 13.252 and c = 13.277 Å, with α = 70.3°, β = 88.1° and γ = 84.3°. The thermal strain comes from the learned potential's phonons in twelve strained cells. To first order it is the elastic compliance times Σ E·γ/V, where E is a mode's energy with its zero-point part, γ its Grüneisen tensor and V the volume. At 300 K that gives 0.57%, 0.91% and 1.32% along a, b and c. The cell then has a = 9.326, b = 13.373 and c = 13.452 Å, with α = 70.3°, β = 87.5° and γ = 83.7°, which is 2.8% larger in volume. The fractional coordinates are left as DFT's.

#### Thermal motion

An atom of mass m has U = Σ E·e·e*/(m·ω²), averaged over the mesh's wave vectors and summed over the branches, where E is a mode's energy with its zero-point part and e the atom's part of its eigenvector. These come from the learned potential's harmonic phonons, on a mesh of 8×6×6. A finite mesh misses a little of the longest waves' motion. At 300 K the distinct sites have the following, in Å², with B = 8π²U for the mean.

| Element and Wyckoff letter | x | y | z | Least U | Middle | Greatest | Mean U | B |
| --- | --- | --- | --- | --- | --- | --- | --- | --- |
| O a | 0.0680 | 0.8476 | 0.2584 | 0.0209 | 0.0237 | 0.0314 | 0.0253 | 2.00 |
| O a | 0.9301 | 0.1524 | 0.7436 | 0.0209 | 0.0233 | 0.0294 | 0.0246 | 1.94 |
| O a | 0.5679 | 0.3463 | 0.2550 | 0.0208 | 0.0238 | 0.0281 | 0.0242 | 1.91 |
| O a | 0.4314 | 0.6513 | 0.7440 | 0.0210 | 0.0240 | 0.0295 | 0.0248 | 1.96 |
| Al a | 0.3457 | 0.5383 | 0.8210 | 0.0218 | 0.0269 | 0.0336 | 0.0274 | 2.17 |
| Al a | 0.6551 | 0.4595 | 0.1789 | 0.0216 | 0.0270 | 0.0336 | 0.0274 | 2.16 |
| Al a | 0.8441 | 0.0399 | 0.8217 | 0.0213 | 0.0275 | 0.0333 | 0.0273 | 2.16 |
| Al a | 0.4539 | 0.2501 | 0.2514 | 0.0207 | 0.0230 | 0.0341 | 0.0259 | 2.05 |
| Cr a | 0.8951 | 0.1770 | 0.5916 | 0.0203 | 0.0212 | 0.0258 | 0.0224 | 1.77 |
| Cr a | 0.1040 | 0.8228 | 0.4089 | 0.0205 | 0.0212 | 0.0258 | 0.0225 | 1.78 |
| Cr a | 0.3955 | 0.6776 | 0.5915 | 0.0204 | 0.0214 | 0.0257 | 0.0225 | 1.78 |
| Cr a | 0.6047 | 0.3225 | 0.4085 | 0.0203 | 0.0213 | 0.0256 | 0.0224 | 1.77 |
| Ga a | 0.9487 | 0.7478 | 0.2490 | 0.0207 | 0.0232 | 0.0358 | 0.0266 | 2.10 |
| Ga a | 0.0520 | 0.2526 | 0.7498 | 0.0207 | 0.0235 | 0.0349 | 0.0264 | 2.08 |
| Ga a | 0.1580 | 0.9671 | 0.1750 | 0.0214 | 0.0279 | 0.0333 | 0.0275 | 2.17 |
| Ga a | 0.5518 | 0.7521 | 0.7509 | 0.0208 | 0.0234 | 0.0355 | 0.0266 | 2.10 |
| Br a | 0.7293 | 0.4952 | 0.3334 | 0.0198 | 0.0304 | 0.0571 | 0.0358 | 2.83 |
| Br a | 0.0089 | 0.9003 | 0.9145 | 0.0250 | 0.0600 | 0.0737 | 0.0529 | 4.18 |
| Br a | 0.1570 | 0.5752 | 0.9180 | 0.0260 | 0.0436 | 0.0775 | 0.0490 | 3.87 |
| Br a | 0.1551 | 0.7818 | 0.6027 | 0.0203 | 0.0282 | 0.0444 | 0.0309 | 2.44 |
| Br a | 0.9860 | 0.1056 | 0.0861 | 0.0252 | 0.0608 | 0.0733 | 0.0531 | 4.19 |
| Br a | 0.2726 | 0.5034 | 0.6656 | 0.0199 | 0.0300 | 0.0566 | 0.0355 | 2.80 |
| Br a | 0.8440 | 0.2161 | 0.3986 | 0.0202 | 0.0279 | 0.0449 | 0.0310 | 2.45 |
| Br a | 0.8436 | 0.4211 | 0.0829 | 0.0262 | 0.0445 | 0.0760 | 0.0489 | 3.86 |
| Br a | 0.9605 | 0.3581 | 0.8496 | 0.0246 | 0.0338 | 0.0606 | 0.0397 | 3.13 |
| Br a | 0.0230 | 0.3469 | 0.5609 | 0.0204 | 0.0364 | 0.0545 | 0.0371 | 2.93 |
| Br a | 0.3751 | 0.4244 | 0.4285 | 0.0225 | 0.0437 | 0.0556 | 0.0406 | 3.21 |
| Br a | 0.0401 | 0.6435 | 0.1477 | 0.0245 | 0.0332 | 0.0632 | 0.0403 | 3.18 |
| Br a | 0.7832 | 0.6767 | 0.8039 | 0.0226 | 0.0463 | 0.0933 | 0.0541 | 4.27 |
| Br a | 0.6269 | 0.5781 | 0.5699 | 0.0226 | 0.0439 | 0.0555 | 0.0406 | 3.21 |
| Br a | 0.9786 | 0.6515 | 0.4378 | 0.0205 | 0.0371 | 0.0534 | 0.0370 | 2.92 |
| Br a | 0.2234 | 0.3209 | 0.1976 | 0.0222 | 0.0458 | 0.0908 | 0.0530 | 4.18 |
| Br a | 0.2264 | 0.9974 | 0.3367 | 0.0198 | 0.0297 | 0.0573 | 0.0356 | 2.81 |
| Br a | 0.5103 | 0.3977 | 0.9124 | 0.0254 | 0.0616 | 0.0708 | 0.0526 | 4.15 |
| Br a | 0.6556 | 0.0785 | 0.9177 | 0.0258 | 0.0439 | 0.0762 | 0.0486 | 3.84 |
| Br a | 0.6551 | 0.2832 | 0.6009 | 0.0203 | 0.0283 | 0.0448 | 0.0311 | 2.46 |
| Br a | 0.4905 | 0.5998 | 0.0876 | 0.0249 | 0.0613 | 0.0702 | 0.0522 | 4.12 |
| Br a | 0.7708 | 0.0036 | 0.6671 | 0.0198 | 0.0306 | 0.0578 | 0.0361 | 2.85 |
| Br a | 0.3451 | 0.7187 | 0.3983 | 0.0202 | 0.0286 | 0.0445 | 0.0311 | 2.45 |
| Br a | 0.3482 | 0.9226 | 0.0812 | 0.0260 | 0.0439 | 0.0807 | 0.0502 | 3.96 |
| Br a | 0.4591 | 0.8564 | 0.8518 | 0.0244 | 0.0336 | 0.0629 | 0.0403 | 3.18 |
| Br a | 0.5216 | 0.8481 | 0.5625 | 0.0207 | 0.0368 | 0.0538 | 0.0371 | 2.93 |
| Br a | 0.8724 | 0.9217 | 0.4308 | 0.0228 | 0.0438 | 0.0551 | 0.0406 | 3.20 |
| Br a | 0.5389 | 0.1432 | 0.1533 | 0.0242 | 0.0333 | 0.0594 | 0.0390 | 3.08 |
| Br a | 0.2830 | 0.1763 | 0.8032 | 0.0225 | 0.0467 | 0.0927 | 0.0540 | 4.26 |
| Br a | 0.1255 | 0.0760 | 0.5714 | 0.0226 | 0.0428 | 0.0552 | 0.0402 | 3.17 |
| Br a | 0.4758 | 0.1535 | 0.4374 | 0.0205 | 0.0364 | 0.0548 | 0.0372 | 2.94 |
| Br a | 0.7164 | 0.8224 | 0.1967 | 0.0224 | 0.0464 | 0.0946 | 0.0545 | 4.30 |
| Ag a | 0.2751 | 0.5157 | 0.2336 | 0.0315 | 0.0707 | 0.0993 | 0.0672 | 5.30 |
| Ag a | 0.7218 | 0.4829 | 0.7651 | 0.0324 | 0.0704 | 0.1053 | 0.0694 | 5.48 |
| Ag a | 0.7772 | 0.0153 | 0.2354 | 0.0323 | 0.0701 | 0.0995 | 0.0673 | 5.32 |
| Ag a | 0.2213 | 0.9816 | 0.7664 | 0.0323 | 0.0680 | 0.1069 | 0.0691 | 5.45 |

| T (K) | Mean U of O | Mean U of Al | Mean U of Cr | Mean U of Ga | Mean U of Br | Mean U of Ag |
| --- | --- | --- | --- | --- | --- | --- |
| 0 | 0.0037 | 0.0030 | 0.0022 | 0.0023 | 0.0033 | 0.0041 |
| 100 | 0.0096 | 0.0099 | 0.0080 | 0.0094 | 0.0146 | 0.0231 |
| 200 | 0.0170 | 0.0184 | 0.0152 | 0.0180 | 0.0285 | 0.0456 |
| 300 | 0.0247 | 0.0270 | 0.0225 | 0.0267 | 0.0425 | 0.0682 |
| 400 | 0.0326 | 0.0358 | 0.0298 | 0.0356 | 0.0566 | 0.0909 |
| 600 | 0.0484 | 0.0534 | 0.0445 | 0.0532 | 0.0847 | 0.1363 |
| 900 | 0.0722 | 0.0798 | 0.0667 | 0.0797 | 0.1270 | 0.2044 |

#### The strongest X-ray line, worked through

For 1 1 4, d = 3.1844 Å, so 2θ = 28.00° and sin θ/λ = 0.1570 per Å. Each element's sum is over its atoms in the calculated cell of 52, and holds their phases and thermal factors.

| Element | f (electrons) | Sum, real part | Imaginary part |
| --- | --- | --- | --- |
| O | 6.35 | 3.569 | −0.006 |
| Al | 9.91 | 1.144 | −0.086 |
| Cr | 19.77 | −3.549 | −0.007 |
| Ga | 26.50 | −0.547 | 0.046 |
| Br | 29.75 | −20.838 | −0.092 |
| Ag | 40.74 | −0.410 | 0.002 |

Adding f times each sum gives |F| = 687.4 electrons. The line's strength is |F|² times the number of equivalent reflections, 2, times the Lorentz and polarisation factor (1 + cos²2θ)/(sin²θ·cos θ) = 31.3. Neutrons have the same form without the factor 1 + cos²2θ.

#### Lines

From 2θ = 3.1° to 70°, 449 distinct reflections reach 1% of the strongest for X-rays or for neutrons. These are the 150 strongest. Reflections that overlap are listed apart.

| h k l | d (Å) | 2θ (°) | Equivalents | X-ray F (electrons) | X-ray strength (strongest = 100) | Neutron F (fm) | Neutron strength (strongest = 100) |
| --- | --- | --- | --- | --- | --- | --- | --- |
| 0 0 1 | 12.6678 | 6.97 | 2 | 100.5 | 36.7 | 16.5 | 20.8 |
| 1 1 0 | 7.8363 | 11.28 | 2 | 178.7 | 44.0 | 45.2 | 59.6 |
| 1 1 1 | 7.4181 | 11.92 | 2 | 142.0 | 24.8 | 29.5 | 22.8 |
| −1 1 1 | 6.7589 | 13.09 | 2 | 97.9 | 9.8 | 55.1 | 66.0 |
| 0 2 1 | 6.5519 | 13.50 | 2 | 155.3 | 23.1 | 48.8 | 48.6 |
| 0 0 2 | 6.3339 | 13.97 | 2 | 165.2 | 24.4 | 47.2 | 42.6 |
| 0 2 0 | 6.2653 | 14.12 | 2 | 105.4 | 9.7 | 5.1 | 0.5 |
| 1 1 −1 | 6.1016 | 14.51 | 2 | 319.8 | 84.6 | 59.7 | 63.2 |
| 1 −1 1 | 5.7711 | 15.34 | 2 | 110.7 | 9.0 | 58.5 | 54.4 |
| 0 2 2 | 5.4572 | 16.23 | 2 | 147.7 | 14.3 | 6.8 | 0.6 |
| −1 1 2 | 5.2330 | 16.93 | 2 | 253.3 | 38.7 | 49.3 | 31.9 |
| 0 2 −1 | 4.9926 | 17.75 | 2 | 138.0 | 10.4 | 10.8 | 1.4 |
| 1 1 −2 | 4.4767 | 19.82 | 2 | 179.0 | 14.0 | 29.2 | 8.2 |
| 0 0 3 | 4.2226 | 21.02 | 2 | 218.5 | 18.4 | 46.4 | 18.5 |
| 2 2 1 | 3.9942 | 22.24 | 2 | 279.5 | 26.8 | 58.2 | 26.0 |
| 1 3 2 | 3.9775 | 22.33 | 2 | 428.7 | 62.6 | 80.5 | 49.4 |
| 1 3 0 | 3.9592 | 22.44 | 2 | 225.1 | 17.1 | 39.8 | 12.0 |
| 2 2 0 | 3.9181 | 22.68 | 2 | 310.3 | 31.8 | 54.9 | 22.3 |
| −1 3 1 | 3.8385 | 23.15 | 2 | 197.7 | 12.3 | 34.1 | 8.3 |
| 2 0 2 | 3.7550 | 23.68 | 2 | 157.8 | 7.5 | 6.2 | 0.3 |
| 2 0 −2 | 3.7261 | 23.86 | 2 | 396.8 | 46.7 | 68.5 | 31.5 |
| 2 −2 0 | 3.5600 | 24.99 | 2 | 307.3 | 25.4 | 75.4 | 34.9 |
| 2 2 −1 | 3.5343 | 25.18 | 2 | 190.5 | 9.6 | 45.0 | 12.3 |
| 1 3 3 | 3.5005 | 25.42 | 2 | 273.3 | 19.4 | 62.5 | 23.2 |
| 1 3 −1 | 3.4757 | 25.61 | 2 | 402.4 | 41.4 | 95.2 | 53.1 |
| 1 1 −3 | 3.4219 | 26.02 | 2 | 366.2 | 33.2 | 83.7 | 39.8 |
| 1 −3 1 | 3.2822 | 27.15 | 2 | 306.3 | 21.2 | 81.2 | 34.6 |
| 0 4 2 | 3.2759 | 27.20 | 2 | 465.2 | 48.7 | 86.4 | 39.0 |
| 2 −2 1 | 3.2743 | 27.21 | 2 | 366.5 | 30.2 | 67.3 | 23.6 |
| 2 2 3 | 3.2417 | 27.49 | 2 | 188.9 | 7.8 | 52.9 | 14.3 |
| 1 1 4 | 3.1844 | 28.00 | 2 | 687.4 | 100.0 | 136.3 | 91.8 |
| 2 0 3 | 3.1342 | 28.46 | 2 | 99.3 | 2.0 | 40.0 | 7.7 |
| −1 1 4 | 3.1134 | 28.65 | 2 | 208.9 | 8.8 | 47.2 | 10.6 |
| 2 0 −3 | 3.1090 | 28.69 | 2 | 332.3 | 22.2 | 94.3 | 42.0 |
| 0 2 −3 | 3.0600 | 29.16 | 2 | 141.6 | 3.9 | 52.4 | 12.6 |
| 2 2 −2 | 3.0508 | 29.25 | 2 | 230.8 | 10.3 | 41.7 | 7.9 |
| 0 4 3 | 3.0497 | 29.26 | 2 | 561.7 | 60.8 | 137.0 | 85.4 |
| 3 1 1 | 3.0493 | 29.26 | 2 | 494.8 | 47.2 | 120.6 | 66.2 |
| −2 2 3 | 3.0071 | 29.68 | 2 | 364.3 | 24.8 | 95.2 | 40.1 |
| 1 3 4 | 2.9817 | 29.94 | 2 | 236.4 | 10.3 | 65.9 | 18.9 |
| 3 −1 0 | 2.9328 | 30.45 | 2 | 275.0 | 13.4 | 67.1 | 19.0 |
| −3 1 1 | 2.9025 | 30.78 | 2 | 450.7 | 35.1 | 105.9 | 46.3 |
| 2 −2 2 | 2.8855 | 30.97 | 2 | 588.0 | 59.0 | 147.1 | 88.5 |
| 2 4 1 | 2.8419 | 31.45 | 2 | 391.0 | 25.2 | 86.8 | 29.9 |
| −1 3 4 | 2.8409 | 31.47 | 2 | 335.3 | 18.5 | 107.0 | 45.4 |
| 1 −3 2 | 2.8398 | 31.48 | 2 | 276.1 | 12.6 | 78.1 | 24.2 |
| 1 1 −4 | 2.7383 | 32.68 | 2 | 333.0 | 16.9 | 80.7 | 24.1 |
| −3 1 2 | 2.7358 | 32.71 | 2 | 192.6 | 5.6 | 48.8 | 8.8 |
| 2 4 0 | 2.7249 | 32.84 | 2 | 694.6 | 72.5 | 165.2 | 100.0 |
| 2 4 3 | 2.6777 | 33.44 | 2 | 259.0 | 9.7 | 66.1 | 15.5 |
| 3 1 3 | 2.5980 | 34.50 | 2 | 187.9 | 4.8 | 45.8 | 7.0 |
| 1 1 5 | 2.5789 | 34.76 | 2 | 314.3 | 13.1 | 76.0 | 19.1 |
| −2 4 1 | 2.5658 | 34.94 | 2 | 156.0 | 3.2 | 53.8 | 9.4 |
| −2 4 2 | 2.5478 | 35.20 | 2 | 237.1 | 7.3 | 44.6 | 6.4 |
| 1 5 3 | 2.5413 | 35.29 | 2 | 341.1 | 15.0 | 64.5 | 13.3 |
| 0 0 5 | 2.5336 | 35.40 | 2 | 224.0 | 6.4 | 46.5 | 6.9 |
| 1 3 −3 | 2.5146 | 35.68 | 2 | 208.7 | 5.5 | 56.5 | 10.0 |
| 2 −2 3 | 2.5047 | 35.82 | 2 | 180.3 | 4.0 | 51.6 | 8.3 |
| −1 5 1 | 2.4633 | 36.45 | 2 | 305.1 | 11.1 | 69.3 | 14.5 |
| 1 −3 3 | 2.4424 | 36.77 | 2 | 240.9 | 6.8 | 58.1 | 10.0 |
| −3 3 1 | 2.4143 | 37.21 | 2 | 420.2 | 20.2 | 132.4 | 51.0 |
| 2 2 5 | 2.3736 | 37.87 | 2 | 289.0 | 9.2 | 81.7 | 18.8 |
| −3 3 2 | 2.3698 | 37.94 | 2 | 575.7 | 36.3 | 149.4 | 62.8 |
| 3 −1 3 | 2.3330 | 38.56 | 2 | 282.2 | 8.4 | 77.7 | 16.5 |
| 1 1 −5 | 2.2716 | 39.64 | 2 | 237.0 | 5.6 | 68.8 | 12.3 |
| 4 2 1 | 2.2636 | 39.79 | 2 | 351.8 | 12.2 | 81.4 | 17.1 |
| 0 2 6 | 2.2397 | 40.23 | 2 | 221.6 | 4.7 | 73.6 | 13.7 |
| 2 0 −5 | 2.2156 | 40.69 | 2 | 409.5 | 15.7 | 94.7 | 22.2 |
| 2 −2 4 | 2.1762 | 41.46 | 2 | 232.6 | 4.9 | 65.4 | 10.3 |
| 1 5 5 | 2.1708 | 41.57 | 2 | 327.3 | 9.6 | 67.7 | 10.9 |
| 1 3 −4 | 2.1591 | 41.80 | 2 | 369.2 | 12.0 | 69.9 | 11.5 |
| 1 1 6 | 2.1589 | 41.81 | 2 | 285.9 | 7.2 | 87.3 | 18.0 |
| 3 5 1 | 2.1180 | 42.65 | 2 | 208.4 | 3.7 | 57.2 | 7.5 |
| 0 2 −5 | 2.1161 | 42.69 | 2 | 221.3 | 4.1 | 71.4 | 11.6 |
| 0 0 6 | 2.1113 | 42.80 | 2 | 386.2 | 12.5 | 104.9 | 24.9 |
| 1 5 −2 | 2.0874 | 43.31 | 2 | 290.9 | 6.9 | 63.5 | 8.9 |
| 3 −1 4 | 2.0800 | 43.47 | 2 | 352.1 | 10.0 | 82.4 | 15.0 |
| 2 6 1 | 2.0589 | 43.94 | 2 | 229.0 | 4.1 | 83.3 | 15.0 |
| 3 5 0 | 2.0492 | 44.16 | 2 | 461.8 | 16.7 | 130.9 | 36.7 |
| 3 1 5 | 2.0471 | 44.21 | 2 | 284.5 | 6.3 | 73.5 | 11.6 |
| 3 5 4 | 1.9918 | 45.50 | 2 | 506.2 | 18.7 | 121.4 | 30.0 |
| 2 4 6 | 1.9748 | 45.92 | 2 | 323.8 | 7.5 | 87.2 | 15.2 |
| −4 2 3 | 1.9690 | 46.06 | 2 | 397.9 | 11.2 | 92.3 | 17.0 |
| 1 5 6 | 1.9627 | 46.22 | 2 | 270.6 | 5.2 | 89.0 | 15.7 |
| 2 0 6 | 1.9273 | 47.12 | 2 | 151.7 | 1.6 | 62.4 | 7.5 |
| −2 6 2 | 1.9192 | 47.33 | 2 | 296.7 | 5.9 | 61.6 | 7.2 |
| −2 6 3 | 1.8977 | 47.90 | 2 | 274.4 | 4.9 | 70.2 | 9.2 |
| −2 6 1 | 1.8975 | 47.90 | 2 | 256.5 | 4.3 | 69.7 | 9.1 |
| 1 7 3 | 1.8932 | 48.02 | 2 | 242.6 | 3.8 | 72.6 | 9.8 |
| 4 2 −3 | 1.8869 | 48.19 | 2 | 357.3 | 8.2 | 108.6 | 21.8 |
| −2 4 6 | 1.8658 | 48.77 | 2 | 331.2 | 6.8 | 98.2 | 17.4 |
| 3 −1 5 | 1.8537 | 49.11 | 2 | 464.4 | 13.2 | 129.7 | 30.1 |
| −1 3 7 | 1.8502 | 49.21 | 2 | 587.0 | 21.1 | 158.0 | 44.5 |
| 1 −3 5 | 1.8496 | 49.22 | 2 | 459.5 | 12.9 | 130.1 | 30.1 |
| 1 7 4 | 1.8472 | 49.29 | 2 | 198.9 | 2.4 | 66.9 | 8.0 |
| 2 −6 0 | 1.8366 | 49.60 | 2 | 315.2 | 6.0 | 68.2 | 8.2 |
| 5 1 −1 | 1.8263 | 49.89 | 2 | 188.0 | 2.1 | 64.3 | 7.2 |
| −1 7 2 | 1.8195 | 50.09 | 2 | 296.0 | 5.1 | 89.0 | 13.7 |
| 2 4 −4 | 1.8173 | 50.16 | 2 | 426.8 | 10.7 | 102.2 | 18.0 |
| −1 7 3 | 1.8139 | 50.26 | 2 | 439.0 | 11.2 | 106.5 | 19.5 |
| 0 6 −2 | 1.8117 | 50.32 | 2 | 325.3 | 6.1 | 98.8 | 16.8 |
| 4 −2 3 | 1.8105 | 50.36 | 2 | 476.6 | 13.2 | 122.1 | 25.6 |
| −4 4 1 | 1.8090 | 50.40 | 2 | 348.3 | 7.0 | 117.0 | 23.4 |
| 3 5 −2 | 1.8079 | 50.44 | 2 | 187.0 | 2.0 | 67.5 | 7.8 |
| −3 5 4 | 1.8048 | 50.53 | 2 | 143.2 | 1.2 | 66.6 | 7.6 |
| −4 4 2 | 1.8019 | 50.62 | 2 | 299.8 | 5.2 | 87.8 | 13.1 |
| 4 2 5 | 1.7994 | 50.69 | 2 | 431.8 | 10.7 | 125.3 | 26.6 |
| −1 7 1 | 1.7883 | 51.03 | 2 | 201.9 | 2.3 | 69.9 | 8.2 |
| 1 5 7 | 1.7693 | 51.62 | 2 | 301.3 | 5.0 | 67.8 | 7.6 |
| 5 3 2 | 1.7657 | 51.73 | 2 | 277.2 | 4.2 | 84.2 | 11.6 |
| 5 3 0 | 1.7611 | 51.88 | 2 | 418.4 | 9.5 | 120.9 | 23.9 |
| 5 1 −2 | 1.7584 | 51.96 | 2 | 361.0 | 7.0 | 96.5 | 15.2 |
| −5 1 2 | 1.7574 | 51.99 | 2 | 423.4 | 9.7 | 104.6 | 17.8 |
| 3 −3 4 | 1.7513 | 52.19 | 2 | 213.0 | 2.4 | 69.2 | 7.7 |
| 2 −6 1 | 1.7470 | 52.33 | 2 | 336.8 | 6.0 | 97.8 | 15.4 |
| 3 5 6 | 1.7308 | 52.85 | 2 | 263.5 | 3.6 | 86.1 | 11.7 |
| 5 −1 2 | 1.7204 | 53.20 | 2 | 174.1 | 1.6 | 69.3 | 7.5 |
| −1 5 7 | 1.7186 | 53.26 | 2 | 307.6 | 4.8 | 91.8 | 13.2 |
| −3 5 5 | 1.7088 | 53.59 | 2 | 363.5 | 6.7 | 89.9 | 12.5 |
| −2 4 7 | 1.6861 | 54.37 | 2 | 267.3 | 3.5 | 86.5 | 11.3 |
| 4 6 3 | 1.6834 | 54.46 | 2 | 189.8 | 1.7 | 68.6 | 7.1 |
| 2 0 −7 | 1.6811 | 54.54 | 2 | 400.9 | 7.8 | 105.4 | 16.7 |
| 3 −5 2 | 1.6762 | 54.72 | 2 | 206.7 | 2.1 | 73.2 | 8.0 |
| 0 6 7 | 1.6714 | 54.89 | 2 | 204.8 | 2.0 | 73.7 | 8.1 |
| 3 3 7 | 1.6651 | 55.11 | 2 | 322.6 | 4.9 | 69.4 | 7.1 |
| 3 7 4 | 1.6645 | 55.13 | 2 | 168.8 | 1.3 | 68.5 | 6.9 |
| 3 −1 6 | 1.6590 | 55.33 | 2 | 263.4 | 3.2 | 69.7 | 7.1 |
| 1 3 −6 | 1.6560 | 55.44 | 2 | 184.0 | 1.6 | 75.0 | 8.2 |
| 4 4 −3 | 1.6467 | 55.78 | 2 | 206.4 | 2.0 | 87.7 | 11.2 |
| 1 1 8 | 1.6215 | 56.73 | 2 | 223.3 | 2.2 | 77.7 | 8.5 |
| 2 8 3 | 1.6202 | 56.77 | 2 | 386.8 | 6.6 | 121.0 | 20.7 |
| 2 6 7 | 1.6181 | 56.86 | 2 | 257.2 | 2.9 | 90.3 | 11.5 |
| 2 8 4 | 1.6000 | 57.56 | 2 | 189.6 | 1.5 | 78.3 | 8.5 |
| −3 1 7 | 1.5910 | 57.92 | 2 | 331.6 | 4.6 | 108.0 | 16.0 |
| 1 7 −2 | 1.5896 | 57.97 | 2 | 371.6 | 5.8 | 124.2 | 21.1 |
| −4 2 6 | 1.5760 | 58.52 | 2 | 258.3 | 2.8 | 93.1 | 11.7 |
| 5 3 5 | 1.5586 | 59.24 | 2 | 346.6 | 4.8 | 98.5 | 12.8 |
| 5 1 5 | 1.5431 | 59.89 | 2 | 232.4 | 2.1 | 91.6 | 10.9 |
| 3 5 −4 | 1.5364 | 60.18 | 2 | 270.7 | 2.8 | 94.1 | 11.4 |
| 4 −6 0 | 1.4796 | 62.75 | 2 | 319.9 | 3.6 | 94.2 | 10.8 |
| −3 7 5 | 1.4687 | 63.27 | 2 | 298.7 | 3.1 | 98.0 | 11.5 |
| −5 3 5 | 1.4583 | 63.77 | 2 | 241.2 | 2.0 | 81.3 | 7.8 |
| 4 2 −6 | 1.4494 | 64.21 | 2 | 241.8 | 2.0 | 87.9 | 9.1 |
| 6 −2 1 | 1.4451 | 64.42 | 2 | 228.7 | 1.7 | 76.8 | 6.9 |
| −1 9 2 | 1.4249 | 65.45 | 2 | 276.1 | 2.5 | 94.1 | 10.1 |
| 4 0 −7 | 1.4208 | 65.66 | 2 | 235.0 | 1.8 | 78.1 | 6.9 |
| 6 4 −1 | 1.4094 | 66.26 | 2 | 259.1 | 2.1 | 93.5 | 9.8 |
| 5 7 3 | 1.4024 | 66.63 | 2 | 208.3 | 1.3 | 84.6 | 8.0 |
| 6 4 4 | 1.4022 | 66.65 | 2 | 281.3 | 2.5 | 80.5 | 7.2 |
| 5 5 −3 | 1.3757 | 68.10 | 2 | 236.3 | 1.7 | 84.0 | 7.6 |

### Limits

As a test, six supercells were drawn from the harmonic phonons' own distribution of displacements, with zero-point motion. This is the rms force that the harmonic constants miss in them, as a share of the whole, at the first of 100, 300 and 600 K where it passes 40%. The test's supercell is smaller than the phonons', and has harmonic constants of its own. A large share need not shift an element's mean frequency much.

| T (K) | All atoms of ordering F1-7 | O | Al | Cr | Ga | Br | Ag |
| --- | --- | --- | --- | --- | --- | --- | --- |
| 300 | 30% | 24% | 27% | 22% | 30% | 35% | 54% |
| 600 | 46% | 35% | 35% | 37% | 41% | 49% | 77% |

| T (K) | All atoms of ordering F1-3 | O | Al | Cr | Ga | Br | Ag |
| --- | --- | --- | --- | --- | --- | --- | --- |
| 300 | 31% | 25% | 27% | 20% | 30% | 36% | 60% |
| 600 | 51% | 32% | 35% | 31% | 41% | 58% | 82% |

| T (K) | All atoms of ordering F1-20 | O | Al | Cr | Ga | Br | Ag |
| --- | --- | --- | --- | --- | --- | --- | --- |
| 300 | 32% | 20% | 29% | 22% | 31% | 39% | 59% |
| 600 | 44% | 31% | 34% | 30% | 39% | 52% | 65% |

Texture, absorption, anomalous scattering and diffuse scattering are left out. Each ordering is periodic, so lines that come only from its order would be weaker, broader or absent in a disordered sample. The neutron pattern is the nuclei's alone, with no magnetic lines. In ordering F1-7 46% of the rms force at 600 K isn't harmonic, so its values at that temperature and above are rough. For Ag in ordering F1-7 54% of the rms force isn't harmonic at 300 K, so that element's motion is rough from there. In ordering F1-3 51% of the rms force at 600 K isn't harmonic, so its values at that temperature and above are rough. For Ag in ordering F1-3 60% of the rms force isn't harmonic at 300 K, so that element's motion is rough from there. In ordering F1-20 44% of the rms force at 600 K isn't harmonic, so its values at that temperature and above are rough. For Ag in ordering F1-20 59% of the rms force isn't harmonic at 300 K, so that element's motion is rough from there. No separate long-range electric term is added to the phonons, so the splitting of longitudinal from transverse optical modes is missing at Γ and rough near it.

Further known sources of error: the form of the fit or interpolation.

## Local structure and the atoms' vibrations of polymorph F1

The phonons here are calculated in the learned interatomic potential that was used for the structure search.

Total scattering and X-ray absorption fine structure see distances between atoms, blurred by vibration. Neighbours tend to move together, so the blur is less than their separate motions would give. For two atoms joined by the unit vector d, the mean square relative displacement is σ² = d·U₁·d + d·U₂·d − 2⟨(d·u₁)(d·u₂)⟩, where U is an atom's own mean square displacement and the last term is summed over all the phonons with their phases.

Polymorph F1 is an ensemble of orderings. This covers ordering F1-7 (P-1, 52 atoms), ordering F1-3 (P1, 52 atoms) and ordering F1-20 (P1, 52 atoms), which stand for 50%, 33% and 14% of its weight at 300 K, each for itself and for any uncalculated orderings that are assigned to it.

### Ordering F1-7

The phonons are the learned potential's, from a supercell of 1456 atoms and a mesh of 8×6×6 wave vectors. Distances are those of its static structure, with no thermal expansion.

#### Near contacts

Each row is a set of contacts that symmetry makes equal, in the first shell of its two elements. Two elements are listed if their shortest distance is within 1.25 times the larger of their nearest-neighbour distances. A shell ends at the widest gap in their distances that begins within 1.35 times the shortest. σ² is in Å². The last column is the share of the two atoms' separate motion at 300 K that their moving together removes.

| Pair | Length (Å) | In the primitive cell | σ² at 20 K | σ² at 100 K | σ² at 200 K | σ² at 300 K | σ² at 450 K | σ² at 600 K | Correlation |
| --- | --- | --- | --- | --- | --- | --- | --- | --- | --- |
| Al–O | 1.744 | 2 | 0.0022 | 0.0022 | 0.0023 | 0.0024 | 0.0028 | 0.0033 | 94% |
| Al–O | 1.753 | 2 | 0.0022 | 0.0023 | 0.0023 | 0.0025 | 0.0029 | 0.0034 | 94% |
| Cr–O | 1.947 | 2 | 0.0026 | 0.0026 | 0.0028 | 0.0033 | 0.0041 | 0.0051 | 93% |
| Cr–O | 1.992 | 2 | 0.0028 | 0.0029 | 0.0032 | 0.0038 | 0.0048 | 0.0061 | 92% |
| Ga–O | 1.837 | 2 | 0.0020 | 0.0021 | 0.0022 | 0.0025 | 0.0031 | 0.0038 | 94% |
| Ga–O | 1.850 | 2 | 0.0021 | 0.0021 | 0.0023 | 0.0026 | 0.0033 | 0.0040 | 94% |
| Al–Br | 2.239 | 2 | 0.0019 | 0.0019 | 0.0022 | 0.0026 | 0.0034 | 0.0042 | 96% |
| Al–Br | 2.273 | 2 | 0.0020 | 0.0021 | 0.0024 | 0.0030 | 0.0039 | 0.0050 | 93% |
| Al–Br | 2.289 | 2 | 0.0021 | 0.0021 | 0.0025 | 0.0030 | 0.0040 | 0.0051 | 94% |
| Al–Br | 2.293 | 2 | 0.0021 | 0.0022 | 0.0025 | 0.0031 | 0.0042 | 0.0053 | 95% |
| Al–Br | 2.364 | 2 | 0.0025 | 0.0026 | 0.0031 | 0.0040 | 0.0055 | 0.0071 | 94% |
| Al–Br | 2.385 | 2 | 0.0026 | 0.0027 | 0.0033 | 0.0043 | 0.0059 | 0.0076 | 92% |
| Cr–Br | 2.454 | 2 | 0.0021 | 0.0023 | 0.0030 | 0.0041 | 0.0058 | 0.0075 | 92% |
| Cr–Br | 2.454 | 2 | 0.0021 | 0.0023 | 0.0030 | 0.0041 | 0.0058 | 0.0075 | 92% |
| Cr–Br | 2.469 | 2 | 0.0021 | 0.0023 | 0.0031 | 0.0042 | 0.0060 | 0.0078 | 91% |
| Cr–Br | 2.486 | 2 | 0.0021 | 0.0024 | 0.0033 | 0.0044 | 0.0063 | 0.0083 | 90% |
| Cr–Br | 2.519 | 2 | 0.0023 | 0.0026 | 0.0037 | 0.0050 | 0.0072 | 0.0094 | 90% |
| Cr–Br | 2.525 | 2 | 0.0023 | 0.0026 | 0.0038 | 0.0052 | 0.0074 | 0.0097 | 90% |
| Cr–Br | 2.533 | 2 | 0.0024 | 0.0028 | 0.0040 | 0.0056 | 0.0080 | 0.0105 | 87% |
| Cr–Br | 2.539 | 2 | 0.0025 | 0.0029 | 0.0042 | 0.0058 | 0.0084 | 0.0110 | 87% |
| Cr–Br | 2.544 | 2 | 0.0025 | 0.0029 | 0.0042 | 0.0057 | 0.0083 | 0.0108 | 87% |
| Cr–Br | 2.553 | 2 | 0.0025 | 0.0030 | 0.0044 | 0.0061 | 0.0088 | 0.0115 | 86% |
| Ga–Br | 2.259 | 2 | 0.0014 | 0.0015 | 0.0018 | 0.0023 | 0.0032 | 0.0041 | 96% |
| Ga–Br | 2.293 | 2 | 0.0016 | 0.0016 | 0.0021 | 0.0027 | 0.0038 | 0.0049 | 94% |
| Ga–Br | 2.308 | 2 | 0.0016 | 0.0017 | 0.0021 | 0.0028 | 0.0039 | 0.0050 | 95% |
| Ga–Br | 2.312 | 2 | 0.0016 | 0.0017 | 0.0022 | 0.0029 | 0.0040 | 0.0052 | 95% |
| Ga–Br | 2.398 | 2 | 0.0020 | 0.0022 | 0.0030 | 0.0041 | 0.0058 | 0.0076 | 94% |
| Ga–Br | 2.418 | 2 | 0.0020 | 0.0023 | 0.0032 | 0.0043 | 0.0062 | 0.0082 | 92% |
| Ag–Br | 2.602 | 2 | 0.0025 | 0.0035 | 0.0058 | 0.0083 | 0.0122 | 0.0161 | 92% |
| Ag–Br | 2.609 | 2 | 0.0025 | 0.0036 | 0.0060 | 0.0087 | 0.0128 | 0.0169 | 91% |
| Ag–Br | 2.650 | 2 | 0.0027 | 0.0039 | 0.0066 | 0.0095 | 0.0140 | 0.0185 | 86% |
| Ag–Br | 2.655 | 2 | 0.0027 | 0.0040 | 0.0068 | 0.0098 | 0.0144 | 0.0191 | 85% |
| Ag–Br | 2.762 | 2 | 0.0039 | 0.0072 | 0.0132 | 0.0194 | 0.0288 | 0.0383 | 86% |
| Ag–Br | 2.763 | 2 | 0.0039 | 0.0073 | 0.0133 | 0.0196 | 0.0292 | 0.0388 | 85% |
| Ag–Br | 2.866 | 2 | 0.0052 | 0.0123 | 0.0233 | 0.0346 | 0.0517 | 0.0689 | 74% |
| Ag–Br | 2.879 | 2 | 0.0055 | 0.0133 | 0.0253 | 0.0376 | 0.0562 | 0.0748 | 72% |

Where a shell is narrow, a measurement sees its thermal σ² and the static variance of its lengths added together. By kind, and split at any gap of over 0.2 Å, these are:

| Pair | Contacts in the primitive cell | Mean length (Å) | Static variance (Å²) | Thermal σ² at 20 K (Å²) | At 300 K | Range of lengths (Å) | Range of σ² at 300 K |
| --- | --- | --- | --- | --- | --- | --- | --- |
| Al–O | 4 | 1.748 | 0.0000 | 0.0022 | 0.0025 | 1.744 to 1.753 | 0.0024 to 0.0025 |
| Cr–O | 4 | 1.970 | 0.0005 | 0.0027 | 0.0035 | 1.947 to 1.992 | 0.0033 to 0.0038 |
| Ga–O | 4 | 1.844 | 0.0000 | 0.0021 | 0.0026 | 1.837 to 1.850 | 0.0025 to 0.0026 |
| Al–Br | 12 | 2.307 | 0.0026 | 0.0022 | 0.0033 | 2.239 to 2.385 | 0.0026 to 0.0043 |
| Cr–Br | 20 | 2.508 | 0.0013 | 0.0023 | 0.0050 | 2.454 to 2.553 | 0.0041 to 0.0061 |
| Ga–Br | 12 | 2.331 | 0.0033 | 0.0017 | 0.0032 | 2.259 to 2.418 | 0.0023 to 0.0043 |
| Ag–Br | 16 | 2.723 | 0.0107 | 0.0036 | 0.0184 | 2.602 to 2.879 | 0.0083 to 0.0376 |

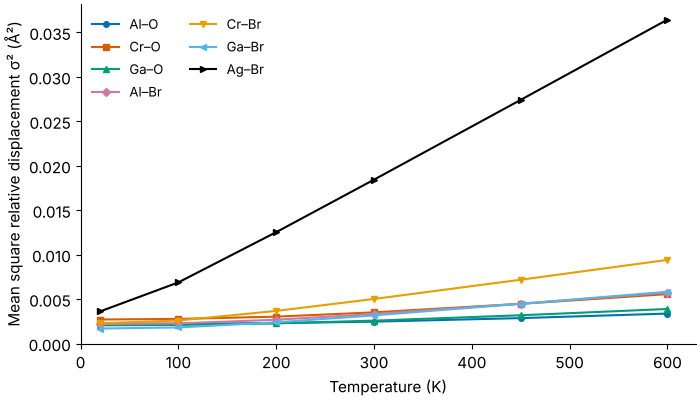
The mean σ² of each kind of near contact in ordering F1-7. A stiff bond has a small value that rises slowly.

#### Pair distribution

Every pair within 13.5 Å adds a Gaussian of variance σ² at its distance. With ρᵢⱼ(r) the pairs of two elements per Å and per atom, each counted from both of its atoms, ρ the atoms per Å³ and w an element's weight, G(r) = Σ wᵢ·wⱼ·ρᵢⱼ(r)/(⟨w⟩²·r) − 4πr·ρ. Here ρ = 1/29.199. For X-rays w is taken as the atomic number, and for neutrons it is the natural element's scattering length in pymatgen's table. At 300 K, in 1/Å²:

| r (Å) | X-rays | neutrons |
| --- | --- | --- |
| 1.20 | −0.52 | −0.52 |
| 1.30 | −0.56 | −0.56 |
| 1.40 | −0.60 | −0.60 |
| 1.50 | −0.65 | −0.65 |
| 1.60 | −0.69 | −0.68 |
| 1.70 | −0.68 | −0.48 |
| 1.80 | −0.61 | −0.04 |
| 1.90 | −0.67 | −0.28 |
| 2.00 | −0.78 | −0.62 |
| 2.10 | −0.89 | −0.86 |
| 2.20 | −0.44 | −0.34 |
| 2.30 | 0.72 | 1.03 |
| 2.40 | 0.45 | 0.42 |
| 2.50 | 0.89 | 0.40 |
| 2.60 | 0.55 | −0.01 |
| 2.70 | −0.10 | −0.50 |
| 2.80 | −0.59 | −0.82 |
| 2.90 | −0.80 | −0.83 |
| 3.00 | −0.71 | −0.38 |
| 3.10 | −0.78 | −0.41 |
| 3.20 | −1.00 | −0.63 |
| 3.30 | −0.76 | −0.24 |
| 3.40 | −0.11 | 0.42 |
| 3.50 | 0.57 | 0.86 |
| 3.60 | 0.94 | 0.91 |
| 3.70 | 1.24 | 1.07 |
| 3.80 | 1.44 | 1.25 |
| 3.90 | 1.31 | 1.11 |
| 4.00 | 0.86 | 0.68 |
| 4.10 | 0.41 | 0.26 |
| 4.20 | 0.10 | −0.03 |
| 4.30 | −0.06 | −0.15 |
| 4.40 | −0.06 | −0.07 |
| 4.50 | 0.01 | −0.04 |
| 4.60 | 0.03 | −0.14 |
| 4.70 | −0.06 | −0.23 |
| 4.80 | −0.24 | −0.40 |
| 4.90 | −0.45 | −0.62 |
| 5.00 | −0.61 | −0.76 |
| 5.10 | −0.81 | −0.91 |
| 5.20 | −0.88 | −0.94 |
| 5.30 | −0.76 | −0.83 |
| 5.40 | −0.60 | −0.69 |
| 5.50 | −0.39 | −0.47 |
| 5.60 | −0.13 | −0.18 |
| 5.70 | 0.08 | 0.09 |
| 5.80 | 0.24 | 0.31 |
| 5.90 | 0.38 | 0.47 |
| 6.00 | 0.46 | 0.54 |
| 6.10 | 0.44 | 0.47 |
| 6.20 | 0.30 | 0.28 |
| 6.30 | 0.08 | 0.05 |
| 6.40 | −0.12 | −0.12 |
| 6.50 | −0.19 | −0.17 |
| 6.60 | −0.17 | −0.13 |
| 6.70 | −0.13 | −0.07 |
| 6.80 | −0.11 | −0.05 |
| 6.90 | −0.11 | −0.02 |
| 7.00 | −0.08 | 0.03 |
| 7.10 | 0.02 | 0.13 |
| 7.20 | 0.19 | 0.28 |
| 7.30 | 0.37 | 0.44 |
| 7.40 | 0.51 | 0.54 |
| 7.50 | 0.56 | 0.56 |
| 7.60 | 0.49 | 0.49 |
| 7.70 | 0.35 | 0.33 |
| 7.80 | 0.16 | 0.11 |
| 7.90 | −0.02 | −0.12 |
| 8.00 | −0.18 | −0.29 |

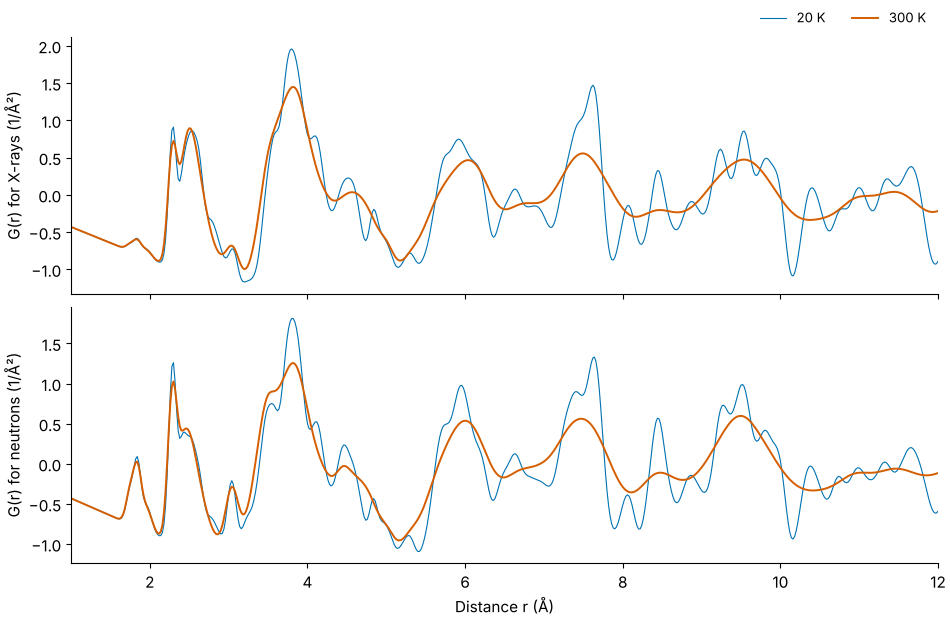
The reduced pair distribution function of ordering F1-7 at 20 and 300 K, weighted for X-rays and for neutrons. The peaks' widths come from harmonic vibration alone, with no instrument's blur.

#### Kinetic energies and isotopes

An atom's kinetic energy K is half of its share of every mode's energy, and its mean force constant is its mass times its mean square angular frequency. K exceeds the classical 3kT/2 by an amount that, when hot, goes as the force constant over the mass, so among one element's sites the stiffest draws the heavy isotopes most. Modes too soft to count elsewhere are given their classical energy here. For a nominal isotope one unit heavier than the element's mean mass m, whether or not it has one, ln β = (K/kT − 3/2)/(m + 1), to first order in the mass. For the first site below at 300 K that is (57.379/25.852 − 1.5)/(16.00 + 1) = 42.33×10⁻³. Between two phases at equilibrium the difference of their 1000 ln β is the vibrational part of the fractionation, per thousand. In the heaviest elements the nucleus's size matters more.

| Element | Atoms | Nearest neighbour (Å) | K at 20 K (meV) | K at 300 K | K at 600 K | Force constant (N/m) | 1000 ln β at 300 K | At 600 K |
| --- | --- | --- | --- | --- | --- | --- | --- | --- |
| O | 2 | 1.837 | 45.280 | 57.379 | 87.882 | 273 | 42.33 | 11.75 |
| O | 2 | 1.744 | 46.622 | 58.657 | 88.824 | 301 | 45.24 | 12.82 |
| Al | 2 | 1.753 | 35.347 | 50.534 | 83.855 | 277 | 16.25 | 4.35 |
| Al | 2 | 1.744 | 35.385 | 50.551 | 83.872 | 278 | 16.27 | 4.37 |
| Cr | 2 | 1.947 | 23.726 | 44.208 | 80.362 | 234 | 3.96 | 1.02 |
| Cr | 2 | 1.992 | 23.653 | 44.138 | 80.320 | 230 | 3.91 | 1.01 |
| Ga | 2 | 1.837 | 19.627 | 43.024 | 79.759 | 247 | 2.32 | 0.60 |
| Ga | 2 | 1.850 | 19.581 | 43.014 | 79.751 | 246 | 2.32 | 0.60 |
| Br | 2 | 2.385 | 11.267 | 40.229 | 78.293 | 94 | 0.69 | 0.18 |
| Br | 2 | 2.312 | 10.000 | 40.058 | 78.206 | 83 | 0.61 | 0.16 |
| Br | 2 | 2.239 | 9.097 | 40.086 | 78.233 | 87 | 0.63 | 0.16 |
| Br | 2 | 2.486 | 11.645 | 40.191 | 78.270 | 91 | 0.68 | 0.17 |
| Br | 2 | 2.308 | 10.608 | 40.185 | 78.271 | 91 | 0.67 | 0.17 |
| Br | 2 | 2.398 | 11.336 | 40.200 | 78.276 | 92 | 0.68 | 0.17 |
| Br | 2 | 2.454 | 10.795 | 40.039 | 78.193 | 81 | 0.60 | 0.15 |
| Br | 2 | 2.273 | 9.487 | 40.058 | 78.214 | 84 | 0.61 | 0.16 |
| Br | 2 | 2.418 | 11.332 | 40.187 | 78.269 | 91 | 0.67 | 0.17 |
| Br | 2 | 2.293 | 9.758 | 40.056 | 78.211 | 84 | 0.61 | 0.16 |
| Br | 2 | 2.259 | 9.462 | 40.108 | 78.236 | 87 | 0.64 | 0.16 |
| Br | 2 | 2.469 | 11.679 | 40.209 | 78.280 | 92 | 0.68 | 0.17 |
| Br | 2 | 2.289 | 10.283 | 40.165 | 78.266 | 91 | 0.66 | 0.17 |
| Br | 2 | 2.364 | 11.288 | 40.257 | 78.308 | 96 | 0.71 | 0.18 |
| Br | 2 | 2.454 | 10.805 | 40.046 | 78.197 | 81 | 0.61 | 0.15 |
| Br | 2 | 2.293 | 9.746 | 40.059 | 78.208 | 83 | 0.61 | 0.16 |
| Ag | 2 | 2.609 | 6.598 | 39.284 | 77.811 | 44 | 0.18 | 0.05 |
| Ag | 2 | 2.602 | 6.574 | 39.282 | 77.810 | 43 | 0.18 | 0.05 |

### Ordering F1-3

The phonons are the learned potential's, from a supercell of 1456 atoms and a mesh of 8×6×6 wave vectors. Distances are those of its static structure, with no thermal expansion.

#### Near contacts

Each row is a set of contacts that symmetry makes equal, in the first shell of its two elements. Two elements are listed if their shortest distance is within 1.25 times the larger of their nearest-neighbour distances. A shell ends at the widest gap in their distances that begins within 1.35 times the shortest. σ² is in Å². The last column is the share of the two atoms' separate motion at 300 K that their moving together removes.

| Pair | Length (Å) | In the primitive cell | σ² at 20 K | σ² at 100 K | σ² at 200 K | σ² at 300 K | σ² at 450 K | σ² at 600 K | Correlation |
| --- | --- | --- | --- | --- | --- | --- | --- | --- | --- |
| Al–O | 1.739 | 1 | 0.0022 | 0.0022 | 0.0023 | 0.0024 | 0.0028 | 0.0032 | 94% |
| Al–O | 1.740 | 1 | 0.0022 | 0.0022 | 0.0023 | 0.0024 | 0.0028 | 0.0033 | 94% |
| Al–O | 1.744 | 1 | 0.0022 | 0.0022 | 0.0023 | 0.0024 | 0.0028 | 0.0033 | 94% |
| Al–O | 1.754 | 1 | 0.0022 | 0.0023 | 0.0023 | 0.0025 | 0.0029 | 0.0035 | 94% |
| Cr–O | 1.948 | 1 | 0.0026 | 0.0026 | 0.0029 | 0.0033 | 0.0041 | 0.0051 | 93% |
| Cr–O | 1.966 | 1 | 0.0027 | 0.0028 | 0.0030 | 0.0035 | 0.0044 | 0.0055 | 92% |
| Cr–O | 1.969 | 1 | 0.0027 | 0.0028 | 0.0030 | 0.0035 | 0.0045 | 0.0056 | 92% |
| Cr–O | 1.991 | 1 | 0.0028 | 0.0029 | 0.0032 | 0.0038 | 0.0048 | 0.0060 | 92% |
| Ga–O | 1.836 | 1 | 0.0020 | 0.0021 | 0.0022 | 0.0025 | 0.0031 | 0.0038 | 94% |
| Ga–O | 1.850 | 1 | 0.0021 | 0.0021 | 0.0023 | 0.0026 | 0.0033 | 0.0040 | 94% |
| Ga–O | 1.855 | 1 | 0.0021 | 0.0021 | 0.0023 | 0.0027 | 0.0033 | 0.0041 | 94% |
| Ga–O | 1.855 | 1 | 0.0021 | 0.0021 | 0.0023 | 0.0027 | 0.0033 | 0.0041 | 94% |
| Al–Br | 2.238 | 1 | 0.0019 | 0.0019 | 0.0022 | 0.0026 | 0.0034 | 0.0042 | 96% |
| Al–Br | 2.272 | 1 | 0.0020 | 0.0021 | 0.0024 | 0.0030 | 0.0039 | 0.0050 | 93% |
| Al–Br | 2.276 | 1 | 0.0021 | 0.0021 | 0.0025 | 0.0030 | 0.0040 | 0.0051 | 93% |
| Al–Br | 2.276 | 1 | 0.0020 | 0.0021 | 0.0024 | 0.0030 | 0.0040 | 0.0051 | 93% |
| Al–Br | 2.288 | 1 | 0.0021 | 0.0021 | 0.0025 | 0.0030 | 0.0040 | 0.0051 | 94% |
| Al–Br | 2.289 | 1 | 0.0021 | 0.0021 | 0.0025 | 0.0030 | 0.0040 | 0.0051 | 94% |
| Al–Br | 2.290 | 1 | 0.0021 | 0.0021 | 0.0025 | 0.0030 | 0.0041 | 0.0052 | 94% |
| Al–Br | 2.293 | 1 | 0.0021 | 0.0022 | 0.0025 | 0.0031 | 0.0042 | 0.0053 | 95% |
| Al–Br | 2.364 | 1 | 0.0025 | 0.0026 | 0.0031 | 0.0040 | 0.0055 | 0.0071 | 94% |
| Al–Br | 2.365 | 1 | 0.0025 | 0.0026 | 0.0032 | 0.0040 | 0.0055 | 0.0071 | 94% |
| Al–Br | 2.366 | 1 | 0.0025 | 0.0026 | 0.0032 | 0.0041 | 0.0056 | 0.0072 | 94% |
| Al–Br | 2.384 | 1 | 0.0026 | 0.0027 | 0.0033 | 0.0043 | 0.0059 | 0.0076 | 92% |
| Cr–Br | 2.452 | 1 | 0.0021 | 0.0023 | 0.0030 | 0.0041 | 0.0057 | 0.0075 | 92% |
| Cr–Br | 2.453 | 1 | 0.0021 | 0.0023 | 0.0030 | 0.0041 | 0.0058 | 0.0075 | 92% |
| Cr–Br | 2.455 | 1 | 0.0021 | 0.0023 | 0.0031 | 0.0041 | 0.0058 | 0.0076 | 92% |
| Cr–Br | 2.455 | 1 | 0.0021 | 0.0023 | 0.0031 | 0.0041 | 0.0058 | 0.0076 | 91% |
| Cr–Br | 2.471 | 1 | 0.0021 | 0.0023 | 0.0031 | 0.0042 | 0.0060 | 0.0078 | 90% |
| Cr–Br | 2.476 | 1 | 0.0021 | 0.0023 | 0.0032 | 0.0043 | 0.0061 | 0.0080 | 90% |
| Cr–Br | 2.479 | 1 | 0.0021 | 0.0023 | 0.0032 | 0.0043 | 0.0062 | 0.0080 | 90% |
| Cr–Br | 2.485 | 1 | 0.0021 | 0.0024 | 0.0033 | 0.0044 | 0.0063 | 0.0082 | 90% |
| Cr–Br | 2.520 | 1 | 0.0023 | 0.0026 | 0.0037 | 0.0050 | 0.0072 | 0.0094 | 90% |
| Cr–Br | 2.522 | 1 | 0.0023 | 0.0026 | 0.0037 | 0.0051 | 0.0073 | 0.0095 | 90% |
| Cr–Br | 2.523 | 1 | 0.0023 | 0.0026 | 0.0037 | 0.0051 | 0.0073 | 0.0096 | 90% |
| Cr–Br | 2.525 | 1 | 0.0023 | 0.0026 | 0.0038 | 0.0051 | 0.0074 | 0.0096 | 90% |
| Cr–Br | 2.529 | 1 | 0.0024 | 0.0028 | 0.0040 | 0.0055 | 0.0079 | 0.0103 | 87% |
| Cr–Br | 2.536 | 1 | 0.0025 | 0.0028 | 0.0041 | 0.0057 | 0.0082 | 0.0108 | 87% |
| Cr–Br | 2.537 | 1 | 0.0025 | 0.0029 | 0.0042 | 0.0057 | 0.0083 | 0.0108 | 87% |
| Cr–Br | 2.538 | 1 | 0.0025 | 0.0029 | 0.0042 | 0.0058 | 0.0083 | 0.0110 | 87% |
| Cr–Br | 2.545 | 1 | 0.0025 | 0.0029 | 0.0042 | 0.0058 | 0.0083 | 0.0109 | 87% |
| Cr–Br | 2.548 | 1 | 0.0025 | 0.0029 | 0.0042 | 0.0059 | 0.0085 | 0.0111 | 86% |
| Cr–Br | 2.550 | 1 | 0.0025 | 0.0029 | 0.0043 | 0.0059 | 0.0085 | 0.0112 | 86% |
| Cr–Br | 2.554 | 1 | 0.0025 | 0.0030 | 0.0044 | 0.0061 | 0.0088 | 0.0116 | 86% |
| Ga–Br | 2.258 | 1 | 0.0014 | 0.0015 | 0.0018 | 0.0023 | 0.0032 | 0.0041 | 96% |
| Ga–Br | 2.259 | 1 | 0.0014 | 0.0015 | 0.0018 | 0.0023 | 0.0032 | 0.0041 | 96% |
| Ga–Br | 2.259 | 1 | 0.0014 | 0.0015 | 0.0018 | 0.0023 | 0.0032 | 0.0041 | 96% |
| Ga–Br | 2.293 | 1 | 0.0015 | 0.0016 | 0.0021 | 0.0027 | 0.0038 | 0.0049 | 94% |
| Ga–Br | 2.310 | 1 | 0.0016 | 0.0017 | 0.0022 | 0.0028 | 0.0040 | 0.0052 | 95% |
| Ga–Br | 2.310 | 1 | 0.0016 | 0.0017 | 0.0022 | 0.0028 | 0.0040 | 0.0052 | 95% |
| Ga–Br | 2.310 | 1 | 0.0016 | 0.0017 | 0.0021 | 0.0028 | 0.0039 | 0.0051 | 95% |
| Ga–Br | 2.312 | 1 | 0.0016 | 0.0017 | 0.0022 | 0.0029 | 0.0040 | 0.0052 | 95% |
| Ga–Br | 2.397 | 1 | 0.0020 | 0.0021 | 0.0030 | 0.0041 | 0.0058 | 0.0076 | 94% |
| Ga–Br | 2.414 | 1 | 0.0020 | 0.0022 | 0.0031 | 0.0043 | 0.0061 | 0.0080 | 92% |
| Ga–Br | 2.415 | 1 | 0.0020 | 0.0022 | 0.0031 | 0.0043 | 0.0061 | 0.0081 | 92% |
| Ga–Br | 2.419 | 1 | 0.0020 | 0.0023 | 0.0032 | 0.0044 | 0.0063 | 0.0082 | 92% |
| Ag–Br | 2.601 | 1 | 0.0025 | 0.0035 | 0.0058 | 0.0083 | 0.0122 | 0.0161 | 92% |
| Ag–Br | 2.606 | 1 | 0.0025 | 0.0035 | 0.0059 | 0.0084 | 0.0124 | 0.0164 | 91% |
| Ag–Br | 2.606 | 1 | 0.0025 | 0.0035 | 0.0059 | 0.0085 | 0.0124 | 0.0165 | 92% |
| Ag–Br | 2.611 | 1 | 0.0025 | 0.0036 | 0.0061 | 0.0088 | 0.0129 | 0.0171 | 91% |
| Ag–Br | 2.646 | 1 | 0.0027 | 0.0038 | 0.0064 | 0.0092 | 0.0136 | 0.0180 | 86% |
| Ag–Br | 2.653 | 1 | 0.0027 | 0.0039 | 0.0066 | 0.0096 | 0.0142 | 0.0188 | 85% |
| Ag–Br | 2.654 | 1 | 0.0028 | 0.0040 | 0.0068 | 0.0098 | 0.0144 | 0.0191 | 85% |
| Ag–Br | 2.655 | 1 | 0.0027 | 0.0040 | 0.0067 | 0.0097 | 0.0144 | 0.0191 | 85% |
| Ag–Br | 2.759 | 1 | 0.0038 | 0.0071 | 0.0130 | 0.0191 | 0.0284 | 0.0377 | 86% |
| Ag–Br | 2.763 | 1 | 0.0039 | 0.0073 | 0.0134 | 0.0198 | 0.0294 | 0.0391 | 85% |
| Ag–Br | 2.773 | 1 | 0.0040 | 0.0077 | 0.0141 | 0.0208 | 0.0309 | 0.0411 | 85% |
| Ag–Br | 2.778 | 1 | 0.0041 | 0.0079 | 0.0145 | 0.0214 | 0.0319 | 0.0424 | 84% |
| Ag–Br | 2.850 | 1 | 0.0050 | 0.0113 | 0.0213 | 0.0316 | 0.0471 | 0.0627 | 75% |
| Ag–Br | 2.853 | 1 | 0.0050 | 0.0114 | 0.0216 | 0.0320 | 0.0478 | 0.0636 | 75% |
| Ag–Br | 2.870 | 1 | 0.0053 | 0.0126 | 0.0239 | 0.0356 | 0.0531 | 0.0707 | 73% |
| Ag–Br | 2.880 | 1 | 0.0055 | 0.0133 | 0.0253 | 0.0376 | 0.0561 | 0.0747 | 72% |

Where a shell is narrow, a measurement sees its thermal σ² and the static variance of its lengths added together. By kind, and split at any gap of over 0.2 Å, these are:

| Pair | Contacts in the primitive cell | Mean length (Å) | Static variance (Å²) | Thermal σ² at 20 K (Å²) | At 300 K | Range of lengths (Å) | Range of σ² at 300 K |
| --- | --- | --- | --- | --- | --- | --- | --- |
| Al–O | 4 | 1.744 | 0.0000 | 0.0022 | 0.0024 | 1.739 to 1.754 | 0.0024 to 0.0025 |
| Cr–O | 4 | 1.969 | 0.0002 | 0.0027 | 0.0035 | 1.948 to 1.991 | 0.0033 to 0.0038 |
| Ga–O | 4 | 1.849 | 0.0001 | 0.0021 | 0.0026 | 1.836 to 1.855 | 0.0025 to 0.0027 |
| Al–Br | 12 | 2.308 | 0.0021 | 0.0022 | 0.0033 | 2.238 to 2.384 | 0.0026 to 0.0043 |
| Cr–Br | 20 | 2.508 | 0.0013 | 0.0023 | 0.0050 | 2.452 to 2.554 | 0.0041 to 0.0061 |
| Ga–Br | 12 | 2.330 | 0.0037 | 0.0017 | 0.0032 | 2.258 to 2.419 | 0.0023 to 0.0044 |
| Ag–Br | 16 | 2.722 | 0.0102 | 0.0036 | 0.0181 | 2.601 to 2.880 | 0.0083 to 0.0376 |

#### Pair distribution

Every pair within 13.5 Å adds a Gaussian of variance σ² at its distance. With ρᵢⱼ(r) the pairs of two elements per Å and per atom, each counted from both of its atoms, ρ the atoms per Å³ and w an element's weight, G(r) = Σ wᵢ·wⱼ·ρᵢⱼ(r)/(⟨w⟩²·r) − 4πr·ρ. Here ρ = 1/29.204. For X-rays w is taken as the atomic number, and for neutrons it is the natural element's scattering length in pymatgen's table. At 300 K, in 1/Å²:

| r (Å) | X-rays | neutrons |
| --- | --- | --- |
| 1.20 | −0.52 | −0.52 |
| 1.30 | −0.56 | −0.56 |
| 1.40 | −0.60 | −0.60 |
| 1.50 | −0.65 | −0.65 |
| 1.60 | −0.69 | −0.68 |
| 1.70 | −0.68 | −0.46 |
| 1.80 | −0.62 | −0.11 |
| 1.90 | −0.66 | −0.23 |
| 2.00 | −0.77 | −0.61 |
| 2.10 | −0.89 | −0.87 |
| 2.20 | −0.42 | −0.32 |
| 2.30 | 0.70 | 1.01 |
| 2.40 | 0.43 | 0.40 |
| 2.50 | 0.90 | 0.41 |
| 2.60 | 0.55 | −0.01 |
| 2.70 | −0.10 | −0.50 |
| 2.80 | −0.58 | −0.81 |
| 2.90 | −0.78 | −0.82 |
| 3.00 | −0.71 | −0.39 |
| 3.10 | −0.79 | −0.41 |
| 3.20 | −1.00 | −0.63 |
| 3.30 | −0.76 | −0.25 |
| 3.40 | −0.09 | 0.46 |
| 3.50 | 0.54 | 0.83 |
| 3.60 | 0.93 | 0.89 |
| 3.70 | 1.23 | 1.06 |
| 3.80 | 1.41 | 1.22 |
| 3.90 | 1.29 | 1.10 |
| 4.00 | 0.85 | 0.68 |
| 4.10 | 0.40 | 0.25 |
| 4.20 | 0.09 | −0.03 |
| 4.30 | −0.07 | −0.16 |
| 4.40 | −0.05 | −0.07 |
| 4.50 | 0.04 | −0.02 |
| 4.60 | 0.05 | −0.11 |
| 4.70 | −0.03 | −0.21 |
| 4.80 | −0.21 | −0.37 |
| 4.90 | −0.46 | −0.62 |
| 5.00 | −0.62 | −0.77 |
| 5.10 | −0.82 | −0.92 |
| 5.20 | −0.88 | −0.95 |
| 5.30 | −0.76 | −0.83 |
| 5.40 | −0.59 | −0.68 |
| 5.50 | −0.37 | −0.46 |
| 5.60 | −0.11 | −0.16 |
| 5.70 | 0.11 | 0.11 |
| 5.80 | 0.27 | 0.32 |
| 5.90 | 0.40 | 0.48 |
| 6.00 | 0.47 | 0.54 |
| 6.10 | 0.44 | 0.47 |
| 6.20 | 0.30 | 0.28 |
| 6.30 | 0.07 | 0.04 |
| 6.40 | −0.14 | −0.14 |
| 6.50 | −0.22 | −0.20 |
| 6.60 | −0.20 | −0.16 |
| 6.70 | −0.17 | −0.11 |
| 6.80 | −0.15 | −0.08 |
| 6.90 | −0.15 | −0.06 |
| 7.00 | −0.13 | −0.01 |
| 7.10 | −0.03 | 0.08 |
| 7.20 | 0.14 | 0.24 |
| 7.30 | 0.34 | 0.41 |
| 7.40 | 0.50 | 0.53 |
| 7.50 | 0.56 | 0.57 |
| 7.60 | 0.52 | 0.52 |
| 7.70 | 0.39 | 0.37 |
| 7.80 | 0.22 | 0.15 |
| 7.90 | 0.04 | −0.08 |
| 8.00 | −0.12 | −0.25 |

#### Kinetic energies and isotopes

An atom's kinetic energy K is half of its share of every mode's energy, and its mean force constant is its mass times its mean square angular frequency. K exceeds the classical 3kT/2 by an amount that, when hot, goes as the force constant over the mass, so among one element's sites the stiffest draws the heavy isotopes most. Modes too soft to count elsewhere are given their classical energy here. For a nominal isotope one unit heavier than the element's mean mass m, whether or not it has one, ln β = (K/kT − 3/2)/(m + 1), to first order in the mass. For the first site below at 300 K that is (57.354/25.852 − 1.5)/(16.00 + 1) = 42.27×10⁻³. Between two phases at equilibrium the difference of their 1000 ln β is the vibrational part of the fractionation, per thousand. In the heaviest elements the nucleus's size matters more.

| Element | Atoms | Nearest neighbour (Å) | K at 20 K (meV) | K at 300 K | K at 600 K | Force constant (N/m) | 1000 ln β at 300 K | At 600 K |
| --- | --- | --- | --- | --- | --- | --- | --- | --- |
| O | 1 | 1.836 | 45.244 | 57.354 | 87.868 | 273 | 42.27 | 11.73 |
| O | 1 | 1.744 | 46.626 | 58.659 | 88.824 | 301 | 45.24 | 12.82 |
| O | 1 | 1.740 | 45.979 | 58.017 | 88.355 | 287 | 43.78 | 12.29 |
| O | 1 | 1.739 | 45.941 | 57.997 | 88.347 | 287 | 43.73 | 12.28 |
| Al | 1 | 1.744 | 35.391 | 50.555 | 83.874 | 278 | 16.28 | 4.37 |
| Al | 1 | 1.754 | 35.359 | 50.538 | 83.856 | 277 | 16.26 | 4.35 |
| Al | 1 | 1.740 | 35.416 | 50.529 | 83.864 | 277 | 16.24 | 4.36 |
| Al | 1 | 1.739 | 35.434 | 50.542 | 83.873 | 278 | 16.26 | 4.37 |
| Cr | 1 | 1.991 | 23.659 | 44.141 | 80.322 | 231 | 3.91 | 1.01 |
| Cr | 1 | 1.948 | 23.728 | 44.206 | 80.361 | 234 | 3.96 | 1.02 |
| Cr | 1 | 1.969 | 23.704 | 44.178 | 80.343 | 232 | 3.94 | 1.02 |
| Cr | 1 | 1.966 | 23.690 | 44.177 | 80.343 | 232 | 3.94 | 1.02 |
| Ga | 1 | 1.855 | 19.537 | 43.023 | 79.755 | 246 | 2.32 | 0.60 |
| Ga | 1 | 1.855 | 19.519 | 43.019 | 79.753 | 246 | 2.32 | 0.60 |
| Ga | 1 | 1.836 | 19.619 | 43.020 | 79.757 | 247 | 2.32 | 0.60 |
| Ga | 1 | 1.850 | 19.564 | 43.008 | 79.748 | 246 | 2.31 | 0.60 |
| Br | 1 | 2.415 | 11.363 | 40.197 | 78.274 | 91 | 0.68 | 0.17 |
| Br | 1 | 2.293 | 9.754 | 40.054 | 78.210 | 83 | 0.61 | 0.16 |
| Br | 1 | 2.259 | 9.464 | 40.110 | 78.237 | 87 | 0.64 | 0.16 |
| Br | 1 | 2.485 | 11.634 | 40.191 | 78.270 | 91 | 0.68 | 0.17 |
| Br | 1 | 2.312 | 10.008 | 40.058 | 78.206 | 83 | 0.61 | 0.16 |
| Br | 1 | 2.414 | 11.398 | 40.205 | 78.278 | 92 | 0.68 | 0.17 |
| Br | 1 | 2.471 | 11.672 | 40.207 | 78.279 | 92 | 0.68 | 0.17 |
| Br | 1 | 2.258 | 9.477 | 40.114 | 78.239 | 87 | 0.64 | 0.16 |
| Br | 1 | 2.289 | 10.310 | 40.169 | 78.268 | 91 | 0.66 | 0.17 |
| Br | 1 | 2.364 | 11.278 | 40.255 | 78.307 | 96 | 0.71 | 0.18 |
| Br | 1 | 2.453 | 10.807 | 40.044 | 78.195 | 81 | 0.61 | 0.15 |
| Br | 1 | 2.310 | 10.533 | 40.167 | 78.262 | 90 | 0.66 | 0.17 |
| Br | 1 | 2.276 | 9.487 | 40.052 | 78.210 | 84 | 0.61 | 0.16 |
| Br | 1 | 2.455 | 10.800 | 40.041 | 78.194 | 81 | 0.60 | 0.15 |
| Br | 1 | 2.397 | 11.339 | 40.200 | 78.276 | 92 | 0.68 | 0.17 |
| Br | 1 | 2.276 | 9.500 | 40.052 | 78.210 | 84 | 0.61 | 0.16 |
| Br | 1 | 2.419 | 11.340 | 40.186 | 78.269 | 91 | 0.67 | 0.17 |
| Br | 1 | 2.310 | 9.998 | 40.060 | 78.208 | 83 | 0.61 | 0.16 |
| Br | 1 | 2.238 | 9.098 | 40.089 | 78.235 | 87 | 0.63 | 0.16 |
| Br | 1 | 2.479 | 11.668 | 40.201 | 78.275 | 91 | 0.68 | 0.17 |
| Br | 1 | 2.310 | 9.987 | 40.058 | 78.206 | 83 | 0.61 | 0.16 |
| Br | 1 | 2.384 | 11.299 | 40.241 | 78.299 | 95 | 0.70 | 0.18 |
| Br | 1 | 2.476 | 11.664 | 40.202 | 78.276 | 92 | 0.68 | 0.17 |
| Br | 1 | 2.259 | 9.447 | 40.106 | 78.235 | 87 | 0.64 | 0.16 |
| Br | 1 | 2.290 | 10.321 | 40.171 | 78.269 | 91 | 0.67 | 0.17 |
| Br | 1 | 2.365 | 11.240 | 40.240 | 78.299 | 95 | 0.70 | 0.18 |
| Br | 1 | 2.455 | 10.786 | 40.042 | 78.194 | 81 | 0.60 | 0.15 |
| Br | 1 | 2.288 | 10.303 | 40.169 | 78.268 | 91 | 0.66 | 0.17 |
| Br | 1 | 2.272 | 9.484 | 40.059 | 78.214 | 84 | 0.61 | 0.16 |
| Br | 1 | 2.452 | 10.806 | 40.042 | 78.194 | 81 | 0.60 | 0.15 |
| Br | 1 | 2.366 | 11.231 | 40.238 | 78.298 | 95 | 0.70 | 0.18 |
| Br | 1 | 2.293 | 9.736 | 40.058 | 78.208 | 83 | 0.61 | 0.16 |
| Ag | 1 | 2.606 | 6.576 | 39.279 | 77.808 | 43 | 0.18 | 0.04 |
| Ag | 1 | 2.606 | 6.591 | 39.282 | 77.810 | 43 | 0.18 | 0.05 |
| Ag | 1 | 2.601 | 6.574 | 39.283 | 77.810 | 44 | 0.18 | 0.05 |
| Ag | 1 | 2.611 | 6.591 | 39.284 | 77.811 | 44 | 0.18 | 0.05 |

### Ordering F1-20

The phonons are the learned potential's, from a supercell of 1456 atoms and a mesh of 8×6×6 wave vectors. Distances are those of its static structure, with no thermal expansion.

#### Near contacts

Each row is a set of contacts that symmetry makes equal, in the first shell of its two elements. Two elements are listed if their shortest distance is within 1.25 times the larger of their nearest-neighbour distances. A shell ends at the widest gap in their distances that begins within 1.35 times the shortest. σ² is in Å². The last column is the share of the two atoms' separate motion at 300 K that their moving together removes.

| Pair | Length (Å) | In the primitive cell | σ² at 20 K | σ² at 100 K | σ² at 200 K | σ² at 300 K | σ² at 450 K | σ² at 600 K | Correlation |
| --- | --- | --- | --- | --- | --- | --- | --- | --- | --- |
| Al–O | 1.744 | 1 | 0.0022 | 0.0022 | 0.0023 | 0.0024 | 0.0028 | 0.0033 | 94% |
| Al–O | 1.749 | 1 | 0.0022 | 0.0022 | 0.0023 | 0.0025 | 0.0029 | 0.0034 | 94% |
| Al–O | 1.749 | 1 | 0.0022 | 0.0022 | 0.0023 | 0.0025 | 0.0029 | 0.0034 | 94% |
| Al–O | 1.754 | 1 | 0.0022 | 0.0023 | 0.0023 | 0.0025 | 0.0029 | 0.0034 | 94% |
| Cr–O | 1.948 | 1 | 0.0026 | 0.0026 | 0.0029 | 0.0033 | 0.0041 | 0.0051 | 93% |
| Cr–O | 1.966 | 1 | 0.0027 | 0.0027 | 0.0030 | 0.0035 | 0.0044 | 0.0055 | 92% |
| Cr–O | 1.968 | 1 | 0.0027 | 0.0028 | 0.0030 | 0.0035 | 0.0044 | 0.0055 | 92% |
| Cr–O | 1.990 | 1 | 0.0028 | 0.0029 | 0.0032 | 0.0037 | 0.0048 | 0.0060 | 92% |
| Ga–O | 1.837 | 1 | 0.0020 | 0.0021 | 0.0022 | 0.0025 | 0.0031 | 0.0038 | 94% |
| Ga–O | 1.842 | 1 | 0.0020 | 0.0021 | 0.0023 | 0.0026 | 0.0031 | 0.0038 | 94% |
| Ga–O | 1.843 | 1 | 0.0020 | 0.0021 | 0.0023 | 0.0026 | 0.0032 | 0.0039 | 94% |
| Ga–O | 1.850 | 1 | 0.0021 | 0.0021 | 0.0023 | 0.0026 | 0.0033 | 0.0040 | 94% |
| Al–Br | 2.238 | 1 | 0.0019 | 0.0019 | 0.0022 | 0.0026 | 0.0034 | 0.0042 | 96% |
| Al–Br | 2.240 | 1 | 0.0019 | 0.0019 | 0.0022 | 0.0026 | 0.0034 | 0.0043 | 96% |
| Al–Br | 2.240 | 1 | 0.0019 | 0.0019 | 0.0022 | 0.0026 | 0.0034 | 0.0043 | 96% |
| Al–Br | 2.273 | 1 | 0.0020 | 0.0021 | 0.0024 | 0.0030 | 0.0039 | 0.0050 | 93% |
| Al–Br | 2.287 | 1 | 0.0021 | 0.0021 | 0.0025 | 0.0030 | 0.0040 | 0.0051 | 94% |
| Al–Br | 2.292 | 1 | 0.0021 | 0.0022 | 0.0025 | 0.0031 | 0.0042 | 0.0053 | 95% |
| Al–Br | 2.294 | 1 | 0.0021 | 0.0022 | 0.0025 | 0.0031 | 0.0042 | 0.0053 | 95% |
| Al–Br | 2.294 | 1 | 0.0021 | 0.0022 | 0.0025 | 0.0031 | 0.0042 | 0.0053 | 95% |
| Al–Br | 2.365 | 1 | 0.0025 | 0.0026 | 0.0032 | 0.0040 | 0.0055 | 0.0071 | 94% |
| Al–Br | 2.385 | 1 | 0.0026 | 0.0027 | 0.0033 | 0.0043 | 0.0059 | 0.0076 | 92% |
| Al–Br | 2.387 | 1 | 0.0026 | 0.0027 | 0.0034 | 0.0043 | 0.0060 | 0.0077 | 92% |
| Al–Br | 2.388 | 1 | 0.0026 | 0.0027 | 0.0034 | 0.0043 | 0.0060 | 0.0077 | 92% |
| Cr–Br | 2.452 | 1 | 0.0021 | 0.0023 | 0.0030 | 0.0041 | 0.0057 | 0.0075 | 92% |
| Cr–Br | 2.453 | 1 | 0.0021 | 0.0023 | 0.0030 | 0.0041 | 0.0058 | 0.0075 | 92% |
| Cr–Br | 2.455 | 1 | 0.0021 | 0.0023 | 0.0031 | 0.0041 | 0.0058 | 0.0076 | 92% |
| Cr–Br | 2.456 | 1 | 0.0021 | 0.0023 | 0.0031 | 0.0041 | 0.0058 | 0.0076 | 92% |
| Cr–Br | 2.471 | 1 | 0.0021 | 0.0023 | 0.0031 | 0.0042 | 0.0060 | 0.0078 | 91% |
| Cr–Br | 2.476 | 1 | 0.0021 | 0.0023 | 0.0032 | 0.0043 | 0.0061 | 0.0080 | 91% |
| Cr–Br | 2.479 | 1 | 0.0021 | 0.0023 | 0.0032 | 0.0043 | 0.0062 | 0.0081 | 90% |
| Cr–Br | 2.485 | 1 | 0.0021 | 0.0024 | 0.0033 | 0.0044 | 0.0063 | 0.0083 | 90% |
| Cr–Br | 2.520 | 1 | 0.0023 | 0.0026 | 0.0037 | 0.0050 | 0.0072 | 0.0094 | 90% |
| Cr–Br | 2.522 | 1 | 0.0023 | 0.0026 | 0.0037 | 0.0051 | 0.0073 | 0.0095 | 90% |
| Cr–Br | 2.523 | 1 | 0.0023 | 0.0026 | 0.0037 | 0.0051 | 0.0073 | 0.0096 | 90% |
| Cr–Br | 2.525 | 1 | 0.0023 | 0.0026 | 0.0038 | 0.0051 | 0.0074 | 0.0096 | 90% |
| Cr–Br | 2.532 | 1 | 0.0024 | 0.0028 | 0.0040 | 0.0055 | 0.0080 | 0.0105 | 87% |
| Cr–Br | 2.538 | 1 | 0.0025 | 0.0029 | 0.0041 | 0.0057 | 0.0082 | 0.0108 | 87% |
| Cr–Br | 2.538 | 1 | 0.0025 | 0.0029 | 0.0042 | 0.0057 | 0.0083 | 0.0109 | 87% |
| Cr–Br | 2.539 | 1 | 0.0025 | 0.0029 | 0.0042 | 0.0058 | 0.0084 | 0.0110 | 87% |
| Cr–Br | 2.543 | 1 | 0.0025 | 0.0029 | 0.0041 | 0.0057 | 0.0082 | 0.0108 | 87% |
| Cr–Br | 2.547 | 1 | 0.0025 | 0.0029 | 0.0043 | 0.0059 | 0.0085 | 0.0112 | 87% |
| Cr–Br | 2.548 | 1 | 0.0025 | 0.0029 | 0.0043 | 0.0059 | 0.0086 | 0.0112 | 87% |
| Cr–Br | 2.553 | 1 | 0.0025 | 0.0030 | 0.0044 | 0.0061 | 0.0088 | 0.0116 | 86% |
| Ga–Br | 2.259 | 1 | 0.0014 | 0.0015 | 0.0018 | 0.0023 | 0.0032 | 0.0041 | 96% |
| Ga–Br | 2.290 | 1 | 0.0015 | 0.0016 | 0.0021 | 0.0027 | 0.0037 | 0.0049 | 94% |
| Ga–Br | 2.290 | 1 | 0.0015 | 0.0016 | 0.0021 | 0.0027 | 0.0037 | 0.0048 | 94% |
| Ga–Br | 2.293 | 1 | 0.0016 | 0.0016 | 0.0021 | 0.0027 | 0.0038 | 0.0049 | 94% |
| Ga–Br | 2.306 | 1 | 0.0016 | 0.0017 | 0.0021 | 0.0027 | 0.0038 | 0.0050 | 95% |
| Ga–Br | 2.308 | 1 | 0.0016 | 0.0017 | 0.0021 | 0.0028 | 0.0039 | 0.0050 | 95% |
| Ga–Br | 2.308 | 1 | 0.0016 | 0.0017 | 0.0021 | 0.0028 | 0.0039 | 0.0050 | 95% |
| Ga–Br | 2.311 | 1 | 0.0016 | 0.0017 | 0.0022 | 0.0029 | 0.0040 | 0.0052 | 95% |
| Ga–Br | 2.394 | 1 | 0.0019 | 0.0021 | 0.0029 | 0.0040 | 0.0057 | 0.0074 | 94% |
| Ga–Br | 2.395 | 1 | 0.0019 | 0.0021 | 0.0029 | 0.0040 | 0.0057 | 0.0075 | 94% |
| Ga–Br | 2.398 | 1 | 0.0020 | 0.0022 | 0.0030 | 0.0041 | 0.0058 | 0.0076 | 94% |
| Ga–Br | 2.419 | 1 | 0.0020 | 0.0023 | 0.0032 | 0.0044 | 0.0063 | 0.0082 | 92% |
| Ag–Br | 2.602 | 1 | 0.0025 | 0.0035 | 0.0058 | 0.0083 | 0.0123 | 0.0163 | 92% |
| Ag–Br | 2.602 | 1 | 0.0025 | 0.0035 | 0.0058 | 0.0083 | 0.0123 | 0.0162 | 92% |
| Ag–Br | 2.603 | 1 | 0.0025 | 0.0035 | 0.0058 | 0.0084 | 0.0123 | 0.0163 | 91% |
| Ag–Br | 2.611 | 1 | 0.0025 | 0.0036 | 0.0061 | 0.0088 | 0.0129 | 0.0171 | 91% |
| Ag–Br | 2.649 | 1 | 0.0027 | 0.0039 | 0.0065 | 0.0094 | 0.0139 | 0.0185 | 86% |
| Ag–Br | 2.653 | 1 | 0.0027 | 0.0040 | 0.0067 | 0.0097 | 0.0143 | 0.0190 | 86% |
| Ag–Br | 2.654 | 1 | 0.0027 | 0.0040 | 0.0067 | 0.0097 | 0.0144 | 0.0191 | 86% |
| Ag–Br | 2.655 | 1 | 0.0027 | 0.0040 | 0.0067 | 0.0098 | 0.0144 | 0.0191 | 85% |
| Ag–Br | 2.750 | 1 | 0.0038 | 0.0069 | 0.0125 | 0.0183 | 0.0273 | 0.0362 | 87% |
| Ag–Br | 2.751 | 1 | 0.0038 | 0.0069 | 0.0125 | 0.0184 | 0.0274 | 0.0364 | 86% |
| Ag–Br | 2.764 | 1 | 0.0039 | 0.0074 | 0.0134 | 0.0198 | 0.0295 | 0.0392 | 85% |
| Ag–Br | 2.764 | 1 | 0.0039 | 0.0073 | 0.0133 | 0.0196 | 0.0291 | 0.0387 | 86% |
| Ag–Br | 2.862 | 1 | 0.0052 | 0.0120 | 0.0228 | 0.0338 | 0.0504 | 0.0671 | 74% |
| Ag–Br | 2.875 | 1 | 0.0054 | 0.0130 | 0.0248 | 0.0368 | 0.0550 | 0.0732 | 73% |
| Ag–Br | 2.896 | 1 | 0.0058 | 0.0146 | 0.0280 | 0.0416 | 0.0621 | 0.0827 | 70% |
| Ag–Br | 2.896 | 1 | 0.0058 | 0.0147 | 0.0281 | 0.0418 | 0.0625 | 0.0832 | 71% |

Where a shell is narrow, a measurement sees its thermal σ² and the static variance of its lengths added together. By kind, and split at any gap of over 0.2 Å, these are:

| Pair | Contacts in the primitive cell | Mean length (Å) | Static variance (Å²) | Thermal σ² at 20 K (Å²) | At 300 K | Range of lengths (Å) | Range of σ² at 300 K |
| --- | --- | --- | --- | --- | --- | --- | --- |
| Al–O | 4 | 1.749 | 0.0000 | 0.0022 | 0.0025 | 1.744 to 1.754 | 0.0024 to 0.0025 |
| Cr–O | 4 | 1.968 | 0.0002 | 0.0027 | 0.0035 | 1.948 to 1.990 | 0.0033 to 0.0037 |
| Ga–O | 4 | 1.843 | 0.0000 | 0.0020 | 0.0026 | 1.837 to 1.850 | 0.0025 to 0.0026 |
| Al–Br | 12 | 2.307 | 0.0032 | 0.0022 | 0.0033 | 2.238 to 2.388 | 0.0026 to 0.0043 |
| Cr–Br | 20 | 2.508 | 0.0013 | 0.0023 | 0.0050 | 2.452 to 2.553 | 0.0041 to 0.0061 |
| Ga–Br | 12 | 2.331 | 0.0027 | 0.0017 | 0.0032 | 2.259 to 2.419 | 0.0023 to 0.0044 |
| Ag–Br | 16 | 2.724 | 0.0114 | 0.0037 | 0.0189 | 2.602 to 2.896 | 0.0083 to 0.0418 |

#### Pair distribution

Every pair within 13.5 Å adds a Gaussian of variance σ² at its distance. With ρᵢⱼ(r) the pairs of two elements per Å and per atom, each counted from both of its atoms, ρ the atoms per Å³ and w an element's weight, G(r) = Σ wᵢ·wⱼ·ρᵢⱼ(r)/(⟨w⟩²·r) − 4πr·ρ. Here ρ = 1/29.185. For X-rays w is taken as the atomic number, and for neutrons it is the natural element's scattering length in pymatgen's table. At 300 K, in 1/Å²:

| r (Å) | X-rays | neutrons |
| --- | --- | --- |
| 1.20 | −0.52 | −0.52 |
| 1.30 | −0.56 | −0.56 |
| 1.40 | −0.60 | −0.60 |
| 1.50 | −0.65 | −0.65 |
| 1.60 | −0.69 | −0.68 |
| 1.70 | −0.68 | −0.48 |
| 1.80 | −0.61 | −0.04 |
| 1.90 | −0.67 | −0.28 |
| 2.00 | −0.77 | −0.62 |
| 2.10 | −0.89 | −0.87 |
| 2.20 | −0.46 | −0.36 |
| 2.30 | 0.75 | 1.05 |
| 2.40 | 0.46 | 0.43 |
| 2.50 | 0.88 | 0.39 |
| 2.60 | 0.55 | −0.01 |
| 2.70 | −0.10 | −0.50 |
| 2.80 | −0.60 | −0.82 |
| 2.90 | −0.81 | −0.83 |
| 3.00 | −0.70 | −0.38 |
| 3.10 | −0.78 | −0.41 |
| 3.20 | −1.00 | −0.62 |
| 3.30 | −0.75 | −0.23 |
| 3.40 | −0.10 | 0.43 |
| 3.50 | 0.53 | 0.80 |
| 3.60 | 0.92 | 0.89 |
| 3.70 | 1.25 | 1.09 |
| 3.80 | 1.49 | 1.29 |
| 3.90 | 1.34 | 1.14 |
| 4.00 | 0.87 | 0.68 |
| 4.10 | 0.42 | 0.26 |
| 4.20 | 0.11 | −0.02 |
| 4.30 | −0.05 | −0.15 |
| 4.40 | −0.05 | −0.07 |
| 4.50 | 0.01 | −0.04 |
| 4.60 | 0.02 | −0.15 |
| 4.70 | −0.08 | −0.25 |
| 4.80 | −0.26 | −0.41 |
| 4.90 | −0.48 | −0.64 |
| 5.00 | −0.61 | −0.77 |
| 5.10 | −0.81 | −0.91 |
| 5.20 | −0.88 | −0.94 |
| 5.30 | −0.77 | −0.84 |
| 5.40 | −0.64 | −0.73 |
| 5.50 | −0.42 | −0.51 |
| 5.60 | −0.16 | −0.21 |
| 5.70 | 0.05 | 0.06 |
| 5.80 | 0.22 | 0.29 |
| 5.90 | 0.35 | 0.46 |
| 6.00 | 0.45 | 0.53 |
| 6.10 | 0.45 | 0.48 |
| 6.20 | 0.32 | 0.29 |
| 6.30 | 0.10 | 0.06 |
| 6.40 | −0.10 | −0.11 |
| 6.50 | −0.16 | −0.14 |
| 6.60 | −0.13 | −0.09 |
| 6.70 | −0.08 | −0.03 |
| 6.80 | −0.07 | −0.01 |
| 6.90 | −0.07 | 0.01 |
| 7.00 | −0.03 | 0.07 |
| 7.10 | 0.06 | 0.16 |
| 7.20 | 0.22 | 0.31 |
| 7.30 | 0.40 | 0.46 |
| 7.40 | 0.52 | 0.55 |
| 7.50 | 0.56 | 0.56 |
| 7.60 | 0.49 | 0.49 |
| 7.70 | 0.33 | 0.32 |
| 7.80 | 0.13 | 0.09 |
| 7.90 | −0.07 | −0.14 |
| 8.00 | −0.23 | −0.32 |

#### Kinetic energies and isotopes

An atom's kinetic energy K is half of its share of every mode's energy, and its mean force constant is its mass times its mean square angular frequency. K exceeds the classical 3kT/2 by an amount that, when hot, goes as the force constant over the mass, so among one element's sites the stiffest draws the heavy isotopes most. Modes too soft to count elsewhere are given their classical energy here. For a nominal isotope one unit heavier than the element's mean mass m, whether or not it has one, ln β = (K/kT − 3/2)/(m + 1), to first order in the mass. For the first site below at 300 K that is (57.366/25.852 − 1.5)/(16.00 + 1) = 42.30×10⁻³. Between two phases at equilibrium the difference of their 1000 ln β is the vibrational part of the fractionation, per thousand. In the heaviest elements the nucleus's size matters more.

| Element | Atoms | Nearest neighbour (Å) | K at 20 K (meV) | K at 300 K | K at 600 K | Force constant (N/m) | 1000 ln β at 300 K | At 600 K |
| --- | --- | --- | --- | --- | --- | --- | --- | --- |
| O | 1 | 1.837 | 45.261 | 57.366 | 87.875 | 273 | 42.30 | 11.74 |
| O | 1 | 1.749 | 46.031 | 58.042 | 88.362 | 287 | 43.84 | 12.29 |
| O | 1 | 1.744 | 46.645 | 58.668 | 88.827 | 301 | 45.26 | 12.82 |
| O | 1 | 1.749 | 45.992 | 58.019 | 88.350 | 287 | 43.78 | 12.28 |
| Al | 1 | 1.749 | 35.377 | 50.510 | 83.846 | 276 | 16.22 | 4.35 |
| Al | 1 | 1.754 | 35.350 | 50.536 | 83.856 | 277 | 16.25 | 4.35 |
| Al | 1 | 1.749 | 35.393 | 50.518 | 83.850 | 277 | 16.23 | 4.35 |
| Al | 1 | 1.744 | 35.384 | 50.550 | 83.871 | 278 | 16.27 | 4.36 |
| Cr | 1 | 1.966 | 23.693 | 44.179 | 80.344 | 232 | 3.94 | 1.02 |
| Cr | 1 | 1.948 | 23.733 | 44.209 | 80.362 | 234 | 3.96 | 1.02 |
| Cr | 1 | 1.968 | 23.696 | 44.176 | 80.342 | 232 | 3.94 | 1.02 |
| Cr | 1 | 1.990 | 23.657 | 44.142 | 80.322 | 231 | 3.92 | 1.01 |
| Ga | 1 | 1.837 | 19.625 | 43.023 | 79.759 | 247 | 2.32 | 0.60 |
| Ga | 1 | 1.843 | 19.580 | 43.032 | 79.762 | 247 | 2.33 | 0.60 |
| Ga | 1 | 1.850 | 19.578 | 43.013 | 79.751 | 246 | 2.32 | 0.60 |
| Ga | 1 | 1.842 | 19.584 | 43.033 | 79.763 | 247 | 2.33 | 0.60 |
| Br | 1 | 2.385 | 11.263 | 40.229 | 78.293 | 94 | 0.69 | 0.18 |
| Br | 1 | 2.294 | 9.761 | 40.056 | 78.210 | 84 | 0.61 | 0.16 |
| Br | 1 | 2.240 | 9.096 | 40.080 | 78.229 | 86 | 0.62 | 0.16 |
| Br | 1 | 2.485 | 11.644 | 40.192 | 78.271 | 91 | 0.68 | 0.17 |
| Br | 1 | 2.311 | 10.008 | 40.061 | 78.208 | 83 | 0.61 | 0.16 |
| Br | 1 | 2.388 | 11.211 | 40.209 | 78.283 | 93 | 0.68 | 0.17 |
| Br | 1 | 2.479 | 11.670 | 40.201 | 78.276 | 91 | 0.68 | 0.17 |
| Br | 1 | 2.238 | 9.102 | 40.088 | 78.234 | 87 | 0.63 | 0.16 |
| Br | 1 | 2.306 | 10.621 | 40.190 | 78.273 | 91 | 0.68 | 0.17 |
| Br | 1 | 2.395 | 11.399 | 40.220 | 78.286 | 93 | 0.69 | 0.17 |
| Br | 1 | 2.452 | 10.799 | 40.040 | 78.194 | 81 | 0.60 | 0.15 |
| Br | 1 | 2.308 | 10.592 | 40.183 | 78.270 | 91 | 0.67 | 0.17 |
| Br | 1 | 2.290 | 9.736 | 40.064 | 78.211 | 83 | 0.62 | 0.16 |
| Br | 1 | 2.456 | 10.802 | 40.043 | 78.195 | 81 | 0.60 | 0.15 |
| Br | 1 | 2.398 | 11.341 | 40.200 | 78.276 | 92 | 0.68 | 0.17 |
| Br | 1 | 2.273 | 9.504 | 40.060 | 78.215 | 84 | 0.61 | 0.16 |
| Br | 1 | 2.419 | 11.333 | 40.185 | 78.268 | 91 | 0.67 | 0.17 |
| Br | 1 | 2.294 | 9.774 | 40.059 | 78.212 | 84 | 0.61 | 0.16 |
| Br | 1 | 2.240 | 9.110 | 40.086 | 78.232 | 87 | 0.63 | 0.16 |
| Br | 1 | 2.471 | 11.683 | 40.209 | 78.279 | 92 | 0.68 | 0.17 |
| Br | 1 | 2.292 | 9.752 | 40.057 | 78.211 | 84 | 0.61 | 0.16 |
| Br | 1 | 2.387 | 11.207 | 40.211 | 78.284 | 93 | 0.69 | 0.17 |
| Br | 1 | 2.476 | 11.667 | 40.203 | 78.276 | 92 | 0.68 | 0.17 |
| Br | 1 | 2.259 | 9.453 | 40.106 | 78.234 | 87 | 0.63 | 0.16 |
| Br | 1 | 2.308 | 10.577 | 40.180 | 78.268 | 91 | 0.67 | 0.17 |
| Br | 1 | 2.394 | 11.415 | 40.223 | 78.288 | 93 | 0.69 | 0.17 |
| Br | 1 | 2.455 | 10.790 | 40.042 | 78.195 | 81 | 0.60 | 0.15 |
| Br | 1 | 2.287 | 10.305 | 40.172 | 78.270 | 91 | 0.67 | 0.17 |
| Br | 1 | 2.290 | 9.749 | 40.066 | 78.212 | 84 | 0.62 | 0.16 |
| Br | 1 | 2.453 | 10.822 | 40.048 | 78.198 | 82 | 0.61 | 0.15 |
| Br | 1 | 2.365 | 11.280 | 40.255 | 78.307 | 96 | 0.71 | 0.18 |
| Br | 1 | 2.293 | 9.753 | 40.060 | 78.209 | 83 | 0.61 | 0.16 |
| Ag | 1 | 2.611 | 6.590 | 39.282 | 77.810 | 43 | 0.18 | 0.05 |
| Ag | 1 | 2.602 | 6.582 | 39.285 | 77.811 | 44 | 0.18 | 0.05 |
| Ag | 1 | 2.602 | 6.575 | 39.282 | 77.810 | 43 | 0.18 | 0.05 |
| Ag | 1 | 2.603 | 6.573 | 39.284 | 77.811 | 44 | 0.18 | 0.05 |

### Limits

As a test, six supercells were drawn from the harmonic phonons' own distribution of displacements, with zero-point motion. This is the rms force that the harmonic constants miss in them, as a share of the whole, at the first of 100, 300 and 600 K where it passes 40%. The test's supercell is smaller than the phonons', and has harmonic constants of its own. A large share need not shift an element's mean frequency much.

| T (K) | All atoms of ordering F1-7 | O | Al | Cr | Ga | Br | Ag |
| --- | --- | --- | --- | --- | --- | --- | --- |
| 300 | 30% | 24% | 27% | 22% | 30% | 35% | 54% |
| 600 | 46% | 35% | 35% | 37% | 41% | 49% | 77% |

| T (K) | All atoms of ordering F1-3 | O | Al | Cr | Ga | Br | Ag |
| --- | --- | --- | --- | --- | --- | --- | --- |
| 300 | 31% | 25% | 27% | 20% | 30% | 36% | 60% |
| 600 | 51% | 32% | 35% | 31% | 41% | 58% | 82% |

| T (K) | All atoms of ordering F1-20 | O | Al | Cr | Ga | Br | Ag |
| --- | --- | --- | --- | --- | --- | --- | --- |
| 300 | 32% | 20% | 29% | 22% | 31% | 39% | 59% |
| 600 | 44% | 31% | 34% | 30% | 39% | 52% | 65% |

The motion is harmonic, so the peaks are symmetric. These values have no error bar of their own. The potential has no spins, so magnetic order, its heat capacity and its coupling to the lattice are left out. In ordering F1-7 46% of the rms force at 600 K isn't harmonic, so its values at that temperature and above are rough. For Ag in ordering F1-7 54% of the rms force isn't harmonic at 300 K, so that element's motion is rough from there. In ordering F1-3 51% of the rms force at 600 K isn't harmonic, so its values at that temperature and above are rough. For Ag in ordering F1-3 60% of the rms force isn't harmonic at 300 K, so that element's motion is rough from there. In ordering F1-20 44% of the rms force at 600 K isn't harmonic, so its values at that temperature and above are rough. For Ag in ordering F1-20 59% of the rms force isn't harmonic at 300 K, so that element's motion is rough from there. No separate long-range electric term is added to the phonons, so the splitting of longitudinal from transverse optical modes is missing at Γ and rough near it.

## Optical properties of AlCrGaAgBr8O in polymorph F1

Values are weighted means over 3 orderings of this polymorph, ordering F1-7 (P-1) (50%), ordering F1-3 (P1) (33%) and ordering F1-20 (P1) (14%), which together stand for 97% of its weight at 300 K. Each one's share includes the orderings that it stands for, which have no DFT of their own.

### Ordering F1-7 (P-1)

#### Set-up

The cell has 52 atoms, and these vectors in Å, which fix the axes x, y and z and all fractional coordinates: a₁ = (9.2838, 0.0039, 0.0112); a₂ = (1.3176, 13.1788, -0.0073); a₃ = (0.4197, 4.4645, 12.4967). The ground state is that of r²SCAN+rVV10 in VASP, at 600 eV on a 2×2×2 mesh, with 444 valence electrons. A Hubbard U − J of 2.3 eV on the d shell of Cr is added, as calculated in VASP for this composition, chosen within the range tried to match HSE06's moment, and the structure is kept as it was relaxed, without a U and with the relaxation's own spins. The spins are parallel, as in the relaxation, which need not be the lowest order.

```
       N       E                     dE             d eps       ncg     rms          rms(c)
DAV:   1     0.630609415291E+04    0.63061E+04   -0.20694E+05 10050   0.167E+03
DAV:   2     0.439720044130E+03   -0.58664E+04   -0.55512E+04 13365   0.691E+02
DAV:   3    -0.695712102502E+03   -0.11354E+04   -0.10847E+04 17670   0.370E+02
DAV:   4    -0.839658217020E+03   -0.14395E+03   -0.13860E+03 18030   0.150E+02
DAV:   5    -0.855418710726E+03   -0.15760E+02   -0.15153E+02 18240   0.582E+01
DAV:   6    -0.858135191460E+03   -0.27165E+01   -0.26156E+01 18120   0.191E+01    0.513E+01
DAV:   7    -0.703962169332E+03    0.15417E+03   -0.15353E+02 16440   0.774E+01    0.235E+01
DAV:   8    -0.706709798146E+03   -0.27476E+01   -0.30641E+01 17835   0.261E+01    0.184E+01
DAV:   9    -0.707484503304E+03   -0.77471E+00   -0.60074E+00 17880   0.128E+01    0.121E+01
DAV:  10    -0.707729756110E+03   -0.24525E+00   -0.29966E+00 17385   0.101E+01    0.579E+00
DAV:  11    -0.708043335357E+03   -0.31358E+00   -0.12968E+00 17730   0.517E+00    0.229E+00
DAV:  12    -0.708064504416E+03   -0.21169E-01   -0.23652E-01 17415   0.288E+00    0.219E+00
DAV:  13    -0.708066221458E+03   -0.17170E-02   -0.30329E-02 18240   0.691E-01    0.267E+00
DAV:  14    -0.708060227433E+03    0.59940E-02   -0.54043E-02 16680   0.240E+00    0.189E+00
DAV:  15    -0.708066028643E+03   -0.58012E-02   -0.58984E-02 17430   0.901E-01    0.182E+00
DAV:  16    -0.708065587016E+03    0.44163E-03   -0.78288E-03 17505   0.435E-01    0.207E+00
DAV:  17    -0.708064802499E+03    0.78452E-03   -0.58574E-03 16380   0.539E-01    0.189E+00
DAV:  18    -0.708064449902E+03    0.35260E-03   -0.36730E-03 17955   0.255E-01    0.182E+00
DAV:  19    -0.708063916393E+03    0.53351E-03   -0.15594E-03 17730   0.188E-01    0.166E+00
DAV:  20    -0.708063559130E+03    0.35726E-03   -0.10971E-03 16965   0.118E-01    0.146E+00
DAV:  21    -0.708063431652E+03    0.12748E-03   -0.54320E-04 15915   0.126E-01    0.138E+00
DAV:  22    -0.708063114190E+03    0.31746E-03   -0.56699E-04 16560   0.115E-01    0.115E+00
DAV:  23    -0.708062786373E+03    0.32782E-03   -0.33949E-04 14730   0.834E-02    0.948E-01
DAV:  24    -0.708062476865E+03    0.30951E-03   -0.24585E-04 14010   0.716E-02    0.781E-01
DAV:  25    -0.708062380525E+03    0.96340E-04   -0.11814E-04 11280   0.433E-02    0.743E-01
DAV:  26    -0.708062305918E+03    0.74607E-04   -0.52187E-05  9360   0.388E-02    0.717E-01
DAV:  27    -0.708062336330E+03   -0.30413E-04   -0.29271E-05  9240   0.308E-02    0.756E-01
DAV:  28    -0.708062022761E+03    0.31357E-03   -0.83160E-05 11370   0.592E-02    0.545E-01
DAV:  29    -0.708061796780E+03    0.22598E-03   -0.16643E-04 13590   0.618E-02    0.391E-01
DAV:  30    -0.708061728405E+03    0.68375E-04   -0.32552E-05  9675   0.344E-02    0.343E-01
DAV:  31    -0.708061656074E+03    0.72331E-04   -0.13241E-05  8160   0.342E-02    0.284E-01
DAV:  32    -0.708061609662E+03    0.46412E-04   -0.13473E-05  8190   0.318E-02    0.248E-01
DAV:  33    -0.708061505586E+03    0.10408E-03   -0.16638E-05  8010   0.393E-02    0.157E-01
DAV:  34    -0.708061461518E+03    0.44068E-04   -0.15364E-05  7845   0.360E-02    0.118E-01
DAV:  35    -0.708061423255E+03    0.38264E-04   -0.17367E-05  7920   0.405E-02    0.833E-02
DAV:  36    -0.708061349884E+03    0.73370E-04   -0.46284E-05  9285   0.410E-02    0.291E-02
DAV:  37    -0.708061332563E+03    0.17321E-04   -0.14490E-05  7905   0.366E-02    0.129E-02
DAV:  38    -0.708061326787E+03    0.57755E-05   -0.10597E-05  7800   0.321E-02
   1 F= -.70806133E+03 E0= -.70806133E+03  d E =-.393785E-19  mag=    12.0000
```

Its density was then held while many empty bands were found on other meshes. ε₂ is the sum of the squared dipoles of all the vertical transitions at each energy, broadened by Gaussians of 0.1 eV, since tetrahedra need too much memory in so large a cell. This treats electrons and holes as independent, so it has no excitons, no local fields and no transitions that need a phonon. These are the optical run's main settings.

```
ENCUT = 600
NBANDS = 646
ISMEAR = 0
SIGMA = 0.1
ISPIN = 2
LDAU = True
LDAUL = -1 -1 2 -1 -1 -1
LDAUU = 0.0 0.0 2.3 0.0 0.0 0.0
METAGGA = R2SCAN
LUSE_VDW = True
BPARAM = 11.95
CPARAM = 0.0093
ICHARG = 11
LOPTICS = True
OMEGAMAX = 120
NEDOS = 12001
CSHIFT = 1e-06
```

#### Convergence

On the 1×1×1 mesh VASP's real part begins with the static tensor:

```
  frequency dependent      REAL DIELECTRIC FUNCTION (independent particle, no local field effects) density-density
     E(ev)        X           Y           Z
    0.000000    3.858842    3.704512    3.685412
```

On the 2×2×2 mesh VASP's real part begins with the static tensor:

```
  frequency dependent      REAL DIELECTRIC FUNCTION (independent particle, no local field effects) density-density
     E(ev)        X           Y           Z
    0.000000    3.795300    3.657968    3.646477
```

| Mesh | Distinct points | Bands | Complete to (eV) | Least direct gap (eV) | ε₁(0) along x | Along y | Along z | Mean |
| --- | --- | --- | --- | --- | --- | --- | --- | --- |
| 1×1×1 | 1 | 660 | 25.2 | 2.066 | 3.858 | 3.704 | 3.685 | 3.749 |
| 2×2×2 | 8 | 660 | 24.95 | 2.046 | 3.795 | 3.658 | 3.646 | 3.700 |

A run is complete up to its top band's lowest level, measured from the valence top. VASP rounds the number of bands up to suit its processors, so two meshes can have unlike numbers. The finer mesh is the one used from here on. As a check, the static limit was also summed directly from the dipoles at the mesh's points, as ε = 1 + (8π e²/V) Σ w r²/ΔE, where r² is the squared dipole as a mean over x, y and z, with e² = 14.400 eV Å, V = 1529.22 Å³ and w each point's weight with its spins. That gives 3.700, against 3.700 from VASP. Up to 22 eV, where both runs are complete, this sum is 3.710 on the coarser mesh and 3.659 on the finer. The table shows how this sum and the oscillator strengths build up with the transitions' energy.

| Up to (eV) | ε₁(0) so far | Electrons' worth of strength |
| --- | --- | --- |
| 3 | 1.073 | 0.58 |
| 4 | 1.201 | 2.36 |
| 5 | 1.469 | 8.45 |
| 6 | 1.724 | 17.04 |
| 7 | 1.963 | 28.32 |
| 8 | 2.266 | 47.43 |
| 9 | 2.545 | 69.76 |
| 10 | 2.810 | 96.20 |
| 12 | 3.197 | 147.53 |
| 14 | 3.421 | 188.89 |
| 16 | 3.532 | 216.13 |
| 18 | 3.595 | 236.00 |
| 20 | 3.634 | 251.57 |
| 22 | 3.659 | 264.03 |
| 24 | 3.677 | 274.13 |
| 26 | 3.688 | 281.56 |
| 28 | 3.692 | 284.96 |
| 30 | 3.693 | 286.07 |
| all | 3.700 | 301.88 |

A complete set of bands would give about the cell's 444 electrons, so 142 are missing, all in transitions above 24.95 eV. One electron's strength at the energy ΔE adds (4π e² ħ²/mV)/ΔE² = 0.90 eV²/ΔE² to the static permittivity. So the permittivity here is too low, by at most 142 × 0.90/24.95² = 0.21, and by less as far as those transitions lie higher.

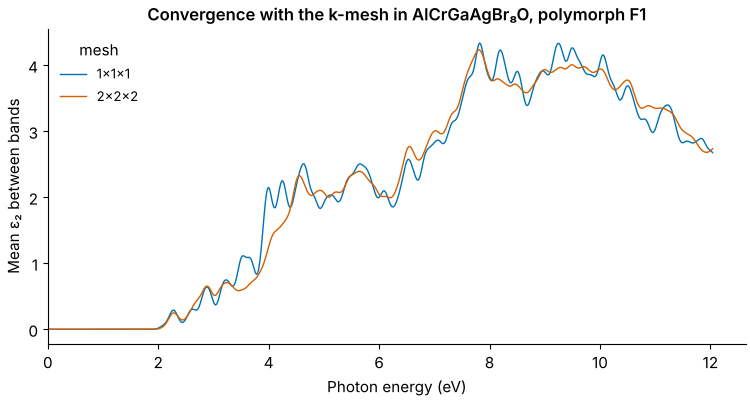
Ordering F1-7 (P-1). The mean ε₂ of transitions between bands on each k-mesh, as calculated, with no shift and no further smoothing.

#### The gap

The band edges were sought on the finer mesh and in a further run at the held density, at Γ and at the points where the band edges lay without a U. These are VASP's levels in eV round the gap, where the edges and the least direct gap lie.

```
 spin component 1
 k-point     4 :       0.0000    0.0000    0.0000
  band No.  band energies     occupation
    227      -0.1053      1.00000
    228      -0.0720      1.00000
    229       1.9940      0.00000
    230       2.0253      0.00000
 spin component 1
 k-point     4 :       0.5000    0.5000    0.0000
  band No.  band energies     occupation
    227      -0.0960      1.00000
    228      -0.0870      1.00000
    229       1.9628      0.00000
    230       2.0592      0.00000
 spin component 1
 k-point     1 :       0.5000    0.5000    0.5000
  band No.  band energies     occupation
    227      -0.0997      1.00000
    228      -0.0781      1.00000
    229       1.9675      0.00000
    230       2.0580      0.00000
```

So r²SCAN+rVV10+U has the valence top at Γ, spin 1 and the conduction bottom at (0.5, 0.5, 0), spin 1, and its gap is 1.9628 − (-0.0720) = 2.035 eV. The least direct gap is 2.046 eV, at (0.5, 0.5, 0.5), spin 1.

A semilocal functional tends to make gaps too narrow, so the levels were calculated again in the hybrid HSE06, with no U. A gap needs fewer k-points than a spectrum does. It was run at 500 eV on a 2×1×1 mesh, with the points where the band edges lay without a U added at no weight where the mesh lacks them. r²SCAN+U was run first with the same settings and no rVV10, to give the starting orbitals and a gap to compare with.

```
 spin component 1
 k-point     1 :       0.0000    0.0000    0.0000
  band No.  band energies     occupation
    227      -0.0966      1.00000
    228      -0.0642      1.00000
    229       2.0015      0.00000
    230       2.0324      0.00000
 k-point     2 :       0.5000    0.0000    0.0000
  band No.  band energies     occupation
    227      -0.1032      1.00000
    228      -0.0989      1.00000
    229       2.0290      0.00000
    230       2.0770      0.00000
 k-point     3 :       0.3333    0.5000    0.5000
  band No.  band energies     occupation
    227      -0.1025      1.00000
    228      -0.0697      1.00000
    229       1.9784      0.00000
    230       2.0751      0.00000
 k-point     4 :       0.3333    0.5000    0.0000
  band No.  band energies     occupation
    227      -0.0979      1.00000
    228      -0.0802      1.00000
    229       1.9768      0.00000
    230       2.0733      0.00000
 spin component 2
 k-point     1 :       0.0000    0.0000    0.0000
  band No.  band energies     occupation
    215      -0.1555      1.00000
    216      -0.1145      1.00000
    217       3.4049      0.00000
    218       3.5566      0.00000
 k-point     2 :       0.5000    0.0000    0.0000
  band No.  band energies     occupation
    215      -0.1539      1.00000
    216      -0.1525      1.00000
    217       3.5347      0.00000
    218       3.5534      0.00000
 k-point     3 :       0.3333    0.5000    0.5000
  band No.  band energies     occupation
    215      -0.1542      1.00000
    216      -0.1336      1.00000
    217       3.5198      0.00000
    218       3.5360      0.00000
 k-point     4 :       0.3333    0.5000    0.0000
  band No.  band energies     occupation
    215      -0.1628      1.00000
    216      -0.1268      1.00000
    217       3.4731      0.00000
    218       3.5220      0.00000
```

Its gap is 1.9768 − (-0.0642) = 2.041 eV, and its least direct gap among these few points 2.048 eV. The hybrid then took these settings and cycles.

```
ENCUT = 500
NBANDS = 255
ISPIN = 2
GGA = PE
LHFCALC = True
HFSCREEN = 0.20787
PRECFOCK = Fast
```

```
       N       E                     dE             d eps       ncg     rms          rms(c)
DAV:   1    -0.243839895880E+03   -0.24384E+03   -0.51742E+00  7380   0.258E+01    0.108E+01
DAV:   2    -0.244055640942E+03   -0.21575E+00   -0.19668E+00  6645   0.484E+00    0.998E+00
DAV:   3    -0.244061283891E+03   -0.56429E-02   -0.15863E-01  7830   0.211E+00    0.890E+00
DAV:   4    -0.244053761596E+03    0.75223E-02   -0.32689E-02  7815   0.117E+00    0.709E+00
DAV:   5    -0.244052534725E+03    0.12269E-02   -0.12421E-02  5970   0.668E-01    0.542E+00
DAV:   6    -0.244052962882E+03   -0.42816E-03   -0.53817E-03  4485   0.418E-01    0.408E+00
DAV:   7    -0.244053380160E+03   -0.41728E-03   -0.23351E-03  3135   0.310E-01
   1 F= -.24405338E+03 E0= -.24405338E+03  d E =-.260759E-21  mag=    12.0000
```

These are its levels at every point that was run.

```
 spin component 1
 k-point     1 :       0.0000    0.0000    0.0000
  band No.  band energies     occupation
    227      -0.6787      1.00000
    228      -0.6500      1.00000
    229       2.2409      0.00000
    230       2.2795      0.00000
 k-point     2 :       0.5000    0.0000    0.0000
  band No.  band energies     occupation
    227      -0.6816      1.00000
    228      -0.6790      1.00000
    229       2.2721      0.00000
    230       2.3198      0.00000
 k-point     3 :       0.3333    0.5000    0.5000
  band No.  band energies     occupation
    227      -0.6868      1.00000
    228      -0.6602      1.00000
    229       2.2093      0.00000
    230       2.3275      0.00000
 k-point     4 :       0.3333    0.5000    0.0000
  band No.  band energies     occupation
    227      -0.6881      1.00000
    228      -0.6698      1.00000
    229       2.2075      0.00000
    230       2.3256      0.00000
 spin component 2
 k-point     1 :       0.0000    0.0000    0.0000
  band No.  band energies     occupation
    215      -0.7653      1.00000
    216      -0.7190      1.00000
    217       3.6856      0.00000
    218       3.7491      0.00000
 k-point     2 :       0.5000    0.0000    0.0000
  band No.  band energies     occupation
    215      -0.7560      1.00000
    216      -0.7557      1.00000
    217       3.7219      0.00000
    218       3.7331      0.00000
 k-point     3 :       0.3333    0.5000    0.5000
  band No.  band energies     occupation
    215      -0.7638      1.00000
    216      -0.7431      1.00000
    217       3.7429      0.00000
    218       3.7556      0.00000
 k-point     4 :       0.3333    0.5000    0.0000
  band No.  band energies     occupation
    215      -0.7776      1.00000
    216      -0.7303      1.00000
    217       3.7282      0.00000
    218       3.7296      0.00000
```

The valence top lies at Γ in spin 1 and the conduction bottom at (0.333, 0.5, 0) in spin 1, so the gap is 2.2075 − (-0.6500) = 2.857 eV. Among these points the least direct gap is 2.869 eV, at (0.333, 0.5, 0.5). At the same settings the hybrid thus changes the gap by +0.817 eV. Those settings, with no rVV10, a lower cutoff and fewer points, take the gap from r²SCAN+rVV10+U's 2.035 to 2.041 eV, which no error bar here covers. Against the gap of the spectrum's own bands, HSE06's lies 2.8575 − 2.0348 = 0.8227 eV higher. Moving all their empty levels up by that puts their least direct gap at 2.046 + 0.823 = 2.87 eV.

These are the gaps within each spin, from the levels of those two runs.

| Spin | r²SCAN+U (eV) | HSE06 (eV) | Change |
| --- | --- | --- | --- |
| 1 | 2.041 | 2.858 | +0.817 |
| 2 | 3.519 | 4.405 | +0.886 |

For an error bar both were run again on a 1×1×1 mesh. First r²SCAN+U, then HSE06:

```
 spin component 1
 k-point     1 :       0.0000    0.0000    0.0000
  band No.  band energies     occupation
    227      -0.0962      1.00000
    228      -0.0640      1.00000
    229       2.0064      0.00000
    230       2.0377      0.00000
 spin component 1
 k-point     3 :       0.3333    0.5000    0.0000
  band No.  band energies     occupation
    227      -0.0975      1.00000
    228      -0.0798      1.00000
    229       1.9817      0.00000
    230       2.0786      0.00000
```

```
 spin component 1
 k-point     1 :       0.0000    0.0000    0.0000
  band No.  band energies     occupation
    227      -0.6828      1.00000
    228      -0.6527      1.00000
    229       2.2513      0.00000
    230       2.2878      0.00000
 spin component 1
 k-point     3 :       0.3333    0.5000    0.0000
  band No.  band energies     occupation
    227      -0.6853      1.00000
    228      -0.6669      1.00000
    229       2.2109      0.00000
    230       2.3298      0.00000
```

Here the gaps are 1.9817 − (-0.0640) = 2.046 eV and 2.2109 − (-0.6527) = 2.864 eV, so the hybrid's change is +0.818 eV. HSE06's gaps on the two meshes differ by |2.8575 − 2.8636| = 0.0061 eV.

Heavy atoms' orbitals make up part of the band edges, so r²SCAN+U was also run with spinors and spin–orbit coupling, self-consistently on a 2×1×1 mesh with the points where the band edges lay without a U added, and with the spins along z. These are the edges without the coupling, and then with it, where each level holds one electron.

```
 spin component 1
 k-point     1 :       0.0000    0.0000    0.0000
  band No.  band energies     occupation
    227      -0.0974      1.00000
    228      -0.0649      1.00000
    229       2.0021      0.00000
    230       2.0330      0.00000
 spin component 1
 k-point     4 :       0.3333    0.5000    0.0000
  band No.  band energies     occupation
    227      -0.0987      1.00000
    228      -0.0810      1.00000
    229       1.9774      0.00000
    230       2.0740      0.00000
```

```
 k-point     1 :       0.0000    0.0000    0.0000
  band No.  band energies     occupation
    441      -0.1082      1.00000
    442      -0.0774      1.00000
    443      -0.0741      1.00000
    444      -0.0331      1.00000
    445       2.0078      0.00000
    446       2.0385      0.00000
    447       2.1035      0.00000
    448       2.2918      0.00000
 k-point     4 :       0.3333    0.5000    0.0000
  band No.  band energies     occupation
    441      -0.0981      1.00000
    442      -0.0878      1.00000
    443      -0.0759      1.00000
    444      -0.0527      1.00000
    445       1.9830      0.00000
    446       2.0793      0.00000
    447       2.1469      0.00000
    448       2.2063      0.00000
```

The gap goes from 1.9774 − (-0.0649) = 2.042 eV to 1.9830 − (-0.0331) = 2.016 eV, a change of -0.026 eV. Added to HSE06's gap, that gives 2.83 eV. The spectrum below leaves the coupling out.

#### Which transitions are allowed

A transition's oscillator strength along an axis is f = ΔE |r|² / (ħ²/2m), with r the dipole between its two states, read from VASP's file WAVEDER. It is added up over degenerate levels, for one spin. ħ²/2m is 3.810 eV Å². Here and below, physical constants are CODATA's. V1 is the highest filled band and C1 the lowest empty one. Here a transition counts as allowed if f reaches 0.05 along some axis, as forbidden if it stays under 0.001, and as weak in between. These are the lowest at the points of the further run, among those from at most the 11 highest filled bands to at most the 7 lowest empty ones, with r²SCAN+rVV10+U's own energies.

At (0.5, 0.5, 0.5):

| ΔE (eV) | Spin | From | To | r² along x, y, z (Å²) | f along x | f along y | f along z | Kind |
| --- | --- | --- | --- | --- | --- | --- | --- | --- |
| 2.046 | 1 | V1 (Br p 51% and Ag d 43%) | C1 (Cr d 75% and Br p 21%) | 0.0001, 0.0001, 0.0000 | 0.0000 | 0.0000 | 0.0000 | forbidden |
| 2.067 | 1 | V2 (Br p 49% and Ag d 45%) | C1 (Cr d 75% and Br p 21%) | 0.0000, 0.0000, 0.0000 | 0.0000 | 0.0000 | 0.0000 | forbidden |
| 2.124 | 1 | V3+4 (Br p 63% and Ag d 29%) | C1 (Cr d 75% and Br p 21%) | 0.0149, 0.0094, 0.0100 | 0.0083 | 0.0053 | 0.0056 | weak |
| 2.136 | 1 | V1 (Br p 51% and Ag d 43%) | C2 (Cr d 73% and Br p 23%) | 0.0000, 0.0000, 0.0000 | 0.0000 | 0.0000 | 0.0000 | forbidden |
| 2.158 | 1 | V2 (Br p 49% and Ag d 45%) | C2 (Cr d 73% and Br p 23%) | 0.0009, 0.0005, 0.0006 | 0.0005 | 0.0003 | 0.0003 | forbidden |
| 2.174 | 1 | V5 (Br p 63% and Ag d 31%) | C1 (Cr d 75% and Br p 21%) | 0.0000, 0.0000, 0.0000 | 0.0000 | 0.0000 | 0.0000 | forbidden |
| 2.214 | 1 | V3+4 (Br p 63% and Ag d 29%) | C2 (Cr d 73% and Br p 23%) | 0.0687, 0.0474, 0.0009 | 0.0399 | 0.0275 | 0.0005 | weak |
| 2.229 | 1 | V1 (Br p 51% and Ag d 43%) | C3 (Cr d 71% and Br p 24%) | 0.0000, 0.0000, 0.0000 | 0.0000 | 0.0000 | 0.0000 | forbidden |
| 2.237 | 1 | V6 (Br p 67% and Ag d 28%) | C1 (Cr d 75% and Br p 21%) | 0.0224, 0.0674, 0.0118 | 0.0132 | 0.0396 | 0.0069 | weak |
| 2.249 | 1 | V7 (Br p 72% and Ag d 25%) | C1 (Cr d 75% and Br p 21%) | 0.0000, 0.0000, 0.0000 | 0.0000 | 0.0000 | 0.0000 | forbidden |
| 2.250 | 1 | V2 (Br p 49% and Ag d 45%) | C3 (Cr d 71% and Br p 24%) | 0.0049, 0.0126, 0.0054 | 0.0029 | 0.0075 | 0.0032 | weak |
| 2.265 | 1 | V5 (Br p 63% and Ag d 31%) | C2 (Cr d 73% and Br p 23%) | 0.0010, 0.0842, 0.0095 | 0.0006 | 0.0501 | 0.0056 | allowed |

At (0.333, 0.5, 0.5):

| ΔE (eV) | Spin | From | To | r² along x, y, z (Å²) | f along x | f along y | f along z | Kind |
| --- | --- | --- | --- | --- | --- | --- | --- | --- |
| 2.047 | 1 | V1 (Br p 51% and Ag d 43%) | C1 (Cr d 75% and Br p 21%) | 0.0000, 0.0001, 0.0000 | 0.0000 | 0.0001 | 0.0000 | forbidden |
| 2.081 | 1 | V2 (Br p 50% and Ag d 44%) | C1 (Cr d 75% and Br p 21%) | 0.0001, 0.0000, 0.0000 | 0.0001 | 0.0000 | 0.0000 | forbidden |
| 2.125 | 1 | V3 (Br p 60% and Ag d 33%) | C1 (Cr d 75% and Br p 21%) | 0.0335, 0.0181, 0.0004 | 0.0187 | 0.0101 | 0.0002 | weak |
| 2.133 | 1 | V4 (Br p 63% and Ag d 31%) | C1 (Cr d 75% and Br p 21%) | 0.0012, 0.0004, 0.0045 | 0.0007 | 0.0002 | 0.0025 | weak |
| 2.146 | 1 | V1 (Br p 51% and Ag d 43%) | C2 (Cr d 72% and Br p 24%) | 0.0037, 0.0040, 0.0004 | 0.0021 | 0.0023 | 0.0002 | weak |
| 2.175 | 1 | V5 (Br p 64% and Ag d 29%) | C1 (Cr d 75% and Br p 21%) | 0.0396, 0.0070, 0.0001 | 0.0226 | 0.0040 | 0.0001 | weak |
| 2.180 | 1 | V2 (Br p 50% and Ag d 44%) | C2 (Cr d 72% and Br p 24%) | 0.0031, 0.0005, 0.0010 | 0.0018 | 0.0003 | 0.0006 | weak |
| 2.216 | 1 | V1 (Br p 51% and Ag d 43%) | C3 (Cr d 72% and Br p 24%) | 0.0131, 0.0203, 0.0016 | 0.0076 | 0.0118 | 0.0009 | weak |
| 2.224 | 1 | V3 (Br p 60% and Ag d 33%) | C2 (Cr d 72% and Br p 24%) | 0.0206, 0.0089, 0.0000 | 0.0120 | 0.0052 | 0.0000 | weak |
| 2.232 | 1 | V4 (Br p 63% and Ag d 31%) | C2 (Cr d 72% and Br p 24%) | 0.0039, 0.0125, 0.0022 | 0.0023 | 0.0073 | 0.0013 | weak |
| 2.245 | 1 | V6 (Br p 73% and Ag d 24%) | C1 (Cr d 75% and Br p 21%) | 0.0002, 0.0013, 0.0004 | 0.0001 | 0.0008 | 0.0002 | forbidden |
| 2.248 | 1 | V7 (Br p 69% and Ag d 26%) | C1 (Cr d 75% and Br p 21%) | 0.0133, 0.0258, 0.0047 | 0.0079 | 0.0152 | 0.0028 | weak |

At (0.333, 0.5, 0):

| ΔE (eV) | Spin | From | To | r² along x, y, z (Å²) | f along x | f along y | f along z | Kind |
| --- | --- | --- | --- | --- | --- | --- | --- | --- |
| 2.057 | 1 | V1 (Br p 52% and Ag d 42%) | C1 (Cr d 75% and Br p 21%) | 0.0000, 0.0002, 0.0001 | 0.0000 | 0.0001 | 0.0001 | forbidden |
| 2.074 | 1 | V2 (Br p 49% and Ag d 45%) | C1 (Cr d 75% and Br p 21%) | 0.0001, 0.0005, 0.0002 | 0.0000 | 0.0003 | 0.0001 | forbidden |
| 2.110 | 1 | V3 (Br p 55% and Ag d 39%) | C1 (Cr d 75% and Br p 21%) | 0.0433, 0.0039, 0.0003 | 0.0240 | 0.0021 | 0.0001 | weak |
| 2.148 | 1 | V4 (Br p 73% and Ag d 20%) | C1 (Cr d 75% and Br p 21%) | 0.0145, 0.0063, 0.0016 | 0.0082 | 0.0035 | 0.0009 | weak |
| 2.155 | 1 | V1 (Br p 52% and Ag d 42%) | C2 (Cr d 73% and Br p 24%) | 0.0000, 0.0022, 0.0014 | 0.0000 | 0.0013 | 0.0008 | weak |
| 2.163 | 1 | V5 (Br p 63% and Ag d 29%) | C1 (Cr d 75% and Br p 21%) | 0.0003, 0.0088, 0.0059 | 0.0002 | 0.0050 | 0.0034 | weak |
| 2.173 | 1 | V2 (Br p 49% and Ag d 45%) | C2 (Cr d 73% and Br p 24%) | 0.0042, 0.0031, 0.0031 | 0.0024 | 0.0017 | 0.0018 | weak |
| 2.209 | 1 | V3 (Br p 55% and Ag d 39%) | C2 (Cr d 73% and Br p 24%) | 0.0107, 0.0007, 0.0016 | 0.0062 | 0.0004 | 0.0009 | weak |
| 2.222 | 1 | V1 (Br p 52% and Ag d 42%) | C3 (Cr d 72% and Br p 24%) | 0.0001, 0.0101, 0.0052 | 0.0000 | 0.0059 | 0.0031 | weak |
| 2.240 | 1 | V2 (Br p 49% and Ag d 45%) | C3 (Cr d 72% and Br p 24%) | 0.0104, 0.0071, 0.0066 | 0.0061 | 0.0042 | 0.0039 | weak |
| 2.246 | 1 | V4 (Br p 73% and Ag d 20%) | C2 (Cr d 73% and Br p 24%) | 0.0205, 0.0650, 0.0101 | 0.0121 | 0.0383 | 0.0060 | weak |
| 2.259 | 1 | V6 (Br p 63% and Ag d 31%) | C1 (Cr d 75% and Br p 21%) | 0.0121, 0.0338, 0.0095 | 0.0072 | 0.0200 | 0.0056 | weak |

At Γ:

| ΔE (eV) | Spin | From | To | r² along x, y, z (Å²) | f along x | f along y | f along z | Kind |
| --- | --- | --- | --- | --- | --- | --- | --- | --- |
| 2.066 | 1 | V1 (Br p 53% and Ag d 41%) | C1 (Cr d 75% and Br p 22%) | 0.0000, 0.0000, 0.0000 | 0.0000 | 0.0000 | 0.0000 | forbidden |
| 2.097 | 1 | V1 (Br p 53% and Ag d 41%) | C2 (Cr d 74% and Br p 22%) | 0.0036, 0.0123, 0.0032 | 0.0020 | 0.0068 | 0.0018 | weak |
| 2.099 | 1 | V2 (Br p 49% and Ag d 46%) | C1 (Cr d 75% and Br p 22%) | 0.0365, 0.0021, 0.0033 | 0.0201 | 0.0012 | 0.0018 | weak |
| 2.131 | 1 | V2 (Br p 49% and Ag d 46%) | C2 (Cr d 74% and Br p 22%) | 0.0000, 0.0000, 0.0000 | 0.0000 | 0.0000 | 0.0000 | forbidden |
| 2.158 | 1 | V3 (Br p 79% and Ag d 15%) | C1 (Cr d 75% and Br p 22%) | 0.0000, 0.0000, 0.0000 | 0.0000 | 0.0000 | 0.0000 | forbidden |
| 2.161 | 1 | V1 (Br p 53% and Ag d 41%) | C3 (Cr d 73% and Br p 22%) | 0.0012, 0.0032, 0.0049 | 0.0007 | 0.0018 | 0.0028 | weak |
| 2.184 | 1 | V4 (Br p 54% and Ag d 41%) | C1 (Cr d 75% and Br p 22%) | 0.0000, 0.0000, 0.0000 | 0.0000 | 0.0000 | 0.0000 | forbidden |
| 2.189 | 1 | V3 (Br p 79% and Ag d 15%) | C2 (Cr d 74% and Br p 22%) | 0.0086, 0.0000, 0.0004 | 0.0050 | 0.0000 | 0.0002 | weak |
| 2.195 | 1 | V2 (Br p 49% and Ag d 46%) | C3 (Cr d 73% and Br p 22%) | 0.0000, 0.0000, 0.0000 | 0.0000 | 0.0000 | 0.0000 | forbidden |
| 2.213 | 1 | V5 (Br p 52% and Ag d 40%) | C1 (Cr d 75% and Br p 22%) | 0.0001, 0.0008, 0.0000 | 0.0001 | 0.0005 | 0.0000 | forbidden |
| 2.216 | 1 | V4 (Br p 54% and Ag d 41%) | C2 (Cr d 74% and Br p 22%) | 0.0135, 0.0199, 0.0027 | 0.0078 | 0.0116 | 0.0015 | weak |
| 2.231 | 1 | V6 (Br p 71% and Ag d 25%) | C1 (Cr d 75% and Br p 22%) | 0.0000, 0.0000, 0.0000 | 0.0000 | 0.0000 | 0.0000 | forbidden |

The lowest transition, at (0.5, 0.5, 0.5), goes from Br p 51% and Ag d 43% to Cr d 75% and Br p 21%. It is forbidden. The lowest allowed one at the points listed lies 0.217 eV higher, at Γ.

#### The spectrum

These are rows of VASP's imaginary part, every 0.1 eV and then every 0.5, on the 2×2×2 mesh, from just under the gap, before any shift.

```
  frequency dependent IMAGINARY DIELECTRIC FUNCTION (independent particle, no local field effects) density-density
     E(ev)      X         Y         Z
    1.800000    0.000004    0.000001    0.000001
    1.900000    0.000524    0.000211    0.000139
    2.000000    0.011999    0.006003    0.003719
    2.100000    0.068249    0.055449    0.026013
    2.200000    0.191266    0.252869    0.070726
    2.300000    0.294818    0.362114    0.077510
    2.400000    0.211183    0.219309    0.039922
    2.500000    0.282647    0.188610    0.034140
    2.600000    0.618190    0.223994    0.079956
    2.700000    0.735274    0.400580    0.180275
    2.800000    0.704332    0.729970    0.271913
    2.900000    0.701424    0.973777    0.261665
    3.000000    0.621076    0.781669    0.164602
    3.100000    0.874336    0.777758    0.126621
    3.200000    1.128863    0.840227    0.129827
    3.300000    1.107470    0.759532    0.181698
    3.400000    0.921512    0.574770    0.304261
    3.500000    0.748633    0.532188    0.484237
    3.600000    0.838401    0.552092    0.522192
    3.700000    1.028803    0.630354    0.508876
    3.800000    1.137078    0.816556    0.478083
    3.900000    1.397049    1.015958    0.512744
    4.000000    1.743251    1.299735    0.696601
    4.100000    1.853269    1.645228    0.872112
    4.200000    1.758827    1.806590    1.067209
    4.300000    1.849893    1.760515    1.348093
    4.400000    1.914516    1.892515    1.784544
    4.500000    2.197912    2.204078    2.322135
    4.600000    2.295159    2.154312    2.410768
    4.700000    2.165455    2.008750    2.102630
    4.800000    2.138480    2.015832    1.937262
    4.900000    2.257417    2.096939    1.958847
    5.000000    2.139459    2.040685    2.030555
    5.100000    2.038046    1.800144    2.147237
    5.200000    2.106081    1.754808    2.361144
    5.300000    2.054107    1.743066    2.446621
    5.400000    2.269183    1.848566    2.495768
    5.500000    2.481145    1.984626    2.517996
    5.600000    2.527933    2.041208    2.584456
    5.700000    2.468966    2.120175    2.537312
    5.800000    2.225670    2.170566    2.402572
    5.900000    2.014448    2.162492    2.375307
    6.000000    1.866953    2.041740    2.235011
    6.100000    1.919287    2.046798    2.078193
    6.200000    1.927006    1.998765    2.060801
    6.300000    2.000056    2.089920    2.199002
    6.400000    2.338888    2.325274    2.453657
    6.500000    2.641155    2.575972    2.895204
    6.600000    2.735166    2.614267    2.830190
    6.700000    2.703277    2.550585    2.474316
    6.800000    2.893336    2.580405    2.482381
    6.900000    3.177925    2.760283    2.671126
    7.000000    3.159761    2.914477    2.928972
    7.100000    2.870555    2.879338    3.142065
    7.200000    2.862244    2.886577    3.326375
    7.300000    3.252977    3.028275    3.405509
    7.400000    3.470243    3.082690    3.416282
    7.500000    3.744680    3.381171    3.681283
    7.600000    4.116421    3.711535    3.857861
    7.700000    4.249478    3.828564    4.155748
    7.800000    4.329088    3.775330    4.586072
    7.900000    4.117327    3.566100    4.588699
    8.000000    3.824784    3.297383    4.363044
    8.100000    3.936361    3.096267    4.295635
    8.200000    3.985518    3.194914    4.114204
    8.300000    3.859900    3.252534    4.034146
    8.400000    3.757612    3.141071    4.192565
    8.500000    3.642426    3.055695    4.405642
    8.600000    3.350700    3.091924    4.384937
    8.700000    3.255172    3.149444    4.378016
    8.800000    3.481944    3.209958    4.421163
    8.900000    3.611595    3.367757    4.521532
    9.000000    3.695937    3.547086    4.552246
    9.100000    3.728523    3.472663    4.481088
    9.200000    3.748853    3.621916    4.423545
    9.300000    3.706646    3.771034    4.427432
    9.400000    3.747092    3.727348    4.386743
    9.500000    3.769221    3.838689    4.384727
    9.600000    3.669196    3.933814    4.262471
    9.700000    3.782997    3.892144    4.293630
    9.800000    3.709397    3.725488    4.356927
    9.900000    3.587054    3.625360    4.470118
   10.000000    3.635404    3.779066    4.401476
   10.100000    3.614466    3.873554    4.080988
   10.200000    3.465397    3.830745    3.747134
   10.300000    3.472598    3.751860    3.675648
   10.400000    3.584751    3.784324    3.764538
   10.500000    3.705718    3.882144    3.736655
   10.600000    3.612017    3.764371    3.516245
   10.700000    3.418290    3.499383    3.283533
   10.800000    3.349152    3.448049    3.262185
   10.900000    3.348946    3.539466    3.255636
   11.000000    3.354120    3.447833    3.238750
   11.100000    3.375766    3.480984    3.195851
   11.200000    3.350193    3.491921    3.137482
   11.300000    3.290411    3.391852    3.139968
   11.400000    3.140126    3.297598    2.995517
   11.500000    2.937006    3.288033    2.833474
   11.600000    2.904854    3.281143    2.675385
   11.700000    2.849234    3.221081    2.562234
   11.800000    2.792522    3.049587    2.431693
   11.900000    2.746168    2.969937    2.342255
   12.000000    2.683360    2.968269    2.455641
   12.500000    2.628769    2.750139    2.294511
   13.000000    2.476996    2.415186    2.091201
   13.500000    2.011649    1.982190    1.818626
   14.000000    1.864994    1.718771    1.594541
   14.500000    1.546066    1.573530    1.363607
   15.000000    1.233560    1.282883    1.174664
   15.500000    1.066940    1.122971    1.087857
   16.000000    1.003223    1.047913    0.964497
   16.500000    0.908037    0.915125    0.886677
   17.000000    0.832714    0.828675    0.859410
   17.500000    0.713003    0.795497    0.815202
   18.000000    0.624791    0.681243    0.736030
   18.500000    0.608061    0.654157    0.658288
   19.000000    0.563911    0.569779    0.585397
   19.500000    0.519922    0.500902    0.514678
   20.000000    0.477926    0.490402    0.475548
   20.500000    0.441225    0.463574    0.452099
   21.000000    0.426034    0.428451    0.428091
   21.500000    0.389327    0.404082    0.391524
   22.000000    0.370651    0.372105    0.357234
   22.500000    0.333968    0.339162    0.335943
   23.000000    0.329246    0.296920    0.296151
   23.500000    0.295121    0.289095    0.271923
   24.000000    0.257064    0.268722    0.252811
```

Every transition under 30 eV was moved up by the 0.823 eV that brings the gap to HSE06's, with its dipole kept, and ε₁ was found again. That takes the mean static permittivity from 3.70 to 3.43, with principal values from 3.21 to 3.68.

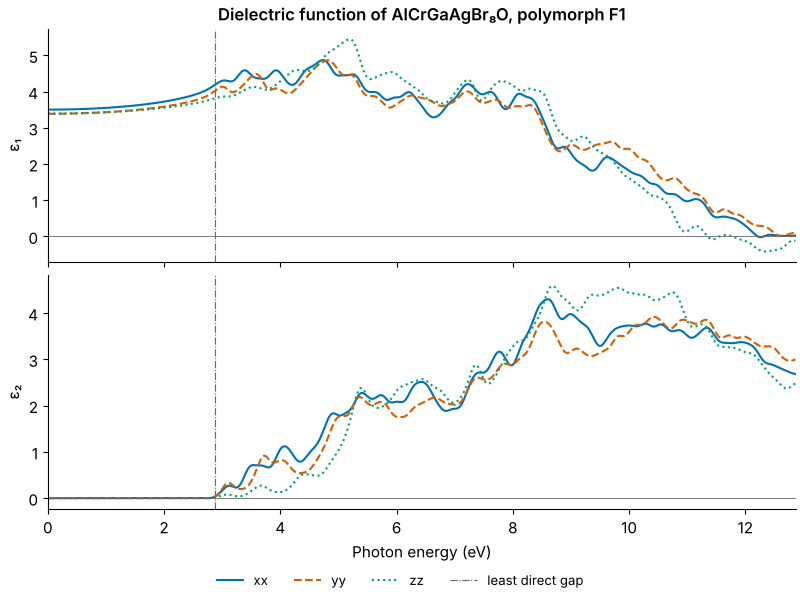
Ordering F1-7 (P-1). The real (top) and imaginary (bottom) diagonal parts of the dielectric tensor from independent transitions in r²SCAN+rVV10+U, moved up by 0.82 eV to HSE06's gap, smoothed by 0.05 eV.

The table gives the tensor that results, in the axes above, each value as a mean over 0.02 eV. The complex index is n + ik = √ε, the absorption coefficient is α = 4πk/λ, and the reflectance face on is |(√ε − 1)/(√ε + 1)|². In the table n, k and α are those of the mean of the tensor's diagonal, and R is the mean over its three principal polarisations.

| Energy (eV) | ε₁ xx | ε₁ yy | ε₁ zz | ε₁ xy | ε₁ xz | ε₁ yz | ε₂ xx | ε₂ yy | ε₂ zz | ε₂ xy | ε₂ xz | ε₂ yz | n | k | α (1/µm) | R (%) |
| --- | --- | --- | --- | --- | --- | --- | --- | --- | --- | --- | --- | --- | --- | --- | --- | --- |
| 0.0 | 3.50 | 3.39 | 3.39 | -0.22 | 0.07 | 0.00 | 0.00 | 0.00 | 0.00 | 0.00 | 0.00 | 0.00 | 1.851 | 0.000 | 0.00 | 8.9 |
| 0.5 | 3.51 | 3.40 | 3.40 | -0.22 | 0.07 | 0.00 | 0.00 | 0.00 | 0.00 | 0.00 | 0.00 | 0.00 | 1.854 | 0.000 | 0.00 | 8.9 |
| 1.0 | 3.55 | 3.43 | 3.43 | -0.23 | 0.07 | 0.00 | 0.00 | 0.00 | 0.00 | 0.00 | 0.00 | 0.00 | 1.863 | 0.000 | 0.00 | 9.1 |
| 1.5 | 3.62 | 3.49 | 3.48 | -0.24 | 0.07 | 0.00 | 0.00 | 0.00 | 0.00 | 0.00 | 0.00 | 0.00 | 1.879 | 0.000 | 0.00 | 9.3 |
| 1.9 | 3.70 | 3.56 | 3.54 | -0.26 | 0.07 | -0.01 | 0.00 | 0.00 | 0.00 | 0.00 | 0.00 | 0.00 | 1.897 | 0.000 | 0.00 | 9.6 |
| 2.0 | 3.72 | 3.59 | 3.56 | -0.26 | 0.07 | -0.01 | 0.00 | 0.00 | 0.00 | 0.00 | 0.00 | 0.00 | 1.903 | 0.000 | 0.00 | 9.7 |
| 2.1 | 3.75 | 3.61 | 3.57 | -0.27 | 0.07 | -0.01 | 0.00 | 0.00 | 0.00 | 0.00 | 0.00 | 0.00 | 1.909 | 0.000 | 0.00 | 9.8 |
| 2.2 | 3.78 | 3.64 | 3.60 | -0.27 | 0.08 | -0.02 | 0.00 | 0.00 | 0.00 | 0.00 | 0.00 | 0.00 | 1.916 | 0.000 | 0.00 | 9.9 |
| 2.3 | 3.82 | 3.67 | 3.62 | -0.28 | 0.08 | -0.02 | 0.00 | 0.00 | 0.00 | 0.00 | 0.00 | 0.00 | 1.924 | 0.000 | 0.00 | 10.0 |
| 2.4 | 3.86 | 3.71 | 3.64 | -0.28 | 0.08 | -0.02 | 0.00 | 0.00 | 0.00 | 0.00 | 0.00 | 0.00 | 1.933 | 0.000 | 0.00 | 10.1 |
| 2.5 | 3.90 | 3.75 | 3.67 | -0.29 | 0.08 | -0.03 | 0.00 | 0.00 | 0.00 | 0.00 | 0.00 | 0.00 | 1.942 | 0.000 | 0.00 | 10.2 |
| 2.6 | 3.95 | 3.79 | 3.70 | -0.30 | 0.08 | -0.03 | 0.00 | 0.00 | 0.00 | 0.00 | 0.00 | 0.00 | 1.953 | 0.000 | 0.00 | 10.4 |
| 2.7 | 4.02 | 3.85 | 3.73 | -0.31 | 0.08 | -0.04 | 0.00 | 0.00 | 0.00 | 0.00 | 0.00 | 0.00 | 1.967 | 0.000 | 0.00 | 10.6 |
| 2.8 | 4.11 | 3.93 | 3.78 | -0.31 | 0.09 | -0.06 | 0.00 | 0.00 | 0.00 | 0.00 | 0.00 | 0.00 | 1.984 | 0.000 | 0.00 | 10.9 |
| 2.9 | 4.22 | 4.05 | 3.83 | -0.32 | 0.09 | -0.09 | 0.05 | 0.04 | 0.02 | 0.01 | 0.00 | -0.02 | 2.008 | 0.009 | 0.26 | 11.2 |
| 3.0 | 4.32 | 4.17 | 3.87 | -0.34 | 0.08 | -0.11 | 0.16 | 0.20 | 0.06 | 0.03 | 0.01 | -0.07 | 2.030 | 0.034 | 1.05 | 11.5 |
| 3.1 | 4.29 | 4.04 | 3.86 | -0.38 | 0.08 | -0.05 | 0.29 | 0.37 | 0.08 | 0.06 | -0.01 | -0.13 | 2.017 | 0.061 | 1.93 | 11.4 |
| 3.2 | 4.27 | 3.96 | 3.89 | -0.47 | 0.11 | 0.01 | 0.23 | 0.25 | 0.05 | 0.05 | -0.02 | -0.09 | 2.011 | 0.044 | 1.41 | 11.3 |
| 3.3 | 4.50 | 4.09 | 3.97 | -0.54 | 0.14 | -0.02 | 0.24 | 0.19 | 0.03 | -0.04 | 0.01 | -0.06 | 2.046 | 0.037 | 1.25 | 11.8 |
| 3.4 | 4.63 | 4.24 | 4.07 | -0.54 | 0.13 | -0.04 | 0.54 | 0.21 | 0.06 | -0.12 | 0.04 | -0.06 | 2.078 | 0.065 | 2.24 | 12.3 |
| 3.5 | 4.44 | 4.43 | 4.13 | -0.53 | 0.12 | -0.07 | 0.74 | 0.34 | 0.16 | -0.20 | 0.07 | -0.09 | 2.085 | 0.099 | 3.51 | 12.4 |
| 3.6 | 4.37 | 4.52 | 4.13 | -0.44 | 0.06 | -0.06 | 0.69 | 0.65 | 0.25 | -0.24 | 0.10 | -0.15 | 2.087 | 0.127 | 4.63 | 12.5 |
| 3.7 | 4.34 | 4.30 | 4.06 | -0.42 | 0.02 | 0.01 | 0.72 | 0.96 | 0.28 | -0.17 | 0.04 | -0.22 | 2.064 | 0.158 | 5.94 | 12.3 |
| 3.8 | 4.40 | 4.00 | 4.05 | -0.55 | 0.03 | 0.10 | 0.63 | 0.83 | 0.19 | -0.14 | -0.01 | -0.15 | 2.042 | 0.134 | 5.18 | 11.9 |
| 3.9 | 4.62 | 4.11 | 4.16 | -0.66 | 0.07 | 0.08 | 0.79 | 0.75 | 0.13 | -0.36 | -0.02 | -0.11 | 2.077 | 0.134 | 5.28 | 12.4 |
| 4.0 | 4.53 | 4.06 | 4.28 | -0.49 | 0.08 | 0.08 | 1.09 | 0.83 | 0.12 | -0.59 | -0.01 | -0.12 | 2.078 | 0.164 | 6.65 | 12.6 |
| 4.1 | 4.28 | 3.95 | 4.43 | -0.23 | 0.08 | 0.12 | 1.14 | 0.80 | 0.17 | -0.57 | -0.03 | -0.11 | 2.061 | 0.170 | 7.05 | 12.5 |
| 4.2 | 4.15 | 3.96 | 4.57 | -0.11 | 0.11 | 0.14 | 0.97 | 0.62 | 0.27 | -0.42 | -0.04 | -0.06 | 2.061 | 0.151 | 6.41 | 12.4 |
| 4.3 | 4.28 | 4.13 | 4.62 | -0.12 | 0.13 | 0.11 | 0.77 | 0.53 | 0.45 | -0.27 | -0.03 | 0.02 | 2.089 | 0.140 | 6.11 | 12.6 |
| 4.4 | 4.54 | 4.30 | 4.56 | -0.18 | 0.14 | 0.03 | 0.80 | 0.54 | 0.52 | -0.20 | -0.04 | 0.03 | 2.119 | 0.147 | 6.55 | 13.1 |
| 4.5 | 4.67 | 4.49 | 4.57 | -0.31 | 0.19 | -0.02 | 0.99 | 0.60 | 0.52 | -0.17 | -0.05 | -0.03 | 2.146 | 0.164 | 7.49 | 13.5 |
| 4.6 | 4.75 | 4.68 | 4.66 | -0.39 | 0.25 | 0.00 | 1.10 | 0.76 | 0.48 | -0.32 | 0.01 | -0.06 | 2.174 | 0.180 | 8.37 | 14.0 |
| 4.7 | 4.88 | 4.79 | 4.84 | -0.31 | 0.25 | -0.02 | 1.31 | 0.97 | 0.49 | -0.44 | 0.09 | -0.06 | 2.209 | 0.210 | 9.98 | 14.6 |
| 4.8 | 4.85 | 4.88 | 5.06 | -0.14 | 0.20 | -0.07 | 1.67 | 1.23 | 0.65 | -0.52 | 0.13 | -0.10 | 2.236 | 0.265 | 12.88 | 15.3 |
| 4.9 | 4.56 | 4.82 | 5.14 | 0.12 | 0.15 | -0.06 | 1.87 | 1.58 | 0.85 | -0.34 | 0.11 | -0.23 | 2.224 | 0.323 | 16.03 | 15.4 |
| 5.0 | 4.42 | 4.58 | 5.27 | 0.03 | 0.19 | 0.04 | 1.76 | 1.79 | 1.02 | 0.00 | 0.06 | -0.29 | 2.208 | 0.345 | 17.48 | 15.3 |
| 5.1 | 4.46 | 4.41 | 5.38 | -0.26 | 0.29 | 0.12 | 1.83 | 1.76 | 1.28 | 0.07 | 0.14 | -0.32 | 2.211 | 0.367 | 18.96 | 15.4 |
| 5.2 | 4.45 | 4.49 | 5.48 | -0.46 | 0.27 | 0.25 | 1.88 | 1.82 | 1.65 | -0.07 | 0.30 | -0.31 | 2.229 | 0.401 | 21.11 | 15.8 |
| 5.3 | 4.49 | 4.37 | 5.30 | -0.47 | 0.13 | 0.35 | 2.13 | 2.16 | 2.22 | -0.28 | 0.43 | -0.26 | 2.227 | 0.487 | 26.16 | 16.4 |
| 5.4 | 4.19 | 4.00 | 4.69 | -0.34 | -0.14 | 0.49 | 2.31 | 2.19 | 2.45 | -0.30 | 0.46 | -0.15 | 2.141 | 0.541 | 29.60 | 15.8 |
| 5.5 | 3.98 | 3.86 | 4.34 | -0.42 | -0.35 | 0.46 | 2.19 | 2.04 | 2.17 | -0.25 | 0.23 | 0.08 | 2.079 | 0.513 | 28.58 | 14.7 |
| 5.6 | 4.00 | 3.90 | 4.36 | -0.50 | -0.34 | 0.34 | 2.12 | 2.00 | 1.96 | -0.42 | -0.05 | 0.14 | 2.079 | 0.488 | 27.68 | 14.3 |
| 5.7 | 3.96 | 3.80 | 4.44 | -0.31 | -0.20 | 0.27 | 2.24 | 2.09 | 1.95 | -0.58 | -0.24 | 0.14 | 2.078 | 0.503 | 29.05 | 14.5 |
| 5.8 | 3.75 | 3.63 | 4.50 | -0.14 | 0.03 | 0.29 | 2.19 | 2.07 | 2.00 | -0.45 | -0.36 | 0.16 | 2.054 | 0.508 | 29.88 | 14.3 |
| 5.9 | 3.81 | 3.53 | 4.55 | -0.20 | 0.31 | 0.23 | 2.03 | 1.85 | 2.12 | -0.36 | -0.23 | 0.29 | 2.049 | 0.488 | 29.21 | 14.0 |
| 6.0 | 3.84 | 3.67 | 4.50 | -0.23 | 0.31 | 0.05 | 2.10 | 1.75 | 2.34 | -0.36 | -0.03 | 0.29 | 2.063 | 0.500 | 30.42 | 14.3 |
| 6.1 | 3.87 | 3.75 | 4.33 | -0.23 | 0.30 | -0.05 | 2.05 | 1.75 | 2.42 | -0.33 | 0.03 | 0.18 | 2.059 | 0.503 | 31.12 | 14.3 |
| 6.2 | 4.03 | 3.89 | 4.24 | -0.37 | 0.30 | -0.07 | 2.20 | 1.81 | 2.47 | -0.35 | 0.09 | 0.04 | 2.079 | 0.520 | 32.65 | 14.6 |
| 6.3 | 3.89 | 3.89 | 4.12 | -0.33 | 0.27 | 0.03 | 2.46 | 1.97 | 2.52 | -0.55 | 0.20 | -0.04 | 2.069 | 0.560 | 35.76 | 14.9 |
| 6.4 | 3.68 | 3.83 | 4.02 | -0.19 | 0.19 | 0.07 | 2.52 | 2.03 | 2.56 | -0.53 | 0.21 | -0.01 | 2.045 | 0.580 | 37.61 | 14.8 |
| 6.5 | 3.45 | 3.81 | 3.82 | -0.14 | 0.15 | 0.09 | 2.50 | 2.09 | 2.56 | -0.48 | 0.28 | -0.06 | 2.012 | 0.593 | 39.05 | 14.6 |
| 6.6 | 3.28 | 3.74 | 3.74 | -0.17 | 0.02 | 0.20 | 2.29 | 2.16 | 2.43 | -0.43 | 0.22 | -0.04 | 1.980 | 0.580 | 38.79 | 14.1 |
| 6.7 | 3.31 | 3.64 | 3.73 | -0.17 | 0.02 | 0.22 | 2.06 | 2.18 | 2.38 | -0.49 | 0.15 | 0.06 | 1.967 | 0.560 | 38.01 | 13.7 |
| 6.8 | 3.46 | 3.58 | 3.65 | -0.05 | 0.01 | 0.16 | 1.88 | 2.07 | 2.28 | -0.41 | 0.07 | 0.12 | 1.961 | 0.529 | 36.48 | 13.3 |
| 6.9 | 3.69 | 3.67 | 3.74 | -0.19 | 0.10 | 0.11 | 1.90 | 2.04 | 2.10 | -0.24 | 0.01 | 0.11 | 1.990 | 0.506 | 35.36 | 13.4 |
| 7.0 | 3.78 | 3.72 | 3.96 | -0.38 | 0.21 | 0.04 | 1.94 | 2.01 | 2.04 | -0.31 | 0.02 | 0.09 | 2.016 | 0.495 | 35.11 | 13.6 |
| 7.1 | 4.03 | 3.90 | 4.18 | -0.47 | 0.31 | 0.04 | 1.96 | 2.05 | 2.16 | -0.46 | 0.12 | -0.05 | 2.070 | 0.497 | 35.74 | 14.3 |
| 7.2 | 4.23 | 4.03 | 4.33 | -0.46 | 0.30 | 0.20 | 2.26 | 2.27 | 2.39 | -0.65 | 0.29 | -0.10 | 2.120 | 0.544 | 39.67 | 15.4 |
| 7.3 | 4.17 | 3.95 | 4.29 | -0.38 | 0.22 | 0.31 | 2.59 | 2.55 | 2.82 | -0.77 | 0.38 | 0.02 | 2.127 | 0.623 | 46.12 | 16.2 |
| 7.4 | 3.96 | 3.74 | 3.80 | -0.25 | 0.08 | 0.26 | 2.74 | 2.62 | 2.91 | -0.87 | 0.47 | 0.10 | 2.068 | 0.666 | 49.94 | 16.0 |
| 7.5 | 3.91 | 3.67 | 3.73 | -0.12 | -0.10 | 0.28 | 2.69 | 2.55 | 2.52 | -0.86 | 0.38 | 0.11 | 2.043 | 0.634 | 48.16 | 15.5 |
| 7.6 | 4.03 | 3.73 | 4.03 | -0.05 | -0.08 | 0.29 | 2.82 | 2.56 | 2.45 | -0.86 | 0.31 | 0.16 | 2.080 | 0.628 | 48.37 | 15.9 |
| 7.7 | 3.92 | 3.80 | 4.22 | 0.07 | -0.20 | 0.30 | 3.13 | 2.70 | 2.62 | -0.85 | 0.28 | 0.23 | 2.104 | 0.669 | 52.22 | 16.7 |
| 7.8 | 3.59 | 3.71 | 4.31 | 0.12 | -0.19 | 0.25 | 3.19 | 2.89 | 2.87 | -0.73 | 0.09 | 0.30 | 2.093 | 0.713 | 56.39 | 17.0 |
| 7.9 | 3.47 | 3.54 | 4.25 | 0.06 | -0.07 | 0.19 | 2.94 | 2.91 | 3.11 | -0.69 | 0.05 | 0.35 | 2.068 | 0.721 | 57.76 | 16.8 |
| 8.0 | 3.76 | 3.58 | 4.18 | 0.03 | -0.04 | 0.11 | 2.82 | 2.86 | 3.28 | -0.73 | 0.09 | 0.36 | 2.086 | 0.716 | 58.08 | 16.9 |
| 8.1 | 3.99 | 3.61 | 4.04 | 0.03 | -0.02 | 0.03 | 3.16 | 3.01 | 3.41 | -0.80 | 0.08 | 0.35 | 2.110 | 0.757 | 62.13 | 17.7 |
| 8.2 | 3.86 | 3.57 | 4.02 | 0.12 | -0.02 | -0.02 | 3.45 | 3.08 | 3.40 | -0.87 | 0.08 | 0.27 | 2.106 | 0.785 | 65.28 | 18.0 |
| 8.3 | 3.85 | 3.66 | 4.11 | 0.21 | -0.01 | 0.02 | 3.65 | 3.28 | 3.60 | -0.84 | 0.03 | 0.18 | 2.133 | 0.823 | 69.27 | 18.8 |
| 8.4 | 3.69 | 3.50 | 4.02 | 0.23 | 0.05 | 0.15 | 4.03 | 3.64 | 3.82 | -0.82 | 0.02 | 0.23 | 2.132 | 0.898 | 76.46 | 19.7 |
| 8.5 | 3.30 | 3.13 | 4.02 | 0.26 | 0.13 | 0.08 | 4.24 | 3.83 | 4.07 | -0.82 | 0.01 | 0.38 | 2.101 | 0.963 | 83.00 | 20.4 |
| 8.6 | 2.95 | 2.76 | 3.74 | 0.25 | 0.23 | -0.07 | 4.32 | 3.81 | 4.52 | -0.85 | 0.11 | 0.31 | 2.051 | 1.028 | 89.58 | 20.9 |
| 8.7 | 2.50 | 2.45 | 3.21 | 0.35 | 0.19 | 0.00 | 4.20 | 3.62 | 4.62 | -0.97 | 0.22 | 0.26 | 1.959 | 1.058 | 93.31 | 20.6 |
| 8.8 | 2.41 | 2.33 | 2.86 | 0.54 | 0.15 | -0.04 | 3.86 | 3.36 | 4.41 | -0.92 | 0.27 | 0.30 | 1.892 | 1.024 | 91.31 | 19.8 |
| 8.9 | 2.52 | 2.42 | 2.78 | 0.55 | 0.09 | -0.05 | 3.89 | 3.11 | 4.30 | -0.83 | 0.31 | 0.26 | 1.889 | 0.997 | 89.97 | 19.3 |
| 9.0 | 2.29 | 2.57 | 2.61 | 0.61 | 0.06 | -0.05 | 4.01 | 3.17 | 4.18 | -0.87 | 0.30 | 0.30 | 1.873 | 1.010 | 92.18 | 19.5 |
| 9.1 | 2.08 | 2.48 | 2.67 | 0.71 | 0.01 | -0.13 | 3.89 | 3.26 | 4.03 | -0.84 | 0.35 | 0.28 | 1.850 | 1.007 | 92.85 | 19.5 |
| 9.2 | 2.00 | 2.38 | 2.79 | 0.79 | -0.06 | -0.11 | 3.77 | 3.16 | 4.12 | -0.82 | 0.28 | 0.19 | 1.841 | 1.000 | 93.28 | 19.4 |
| 9.3 | 1.86 | 2.42 | 2.67 | 0.96 | -0.05 | -0.05 | 3.69 | 3.06 | 4.38 | -0.79 | 0.26 | 0.20 | 1.829 | 1.015 | 95.63 | 19.8 |
| 9.4 | 1.79 | 2.52 | 2.43 | 1.07 | -0.02 | -0.01 | 3.42 | 3.08 | 4.40 | -0.63 | 0.21 | 0.24 | 1.805 | 1.006 | 95.83 | 19.7 |
| 9.5 | 2.01 | 2.56 | 2.33 | 1.16 | 0.04 | -0.06 | 3.24 | 3.14 | 4.37 | -0.50 | 0.27 | 0.35 | 1.811 | 0.989 | 95.26 | 19.5 |
| 9.6 | 2.22 | 2.57 | 2.25 | 1.20 | -0.01 | -0.20 | 3.41 | 3.20 | 4.42 | -0.28 | 0.34 | 0.34 | 1.832 | 1.004 | 97.69 | 19.8 |
| 9.7 | 2.15 | 2.65 | 2.12 | 1.12 | -0.05 | -0.24 | 3.60 | 3.31 | 4.50 | -0.11 | 0.31 | 0.21 | 1.838 | 1.034 | 101.65 | 20.2 |
| 9.8 | 2.03 | 2.51 | 1.93 | 1.05 | -0.04 | -0.14 | 3.69 | 3.54 | 4.56 | -0.04 | 0.33 | 0.16 | 1.822 | 1.078 | 107.10 | 20.8 |
| 9.9 | 1.92 | 2.39 | 1.70 | 1.04 | -0.04 | -0.10 | 3.71 | 3.47 | 4.51 | 0.04 | 0.36 | 0.21 | 1.788 | 1.091 | 109.43 | 20.9 |
| 10.0 | 1.81 | 2.44 | 1.61 | 0.99 | -0.11 | -0.13 | 3.74 | 3.59 | 4.42 | 0.20 | 0.46 | 0.30 | 1.779 | 1.100 | 111.52 | 20.9 |
| 10.1 | 1.72 | 2.29 | 1.49 | 0.84 | -0.28 | -0.23 | 3.71 | 3.76 | 4.43 | 0.26 | 0.43 | 0.29 | 1.761 | 1.126 | 115.30 | 21.3 |
| 10.2 | 1.69 | 2.12 | 1.39 | 0.79 | -0.28 | -0.24 | 3.73 | 3.73 | 4.38 | 0.28 | 0.27 | 0.25 | 1.739 | 1.135 | 117.29 | 21.3 |
| 10.3 | 1.54 | 2.11 | 1.23 | 0.74 | -0.19 | -0.27 | 3.80 | 3.81 | 4.41 | 0.35 | 0.29 | 0.27 | 1.725 | 1.161 | 121.17 | 21.8 |
| 10.4 | 1.44 | 1.91 | 1.11 | 0.61 | -0.26 | -0.34 | 3.68 | 3.94 | 4.28 | 0.42 | 0.38 | 0.27 | 1.692 | 1.172 | 123.53 | 21.8 |
| 10.5 | 1.43 | 1.68 | 1.11 | 0.46 | -0.35 | -0.43 | 3.75 | 3.89 | 4.28 | 0.41 | 0.34 | 0.20 | 1.676 | 1.186 | 126.20 | 22.0 |
| 10.6 | 1.22 | 1.54 | 1.01 | 0.35 | -0.40 | -0.46 | 3.75 | 3.75 | 4.34 | 0.34 | 0.31 | 0.08 | 1.642 | 1.201 | 129.05 | 22.3 |
| 10.7 | 1.16 | 1.57 | 0.84 | 0.29 | -0.49 | -0.41 | 3.59 | 3.64 | 4.44 | 0.22 | 0.22 | -0.03 | 1.621 | 1.200 | 130.14 | 22.3 |
| 10.8 | 1.17 | 1.64 | 0.48 | 0.34 | -0.45 | -0.36 | 3.62 | 3.74 | 4.44 | 0.09 | 0.12 | -0.06 | 1.610 | 1.222 | 133.79 | 22.9 |
| 10.9 | 1.04 | 1.46 | 0.15 | 0.46 | -0.44 | -0.31 | 3.64 | 3.87 | 4.18 | 0.10 | 0.06 | -0.15 | 1.562 | 1.247 | 137.79 | 23.7 |
| 11.0 | 0.94 | 1.29 | 0.12 | 0.48 | -0.36 | -0.15 | 3.50 | 3.84 | 3.80 | 0.18 | 0.02 | -0.15 | 1.513 | 1.227 | 136.77 | 23.2 |
| 11.1 | 1.03 | 1.19 | 0.28 | 0.46 | -0.36 | -0.06 | 3.45 | 3.77 | 3.67 | 0.23 | 0.08 | -0.02 | 1.509 | 1.202 | 135.26 | 22.5 |
| 11.2 | 1.03 | 1.16 | 0.29 | 0.41 | -0.44 | -0.13 | 3.56 | 3.78 | 3.75 | 0.28 | 0.03 | 0.11 | 1.519 | 1.216 | 138.05 | 22.8 |
| 11.3 | 0.90 | 1.03 | 0.10 | 0.32 | -0.39 | -0.23 | 3.69 | 3.87 | 3.76 | 0.29 | -0.12 | 0.12 | 1.501 | 1.256 | 143.87 | 23.8 |
| 11.4 | 0.62 | 0.73 | -0.09 | 0.25 | -0.25 | -0.33 | 3.66 | 3.82 | 3.57 | 0.21 | -0.09 | 0.11 | 1.436 | 1.282 | 148.13 | 24.6 |
| 11.5 | 0.51 | 0.63 | -0.06 | 0.30 | -0.24 | -0.39 | 3.44 | 3.54 | 3.31 | 0.13 | 0.01 | -0.02 | 1.380 | 1.243 | 144.88 | 23.9 |
| 11.6 | 0.56 | 0.76 | 0.04 | 0.37 | -0.33 | -0.30 | 3.35 | 3.43 | 3.27 | 0.13 | 0.01 | -0.11 | 1.385 | 1.210 | 142.25 | 23.1 |
| 11.7 | 0.53 | 0.73 | 0.04 | 0.39 | -0.33 | -0.25 | 3.36 | 3.54 | 3.26 | 0.19 | -0.04 | -0.07 | 1.386 | 1.221 | 144.85 | 23.4 |
| 11.8 | 0.50 | 0.61 | -0.01 | 0.39 | -0.33 | -0.32 | 3.34 | 3.47 | 3.25 | 0.23 | -0.06 | -0.05 | 1.367 | 1.226 | 146.68 | 23.7 |
| 11.9 | 0.42 | 0.61 | -0.08 | 0.35 | -0.33 | -0.34 | 3.38 | 3.47 | 3.21 | 0.30 | -0.07 | -0.14 | 1.357 | 1.234 | 148.88 | 24.0 |
| 12.0 | 0.30 | 0.48 | -0.13 | 0.27 | -0.38 | -0.31 | 3.36 | 3.50 | 3.14 | 0.29 | -0.11 | -0.19 | 1.334 | 1.250 | 152.09 | 24.5 |
| 12.1 | 0.16 | 0.35 | -0.20 | 0.24 | -0.36 | -0.28 | 3.31 | 3.42 | 3.14 | 0.25 | -0.22 | -0.25 | 1.303 | 1.263 | 154.87 | 25.1 |
| 12.2 | -0.01 | 0.29 | -0.35 | 0.20 | -0.26 | -0.22 | 3.19 | 3.31 | 3.04 | 0.22 | -0.27 | -0.28 | 1.257 | 1.266 | 156.49 | 25.5 |
| 12.3 | -0.02 | 0.29 | -0.41 | 0.23 | -0.19 | -0.16 | 2.96 | 3.27 | 2.87 | 0.15 | -0.26 | -0.30 | 1.222 | 1.241 | 154.70 | 25.1 |
| 12.4 | 0.06 | 0.23 | -0.42 | 0.29 | -0.14 | -0.10 | 2.90 | 3.29 | 2.70 | 0.14 | -0.21 | -0.29 | 1.208 | 1.226 | 154.13 | 24.8 |
| 12.5 | 0.03 | 0.09 | -0.38 | 0.34 | -0.16 | -0.05 | 2.87 | 3.26 | 2.59 | 0.14 | -0.19 | -0.30 | 1.187 | 1.224 | 155.03 | 24.9 |
| 12.6 | 0.02 | -0.01 | -0.36 | 0.42 | -0.13 | 0.07 | 2.80 | 3.08 | 2.47 | 0.21 | -0.21 | -0.27 | 1.155 | 1.205 | 153.93 | 24.8 |
| 12.7 | 0.01 | 0.04 | -0.23 | 0.41 | -0.11 | 0.07 | 2.76 | 2.98 | 2.34 | 0.33 | -0.18 | -0.11 | 1.147 | 1.174 | 151.06 | 24.0 |
| 12.8 | 0.01 | 0.09 | -0.10 | 0.35 | -0.11 | -0.02 | 2.69 | 2.95 | 2.43 | 0.38 | -0.18 | -0.07 | 1.161 | 1.159 | 150.38 | 23.3 |
| 13.0 | 0.03 | -0.11 | -0.29 | 0.24 | -0.11 | -0.07 | 2.68 | 3.07 | 2.42 | 0.43 | -0.12 | -0.15 | 1.141 | 1.194 | 157.33 | 24.5 |
| 13.5 | -0.25 | -0.43 | -0.29 | 0.00 | -0.02 | 0.01 | 2.59 | 2.55 | 2.29 | 0.40 | -0.19 | -0.20 | 1.042 | 1.188 | 162.50 | 25.4 |
| 14.0 | -0.54 | -0.50 | -0.37 | -0.13 | 0.04 | 0.06 | 2.25 | 2.21 | 2.07 | 0.26 | -0.12 | -0.13 | 0.937 | 1.162 | 164.85 | 26.4 |
| 14.5 | -0.47 | -0.52 | -0.34 | -0.04 | 0.02 | 0.05 | 1.84 | 1.83 | 1.78 | 0.17 | -0.09 | -0.06 | 0.844 | 1.076 | 158.14 | 25.9 |
| 15.0 | -0.52 | -0.51 | -0.41 | -0.08 | 0.04 | 0.02 | 1.74 | 1.63 | 1.60 | 0.17 | 0.00 | -0.10 | 0.789 | 1.050 | 159.62 | 26.6 |
| 15.5 | -0.57 | -0.52 | -0.37 | -0.06 | 0.02 | 0.09 | 1.40 | 1.44 | 1.29 | 0.10 | -0.07 | -0.06 | 0.697 | 0.987 | 155.08 | 27.6 |
| 16.0 | -0.41 | -0.41 | -0.31 | -0.05 | 0.02 | 0.08 | 1.18 | 1.26 | 1.10 | 0.09 | -0.03 | -0.03 | 0.656 | 0.898 | 145.67 | 26.0 |
| 16.5 | -0.29 | -0.27 | -0.22 | -0.07 | 0.04 | 0.05 | 1.06 | 1.16 | 1.05 | 0.09 | -0.05 | -0.02 | 0.655 | 0.830 | 138.76 | 23.5 |
| 17.0 | -0.25 | -0.27 | -0.15 | -0.07 | 0.03 | 0.03 | 0.93 | 0.96 | 0.96 | 0.05 | -0.02 | 0.03 | 0.615 | 0.774 | 133.31 | 23.3 |
| 17.5 | -0.19 | -0.16 | -0.08 | -0.06 | 0.05 | 0.02 | 0.84 | 0.84 | 0.85 | 0.05 | -0.04 | 0.01 | 0.597 | 0.708 | 125.65 | 21.7 |
| 18.0 | -0.14 | -0.08 | -0.04 | -0.06 | 0.06 | 0.04 | 0.81 | 0.84 | 0.83 | 0.03 | 0.03 | 0.01 | 0.611 | 0.678 | 123.78 | 20.1 |
| 18.5 | -0.06 | -0.10 | -0.05 | -0.04 | 0.00 | -0.01 | 0.68 | 0.74 | 0.77 | 0.04 | 0.01 | 0.03 | 0.577 | 0.634 | 118.86 | 20.1 |
| 19.0 | 0.02 | -0.01 | 0.00 | -0.04 | 0.01 | 0.02 | 0.66 | 0.66 | 0.73 | 0.02 | 0.01 | 0.01 | 0.585 | 0.583 | 112.32 | 18.0 |
| 19.5 | 0.05 | 0.01 | 0.01 | -0.04 | 0.00 | -0.01 | 0.59 | 0.62 | 0.60 | 0.01 | 0.03 | 0.01 | 0.560 | 0.541 | 106.85 | 17.8 |
| 20.0 | 0.08 | 0.06 | 0.05 | -0.03 | -0.01 | 0.01 | 0.54 | 0.56 | 0.58 | 0.00 | -0.02 | 0.01 | 0.561 | 0.499 | 101.16 | 16.5 |
| 20.5 | 0.12 | 0.12 | 0.09 | -0.03 | 0.02 | 0.00 | 0.51 | 0.50 | 0.50 | 0.00 | 0.00 | 0.02 | 0.560 | 0.450 | 93.46 | 15.1 |
| 21.0 | 0.15 | 0.15 | 0.13 | -0.01 | 0.00 | -0.01 | 0.48 | 0.48 | 0.45 | -0.02 | 0.01 | 0.01 | 0.563 | 0.417 | 88.69 | 13.9 |
| 21.5 | 0.19 | 0.17 | 0.17 | -0.01 | -0.02 | -0.01 | 0.43 | 0.45 | 0.43 | 0.01 | 0.01 | 0.00 | 0.570 | 0.384 | 83.65 | 12.7 |
| 22.0 | 0.20 | 0.21 | 0.19 | -0.01 | -0.01 | -0.01 | 0.41 | 0.42 | 0.39 | 0.01 | -0.02 | -0.01 | 0.572 | 0.356 | 79.32 | 12.0 |
| 22.5 | 0.24 | 0.22 | 0.22 | -0.02 | 0.01 | 0.02 | 0.38 | 0.38 | 0.38 | 0.01 | -0.01 | 0.01 | 0.579 | 0.328 | 74.90 | 11.0 |
| 23.0 | 0.25 | 0.24 | 0.25 | 0.00 | 0.00 | 0.00 | 0.35 | 0.35 | 0.35 | 0.01 | -0.01 | 0.01 | 0.581 | 0.300 | 69.94 | 10.2 |
| 23.5 | 0.29 | 0.27 | 0.26 | 0.00 | 0.01 | 0.00 | 0.33 | 0.33 | 0.33 | 0.01 | -0.01 | 0.00 | 0.593 | 0.281 | 66.85 | 9.3 |
| 24.0 | 0.29 | 0.30 | 0.28 | 0.00 | -0.01 | 0.00 | 0.32 | 0.30 | 0.29 | 0.00 | 0.00 | 0.00 | 0.596 | 0.257 | 62.45 | 8.8 |
| 24.5 | 0.29 | 0.30 | 0.31 | 0.00 | 0.00 | 0.00 | 0.28 | 0.27 | 0.27 | 0.01 | 0.00 | 0.00 | 0.595 | 0.230 | 57.13 | 8.4 |
| 25.0 | 0.32 | 0.33 | 0.32 | 0.00 | 0.00 | 0.00 | 0.25 | 0.26 | 0.26 | 0.01 | -0.01 | 0.00 | 0.607 | 0.211 | 53.48 | 7.6 |

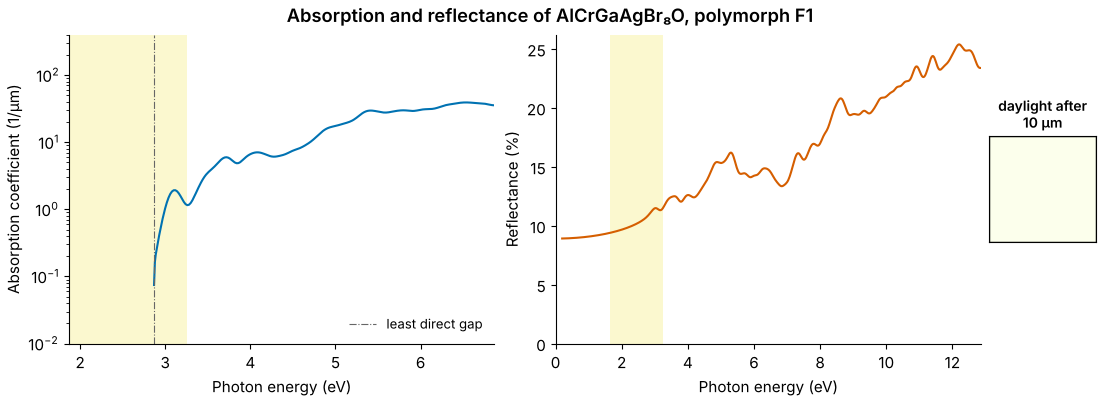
Ordering F1-7 (P-1). The absorption coefficient of the mean permittivity (left), and the reflectance face on as a mean over polarisations, smoothed by 0.05 eV (middle), moved up by 0.82 eV to HSE06's gap. Yellow marks the visible range. The square is the colour of daylight after 10 µm of the crystal, with no loss to reflection.

Daylight that has passed 10 µm of the crystal has the CIELAB coordinates L* 100, a* -5, b* 10, which is pale yellow-green. With no shift it has L* 45, a* 84, b* 77, which is red. Daylight and the eye are the CIE's standards, D65 and the observer of 1931.

These are the most prominent peaks of the mean ε₂ between bands below 13 eV, after smoothing by 0.1 eV. The shares are those of the transitions within 0.25 eV of each, by the shells on which they start and end.

| Energy (eV) | ε₂ | Largest shares |
| --- | --- | --- |
| 8.62 | 4.12 | Br p → Br p 15% and Br p → Ga s 14% |
| 10.34 | 3.98 | Br p → Br p 15%, Br p → Br d 15% and Br p → Ga s 13% |


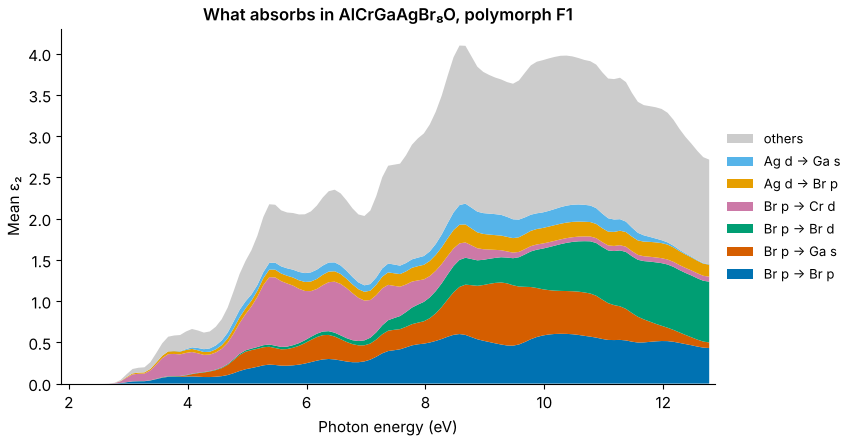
Ordering F1-7 (P-1). The mean ε₂, moved up by 0.82 eV to HSE06's gap, smoothed by 0.1 eV and split by the shells on which its transitions start and end. The shares are those at the coarser mesh's points, by the states' weights in the atoms' spheres.

#### Energy loss and films

A fast electron loses energy in proportion to −Im(1/ε), which peaks at a plasmon, where ε₁ passes through zero. A peak at which ε₁ stays far from zero comes from transitions between bands, and the main plasmon can lie above the range shown. Local fields, which are left out, move such peaks, and transitions above 30 eV count here only by their static part.

A free-standing film of thickness d passes the share |(1 − r²) e^(iδ) / (1 − r² e^(2iδ))|² of the light, with r = (√ε − 1)/(√ε + 1) and δ = 2π √ε d/λ. The table gives it in %, for the mean permittivity.

| Wavelength (nm) | 50 nm | 200 nm | 1000 nm |
| --- | --- | --- | --- |
| 193 | 12.0 | 0.0 | 0.0 |
| 248 | 34.8 | 2.2 | 0.0 |
| 355 | 55.0 | 35.5 | 2.5 |
| 405 | 58.8 | 65.9 | 14.7 |
| 486 | 68.2 | 68.4 | 99.9 |
| 589 | 74.2 | 76.3 | 67.6 |
| 656 | 77.4 | 90.5 | 84.3 |
| 1064 | 89.2 | 77.7 | 69.3 |
| 1550 | 94.4 | 69.7 | 71.8 |
| 2500 | 97.7 | 78.2 | 69.9 |

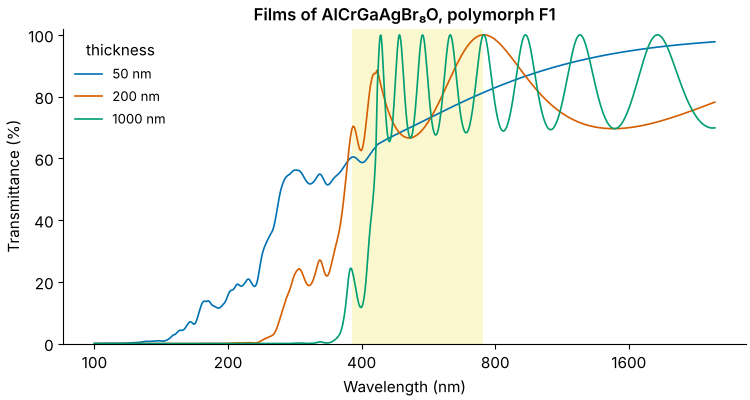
Ordering F1-7 (P-1). The transmittance of free-standing films of fine grains, with their interference fringes, moved up by 0.82 eV to HSE06's gap. Yellow marks the visible range.

#### Refractive index

Under the gap the principal indices are the roots of the tensor's eigenvalues, and the birefringence is the greatest less the least. The lattice's part, which lowers the index in the infrared, is left out.

| Wavelength (nm) | Least | Middle | Greatest | Mean | Birefringence |
| --- | --- | --- | --- | --- | --- |
| 486 | 1.881 | 1.917 | 2.041 | 1.946 | 0.160 |
| 589 | 1.844 | 1.890 | 1.992 | 1.909 | 0.148 |
| 656 | 1.832 | 1.880 | 1.976 | 1.896 | 0.144 |
| 1064 | 1.805 | 1.856 | 1.939 | 1.867 | 0.134 |
| 1550 | 1.797 | 1.848 | 1.928 | 1.858 | 0.131 |
| 2500 | 1.793 | 1.844 | 1.923 | 1.853 | 0.130 |
| 5000 | 1.791 | 1.843 | 1.920 | 1.851 | 0.129 |

The Abbe number is (n₅₈₉ − 1)/(n₄₈₆ − n₆₅₆) = 0.9087/0.05071 = 18. Infrared phonons and excitons, which are missing, would both lower it.

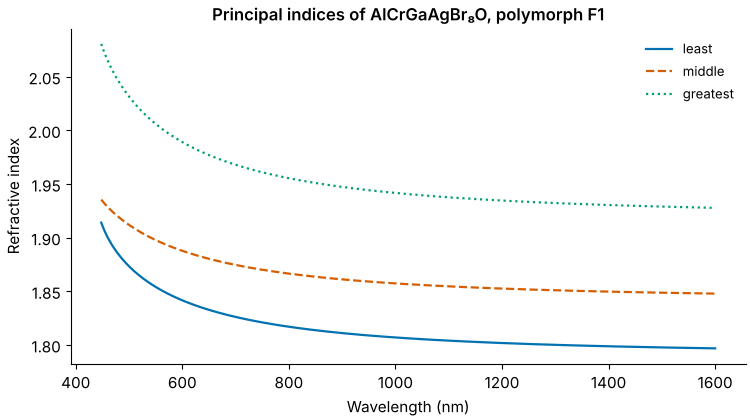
Ordering F1-7 (P-1). The three principal refractive indices where the crystal doesn't absorb by direct transitions, moved up by 0.82 eV to HSE06's gap. The lattice's part is left out.

Up to 2.15 eV the mean permittivity fits Sellmeier's form n² = 2.3569 + 1.0711 λ²/(λ² − 0.05885), with λ in µm, and misses by 1.3e-04 as a root mean square. From it come the group index, n − λ dn/dλ, and the dispersion of the group velocity, λ³/(2πc²) d²n/dλ². The lattice's part, which turns the dispersion negative in the infrared, is left out.

| Wavelength (nm) | Index | Group index | Dispersion (fs²/mm) |
| --- | --- | --- | --- |
| 589 | 1.910 | 2.048 | 539 |
| 656 | 1.897 | 2.000 | 431 |
| 1064 | 1.867 | 1.900 | 200 |
| 1550 | 1.859 | 1.874 | 126 |
| 2500 | 1.854 | 1.860 | 74 |

#### As a solar absorber

A film of thickness d with a mirror behind it absorbs the share 1 − exp(−2αd) of each energy in the standard spectrum AM1.5G (ASTM G173, 1000 W/m²), which gives its short-circuit current J. Its dark current is taken as the emission of a perfect absorber with its gap of 2.8575 eV, without spin–orbit coupling, at 300 K: J₀ = 2πq (kT)³ (x² + 2x + 2) exp(−x)/(h³c²) = 3.37e-42 mA/cm², with q the electron's charge and x the gap over kT. So a weak edge lowers the current, and isn't allowed to raise the open-circuit voltage, V = kT ln(J/J₀ + 1)/q. The efficiency is the greatest power on the diode's curve, J × V × the fill factor, over the sunlight's. All the sunlight above the gap would give 2.7 mA/cm² and 6.3%, which is Shockley and Queisser's limit. Defects, reflection and transport are left out.

| Thickness (nm) | J (mA/cm²) | Share of the light above the gap (%) | V (V) | Fill factor | Efficiency (%) |
| --- | --- | --- | --- | --- | --- |
| 50 | 0.43 | 16 | 2.447 | 0.942 | 1.0 |
| 100 | 0.75 | 28 | 2.461 | 0.942 | 1.7 |
| 200 | 1.20 | 45 | 2.473 | 0.942 | 2.8 |
| 500 | 1.85 | 69 | 2.485 | 0.943 | 4.3 |
| 1000 | 2.23 | 83 | 2.489 | 0.943 | 5.2 |
| 2000 | 2.45 | 91 | 2.492 | 0.943 | 5.8 |
| 5000 | 2.58 | 96 | 2.493 | 0.943 | 6.1 |

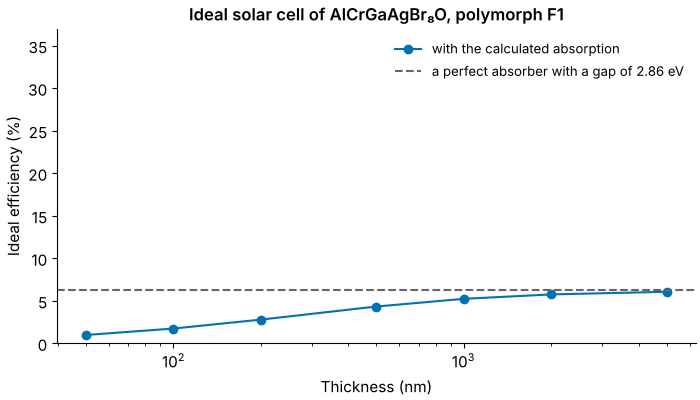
Ordering F1-7 (P-1). An ideal solar cell's efficiency against the film's thickness, with two passes of the light and a perfect absorber's dark current.

#### Error bars

Each value was found again from the coarser mesh's spectrum, and with the gap raised by its own error bar. Its error bar is the root of the sum of the two changes' squares. That covers the sampling of the Brillouin zone alone. The last column has each value with r²SCAN+rVV10+U's own gap, and so shows how much it hangs on the functional. Neither covers excitons, local fields or the lattice's motion.

|  | Finer mesh | Coarser mesh | Gap raised by its error bar | ± | With no shift |
| --- | --- | --- | --- | --- | --- |
| Mean electronic permittivity after the shift | 3.428 | 3.469 | 3.426 | 0.041 | 3.700 |
| Least principal permittivity | 3.207 | 3.237 | 3.205 | 0.031 | 3.445 |
| Greatest principal permittivity | 3.684 | 3.741 | 3.682 | 0.057 | 4.009 |
| Mean index at 589 nm | 1.9087 | 1.9223 | 1.9080 | 0.0136 | – |
| Birefringence at 589 nm without local fields | 0.1484 | 0.1552 | 0.1482 | 0.0068 | – |
| Abbe number | 17.9 | 17.3 | 18.0 | 0.6 | – |
| Energy at which absorption first reaches 1 per µm (eV) | 2.996 | 2.984 | 3.002 | 0.014 | 2.208 |
| Absorption 0.5 eV above the least direct gap (1/µm) | 1.84 | 1.91 | 1.85 | 0.07 | 1.37 |
| Absorption 1 eV above the least direct gap (1/µm) | 4.95 | 3.47 | 4.96 | 1.47 | 3.83 |
| Ideal solar efficiency of a 500 nm film (%) | 4.33 | 4.46 | 4.28 | 0.14 | 15.30 |
| Ideal solar efficiency of a 2 µm film (%) | 5.76 | 5.91 | 5.70 | 0.16 | 20.19 |
| Solar limit of a perfect absorber with the same gap (%) | 6.32 | 6.32 | 6.24 | 0.07 | 22.08 |
| Reflectance at 589 nm (%) | 9.76 | 9.96 | 9.75 | 0.20 | 11.85 |

The error bar of HSE06's gaps is the 0.0061 eV between its two meshes, and covers the mesh alone.

### Ordering F1-3 (P1)

#### Set-up

The cell has 52 atoms, and these vectors in Å, which fix the axes x, y and z and all fractional coordinates: a₁ = (9.2933, 0.0000, 0.0000); a₂ = (1.3159, 13.1684, 0.0000); a₃ = (0.4141, 4.4579, 12.4893). The ground state is that of r²SCAN+rVV10 in VASP, at 600 eV on a 2×2×2 mesh, with 444 valence electrons. A Hubbard U − J of 2.3 eV on the d shell of Cr is added, as calculated in VASP for this composition, chosen within the range tried to match HSE06's moment, and the structure is kept as it was relaxed, without a U and with the relaxation's own spins. The spins are parallel, as in the relaxation, which need not be the lowest order.

```
       N       E                     dE             d eps       ncg     rms          rms(c)
DAV:   1    -0.708073474713E+03   -0.70807E+03   -0.31385E-02 13215   0.145E-01    0.194E+00
DAV:   2    -0.708073485106E+03   -0.10393E-04   -0.83137E-04 13215   0.128E-01    0.185E+00
DAV:   3    -0.708071524304E+03    0.19608E-02   -0.82949E-04  9870   0.253E-01    0.256E-01
DAV:   4    -0.708071236827E+03    0.28748E-03   -0.17516E-04  9060   0.618E-02    0.151E-01
DAV:   5    -0.708071510337E+03   -0.27351E-03   -0.10235E-04  8445   0.177E-01    0.234E-01
DAV:   6    -0.708071218266E+03    0.29207E-03   -0.31027E-05  7905   0.564E-02    0.277E-02
DAV:   7    -0.708071393351E+03   -0.17509E-03   -0.20077E-05  7800   0.745E-02    0.135E-01
DAV:   8    -0.708071309205E+03    0.84146E-04   -0.13185E-05  7800   0.481E-02
   1 F= -.70807131E+03 E0= -.70807131E+03  d E =-.267188E-23  mag=    12.0000
```

Its density was then held while many empty bands were found on other meshes. ε₂ is the sum of the squared dipoles of all the vertical transitions at each energy, broadened by Gaussians of 0.1 eV, since tetrahedra need too much memory in so large a cell. This treats electrons and holes as independent, so it has no excitons, no local fields and no transitions that need a phonon. These are the optical run's main settings.

```
ENCUT = 600
NBANDS = 645
ISMEAR = 0
SIGMA = 0.1
ISPIN = 2
LDAU = True
LDAUL = -1 -1 2 -1 -1 -1
LDAUU = 0.0 0.0 2.3 0.0 0.0 0.0
METAGGA = R2SCAN
LUSE_VDW = True
BPARAM = 11.95
CPARAM = 0.0093
ICHARG = 11
LOPTICS = True
OMEGAMAX = 120
NEDOS = 12001
CSHIFT = 1e-06
```

#### Convergence

On the 1×1×1 mesh VASP's real part begins with the static tensor:

```
  frequency dependent      REAL DIELECTRIC FUNCTION (independent particle, no local field effects) density-density
     E(ev)        X           Y           Z
    0.000000    3.853214    3.702276    3.684977
```

On the 2×2×2 mesh VASP's real part begins with the static tensor:

```
  frequency dependent      REAL DIELECTRIC FUNCTION (independent particle, no local field effects) density-density
     E(ev)        X           Y           Z
    0.000000    3.790558    3.656339    3.646036
```

| Mesh | Distinct points | Bands | Complete to (eV) | Least direct gap (eV) | ε₁(0) along x | Along y | Along z | Mean |
| --- | --- | --- | --- | --- | --- | --- | --- | --- |
| 1×1×1 | 1 | 660 | 25.16 | 2.051 | 3.853 | 3.702 | 3.685 | 3.746 |
| 2×2×2 | 8 | 660 | 24.94 | 2.044 | 3.790 | 3.656 | 3.646 | 3.697 |

A run is complete up to its top band's lowest level, measured from the valence top. VASP rounds the number of bands up to suit its processors, so two meshes can have unlike numbers. The finer mesh is the one used from here on. As a check, the static limit was also summed directly from the dipoles at the mesh's points, as ε = 1 + (8π e²/V) Σ w r²/ΔE, where r² is the squared dipole as a mean over x, y and z, with e² = 14.400 eV Å, V = 1528.43 Å³ and w each point's weight with its spins. That gives 3.697, against 3.698 from VASP. Up to 22 eV, where both runs are complete, this sum is 3.707 on the coarser mesh and 3.657 on the finer. The table shows how this sum and the oscillator strengths build up with the transitions' energy.

| Up to (eV) | ε₁(0) so far | Electrons' worth of strength |
| --- | --- | --- |
| 3 | 1.073 | 0.58 |
| 4 | 1.197 | 2.29 |
| 5 | 1.463 | 8.35 |
| 6 | 1.718 | 16.90 |
| 7 | 1.961 | 28.43 |
| 8 | 2.264 | 47.44 |
| 9 | 2.541 | 69.60 |
| 10 | 2.808 | 96.30 |
| 12 | 3.195 | 147.59 |
| 14 | 3.419 | 188.90 |
| 16 | 3.530 | 216.11 |
| 18 | 3.592 | 236.02 |
| 20 | 3.632 | 251.58 |
| 22 | 3.657 | 264.02 |
| 24 | 3.675 | 274.12 |
| 26 | 3.685 | 281.54 |
| 28 | 3.690 | 284.93 |
| 30 | 3.691 | 286.04 |
| all | 3.697 | 301.86 |

A complete set of bands would give about the cell's 444 electrons, so 142 are missing, all in transitions above 24.94 eV. One electron's strength at the energy ΔE adds (4π e² ħ²/mV)/ΔE² = 0.90 eV²/ΔE² to the static permittivity. So the permittivity here is too low, by at most 142 × 0.90/24.94² = 0.21, and by less as far as those transitions lie higher.

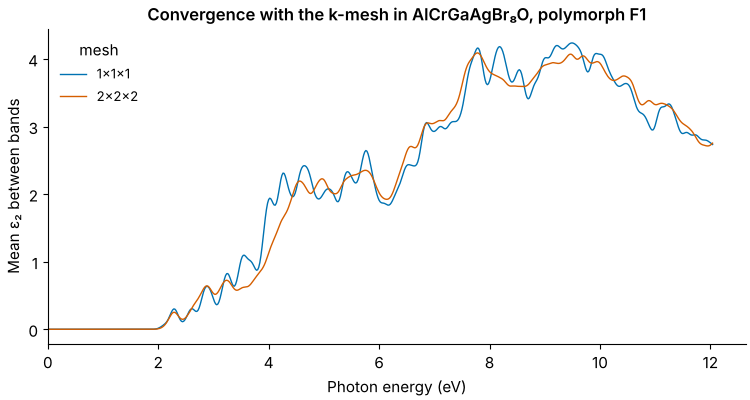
Ordering F1-3 (P1). The mean ε₂ of transitions between bands on each k-mesh, as calculated, with no shift and no further smoothing.

#### The gap

The band edges were sought on the finer mesh and in a further run at the held density, at Γ and at the points where the band edges lay without a U. These are VASP's levels in eV round the gap, where the edges and the least direct gap lie.

```
 spin component 1
 k-point     4 :       0.0000    0.0000    0.0000
  band No.  band energies     occupation
    227      -0.0991      1.00000
    228      -0.0590      1.00000
    229       1.9922      0.00000
    230       2.0576      0.00000
 spin component 1
 k-point     4 :       0.5000    0.5000    0.0000
  band No.  band energies     occupation
    227      -0.0891      1.00000
    228      -0.0756      1.00000
    229       1.9703      0.00000
    230       2.0767      0.00000
 spin component 1
 k-point     1 :       0.5000    0.5000    0.5000
  band No.  band energies     occupation
    227      -0.0901      1.00000
    228      -0.0693      1.00000
    229       1.9749      0.00000
    230       2.0746      0.00000
```

So r²SCAN+rVV10+U has the valence top at Γ, spin 1 and the conduction bottom at (0.5, 0.5, 0), spin 1, and its gap is 1.9703 − (-0.0590) = 2.029 eV. The least direct gap is 2.044 eV, at (0.5, 0.5, 0.5), spin 1.

A semilocal functional tends to make gaps too narrow, so the levels were calculated again in the hybrid HSE06, with no U. A gap needs fewer k-points than a spectrum does. It was run at 500 eV on a 2×1×1 mesh, with the points where the band edges lay without a U added at no weight where the mesh lacks them. r²SCAN+U was run first with the same settings and no rVV10, to give the starting orbitals and a gap to compare with.

```
 spin component 1
 k-point     1 :       0.0000    0.0000    0.0000
  band No.  band energies     occupation
    227      -0.0904      1.00000
    228      -0.0512      1.00000
    229       2.0009      0.00000
    230       2.0664      0.00000
 k-point     2 :       0.5000    0.0000    0.0000
  band No.  band energies     occupation
    227      -0.0954      1.00000
    228      -0.0867      1.00000
    229       2.0445      0.00000
    230       2.0779      0.00000
 k-point     3 :       0.3333    0.5000    0.5000
  band No.  band energies     occupation
    227      -0.0924      1.00000
    228      -0.0618      1.00000
    229       1.9865      0.00000
    230       2.1001      0.00000
 k-point     4 :       0.3333    0.5000    0.0000
  band No.  band energies     occupation
    227      -0.0905      1.00000
    228      -0.0693      1.00000
    229       1.9847      0.00000
    230       2.0995      0.00000
 spin component 2
 k-point     1 :       0.0000    0.0000    0.0000
  band No.  band energies     occupation
    215      -0.1510      1.00000
    216      -0.1043      1.00000
    217       3.4113      0.00000
    218       3.5468      0.00000
 k-point     2 :       0.5000    0.0000    0.0000
  band No.  band energies     occupation
    215      -0.1511      1.00000
    216      -0.1397      1.00000
    217       3.5184      0.00000
    218       3.5500      0.00000
 k-point     3 :       0.3333    0.5000    0.5000
  band No.  band energies     occupation
    215      -0.1465      1.00000
    216      -0.1263      1.00000
    217       3.5243      0.00000
    218       3.5498      0.00000
 k-point     4 :       0.3333    0.5000    0.0000
  band No.  band energies     occupation
    215      -0.1557      1.00000
    216      -0.1175      1.00000
    217       3.4601      0.00000
    218       3.5346      0.00000
```

Its gap is 1.9847 − (-0.0512) = 2.036 eV, and its least direct gap among these few points 2.048 eV. The hybrid then took these settings and cycles.

```
ENCUT = 500
NBANDS = 255
ISPIN = 2
GGA = PE
LHFCALC = True
HFSCREEN = 0.20787
PRECFOCK = Fast
```

```
       N       E                     dE             d eps       ncg     rms          rms(c)
DAV:   1    -0.243851811336E+03   -0.24385E+03   -0.51846E+00  7470   0.254E+01    0.104E+01
DAV:   2    -0.244063740301E+03   -0.21193E+00   -0.19262E+00  6690   0.483E+00    0.989E+00
DAV:   3    -0.244070630209E+03   -0.68899E-02   -0.17247E-01  7860   0.232E+00    0.895E+00
DAV:   4    -0.244063147005E+03    0.74832E-02   -0.33243E-02  7740   0.118E+00    0.715E+00
DAV:   5    -0.244061705994E+03    0.14410E-02   -0.11270E-02  5625   0.684E-01    0.546E+00
DAV:   6    -0.244062128821E+03   -0.42283E-03   -0.71962E-03  4560   0.442E-01    0.411E+00
DAV:   7    -0.244062569968E+03   -0.44115E-03   -0.23878E-03  3330   0.328E-01
   1 F= -.24406257E+03 E0= -.24406257E+03  d E =-.330904E-13  mag=    12.0000
```

These are its levels at every point that was run.

```
 spin component 1
 k-point     1 :       0.0000    0.0000    0.0000
  band No.  band energies     occupation
    227      -0.6694      1.00000
    228      -0.6363      1.00000
    229       2.2390      0.00000
    230       2.3111      0.00000
 k-point     2 :       0.5000    0.0000    0.0000
  band No.  band energies     occupation
    227      -0.6756      1.00000
    228      -0.6652      1.00000
    229       2.2846      0.00000
    230       2.3223      0.00000
 k-point     3 :       0.3333    0.5000    0.5000
  band No.  band energies     occupation
    227      -0.6740      1.00000
    228      -0.6532      1.00000
    229       2.2159      0.00000
    230       2.3511      0.00000
 k-point     4 :       0.3333    0.5000    0.0000
  band No.  band energies     occupation
    227      -0.6764      1.00000
    228      -0.6586      1.00000
    229       2.2140      0.00000
    230       2.3507      0.00000
 spin component 2
 k-point     1 :       0.0000    0.0000    0.0000
  band No.  band energies     occupation
    215      -0.7549      1.00000
    216      -0.7095      1.00000
    217       3.6757      0.00000
    218       3.7490      0.00000
 k-point     2 :       0.5000    0.0000    0.0000
  band No.  band energies     occupation
    215      -0.7533      1.00000
    216      -0.7446      1.00000
    217       3.7230      0.00000
    218       3.7311      0.00000
 k-point     3 :       0.3333    0.5000    0.5000
  band No.  band energies     occupation
    215      -0.7576      1.00000
    216      -0.7365      1.00000
    217       3.7407      0.00000
    218       3.7716      0.00000
 k-point     4 :       0.3333    0.5000    0.0000
  band No.  band energies     occupation
    215      -0.7689      1.00000
    216      -0.7219      1.00000
    217       3.7069      0.00000
    218       3.7335      0.00000
```

The valence top lies at Γ in spin 1 and the conduction bottom at (0.333, 0.5, 0) in spin 1, so the gap is 2.2140 − (-0.6363) = 2.850 eV. Among these points the least direct gap is 2.869 eV, at (0.333, 0.5, 0.5). At the same settings the hybrid thus changes the gap by +0.814 eV. Those settings, with no rVV10, a lower cutoff and fewer points, take the gap from r²SCAN+rVV10+U's 2.029 to 2.036 eV, which no error bar here covers. Against the gap of the spectrum's own bands, HSE06's lies 2.8503 − 2.0293 = 0.8210 eV higher. Moving all their empty levels up by that puts their least direct gap at 2.044 + 0.821 = 2.87 eV.

These are the gaps within each spin, from the levels of those two runs.

| Spin | r²SCAN+U (eV) | HSE06 (eV) | Change |
| --- | --- | --- | --- |
| 1 | 2.036 | 2.850 | +0.814 |
| 2 | 3.516 | 4.385 | +0.869 |

For an error bar both were run again on a 1×1×1 mesh. First r²SCAN+U, then HSE06:

```
 spin component 1
 k-point     1 :       0.0000    0.0000    0.0000
  band No.  band energies     occupation
    227      -0.0898      1.00000
    228      -0.0509      1.00000
    229       2.0053      0.00000
    230       2.0706      0.00000
 spin component 1
 k-point     3 :       0.3333    0.5000    0.0000
  band No.  band energies     occupation
    227      -0.0900      1.00000
    228      -0.0688      1.00000
    229       1.9891      0.00000
    230       2.1038      0.00000
```

```
 spin component 1
 k-point     1 :       0.0000    0.0000    0.0000
  band No.  band energies     occupation
    227      -0.6734      1.00000
    228      -0.6391      1.00000
    229       2.2491      0.00000
    230       2.3184      0.00000
 spin component 1
 k-point     3 :       0.3333    0.5000    0.0000
  band No.  band energies     occupation
    227      -0.6737      1.00000
    228      -0.6558      1.00000
    229       2.2172      0.00000
    230       2.3556      0.00000
```

Here the gaps are 1.9891 − (-0.0509) = 2.040 eV and 2.2172 − (-0.6391) = 2.856 eV, so the hybrid's change is +0.816 eV. HSE06's gaps on the two meshes differ by |2.8503 − 2.8563| = 0.0060 eV.

Heavy atoms' orbitals make up part of the band edges, so r²SCAN+U was also run with spinors and spin–orbit coupling, self-consistently on a 2×1×1 mesh with the points where the band edges lay without a U added, and with the spins along z. Without the coupling it gave edges that are already printed above. These are the edges with it, where each level holds one electron.

```
 k-point     1 :       0.0000    0.0000    0.0000
  band No.  band energies     occupation
    441      -0.0968      1.00000
    442      -0.0687      1.00000
    443      -0.0668      1.00000
    444      -0.0203      1.00000
    445       2.0055      0.00000
    446       2.0706      0.00000
    447       2.1045      0.00000
    448       2.3047      0.00000
 k-point     4 :       0.3333    0.5000    0.0000
  band No.  band energies     occupation
    441      -0.0893      1.00000
    442      -0.0779      1.00000
    443      -0.0678      1.00000
    444      -0.0411      1.00000
    445       1.9892      0.00000
    446       2.1036      0.00000
    447       2.1410      0.00000
    448       2.2244      0.00000
```

The gap goes from 1.9847 − (-0.0512) = 2.036 eV to 1.9892 − (-0.0203) = 2.010 eV, a change of -0.026 eV. Added to HSE06's gap, that gives 2.82 eV. The spectrum below leaves the coupling out.

#### Which transitions are allowed

A transition's oscillator strength along an axis is f = ΔE |r|² / (ħ²/2m), with r the dipole between its two states, read from VASP's file WAVEDER. It is added up over degenerate levels, for one spin. ħ²/2m is 3.810 eV Å². Here and below, physical constants are CODATA's. V1 is the highest filled band and C1 the lowest empty one. Here a transition counts as allowed if f reaches 0.05 along some axis, as forbidden if it stays under 0.001, and as weak in between. These are the lowest at the points of the further run, among those from at most the 11 highest filled bands to at most the 7 lowest empty ones, with r²SCAN+rVV10+U's own energies.

At (0.5, 0.5, 0.5):

| ΔE (eV) | Spin | From | To | r² along x, y, z (Å²) | f along x | f along y | f along z | Kind |
| --- | --- | --- | --- | --- | --- | --- | --- | --- |
| 2.044 | 1 | V1 (Br p 51% and Ag d 43%) | C1 (Cr d 75% and Br p 21%) | 0.0004, 0.0000, 0.0001 | 0.0002 | 0.0000 | 0.0001 | forbidden |
| 2.065 | 1 | V2 (Br p 50% and Ag d 44%) | C1 (Cr d 75% and Br p 21%) | 0.0009, 0.0012, 0.0001 | 0.0005 | 0.0006 | 0.0000 | forbidden |
| 2.119 | 1 | V3 (Br p 63% and Ag d 29%) | C1 (Cr d 75% and Br p 21%) | 0.0038, 0.0021, 0.0010 | 0.0021 | 0.0011 | 0.0006 | weak |
| 2.127 | 1 | V4 (Br p 64% and Ag d 29%) | C1 (Cr d 75% and Br p 21%) | 0.0106, 0.0051, 0.0077 | 0.0059 | 0.0029 | 0.0043 | weak |
| 2.144 | 1 | V1 (Br p 51% and Ag d 43%) | C2 (Cr d 73% and Br p 23%) | 0.0004, 0.0008, 0.0005 | 0.0002 | 0.0004 | 0.0003 | forbidden |
| 2.165 | 1 | V2 (Br p 50% and Ag d 44%) | C2 (Cr d 73% and Br p 23%) | 0.0000, 0.0007, 0.0001 | 0.0000 | 0.0004 | 0.0001 | forbidden |
| 2.174 | 1 | V5 (Br p 63% and Ag d 31%) | C1 (Cr d 75% and Br p 21%) | 0.0001, 0.0002, 0.0000 | 0.0000 | 0.0001 | 0.0000 | forbidden |
| 2.218 | 1 | V3 (Br p 63% and Ag d 29%) | C2 (Cr d 73% and Br p 23%) | 0.0624, 0.0446, 0.0011 | 0.0363 | 0.0260 | 0.0007 | weak |
| 2.222 | 1 | V1 (Br p 51% and Ag d 43%) | C3 (Cr d 71% and Br p 25%) | 0.0002, 0.0031, 0.0001 | 0.0001 | 0.0018 | 0.0001 | weak |
| 2.227 | 1 | V4 (Br p 64% and Ag d 29%) | C2 (Cr d 73% and Br p 23%) | 0.0087, 0.0051, 0.0004 | 0.0051 | 0.0030 | 0.0002 | weak |
| 2.228 | 1 | V6 (Br p 66% and Ag d 29%) | C1 (Cr d 75% and Br p 21%) | 0.0147, 0.0642, 0.0109 | 0.0086 | 0.0375 | 0.0063 | weak |
| 2.242 | 1 | V2 (Br p 50% and Ag d 44%) | C3 (Cr d 71% and Br p 25%) | 0.0063, 0.0102, 0.0059 | 0.0037 | 0.0060 | 0.0035 | weak |

At (0.333, 0.5, 0.5):

| ΔE (eV) | Spin | From | To | r² along x, y, z (Å²) | f along x | f along y | f along z | Kind |
| --- | --- | --- | --- | --- | --- | --- | --- | --- |
| 2.046 | 1 | V1 (Br p 51% and Ag d 43%) | C1 (Cr d 75% and Br p 21%) | 0.0002, 0.0010, 0.0001 | 0.0001 | 0.0006 | 0.0001 | forbidden |
| 2.078 | 1 | V2 (Br p 50% and Ag d 44%) | C1 (Cr d 75% and Br p 21%) | 0.0008, 0.0006, 0.0001 | 0.0004 | 0.0003 | 0.0001 | forbidden |
| 2.120 | 1 | V3 (Br p 61% and Ag d 32%) | C1 (Cr d 75% and Br p 21%) | 0.0286, 0.0166, 0.0002 | 0.0159 | 0.0092 | 0.0001 | weak |
| 2.136 | 1 | V4 (Br p 62% and Ag d 31%) | C1 (Cr d 75% and Br p 21%) | 0.0039, 0.0011, 0.0042 | 0.0022 | 0.0006 | 0.0024 | weak |
| 2.162 | 1 | V1 (Br p 51% and Ag d 43%) | C2 (Cr d 73% and Br p 24%) | 0.0009, 0.0008, 0.0005 | 0.0005 | 0.0004 | 0.0003 | forbidden |
| 2.173 | 1 | V5 (Br p 64% and Ag d 30%) | C1 (Cr d 75% and Br p 21%) | 0.0406, 0.0075, 0.0001 | 0.0232 | 0.0043 | 0.0001 | weak |
| 2.193 | 1 | V2 (Br p 50% and Ag d 44%) | C2 (Cr d 73% and Br p 24%) | 0.0002, 0.0008, 0.0002 | 0.0001 | 0.0005 | 0.0001 | forbidden |
| 2.204 | 1 | V1 (Br p 51% and Ag d 43%) | C3 (Cr d 72% and Br p 24%) | 0.0123, 0.0209, 0.0012 | 0.0071 | 0.0121 | 0.0007 | weak |
| 2.231 | 1 | V6 (Br p 69% and Ag d 27%) | C1 (Cr d 75% and Br p 21%) | 0.0053, 0.0205, 0.0038 | 0.0031 | 0.0120 | 0.0022 | weak |
| 2.235 | 1 | V2 (Br p 50% and Ag d 44%) | C3 (Cr d 72% and Br p 24%) | 0.0100, 0.0020, 0.0046 | 0.0059 | 0.0011 | 0.0027 | weak |
| 2.235 | 1 | V3 (Br p 61% and Ag d 32%) | C2 (Cr d 73% and Br p 24%) | 0.0249, 0.0138, 0.0004 | 0.0146 | 0.0081 | 0.0003 | weak |
| 2.252 | 1 | V4 (Br p 62% and Ag d 31%) | C2 (Cr d 73% and Br p 24%) | 0.0029, 0.0102, 0.0024 | 0.0017 | 0.0060 | 0.0014 | weak |

At (0.333, 0.5, 0):

| ΔE (eV) | Spin | From | To | r² along x, y, z (Å²) | f along x | f along y | f along z | Kind |
| --- | --- | --- | --- | --- | --- | --- | --- | --- |
| 2.052 | 1 | V1 (Br p 52% and Ag d 42%) | C1 (Cr d 75% and Br p 21%) | 0.0003, 0.0011, 0.0001 | 0.0001 | 0.0006 | 0.0001 | forbidden |
| 2.074 | 1 | V2 (Br p 49% and Ag d 45%) | C1 (Cr d 75% and Br p 21%) | 0.0014, 0.0002, 0.0003 | 0.0008 | 0.0001 | 0.0001 | forbidden |
| 2.108 | 1 | V3 (Br p 57% and Ag d 37%) | C1 (Cr d 75% and Br p 21%) | 0.0378, 0.0051, 0.0002 | 0.0209 | 0.0028 | 0.0001 | weak |
| 2.145 | 1 | V4 (Br p 72% and Ag d 22%) | C1 (Cr d 75% and Br p 21%) | 0.0182, 0.0079, 0.0019 | 0.0103 | 0.0044 | 0.0010 | weak |
| 2.163 | 1 | V5 (Br p 63% and Ag d 29%) | C1 (Cr d 75% and Br p 21%) | 0.0001, 0.0068, 0.0055 | 0.0000 | 0.0039 | 0.0031 | weak |
| 2.169 | 1 | V1 (Br p 52% and Ag d 42%) | C2 (Cr d 73% and Br p 24%) | 0.0005, 0.0006, 0.0003 | 0.0003 | 0.0004 | 0.0002 | forbidden |
| 2.190 | 1 | V2 (Br p 49% and Ag d 45%) | C2 (Cr d 73% and Br p 24%) | 0.0002, 0.0016, 0.0007 | 0.0001 | 0.0009 | 0.0004 | forbidden |
| 2.206 | 1 | V1 (Br p 52% and Ag d 42%) | C3 (Cr d 72% and Br p 24%) | 0.0001, 0.0099, 0.0078 | 0.0000 | 0.0057 | 0.0045 | weak |
| 2.225 | 1 | V3 (Br p 57% and Ag d 37%) | C2 (Cr d 73% and Br p 24%) | 0.0156, 0.0023, 0.0006 | 0.0091 | 0.0014 | 0.0003 | weak |
| 2.227 | 1 | V2 (Br p 49% and Ag d 45%) | C3 (Cr d 72% and Br p 24%) | 0.0120, 0.0090, 0.0086 | 0.0070 | 0.0053 | 0.0050 | weak |
| 2.250 | 1 | V6 (Br p 63% and Ag d 32%) | C1 (Cr d 75% and Br p 21%) | 0.0083, 0.0347, 0.0094 | 0.0049 | 0.0205 | 0.0056 | weak |
| 2.262 | 1 | V3 (Br p 57% and Ag d 37%) | C3 (Cr d 72% and Br p 24%) | 0.0041, 0.0009, 0.0002 | 0.0024 | 0.0005 | 0.0001 | weak |

At Γ:

| ΔE (eV) | Spin | From | To | r² along x, y, z (Å²) | f along x | f along y | f along z | Kind |
| --- | --- | --- | --- | --- | --- | --- | --- | --- |
| 2.051 | 1 | V1 (Br p 54% and Ag d 41%) | C1 (Cr d 74% and Br p 22%) | 0.0000, 0.0007, 0.0000 | 0.0000 | 0.0004 | 0.0000 | forbidden |
| 2.091 | 1 | V2 (Br p 48% and Ag d 46%) | C1 (Cr d 74% and Br p 22%) | 0.0285, 0.0030, 0.0027 | 0.0157 | 0.0016 | 0.0015 | weak |
| 2.117 | 1 | V1 (Br p 54% and Ag d 41%) | C2 (Cr d 74% and Br p 21%) | 0.0042, 0.0181, 0.0072 | 0.0023 | 0.0100 | 0.0040 | weak |
| 2.147 | 1 | V3 (Br p 79% and Ag d 15%) | C1 (Cr d 74% and Br p 22%) | 0.0010, 0.0011, 0.0000 | 0.0006 | 0.0006 | 0.0000 | forbidden |
| 2.150 | 1 | V1 (Br p 54% and Ag d 41%) | C3 (Cr d 73% and Br p 23%) | 0.0000, 0.0000, 0.0001 | 0.0000 | 0.0000 | 0.0001 | forbidden |
| 2.157 | 1 | V2 (Br p 48% and Ag d 46%) | C2 (Cr d 74% and Br p 21%) | 0.0004, 0.0003, 0.0000 | 0.0002 | 0.0001 | 0.0000 | forbidden |
| 2.176 | 1 | V4 (Br p 54% and Ag d 41%) | C1 (Cr d 74% and Br p 22%) | 0.0044, 0.0083, 0.0014 | 0.0025 | 0.0047 | 0.0008 | weak |
| 2.190 | 1 | V2 (Br p 48% and Ag d 46%) | C3 (Cr d 73% and Br p 23%) | 0.0074, 0.0000, 0.0004 | 0.0043 | 0.0000 | 0.0003 | weak |
| 2.197 | 1 | V5 (Br p 58% and Ag d 35%) | C1 (Cr d 74% and Br p 22%) | 0.0005, 0.0007, 0.0002 | 0.0003 | 0.0004 | 0.0001 | forbidden |
| 2.212 | 1 | V3 (Br p 79% and Ag d 15%) | C2 (Cr d 74% and Br p 21%) | 0.0005, 0.0000, 0.0001 | 0.0003 | 0.0000 | 0.0001 | forbidden |
| 2.226 | 1 | V6 (Br p 64% and Ag d 30%) | C1 (Cr d 74% and Br p 22%) | 0.0084, 0.0036, 0.0006 | 0.0049 | 0.0021 | 0.0003 | weak |
| 2.241 | 1 | V4 (Br p 54% and Ag d 41%) | C2 (Cr d 74% and Br p 21%) | 0.0095, 0.0001, 0.0000 | 0.0056 | 0.0000 | 0.0000 | weak |

The lowest transition, at (0.5, 0.5, 0.5), goes from Br p 51% and Ag d 43% to Cr d 75% and Br p 21%. It is forbidden. The lowest allowed one at the points listed lies 0.229 eV higher, at (0.5, 0.5, 0.5).

#### The spectrum

These are rows of VASP's imaginary part, every 0.1 eV and then every 0.5, on the 2×2×2 mesh, from just under the gap, before any shift.

```
  frequency dependent IMAGINARY DIELECTRIC FUNCTION (independent particle, no local field effects) density-density
     E(ev)      X         Y         Z
    1.800000    0.000006    0.000003    0.000001
    1.900000    0.000600    0.000277    0.000152
    2.000000    0.011543    0.007071    0.003713
    2.100000    0.064330    0.058953    0.024972
    2.200000    0.191398    0.252657    0.068602
    2.300000    0.297708    0.369955    0.079857
    2.400000    0.208059    0.234197    0.042064
    2.500000    0.284134    0.202539    0.033723
    2.600000    0.627662    0.220398    0.071891
    2.700000    0.725908    0.378527    0.171661
    2.800000    0.703741    0.725615    0.269866
    2.900000    0.703647    0.956937    0.254214
    3.000000    0.617552    0.819744    0.158972
    3.100000    0.800381    0.776357    0.122665
    3.200000    1.123177    0.870301    0.132598
    3.300000    1.134689    0.763614    0.168405
    3.400000    0.923776    0.550636    0.278829
    3.500000    0.850362    0.524770    0.451383
    3.600000    0.826292    0.524145    0.528343
    3.700000    0.956714    0.605693    0.527291
    3.800000    1.118422    0.801683    0.493818
    3.900000    1.296901    0.945800    0.497008
    4.000000    1.619888    1.130881    0.638265
    4.100000    1.755214    1.454576    0.813901
    4.200000    1.776287    1.799688    1.059343
    4.300000    1.811282    1.817360    1.470731
    4.400000    1.846013    1.972633    1.872015
    4.500000    1.980629    2.127860    2.301142
    4.600000    2.171997    2.023605    2.345468
    4.700000    2.163702    1.961386    2.063099
    4.800000    2.161673    1.990897    1.972727
    4.900000    2.308023    2.147877    2.095648
    5.000000    2.295809    2.146594    2.188865
    5.100000    2.082267    1.957079    2.132929
    5.200000    2.034980    1.846039    2.143456
    5.300000    2.114038    1.844567    2.291104
    5.400000    2.322621    1.924488    2.424435
    5.500000    2.472295    1.972454    2.367070
    5.600000    2.492753    2.015581    2.362395
    5.700000    2.350990    2.127292    2.539453
    5.800000    2.176722    2.198203    2.656595
    5.900000    1.998023    2.111396    2.524154
    6.000000    1.870626    1.981215    2.203904
    6.100000    1.790569    1.898950    2.092034
    6.200000    1.845620    1.900977    2.111808
    6.300000    2.083373    2.061007    2.268158
    6.400000    2.413342    2.237676    2.460935
    6.500000    2.730594    2.412814    2.742781
    6.600000    2.793355    2.535824    2.789528
    6.700000    2.944643    2.599017    2.623423
    6.800000    3.350024    2.912676    2.613766
    6.900000    3.444378    3.014275    2.707418
    7.000000    3.192655    3.038453    2.930225
    7.100000    3.000211    3.035442    3.228651
    7.200000    2.989004    2.983871    3.328149
    7.300000    3.220452    3.072237    3.381384
    7.400000    3.377268    3.213269    3.394804
    7.500000    3.689025    3.414248    3.698726
    7.600000    4.109000    3.582393    4.059241
    7.700000    4.227336    3.635480    4.261627
    7.800000    4.160418    3.587068    4.536322
    7.900000    3.989408    3.399210    4.461887
    8.000000    3.842951    3.227347    4.327583
    8.100000    3.859264    3.203138    4.225997
    8.200000    3.789932    3.200931    4.178166
    8.300000    3.661086    3.174924    4.101009
    8.400000    3.551409    3.159264    4.075716
    8.500000    3.573782    3.031939    4.179835
    8.600000    3.471227    3.111304    4.195759
    8.700000    3.398970    3.163816    4.288613
    8.800000    3.550918    3.157996    4.455134
    8.900000    3.575634    3.378899    4.530897
    9.000000    3.669813    3.545919    4.521349
    9.100000    3.742324    3.601155    4.460987
    9.200000    3.715909    3.739961    4.358631
    9.300000    3.650033    3.825292    4.364844
    9.400000    3.688078    3.871728    4.512755
    9.500000    3.774722    3.903409    4.499955
    9.600000    3.723240    3.868449    4.429651
    9.700000    3.837300    3.859509    4.432568
    9.800000    3.764055    3.733036    4.383498
    9.900000    3.715562    3.684795    4.436947
   10.000000    3.685993    3.801438    4.314948
   10.100000    3.507118    3.846846    4.051790
   10.200000    3.457667    3.823524    3.809326
   10.300000    3.545406    3.808386    3.729141
   10.400000    3.624775    3.796193    3.797112
   10.500000    3.677782    3.798776    3.693016
   10.600000    3.574385    3.718872    3.562744
   10.700000    3.315673    3.474587    3.342795
   10.800000    3.264167    3.449208    3.282187
   10.900000    3.343726    3.496351    3.309871
   11.000000    3.358486    3.409550    3.214344
   11.100000    3.371248    3.467974    3.179602
   11.200000    3.390889    3.409657    3.177685
   11.300000    3.319910    3.353200    3.131062
   11.400000    3.148677    3.350480    2.946042
   11.500000    2.961810    3.340322    2.836864
   11.600000    2.959174    3.286395    2.710560
   11.700000    2.907102    3.216613    2.554363
   11.800000    2.788533    3.080409    2.416953
   11.900000    2.768380    3.026546    2.354471
   12.000000    2.728483    3.002395    2.447831
   12.500000    2.648731    2.756534    2.289718
   13.000000    2.441557    2.434648    2.065424
   13.500000    2.028266    1.978408    1.823295
   14.000000    1.831521    1.734817    1.614655
   14.500000    1.537751    1.577247    1.375583
   15.000000    1.238826    1.276852    1.182605
   15.500000    1.074185    1.130912    1.079182
   16.000000    1.000915    1.046904    0.959138
   16.500000    0.905150    0.907214    0.884396
   17.000000    0.817435    0.834989    0.842898
   17.500000    0.716370    0.788876    0.808246
   18.000000    0.636474    0.666159    0.743255
   18.500000    0.602414    0.651817    0.646650
   19.000000    0.560007    0.578599    0.589704
   19.500000    0.522132    0.498468    0.521130
   20.000000    0.477432    0.490409    0.475276
   20.500000    0.447267    0.472382    0.445893
   21.000000    0.425619    0.431405    0.417212
   21.500000    0.379947    0.405089    0.397603
   22.000000    0.359024    0.368081    0.361442
   22.500000    0.340334    0.333887    0.335136
   23.000000    0.327397    0.303234    0.302357
   23.500000    0.291378    0.283157    0.269635
   24.000000    0.263766    0.266320    0.249625
```

Every transition under 30 eV was moved up by the 0.821 eV that brings the gap to HSE06's, with its dipole kept, and ε₁ was found again. That takes the mean static permittivity from 3.70 to 3.43, with principal values from 3.21 to 3.68.

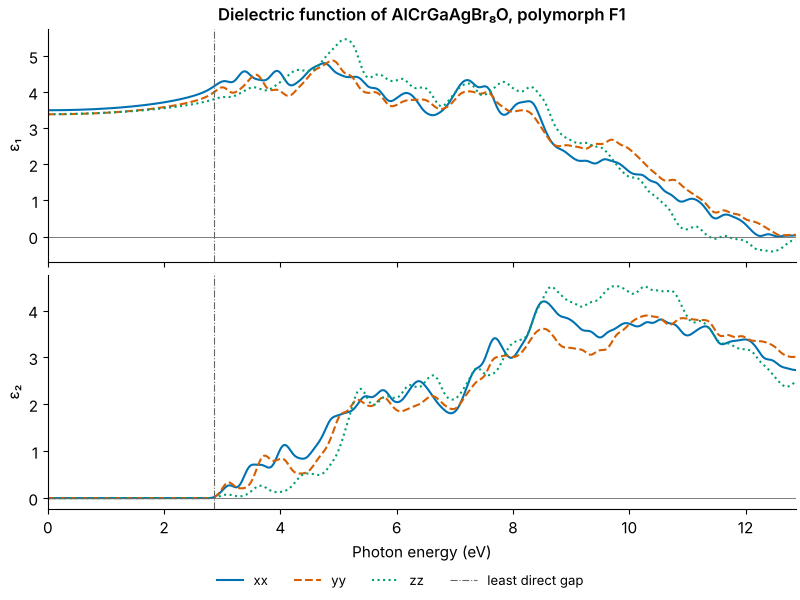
Ordering F1-3 (P1). The real (top) and imaginary (bottom) diagonal parts of the dielectric tensor from independent transitions in r²SCAN+rVV10+U, moved up by 0.82 eV to HSE06's gap, smoothed by 0.05 eV.

The table gives the tensor that results, in the axes above, each value as a mean over 0.02 eV. The complex index is n + ik = √ε, the absorption coefficient is α = 4πk/λ, and the reflectance face on is |(√ε − 1)/(√ε + 1)|². In the table n, k and α are those of the mean of the tensor's diagonal, and R is the mean over its three principal polarisations.

| Energy (eV) | ε₁ xx | ε₁ yy | ε₁ zz | ε₁ xy | ε₁ xz | ε₁ yz | ε₂ xx | ε₂ yy | ε₂ zz | ε₂ xy | ε₂ xz | ε₂ yz | n | k | α (1/µm) | R (%) |
| --- | --- | --- | --- | --- | --- | --- | --- | --- | --- | --- | --- | --- | --- | --- | --- | --- |
| 0.0 | 3.50 | 3.39 | 3.39 | -0.22 | 0.06 | 0.00 | 0.00 | 0.00 | 0.00 | 0.00 | 0.00 | 0.00 | 1.851 | 0.000 | 0.00 | 8.9 |
| 0.5 | 3.51 | 3.40 | 3.40 | -0.23 | 0.06 | 0.00 | 0.00 | 0.00 | 0.00 | 0.00 | 0.00 | 0.00 | 1.854 | 0.000 | 0.00 | 8.9 |
| 1.0 | 3.55 | 3.43 | 3.43 | -0.23 | 0.06 | 0.00 | 0.00 | 0.00 | 0.00 | 0.00 | 0.00 | 0.00 | 1.863 | 0.000 | 0.00 | 9.1 |
| 1.5 | 3.61 | 3.49 | 3.48 | -0.24 | 0.06 | -0.01 | 0.00 | 0.00 | 0.00 | 0.00 | 0.00 | 0.00 | 1.878 | 0.000 | 0.00 | 9.3 |
| 1.9 | 3.69 | 3.56 | 3.54 | -0.26 | 0.07 | -0.01 | 0.00 | 0.00 | 0.00 | 0.00 | 0.00 | 0.00 | 1.897 | 0.000 | 0.00 | 9.6 |
| 2.0 | 3.72 | 3.59 | 3.56 | -0.26 | 0.07 | -0.01 | 0.00 | 0.00 | 0.00 | 0.00 | 0.00 | 0.00 | 1.903 | 0.000 | 0.00 | 9.7 |
| 2.1 | 3.75 | 3.61 | 3.57 | -0.27 | 0.07 | -0.01 | 0.00 | 0.00 | 0.00 | 0.00 | 0.00 | 0.00 | 1.909 | 0.000 | 0.00 | 9.7 |
| 2.2 | 3.78 | 3.64 | 3.59 | -0.27 | 0.07 | -0.02 | 0.00 | 0.00 | 0.00 | 0.00 | 0.00 | 0.00 | 1.916 | 0.000 | 0.00 | 9.9 |
| 2.3 | 3.81 | 3.67 | 3.62 | -0.28 | 0.07 | -0.02 | 0.00 | 0.00 | 0.00 | 0.00 | 0.00 | 0.00 | 1.924 | 0.000 | 0.00 | 10.0 |
| 2.4 | 3.85 | 3.70 | 3.64 | -0.28 | 0.07 | -0.02 | 0.00 | 0.00 | 0.00 | 0.00 | 0.00 | 0.00 | 1.932 | 0.000 | 0.00 | 10.1 |
| 2.5 | 3.90 | 3.74 | 3.67 | -0.29 | 0.07 | -0.03 | 0.00 | 0.00 | 0.00 | 0.00 | 0.00 | 0.00 | 1.942 | 0.000 | 0.00 | 10.2 |
| 2.6 | 3.95 | 3.79 | 3.70 | -0.30 | 0.08 | -0.03 | 0.00 | 0.00 | 0.00 | 0.00 | 0.00 | 0.00 | 1.953 | 0.000 | 0.00 | 10.4 |
| 2.7 | 4.01 | 3.85 | 3.73 | -0.31 | 0.08 | -0.04 | 0.00 | 0.00 | 0.00 | 0.00 | 0.00 | 0.00 | 1.966 | 0.000 | 0.00 | 10.6 |
| 2.8 | 4.10 | 3.93 | 3.78 | -0.31 | 0.08 | -0.06 | 0.00 | 0.00 | 0.00 | 0.00 | 0.00 | 0.00 | 1.984 | 0.000 | 0.00 | 10.9 |
| 2.9 | 4.21 | 4.05 | 3.83 | -0.32 | 0.08 | -0.09 | 0.05 | 0.04 | 0.02 | 0.01 | 0.00 | -0.02 | 2.008 | 0.009 | 0.26 | 11.2 |
| 3.0 | 4.31 | 4.17 | 3.87 | -0.33 | 0.08 | -0.11 | 0.16 | 0.20 | 0.06 | 0.02 | 0.01 | -0.07 | 2.029 | 0.034 | 1.04 | 11.5 |
| 3.1 | 4.29 | 4.05 | 3.86 | -0.36 | 0.07 | -0.05 | 0.29 | 0.38 | 0.08 | 0.06 | -0.01 | -0.14 | 2.018 | 0.062 | 1.95 | 11.4 |
| 3.2 | 4.27 | 3.96 | 3.88 | -0.47 | 0.11 | 0.01 | 0.23 | 0.26 | 0.05 | 0.06 | -0.03 | -0.09 | 2.010 | 0.045 | 1.46 | 11.3 |
| 3.3 | 4.50 | 4.08 | 3.96 | -0.54 | 0.14 | -0.01 | 0.24 | 0.21 | 0.03 | -0.04 | 0.01 | -0.06 | 2.044 | 0.039 | 1.30 | 11.7 |
| 3.4 | 4.62 | 4.22 | 4.06 | -0.53 | 0.12 | -0.03 | 0.54 | 0.21 | 0.06 | -0.12 | 0.04 | -0.06 | 2.074 | 0.065 | 2.25 | 12.2 |
| 3.5 | 4.43 | 4.42 | 4.14 | -0.52 | 0.12 | -0.07 | 0.74 | 0.32 | 0.15 | -0.19 | 0.06 | -0.09 | 2.083 | 0.096 | 3.42 | 12.4 |
| 3.6 | 4.35 | 4.52 | 4.13 | -0.43 | 0.05 | -0.06 | 0.70 | 0.65 | 0.26 | -0.23 | 0.11 | -0.16 | 2.086 | 0.129 | 4.70 | 12.5 |
| 3.7 | 4.32 | 4.29 | 4.05 | -0.42 | 0.00 | 0.02 | 0.72 | 0.94 | 0.27 | -0.14 | 0.03 | -0.20 | 2.060 | 0.156 | 5.85 | 12.3 |
| 3.8 | 4.37 | 4.03 | 4.05 | -0.57 | 0.04 | 0.09 | 0.62 | 0.85 | 0.18 | -0.14 | -0.02 | -0.15 | 2.042 | 0.135 | 5.20 | 11.9 |
| 3.9 | 4.60 | 4.08 | 4.16 | -0.66 | 0.07 | 0.07 | 0.74 | 0.77 | 0.12 | -0.33 | -0.02 | -0.12 | 2.073 | 0.132 | 5.20 | 12.3 |
| 4.0 | 4.57 | 4.04 | 4.28 | -0.53 | 0.08 | 0.09 | 1.08 | 0.86 | 0.13 | -0.59 | 0.00 | -0.12 | 2.080 | 0.166 | 6.71 | 12.7 |
| 4.1 | 4.27 | 3.89 | 4.41 | -0.22 | 0.06 | 0.13 | 1.16 | 0.80 | 0.16 | -0.62 | -0.02 | -0.11 | 2.055 | 0.172 | 7.16 | 12.4 |
| 4.2 | 4.16 | 3.92 | 4.56 | -0.08 | 0.09 | 0.15 | 0.95 | 0.58 | 0.25 | -0.41 | -0.05 | -0.04 | 2.057 | 0.145 | 6.17 | 12.3 |
| 4.3 | 4.28 | 4.11 | 4.63 | -0.12 | 0.12 | 0.11 | 0.86 | 0.52 | 0.42 | -0.29 | -0.04 | 0.03 | 2.089 | 0.143 | 6.22 | 12.7 |
| 4.4 | 4.41 | 4.26 | 4.59 | -0.13 | 0.14 | 0.02 | 0.83 | 0.52 | 0.52 | -0.21 | -0.03 | 0.03 | 2.109 | 0.148 | 6.60 | 12.9 |
| 4.5 | 4.62 | 4.47 | 4.59 | -0.26 | 0.18 | -0.02 | 0.92 | 0.57 | 0.53 | -0.14 | -0.04 | -0.03 | 2.141 | 0.157 | 7.16 | 13.4 |
| 4.6 | 4.71 | 4.64 | 4.65 | -0.36 | 0.24 | 0.00 | 1.09 | 0.76 | 0.50 | -0.26 | 0.01 | -0.06 | 2.167 | 0.181 | 8.42 | 13.9 |
| 4.7 | 4.79 | 4.70 | 4.82 | -0.30 | 0.22 | -0.02 | 1.26 | 0.92 | 0.49 | -0.39 | 0.09 | -0.05 | 2.193 | 0.203 | 9.66 | 14.4 |
| 4.8 | 4.81 | 4.81 | 5.03 | -0.13 | 0.18 | -0.07 | 1.54 | 1.08 | 0.60 | -0.45 | 0.12 | -0.11 | 2.224 | 0.242 | 11.78 | 15.0 |
| 4.9 | 4.61 | 4.91 | 5.18 | 0.08 | 0.14 | -0.05 | 1.74 | 1.38 | 0.78 | -0.30 | 0.13 | -0.22 | 2.232 | 0.291 | 14.46 | 15.4 |
| 5.0 | 4.50 | 4.77 | 5.37 | 0.05 | 0.12 | 0.04 | 1.76 | 1.75 | 0.99 | -0.01 | 0.06 | -0.27 | 2.235 | 0.336 | 17.03 | 15.6 |
| 5.1 | 4.43 | 4.50 | 5.49 | -0.19 | 0.27 | 0.11 | 1.81 | 1.83 | 1.38 | 0.14 | 0.06 | -0.28 | 2.225 | 0.376 | 19.44 | 15.7 |
| 5.2 | 4.41 | 4.49 | 5.43 | -0.44 | 0.30 | 0.21 | 1.84 | 1.91 | 1.79 | 0.09 | 0.28 | -0.32 | 2.225 | 0.415 | 21.88 | 15.9 |
| 5.3 | 4.44 | 4.28 | 5.18 | -0.57 | 0.13 | 0.38 | 1.94 | 2.13 | 2.23 | -0.10 | 0.44 | -0.27 | 2.205 | 0.476 | 25.58 | 16.0 |
| 5.4 | 4.36 | 4.03 | 4.64 | -0.54 | -0.14 | 0.44 | 2.14 | 2.05 | 2.37 | -0.24 | 0.45 | -0.10 | 2.145 | 0.510 | 27.94 | 15.5 |
| 5.5 | 4.14 | 3.97 | 4.37 | -0.53 | -0.32 | 0.40 | 2.18 | 1.97 | 2.10 | -0.30 | 0.22 | 0.01 | 2.099 | 0.497 | 27.71 | 14.8 |
| 5.6 | 4.12 | 4.01 | 4.45 | -0.53 | -0.32 | 0.39 | 2.14 | 1.95 | 1.96 | -0.40 | 0.01 | 0.09 | 2.104 | 0.479 | 27.18 | 14.6 |
| 5.7 | 4.07 | 3.97 | 4.51 | -0.47 | -0.22 | 0.34 | 2.28 | 2.12 | 2.07 | -0.51 | -0.21 | 0.18 | 2.108 | 0.511 | 29.51 | 14.9 |
| 5.8 | 3.84 | 3.75 | 4.41 | -0.34 | 0.01 | 0.26 | 2.32 | 2.17 | 2.19 | -0.55 | -0.28 | 0.24 | 2.071 | 0.537 | 31.59 | 14.7 |
| 5.9 | 3.72 | 3.59 | 4.30 | -0.24 | 0.17 | 0.16 | 2.12 | 2.00 | 2.15 | -0.48 | -0.22 | 0.30 | 2.033 | 0.514 | 30.74 | 14.1 |
| 6.0 | 3.84 | 3.64 | 4.32 | -0.25 | 0.28 | -0.01 | 2.03 | 1.87 | 2.13 | -0.42 | -0.12 | 0.28 | 2.043 | 0.491 | 29.89 | 14.0 |
| 6.1 | 3.96 | 3.74 | 4.40 | -0.30 | 0.32 | -0.11 | 2.08 | 1.84 | 2.24 | -0.37 | 0.04 | 0.12 | 2.069 | 0.497 | 30.71 | 14.3 |
| 6.2 | 3.99 | 3.78 | 4.25 | -0.38 | 0.25 | -0.06 | 2.28 | 1.91 | 2.43 | -0.47 | 0.14 | -0.03 | 2.071 | 0.532 | 33.44 | 14.6 |
| 6.3 | 3.87 | 3.79 | 4.10 | -0.31 | 0.15 | 0.06 | 2.45 | 1.96 | 2.39 | -0.56 | 0.20 | -0.09 | 2.055 | 0.551 | 35.20 | 14.7 |
| 6.4 | 3.62 | 3.80 | 4.13 | -0.22 | 0.08 | 0.16 | 2.52 | 2.00 | 2.34 | -0.58 | 0.11 | 0.00 | 2.040 | 0.561 | 36.37 | 14.6 |
| 6.5 | 3.43 | 3.79 | 4.13 | -0.12 | 0.16 | 0.06 | 2.38 | 2.11 | 2.50 | -0.48 | 0.13 | 0.03 | 2.029 | 0.574 | 37.84 | 14.6 |
| 6.6 | 3.35 | 3.68 | 3.96 | -0.26 | 0.09 | 0.10 | 2.22 | 2.20 | 2.63 | -0.41 | 0.21 | -0.08 | 2.001 | 0.587 | 39.24 | 14.3 |
| 6.7 | 3.39 | 3.54 | 3.66 | -0.24 | -0.04 | 0.21 | 2.03 | 2.13 | 2.58 | -0.57 | 0.17 | -0.05 | 1.964 | 0.572 | 38.85 | 13.8 |
| 6.8 | 3.50 | 3.53 | 3.59 | -0.10 | -0.05 | 0.23 | 1.90 | 2.00 | 2.26 | -0.51 | 0.03 | 0.02 | 1.954 | 0.526 | 36.23 | 13.2 |
| 6.9 | 3.70 | 3.62 | 3.78 | -0.15 | 0.02 | 0.21 | 1.80 | 1.91 | 2.11 | -0.35 | -0.05 | 0.06 | 1.985 | 0.489 | 34.17 | 13.2 |
| 7.0 | 3.97 | 3.79 | 3.98 | -0.33 | 0.13 | 0.19 | 1.82 | 1.89 | 2.10 | -0.32 | -0.08 | 0.08 | 2.034 | 0.475 | 33.73 | 13.7 |
| 7.1 | 4.24 | 3.97 | 4.17 | -0.50 | 0.23 | 0.18 | 2.02 | 2.02 | 2.23 | -0.46 | -0.04 | 0.07 | 2.092 | 0.499 | 35.93 | 14.6 |
| 7.2 | 4.36 | 4.02 | 4.24 | -0.51 | 0.33 | 0.21 | 2.34 | 2.21 | 2.42 | -0.68 | 0.03 | 0.04 | 2.123 | 0.548 | 39.98 | 15.4 |
| 7.3 | 4.28 | 4.03 | 4.23 | -0.40 | 0.35 | 0.28 | 2.68 | 2.38 | 2.68 | -0.84 | 0.23 | 0.11 | 2.132 | 0.605 | 44.75 | 16.1 |
| 7.4 | 4.11 | 3.96 | 3.97 | -0.28 | 0.22 | 0.22 | 2.79 | 2.52 | 2.81 | -0.89 | 0.31 | 0.20 | 2.104 | 0.643 | 48.23 | 16.2 |
| 7.5 | 4.18 | 3.97 | 3.89 | -0.23 | 0.16 | 0.17 | 2.89 | 2.56 | 2.65 | -0.94 | 0.33 | 0.15 | 2.104 | 0.641 | 48.75 | 16.2 |
| 7.6 | 4.10 | 4.02 | 4.01 | -0.12 | 0.06 | 0.21 | 3.29 | 2.85 | 2.61 | -1.07 | 0.39 | 0.14 | 2.125 | 0.686 | 52.83 | 17.0 |
| 7.7 | 3.66 | 3.74 | 4.15 | 0.13 | -0.13 | 0.25 | 3.46 | 3.02 | 2.68 | -1.05 | 0.30 | 0.18 | 2.094 | 0.729 | 56.91 | 17.3 |
| 7.8 | 3.36 | 3.63 | 4.29 | 0.21 | -0.08 | 0.27 | 3.25 | 3.02 | 2.87 | -0.89 | 0.10 | 0.25 | 2.074 | 0.734 | 58.03 | 17.2 |
| 7.9 | 3.38 | 3.50 | 4.27 | 0.21 | 0.06 | 0.22 | 3.03 | 3.05 | 3.18 | -0.84 | 0.10 | 0.36 | 2.067 | 0.746 | 59.77 | 17.2 |
| 8.0 | 3.58 | 3.45 | 4.10 | 0.23 | 0.08 | 0.12 | 2.97 | 2.99 | 3.31 | -0.81 | 0.19 | 0.38 | 2.066 | 0.748 | 60.65 | 17.2 |
| 8.1 | 3.72 | 3.49 | 4.02 | 0.22 | 0.03 | 0.05 | 3.17 | 3.05 | 3.38 | -0.78 | 0.22 | 0.38 | 2.081 | 0.768 | 63.06 | 17.6 |
| 8.2 | 3.73 | 3.51 | 4.03 | 0.22 | -0.03 | -0.03 | 3.35 | 3.18 | 3.38 | -0.82 | 0.21 | 0.33 | 2.093 | 0.789 | 65.58 | 18.0 |
| 8.3 | 3.77 | 3.44 | 4.19 | 0.31 | -0.07 | -0.02 | 3.62 | 3.38 | 3.62 | -0.84 | 0.12 | 0.25 | 2.121 | 0.834 | 70.14 | 18.9 |
| 8.4 | 3.58 | 3.24 | 4.05 | 0.39 | -0.02 | 0.02 | 4.03 | 3.56 | 4.00 | -0.80 | 0.08 | 0.28 | 2.112 | 0.914 | 77.83 | 19.8 |
| 8.5 | 3.15 | 3.00 | 3.86 | 0.39 | 0.02 | -0.03 | 4.21 | 3.62 | 4.20 | -0.71 | -0.01 | 0.29 | 2.068 | 0.969 | 83.50 | 20.2 |
| 8.6 | 2.78 | 2.74 | 3.57 | 0.33 | 0.22 | -0.03 | 4.18 | 3.60 | 4.50 | -0.74 | 0.01 | 0.26 | 2.015 | 1.015 | 88.47 | 20.4 |
| 8.7 | 2.53 | 2.53 | 3.11 | 0.39 | 0.29 | -0.03 | 4.03 | 3.45 | 4.50 | -0.82 | 0.18 | 0.29 | 1.944 | 1.027 | 90.52 | 20.1 |
| 8.8 | 2.43 | 2.49 | 2.88 | 0.49 | 0.25 | -0.10 | 3.88 | 3.26 | 4.36 | -0.81 | 0.37 | 0.29 | 1.902 | 1.008 | 89.92 | 19.5 |
| 8.9 | 2.36 | 2.54 | 2.74 | 0.53 | 0.05 | -0.13 | 3.86 | 3.20 | 4.24 | -0.79 | 0.43 | 0.24 | 1.883 | 1.000 | 90.24 | 19.3 |
| 9.0 | 2.21 | 2.51 | 2.68 | 0.61 | -0.01 | -0.12 | 3.80 | 3.21 | 4.18 | -0.78 | 0.36 | 0.20 | 1.863 | 1.001 | 91.30 | 19.3 |
| 9.1 | 2.10 | 2.49 | 2.57 | 0.66 | -0.06 | -0.10 | 3.69 | 3.18 | 4.13 | -0.76 | 0.37 | 0.19 | 1.839 | 0.997 | 91.95 | 19.1 |
| 9.2 | 2.10 | 2.45 | 2.61 | 0.74 | -0.15 | -0.11 | 3.56 | 3.17 | 4.06 | -0.74 | 0.31 | 0.17 | 1.831 | 0.983 | 91.65 | 19.0 |
| 9.3 | 2.09 | 2.44 | 2.58 | 0.82 | -0.16 | -0.04 | 3.58 | 3.05 | 4.17 | -0.71 | 0.17 | 0.15 | 1.828 | 0.984 | 92.78 | 19.0 |
| 9.4 | 2.00 | 2.59 | 2.49 | 0.92 | -0.01 | -0.02 | 3.51 | 3.08 | 4.19 | -0.71 | 0.10 | 0.25 | 1.824 | 0.985 | 93.84 | 19.2 |
| 9.5 | 2.09 | 2.55 | 2.49 | 1.12 | 0.08 | -0.11 | 3.39 | 3.17 | 4.26 | -0.61 | 0.23 | 0.27 | 1.830 | 0.986 | 94.90 | 19.5 |
| 9.6 | 2.16 | 2.60 | 2.37 | 1.19 | 0.01 | -0.15 | 3.52 | 3.15 | 4.43 | -0.33 | 0.30 | 0.23 | 1.841 | 1.005 | 97.77 | 19.9 |
| 9.7 | 2.08 | 2.72 | 2.17 | 1.07 | 0.00 | -0.18 | 3.58 | 3.32 | 4.52 | -0.20 | 0.29 | 0.18 | 1.841 | 1.033 | 101.59 | 20.2 |
| 9.8 | 2.06 | 2.59 | 1.94 | 1.09 | -0.01 | -0.10 | 3.65 | 3.53 | 4.53 | -0.18 | 0.35 | 0.13 | 1.827 | 1.068 | 106.03 | 20.7 |
| 9.9 | 1.94 | 2.52 | 1.77 | 1.18 | -0.04 | -0.07 | 3.73 | 3.57 | 4.48 | -0.03 | 0.39 | 0.22 | 1.805 | 1.088 | 109.20 | 21.1 |
| 10.0 | 1.79 | 2.43 | 1.64 | 1.10 | -0.14 | -0.13 | 3.73 | 3.72 | 4.38 | 0.23 | 0.45 | 0.25 | 1.782 | 1.106 | 112.11 | 21.2 |
| 10.1 | 1.72 | 2.29 | 1.64 | 0.89 | -0.25 | -0.14 | 3.66 | 3.81 | 4.34 | 0.31 | 0.36 | 0.25 | 1.767 | 1.114 | 114.06 | 21.0 |
| 10.2 | 1.73 | 2.13 | 1.58 | 0.83 | -0.21 | -0.16 | 3.67 | 3.87 | 4.48 | 0.32 | 0.29 | 0.32 | 1.762 | 1.137 | 117.53 | 21.4 |
| 10.3 | 1.62 | 1.96 | 1.30 | 0.73 | -0.19 | -0.32 | 3.78 | 3.91 | 4.52 | 0.38 | 0.33 | 0.30 | 1.734 | 1.174 | 122.53 | 22.0 |
| 10.4 | 1.52 | 1.81 | 1.17 | 0.64 | -0.25 | -0.31 | 3.71 | 3.87 | 4.42 | 0.40 | 0.36 | 0.22 | 1.699 | 1.177 | 124.02 | 21.9 |
| 10.5 | 1.47 | 1.68 | 1.05 | 0.52 | -0.29 | -0.38 | 3.82 | 3.87 | 4.44 | 0.43 | 0.34 | 0.20 | 1.685 | 1.199 | 127.65 | 22.3 |
| 10.6 | 1.25 | 1.54 | 0.89 | 0.37 | -0.36 | -0.40 | 3.79 | 3.76 | 4.39 | 0.40 | 0.36 | 0.12 | 1.642 | 1.212 | 130.26 | 22.5 |
| 10.7 | 1.19 | 1.56 | 0.75 | 0.28 | -0.48 | -0.44 | 3.71 | 3.67 | 4.44 | 0.27 | 0.29 | 0.05 | 1.624 | 1.213 | 131.59 | 22.6 |
| 10.8 | 1.05 | 1.58 | 0.41 | 0.30 | -0.48 | -0.37 | 3.71 | 3.78 | 4.37 | 0.13 | 0.16 | -0.08 | 1.596 | 1.238 | 135.57 | 23.3 |
| 10.9 | 0.94 | 1.41 | 0.22 | 0.44 | -0.46 | -0.30 | 3.54 | 3.85 | 4.10 | 0.09 | 0.09 | -0.10 | 1.547 | 1.238 | 136.77 | 23.4 |
| 11.0 | 1.03 | 1.29 | 0.19 | 0.49 | -0.43 | -0.21 | 3.45 | 3.83 | 3.85 | 0.19 | 0.06 | -0.14 | 1.522 | 1.218 | 135.81 | 23.0 |
| 11.1 | 1.06 | 1.18 | 0.28 | 0.44 | -0.43 | -0.09 | 3.52 | 3.81 | 3.72 | 0.27 | 0.04 | -0.05 | 1.519 | 1.213 | 136.45 | 22.8 |
| 11.2 | 0.98 | 1.08 | 0.27 | 0.36 | -0.46 | -0.13 | 3.62 | 3.79 | 3.79 | 0.27 | -0.01 | 0.10 | 1.515 | 1.233 | 139.94 | 23.2 |
| 11.3 | 0.82 | 0.95 | 0.07 | 0.31 | -0.41 | -0.27 | 3.68 | 3.80 | 3.73 | 0.24 | -0.14 | 0.12 | 1.484 | 1.260 | 144.28 | 24.0 |
| 11.4 | 0.56 | 0.74 | -0.03 | 0.28 | -0.27 | -0.35 | 3.62 | 3.76 | 3.58 | 0.21 | -0.13 | 0.04 | 1.432 | 1.275 | 147.32 | 24.5 |
| 11.5 | 0.48 | 0.64 | -0.08 | 0.28 | -0.25 | -0.36 | 3.36 | 3.52 | 3.39 | 0.11 | -0.03 | -0.07 | 1.375 | 1.244 | 144.94 | 23.9 |
| 11.6 | 0.60 | 0.74 | 0.03 | 0.39 | -0.31 | -0.28 | 3.26 | 3.43 | 3.28 | 0.11 | -0.03 | -0.12 | 1.380 | 1.204 | 141.59 | 23.0 |
| 11.7 | 0.61 | 0.69 | 0.00 | 0.43 | -0.31 | -0.25 | 3.33 | 3.50 | 3.32 | 0.20 | -0.09 | -0.08 | 1.387 | 1.220 | 144.61 | 23.4 |
| 11.8 | 0.54 | 0.62 | -0.07 | 0.39 | -0.27 | -0.29 | 3.35 | 3.42 | 3.23 | 0.26 | -0.09 | -0.07 | 1.363 | 1.223 | 146.22 | 23.6 |
| 11.9 | 0.47 | 0.61 | -0.07 | 0.34 | -0.28 | -0.30 | 3.37 | 3.46 | 3.18 | 0.28 | -0.07 | -0.14 | 1.358 | 1.229 | 148.22 | 23.8 |
| 12.0 | 0.35 | 0.47 | -0.12 | 0.30 | -0.35 | -0.29 | 3.39 | 3.43 | 3.17 | 0.29 | -0.10 | -0.18 | 1.336 | 1.247 | 151.64 | 24.4 |
| 12.1 | 0.17 | 0.43 | -0.25 | 0.25 | -0.32 | -0.26 | 3.34 | 3.35 | 3.15 | 0.29 | -0.21 | -0.23 | 1.304 | 1.258 | 154.32 | 24.9 |
| 12.2 | 0.02 | 0.39 | -0.38 | 0.18 | -0.23 | -0.22 | 3.20 | 3.35 | 2.99 | 0.23 | -0.24 | -0.26 | 1.263 | 1.258 | 155.60 | 25.3 |
| 12.3 | 0.02 | 0.30 | -0.37 | 0.24 | -0.18 | -0.17 | 2.99 | 3.34 | 2.85 | 0.13 | -0.22 | -0.31 | 1.234 | 1.240 | 154.64 | 25.0 |
| 12.4 | 0.08 | 0.20 | -0.41 | 0.31 | -0.15 | -0.09 | 2.96 | 3.30 | 2.74 | 0.15 | -0.19 | -0.31 | 1.216 | 1.234 | 155.08 | 24.9 |
| 12.5 | 0.01 | 0.09 | -0.41 | 0.36 | -0.15 | -0.01 | 2.92 | 3.24 | 2.58 | 0.17 | -0.18 | -0.30 | 1.187 | 1.229 | 155.70 | 25.1 |
| 12.6 | 0.00 | 0.02 | -0.35 | 0.44 | -0.15 | 0.06 | 2.80 | 3.10 | 2.44 | 0.27 | -0.18 | -0.22 | 1.157 | 1.203 | 153.62 | 24.8 |
| 12.7 | 0.03 | 0.04 | -0.22 | 0.36 | -0.14 | 0.06 | 2.78 | 3.04 | 2.36 | 0.41 | -0.18 | -0.12 | 1.157 | 1.178 | 151.58 | 24.0 |
| 12.8 | 0.02 | 0.05 | -0.10 | 0.26 | -0.13 | -0.02 | 2.73 | 3.00 | 2.42 | 0.39 | -0.20 | -0.06 | 1.164 | 1.167 | 151.43 | 23.4 |
| 13.0 | -0.02 | -0.14 | -0.32 | 0.22 | -0.10 | -0.06 | 2.71 | 3.03 | 2.47 | 0.37 | -0.13 | -0.13 | 1.136 | 1.204 | 158.69 | 24.8 |
| 13.5 | -0.29 | -0.44 | -0.30 | 0.00 | -0.01 | 0.00 | 2.53 | 2.56 | 2.30 | 0.38 | -0.18 | -0.19 | 1.035 | 1.189 | 162.65 | 25.5 |
| 14.0 | -0.54 | -0.51 | -0.37 | -0.12 | 0.05 | 0.06 | 2.27 | 2.22 | 2.06 | 0.27 | -0.10 | -0.13 | 0.938 | 1.164 | 165.14 | 26.5 |
| 14.5 | -0.49 | -0.55 | -0.37 | -0.06 | 0.05 | 0.04 | 1.83 | 1.81 | 1.76 | 0.16 | -0.07 | -0.05 | 0.834 | 1.079 | 158.52 | 26.3 |
| 15.0 | -0.48 | -0.51 | -0.40 | -0.09 | 0.02 | 0.02 | 1.74 | 1.61 | 1.56 | 0.18 | -0.01 | -0.08 | 0.787 | 1.040 | 158.13 | 26.3 |
| 15.5 | -0.55 | -0.52 | -0.38 | -0.06 | 0.02 | 0.07 | 1.39 | 1.43 | 1.29 | 0.09 | -0.07 | -0.06 | 0.696 | 0.983 | 154.51 | 27.5 |
| 16.0 | -0.42 | -0.37 | -0.32 | -0.04 | 0.01 | 0.06 | 1.19 | 1.26 | 1.10 | 0.10 | -0.04 | -0.03 | 0.660 | 0.898 | 145.62 | 25.9 |
| 16.5 | -0.29 | -0.28 | -0.18 | -0.07 | 0.05 | 0.04 | 1.05 | 1.16 | 1.06 | 0.09 | -0.04 | -0.01 | 0.659 | 0.828 | 138.51 | 23.3 |
| 17.0 | -0.25 | -0.25 | -0.15 | -0.05 | 0.03 | 0.04 | 0.93 | 0.97 | 0.96 | 0.05 | -0.02 | 0.03 | 0.617 | 0.773 | 133.22 | 23.2 |
| 17.5 | -0.20 | -0.17 | -0.07 | -0.06 | 0.04 | 0.02 | 0.86 | 0.87 | 0.87 | 0.05 | -0.04 | 0.02 | 0.606 | 0.716 | 127.01 | 21.6 |
| 18.0 | -0.14 | -0.09 | -0.04 | -0.06 | 0.06 | 0.03 | 0.82 | 0.85 | 0.85 | 0.03 | 0.02 | 0.01 | 0.615 | 0.682 | 124.36 | 20.0 |
| 18.5 | -0.06 | -0.09 | -0.03 | -0.03 | 0.00 | 0.00 | 0.68 | 0.76 | 0.76 | 0.05 | 0.00 | 0.02 | 0.580 | 0.631 | 118.24 | 19.9 |
| 19.0 | 0.01 | -0.01 | -0.01 | -0.04 | 0.02 | 0.03 | 0.66 | 0.65 | 0.75 | 0.02 | 0.01 | 0.01 | 0.584 | 0.587 | 113.13 | 18.2 |
| 19.5 | 0.06 | 0.01 | 0.01 | -0.04 | 0.01 | -0.01 | 0.59 | 0.62 | 0.61 | 0.01 | 0.03 | 0.01 | 0.564 | 0.540 | 106.73 | 17.6 |
| 20.0 | 0.07 | 0.07 | 0.04 | -0.03 | -0.01 | 0.01 | 0.54 | 0.56 | 0.58 | 0.01 | -0.03 | 0.02 | 0.558 | 0.502 | 101.69 | 16.7 |
| 20.5 | 0.12 | 0.13 | 0.09 | -0.03 | 0.02 | 0.00 | 0.51 | 0.50 | 0.50 | -0.01 | 0.01 | 0.02 | 0.560 | 0.451 | 93.63 | 15.1 |
| 21.0 | 0.15 | 0.14 | 0.12 | -0.01 | 0.00 | 0.00 | 0.47 | 0.47 | 0.45 | -0.01 | 0.02 | 0.01 | 0.559 | 0.416 | 88.62 | 14.2 |
| 21.5 | 0.18 | 0.17 | 0.18 | -0.01 | -0.02 | 0.00 | 0.43 | 0.45 | 0.43 | 0.01 | 0.01 | 0.00 | 0.567 | 0.385 | 83.83 | 12.9 |
| 22.0 | 0.20 | 0.20 | 0.19 | -0.01 | -0.01 | -0.01 | 0.41 | 0.43 | 0.39 | 0.01 | -0.01 | -0.01 | 0.571 | 0.358 | 79.75 | 12.1 |
| 22.5 | 0.24 | 0.22 | 0.22 | -0.02 | 0.01 | 0.01 | 0.39 | 0.38 | 0.38 | 0.00 | -0.01 | 0.00 | 0.578 | 0.329 | 75.09 | 11.0 |
| 23.0 | 0.26 | 0.24 | 0.24 | 0.00 | 0.00 | 0.00 | 0.36 | 0.36 | 0.35 | 0.01 | -0.01 | 0.01 | 0.583 | 0.303 | 70.74 | 10.2 |
| 23.5 | 0.29 | 0.27 | 0.26 | -0.01 | 0.01 | -0.01 | 0.34 | 0.33 | 0.33 | 0.01 | 0.00 | 0.00 | 0.593 | 0.280 | 66.80 | 9.4 |
| 24.0 | 0.28 | 0.31 | 0.28 | -0.01 | -0.01 | -0.01 | 0.33 | 0.31 | 0.30 | 0.00 | 0.00 | 0.00 | 0.598 | 0.259 | 63.02 | 8.7 |
| 24.5 | 0.30 | 0.30 | 0.31 | 0.00 | 0.00 | 0.00 | 0.28 | 0.28 | 0.27 | 0.00 | 0.00 | 0.00 | 0.596 | 0.230 | 57.21 | 8.3 |
| 25.0 | 0.31 | 0.33 | 0.32 | 0.00 | 0.00 | 0.00 | 0.25 | 0.26 | 0.26 | 0.00 | -0.01 | 0.00 | 0.605 | 0.211 | 53.47 | 7.6 |

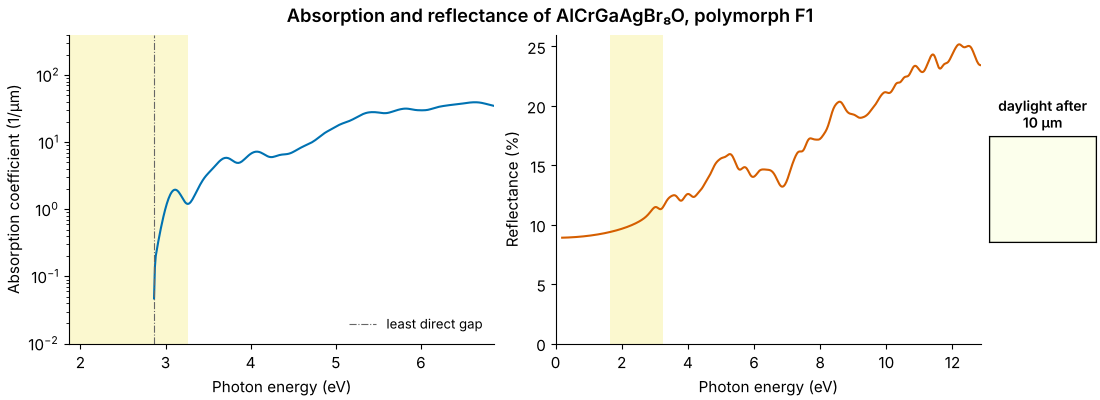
Ordering F1-3 (P1). The absorption coefficient of the mean permittivity (left), and the reflectance face on as a mean over polarisations, smoothed by 0.05 eV (middle), moved up by 0.82 eV to HSE06's gap. Yellow marks the visible range. The square is the colour of daylight after 10 µm of the crystal, with no loss to reflection.

Daylight that has passed 10 µm of the crystal has the CIELAB coordinates L* 100, a* -5, b* 10, which is pale yellow-green. With no shift it has L* 45, a* 84, b* 77, which is red. Daylight and the eye are the CIE's standards, D65 and the observer of 1931.

These are the most prominent peaks of the mean ε₂ between bands below 13 eV, after smoothing by 0.1 eV. The shares are those of the transitions within 0.25 eV of each, by the shells on which they start and end.

| Energy (eV) | ε₂ | Largest shares |
| --- | --- | --- |
| 6.52 | 2.32 | Br p → Cr d 27%, Br p → Br p 12% and Br p → Ga s 11% |
| 8.60 | 4.02 | Br p → Br p 15%, Br p → Ga s 14% and Br p → Br d 8% |
| 10.34 | 4.03 | Br p → Br p 15%, Br p → Br d 15% and Br p → Ga s 13% |


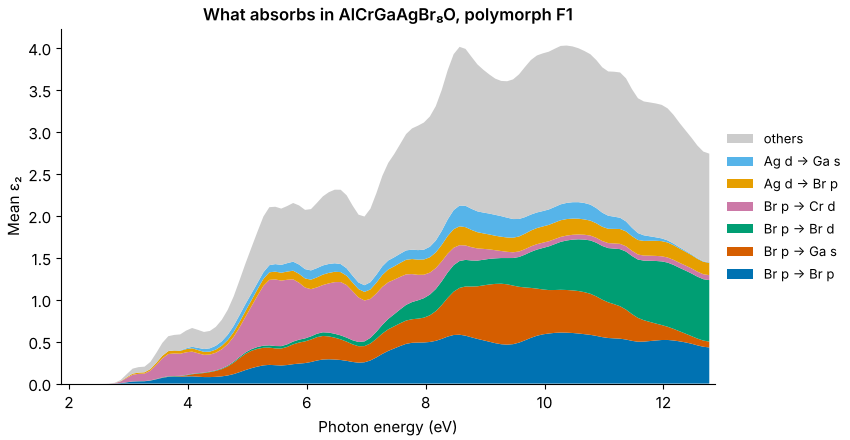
Ordering F1-3 (P1). The mean ε₂, moved up by 0.82 eV to HSE06's gap, smoothed by 0.1 eV and split by the shells on which its transitions start and end. The shares are those at the coarser mesh's points, by the states' weights in the atoms' spheres.

#### Energy loss and films

A fast electron loses energy in proportion to −Im(1/ε), which peaks at a plasmon, where ε₁ passes through zero. A peak at which ε₁ stays far from zero comes from transitions between bands, and the main plasmon can lie above the range shown. Local fields, which are left out, move such peaks, and transitions above 30 eV count here only by their static part.

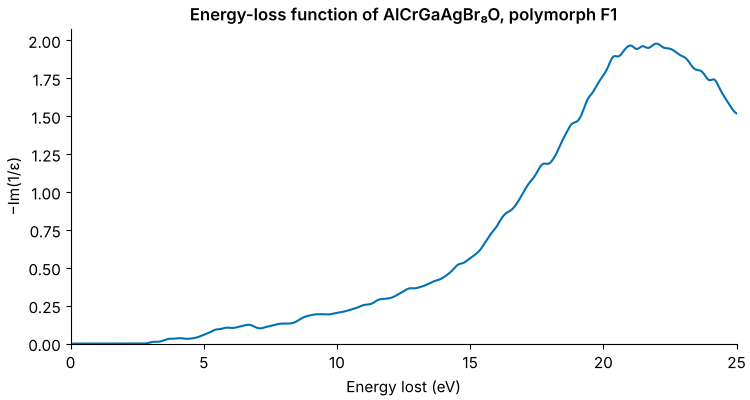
Ordering F1-3 (P1). The loss function of the mean permittivity, as fast electrons would see it at small angles, moved up by 0.82 eV to HSE06's gap, smoothed by 0.1 eV.

| Peak (eV) | −Im(1/ε) | ε₁ there | ε₂ there |
| --- | --- | --- | --- |
| 22.00 | 1.98 | 0.20 | 0.41 |

A free-standing film of thickness d passes the share |(1 − r²) e^(iδ) / (1 − r² e^(2iδ))|² of the light, with r = (√ε − 1)/(√ε + 1) and δ = 2π √ε d/λ. The table gives it in %, for the mean permittivity.

| Wavelength (nm) | 50 nm | 200 nm | 1000 nm |
| --- | --- | --- | --- |
| 193 | 12.9 | 0.1 | 0.0 |
| 248 | 35.5 | 2.4 | 0.0 |
| 355 | 55.2 | 36.2 | 2.7 |
| 405 | 58.8 | 65.9 | 14.7 |
| 486 | 68.2 | 68.4 | 99.9 |
| 589 | 74.2 | 76.4 | 67.6 |
| 656 | 77.4 | 90.6 | 84.1 |
| 1064 | 89.2 | 77.7 | 69.3 |
| 1550 | 94.4 | 69.7 | 71.8 |
| 2500 | 97.7 | 78.2 | 69.9 |

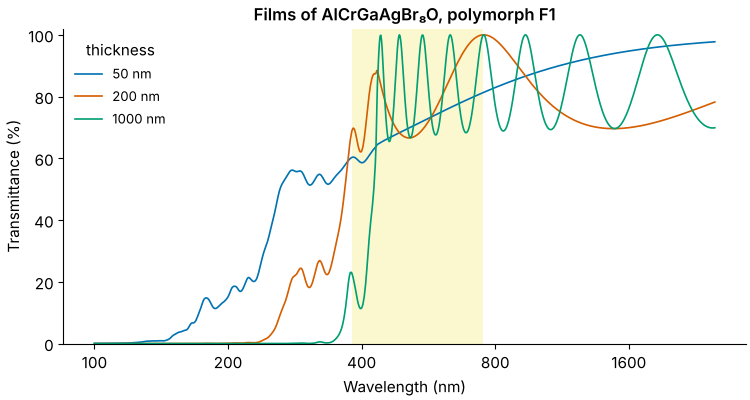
Ordering F1-3 (P1). The transmittance of free-standing films of fine grains, with their interference fringes, moved up by 0.82 eV to HSE06's gap. Yellow marks the visible range.

#### Refractive index

Under the gap the principal indices are the roots of the tensor's eigenvalues, and the birefringence is the greatest less the least. The lattice's part, which lowers the index in the infrared, is left out.

| Wavelength (nm) | Least | Middle | Greatest | Mean | Birefringence |
| --- | --- | --- | --- | --- | --- |
| 486 | 1.881 | 1.917 | 2.040 | 1.946 | 0.159 |
| 589 | 1.844 | 1.890 | 1.991 | 1.908 | 0.148 |
| 656 | 1.832 | 1.880 | 1.975 | 1.895 | 0.143 |
| 1064 | 1.805 | 1.856 | 1.938 | 1.866 | 0.134 |
| 1550 | 1.797 | 1.848 | 1.928 | 1.858 | 0.131 |
| 2500 | 1.793 | 1.844 | 1.922 | 1.853 | 0.129 |
| 5000 | 1.791 | 1.843 | 1.920 | 1.851 | 0.129 |

The Abbe number is (n₅₈₉ − 1)/(n₄₈₆ − n₆₅₆) = 0.9082/0.05058 = 18. Infrared phonons and excitons, which are missing, would both lower it.

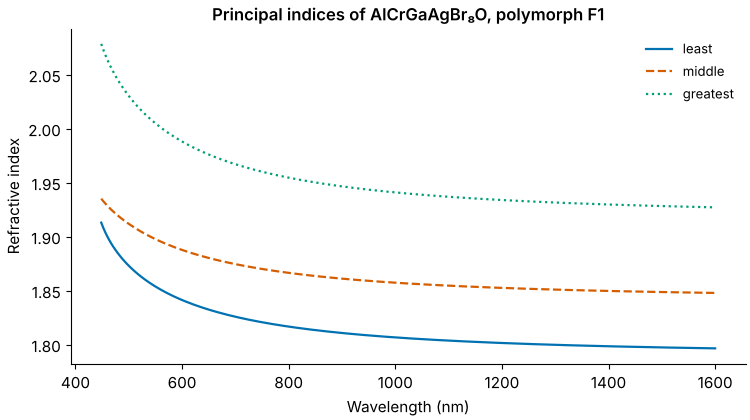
Ordering F1-3 (P1). The three principal refractive indices where the crystal doesn't absorb by direct transitions, moved up by 0.82 eV to HSE06's gap. The lattice's part is left out.

Up to 2.15 eV the mean permittivity fits Sellmeier's form n² = 2.3581 + 1.0687 λ²/(λ² − 0.05880), with λ in µm, and misses by 1.3e-04 as a root mean square. From it come the group index, n − λ dn/dλ, and the dispersion of the group velocity, λ³/(2πc²) d²n/dλ². The lattice's part, which turns the dispersion negative in the infrared, is left out.

| Wavelength (nm) | Index | Group index | Dispersion (fs²/mm) |
| --- | --- | --- | --- |
| 589 | 1.909 | 2.047 | 537 |
| 656 | 1.896 | 2.000 | 429 |
| 1064 | 1.867 | 1.900 | 200 |
| 1550 | 1.858 | 1.873 | 126 |
| 2500 | 1.854 | 1.859 | 74 |

#### As a solar absorber

A film of thickness d with a mirror behind it absorbs the share 1 − exp(−2αd) of each energy in the standard spectrum AM1.5G (ASTM G173, 1000 W/m²), which gives its short-circuit current J. Its dark current is taken as the emission of a perfect absorber with its gap of 2.8503 eV, without spin–orbit coupling, at 300 K: J₀ = 2πq (kT)³ (x² + 2x + 2) exp(−x)/(h³c²) = 4.43e-42 mA/cm², with q the electron's charge and x the gap over kT. So a weak edge lowers the current, and isn't allowed to raise the open-circuit voltage, V = kT ln(J/J₀ + 1)/q. The efficiency is the greatest power on the diode's curve, J × V × the fill factor, over the sunlight's. All the sunlight above the gap would give 2.7 mA/cm² and 6.4%, which is Shockley and Queisser's limit. Defects, reflection and transport are left out.

| Thickness (nm) | J (mA/cm²) | Share of the light above the gap (%) | V (V) | Fill factor | Efficiency (%) |
| --- | --- | --- | --- | --- | --- |
| 50 | 0.43 | 16 | 2.440 | 0.942 | 1.0 |
| 100 | 0.76 | 28 | 2.454 | 0.942 | 1.7 |
| 200 | 1.20 | 44 | 2.466 | 0.942 | 2.8 |
| 500 | 1.86 | 68 | 2.478 | 0.942 | 4.3 |
| 1000 | 2.24 | 82 | 2.482 | 0.943 | 5.2 |
| 2000 | 2.45 | 90 | 2.485 | 0.943 | 5.7 |
| 5000 | 2.59 | 95 | 2.486 | 0.943 | 6.1 |

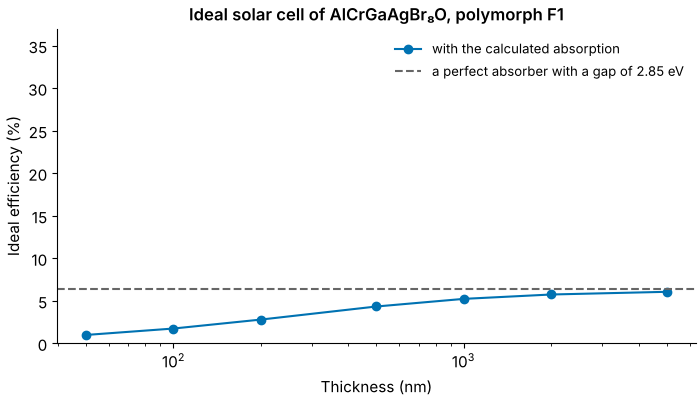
Ordering F1-3 (P1). An ideal solar cell's efficiency against the film's thickness, with two passes of the light and a perfect absorber's dark current.

#### Error bars

Each value was found again from the coarser mesh's spectrum, and with the gap raised by its own error bar. Its error bar is the root of the sum of the two changes' squares. That covers the sampling of the Brillouin zone alone. The last column has each value with r²SCAN+rVV10+U's own gap, and so shows how much it hangs on the functional. Neither covers excitons, local fields or the lattice's motion.

|  | Finer mesh | Coarser mesh | Gap raised by its error bar | ± | With no shift |
| --- | --- | --- | --- | --- | --- |
| Mean electronic permittivity after the shift | 3.427 | 3.467 | 3.425 | 0.040 | 3.697 |
| Least principal permittivity | 3.205 | 3.236 | 3.204 | 0.031 | 3.443 |
| Greatest principal permittivity | 3.682 | 3.737 | 3.680 | 0.056 | 4.005 |
| Mean index at 589 nm | 1.9082 | 1.9216 | 1.9076 | 0.0134 | – |
| Birefringence at 589 nm without local fields | 0.1477 | 0.1541 | 0.1475 | 0.0065 | – |
| Abbe number | 18.0 | 17.4 | 18.0 | 0.6 | – |
| Energy at which absorption first reaches 1 per µm (eV) | 2.997 | 2.993 | 3.002 | 0.007 | 2.210 |
| Absorption 0.5 eV above the least direct gap (1/µm) | 1.85 | 1.96 | 1.85 | 0.12 | 1.37 |
| Absorption 1 eV above the least direct gap (1/µm) | 4.94 | 3.48 | 4.96 | 1.46 | 3.83 |
| Ideal solar efficiency of a 500 nm film (%) | 4.34 | 4.42 | 4.29 | 0.10 | 15.27 |
| Ideal solar efficiency of a 2 µm film (%) | 5.75 | 5.88 | 5.70 | 0.14 | 20.11 |
| Solar limit of a perfect absorber with the same gap (%) | 6.41 | 6.41 | 6.33 | 0.08 | 22.20 |
| Reflectance at 589 nm (%) | 9.75 | 9.95 | 9.74 | 0.20 | 11.83 |

The error bar of HSE06's gaps is the 0.0060 eV between its two meshes, and covers the mesh alone.

### Ordering F1-20 (P1)

#### Set-up

The cell has 52 atoms, and these vectors in Å, which fix the axes x, y and z and all fractional coordinates: a₁ = (9.2727, 0.0045, 0.0084); a₂ = (1.3178, 13.1863, -0.0080); a₃ = (0.4276, 4.4609, 12.4977). The ground state is that of r²SCAN+rVV10 in VASP, at 600 eV on a 2×2×2 mesh, with 444 valence electrons. A Hubbard U − J of 2.3 eV on the d shell of Cr is added, as calculated in VASP for this composition, chosen within the range tried to match HSE06's moment, and the structure is kept as it was relaxed, without a U and with the relaxation's own spins. The spins are parallel, as in the relaxation, which need not be the lowest order.

```
       N       E                     dE             d eps       ncg     rms          rms(c)
DAV:   1     0.630831865625E+04    0.63083E+04   -0.20679E+05  9990   0.167E+03
DAV:   2     0.435100873496E+03   -0.58732E+04   -0.55591E+04 13365   0.692E+02
DAV:   3    -0.695002653422E+03   -0.11301E+04   -0.10796E+04 17565   0.368E+02
DAV:   4    -0.839662020465E+03   -0.14466E+03   -0.13932E+03 18135   0.153E+02
DAV:   5    -0.855371757093E+03   -0.15710E+02   -0.15116E+02 18210   0.579E+01
DAV:   6    -0.858077901820E+03   -0.27061E+01   -0.26136E+01 18240   0.191E+01    0.500E+01
DAV:   7    -0.704308590755E+03    0.15377E+03   -0.13935E+02 16380   0.770E+01    0.230E+01
DAV:   8    -0.706795231803E+03   -0.24866E+01   -0.32394E+01 17640   0.256E+01    0.182E+01
DAV:   9    -0.707505384520E+03   -0.71015E+00   -0.55509E+00 17925   0.122E+01    0.121E+01
DAV:  10    -0.707710809952E+03   -0.20543E+00   -0.30601E+00 17475   0.107E+01    0.562E+00
DAV:  11    -0.708032910483E+03   -0.32210E+00   -0.13978E+00 17610   0.514E+00    0.234E+00
DAV:  12    -0.708049774949E+03   -0.16864E-01   -0.23961E-01 17280   0.305E+00    0.229E+00
DAV:  13    -0.708051085224E+03   -0.13103E-02   -0.35240E-02 18225   0.874E-01    0.286E+00
DAV:  14    -0.708044965374E+03    0.61199E-02   -0.75215E-02 16740   0.293E+00    0.165E+00
DAV:  15    -0.708051635612E+03   -0.66702E-02   -0.67651E-02 17835   0.921E-01    0.157E+00
DAV:  16    -0.708051408877E+03    0.22673E-03   -0.72956E-03 17640   0.403E-01    0.182E+00
DAV:  17    -0.708050811050E+03    0.59783E-03   -0.33736E-03 16950   0.329E-01    0.181E+00
DAV:  18    -0.708049593203E+03    0.12178E-02   -0.47060E-03 15735   0.586E-01    0.142E+00
DAV:  19    -0.708049045872E+03    0.54733E-03   -0.29794E-03 17250   0.230E-01    0.104E+00
DAV:  20    -0.708048679558E+03    0.36631E-03   -0.11928E-03 17055   0.143E-01    0.895E-01
DAV:  21    -0.708048679132E+03    0.42614E-06   -0.45788E-04 16515   0.756E-02    0.943E-01
DAV:  22    -0.708048766674E+03   -0.87542E-04   -0.17537E-04 12285   0.457E-02    0.108E+00
DAV:  23    -0.708048507065E+03    0.25961E-03   -0.15300E-04 12315   0.625E-02    0.866E-01
DAV:  24    -0.708048145012E+03    0.36205E-03   -0.14247E-04 10935   0.686E-02    0.574E-01
DAV:  25    -0.708047710404E+03    0.43461E-03   -0.22872E-04 14475   0.809E-02    0.251E-01
DAV:  26    -0.708047583137E+03    0.12727E-03   -0.11850E-04 12780   0.524E-02    0.185E-01
DAV:  27    -0.708047463289E+03    0.11985E-03   -0.49416E-05 10065   0.431E-02    0.114E-01
DAV:  28    -0.708047272819E+03    0.19047E-03   -0.97995E-05 12195   0.546E-02    0.709E-02
DAV:  29    -0.708047193537E+03    0.79282E-04   -0.58717E-05 10470   0.406E-02    0.114E-01
DAV:  30    -0.708047217263E+03   -0.23725E-04   -0.21025E-05  8295   0.346E-02    0.849E-02
DAV:  31    -0.708047274544E+03   -0.57282E-04   -0.10215E-05  7800   0.321E-02    0.348E-02
DAV:  32    -0.708047276386E+03   -0.18418E-05   -0.99381E-06  7800   0.290E-02
   1 F= -.70804728E+03 E0= -.70804728E+03  d E =-.644206E-20  mag=    12.0000
```

Its density was then held while many empty bands were found on other meshes. ε₂ is the sum of the squared dipoles of all the vertical transitions at each energy, broadened by Gaussians of 0.1 eV, since tetrahedra need too much memory in so large a cell. This treats electrons and holes as independent, so it has no excitons, no local fields and no transitions that need a phonon. These are the optical run's main settings.

```
ENCUT = 600
NBANDS = 645
ISMEAR = 0
SIGMA = 0.1
ISPIN = 2
LDAU = True
LDAUL = -1 -1 2 -1 -1 -1
LDAUU = 0.0 0.0 2.3 0.0 0.0 0.0
METAGGA = R2SCAN
LUSE_VDW = True
BPARAM = 11.95
CPARAM = 0.0093
ICHARG = 11
LOPTICS = True
OMEGAMAX = 120
NEDOS = 12001
CSHIFT = 1e-06
```

#### Convergence

On the 1×1×1 mesh VASP's real part begins with the static tensor:

```
  frequency dependent      REAL DIELECTRIC FUNCTION (independent particle, no local field effects) density-density
     E(ev)        X           Y           Z
    0.000000    3.863044    3.706406    3.685501
```

On the 2×2×2 mesh VASP's real part begins with the static tensor:

```
  frequency dependent      REAL DIELECTRIC FUNCTION (independent particle, no local field effects) density-density
     E(ev)        X           Y           Z
    0.000000    3.800274    3.659414    3.646620
```

| Mesh | Distinct points | Bands | Complete to (eV) | Least direct gap (eV) | ε₁(0) along x | Along y | Along z | Mean |
| --- | --- | --- | --- | --- | --- | --- | --- | --- |
| 1×1×1 | 1 | 660 | 25.18 | 2.056 | 3.863 | 3.706 | 3.685 | 3.751 |
| 2×2×2 | 8 | 660 | 24.96 | 2.037 | 3.800 | 3.659 | 3.646 | 3.702 |

A run is complete up to its top band's lowest level, measured from the valence top. VASP rounds the number of bands up to suit its processors, so two meshes can have unlike numbers. The finer mesh is the one used from here on. As a check, the static limit was also summed directly from the dipoles at the mesh's points, as ε = 1 + (8π e²/V) Σ w r²/ΔE, where r² is the squared dipole as a mean over x, y and z, with e² = 14.400 eV Å, V = 1528.38 Å³ and w each point's weight with its spins. That gives 3.702, against 3.702 from VASP. Up to 22 eV, where both runs are complete, this sum is 3.712 on the coarser mesh and 3.662 on the finer. The table shows how this sum and the oscillator strengths build up with the transitions' energy.

| Up to (eV) | ε₁(0) so far | Electrons' worth of strength |
| --- | --- | --- |
| 3 | 1.073 | 0.58 |
| 4 | 1.203 | 2.38 |
| 5 | 1.474 | 8.56 |
| 6 | 1.723 | 16.94 |
| 7 | 1.963 | 28.27 |
| 8 | 2.264 | 47.20 |
| 9 | 2.548 | 69.84 |
| 10 | 2.811 | 96.20 |
| 12 | 3.199 | 147.49 |
| 14 | 3.424 | 188.91 |
| 16 | 3.534 | 216.15 |
| 18 | 3.597 | 236.02 |
| 20 | 3.636 | 251.57 |
| 22 | 3.662 | 264.02 |
| 24 | 3.679 | 274.10 |
| 26 | 3.690 | 281.54 |
| 28 | 3.694 | 284.96 |
| 30 | 3.695 | 286.08 |
| all | 3.702 | 301.90 |

A complete set of bands would give about the cell's 444 electrons, so 142 are missing, all in transitions above 24.96 eV. One electron's strength at the energy ΔE adds (4π e² ħ²/mV)/ΔE² = 0.90 eV²/ΔE² to the static permittivity. So the permittivity here is too low, by at most 142 × 0.90/24.96² = 0.21, and by less as far as those transitions lie higher.

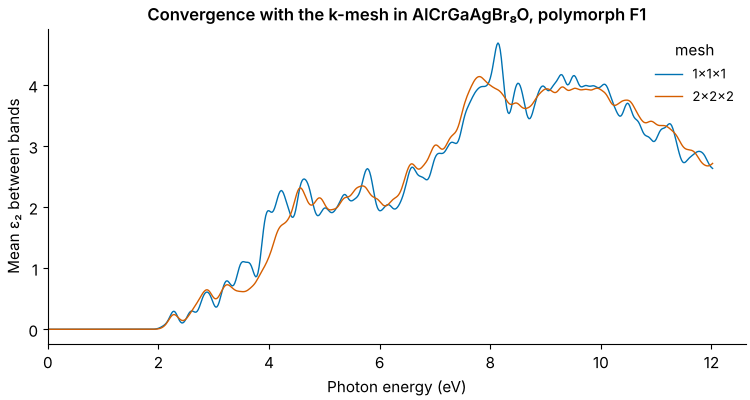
Ordering F1-20 (P1). The mean ε₂ of transitions between bands on each k-mesh, as calculated, with no shift and no further smoothing.

#### The gap

The band edges were sought on the finer mesh and in a further run at the held density, at Γ and at the points where the band edges lay without a U. These are VASP's levels in eV round the gap, where the edges and the least direct gap lie.

```
 spin component 1
 k-point     1 :       0.5000    0.5000    0.5000
  band No.  band energies     occupation
    227      -0.1082      1.00000
    228      -0.0726      1.00000
    229       1.9641      0.00000
    230       2.0611      0.00000
 spin component 1
 k-point     4 :       0.5000    0.5000    0.0000
  band No.  band energies     occupation
    227      -0.1053      1.00000
    228      -0.0808      1.00000
    229       1.9593      0.00000
    230       2.0628      0.00000
```

So r²SCAN+rVV10+U has the valence top at (0.5, 0.5, 0.5), spin 1 and the conduction bottom at (0.5, 0.5, 0), spin 1, and its gap is 1.9593 − (-0.0726) = 2.032 eV. The least direct gap is 2.037 eV, at (0.5, 0.5, 0.5), spin 1.

A semilocal functional tends to make gaps too narrow, so the levels were calculated again in the hybrid HSE06, with no U. A gap needs fewer k-points than a spectrum does. It was run at 500 eV on a 2×1×1 mesh, with the points where the band edges lay without a U added at no weight where the mesh lacks them. r²SCAN+U was run first with the same settings and no rVV10, to give the starting orbitals and a gap to compare with.

```
 spin component 1
 k-point     1 :       0.0000    0.0000    0.0000
  band No.  band energies     occupation
    227      -0.1022      1.00000
    228      -0.0648      1.00000
    229       1.9917      0.00000
    230       2.0483      0.00000
 k-point     2 :       0.5000    0.0000    0.0000
  band No.  band energies     occupation
    227      -0.1068      1.00000
    228      -0.0962      1.00000
    229       2.0297      0.00000
    230       2.0689      0.00000
 k-point     3 :       0.3333    0.5000    0.5000
  band No.  band energies     occupation
    227      -0.1091      1.00000
    228      -0.0655      1.00000
    229       1.9750      0.00000
    230       2.0842      0.00000
 k-point     4 :       0.3333    0.5000    0.0000
  band No.  band energies     occupation
    227      -0.1038      1.00000
    228      -0.0765      1.00000
    229       1.9734      0.00000
    230       2.0830      0.00000
 spin component 2
 k-point     1 :       0.0000    0.0000    0.0000
  band No.  band energies     occupation
    215      -0.1579      1.00000
    216      -0.1145      1.00000
    217       3.3644      0.00000
    218       3.5249      0.00000
 k-point     2 :       0.5000    0.0000    0.0000
  band No.  band energies     occupation
    215      -0.1565      1.00000
    216      -0.1479      1.00000
    217       3.5025      0.00000
    218       3.5215      0.00000
 k-point     3 :       0.3333    0.5000    0.5000
  band No.  band energies     occupation
    215      -0.1590      1.00000
    216      -0.1289      1.00000
    217       3.4755      0.00000
    218       3.5327      0.00000
 k-point     4 :       0.3333    0.5000    0.0000
  band No.  band energies     occupation
    215      -0.1633      1.00000
    216      -0.1251      1.00000
    217       3.4235      0.00000
    218       3.5139      0.00000
```

Its gap is 1.9734 − (-0.0648) = 2.038 eV, and its least direct gap among these few points 2.041 eV. The hybrid then took these settings and cycles.

```
ENCUT = 500
NBANDS = 255
ISPIN = 2
GGA = PE
LHFCALC = True
HFSCREEN = 0.20787
PRECFOCK = Fast
```

```
       N       E                     dE             d eps       ncg     rms          rms(c)
DAV:   1    -0.243823628696E+03   -0.24382E+03   -0.52007E+00  7500   0.254E+01    0.104E+01
DAV:   2    -0.244033962098E+03   -0.21033E+00   -0.19107E+00  6660   0.483E+00    0.986E+00
DAV:   3    -0.244041212299E+03   -0.72502E-02   -0.17844E-01  7845   0.238E+00    0.898E+00
DAV:   4    -0.244033692262E+03    0.75200E-02   -0.33527E-02  7770   0.119E+00    0.717E+00
DAV:   5    -0.244032206091E+03    0.14862E-02   -0.11558E-02  5745   0.684E-01    0.548E+00
DAV:   6    -0.244032595934E+03   -0.38984E-03   -0.68959E-03  4335   0.442E-01    0.412E+00
DAV:   7    -0.244033049707E+03   -0.45377E-03   -0.28812E-03  3525   0.335E-01
   1 F= -.24403305E+03 E0= -.24403305E+03  d E =-.102257E-19  mag=    12.0000
```

These are its levels at every point that was run.

```
 spin component 1
 k-point     1 :       0.0000    0.0000    0.0000
  band No.  band energies     occupation
    227      -0.6792      1.00000
    228      -0.6545      1.00000
    229       2.2303      0.00000
    230       2.2938      0.00000
 k-point     2 :       0.5000    0.0000    0.0000
  band No.  band energies     occupation
    227      -0.6872      1.00000
    228      -0.6787      1.00000
    229       2.2698      0.00000
    230       2.3132      0.00000
 k-point     3 :       0.3333    0.5000    0.5000
  band No.  band energies     occupation
    227      -0.6877      1.00000
    228      -0.6561      1.00000
    229       2.2047      0.00000
    230       2.3358      0.00000
 k-point     4 :       0.3333    0.5000    0.0000
  band No.  band energies     occupation
    227      -0.6891      1.00000
    228      -0.6686      1.00000
    229       2.2028      0.00000
    230       2.3347      0.00000
 spin component 2
 k-point     1 :       0.0000    0.0000    0.0000
  band No.  band energies     occupation
    215      -0.7652      1.00000
    216      -0.7207      1.00000
    217       3.6224      0.00000
    218       3.7519      0.00000
 k-point     2 :       0.5000    0.0000    0.0000
  band No.  band energies     occupation
    215      -0.7592      1.00000
    216      -0.7517      1.00000
    217       3.7014      0.00000
    218       3.7169      0.00000
 k-point     3 :       0.3333    0.5000    0.5000
  band No.  band energies     occupation
    215      -0.7658      1.00000
    216      -0.7392      1.00000
    217       3.7119      0.00000
    218       3.7495      0.00000
 k-point     4 :       0.3333    0.5000    0.0000
  band No.  band energies     occupation
    215      -0.7733      1.00000
    216      -0.7301      1.00000
    217       3.6843      0.00000
    218       3.7148      0.00000
```

The valence top lies at Γ in spin 1 and the conduction bottom at (0.333, 0.5, 0) in spin 1, so the gap is 2.2028 − (-0.6545) = 2.857 eV. Among these points the least direct gap is 2.861 eV, at (0.333, 0.5, 0.5). At the same settings the hybrid thus changes the gap by +0.819 eV. Those settings, with no rVV10, a lower cutoff and fewer points, take the gap from r²SCAN+rVV10+U's 2.032 to 2.038 eV, which no error bar here covers. Against the gap of the spectrum's own bands, HSE06's lies 2.8573 − 2.0319 = 0.8254 eV higher. Moving all their empty levels up by that puts their least direct gap at 2.037 + 0.825 = 2.86 eV.

These are the gaps within each spin, from the levels of those two runs.

| Spin | r²SCAN+U (eV) | HSE06 (eV) | Change |
| --- | --- | --- | --- |
| 1 | 2.038 | 2.857 | +0.819 |
| 2 | 3.479 | 4.343 | +0.864 |

For an error bar both were run again on a 1×1×1 mesh. First r²SCAN+U, then HSE06:

```
 spin component 1
 k-point     1 :       0.0000    0.0000    0.0000
  band No.  band energies     occupation
    227      -0.1023      1.00000
    228      -0.0651      1.00000
    229       1.9966      0.00000
    230       2.0531      0.00000
 spin component 1
 k-point     3 :       0.3333    0.5000    0.0000
  band No.  band energies     occupation
    227      -0.1038      1.00000
    228      -0.0766      1.00000
    229       1.9782      0.00000
    230       2.0879      0.00000
```

```
 spin component 1
 k-point     2 :       0.3333    0.5000    0.5000
  band No.  band energies     occupation
    227      -0.6842      1.00000
    228      -0.6529      1.00000
    229       2.2082      0.00000
    230       2.3408      0.00000
 spin component 1
 k-point     3 :       0.3333    0.5000    0.0000
  band No.  band energies     occupation
    227      -0.6859      1.00000
    228      -0.6655      1.00000
    229       2.2062      0.00000
    230       2.3398      0.00000
```

Here the gaps are 1.9782 − (-0.0651) = 2.043 eV and 2.2062 − (-0.6529) = 2.859 eV, so the hybrid's change is +0.816 eV. HSE06's gaps on the two meshes differ by |2.8573 − 2.8591| = 0.0018 eV.

Heavy atoms' orbitals make up part of the band edges, so r²SCAN+U was also run with spinors and spin–orbit coupling, self-consistently on a 2×1×1 mesh with the points where the band edges lay without a U added, and with the spins along z. Without the coupling it gave edges that are already printed above. These are the edges with it, where each level holds one electron.

```
 k-point     1 :       0.0000    0.0000    0.0000
  band No.  band energies     occupation
    441      -0.1092      1.00000
    442      -0.0794      1.00000
    443      -0.0767      1.00000
    444      -0.0351      1.00000
    445       1.9964      0.00000
    446       2.0525      0.00000
    447       2.0950      0.00000
    448       2.2918      0.00000
 k-point     4 :       0.3333    0.5000    0.0000
  band No.  band energies     occupation
    441      -0.0957      1.00000
    442      -0.0882      1.00000
    443      -0.0758      1.00000
    444      -0.0537      1.00000
    445       1.9778      0.00000
    446       2.0871      0.00000
    447       2.1321      0.00000
    448       2.2126      0.00000
```

The gap goes from 1.9734 − (-0.0648) = 2.038 eV to 1.9778 − (-0.0351) = 2.013 eV, a change of -0.025 eV. Added to HSE06's gap, that gives 2.83 eV. The spectrum below leaves the coupling out.

#### Which transitions are allowed

A transition's oscillator strength along an axis is f = ΔE |r|² / (ħ²/2m), with r the dipole between its two states, read from VASP's file WAVEDER. It is added up over degenerate levels, for one spin. ħ²/2m is 3.810 eV Å². Here and below, physical constants are CODATA's. V1 is the highest filled band and C1 the lowest empty one. Here a transition counts as allowed if f reaches 0.05 along some axis, as forbidden if it stays under 0.001, and as weak in between. These are the lowest at the points of the further run, among those from at most the 11 highest filled bands to at most the 7 lowest empty ones, with r²SCAN+rVV10+U's own energies.

At (0.5, 0.5, 0.5):

| ΔE (eV) | Spin | From | To | r² along x, y, z (Å²) | f along x | f along y | f along z | Kind |
| --- | --- | --- | --- | --- | --- | --- | --- | --- |
| 2.037 | 1 | V1 (Br p 51% and Ag d 43%) | C1 (Cr d 75% and Br p 21%) | 0.0000, 0.0001, 0.0000 | 0.0000 | 0.0001 | 0.0000 | forbidden |
| 2.072 | 1 | V2 (Br p 50% and Ag d 44%) | C1 (Cr d 75% and Br p 21%) | 0.0008, 0.0006, 0.0000 | 0.0004 | 0.0003 | 0.0000 | forbidden |
| 2.113 | 1 | V3 (Br p 63% and Ag d 31%) | C1 (Cr d 75% and Br p 21%) | 0.0141, 0.0099, 0.0098 | 0.0078 | 0.0055 | 0.0054 | weak |
| 2.126 | 1 | V4 (Br p 65% and Ag d 28%) | C1 (Cr d 75% and Br p 21%) | 0.0017, 0.0005, 0.0001 | 0.0009 | 0.0003 | 0.0001 | forbidden |
| 2.134 | 1 | V1 (Br p 51% and Ag d 43%) | C2 (Cr d 73% and Br p 23%) | 0.0002, 0.0006, 0.0002 | 0.0001 | 0.0003 | 0.0001 | forbidden |
| 2.169 | 1 | V2 (Br p 50% and Ag d 44%) | C2 (Cr d 73% and Br p 23%) | 0.0003, 0.0000, 0.0002 | 0.0002 | 0.0000 | 0.0001 | forbidden |
| 2.169 | 1 | V5 (Br p 62% and Ag d 32%) | C1 (Cr d 75% and Br p 21%) | 0.0001, 0.0008, 0.0002 | 0.0001 | 0.0004 | 0.0001 | forbidden |
| 2.210 | 1 | V3 (Br p 63% and Ag d 31%) | C2 (Cr d 73% and Br p 23%) | 0.0023, 0.0001, 0.0000 | 0.0013 | 0.0001 | 0.0000 | weak |
| 2.215 | 1 | V1 (Br p 51% and Ag d 43%) | C3 (Cr d 71% and Br p 25%) | 0.0037, 0.0000, 0.0024 | 0.0022 | 0.0000 | 0.0014 | weak |
| 2.223 | 1 | V4 (Br p 65% and Ag d 28%) | C2 (Cr d 73% and Br p 23%) | 0.0713, 0.0488, 0.0013 | 0.0416 | 0.0285 | 0.0007 | weak |
| 2.225 | 1 | V6 (Br p 68% and Ag d 27%) | C1 (Cr d 75% and Br p 21%) | 0.0119, 0.0502, 0.0080 | 0.0069 | 0.0293 | 0.0047 | weak |
| 2.251 | 1 | V2 (Br p 50% and Ag d 44%) | C3 (Cr d 71% and Br p 25%) | 0.0027, 0.0102, 0.0035 | 0.0016 | 0.0060 | 0.0021 | weak |

At (0.333, 0.5, 0.5):

| ΔE (eV) | Spin | From | To | r² along x, y, z (Å²) | f along x | f along y | f along z | Kind |
| --- | --- | --- | --- | --- | --- | --- | --- | --- |
| 2.039 | 1 | V1 (Br p 51% and Ag d 43%) | C1 (Cr d 75% and Br p 21%) | 0.0001, 0.0008, 0.0001 | 0.0000 | 0.0004 | 0.0001 | forbidden |
| 2.083 | 1 | V2 (Br p 50% and Ag d 44%) | C1 (Cr d 75% and Br p 21%) | 0.0006, 0.0004, 0.0001 | 0.0003 | 0.0002 | 0.0001 | forbidden |
| 2.119 | 1 | V3 (Br p 58% and Ag d 36%) | C1 (Cr d 75% and Br p 21%) | 0.0219, 0.0110, 0.0033 | 0.0122 | 0.0061 | 0.0019 | weak |
| 2.129 | 1 | V4 (Br p 66% and Ag d 27%) | C1 (Cr d 75% and Br p 21%) | 0.0108, 0.0078, 0.0014 | 0.0060 | 0.0044 | 0.0008 | weak |
| 2.150 | 1 | V1 (Br p 51% and Ag d 43%) | C2 (Cr d 72% and Br p 24%) | 0.0012, 0.0016, 0.0003 | 0.0007 | 0.0009 | 0.0002 | forbidden |
| 2.169 | 1 | V5 (Br p 63% and Ag d 30%) | C1 (Cr d 75% and Br p 21%) | 0.0391, 0.0068, 0.0002 | 0.0223 | 0.0039 | 0.0001 | weak |
| 2.194 | 1 | V2 (Br p 50% and Ag d 44%) | C2 (Cr d 72% and Br p 24%) | 0.0012, 0.0001, 0.0002 | 0.0007 | 0.0001 | 0.0001 | forbidden |
| 2.198 | 1 | V1 (Br p 51% and Ag d 43%) | C3 (Cr d 72% and Br p 24%) | 0.0180, 0.0164, 0.0029 | 0.0104 | 0.0095 | 0.0017 | weak |
| 2.229 | 1 | V6 (Br p 70% and Ag d 25%) | C1 (Cr d 75% and Br p 21%) | 0.0041, 0.0133, 0.0023 | 0.0024 | 0.0078 | 0.0013 | weak |
| 2.230 | 1 | V3 (Br p 58% and Ag d 36%) | C2 (Cr d 72% and Br p 24%) | 0.0065, 0.0035, 0.0014 | 0.0038 | 0.0020 | 0.0008 | weak |
| 2.240 | 1 | V4 (Br p 66% and Ag d 27%) | C2 (Cr d 72% and Br p 24%) | 0.0230, 0.0200, 0.0015 | 0.0135 | 0.0117 | 0.0009 | weak |
| 2.242 | 1 | V2 (Br p 50% and Ag d 44%) | C3 (Cr d 72% and Br p 24%) | 0.0068, 0.0053, 0.0030 | 0.0040 | 0.0031 | 0.0018 | weak |

At (0.333, 0.5, 0):

| ΔE (eV) | Spin | From | To | r² along x, y, z (Å²) | f along x | f along y | f along z | Kind |
| --- | --- | --- | --- | --- | --- | --- | --- | --- |
| 2.049 | 1 | V1 (Br p 51% and Ag d 43%) | C1 (Cr d 75% and Br p 21%) | 0.0004, 0.0009, 0.0000 | 0.0002 | 0.0005 | 0.0000 | forbidden |
| 2.076 | 1 | V2 (Br p 50% and Ag d 44%) | C1 (Cr d 75% and Br p 21%) | 0.0001, 0.0003, 0.0005 | 0.0001 | 0.0001 | 0.0003 | forbidden |
| 2.107 | 1 | V3 (Br p 55% and Ag d 40%) | C1 (Cr d 75% and Br p 21%) | 0.0438, 0.0031, 0.0004 | 0.0242 | 0.0017 | 0.0002 | weak |
| 2.141 | 1 | V4 (Br p 73% and Ag d 20%) | C1 (Cr d 75% and Br p 21%) | 0.0119, 0.0066, 0.0019 | 0.0067 | 0.0037 | 0.0010 | weak |
| 2.156 | 1 | V5 (Br p 63% and Ag d 29%) | C1 (Cr d 75% and Br p 21%) | 0.0012, 0.0095, 0.0044 | 0.0007 | 0.0053 | 0.0025 | weak |
| 2.160 | 1 | V1 (Br p 51% and Ag d 43%) | C2 (Cr d 73% and Br p 24%) | 0.0001, 0.0014, 0.0000 | 0.0001 | 0.0008 | 0.0000 | forbidden |
| 2.187 | 1 | V2 (Br p 50% and Ag d 44%) | C2 (Cr d 73% and Br p 24%) | 0.0015, 0.0010, 0.0012 | 0.0009 | 0.0006 | 0.0007 | forbidden |
| 2.204 | 1 | V1 (Br p 51% and Ag d 43%) | C3 (Cr d 72% and Br p 24%) | 0.0052, 0.0079, 0.0096 | 0.0030 | 0.0046 | 0.0056 | weak |
| 2.219 | 1 | V3 (Br p 55% and Ag d 40%) | C2 (Cr d 73% and Br p 24%) | 0.0101, 0.0001, 0.0028 | 0.0059 | 0.0001 | 0.0016 | weak |
| 2.231 | 1 | V2 (Br p 50% and Ag d 44%) | C3 (Cr d 72% and Br p 24%) | 0.0100, 0.0106, 0.0055 | 0.0059 | 0.0062 | 0.0032 | weak |
| 2.250 | 1 | V6 (Br p 66% and Ag d 29%) | C1 (Cr d 75% and Br p 21%) | 0.0058, 0.0261, 0.0064 | 0.0034 | 0.0154 | 0.0038 | weak |
| 2.252 | 1 | V4 (Br p 73% and Ag d 20%) | C2 (Cr d 73% and Br p 24%) | 0.0259, 0.0663, 0.0109 | 0.0153 | 0.0392 | 0.0065 | weak |

At Γ:

| ΔE (eV) | Spin | From | To | r² along x, y, z (Å²) | f along x | f along y | f along z | Kind |
| --- | --- | --- | --- | --- | --- | --- | --- | --- |
| 2.056 | 1 | V1 (Br p 52% and Ag d 42%) | C1 (Cr d 74% and Br p 22%) | 0.0046, 0.0012, 0.0004 | 0.0025 | 0.0006 | 0.0002 | weak |
| 2.094 | 1 | V2 (Br p 49% and Ag d 45%) | C1 (Cr d 74% and Br p 22%) | 0.0258, 0.0011, 0.0025 | 0.0142 | 0.0006 | 0.0014 | weak |
| 2.113 | 1 | V1 (Br p 52% and Ag d 42%) | C2 (Cr d 74% and Br p 22%) | 0.0077, 0.0100, 0.0053 | 0.0043 | 0.0055 | 0.0030 | weak |
| 2.148 | 1 | V3 (Br p 81% and Ag d 14%) | C1 (Cr d 74% and Br p 22%) | 0.0016, 0.0011, 0.0000 | 0.0009 | 0.0006 | 0.0000 | forbidden |
| 2.151 | 1 | V2 (Br p 49% and Ag d 45%) | C2 (Cr d 74% and Br p 22%) | 0.0000, 0.0009, 0.0002 | 0.0000 | 0.0005 | 0.0001 | forbidden |
| 2.155 | 1 | V1 (Br p 52% and Ag d 42%) | C3 (Cr d 73% and Br p 23%) | 0.0001, 0.0009, 0.0007 | 0.0001 | 0.0005 | 0.0004 | forbidden |
| 2.173 | 1 | V4 (Br p 52% and Ag d 42%) | C1 (Cr d 74% and Br p 22%) | 0.0062, 0.0075, 0.0014 | 0.0035 | 0.0043 | 0.0008 | weak |
| 2.192 | 1 | V2 (Br p 49% and Ag d 45%) | C3 (Cr d 73% and Br p 23%) | 0.0065, 0.0002, 0.0010 | 0.0037 | 0.0001 | 0.0006 | weak |
| 2.194 | 1 | V5 (Br p 58% and Ag d 34%) | C1 (Cr d 74% and Br p 22%) | 0.0000, 0.0004, 0.0001 | 0.0000 | 0.0002 | 0.0001 | forbidden |
| 2.205 | 1 | V3 (Br p 81% and Ag d 14%) | C2 (Cr d 74% and Br p 22%) | 0.0034, 0.0001, 0.0001 | 0.0020 | 0.0000 | 0.0001 | weak |
| 2.223 | 1 | V6 (Br p 65% and Ag d 30%) | C1 (Cr d 74% and Br p 22%) | 0.0011, 0.0007, 0.0000 | 0.0007 | 0.0004 | 0.0000 | forbidden |
| 2.230 | 1 | V4 (Br p 52% and Ag d 42%) | C2 (Cr d 74% and Br p 22%) | 0.0036, 0.0026, 0.0004 | 0.0021 | 0.0015 | 0.0002 | weak |

The lowest transition, at (0.5, 0.5, 0.5), goes from Br p 51% and Ag d 43% to Cr d 75% and Br p 21%. It is forbidden. The lowest allowed one at the points listed lies 0.242 eV higher, at Γ.

#### The spectrum

These are rows of VASP's imaginary part, every 0.1 eV and then every 0.5, on the 2×2×2 mesh, from just under the gap, before any shift.

```
  frequency dependent IMAGINARY DIELECTRIC FUNCTION (independent particle, no local field effects) density-density
     E(ev)      X         Y         Z
    1.800000    0.000008    0.000002    0.000002
    1.900000    0.000741    0.000249    0.000177
    2.000000    0.013082    0.006091    0.004109
    2.100000    0.068468    0.054395    0.025990
    2.200000    0.193628    0.248417    0.069089
    2.300000    0.291750    0.348183    0.077657
    2.400000    0.211208    0.216691    0.041296
    2.500000    0.286127    0.191996    0.036224
    2.600000    0.595217    0.216292    0.076949
    2.700000    0.715252    0.400922    0.184721
    2.800000    0.727401    0.749334    0.281394
    2.900000    0.703574    0.956937    0.261716
    3.000000    0.619669    0.772897    0.161696
    3.100000    0.790157    0.741990    0.122992
    3.200000    1.135721    0.847939    0.131590
    3.300000    1.179986    0.759700    0.186866
    3.400000    0.977218    0.603212    0.313635
    3.500000    0.834147    0.572345    0.458192
    3.600000    0.834432    0.556545    0.509450
    3.700000    0.984600    0.637394    0.496178
    3.800000    1.198203    0.837824    0.463063
    3.900000    1.444031    1.036003    0.513843
    4.000000    1.623273    1.254799    0.678565
    4.100000    1.819754    1.680807    0.880304
    4.200000    1.939796    1.958761    1.128297
    4.300000    1.930268    1.887203    1.436556
    4.400000    1.939077    1.979539    1.831201
    4.500000    2.213609    2.164880    2.282597
    4.600000    2.422669    2.129096    2.309035
    4.700000    2.288124    1.989975    2.002966
    4.800000    2.206331    2.008569    1.923447
    4.900000    2.240668    2.149931    2.078514
    5.000000    2.051173    2.013094    2.112001
    5.100000    1.956247    1.729785    2.168105
    5.200000    1.994130    1.539004    2.396482
    5.300000    2.107966    1.629687    2.522607
    5.400000    2.214547    1.803963    2.447673
    5.500000    2.386124    1.927367    2.353596
    5.600000    2.557559    2.029235    2.386155
    5.700000    2.489961    2.117868    2.428962
    5.800000    2.206518    2.157944    2.383014
    5.900000    1.999986    2.075707    2.410519
    6.000000    1.929297    2.110618    2.232564
    6.100000    1.906222    2.106830    2.051244
    6.200000    1.988570    2.099935    2.174755
    6.300000    2.136742    2.151400    2.218837
    6.400000    2.295139    2.325907    2.313304
    6.500000    2.468400    2.604830    2.716039
    6.600000    2.586524    2.725105    2.810200
    6.700000    2.620550    2.684008    2.575655
    6.800000    2.854981    2.672447    2.539755
    6.900000    3.109874    2.663487    2.742023
    7.000000    3.141189    2.833956    3.049764
    7.100000    2.849843    2.836550    3.202497
    7.200000    2.841130    2.817009    3.363017
    7.300000    3.198828    2.899859    3.414210
    7.400000    3.462763    2.923375    3.435261
    7.500000    3.736262    3.302282    3.689874
    7.600000    4.022831    3.658697    3.907905
    7.700000    4.151604    3.802127    4.201980
    7.800000    4.222684    3.745765    4.427346
    7.900000    4.145660    3.546609    4.516474
    8.000000    4.044810    3.341649    4.592902
    8.100000    4.198844    3.158480    4.480896
    8.200000    4.128405    3.220678    4.271303
    8.300000    3.902306    3.274013    4.051543
    8.400000    3.732933    3.182411    4.149906
    8.500000    3.610613    3.215534    4.270006
    8.600000    3.378394    3.257195    4.228219
    8.700000    3.317186    3.183176    4.395919
    8.800000    3.483579    3.220268    4.501540
    8.900000    3.669855    3.372248    4.576524
    9.000000    3.760406    3.464569    4.594769
    9.100000    3.773126    3.464410    4.474521
    9.200000    3.744830    3.575631    4.343138
    9.300000    3.719845    3.768543    4.412994
    9.400000    3.694888    3.721819    4.337028
    9.500000    3.737370    3.761455    4.309826
    9.600000    3.665687    3.845971    4.277485
    9.700000    3.703606    3.853386    4.241799
    9.800000    3.666940    3.796706    4.280880
    9.900000    3.652508    3.730129    4.435938
   10.000000    3.642192    3.760859    4.382318
   10.100000    3.620057    3.789012    4.130530
   10.200000    3.479165    3.784682    3.790775
   10.300000    3.516513    3.788904    3.739167
   10.400000    3.621324    3.783596    3.815065
   10.500000    3.692122    3.860064    3.698074
   10.600000    3.618827    3.810963    3.497307
   10.700000    3.482017    3.611944    3.324734
   10.800000    3.413354    3.490110    3.245723
   10.900000    3.400656    3.542691    3.281853
   11.000000    3.376181    3.476643    3.221231
   11.100000    3.350494    3.509778    3.141117
   11.200000    3.316823    3.494247    3.135178
   11.300000    3.237838    3.381437    3.111728
   11.400000    3.072092    3.283203    3.001978
   11.500000    2.876649    3.258795    2.810643
   11.600000    2.901968    3.257152    2.654773
   11.700000    2.871967    3.233232    2.573525
   11.800000    2.781956    3.096583    2.402743
   11.900000    2.716070    2.992521    2.332645
   12.000000    2.647320    2.996068    2.457161
   12.500000    2.656071    2.728401    2.256422
   13.000000    2.463150    2.403253    2.097718
   13.500000    2.001287    2.015041    1.824321
   14.000000    1.860425    1.706154    1.590411
   14.500000    1.561135    1.549133    1.387336
   15.000000    1.224536    1.306743    1.198066
   15.500000    1.061612    1.112698    1.092675
   16.000000    0.991541    1.033797    0.975884
   16.500000    0.911314    0.896099    0.878623
   17.000000    0.824585    0.832525    0.860686
   17.500000    0.699627    0.794637    0.825612
   18.000000    0.625761    0.687686    0.736789
   18.500000    0.613341    0.654611    0.651592
   19.000000    0.568075    0.575671    0.585340
   19.500000    0.521385    0.513598    0.515697
   20.000000    0.478265    0.491786    0.475066
   20.500000    0.449664    0.460359    0.449134
   21.000000    0.424785    0.424939    0.426999
   21.500000    0.380001    0.404673    0.395785
   22.000000    0.363001    0.366614    0.353028
   22.500000    0.327944    0.333452    0.340083
   23.000000    0.327573    0.300940    0.292860
   23.500000    0.291497    0.288297    0.272146
   24.000000    0.254336    0.262904    0.256624
```

Every transition under 30 eV was moved up by the 0.825 eV that brings the gap to HSE06's, with its dipole kept, and ε₁ was found again. That takes the mean static permittivity from 3.70 to 3.43, with principal values from 3.20 to 3.69.

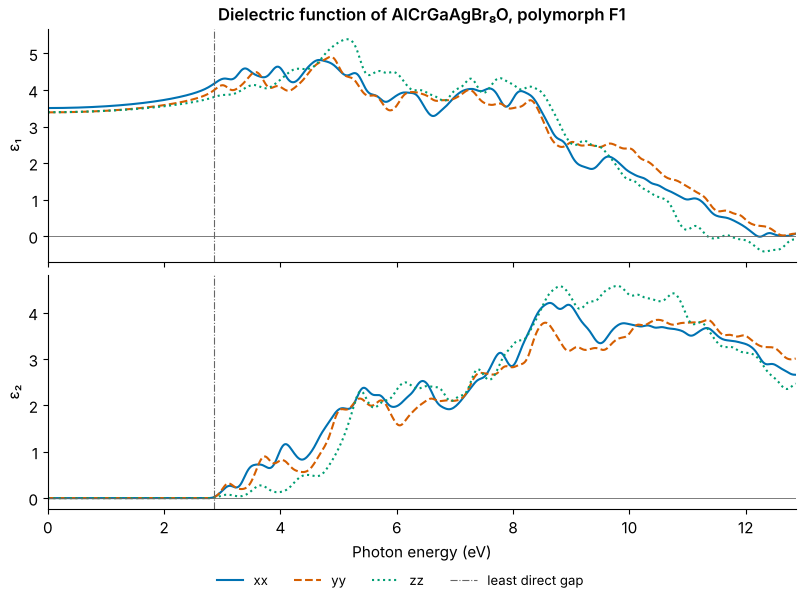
Ordering F1-20 (P1). The real (top) and imaginary (bottom) diagonal parts of the dielectric tensor from independent transitions in r²SCAN+rVV10+U, moved up by 0.83 eV to HSE06's gap, smoothed by 0.05 eV.

The table gives the tensor that results, in the axes above, each value as a mean over 0.02 eV. The complex index is n + ik = √ε, the absorption coefficient is α = 4πk/λ, and the reflectance face on is |(√ε − 1)/(√ε + 1)|². In the table n, k and α are those of the mean of the tensor's diagonal, and R is the mean over its three principal polarisations.

| Energy (eV) | ε₁ xx | ε₁ yy | ε₁ zz | ε₁ xy | ε₁ xz | ε₁ yz | ε₂ xx | ε₂ yy | ε₂ zz | ε₂ xy | ε₂ xz | ε₂ yz | n | k | α (1/µm) | R (%) |
| --- | --- | --- | --- | --- | --- | --- | --- | --- | --- | --- | --- | --- | --- | --- | --- | --- |
| 0.0 | 3.51 | 3.39 | 3.39 | -0.22 | 0.07 | 0.00 | 0.00 | 0.00 | 0.00 | 0.00 | 0.00 | 0.00 | 1.852 | 0.000 | 0.00 | 8.9 |
| 0.5 | 3.52 | 3.40 | 3.40 | -0.23 | 0.07 | 0.00 | 0.00 | 0.00 | 0.00 | 0.00 | 0.00 | 0.00 | 1.855 | 0.000 | 0.00 | 9.0 |
| 1.0 | 3.55 | 3.43 | 3.43 | -0.23 | 0.07 | 0.00 | 0.00 | 0.00 | 0.00 | 0.00 | 0.00 | 0.00 | 1.863 | 0.000 | 0.00 | 9.1 |
| 1.5 | 3.62 | 3.49 | 3.48 | -0.24 | 0.07 | 0.00 | 0.00 | 0.00 | 0.00 | 0.00 | 0.00 | 0.00 | 1.879 | 0.000 | 0.00 | 9.3 |
| 1.9 | 3.70 | 3.56 | 3.54 | -0.26 | 0.08 | -0.01 | 0.00 | 0.00 | 0.00 | 0.00 | 0.00 | 0.00 | 1.898 | 0.000 | 0.00 | 9.6 |
| 2.0 | 3.73 | 3.59 | 3.55 | -0.26 | 0.08 | -0.01 | 0.00 | 0.00 | 0.00 | 0.00 | 0.00 | 0.00 | 1.903 | 0.000 | 0.00 | 9.7 |
| 2.1 | 3.76 | 3.61 | 3.57 | -0.27 | 0.08 | -0.01 | 0.00 | 0.00 | 0.00 | 0.00 | 0.00 | 0.00 | 1.910 | 0.000 | 0.00 | 9.8 |
| 2.2 | 3.79 | 3.64 | 3.59 | -0.27 | 0.08 | -0.01 | 0.00 | 0.00 | 0.00 | 0.00 | 0.00 | 0.00 | 1.917 | 0.000 | 0.00 | 9.9 |
| 2.3 | 3.82 | 3.67 | 3.62 | -0.28 | 0.08 | -0.02 | 0.00 | 0.00 | 0.00 | 0.00 | 0.00 | 0.00 | 1.924 | 0.000 | 0.00 | 10.0 |
| 2.4 | 3.86 | 3.71 | 3.64 | -0.29 | 0.08 | -0.02 | 0.00 | 0.00 | 0.00 | 0.00 | 0.00 | 0.00 | 1.933 | 0.000 | 0.00 | 10.1 |
| 2.5 | 3.91 | 3.75 | 3.67 | -0.29 | 0.09 | -0.03 | 0.00 | 0.00 | 0.00 | 0.00 | 0.00 | 0.00 | 1.942 | 0.000 | 0.00 | 10.2 |
| 2.6 | 3.96 | 3.79 | 3.70 | -0.30 | 0.09 | -0.03 | 0.00 | 0.00 | 0.00 | 0.00 | 0.00 | 0.00 | 1.953 | 0.000 | 0.00 | 10.4 |
| 2.7 | 4.02 | 3.85 | 3.73 | -0.31 | 0.09 | -0.04 | 0.00 | 0.00 | 0.00 | 0.00 | 0.00 | 0.00 | 1.967 | 0.000 | 0.00 | 10.6 |
| 2.8 | 4.11 | 3.93 | 3.78 | -0.32 | 0.09 | -0.06 | 0.00 | 0.00 | 0.00 | 0.00 | 0.00 | 0.00 | 1.984 | 0.000 | 0.00 | 10.9 |
| 2.9 | 4.22 | 4.05 | 3.83 | -0.33 | 0.10 | -0.09 | 0.05 | 0.03 | 0.02 | 0.01 | 0.01 | -0.02 | 2.008 | 0.008 | 0.25 | 11.2 |
| 3.0 | 4.32 | 4.16 | 3.87 | -0.33 | 0.09 | -0.11 | 0.16 | 0.19 | 0.06 | 0.02 | 0.01 | -0.07 | 2.029 | 0.033 | 1.01 | 11.5 |
| 3.1 | 4.30 | 4.05 | 3.86 | -0.38 | 0.08 | -0.05 | 0.28 | 0.36 | 0.08 | 0.06 | -0.01 | -0.13 | 2.019 | 0.059 | 1.86 | 11.4 |
| 3.2 | 4.28 | 3.98 | 3.89 | -0.48 | 0.12 | 0.01 | 0.24 | 0.24 | 0.05 | 0.06 | -0.03 | -0.09 | 2.012 | 0.044 | 1.42 | 11.3 |
| 3.3 | 4.50 | 4.09 | 3.96 | -0.55 | 0.15 | -0.01 | 0.23 | 0.19 | 0.03 | -0.03 | 0.01 | -0.06 | 2.046 | 0.037 | 1.25 | 11.7 |
| 3.4 | 4.63 | 4.24 | 4.06 | -0.55 | 0.14 | -0.04 | 0.52 | 0.20 | 0.06 | -0.11 | 0.04 | -0.06 | 2.077 | 0.063 | 2.16 | 12.2 |
| 3.5 | 4.48 | 4.45 | 4.14 | -0.55 | 0.14 | -0.07 | 0.71 | 0.34 | 0.15 | -0.19 | 0.07 | -0.09 | 2.090 | 0.096 | 3.39 | 12.5 |
| 3.6 | 4.39 | 4.52 | 4.13 | -0.47 | 0.07 | -0.06 | 0.73 | 0.66 | 0.26 | -0.27 | 0.11 | -0.16 | 2.089 | 0.132 | 4.82 | 12.6 |
| 3.7 | 4.33 | 4.29 | 4.05 | -0.40 | 0.01 | 0.01 | 0.72 | 0.94 | 0.28 | -0.19 | 0.04 | -0.22 | 2.062 | 0.157 | 5.87 | 12.3 |
| 3.8 | 4.39 | 4.02 | 4.05 | -0.53 | 0.03 | 0.11 | 0.63 | 0.83 | 0.19 | -0.13 | -0.02 | -0.16 | 2.042 | 0.134 | 5.17 | 11.9 |
| 3.9 | 4.63 | 4.10 | 4.16 | -0.67 | 0.08 | 0.08 | 0.72 | 0.72 | 0.13 | -0.30 | -0.04 | -0.10 | 2.076 | 0.125 | 4.96 | 12.4 |
| 4.0 | 4.64 | 4.10 | 4.28 | -0.57 | 0.09 | 0.09 | 1.07 | 0.83 | 0.13 | -0.57 | -0.01 | -0.12 | 2.090 | 0.162 | 6.56 | 12.8 |
| 4.1 | 4.34 | 3.97 | 4.42 | -0.28 | 0.08 | 0.13 | 1.20 | 0.79 | 0.17 | -0.62 | -0.02 | -0.10 | 2.068 | 0.174 | 7.25 | 12.6 |
| 4.2 | 4.18 | 4.00 | 4.55 | -0.12 | 0.10 | 0.15 | 1.03 | 0.64 | 0.28 | -0.46 | -0.05 | -0.04 | 2.066 | 0.157 | 6.68 | 12.5 |
| 4.3 | 4.26 | 4.14 | 4.59 | -0.12 | 0.13 | 0.10 | 0.86 | 0.58 | 0.43 | -0.32 | -0.06 | 0.02 | 2.086 | 0.149 | 6.47 | 12.6 |
| 4.4 | 4.48 | 4.29 | 4.57 | -0.17 | 0.16 | 0.03 | 0.81 | 0.55 | 0.50 | -0.21 | -0.05 | 0.01 | 2.114 | 0.147 | 6.56 | 13.0 |
| 4.5 | 4.67 | 4.50 | 4.58 | -0.34 | 0.21 | 0.01 | 0.95 | 0.60 | 0.50 | -0.19 | -0.05 | -0.02 | 2.147 | 0.159 | 7.27 | 13.5 |
| 4.6 | 4.81 | 4.69 | 4.66 | -0.41 | 0.27 | -0.01 | 1.13 | 0.78 | 0.47 | -0.37 | 0.01 | -0.05 | 2.181 | 0.182 | 8.49 | 14.1 |
| 4.7 | 4.82 | 4.78 | 4.85 | -0.29 | 0.25 | -0.02 | 1.40 | 0.99 | 0.49 | -0.49 | 0.10 | -0.08 | 2.206 | 0.217 | 10.35 | 14.6 |
| 4.8 | 4.78 | 4.87 | 5.05 | -0.12 | 0.19 | -0.02 | 1.57 | 1.19 | 0.63 | -0.51 | 0.12 | -0.12 | 2.229 | 0.254 | 12.38 | 15.1 |
| 4.9 | 4.72 | 4.94 | 5.19 | 0.05 | 0.16 | -0.02 | 1.77 | 1.56 | 0.83 | -0.35 | 0.08 | -0.17 | 2.246 | 0.309 | 15.34 | 15.6 |
| 5.0 | 4.56 | 4.65 | 5.31 | 0.00 | 0.21 | 0.02 | 1.93 | 1.93 | 1.07 | -0.12 | 0.03 | -0.24 | 2.230 | 0.368 | 18.65 | 15.7 |
| 5.1 | 4.40 | 4.38 | 5.39 | -0.19 | 0.36 | 0.09 | 1.95 | 1.90 | 1.35 | -0.04 | 0.11 | -0.28 | 2.208 | 0.393 | 20.29 | 15.5 |
| 5.2 | 4.41 | 4.36 | 5.39 | -0.34 | 0.33 | 0.20 | 1.91 | 1.93 | 1.72 | -0.10 | 0.33 | -0.33 | 2.212 | 0.419 | 22.07 | 15.7 |
| 5.3 | 4.50 | 4.24 | 5.21 | -0.41 | 0.15 | 0.37 | 2.12 | 2.12 | 2.17 | -0.23 | 0.46 | -0.27 | 2.210 | 0.484 | 25.98 | 16.1 |
| 5.4 | 4.25 | 3.96 | 4.65 | -0.35 | -0.12 | 0.42 | 2.41 | 2.16 | 2.37 | -0.29 | 0.45 | -0.09 | 2.140 | 0.540 | 29.58 | 15.7 |
| 5.5 | 3.92 | 3.82 | 4.37 | -0.40 | -0.27 | 0.37 | 2.33 | 2.02 | 2.07 | -0.31 | 0.23 | 0.00 | 2.074 | 0.516 | 28.76 | 14.6 |
| 5.6 | 3.88 | 3.87 | 4.46 | -0.40 | -0.30 | 0.36 | 2.20 | 1.98 | 1.92 | -0.45 | 0.06 | 0.05 | 2.076 | 0.490 | 27.82 | 14.4 |
| 5.7 | 3.80 | 3.78 | 4.54 | -0.28 | -0.24 | 0.33 | 2.25 | 2.12 | 2.03 | -0.52 | -0.21 | 0.10 | 2.075 | 0.514 | 29.69 | 14.5 |
| 5.8 | 3.64 | 3.51 | 4.46 | -0.17 | 0.04 | 0.32 | 2.11 | 2.07 | 2.11 | -0.49 | -0.31 | 0.14 | 2.034 | 0.516 | 30.33 | 14.1 |
| 5.9 | 3.74 | 3.42 | 4.50 | -0.11 | 0.19 | 0.29 | 1.96 | 1.80 | 2.13 | -0.41 | -0.20 | 0.25 | 2.029 | 0.484 | 28.95 | 13.7 |
| 6.0 | 3.85 | 3.55 | 4.47 | -0.13 | 0.26 | 0.13 | 1.97 | 1.58 | 2.35 | -0.31 | -0.14 | 0.32 | 2.047 | 0.480 | 29.21 | 13.9 |
| 6.1 | 3.94 | 3.84 | 4.29 | -0.22 | 0.33 | 0.01 | 2.07 | 1.57 | 2.50 | -0.27 | -0.06 | 0.24 | 2.067 | 0.495 | 30.61 | 14.3 |
| 6.2 | 3.92 | 3.94 | 4.06 | -0.34 | 0.35 | -0.05 | 2.20 | 1.77 | 2.49 | -0.31 | 0.02 | 0.14 | 2.061 | 0.523 | 32.85 | 14.5 |
| 6.3 | 3.93 | 3.95 | 3.98 | -0.37 | 0.36 | -0.01 | 2.32 | 1.89 | 2.37 | -0.48 | 0.12 | 0.04 | 2.058 | 0.533 | 34.02 | 14.5 |
| 6.4 | 3.75 | 3.91 | 4.01 | -0.23 | 0.34 | 0.01 | 2.54 | 2.01 | 2.36 | -0.58 | 0.16 | 0.03 | 2.051 | 0.562 | 36.44 | 14.7 |
| 6.5 | 3.47 | 3.87 | 3.95 | -0.10 | 0.36 | 0.00 | 2.52 | 2.09 | 2.43 | -0.50 | 0.31 | -0.08 | 2.024 | 0.580 | 38.18 | 14.6 |
| 6.6 | 3.26 | 3.75 | 3.85 | -0.14 | 0.18 | 0.19 | 2.30 | 2.17 | 2.40 | -0.42 | 0.38 | -0.10 | 1.988 | 0.576 | 38.52 | 14.1 |
| 6.7 | 3.34 | 3.69 | 3.81 | -0.13 | 0.06 | 0.22 | 2.03 | 2.09 | 2.40 | -0.46 | 0.32 | 0.03 | 1.979 | 0.549 | 37.30 | 13.7 |
| 6.8 | 3.48 | 3.73 | 3.67 | -0.08 | 0.01 | 0.20 | 1.95 | 2.10 | 2.30 | -0.39 | 0.20 | 0.09 | 1.979 | 0.536 | 36.91 | 13.6 |
| 6.9 | 3.64 | 3.71 | 3.79 | -0.17 | 0.11 | 0.16 | 1.90 | 2.11 | 2.07 | -0.27 | 0.09 | 0.13 | 1.993 | 0.509 | 35.57 | 13.5 |
| 7.0 | 3.82 | 3.77 | 4.02 | -0.36 | 0.24 | 0.09 | 1.96 | 2.09 | 2.13 | -0.31 | 0.16 | 0.14 | 2.032 | 0.508 | 36.02 | 13.9 |
| 7.1 | 3.96 | 3.86 | 4.05 | -0.45 | 0.23 | 0.04 | 2.09 | 2.13 | 2.22 | -0.49 | 0.23 | 0.05 | 2.056 | 0.522 | 37.59 | 14.4 |
| 7.2 | 4.02 | 4.00 | 4.25 | -0.41 | 0.29 | 0.10 | 2.26 | 2.26 | 2.25 | -0.66 | 0.30 | 0.00 | 2.092 | 0.539 | 39.31 | 15.0 |
| 7.3 | 4.04 | 4.00 | 4.35 | -0.31 | 0.28 | 0.15 | 2.42 | 2.54 | 2.62 | -0.78 | 0.49 | -0.02 | 2.118 | 0.597 | 44.17 | 15.9 |
| 7.4 | 3.97 | 3.79 | 4.04 | -0.17 | 0.08 | 0.21 | 2.57 | 2.72 | 2.83 | -0.84 | 0.63 | 0.01 | 2.087 | 0.649 | 48.67 | 16.1 |
| 7.5 | 3.98 | 3.64 | 3.87 | -0.07 | -0.15 | 0.24 | 2.58 | 2.69 | 2.63 | -0.78 | 0.61 | 0.00 | 2.059 | 0.640 | 48.64 | 15.8 |
| 7.6 | 4.07 | 3.59 | 4.07 | -0.04 | -0.33 | 0.33 | 2.79 | 2.68 | 2.52 | -0.81 | 0.48 | 0.04 | 2.078 | 0.641 | 49.36 | 16.1 |
| 7.7 | 3.96 | 3.61 | 4.29 | 0.08 | -0.41 | 0.37 | 3.05 | 2.65 | 2.67 | -0.81 | 0.26 | 0.16 | 2.097 | 0.666 | 51.96 | 16.6 |
| 7.8 | 3.65 | 3.64 | 4.34 | 0.15 | -0.35 | 0.33 | 3.18 | 2.80 | 2.98 | -0.73 | 0.06 | 0.27 | 2.095 | 0.713 | 56.38 | 17.1 |
| 7.9 | 3.49 | 3.49 | 4.22 | 0.13 | -0.20 | 0.29 | 2.92 | 2.86 | 3.17 | -0.66 | -0.02 | 0.34 | 2.063 | 0.723 | 57.90 | 16.7 |
| 8.0 | 3.77 | 3.50 | 4.17 | 0.11 | -0.09 | 0.17 | 2.81 | 2.80 | 3.32 | -0.65 | -0.02 | 0.44 | 2.080 | 0.715 | 57.99 | 16.8 |
| 8.1 | 4.00 | 3.53 | 4.01 | 0.07 | -0.01 | 0.00 | 3.09 | 2.88 | 3.42 | -0.64 | 0.05 | 0.38 | 2.098 | 0.747 | 61.30 | 17.4 |
| 8.2 | 3.94 | 3.60 | 4.04 | 0.08 | -0.06 | 0.00 | 3.41 | 2.90 | 3.39 | -0.71 | 0.12 | 0.25 | 2.109 | 0.767 | 63.71 | 17.8 |
| 8.3 | 3.87 | 3.77 | 4.11 | 0.11 | -0.10 | 0.08 | 3.66 | 3.19 | 3.63 | -0.70 | 0.05 | 0.20 | 2.141 | 0.815 | 68.60 | 18.7 |
| 8.4 | 3.68 | 3.57 | 4.03 | 0.08 | -0.06 | 0.15 | 3.96 | 3.59 | 3.86 | -0.76 | 0.02 | 0.30 | 2.134 | 0.891 | 75.84 | 19.6 |
| 8.5 | 3.38 | 3.23 | 3.95 | 0.15 | -0.05 | 0.05 | 4.13 | 3.77 | 4.12 | -0.84 | -0.04 | 0.41 | 2.104 | 0.953 | 82.10 | 20.2 |
| 8.6 | 3.09 | 2.83 | 3.69 | 0.18 | 0.09 | -0.09 | 4.21 | 3.79 | 4.39 | -0.87 | -0.08 | 0.33 | 2.053 | 1.006 | 87.68 | 20.5 |
| 8.7 | 2.76 | 2.56 | 3.39 | 0.27 | 0.18 | -0.04 | 4.19 | 3.60 | 4.50 | -0.99 | -0.02 | 0.25 | 1.990 | 1.030 | 90.80 | 20.4 |
| 8.8 | 2.64 | 2.44 | 3.08 | 0.48 | 0.31 | -0.03 | 4.05 | 3.40 | 4.59 | -0.97 | 0.08 | 0.28 | 1.945 | 1.032 | 92.01 | 20.2 |
| 8.9 | 2.55 | 2.45 | 2.74 | 0.54 | 0.29 | -0.07 | 4.16 | 3.18 | 4.51 | -0.87 | 0.30 | 0.25 | 1.911 | 1.034 | 93.28 | 20.0 |
| 9.0 | 2.21 | 2.60 | 2.51 | 0.58 | 0.14 | -0.04 | 4.17 | 3.18 | 4.34 | -0.89 | 0.38 | 0.24 | 1.876 | 1.038 | 94.73 | 20.0 |
| 9.1 | 1.98 | 2.53 | 2.48 | 0.73 | 0.01 | -0.06 | 3.96 | 3.29 | 4.08 | -0.89 | 0.38 | 0.23 | 1.839 | 1.027 | 94.71 | 19.7 |
| 9.2 | 1.91 | 2.47 | 2.64 | 0.82 | -0.05 | -0.01 | 3.76 | 3.19 | 4.10 | -0.79 | 0.28 | 0.24 | 1.831 | 1.006 | 93.80 | 19.5 |
| 9.3 | 1.85 | 2.51 | 2.55 | 0.91 | -0.03 | -0.03 | 3.65 | 3.21 | 4.26 | -0.78 | 0.25 | 0.28 | 1.825 | 1.015 | 95.65 | 19.7 |
| 9.4 | 1.84 | 2.48 | 2.46 | 1.07 | 0.01 | -0.04 | 3.43 | 3.25 | 4.23 | -0.66 | 0.20 | 0.29 | 1.808 | 1.005 | 95.78 | 19.7 |
| 9.5 | 2.02 | 2.42 | 2.47 | 1.19 | 0.08 | -0.07 | 3.31 | 3.21 | 4.35 | -0.47 | 0.30 | 0.34 | 1.816 | 0.998 | 96.11 | 19.6 |
| 9.6 | 2.19 | 2.52 | 2.29 | 1.16 | -0.01 | -0.16 | 3.43 | 3.19 | 4.49 | -0.22 | 0.37 | 0.34 | 1.832 | 1.011 | 98.41 | 19.8 |
| 9.7 | 2.16 | 2.54 | 2.10 | 1.03 | -0.07 | -0.21 | 3.63 | 3.35 | 4.55 | -0.11 | 0.37 | 0.26 | 1.834 | 1.047 | 102.94 | 20.3 |
| 9.8 | 2.04 | 2.46 | 1.88 | 0.99 | -0.09 | -0.16 | 3.74 | 3.44 | 4.59 | -0.11 | 0.33 | 0.20 | 1.815 | 1.081 | 107.38 | 20.8 |
| 9.9 | 1.88 | 2.38 | 1.63 | 1.07 | -0.05 | -0.10 | 3.78 | 3.46 | 4.52 | -0.02 | 0.36 | 0.26 | 1.782 | 1.101 | 110.45 | 21.1 |
| 10.0 | 1.75 | 2.42 | 1.53 | 1.02 | -0.15 | -0.16 | 3.75 | 3.53 | 4.36 | 0.19 | 0.47 | 0.32 | 1.764 | 1.099 | 111.41 | 20.9 |
| 10.1 | 1.67 | 2.31 | 1.52 | 0.85 | -0.31 | -0.21 | 3.73 | 3.75 | 4.39 | 0.30 | 0.36 | 0.33 | 1.760 | 1.124 | 115.09 | 21.2 |
| 10.2 | 1.61 | 2.10 | 1.32 | 0.73 | -0.22 | -0.28 | 3.69 | 3.73 | 4.37 | 0.26 | 0.24 | 0.33 | 1.725 | 1.139 | 117.75 | 21.3 |
| 10.3 | 1.55 | 2.07 | 1.26 | 0.73 | -0.18 | -0.37 | 3.74 | 3.74 | 4.31 | 0.29 | 0.33 | 0.30 | 1.714 | 1.146 | 119.68 | 21.5 |
| 10.4 | 1.42 | 1.95 | 1.14 | 0.65 | -0.27 | -0.42 | 3.69 | 3.83 | 4.29 | 0.38 | 0.38 | 0.24 | 1.691 | 1.164 | 122.74 | 21.7 |
| 10.5 | 1.41 | 1.79 | 1.07 | 0.51 | -0.37 | -0.49 | 3.68 | 3.85 | 4.24 | 0.40 | 0.35 | 0.14 | 1.673 | 1.173 | 124.83 | 21.8 |
| 10.6 | 1.29 | 1.64 | 1.03 | 0.40 | -0.43 | -0.45 | 3.69 | 3.82 | 4.26 | 0.35 | 0.27 | 0.00 | 1.652 | 1.188 | 127.58 | 22.1 |
| 10.7 | 1.23 | 1.56 | 0.90 | 0.31 | -0.44 | -0.38 | 3.65 | 3.74 | 4.40 | 0.29 | 0.16 | -0.06 | 1.636 | 1.202 | 130.39 | 22.3 |
| 10.8 | 1.14 | 1.54 | 0.54 | 0.28 | -0.39 | -0.30 | 3.65 | 3.74 | 4.42 | 0.13 | 0.13 | -0.09 | 1.605 | 1.226 | 134.25 | 22.8 |
| 10.9 | 1.06 | 1.45 | 0.25 | 0.42 | -0.40 | -0.25 | 3.62 | 3.79 | 4.20 | 0.07 | 0.10 | -0.09 | 1.564 | 1.237 | 136.62 | 23.3 |
| 11.0 | 0.98 | 1.36 | 0.14 | 0.49 | -0.37 | -0.18 | 3.52 | 3.78 | 3.87 | 0.16 | 0.06 | -0.10 | 1.523 | 1.222 | 136.25 | 23.1 |
| 11.1 | 1.05 | 1.25 | 0.29 | 0.46 | -0.36 | -0.10 | 3.50 | 3.80 | 3.72 | 0.25 | 0.06 | -0.01 | 1.522 | 1.206 | 135.69 | 22.6 |
| 11.2 | 1.01 | 1.16 | 0.26 | 0.38 | -0.40 | -0.15 | 3.60 | 3.78 | 3.81 | 0.29 | 0.04 | 0.10 | 1.521 | 1.227 | 139.23 | 23.0 |
| 11.3 | 0.87 | 1.08 | 0.04 | 0.31 | -0.38 | -0.24 | 3.68 | 3.84 | 3.74 | 0.26 | -0.07 | 0.12 | 1.496 | 1.254 | 143.66 | 23.8 |
| 11.4 | 0.66 | 0.83 | -0.06 | 0.27 | -0.25 | -0.33 | 3.65 | 3.84 | 3.55 | 0.21 | -0.07 | 0.09 | 1.447 | 1.271 | 146.88 | 24.3 |
| 11.5 | 0.55 | 0.67 | -0.07 | 0.29 | -0.25 | -0.38 | 3.51 | 3.66 | 3.37 | 0.13 | 0.05 | 0.00 | 1.400 | 1.255 | 146.27 | 24.1 |
| 11.6 | 0.52 | 0.69 | 0.00 | 0.38 | -0.35 | -0.35 | 3.42 | 3.51 | 3.25 | 0.14 | 0.05 | -0.09 | 1.382 | 1.228 | 144.34 | 23.6 |
| 11.7 | 0.50 | 0.70 | 0.04 | 0.39 | -0.37 | -0.28 | 3.40 | 3.53 | 3.27 | 0.21 | -0.02 | -0.09 | 1.385 | 1.227 | 145.54 | 23.6 |
| 11.8 | 0.42 | 0.60 | -0.06 | 0.36 | -0.36 | -0.32 | 3.39 | 3.49 | 3.25 | 0.25 | -0.06 | -0.08 | 1.363 | 1.239 | 148.15 | 24.0 |
| 11.9 | 0.34 | 0.60 | -0.09 | 0.33 | -0.36 | -0.33 | 3.36 | 3.49 | 3.16 | 0.28 | -0.05 | -0.14 | 1.347 | 1.238 | 149.32 | 24.1 |
| 12.0 | 0.24 | 0.44 | -0.10 | 0.27 | -0.42 | -0.33 | 3.33 | 3.52 | 3.13 | 0.28 | -0.11 | -0.19 | 1.328 | 1.253 | 152.40 | 24.7 |
| 12.1 | 0.11 | 0.33 | -0.20 | 0.23 | -0.38 | -0.29 | 3.26 | 3.40 | 3.12 | 0.27 | -0.23 | -0.26 | 1.294 | 1.262 | 154.71 | 25.2 |
| 12.2 | -0.02 | 0.28 | -0.33 | 0.19 | -0.29 | -0.24 | 3.13 | 3.31 | 3.05 | 0.21 | -0.28 | -0.29 | 1.253 | 1.262 | 156.02 | 25.5 |
| 12.3 | 0.00 | 0.28 | -0.43 | 0.24 | -0.22 | -0.18 | 2.90 | 3.26 | 2.86 | 0.15 | -0.27 | -0.32 | 1.215 | 1.237 | 154.17 | 25.1 |
| 12.4 | 0.11 | 0.24 | -0.40 | 0.29 | -0.17 | -0.11 | 2.89 | 3.26 | 2.68 | 0.16 | -0.25 | -0.33 | 1.209 | 1.217 | 152.95 | 24.6 |
| 12.5 | 0.04 | 0.13 | -0.37 | 0.30 | -0.15 | -0.03 | 2.89 | 3.25 | 2.60 | 0.16 | -0.21 | -0.33 | 1.193 | 1.221 | 154.69 | 24.7 |
| 12.6 | 0.01 | 0.01 | -0.37 | 0.38 | -0.14 | 0.07 | 2.79 | 3.14 | 2.45 | 0.18 | -0.23 | -0.28 | 1.157 | 1.207 | 154.11 | 24.7 |
| 12.7 | 0.00 | 0.02 | -0.21 | 0.42 | -0.10 | 0.10 | 2.74 | 3.01 | 2.33 | 0.30 | -0.19 | -0.15 | 1.147 | 1.173 | 151.03 | 23.9 |
| 12.8 | 0.04 | 0.07 | -0.08 | 0.35 | -0.13 | 0.03 | 2.65 | 2.99 | 2.42 | 0.39 | -0.18 | -0.08 | 1.161 | 1.157 | 150.09 | 23.2 |
| 13.0 | 0.02 | -0.11 | -0.30 | 0.22 | -0.11 | -0.06 | 2.70 | 3.05 | 2.48 | 0.41 | -0.16 | -0.10 | 1.144 | 1.199 | 157.95 | 24.5 |
| 13.5 | -0.25 | -0.41 | -0.23 | 0.00 | -0.03 | 0.00 | 2.62 | 2.54 | 2.29 | 0.38 | -0.18 | -0.17 | 1.049 | 1.182 | 161.76 | 25.1 |
| 14.0 | -0.57 | -0.53 | -0.36 | -0.12 | 0.04 | 0.04 | 2.27 | 2.21 | 2.06 | 0.27 | -0.13 | -0.13 | 0.934 | 1.166 | 165.48 | 26.6 |
| 14.5 | -0.47 | -0.52 | -0.35 | -0.04 | 0.03 | 0.05 | 1.84 | 1.87 | 1.80 | 0.15 | -0.07 | -0.06 | 0.849 | 1.081 | 158.84 | 25.9 |
| 15.0 | -0.53 | -0.50 | -0.41 | -0.06 | 0.03 | 0.01 | 1.73 | 1.64 | 1.63 | 0.19 | -0.02 | -0.09 | 0.791 | 1.052 | 159.94 | 26.7 |
| 15.5 | -0.56 | -0.50 | -0.41 | -0.07 | 0.02 | 0.12 | 1.41 | 1.44 | 1.28 | 0.10 | -0.08 | -0.07 | 0.698 | 0.988 | 155.14 | 27.6 |
| 16.0 | -0.42 | -0.40 | -0.33 | -0.05 | 0.03 | 0.08 | 1.17 | 1.26 | 1.07 | 0.09 | -0.03 | -0.02 | 0.651 | 0.898 | 145.68 | 26.3 |
| 16.5 | -0.28 | -0.27 | -0.22 | -0.06 | 0.05 | 0.05 | 1.04 | 1.16 | 1.05 | 0.10 | -0.06 | -0.03 | 0.654 | 0.828 | 138.46 | 23.5 |
| 17.0 | -0.26 | -0.27 | -0.16 | -0.05 | 0.02 | 0.03 | 0.95 | 0.97 | 0.97 | 0.05 | -0.01 | 0.03 | 0.617 | 0.780 | 134.38 | 23.5 |
| 17.5 | -0.20 | -0.15 | -0.09 | -0.05 | 0.05 | 0.03 | 0.85 | 0.84 | 0.86 | 0.06 | -0.02 | 0.02 | 0.598 | 0.710 | 125.96 | 21.8 |
| 18.0 | -0.13 | -0.08 | -0.04 | -0.07 | 0.07 | 0.05 | 0.80 | 0.84 | 0.83 | 0.04 | 0.03 | 0.01 | 0.610 | 0.676 | 123.25 | 20.1 |
| 18.5 | -0.05 | -0.10 | -0.05 | -0.04 | -0.01 | -0.01 | 0.69 | 0.75 | 0.76 | 0.04 | 0.01 | 0.03 | 0.577 | 0.633 | 118.75 | 20.0 |
| 19.0 | 0.02 | -0.02 | -0.01 | -0.04 | 0.01 | 0.02 | 0.66 | 0.66 | 0.73 | 0.01 | 0.01 | 0.02 | 0.583 | 0.585 | 112.62 | 18.2 |
| 19.5 | 0.04 | 0.02 | 0.01 | -0.03 | 0.00 | -0.01 | 0.59 | 0.62 | 0.61 | 0.01 | 0.03 | 0.01 | 0.561 | 0.543 | 107.25 | 17.8 |
| 20.0 | 0.08 | 0.06 | 0.05 | -0.02 | -0.01 | 0.00 | 0.54 | 0.56 | 0.57 | 0.01 | -0.02 | 0.02 | 0.558 | 0.498 | 100.92 | 16.6 |
| 20.5 | 0.11 | 0.12 | 0.09 | -0.03 | 0.01 | -0.01 | 0.51 | 0.49 | 0.50 | 0.00 | 0.00 | 0.03 | 0.558 | 0.452 | 93.83 | 15.2 |
| 21.0 | 0.15 | 0.14 | 0.14 | -0.01 | 0.00 | -0.01 | 0.47 | 0.48 | 0.46 | -0.01 | 0.01 | 0.01 | 0.563 | 0.418 | 88.86 | 14.0 |
| 21.5 | 0.18 | 0.17 | 0.18 | -0.01 | -0.02 | 0.00 | 0.43 | 0.45 | 0.43 | 0.00 | 0.00 | 0.00 | 0.568 | 0.384 | 83.79 | 12.8 |
| 22.0 | 0.20 | 0.21 | 0.19 | -0.01 | -0.01 | -0.01 | 0.41 | 0.42 | 0.40 | 0.01 | -0.01 | -0.01 | 0.570 | 0.358 | 79.80 | 12.1 |
| 22.5 | 0.24 | 0.22 | 0.22 | -0.02 | 0.01 | 0.02 | 0.39 | 0.38 | 0.38 | 0.00 | -0.01 | 0.00 | 0.579 | 0.329 | 75.13 | 11.0 |
| 23.0 | 0.26 | 0.24 | 0.25 | 0.00 | 0.00 | 0.00 | 0.36 | 0.35 | 0.35 | 0.00 | -0.01 | 0.01 | 0.584 | 0.301 | 70.12 | 10.1 |
| 23.5 | 0.30 | 0.27 | 0.26 | -0.01 | 0.01 | 0.00 | 0.34 | 0.33 | 0.33 | 0.01 | -0.01 | 0.00 | 0.594 | 0.281 | 66.88 | 9.3 |
| 24.0 | 0.29 | 0.30 | 0.29 | -0.01 | -0.01 | 0.00 | 0.32 | 0.30 | 0.29 | 0.00 | 0.00 | 0.00 | 0.596 | 0.253 | 61.61 | 8.7 |
| 24.5 | 0.29 | 0.30 | 0.31 | 0.00 | 0.00 | 0.00 | 0.29 | 0.27 | 0.27 | 0.00 | 0.00 | -0.01 | 0.596 | 0.231 | 57.46 | 8.4 |
| 25.0 | 0.33 | 0.33 | 0.32 | 0.00 | 0.00 | 0.00 | 0.25 | 0.26 | 0.26 | 0.01 | -0.01 | 0.00 | 0.610 | 0.210 | 53.31 | 7.5 |

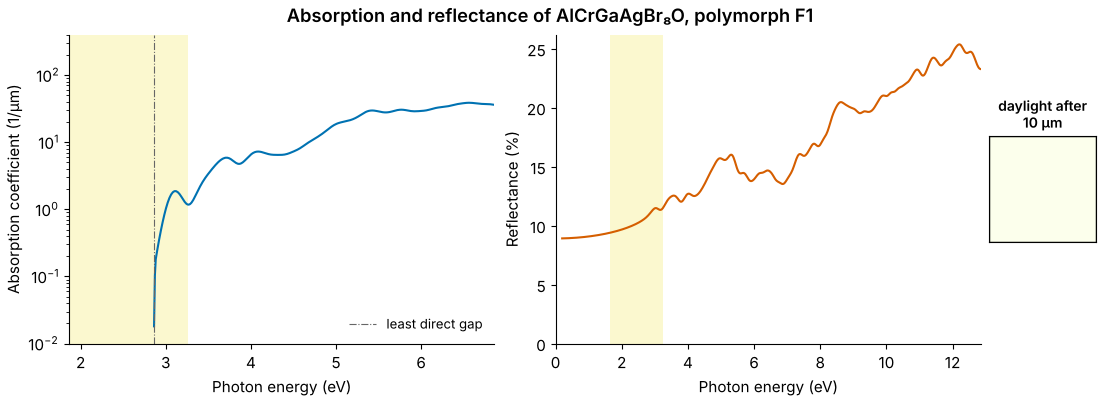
Ordering F1-20 (P1). The absorption coefficient of the mean permittivity (left), and the reflectance face on as a mean over polarisations, smoothed by 0.05 eV (middle), moved up by 0.83 eV to HSE06's gap. Yellow marks the visible range. The square is the colour of daylight after 10 µm of the crystal, with no loss to reflection.

Daylight that has passed 10 µm of the crystal has the CIELAB coordinates L* 100, a* -5, b* 10, which is pale yellow-green. With no shift it has L* 44, a* 84, b* 75, which is red. Daylight and the eye are the CIE's standards, D65 and the observer of 1931.

These are the most prominent peaks of the mean ε₂ between bands below 13 eV, after smoothing by 0.1 eV. The shares are those of the transitions within 0.25 eV of each, by the shells on which they start and end.

| Energy (eV) | ε₂ | Largest shares |
| --- | --- | --- |
| 8.66 | 4.08 | Br p → Ga s 16% and Br p → Br p 14% |


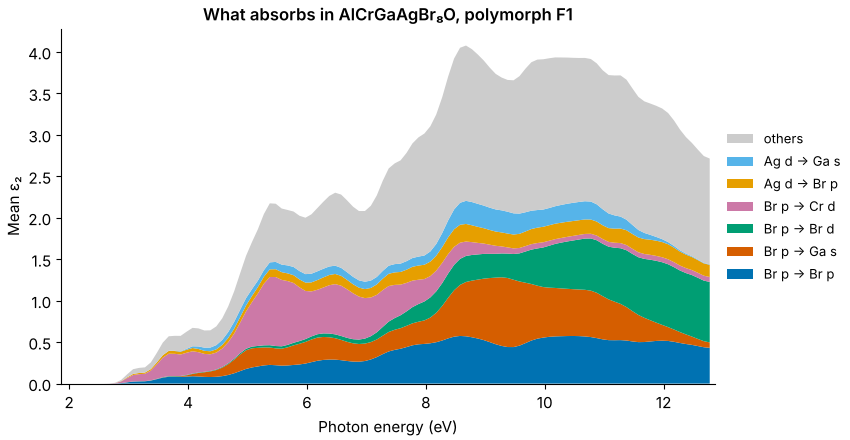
Ordering F1-20 (P1). The mean ε₂, moved up by 0.83 eV to HSE06's gap, smoothed by 0.1 eV and split by the shells on which its transitions start and end. The shares are those at the coarser mesh's points, by the states' weights in the atoms' spheres.

#### Energy loss and films

A fast electron loses energy in proportion to −Im(1/ε), which peaks at a plasmon, where ε₁ passes through zero. A peak at which ε₁ stays far from zero comes from transitions between bands, and the main plasmon can lie above the range shown. Local fields, which are left out, move such peaks, and transitions above 30 eV count here only by their static part.

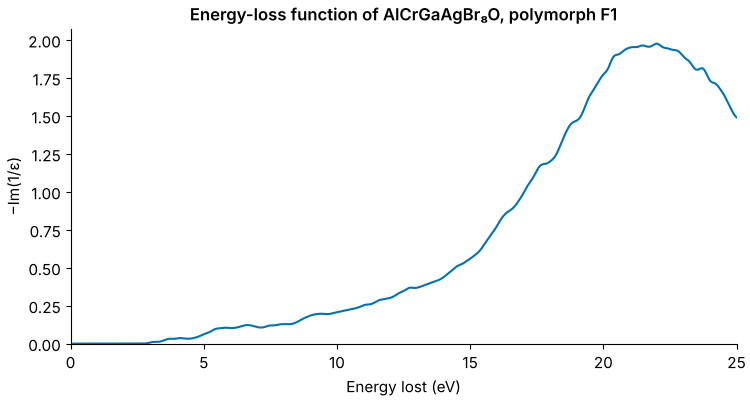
Ordering F1-20 (P1). The loss function of the mean permittivity, as fast electrons would see it at small angles, moved up by 0.83 eV to HSE06's gap, smoothed by 0.1 eV.

| Peak (eV) | −Im(1/ε) | ε₁ there | ε₂ there |
| --- | --- | --- | --- |
| 22.00 | 1.98 | 0.20 | 0.41 |

A free-standing film of thickness d passes the share |(1 − r²) e^(iδ) / (1 − r² e^(2iδ))|² of the light, with r = (√ε − 1)/(√ε + 1) and δ = 2π √ε d/λ. The table gives it in %, for the mean permittivity.

| Wavelength (nm) | 50 nm | 200 nm | 1000 nm |
| --- | --- | --- | --- |
| 193 | 12.7 | 0.0 | 0.0 |
| 248 | 32.5 | 1.8 | 0.0 |
| 355 | 55.2 | 36.3 | 2.8 |
| 405 | 59.0 | 66.9 | 15.7 |
| 486 | 68.2 | 68.4 | 99.9 |
| 589 | 74.2 | 76.3 | 67.6 |
| 656 | 77.4 | 90.5 | 84.3 |
| 1064 | 89.1 | 77.7 | 69.3 |
| 1550 | 94.4 | 69.7 | 71.8 |
| 2500 | 97.7 | 78.2 | 69.9 |

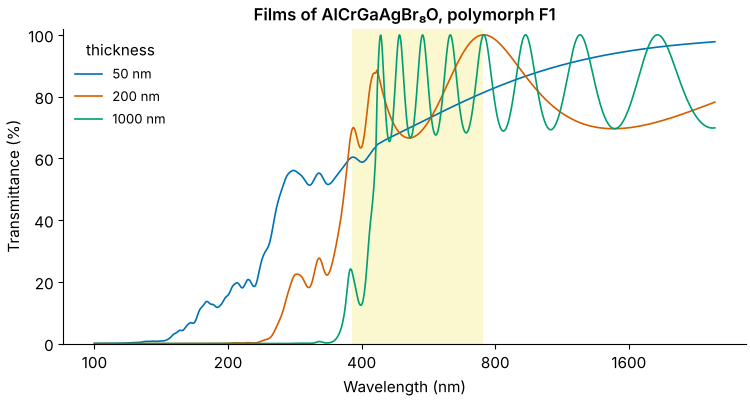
Ordering F1-20 (P1). The transmittance of free-standing films of fine grains, with their interference fringes, moved up by 0.83 eV to HSE06's gap. Yellow marks the visible range.

#### Refractive index

Under the gap the principal indices are the roots of the tensor's eigenvalues, and the birefringence is the greatest less the least. The lattice's part, which lowers the index in the infrared, is left out.

| Wavelength (nm) | Least | Middle | Greatest | Mean | Birefringence |
| --- | --- | --- | --- | --- | --- |
| 486 | 1.880 | 1.917 | 2.043 | 1.947 | 0.163 |
| 589 | 1.843 | 1.890 | 1.994 | 1.909 | 0.151 |
| 656 | 1.831 | 1.880 | 1.977 | 1.896 | 0.146 |
| 1064 | 1.804 | 1.856 | 1.940 | 1.867 | 0.136 |
| 1550 | 1.797 | 1.848 | 1.930 | 1.858 | 0.133 |
| 2500 | 1.793 | 1.845 | 1.924 | 1.854 | 0.131 |
| 5000 | 1.791 | 1.843 | 1.921 | 1.852 | 0.131 |

The Abbe number is (n₅₈₉ − 1)/(n₄₈₆ − n₆₅₆) = 0.9089/0.05058 = 18. Infrared phonons and excitons, which are missing, would both lower it.

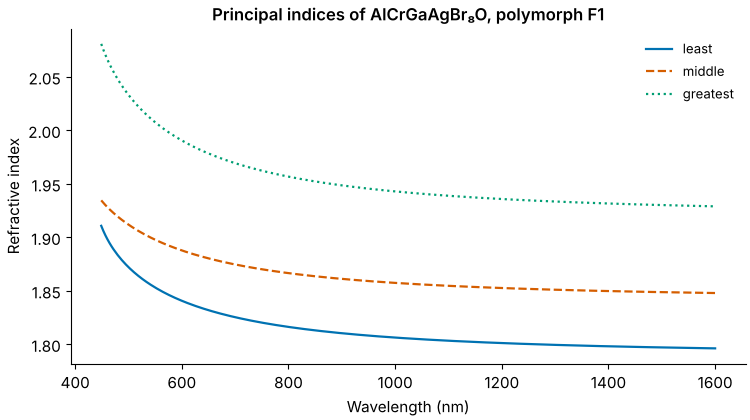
Ordering F1-20 (P1). The three principal refractive indices where the crystal doesn't absorb by direct transitions, moved up by 0.83 eV to HSE06's gap. The lattice's part is left out.

Up to 2.15 eV the mean permittivity fits Sellmeier's form n² = 2.3531 + 1.0760 λ²/(λ² − 0.05861), with λ in µm, and misses by 1.2e-04 as a root mean square. From it come the group index, n − λ dn/dλ, and the dispersion of the group velocity, λ³/(2πc²) d²n/dλ². The lattice's part, which turns the dispersion negative in the infrared, is left out.

| Wavelength (nm) | Index | Group index | Dispersion (fs²/mm) |
| --- | --- | --- | --- |
| 589 | 1.910 | 2.048 | 538 |
| 656 | 1.897 | 2.001 | 430 |
| 1064 | 1.868 | 1.901 | 200 |
| 1550 | 1.859 | 1.874 | 126 |
| 2500 | 1.855 | 1.860 | 74 |

#### As a solar absorber

A film of thickness d with a mirror behind it absorbs the share 1 − exp(−2αd) of each energy in the standard spectrum AM1.5G (ASTM G173, 1000 W/m²), which gives its short-circuit current J. Its dark current is taken as the emission of a perfect absorber with its gap of 2.8573 eV, without spin–orbit coupling, at 300 K: J₀ = 2πq (kT)³ (x² + 2x + 2) exp(−x)/(h³c²) = 3.40e-42 mA/cm², with q the electron's charge and x the gap over kT. So a weak edge lowers the current, and isn't allowed to raise the open-circuit voltage, V = kT ln(J/J₀ + 1)/q. The efficiency is the greatest power on the diode's curve, J × V × the fill factor, over the sunlight's. All the sunlight above the gap would give 2.7 mA/cm² and 6.3%, which is Shockley and Queisser's limit. Defects, reflection and transport are left out.

| Thickness (nm) | J (mA/cm²) | Share of the light above the gap (%) | V (V) | Fill factor | Efficiency (%) |
| --- | --- | --- | --- | --- | --- |
| 50 | 0.42 | 16 | 2.446 | 0.942 | 1.0 |
| 100 | 0.74 | 28 | 2.461 | 0.942 | 1.7 |
| 200 | 1.18 | 44 | 2.473 | 0.942 | 2.8 |
| 500 | 1.84 | 68 | 2.484 | 0.943 | 4.3 |
| 1000 | 2.22 | 83 | 2.489 | 0.943 | 5.2 |
| 2000 | 2.45 | 91 | 2.492 | 0.943 | 5.8 |
| 5000 | 2.59 | 96 | 2.493 | 0.943 | 6.1 |

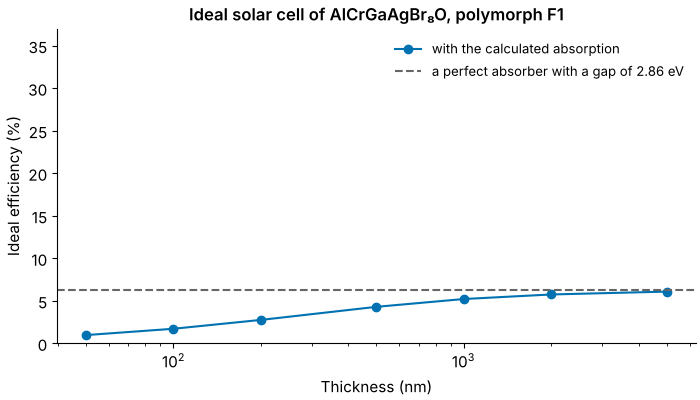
Ordering F1-20 (P1). An ideal solar cell's efficiency against the film's thickness, with two passes of the light and a perfect absorber's dark current.

#### Error bars

Each value was found again from the coarser mesh's spectrum, and with the gap raised by its own error bar. Its error bar is the root of the sum of the two changes' squares. That covers the sampling of the Brillouin zone alone. The last column has each value with r²SCAN+rVV10+U's own gap, and so shows how much it hangs on the functional. Neither covers excitons, local fields or the lattice's motion.

|  | Finer mesh | Coarser mesh | Gap raised by its error bar | ± | With no shift |
| --- | --- | --- | --- | --- | --- |
| Mean electronic permittivity after the shift | 3.429 | 3.470 | 3.428 | 0.041 | 3.702 |
| Least principal permittivity | 3.205 | 3.235 | 3.204 | 0.030 | 3.443 |
| Greatest principal permittivity | 3.689 | 3.745 | 3.688 | 0.057 | 4.016 |
| Mean index at 589 nm | 1.9089 | 1.9225 | 1.9087 | 0.0135 | – |
| Birefringence at 589 nm without local fields | 0.1508 | 0.1581 | 0.1507 | 0.0073 | – |
| Abbe number | 18.0 | 17.4 | 18.0 | 0.6 | – |
| Energy at which absorption first reaches 1 per µm (eV) | 2.999 | 2.992 | 3.001 | 0.008 | 2.210 |
| Absorption 0.5 eV above the least direct gap (1/µm) | 1.73 | 1.94 | 1.73 | 0.21 | 1.28 |
| Absorption 1 eV above the least direct gap (1/µm) | 4.75 | 3.40 | 4.76 | 1.35 | 3.68 |
| Ideal solar efficiency of a 500 nm film (%) | 4.30 | 4.40 | 4.28 | 0.11 | 15.26 |
| Ideal solar efficiency of a 2 µm film (%) | 5.75 | 5.88 | 5.74 | 0.13 | 20.29 |
| Solar limit of a perfect absorber with the same gap (%) | 6.32 | 6.32 | 6.30 | 0.02 | 22.15 |
| Reflectance at 589 nm (%) | 9.77 | 9.96 | 9.76 | 0.20 | 11.85 |

The error bar of HSE06's gaps is the 0.0018 eV between its two meshes, and covers the mesh alone.

### Means over the orderings

The weights are scaled to add to one: 0.512, 0.343 and 0.145. The spread is the weighted standard deviation, and the error bar is the weighted mean of the orderings' own.

|  | F1-7 (P-1) | F1-3 (P1) | F1-20 (P1) | Weighted mean | Spread |
| --- | --- | --- | --- | --- | --- |
| Gap in r²SCAN+rVV10+U (eV) | 2.03 | 2.03 | 2.03 | 2.03 | 0.00 |
| Least direct gap in r²SCAN+rVV10+U (eV) | 2.05 | 2.04 | 2.04 | 2.04 | 0.00 |
| Gap in HSE06 (eV) | 2.86 | 2.85 | 2.86 | 2.85 ± 0.01 | 0.00 |
| Least direct gap after the shift (eV) | 2.87 | 2.87 | 2.86 | 2.87 ± 0.01 | 0.00 |
| Change of the gap by spin–orbit coupling (eV) | -0.03 | -0.03 | -0.03 | -0.03 | 0.00 |
| Gap in HSE06 with r²SCAN+U's spin–orbit change (eV) | 2.83 | 2.82 | 2.83 | 2.83 ± 0.01 | 0.00 |
| Mean electronic permittivity after the shift | 3.43 | 3.43 | 3.43 | 3.43 ± 0.04 | 0.00 |
| Most that the missing bands could add to it, by the sum rule | 0.21 | 0.21 | 0.21 | 0.21 | 0.00 |
| Least principal permittivity | 3.21 | 3.21 | 3.20 | 3.21 ± 0.03 | 0.00 |
| Greatest principal permittivity | 3.68 | 3.68 | 3.69 | 3.68 ± 0.06 | 0.00 |
| Mean permittivity with no shift | 3.70 | 3.70 | 3.70 | 3.70 | 0.00 |
| Mean index at 589 nm | 1.909 | 1.908 | 1.909 | 1.909 ± 0.013 | 0.000 |
| Birefringence at 589 nm without local fields | 0.148 | 0.148 | 0.151 | 0.149 ± 0.007 | 0.001 |
| Abbe number | 18 | 18 | 18 | 18 ± 1 | 0 |
| Energy at which absorption first reaches 1 per µm (eV) | 3.00 | 3.00 | 3.00 | 3.00 ± 0.01 | 0.00 |
| Absorption 0.5 eV above the least direct gap (1/µm) | 1.8 | 1.8 | 1.7 | 1.8 ± 0.1 | 0.0 |
| Absorption 1 eV above the least direct gap (1/µm) | 4.9 | 4.9 | 4.8 | 4.9 ± 1.4 | 0.1 |
| Ideal solar efficiency of a 500 nm film (%) | 4.3 | 4.3 | 4.3 | 4.3 ± 0.1 | 0.0 |
| Ideal solar efficiency of a 2 µm film (%) | 5.8 | 5.7 | 5.8 | 5.8 ± 0.2 | 0.0 |
| Solar limit of a perfect absorber with the same gap (%) | 6.3 | 6.4 | 6.3 | 6.4 ± 0.1 | 0.0 |
| Reflectance at 589 nm (%) | 9.8 | 9.8 | 9.8 | 9.8 ± 0.2 | 0.0 |

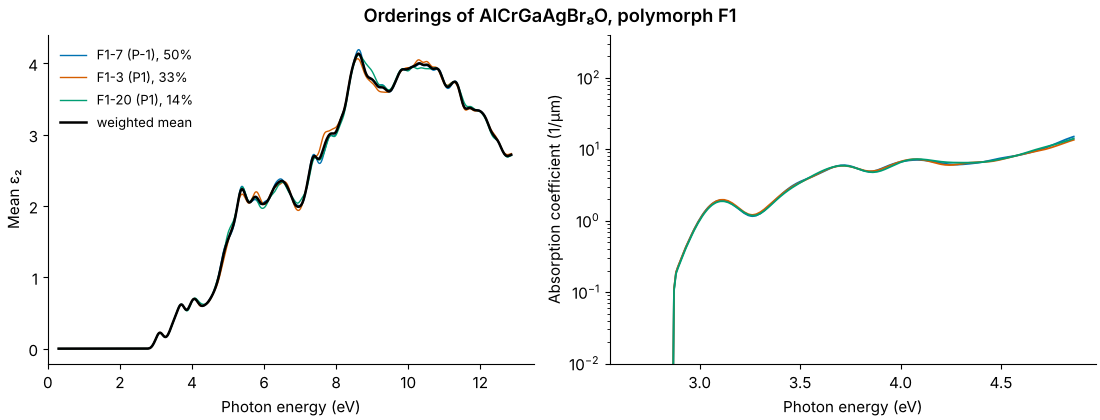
The mean ε₂ of each ordering, with the weight that it stands for at 300 K, and their weighted mean, smoothed by 0.05 eV (left), and each one's absorption near its edge (right). Any shift is each ordering's own.

### Limits

The shift rests on HSE06. Another hybrid can give another gap, which the error bars don't cover.

Local fields differ between the axes, so they can change the birefringence by far more than its error bar here. A self-consistent response to a field includes them, and this spectrum doesn't.

Gaussians at a few k-points give the absorption just above the edge as separate bumps, and what they spill under the least direct gap is cut from ε₂ but kept in ε₁. So the onset and any thin film's efficiency are rough.

Transitions within an open shell (d–d or f–f), which are weak but can set a crystal's colour, aren't described by independent electrons. Nor are the multiplets and the pull of a hole left in such a shell, so an edge that starts on one is rough.



Further known sources of error: the limited number of empty bands.

## Carrier masses and polarons

The bands are VASP's, in r²SCAN, with a Hubbard U where the polymorph has one.

### Carrier masses and polarons of AlCrGaAgBr8O (F1)

The values are means over the orderings F1-1 (3%), F1-7 (50%) and F1-3 (33%), by the shares that they stand for at 300 K. The other 14% of the polymorph is left out, and may differ. Each is treated as a perfect crystal, so the scattering by disorder among them is left out.

### Ordering F1-1

#### The bands

The cell, in Å, is the one relaxed in r²SCAN+rVV10, with 26 atoms. Tensors below are in its Cartesian frame, directions in square brackets are the nearest short multiples of its vectors, within 8°, and k-points are fractions of its reciprocal vectors.

```
    7.6997    -0.0076    -0.0095
    2.8756     7.9570    -0.0003
    3.6214     2.6799    12.4682
```

The density was found in r²SCAN+U without spin–orbit coupling, in VASP, with plane waves to 500 eV on a 4×4×2 mesh. rVV10, which serves the forces, is left out. U − J is 2.3 eV on Cr d, as fixed by matching HSE06's moment in this compound. The moments were started parallel, as in the lowest of the calculated orders that fit this cell, and the cell ended with 6.0 μB. That state is kept at every temperature. That parts the two spins' edges by 57 meV for holes and over 1.2 eV for electrons. Once heat disorders the moments both spins would count alike, which can double a band's effective density of states and add up to (k/e) ln 2 to the size of its Seebeck coefficient.

VASP printed these iterations, with the energy, its change and the residuals:

```
       N       E                     dE             d eps       ncg     rms          rms(c)
DAV:   1     0.246342681105E+04    0.24634E+04   -0.10035E+05 14010   0.138E+03
DAV:   2     0.280546806250E+01   -0.24606E+04   -0.23165E+04 18480   0.620E+02
DAV:   3    -0.405026236556E+03   -0.40783E+03   -0.39471E+03 21720   0.249E+02
DAV:   4    -0.434432800408E+03   -0.29407E+02   -0.28626E+02 21570   0.683E+01
DAV:   5    -0.436059318208E+03   -0.16265E+01   -0.16016E+01 20430   0.168E+01
DAV:   6    -0.436194378919E+03   -0.13506E+00   -0.13413E+00 21315   0.484E+00    0.349E+01
DAV:   7    -0.359905199908E+03    0.76289E+02   -0.10862E+02 21015   0.685E+01    0.160E+01
DAV:   8    -0.360620579423E+03   -0.71538E+00   -0.85013E+00 22950   0.180E+01    0.125E+01
DAV:   9    -0.360794081001E+03   -0.17350E+00   -0.23910E+00 23280   0.127E+01    0.761E+00
DAV:  10    -0.360973063712E+03   -0.17898E+00   -0.13643E+00 22695   0.799E+00    0.348E+00
DAV:  11    -0.361084787289E+03   -0.11172E+00   -0.34548E-01 20985   0.376E+00    0.178E+00
DAV:  12    -0.361087849847E+03   -0.30626E-02   -0.43096E-02 18900   0.914E-01    0.183E+00
DAV:  13    -0.361089796490E+03   -0.19466E-02   -0.17834E-02 23805   0.998E-01    0.238E+00
DAV:  14    -0.361096699394E+03   -0.69029E-02   -0.89792E-02 22275   0.308E+00    0.122E+00
DAV:  15    -0.361114941310E+03   -0.18242E-01   -0.82476E-02 21825   0.122E+00    0.134E+00
DAV:  16    -0.361109517590E+03    0.54237E-02   -0.58742E-03 22350   0.458E-01    0.141E+00
DAV:  17    -0.361110586007E+03   -0.10684E-02   -0.95218E-04 20445   0.157E-01    0.144E+00
DAV:  18    -0.361111287210E+03   -0.70120E-03   -0.70132E-04 21705   0.188E-01    0.133E+00
DAV:  19    -0.361092971932E+03    0.18315E-01   -0.24983E-02 22455   0.155E+00    0.684E-01
DAV:  20    -0.361091302298E+03    0.16696E-02   -0.17055E-02 20010   0.549E-01    0.458E-01
DAV:  21    -0.361091254718E+03    0.47580E-04   -0.98076E-04 18675   0.144E-01    0.361E-01
DAV:  22    -0.361091540224E+03   -0.28551E-03   -0.20389E-04 15675   0.175E-01    0.282E-01
DAV:  23    -0.361091308477E+03    0.23175E-03   -0.10435E-03 20265   0.268E-01    0.229E-01
DAV:  24    -0.361091028623E+03    0.27985E-03   -0.64202E-04 21240   0.166E-01    0.231E-01
DAV:  25    -0.361091064101E+03   -0.35478E-04   -0.13451E-04 12210   0.492E-02    0.165E-01
DAV:  26    -0.361091172637E+03   -0.10854E-03   -0.27608E-04 18060   0.101E-01    0.284E-02
DAV:  27    -0.361091211633E+03   -0.38995E-04   -0.88914E-05 11910   0.581E-02    0.594E-02
DAV:  28    -0.361091187530E+03    0.24103E-04   -0.30429E-05 10155   0.560E-02    0.332E-02
DAV:  29    -0.361091188015E+03   -0.48430E-06   -0.24293E-05  9570   0.419E-02
   1 F= -.36109119E+03 E0= -.36109119E+03  d E =-.497182E-17  mag=     6.0001
```

Transport needs the bands' slopes within a few kT of each edge, which a uniform mesh smooths over where a valley is narrow. So the levels were found on a 6×6×4 mesh. No band bends sharply enough near an edge to need a finer spacing there. The mesh has 76 distinct k-points. 35 valence and 4 conduction levels come within 1.2 eV of the edges, and BoltzTraP2 fitted each by a Fourier series that reaches 92 Å in real space.

These are the levels in eV that VASP returned at those k-points, beginning with the nearest to either edge. V1 is the highest valence level and C1 the lowest conduction level.

| k | V3 | V2 | V1 | C1 | C2 | C3 |
| --- | --- | --- | --- | --- | --- | --- |
| (0.5, 0, 0) | −0.1697 | −0.1656 | −0.1233 | 1.9955 | 2.1031 | 2.6593 |
| (0, 0, 0) | −0.1010 | −0.0901 | −0.0445 | 2.0250 | 2.0788 | 2.6771 |
| (0.5, 0, 0.25) | −0.1828 | −0.1542 | −0.1267 | 1.9977 | 2.1020 | 2.6613 |
| (0.5, 0, 0.5) | −0.1904 | −0.1489 | −0.1310 | 1.9998 | 2.1009 | 2.6637 |
| (0, 0.167, 0) | −0.1032 | −0.0890 | −0.0499 | 2.0623 | 2.1081 | 2.6773 |
| (0, 0, 0.25) | −0.1116 | −0.0837 | −0.0526 | 2.0236 | 2.0779 | 2.6779 |
| (0.333, 0, 0) | −0.1658 | −0.1546 | −0.1013 | 2.0040 | 2.0988 | 2.6567 |
| (0.333, 0, 0.25) | −0.1706 | −0.1509 | −0.1142 | 2.0050 | 2.0982 | 2.6648 |
| (0.333, 0, −0.25) | −0.1705 | −0.1573 | −0.1020 | 2.0056 | 2.0963 | 2.6604 |
| (0.333, 0, 0.5) | −0.1779 | −0.1503 | −0.1159 | 2.0066 | 2.0957 | 2.6672 |
| (0, 0.167, −0.25) | −0.1108 | −0.0828 | −0.0557 | 2.0610 | 2.1070 | 2.6769 |
| (0, 0.167, 0.25) | −0.1130 | −0.0832 | −0.0575 | 2.0616 | 2.1107 | 2.6759 |
| (0, 0.333, 0) | −0.1081 | −0.0833 | −0.0593 | 2.1277 | 2.1744 | 2.6744 |
| (0, 0.333, 0.25) | −0.1147 | −0.0806 | −0.0610 | 2.1315 | 2.1757 | 2.6760 |
| (0, 0.5, 0.5) | −0.1193 | −0.0766 | −0.0624 | 2.1625 | 2.2140 | 2.6757 |
| (0.167, 0, −0.25) | −0.1298 | −0.1208 | −0.0624 | 2.0184 | 2.0847 | 2.6699 |
| (0.5, 0.167, 0.25) | −0.1824 | −0.1588 | −0.1325 | 2.0142 | 2.1602 | 2.6548 |
| (0.167, 0, 0) | −0.1306 | −0.1182 | −0.0633 | 2.0182 | 2.0872 | 2.6690 |
| (0, 0.333, −0.25) | −0.1129 | −0.0769 | −0.0634 | 2.1267 | 2.1766 | 2.6726 |
| (0, 0.333, 0.5) | −0.1210 | −0.0754 | −0.0642 | 2.1303 | 2.1781 | 2.6741 |
| (0.5, 0.167, 0.5) | −0.1872 | −0.1562 | −0.1326 | 2.0153 | 2.1609 | 2.6625 |
| (0, 0.5, 0) | −0.1110 | −0.0790 | −0.0645 | 2.1527 | 2.2154 | 2.6720 |
| (0.167, −0.167, −0.25) | −0.1308 | −0.1220 | −0.0645 | 2.0630 | 2.1156 | 2.6710 |
| (0, 0, 0.5) | −0.1253 | −0.0735 | −0.0646 | 2.0223 | 2.0770 | 2.6780 |
| (0, 0.5, 0.25) | −0.1151 | −0.0766 | −0.0647 | 2.1575 | 2.2148 | 2.6738 |
| (0.5, 0.167, 0) | −0.1840 | −0.1486 | −0.1294 | 2.0158 | 2.1574 | 2.6514 |
| (0.333, 0.167, 0.25) | −0.1773 | −0.1613 | −0.1256 | 2.0165 | 2.1576 | 2.6590 |
| (0.333, 0.167, 0.5) | −0.1825 | −0.1610 | −0.1229 | 2.0167 | 2.1577 | 2.6704 |
| (0.5, 0.167, −0.25) | −0.1856 | −0.1477 | −0.1291 | 2.0169 | 2.1581 | 2.6587 |
| (0.167, 0, 0.25) | −0.1383 | −0.1125 | −0.0806 | 2.0174 | 2.0864 | 2.6760 |
| (0.167, −0.167, 0) | −0.1291 | −0.1212 | −0.0665 | 2.0642 | 2.1146 | 2.6743 |
| (0.167, 0, 0.5) | −0.1429 | −0.1128 | −0.0786 | 2.0177 | 2.0839 | 2.6756 |
| (0.333, 0.167, 0) | −0.1810 | −0.1645 | −0.1131 | 2.0181 | 2.1543 | 2.6563 |
| (0.333, 0.167, −0.25) | −0.1805 | −0.1669 | −0.1108 | 2.0183 | 2.1545 | 2.6666 |
| (0.167, −0.333, −0.25) | −0.1310 | −0.1264 | −0.0673 | 2.1169 | 2.2010 | 2.6752 |
| (0.167, 0.167, −0.25) | −0.1287 | −0.1260 | −0.0686 | 2.0361 | 2.1329 | 2.6756 |
| (0.167, 0.5, −0.25) | −0.1305 | −0.1262 | −0.0690 | 2.1334 | 2.2470 | 2.6721 |
| (0, 0.167, 0.5) | −0.1242 | −0.0704 | −0.0701 | 2.0603 | 2.1095 | 2.6753 |
| (0.167, 0.167, 0) | −0.1277 | −0.1243 | −0.0723 | 2.0370 | 2.1328 | 2.6702 |
| (0.167, 0.333, −0.25) | −0.1318 | −0.1211 | −0.0728 | 2.0964 | 2.2101 | 2.6748 |
| (0.167, 0.5, 0.5) | −0.1413 | −0.1155 | −0.0739 | 2.1354 | 2.2440 | 2.6747 |
| (0.167, −0.333, 0) | −0.1294 | −0.1269 | −0.0752 | 2.1138 | 2.2019 | 2.6711 |
| (0.167, −0.333, 0.5) | −0.1380 | −0.1182 | −0.0752 | 2.1145 | 2.2010 | 2.6755 |
| (0.167, −0.167, 0.5) | −0.1399 | −0.1137 | −0.0788 | 2.0617 | 2.1139 | 2.6715 |
| (0.167, 0.5, 0) | −0.1338 | −0.1214 | −0.0790 | 2.1305 | 2.2459 | 2.6698 |
| (0.167, 0.333, 0) | −0.1323 | −0.1191 | −0.0803 | 2.0976 | 2.2053 | 2.6714 |
| (0.167, 0.333, 0.5) | −0.1464 | −0.1098 | −0.0807 | 2.0973 | 2.2110 | 2.6753 |
| (0.167, −0.167, 0.25) | −0.1379 | −0.1109 | −0.0824 | 2.0629 | 2.1128 | 2.6740 |
| (0.167, 0.167, 0.5) | −0.1453 | −0.1141 | −0.0830 | 2.0346 | 2.1359 | 2.6788 |
| (0.333, −0.167, −0.25) | −0.1604 | −0.1594 | −0.1037 | 2.0341 | 2.1437 | 2.6680 |
| (0.333, −0.167, 0.5) | −0.1768 | −0.1509 | −0.1167 | 2.0343 | 2.1436 | 2.6687 |
| (0.167, 0.167, 0.25) | −0.1418 | −0.1099 | −0.0900 | 2.0355 | 2.1358 | 2.6732 |
| (0.333, −0.167, 0) | −0.1595 | −0.1513 | −0.1037 | 2.0364 | 2.1419 | 2.6646 |
| (0.333, −0.167, 0.25) | −0.1722 | −0.1441 | −0.1157 | 2.0366 | 2.1419 | 2.6656 |
| (0.167, −0.333, 0.25) | −0.1430 | −0.1087 | −0.0889 | 2.1113 | 2.2019 | 2.6718 |
| (0.167, 0.5, 0.25) | −0.1463 | −0.1049 | −0.0900 | 2.1325 | 2.2430 | 2.6724 |
| (0.167, 0.333, 0.25) | −0.1447 | −0.1008 | −0.0954 | 2.0986 | 2.2062 | 2.6719 |
| (0.333, −0.333, −0.25) | −0.1732 | −0.1578 | −0.1078 | 2.0823 | 2.2389 | 2.6637 |
| (0.333, −0.333, 0) | −0.1735 | −0.1567 | −0.1110 | 2.0820 | 2.2406 | 2.6609 |
| (0.5, 0.333, 0.5) | −0.1880 | −0.1585 | −0.1370 | 2.0624 | 2.2591 | 2.6612 |
| (0.5, 0.333, −0.25) | −0.1991 | −0.1616 | −0.1360 | 2.0628 | 2.2597 | 2.6644 |
| (0.5, 0.333, 0.25) | −0.1964 | −0.1576 | −0.1391 | 2.0634 | 2.2560 | 2.6551 |
| (0.5, 0.333, 0) | −0.2024 | −0.1603 | −0.1385 | 2.0637 | 2.2566 | 2.6582 |
| (0.333, 0.5, −0.25) | −0.1888 | −0.1693 | −0.1152 | 2.1026 | 2.2861 | 2.6678 |
| (0.333, −0.333, 0.5) | −0.1829 | −0.1526 | −0.1182 | 2.0803 | 2.2408 | 2.6678 |
| (0.333, 0.333, −0.25) | −0.1845 | −0.1722 | −0.1225 | 2.0697 | 2.2463 | 2.6729 |
| (0.333, 0.333, 0.5) | −0.1893 | −0.1549 | −0.1289 | 2.0698 | 2.2462 | 2.6695 |
| (0.333, 0.333, 0) | −0.1823 | −0.1751 | −0.1281 | 2.0709 | 2.2432 | 2.6646 |
| (0.333, 0.333, 0.25) | −0.1847 | −0.1585 | −0.1345 | 2.0709 | 2.2431 | 2.6615 |
| (0.333, 0.5, 0) | −0.1871 | −0.1703 | −0.1209 | 2.1018 | 2.2873 | 2.6658 |
| (0.333, −0.333, 0.25) | −0.1800 | −0.1505 | −0.1212 | 2.0800 | 2.2425 | 2.6650 |
| (0.333, 0.5, 0.5) | −0.1912 | −0.1542 | −0.1227 | 2.1030 | 2.2841 | 2.6668 |
| (0.333, 0.5, 0.25) | −0.1867 | −0.1568 | −0.1285 | 2.1022 | 2.2853 | 2.6647 |
| (0.5, 0.5, 0) | −0.2049 | −0.1734 | −0.1451 | 2.0894 | 2.3036 | 2.6649 |
| (0.5, 0.5, 0.25) | −0.1971 | −0.1650 | −0.1420 | 2.0896 | 2.3026 | 2.6631 |
| (0.5, 0.5, 0.5) | −0.1882 | −0.1576 | −0.1391 | 2.0898 | 2.3016 | 2.6614 |

BoltzTraP2 returned −0.0445 eV for the valence band's top and 1.9955 eV for the conduction band's bottom. Their difference is a gap of 2.040 eV, against 1.845 eV in the run that relaxed the cell, which had rVV10 and other settings, and no Hubbard term. The gap is left as it is, with no hybrid's correction.

A series can swing between its points, so 40 further k-points beside the edges were calculated and kept out of the fit:

| k | V1 calculated | V1 fitted | C1 calculated | C1 fitted |
| --- | --- | --- | --- | --- |
| (0.005, −0.012, −0.011) | −0.0445 | −0.0446 | 2.0252 | 2.0252 |
| (−0.026, −0.009, 0.028) | −0.0448 | −0.0448 | 2.0247 | 2.0247 |
| (−0.016, 0.032, −0.071) | −0.0458 | −0.0459 | 2.0267 | 2.0267 |
| (−0.068, 0.059, 0.057) | −0.0475 | −0.0474 | 2.0324 | 2.0320 |
| (0.005, −0.012, 0.239) | −0.0522 | −0.0521 | 2.0239 | 2.0239 |
| (−0.026, −0.009, 0.278) | −0.0524 | −0.0534 | 2.0231 | 2.0232 |
| (−0.016, 0.032, 0.179) | −0.0487 | −0.0486 | 2.0262 | 2.0261 |
| (−0.068, 0.059, 0.307) | −0.0545 | −0.0573 | 2.0313 | 2.0308 |
| (0.005, 0.155, −0.011) | −0.0492 | −0.0492 | 2.0570 | 2.0571 |
| (−0.026, 0.158, 0.028) | −0.0495 | −0.0496 | 2.0621 | 2.0616 |
| (−0.016, 0.199, −0.071) | −0.0522 | −0.0522 | 2.0774 | 2.0767 |
| (−0.068, 0.226, 0.057) | −0.0548 | −0.0548 | 2.0935 | 2.0919 |
| (0.005, 0.155, 0.239) | −0.0572 | −0.0570 | 2.0563 | 2.0564 |
| (−0.026, 0.158, 0.278) | −0.0564 | −0.0576 | 2.0613 | 2.0607 |
| (−0.016, 0.199, 0.179) | −0.0544 | −0.0545 | 2.0777 | 2.0774 |
| (−0.068, 0.226, 0.307) | −0.0577 | −0.0597 | 2.0934 | 2.0916 |
| (0.005, 0.155, −0.261) | −0.0553 | −0.0556 | 2.0556 | 2.0559 |
| (−0.026, 0.158, −0.222) | −0.0562 | −0.0557 | 2.0610 | 2.0604 |
| (−0.016, 0.199, −0.321) | −0.0628 | −0.0629 | 2.0760 | 2.0753 |
| (−0.068, 0.226, −0.193) | −0.0640 | −0.0638 | 2.0914 | 2.0898 |
| (0.338, −0.012, −0.011) | −0.1017 | −0.1017 | 2.0047 | 2.0046 |
| (0.307, −0.009, 0.028) | −0.0962 | −0.0965 | 2.0072 | 2.0073 |
| (0.317, 0.032, −0.071) | −0.0969 | −0.0966 | 2.0038 | 2.0040 |
| (0.265, 0.059, 0.057) | −0.0914 | −0.0920 | 2.0072 | 2.0075 |
| (0.338, −0.012, 0.239) | −0.1139 | −0.1141 | 2.0060 | 2.0058 |
| (0.307, −0.009, 0.278) | −0.1110 | −0.1109 | 2.0083 | 2.0083 |
| (0.317, 0.032, 0.179) | −0.1088 | −0.1092 | 2.0032 | 2.0035 |
| (0.265, 0.059, 0.307) | −0.1083 | −0.1071 | 2.0067 | 2.0072 |
| (−0.495, −0.012, −0.011) | −0.1233 | −0.1234 | 1.9956 | 1.9956 |
| (0.474, −0.009, 0.028) | −0.1227 | −0.1228 | 1.9960 | 1.9960 |
| (0.484, 0.032, −0.071) | −0.1234 | −0.1234 | 1.9966 | 1.9965 |
| (0.432, 0.059, 0.057) | −0.1222 | −0.1219 | 1.9974 | 1.9976 |
| (−0.495, −0.012, 0.239) | −0.1263 | −0.1262 | 1.9979 | 1.9978 |
| (0.474, −0.009, 0.278) | −0.1276 | −0.1275 | 1.9986 | 1.9986 |
| (0.484, 0.032, 0.179) | −0.1260 | −0.1259 | 1.9966 | 1.9967 |
| (0.432, 0.059, 0.307) | −0.1292 | −0.1284 | 1.9985 | 1.9988 |
| (−0.495, −0.012, 0.489) | −0.1310 | −0.1310 | 1.9999 | 1.9998 |
| (0.474, −0.009, −0.472) | −0.1304 | −0.1305 | 2.0001 | 2.0000 |
| (0.484, 0.032, 0.429) | −0.1308 | −0.1308 | 1.9995 | 1.9995 |
| (0.432, 0.059, −0.443) | −0.1284 | −0.1279 | 2.0007 | 2.0009 |

Over all the bands, weighted by how near each level is to its edge, the root mean square miss is 0.9 meV. The series doesn't overshoot the calculated edges.

#### Valleys and band edges

A valley is a minimum of a band's distance from the gap. Minima with a barrier of under 15 meV between them count as one valley, which is placed at a point of symmetry if it holds one, and its depth is that of its lowest point. These lie within 0.3 eV of their edge. Copies are those that symmetry makes, less any that are joined in that way, and more copies or bands hold more carriers at the same energy. Each band here holds one electron to a cell, since the two spins are counted apart.

| Carriers | k | Depth (eV) | Copies | Bands |
| --- | --- | --- | --- | --- |
| holes | (0, 0, 0) | 0.000 | 1 | 1 |
| holes | (0, 0, 0.5) | 0.026 | 1 | 1 |
| holes | (0, 0, 0) | 0.056 | 1 | 1 |
| holes | (0, 0, 0.5) | 0.094 | 1 | 1 |
| holes | (0.5, 0, 0) | 0.125 | 1 | 1 |
| holes | (0.5, 0, 0.5) | 0.195 | 1 | 1 |
| holes | (0.3, −0.458, 0.5) | 0.205 | 2 | 1 |
| holes | (0.5, 0, 0) | 0.270 | 1 | 1 |
| electrons | (0.5, 0, 0) | 0.000 | 1 | 1 |
| electrons | (0, 0, 0.5) | 0.082 | 1 | 1 |

The highest valence band is 0.10 eV wide among the calculated points, and the lowest conduction band 0.17 eV.

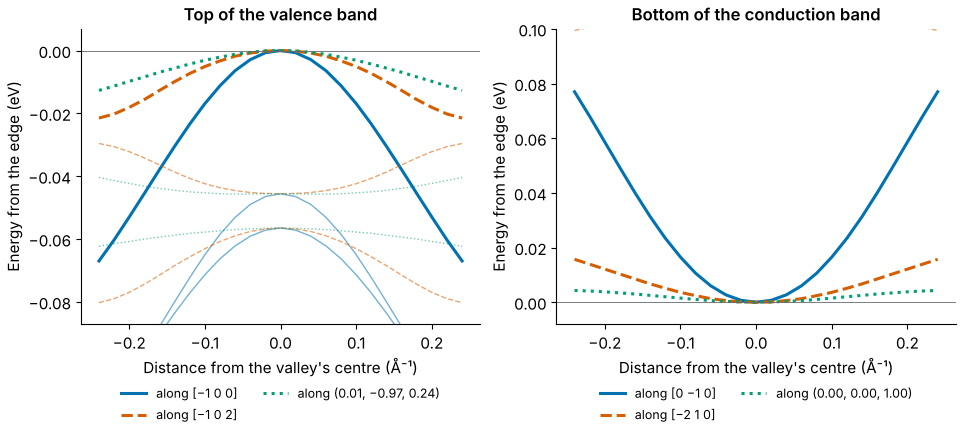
The interpolated bands of ordering F1-1 of AlCrGaAgBr8O (F1) near each edge, in r²SCAN+U, along the three principal axes of that side's conductivity. Thick lines are the band at the edge, and thin ones any of the next three that come into view. The two panels have their own scales.

The band at the holes' edge, in eV from that edge, through k = (0, 0, 0):

| Distance (Å⁻¹) | Along [−1 0 0] | Along [−1 0 2] | Along (0.01, −0.97, 0.24) |
| --- | --- | --- | --- |
| −0.24 | −0.0670 | −0.0215 | −0.0127 |
| −0.22 | −0.0603 | −0.0202 | −0.0113 |
| −0.20 | −0.0530 | −0.0181 | −0.0098 |
| −0.18 | −0.0455 | −0.0156 | −0.0084 |
| −0.16 | −0.0379 | −0.0127 | −0.0069 |
| −0.14 | −0.0305 | −0.0099 | −0.0056 |
| −0.12 | −0.0234 | −0.0073 | −0.0043 |
| −0.10 | −0.0169 | −0.0051 | −0.0031 |
| −0.08 | −0.0112 | −0.0033 | −0.0021 |
| −0.06 | −0.0064 | −0.0018 | −0.0012 |
| −0.04 | −0.0029 | −0.0008 | −0.0006 |
| −0.02 | −0.0007 | −0.0002 | −0.0001 |
| 0.00 | 0.0000 | 0.0000 | 0.0000 |
| 0.02 | −0.0007 | −0.0002 | −0.0001 |
| 0.04 | −0.0029 | −0.0008 | −0.0006 |
| 0.06 | −0.0064 | −0.0018 | −0.0012 |
| 0.08 | −0.0112 | −0.0033 | −0.0021 |
| 0.10 | −0.0169 | −0.0051 | −0.0031 |
| 0.12 | −0.0234 | −0.0073 | −0.0043 |
| 0.14 | −0.0305 | −0.0099 | −0.0056 |
| 0.16 | −0.0379 | −0.0127 | −0.0069 |
| 0.18 | −0.0455 | −0.0156 | −0.0084 |
| 0.20 | −0.0530 | −0.0181 | −0.0098 |
| 0.22 | −0.0603 | −0.0202 | −0.0113 |
| 0.24 | −0.0670 | −0.0215 | −0.0127 |

Its rise is its mean move away from the gap at ±0.04 Å⁻¹, and a parabola has m/mₑ = 3.81 eV Å² × k² over that rise. These masses are the fitted series' at this one point, and the next section's average over all the warm carriers. A rise that is smaller than the fit's miss of 0.9 meV gives only a rough one.

| Along | Rise (meV) | Mass (mₑ) |
| --- | --- | --- |
| [−1 0 0] | 2.90 | 2.1 |
| [−1 0 2] | 0.80 | 7.6 |
| (0.01, −0.97, 0.24) | 0.60 | 10 |

The band at the electrons' edge, in eV from that edge, through k = (0.5, 0, 0):

| Distance (Å⁻¹) | Along [0 −1 0] | Along [−2 1 0] | Along (0.00, 0.00, 1.00) |
| --- | --- | --- | --- |
| −0.24 | 0.0770 | 0.0157 | 0.0043 |
| −0.22 | 0.0680 | 0.0139 | 0.0041 |
| −0.20 | 0.0586 | 0.0121 | 0.0038 |
| −0.18 | 0.0492 | 0.0103 | 0.0034 |
| −0.16 | 0.0400 | 0.0085 | 0.0030 |
| −0.14 | 0.0313 | 0.0067 | 0.0025 |
| −0.12 | 0.0234 | 0.0051 | 0.0020 |
| −0.10 | 0.0165 | 0.0036 | 0.0015 |
| −0.08 | 0.0106 | 0.0024 | 0.0010 |
| −0.06 | 0.0060 | 0.0013 | 0.0006 |
| −0.04 | 0.0027 | 0.0006 | 0.0003 |
| −0.02 | 0.0007 | 0.0001 | 0.0001 |
| 0.00 | 0.0000 | 0.0000 | 0.0000 |
| 0.02 | 0.0007 | 0.0001 | 0.0001 |
| 0.04 | 0.0027 | 0.0006 | 0.0003 |
| 0.06 | 0.0060 | 0.0013 | 0.0006 |
| 0.08 | 0.0106 | 0.0024 | 0.0010 |
| 0.10 | 0.0165 | 0.0036 | 0.0015 |
| 0.12 | 0.0234 | 0.0051 | 0.0020 |
| 0.14 | 0.0313 | 0.0067 | 0.0025 |
| 0.16 | 0.0400 | 0.0085 | 0.0030 |
| 0.18 | 0.0492 | 0.0103 | 0.0034 |
| 0.20 | 0.0586 | 0.0121 | 0.0038 |
| 0.22 | 0.0680 | 0.0139 | 0.0041 |
| 0.24 | 0.0770 | 0.0157 | 0.0043 |

Its rises and masses are found in the same way. A rise that is smaller than the fit's miss gives only a rough mass.

| Along | Rise (meV) | Mass (mₑ) |
| --- | --- | --- |
| [0 −1 0] | 2.70 | 2.3 |
| [−2 1 0] | 0.60 | 10 |
| (0.00, 0.00, 1.00) | 0.30 | 20 |

#### Effective masses

The mass that counts for conduction averages over every valley and band that the carriers occupy. With one time τ between collisions, σ = ne²τ/m, so the calculated σ/τ and n give the tensor 1/m without any knowledge of τ.

For holes at 300 K, BoltzTraP2 returned these densities and conductivities, with σ/τ in 10¹⁶ S/(m s):

| Fermi level into the band (eV) | Holes per cm³ | xx | xy | xz | yy | yz | zz |
| --- | --- | --- | --- | --- | --- | --- | --- |
| −0.270 | 1.23×10¹⁶ | 0.0084 | 0.0002 | 0.0006 | 0.0004 | 0.0002 | 0.0011 |
| −0.250 | 2.67×10¹⁶ | 0.0182 | 0.0005 | 0.0013 | 0.0008 | 0.0005 | 0.0025 |
| −0.230 | 5.80×10¹⁶ | 0.0395 | 0.0011 | 0.0028 | 0.0017 | 0.0010 | 0.0054 |
| −0.210 | 1.26×10¹⁷ | 0.0855 | 0.0025 | 0.0061 | 0.0036 | 0.0022 | 0.0116 |
| −0.190 | 2.72×10¹⁷ | 0.1854 | 0.0053 | 0.0131 | 0.0079 | 0.0048 | 0.0252 |
| −0.170 | 5.90×10¹⁷ | 0.4017 | 0.0116 | 0.0284 | 0.0171 | 0.0103 | 0.0545 |
| −0.150 | 1.28×10¹⁸ | 0.8701 | 0.0250 | 0.0616 | 0.0370 | 0.0223 | 0.1181 |
| −0.130 | 2.77×10¹⁸ | 1.8834 | 0.0541 | 0.1331 | 0.0801 | 0.0483 | 0.2555 |
| −0.110 | 5.98×10¹⁸ | 4.0698 | 0.1165 | 0.2867 | 0.1728 | 0.1042 | 0.5514 |
| −0.090 | 1.29×10¹⁹ | 8.7627 | 0.2491 | 0.6137 | 0.3708 | 0.2237 | 1.1837 |
| −0.070 | 2.76×10¹⁹ | 18.7236 | 0.5243 | 1.2951 | 0.7865 | 0.4744 | 2.5134 |
| −0.050 | 5.85×10¹⁹ | 39.3830 | 1.0688 | 2.6549 | 1.6301 | 0.9833 | 5.2194 |

Between those rows, the 1.0×10¹⁷ holes per cm³ of a net doping of 10¹⁷ have this σ/τ, in the same unit:

```
    0.068087     0.001962     0.004821
    0.001962     0.002900     0.001749
    0.004821     0.001749     0.009248
```

Dividing by ne²/mₑ = 0.2818, also in that unit, gives 1/m in 1/mₑ:

```
    0.24162     0.00696     0.01711
    0.00696     0.01029     0.00621
    0.01711     0.00621     0.03282
```

Its principal masses are 4.1 along [1 0 0], over 30 along [−1 0 2] and over 30 along (−0.01, 0.97, −0.24). The conductivity mass of grains side by side is their harmonic mean, 10.5 mₑ. The Fermi level lies 0.216 eV from the edge, inside the gap, where one parabolic band of free electrons would hold 5.92×10¹⁵ per cm³. The density-of-states mass is therefore (1.00×10¹⁷/5.92×10¹⁵)^(2/3) = 6.58 mₑ.

With four different tenths of the k-points left out of the fit, though never the two at the edges, the conductivity mass is 10.79, 10.53, 10.70 and 10.59. Its largest change, 0.25 mₑ, is taken as the error from the sampling.

For electrons at 300 K, BoltzTraP2 returned these densities and conductivities, with σ/τ in 10¹⁶ S/(m s):

| Fermi level into the band (eV) | Electrons per cm³ | xx | xy | xz | yy | yz | zz |
| --- | --- | --- | --- | --- | --- | --- | --- |
| −0.260 | 1.11×10¹⁶ | 0.0033 | 0.0038 | 0.0000 | 0.0097 | 0.0000 | 0.0000 |
| −0.240 | 2.40×10¹⁶ | 0.0071 | 0.0082 | 0.0000 | 0.0211 | 0.0000 | 0.0000 |
| −0.220 | 5.20×10¹⁶ | 0.0154 | 0.0178 | 0.0000 | 0.0457 | −0.0001 | 0.0001 |
| −0.200 | 1.13×10¹⁷ | 0.0334 | 0.0385 | 0.0000 | 0.0991 | −0.0002 | 0.0002 |
| −0.180 | 2.44×10¹⁷ | 0.0723 | 0.0834 | −0.0001 | 0.2148 | −0.0004 | 0.0005 |
| −0.160 | 5.29×10¹⁷ | 0.1566 | 0.1807 | −0.0001 | 0.4653 | −0.0009 | 0.0011 |
| −0.140 | 1.15×10¹⁸ | 0.3389 | 0.3911 | −0.0003 | 1.0073 | −0.0020 | 0.0023 |
| −0.120 | 2.48×10¹⁸ | 0.7321 | 0.8452 | −0.0006 | 2.1777 | −0.0042 | 0.0049 |
| −0.100 | 5.34×10¹⁸ | 1.5757 | 1.8200 | −0.0012 | 4.6936 | −0.0090 | 0.0106 |
| −0.080 | 1.15×10¹⁹ | 3.3642 | 3.8895 | −0.0026 | 10.0506 | −0.0190 | 0.0224 |
| −0.060 | 2.42×10¹⁹ | 7.0633 | 8.1830 | −0.0056 | 21.2318 | −0.0390 | 0.0460 |
| −0.040 | 5.01×10¹⁹ | 14.3455 | 16.6861 | −0.0115 | 43.6493 | −0.0757 | 0.0897 |
| −0.020 | 9.90×10¹⁹ | 27.4321 | 32.1291 | −0.0231 | 85.3218 | −0.1334 | 0.1595 |

Between those rows, the 1.0×10¹⁷ electrons per cm³ of a net doping of 10¹⁷ have this σ/τ, in the same unit:

```
    0.029603     0.034162    -0.000023
    0.034162     0.087952    -0.000171
   -0.000023    -0.000171     0.000201
```

Dividing by ne²/mₑ = 0.2818, also in that unit, gives 1/m in 1/mₑ:

```
    0.10505     0.12123    -0.00008
    0.12123     0.31212    -0.00061
   -0.00008    -0.00061     0.00071
```

Its principal masses are 2.7 along [0 1 0], 20 along [2 −1 0] and over 30 along (0.00, 0.00, 1.00). The conductivity mass of grains side by side is their harmonic mean, 7.18 mₑ. The Fermi level lies 0.203 eV from the edge, inside the gap, where one parabolic band of free electrons would hold 9.72×10¹⁵ per cm³. The density-of-states mass is therefore (1.00×10¹⁷/9.72×10¹⁵)^(2/3) = 4.73 mₑ.

With four different tenths of the k-points left out of the fit, though never the two at the edges, the conductivity mass is 7.197, 7.158, 7.176 and 7.199. Its largest change, 0.021 mₑ, is taken as the error from the sampling. BoltzTraP2's four fits and sums, for both carriers, took 18 s on 4 CPUs (AMD EPYC).

Hotter carriers reach further from the edge, where a band is no longer a parabola and other valleys begin:

| Carriers | T (K) | Lightest | Middle | Heaviest | Conductivity mass | Density-of-states mass |
| --- | --- | --- | --- | --- | --- | --- |
| holes | 300 | 4.11 | over 30 | over 30 | 10.5 | 6.58 |
| holes | 600 | 6.68 | over 30 | over 30 | 17.2 | 6.46 |
| holes | 900 | 9.59 | over 30 | over 30 | 24.1 | 6.10 |
| electrons | 300 | 2.72 | 20.3 | over 30 | 7.18 | 4.73 |
| electrons | 600 | 3.63 | 27.3 | over 30 | 9.59 | 3.85 |
| electrons | 900 | 4.55 | over 30 | over 30 | 12.1 | 3.31 |

#### The undoped crystal

A band holds carriers as N = 2(m kT/2πħ²)^(3/2) levels at its edge would, with m the density-of-states mass above. Heat then excites nᵢ = √(N_c N_v) exp(−E_g/2kT) of each kind. The gap is 2.040 eV, as these bands have it, and is kept at its value for atoms at rest.

| T (K) | N_c (per cm³) | N_v (per cm³) | E_g/2kT | nᵢ (per cm³) | Fermi level above the valence top (eV) |
| --- | --- | --- | --- | --- | --- |
| 300 | 2.58×10²⁰ | 4.24×10²⁰ | 39.46 | 2420 | 1.026 |
| 600 | 5.36×10²⁰ | 1.16×10²¹ | 19.73 | 2.14×10¹² | 1.040 |
| 900 | 7.86×10²⁰ | 1.96×10²¹ | 13.15 | 2.41×10¹⁵ | 1.056 |

### Ordering F1-7

#### The bands

The cell, in Å, is the one relaxed in r²SCAN+rVV10, with 52 atoms. Tensors below are in its Cartesian frame, directions in square brackets are the nearest short multiples of its vectors, within 8°, and k-points are fractions of its reciprocal vectors.

```
    9.2838     0.0039     0.0112
    1.3176    13.1788    -0.0073
    0.4197     4.4645    12.4967
```

The density was found in r²SCAN+U without spin–orbit coupling, in VASP, with plane waves to 500 eV on a 3×2×2 mesh. rVV10, which serves the forces, is left out. The density didn't settle in a first try, of 27 steps. U − J is 2.3 eV on Cr d, as fixed by matching HSE06's moment in this compound. The moments were started parallel, which needn't be the lowest order, and the cell ended with 12.0 μB. That state is kept at every temperature. That parts the two spins' edges by 50 meV for holes and over 1.2 eV for electrons. Once heat disorders the moments both spins would count alike, which can double a band's effective density of states and add up to (k/e) ln 2 to the size of its Seebeck coefficient.

VASP printed these iterations, with the energy, its change and the residuals:

```
       N       E                     dE             d eps       ncg     rms          rms(c)
DAV:   1     0.516299757805E+04    0.51630E+04   -0.19530E+05 10425   0.145E+03
DAV:   2     0.155973389243E+03   -0.50070E+04   -0.47184E+04 12480   0.580E+02
DAV:   3    -0.765088383237E+03   -0.92106E+03   -0.88767E+03 17970   0.346E+02
DAV:   4    -0.860606315495E+03   -0.95518E+02   -0.92146E+02 18180   0.124E+02
DAV:   5    -0.870612583147E+03   -0.10006E+02   -0.96461E+01 18240   0.432E+01
DAV:   6    -0.872295749590E+03   -0.16832E+01   -0.16289E+01 18240   0.144E+01    0.516E+01
DAV:   7    -0.735788125746E+03    0.13651E+03   -0.45202E+01 15450   0.360E+01    0.328E+01
DAV:   8    -0.727736982945E+03    0.80511E+01   -0.21086E+01 17490   0.198E+01    0.254E+01
DAV:   9    -0.720921363060E+03    0.68156E+01   -0.35879E+01 17625   0.432E+01    0.173E+01
DAV:  10    -0.721671750493E+03   -0.75039E+00   -0.71330E+00 17940   0.130E+01    0.162E+01
DAV:  11    -0.721559008244E+03    0.11274E+00   -0.15170E+00 17055   0.178E+01    0.119E+01
DAV:  12    -0.721893041732E+03   -0.33403E+00   -0.28526E+00 17565   0.118E+01    0.810E+00
DAV:  13    -0.722192918366E+03   -0.29988E+00   -0.18525E+00 16905   0.110E+01    0.517E+00
DAV:  14    -0.722168717780E+03    0.24201E-01   -0.52225E-01 17430   0.645E+00    0.346E+00
DAV:  15    -0.722177997695E+03   -0.92799E-02   -0.15460E-01 14490   0.106E+00    0.340E+00
DAV:  16    -0.722169372914E+03    0.86248E-02   -0.44872E-02 17565   0.201E+00    0.342E+00
DAV:  17    -0.722176475739E+03   -0.71028E-02   -0.11822E-02 17550   0.723E-01    0.357E+00
DAV:  18    -0.722200006987E+03   -0.23531E-01   -0.23593E-01 16620   0.502E+00    0.308E+00
DAV:  19    -0.722239357033E+03   -0.39350E-01   -0.30746E-01 17130   0.259E+00    0.353E+00
DAV:  20    -0.722256229456E+03   -0.16872E-01   -0.40643E-02 17280   0.117E+00    0.396E+00
DAV:  21    -0.722317758108E+03   -0.61529E-01   -0.61397E-02 17505   0.169E+00    0.456E+00
DAV:  22    -0.722314062855E+03    0.36953E-02   -0.16145E-02 17145   0.775E-01    0.469E+00
DAV:  23    -0.722327516606E+03   -0.13454E-01   -0.48394E-03 16290   0.361E-01    0.483E+00
DAV:  24    -0.722328789255E+03   -0.12726E-02   -0.12771E-03 13800   0.192E-01    0.489E+00
DAV:  25    -0.722342229872E+03   -0.13441E-01   -0.25979E-03 15615   0.305E-01    0.498E+00
DAV:  26    -0.722348634648E+03   -0.64048E-02   -0.20941E-03 14400   0.168E-01    0.507E+00
DAV:  27    -0.722345538555E+03    0.30961E-02   -0.92404E-05  7950   0.104E-01    0.504E+00
DAV:  28    -0.722345042309E+03    0.49625E-03   -0.40711E-04  9915   0.135E-01    0.503E+00
DAV:  29    -0.722345697928E+03   -0.65562E-03   -0.77078E-05  7800   0.810E-02    0.503E+00
DAV:  30    -0.722344023222E+03    0.16747E-02   -0.58626E-05  7725   0.695E-02    0.501E+00
DAV:  31    -0.722339129872E+03    0.48934E-02   -0.17548E-04  8565   0.112E-01    0.497E+00
DAV:  32    -0.722338789228E+03    0.34064E-03   -0.10112E-04  8415   0.588E-02    0.497E+00
DAV:  33    -0.722338593808E+03    0.19542E-03   -0.46304E-05  7800   0.658E-02    0.497E+00
DAV:  34    -0.722338188601E+03    0.40521E-03   -0.36262E-05  7800   0.439E-02    0.497E+00
DAV:  35    -0.722338094971E+03    0.93630E-04   -0.29903E-05  7770   0.512E-02    0.497E+00
DAV:  36    -0.722338161313E+03   -0.66342E-04   -0.24359E-05  7755   0.353E-02    0.497E+00
DAV:  37    -0.722337667097E+03    0.49422E-03   -0.22984E-05  7665   0.428E-02    0.496E+00
DAV:  38    -0.722335771414E+03    0.18957E-02   -0.52322E-05  7635   0.502E-02    0.495E+00
DAV:  39    -0.722333912874E+03    0.18585E-02   -0.47873E-05  7380   0.531E-02    0.493E+00
DAV:  40    -0.722328238022E+03    0.56749E-02   -0.45508E-04 10350   0.118E-01    0.488E+00
DAV:  41    -0.722327057079E+03    0.11809E-02   -0.16963E-04  7965   0.662E-02    0.486E+00
DAV:  42    -0.722325670012E+03    0.13871E-02   -0.77585E-05  7410   0.873E-02    0.485E+00
DAV:  43    -0.722309058509E+03    0.16612E-01   -0.31089E-03 15375   0.329E-01    0.465E+00
DAV:  44    -0.722308523319E+03    0.53519E-03   -0.67730E-04 10905   0.873E-02    0.463E+00
DAV:  45    -0.722306910493E+03    0.16128E-02   -0.46217E-05  7335   0.685E-02    0.462E+00
DAV:  46    -0.722304667880E+03    0.22426E-02   -0.92975E-05  7545   0.646E-02    0.460E+00
DAV:  47    -0.722296623666E+03    0.80442E-02   -0.94254E-04 12600   0.179E-01    0.451E+00
DAV:  48    -0.722294392475E+03    0.22312E-02   -0.57062E-04 10740   0.843E-02    0.449E+00
DAV:  49    -0.722294434177E+03   -0.41702E-04   -0.50879E-05  6795   0.646E-02    0.449E+00
DAV:  50    -0.722294469422E+03   -0.35245E-04   -0.29214E-05  6585   0.472E-02    0.449E+00
DAV:  51    -0.722294550633E+03   -0.81211E-04   -0.21091E-05  6585   0.433E-02    0.448E+00
DAV:  52    -0.722299541951E+03   -0.49913E-02   -0.22111E-04  9615   0.161E-01    0.452E+00
DAV:  53    -0.722299900919E+03   -0.35897E-03   -0.87351E-05  7260   0.438E-02    0.452E+00
DAV:  54    -0.722299942859E+03   -0.41939E-04   -0.34329E-05  6570   0.663E-02    0.452E+00
DAV:  55    -0.722299846302E+03    0.96557E-04   -0.20816E-05  6540   0.288E-02    0.452E+00
DAV:  56    -0.722299706312E+03    0.13999E-03   -0.13966E-05  6420   0.410E-02    0.452E+00
DAV:  57    -0.722149932933E+03    0.14977E+00   -0.71685E-01 15735   0.646E+00    0.178E+00
DAV:  58    -0.722170367561E+03   -0.20435E-01   -0.28232E-01 14610   0.174E+00    0.141E+00
DAV:  59    -0.722170426095E+03   -0.58534E-04   -0.12920E-02 17490   0.560E-01    0.144E+00
DAV:  60    -0.722170084241E+03    0.34185E-03   -0.69331E-04 12060   0.117E-01    0.151E+00
DAV:  61    -0.722168741829E+03    0.13424E-02   -0.46260E-04 11520   0.158E-01    0.150E+00
DAV:  62    -0.722167528862E+03    0.12130E-02   -0.10311E-02 15105   0.115E+00    0.110E+00
DAV:  63    -0.722171672241E+03   -0.41434E-02   -0.15624E-02 17310   0.477E-01    0.135E+00
DAV:  64    -0.722168269967E+03    0.34023E-02   -0.16093E-03 15450   0.338E-01    0.126E+00
DAV:  65    -0.722167254213E+03    0.10158E-02   -0.67822E-04 12420   0.149E-01    0.123E+00
DAV:  66    -0.722164017449E+03    0.32368E-02   -0.83036E-04 12645   0.241E-01    0.109E+00
DAV:  67    -0.722161902420E+03    0.21150E-02   -0.18505E-03 15870   0.282E-01    0.927E-01
DAV:  68    -0.722160942833E+03    0.95959E-03   -0.10048E-03 12540   0.286E-01    0.773E-01
DAV:  69    -0.722160260154E+03    0.68268E-03   -0.21631E-03 16260   0.250E-01    0.593E-01
DAV:  70    -0.722160209150E+03    0.51004E-04   -0.22846E-04  9375   0.698E-02    0.564E-01
DAV:  71    -0.722159335806E+03    0.87334E-03   -0.84837E-04 12705   0.214E-01    0.510E-01
DAV:  72    -0.722159346172E+03   -0.10367E-04   -0.43905E-03 16215   0.397E-01    0.664E-01
DAV:  73    -0.722159305402E+03    0.40771E-04   -0.62536E-04 11280   0.906E-02    0.651E-01
DAV:  74    -0.722159384772E+03   -0.79370E-04   -0.44891E-05  6915   0.652E-02    0.651E-01
DAV:  75    -0.722159608276E+03   -0.22350E-03   -0.53149E-05  6540   0.753E-02    0.617E-01
DAV:  76    -0.722160540057E+03   -0.93178E-03   -0.50438E-04 10995   0.129E-01    0.536E-01
DAV:  77    -0.722161693248E+03   -0.11532E-02   -0.11199E-03 13545   0.251E-01    0.513E-01
DAV:  78    -0.722161916702E+03   -0.22345E-03   -0.18794E-04  8775   0.118E-01    0.520E-01
DAV:  79    -0.722162071695E+03   -0.15499E-03   -0.11625E-04  7050   0.858E-02    0.462E-01
DAV:  80    -0.722162043167E+03    0.28528E-04   -0.65783E-05  6075   0.837E-02    0.435E-01
DAV:  81    -0.722162254651E+03   -0.21148E-03   -0.20513E-04  8145   0.110E-01    0.307E-01
DAV:  82    -0.722162507907E+03   -0.25326E-03   -0.28279E-04  8580   0.153E-01    0.159E-01
DAV:  83    -0.722162517796E+03   -0.98887E-05   -0.12209E-04  7245   0.103E-01
   1 F= -.72216252E+03 E0= -.72216252E+03  d E =-.403080E-16  mag=    12.0004
```

Transport needs the bands' slopes within a few kT of each edge, which a uniform mesh smooths over where a valley is narrow. So the levels were found on a 4×4×4 mesh. No band bends sharply enough near an edge to need a finer spacing there. The mesh has 36 distinct k-points. 70 valence and 8 conduction levels come within 1.2 eV of the edges, and BoltzTraP2 fitted each by a Fourier series that reaches 92 Å in real space.

These are the levels in eV that VASP returned at those k-points, beginning with the nearest to either edge. V1 is the highest valence level and C1 the lowest conduction level.

| k | V3 | V2 | V1 | C1 | C2 | C3 |
| --- | --- | --- | --- | --- | --- | --- |
| (0, 0, 0) | −0.1128 | −0.0949 | −0.0628 | 2.0013 | 2.0331 | 2.0954 |
| (0.5, 0.5, 0) | −0.1204 | −0.0859 | −0.0771 | 1.9720 | 2.0667 | 2.1485 |
| (0.5, 0.5, 0.25) | −0.1243 | −0.0876 | −0.0729 | 1.9743 | 2.0661 | 2.1525 |
| (0.5, 0.5, 0.5) | −0.1286 | −0.0894 | −0.0685 | 1.9765 | 2.0655 | 2.1566 |
| (0, 0, 0.25) | −0.1224 | −0.0908 | −0.0693 | 2.0000 | 2.0329 | 2.0956 |
| (0.25, 0.25, 0) | −0.1161 | −0.0920 | −0.0698 | 2.0123 | 2.0676 | 2.1273 |
| (0.25, 0.25, 0.25) | −0.1237 | −0.0908 | −0.0709 | 2.0116 | 2.0688 | 2.1305 |
| (0.25, 0, 0.25) | −0.1250 | −0.1231 | −0.0714 | 2.0216 | 2.0465 | 2.0986 |
| (0.5, 0.25, 0.25) | −0.1275 | −0.1224 | −0.0714 | 1.9960 | 2.0825 | 2.1343 |
| (0.25, 0.25, −0.25) | −0.1212 | −0.0885 | −0.0718 | 2.0111 | 2.0665 | 2.1281 |
| (0.25, 0.25, 0.5) | −0.1327 | −0.0884 | −0.0720 | 2.0104 | 2.0677 | 2.1312 |
| (0.25, 0.5, −0.25) | −0.1297 | −0.1153 | −0.0732 | 1.9823 | 2.0755 | 2.1389 |
| (0.25, 0, 0) | −0.1229 | −0.1205 | −0.0735 | 2.0220 | 2.0475 | 2.0990 |
| (0.5, 0.25, 0.5) | −0.1336 | −0.1146 | −0.0736 | 1.9943 | 2.0828 | 2.1347 |
| (0, 0.25, −0.25) | −0.1273 | −0.1210 | −0.0740 | 2.0058 | 2.0421 | 2.1072 |
| (0.25, 0.5, 0.5) | −0.1404 | −0.1107 | −0.0742 | 1.9833 | 2.0766 | 2.1400 |
| (0.25, 0.5, 0) | −0.1304 | −0.1080 | −0.0842 | 1.9837 | 2.0740 | 2.1370 |
| (0.25, 0.5, 0.25) | −0.1288 | −0.1001 | −0.0887 | 1.9847 | 2.0751 | 2.1382 |
| (0, 0.25, 0) | −0.1257 | −0.1178 | −0.0781 | 2.0068 | 2.0418 | 2.1070 |
| (0, 0, 0.5) | −0.1365 | −0.0837 | −0.0787 | 1.9988 | 2.0328 | 2.0958 |
| (0.25, −0.25, 0) | −0.1454 | −0.1089 | −0.0968 | 1.9872 | 2.0534 | 2.1152 |
| (0.25, −0.25, −0.25) | −0.1397 | −0.1161 | −0.0966 | 1.9875 | 2.0537 | 2.1165 |
| (0.25, −0.25, 0.25) | −0.1367 | −0.1216 | −0.0943 | 1.9884 | 2.0512 | 2.1154 |
| (0.25, −0.25, 0.5) | −0.1413 | −0.1112 | −0.1028 | 1.9886 | 2.0515 | 2.1168 |
| (0.5, 0.25, 0) | −0.1222 | −0.1150 | −0.0815 | 1.9941 | 2.0819 | 2.1316 |
| (0.25, 0, 0.5) | −0.1349 | −0.1098 | −0.0831 | 2.0218 | 2.0453 | 2.0975 |
| (0.5, 0.25, −0.25) | −0.1224 | −0.1008 | −0.0903 | 1.9924 | 2.0822 | 2.1320 |
| (0, 0.25, 0.5) | −0.1451 | −0.1121 | −0.0847 | 2.0045 | 2.0422 | 2.1090 |
| (0.25, 0, −0.25) | −0.1271 | −0.1034 | −0.0891 | 2.0222 | 2.0462 | 2.0979 |
| (0.5, 0, 0.25) | −0.1344 | −0.1178 | −0.0918 | 2.0282 | 2.0741 | 2.1323 |
| (0, 0.25, 0.25) | −0.1433 | −0.1023 | −0.0954 | 2.0056 | 2.0419 | 2.1088 |
| (0.5, 0, 0) | −0.1510 | −0.1020 | −0.0975 | 2.0297 | 2.0763 | 2.1314 |
| (0.5, 0, 0.5) | −0.1445 | −0.1045 | −0.1034 | 2.0268 | 2.0720 | 2.1332 |
| (0, 0.5, 0.25) | −0.1400 | −0.1283 | −0.1081 | 2.0211 | 2.0323 | 2.1683 |
| (0, 0.5, 0.5) | −0.1402 | −0.1185 | −0.1176 | 2.0200 | 2.0319 | 2.1704 |
| (0, 0.5, 0) | −0.1590 | −0.1150 | −0.1142 | 2.0223 | 2.0327 | 2.1663 |

BoltzTraP2 returned −0.0626 eV for the valence band's top and 1.9710 eV for the conduction band's bottom. Their difference is a gap of 2.034 eV, against 1.839 eV in the run that relaxed the cell, which had rVV10 and other settings, and no Hubbard term. The gap is left as it is, with no hybrid's correction.

A series can swing between its points, so 36 further k-points beside the edges were calculated and kept out of the fit:

| k | V1 calculated | V1 fitted | C1 calculated | C1 fitted |
| --- | --- | --- | --- | --- |
| (0.007, −0.018, −0.011) | −0.0630 | −0.0630 | 2.0012 | 2.0013 |
| (−0.039, −0.013, 0.028) | −0.0632 | −0.0632 | 2.0025 | 2.0024 |
| (−0.024, 0.048, −0.071) | −0.0633 | −0.0628 | 2.0006 | 2.0013 |
| (−0.102, 0.088, 0.057) | −0.0714 | −0.0733 | 1.9989 | 2.0035 |
| (0.007, −0.018, 0.239) | −0.0678 | −0.0677 | 2.0000 | 2.0001 |
| (−0.039, −0.013, 0.278) | −0.0717 | −0.0717 | 2.0008 | 2.0011 |
| (−0.024, 0.048, 0.179) | −0.0703 | −0.0712 | 1.9999 | 2.0008 |
| (−0.102, 0.088, 0.307) | −0.0884 | −0.0859 | 1.9976 | 2.0028 |
| (0.257, 0.232, −0.011) | −0.0696 | −0.0696 | 2.0140 | 2.0142 |
| (0.211, 0.237, 0.028) | −0.0694 | −0.0693 | 2.0184 | 2.0138 |
| (0.226, 0.298, −0.071) | −0.0704 | −0.0714 | 2.0083 | 2.0074 |
| (0.148, 0.338, 0.057) | −0.0802 | −0.0820 | 2.0144 | 2.0092 |
| (0.257, 0.232, 0.239) | −0.0699 | −0.0698 | 2.0134 | 2.0136 |
| (0.211, 0.237, 0.278) | −0.0723 | −0.0727 | 2.0174 | 2.0126 |
| (0.226, 0.298, 0.179) | −0.0748 | −0.0749 | 2.0082 | 2.0074 |
| (0.148, 0.338, 0.307) | −0.0842 | −0.0873 | 2.0132 | 2.0077 |
| (0.257, 0.482, 0.489) | −0.0728 | −0.0722 | 1.9837 | 1.9838 |
| (0.211, 0.487, −0.472) | −0.0773 | −0.0787 | 1.9879 | 1.9897 |
| (0.226, −0.452, 0.429) | −0.0849 | −0.0883 | 1.9838 | 1.9849 |
| (0.148, −0.412, −0.443) | −0.0984 | −0.1010 | 1.9897 | 1.9970 |
| (0.257, 0.482, −0.261) | −0.0715 | −0.0710 | 1.9827 | 1.9827 |
| (0.211, 0.487, −0.222) | −0.0767 | −0.0781 | 1.9879 | 1.9894 |
| (0.226, −0.452, −0.321) | −0.0782 | −0.0799 | 1.9825 | 1.9834 |
| (0.148, −0.412, −0.193) | −0.0976 | −0.0972 | 1.9903 | 1.9970 |
| (−0.493, 0.482, −0.011) | −0.0772 | −0.0772 | 1.9721 | 1.9720 |
| (0.461, 0.487, 0.028) | −0.0773 | −0.0770 | 1.9725 | 1.9724 |
| (0.476, −0.452, −0.071) | −0.0749 | −0.0760 | 1.9731 | 1.9724 |
| (0.398, −0.412, 0.057) | −0.0828 | −0.0831 | 1.9748 | 1.9712 |
| (−0.493, 0.482, 0.239) | −0.0721 | −0.0723 | 1.9743 | 1.9743 |
| (0.461, 0.487, 0.278) | −0.0728 | −0.0726 | 1.9755 | 1.9752 |
| (0.476, −0.452, 0.179) | −0.0794 | −0.0784 | 1.9737 | 1.9728 |
| (0.398, −0.412, 0.307) | −0.0776 | −0.0817 | 1.9775 | 1.9731 |
| (−0.493, 0.482, 0.489) | −0.0684 | −0.0684 | 1.9766 | 1.9765 |
| (0.461, 0.487, −0.472) | −0.0684 | −0.0677 | 1.9765 | 1.9764 |
| (0.476, −0.452, 0.429) | −0.0693 | −0.0695 | 1.9768 | 1.9757 |
| (0.398, −0.412, −0.443) | −0.0674 | −0.0698 | 1.9782 | 1.9741 |

Over all the bands, weighted by how near each level is to its edge, the root mean square miss is 2.8 meV. The series overshoots the calculated edges by 1 meV at most.

#### Valleys and band edges

A valley is a minimum of a band's distance from the gap. Minima with a barrier of under 15 meV between them count as one valley, which is placed at a point of symmetry if it holds one, and its depth is that of its lowest point. These lie within 0.3 eV of their edge. Copies are those that symmetry makes, less any that are joined in that way, and more copies or bands hold more carriers at the same energy. Each band here holds one electron to a cell, since the two spins are counted apart.

| Carriers | k | Depth (eV) | Copies | Bands |
| --- | --- | --- | --- | --- |
| holes | (0, 0, 0) | 0.000 | 1 | 1 |
| holes | (0, 0, 0.5) | 0.021 | 1 | 1 |
| holes | (0, 0, 0) | 0.049 | 1 | 1 |
| holes | (0.5, 0.5, 0) | 0.057 | 1 | 1 |
| holes | (0, 0, 0.5) | 0.078 | 1 | 1 |
| holes | (0.5, 0.5, 0.5) | 0.082 | 1 | 1 |
| holes | (0.5, 0.5, 0) | 0.111 | 1 | 2 |
| holes | (0.5, 0, 0.5) | 0.144 | 1 | 2 |
| holes | (0.188, −0.139, 0.472) | 0.196 | 1 | 1 |
| holes | (0.5, 0, 0.5) | 0.227 | 1 | 1 |
| electrons | (0.5, 0.5, 0) | 0.000 | 1 | 1 |
| electrons | (0, 0.5, 0.5) | 0.061 | 1 | 1 |
| electrons | (0, 0, 0) | 0.120 | 1 | 1 |
| electrons | (0, 0.5, 0) | 0.202 | 1 | 1 |

The highest valence band is 0.05 eV wide among the calculated points, and the lowest conduction band 0.06 eV.

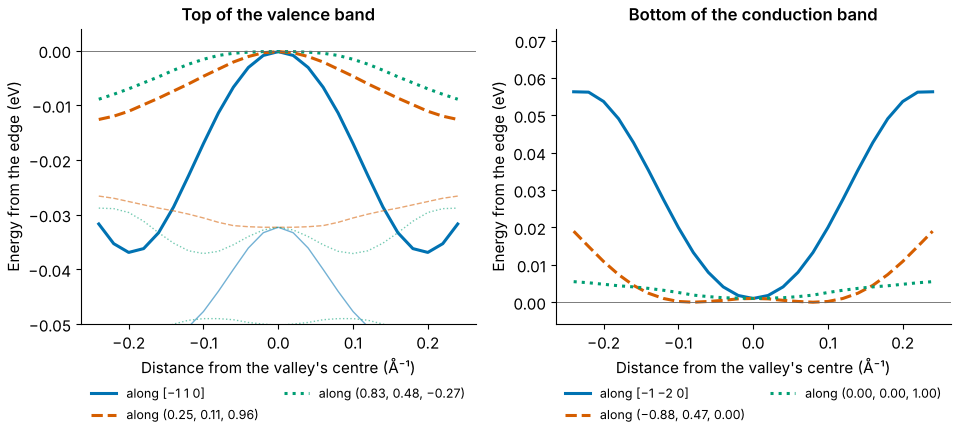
The interpolated bands of ordering F1-7 of AlCrGaAgBr8O (F1) near each edge, in r²SCAN+U, along the three principal axes of that side's conductivity. Thick lines are the band at the edge, and thin ones any of the next three that come into view. The two panels have their own scales.

The band at the holes' edge, in eV from that edge, through k = (0, 0, 0):

| Distance (Å⁻¹) | Along [−1 1 0] | Along (0.25, 0.11, 0.96) | Along (0.83, 0.48, −0.27) |
| --- | --- | --- | --- |
| −0.24 | −0.0317 | −0.0126 | −0.0089 |
| −0.22 | −0.0353 | −0.0120 | −0.0080 |
| −0.20 | −0.0369 | −0.0111 | −0.0070 |
| −0.18 | −0.0362 | −0.0099 | −0.0059 |
| −0.16 | −0.0333 | −0.0087 | −0.0048 |
| −0.14 | −0.0286 | −0.0074 | −0.0036 |
| −0.12 | −0.0229 | −0.0061 | −0.0025 |
| −0.10 | −0.0170 | −0.0047 | −0.0016 |
| −0.08 | −0.0114 | −0.0034 | −0.0009 |
| −0.06 | −0.0067 | −0.0021 | −0.0005 |
| −0.04 | −0.0031 | −0.0011 | −0.0003 |
| −0.02 | −0.0009 | −0.0004 | −0.0002 |
| 0.00 | −0.0002 | −0.0002 | −0.0002 |
| 0.02 | −0.0009 | −0.0004 | −0.0002 |
| 0.04 | −0.0031 | −0.0011 | −0.0003 |
| 0.06 | −0.0067 | −0.0021 | −0.0005 |
| 0.08 | −0.0114 | −0.0034 | −0.0009 |
| 0.10 | −0.0170 | −0.0047 | −0.0016 |
| 0.12 | −0.0229 | −0.0061 | −0.0025 |
| 0.14 | −0.0286 | −0.0074 | −0.0036 |
| 0.16 | −0.0333 | −0.0087 | −0.0048 |
| 0.18 | −0.0362 | −0.0099 | −0.0059 |
| 0.20 | −0.0369 | −0.0111 | −0.0070 |
| 0.22 | −0.0353 | −0.0120 | −0.0080 |
| 0.24 | −0.0317 | −0.0126 | −0.0089 |

Its rise is its mean move away from the gap at ±0.04 Å⁻¹, and a parabola has m/mₑ = 3.81 eV Å² × k² over that rise. These masses are the fitted series' at this one point, and the next section's average over all the warm carriers. A rise that is smaller than the fit's miss of 2.8 meV gives only a rough one.

| Along | Rise (meV) | Mass (mₑ) |
| --- | --- | --- |
| [−1 1 0] | 2.90 | 2.1 |
| (0.25, 0.11, 0.96) | 0.90 | 6.8 |
| (0.83, 0.48, −0.27) | 0.10 | flat |

The band at the electrons' edge, in eV from that edge, through k = (0.5, 0.5, 0):

| Distance (Å⁻¹) | Along [−1 −2 0] | Along (−0.88, 0.47, 0.00) | Along (0.00, 0.00, 1.00) |
| --- | --- | --- | --- |
| −0.24 | 0.0563 | 0.0190 | 0.0055 |
| −0.22 | 0.0562 | 0.0149 | 0.0052 |
| −0.20 | 0.0537 | 0.0109 | 0.0048 |
| −0.18 | 0.0491 | 0.0074 | 0.0044 |
| −0.16 | 0.0427 | 0.0045 | 0.0041 |
| −0.14 | 0.0353 | 0.0024 | 0.0037 |
| −0.12 | 0.0275 | 0.0010 | 0.0032 |
| −0.10 | 0.0200 | 0.0002 | 0.0026 |
| −0.08 | 0.0133 | 0.0000 | 0.0019 |
| −0.06 | 0.0080 | 0.0002 | 0.0015 |
| −0.04 | 0.0041 | 0.0005 | 0.0012 |
| −0.02 | 0.0018 | 0.0009 | 0.0011 |
| 0.00 | 0.0010 | 0.0010 | 0.0010 |
| 0.02 | 0.0018 | 0.0009 | 0.0011 |
| 0.04 | 0.0041 | 0.0005 | 0.0012 |
| 0.06 | 0.0080 | 0.0002 | 0.0015 |
| 0.08 | 0.0133 | 0.0000 | 0.0019 |
| 0.10 | 0.0200 | 0.0002 | 0.0026 |
| 0.12 | 0.0275 | 0.0010 | 0.0032 |
| 0.14 | 0.0353 | 0.0024 | 0.0037 |
| 0.16 | 0.0427 | 0.0045 | 0.0041 |
| 0.18 | 0.0491 | 0.0074 | 0.0044 |
| 0.20 | 0.0537 | 0.0109 | 0.0048 |
| 0.22 | 0.0562 | 0.0149 | 0.0052 |
| 0.24 | 0.0563 | 0.0190 | 0.0055 |

Its rises and masses are found in the same way.

| Along | Rise (meV) | Mass (mₑ) |
| --- | --- | --- |
| [−1 −2 0] | 3.10 | 2.0 |
| (−0.88, 0.47, 0.00) | −0.50 | bends towards the gap |
| (0.00, 0.00, 1.00) | 0.20 | flat |

#### Effective masses

The mass that counts for conduction averages over every valley and band that the carriers occupy. With one time τ between collisions, σ = ne²τ/m, so the calculated σ/τ and n give the tensor 1/m without any knowledge of τ.

For holes at 300 K, BoltzTraP2 returned these densities and conductivities, with σ/τ in 10¹⁶ S/(m s):

| Fermi level into the band (eV) | Holes per cm³ | xx | xy | xz | yy | yz | zz |
| --- | --- | --- | --- | --- | --- | --- | --- |
| −0.280 | 1.11×10¹⁶ | 0.0013 | −0.0017 | 0.0000 | 0.0034 | 0.0001 | 0.0007 |
| −0.260 | 2.40×10¹⁶ | 0.0029 | −0.0037 | 0.0001 | 0.0073 | 0.0003 | 0.0016 |
| −0.240 | 5.20×10¹⁶ | 0.0063 | −0.0079 | 0.0002 | 0.0158 | 0.0007 | 0.0034 |
| −0.220 | 1.13×10¹⁷ | 0.0137 | −0.0172 | 0.0004 | 0.0342 | 0.0015 | 0.0074 |
| −0.200 | 2.44×10¹⁷ | 0.0297 | −0.0373 | 0.0008 | 0.0741 | 0.0032 | 0.0160 |
| −0.180 | 5.30×10¹⁷ | 0.0644 | −0.0808 | 0.0017 | 0.1606 | 0.0068 | 0.0347 |
| −0.160 | 1.15×10¹⁸ | 0.1394 | −0.1749 | 0.0036 | 0.3478 | 0.0148 | 0.0752 |
| −0.140 | 2.49×10¹⁸ | 0.3017 | −0.3786 | 0.0079 | 0.7526 | 0.0321 | 0.1627 |
| −0.120 | 5.38×10¹⁸ | 0.6517 | −0.8176 | 0.0171 | 1.6253 | 0.0691 | 0.3514 |
| −0.100 | 1.16×10¹⁹ | 1.4021 | −1.7581 | 0.0369 | 3.4954 | 0.1484 | 0.7560 |
| −0.080 | 2.49×10¹⁹ | 2.9911 | −3.7466 | 0.0795 | 7.4500 | 0.3146 | 1.6120 |
| −0.060 | 5.29×10¹⁹ | 6.2691 | −7.8343 | 0.1701 | 15.5846 | 0.6516 | 3.3762 |

Between those rows, the 1.0×10¹⁷ holes per cm³ of a net doping of 10¹⁷ have this σ/τ, in the same unit:

```
    0.012153    -0.015253     0.000317
   -0.015253     0.030321     0.001293
    0.000317     0.001293     0.006555
```

Dividing by ne²/mₑ = 0.2818, also in that unit, gives 1/m in 1/mₑ:

```
    0.04313    -0.05413     0.00112
   -0.05413     0.10760     0.00459
    0.00112     0.00459     0.02326
```

Its principal masses are 7.2 along [−1 1 0], over 30 along (0.25, 0.11, 0.96) and over 30 along (0.83, 0.48, −0.27). The conductivity mass of grains side by side is their harmonic mean, 17.2 mₑ. The Fermi level lies 0.223 eV from the edge, inside the gap, where one parabolic band of free electrons would hold 4.48×10¹⁵ per cm³. The density-of-states mass is therefore (1.00×10¹⁷/4.48×10¹⁵)^(2/3) = 7.92 mₑ.

With four different tenths of the k-points left out of the fit, though never the two at the edges, the conductivity mass is 17.45, 17.43, 18.38 and 17.43. Its largest change, 1.1 mₑ, is taken as the error from the sampling.

For electrons at 300 K, BoltzTraP2 returned these densities and conductivities, with σ/τ in 10¹⁶ S/(m s):

| Fermi level into the band (eV) | Electrons per cm³ | xx | xy | xz | yy | yz | zz |
| --- | --- | --- | --- | --- | --- | --- | --- |
| −0.254 | 1.45×10¹⁶ | 0.0035 | 0.0026 | 0.0000 | 0.0070 | 0.0000 | 0.0000 |
| −0.234 | 3.14×10¹⁶ | 0.0075 | 0.0057 | 0.0000 | 0.0152 | 0.0000 | 0.0001 |
| −0.214 | 6.80×10¹⁶ | 0.0162 | 0.0124 | −0.0001 | 0.0330 | −0.0001 | 0.0001 |
| −0.194 | 1.47×10¹⁷ | 0.0351 | 0.0268 | −0.0001 | 0.0716 | −0.0001 | 0.0003 |
| −0.174 | 3.19×10¹⁷ | 0.0761 | 0.0580 | −0.0002 | 0.1551 | −0.0003 | 0.0006 |
| −0.154 | 6.91×10¹⁷ | 0.1649 | 0.1257 | −0.0005 | 0.3359 | −0.0006 | 0.0012 |
| −0.134 | 1.50×10¹⁸ | 0.3565 | 0.2717 | −0.0011 | 0.7262 | −0.0013 | 0.0026 |
| −0.114 | 3.23×10¹⁸ | 0.7690 | 0.5857 | −0.0024 | 1.5655 | −0.0028 | 0.0057 |
| −0.094 | 6.97×10¹⁸ | 1.6493 | 1.2541 | −0.0052 | 3.3539 | −0.0060 | 0.0122 |
| −0.074 | 1.49×10¹⁹ | 3.4949 | 2.6489 | −0.0107 | 7.0903 | −0.0125 | 0.0255 |
| −0.054 | 3.14×10¹⁹ | 7.2243 | 5.4373 | −0.0212 | 14.5834 | −0.0251 | 0.0517 |
| −0.034 | 6.42×10¹⁹ | 14.2305 | 10.5504 | −0.0385 | 28.4256 | −0.0470 | 0.0981 |

Between those rows, the 1.0×10¹⁷ electrons per cm³ of a net doping of 10¹⁷ have this σ/τ, in the same unit:

```
    0.023861     0.018194    -0.000076
    0.018194     0.048617    -0.000087
   -0.000076    -0.000087     0.000178
```

Dividing by ne²/mₑ = 0.2818, also in that unit, gives 1/m in 1/mₑ:

```
    0.08467     0.06456    -0.00027
    0.06456     0.17253    -0.00031
   -0.00027    -0.00031     0.00063
```

Its principal masses are 4.8 along [1 2 0], 20 along (0.88, −0.47, 0.00) and over 30 along (0.00, 0.00, 1.00). The conductivity mass of grains side by side is their harmonic mean, 11.6 mₑ. The Fermi level lies 0.204 eV from the edge, inside the gap, where one parabolic band of free electrons would hold 9.54×10¹⁵ per cm³. The density-of-states mass is therefore (1.00×10¹⁷/9.54×10¹⁵)^(2/3) = 4.79 mₑ.

With four different tenths of the k-points left out of the fit, though never the two at the edges, the conductivity mass is 11.93, 11.78, 11.82 and 12.10. Its largest change, 0.47 mₑ, is taken as the error from the sampling. BoltzTraP2's four fits and sums, for both carriers, took 15 s on 4 CPUs (AMD EPYC).

Hotter carriers reach further from the edge, where a band is no longer a parabola and other valleys begin:

| Carriers | T (K) | Lightest | Middle | Heaviest | Conductivity mass | Density-of-states mass |
| --- | --- | --- | --- | --- | --- | --- |
| holes | 300 | 7.22 | over 30 | over 30 | 17.2 | 7.92 |
| holes | 600 | 15.0 | over 30 | over 30 | over 30 | 7.21 |
| holes | 900 | 22.9 | over 30 | over 30 | over 30 | 6.59 |
| electrons | 300 | 4.84 | 19.8 | over 30 | 11.6 | 4.79 |
| electrons | 600 | 9.98 | over 30 | over 30 | 22.7 | 3.88 |
| electrons | 900 | 14.3 | over 30 | over 30 | over 30 | 3.30 |

#### Polarons

A carrier in a polar crystal polarises the ions round it, and drags that cloud along. The coupling comes from the gap between the electronic permittivity ε∞ and the static one ε₀, which were calculated with the infrared response:

```
    3.339    -0.234     0.119
   -0.234     3.240    -0.024
    0.119    -0.024     3.185
```

```
    4.572    -0.509     0.189
   -0.509     5.009     0.092
    0.189     0.092     4.479
```

For long waves along x, y and z the longitudinal modes are the zeros of ε(ω), and each contributes a part of 1/ε∞ − 1/ε₀, here divided by three for the mean over the directions. The strongest are:

| Wave along | Energy (meV) | Frequency (THz) | Part of 1/ε∞ − 1/ε₀ |
| --- | --- | --- | --- |
| y | 4.0 | 0.98 | 0.0080 |
| z | 72.2 | 17.46 | 0.0064 |
| x | 40.2 | 9.72 | 0.0046 |
| z | 45.0 | 10.88 | 0.0039 |
| y | 39.9 | 9.65 | 0.0033 |
| y | 11.1 | 2.69 | 0.0028 |
| z | 33.0 | 7.97 | 0.0025 |
| z | 4.9 | 1.18 | 0.0025 |
| x | 57.0 | 13.78 | 0.0023 |
| y | 56.8 | 13.74 | 0.0020 |
| y | 37.3 | 9.02 | 0.0018 |
| z | 17.6 | 4.25 | 0.0017 |
| y | 30.0 | 7.26 | 0.0016 |
| z | 69.3 | 16.75 | 0.0015 |
| x | 37.3 | 9.03 | 0.0014 |
| y | 7.0 | 1.68 | 0.0013 |
| x | 3.1 | 0.76 | 0.0013 |
| y | 52.6 | 12.71 | 0.0012 |
| y | 34.2 | 8.27 | 0.0012 |
| y | 37.7 | 9.11 | 0.0011 |
| x | 32.4 | 7.83 | 0.0011 |
| y | 13.0 | 3.14 | 0.0011 |
| z | 31.4 | 7.59 | 0.0011 |
| y | 92.5 | 22.36 | 0.0011 |
| y | 16.0 | 3.86 | 0.0010 |
| x | 58.4 | 14.13 | 0.0010 |
| x | 37.7 | 9.11 | 0.0010 |
| z | 8.3 | 2.01 | 0.0010 |
| x | 6.5 | 1.58 | 0.0009 |
| x | 6.9 | 1.68 | 0.0009 |

All of them add up to 0.0935. They are replaced by the one phonon that a slow carrier would absorb as often, which is 16.8 meV at 300 K.

For holes, with their conductivity mass at 300 K, Fröhlich's coupling is α = (1/ε∞ − 1/ε₀) √(m Ry/ħω) = 0.0935 × √(17.2 × 13.606/0.0168) = 11.05. Feynman's model ties the carrier by a spring to a second particle that stands for the cloud, and chooses its two frequencies v and w, in units of ω, to make the energy least. At 0 K they are 15.55 and 1.16, which binds the polaron by 266 meV. At 300 K the free energy is least for 23.76 and 5.14. The length √(ħ/mω) is 5.1 Å, so the radius is 5.1 × √(3v/(2(v² − w²))) = 1.3 Å. That is under 5 Å, no more than a few bonds, so the continuum fails: its binding isn't to be believed, and its mass and mobility aren't given. Such a carrier is likely to trap itself on one site and move by hopping.

For electrons, with their conductivity mass at 300 K, Fröhlich's coupling is α = (1/ε∞ − 1/ε₀) √(m Ry/ħω) = 0.0935 × √(11.6 × 13.606/0.0168) = 9.07. Feynman's model ties the carrier by a spring to a second particle that stands for the cloud, and chooses its two frequencies v and w, in units of ω, to make the energy least. At 0 K they are 10.03 and 1.28, which binds the polaron by 195 meV. At 300 K the free energy is least for 19.24 and 6.12. The length √(ħ/mω) is 6.2 Å, so the radius is 6.2 × √(3v/(2(v² − w²))) = 1.8 Å. That is under 5 Å, no more than a few bonds, so the continuum fails: its binding isn't to be believed, and its mass and mobility aren't given. Such a carrier is likely to trap itself on one site and move by hopping.

| Carriers | T (K) | Phonon (meV) | α | v | w | Radius (Å) |
| --- | --- | --- | --- | --- | --- | --- |
| holes | 300 | 16.8 | 11.05 | 23.76 | 5.14 | 1.3 |
| holes | 600 | 17.0 | 10.97 | 33.44 | 13.07 | 1.2 |
| holes | 900 | 16.9 | 11.01 | 44.48 | 21.85 | 1.1 |
| electrons | 300 | 16.8 | 9.07 | 19.24 | 6.12 | 1.8 |
| electrons | 600 | 17.0 | 9.01 | 29.59 | 14.49 | 1.6 |
| electrons | 900 | 16.9 | 9.04 | 40.71 | 23.51 | 1.5 |

The model takes one round, parabolic band, with its mass at 300 K in every row, and one phonon, and leaves out the short-range pull of the lattice, which can trap a carrier even where the radius is large.

#### The undoped crystal, and its dopants

A band holds carriers as N = 2(m kT/2πħ²)^(3/2) levels at its edge would, with m the density-of-states mass above. Heat then excites nᵢ = √(N_c N_v) exp(−E_g/2kT) of each kind. The gap is 2.034 eV, as these bands have it, and is kept at its value for atoms at rest.

| T (K) | N_c (per cm³) | N_v (per cm³) | E_g/2kT | nᵢ (per cm³) | Fermi level above the valence top (eV) |
| --- | --- | --- | --- | --- | --- |
| 300 | 2.63×10²⁰ | 5.60×10²⁰ | 39.33 | 3180 | 1.027 |
| 600 | 5.42×10²⁰ | 1.37×10²¹ | 19.67 | 2.48×10¹² | 1.041 |
| 900 | 7.83×10²⁰ | 2.21×10²¹ | 13.11 | 2.66×10¹⁵ | 1.057 |

A singly charged acceptor that kept the band's shape would hold one of its holes as a hydrogen atom does. With the mean static permittivity of 4.687, it is bound by 13.606 eV × 17.2/4.687² = 10700 meV, at a radius of 0.529 Å × 4.687/17.2 = 0.14 Å. That is under 5 Å, too small for this picture, so the real level depends on the dopant and is likely to be deep.

A singly charged donor that kept the band's shape would hold one of its electrons as a hydrogen atom does. With the mean static permittivity of 4.687, it is bound by 13.606 eV × 11.6/4.687² = 7210 meV, at a radius of 0.529 Å × 4.687/11.6 = 0.21 Å. That is under 5 Å, too small for this picture, so the real level depends on the dopant and is likely to be deep.

### Ordering F1-3

#### The bands

The cell, in Å, is the one relaxed in r²SCAN+rVV10, with 52 atoms. Tensors below are in its Cartesian frame, directions in square brackets are the nearest short multiples of its vectors, within 8°, and k-points are fractions of its reciprocal vectors.

```
    9.2933     0.0000     0.0000
    1.3159    13.1684     0.0000
    0.4141     4.4579    12.4893
```

The density was found in r²SCAN+U without spin–orbit coupling, in VASP, with plane waves to 500 eV on a 3×2×2 mesh. rVV10, which serves the forces, is left out. U − J is 2.3 eV on Cr d, as fixed by matching HSE06's moment in this compound. The moments were started parallel, which needn't be the lowest order, and the cell ended with 12.0 μB. That state is kept at every temperature. That parts the two spins' edges by 53 meV for holes and over 1.2 eV for electrons. Once heat disorders the moments both spins would count alike, which can double a band's effective density of states and add up to (k/e) ln 2 to the size of its Seebeck coefficient.

VASP printed these iterations, with the energy, its change and the residuals:

```
       N       E                     dE             d eps       ncg     rms          rms(c)
DAV:   1     0.516219161388E+04    0.51622E+04   -0.19527E+05 10515   0.145E+03
DAV:   2     0.152958584788E+03   -0.50092E+04   -0.47250E+04 12435   0.578E+02
DAV:   3    -0.766921970569E+03   -0.91988E+03   -0.88729E+03 18015   0.344E+02
DAV:   4    -0.860739740764E+03   -0.93818E+02   -0.90485E+02 18180   0.123E+02
DAV:   5    -0.870537389243E+03   -0.97976E+01   -0.94725E+01 18225   0.431E+01
DAV:   6    -0.872177311341E+03   -0.16399E+01   -0.15914E+01 18240   0.142E+01    0.497E+01
DAV:   7    -0.718960485904E+03    0.15322E+03   -0.13211E+02 16320   0.729E+01    0.228E+01
DAV:   8    -0.720949355653E+03   -0.19889E+01   -0.27643E+01 17580   0.233E+01    0.178E+01
DAV:   9    -0.721551636578E+03   -0.60228E+00   -0.58993E+00 17910   0.128E+01    0.113E+01
DAV:  10    -0.721853587179E+03   -0.30195E+00   -0.31289E+00 17430   0.996E+00    0.506E+00
DAV:  11    -0.722158488640E+03   -0.30490E+00   -0.10999E+00 17310   0.467E+00    0.227E+00
DAV:  12    -0.722171146838E+03   -0.12658E-01   -0.18364E-01 17700   0.239E+00    0.221E+00
DAV:  13    -0.722171660023E+03   -0.51319E-03   -0.22387E-02 18120   0.639E-01    0.273E+00
DAV:  14    -0.722168505666E+03    0.31544E-02   -0.59800E-02 16800   0.247E+00    0.171E+00
DAV:  15    -0.722175859419E+03   -0.73538E-02   -0.71718E-02 17595   0.993E-01    0.155E+00
DAV:  16    -0.722174589277E+03    0.12701E-02   -0.94797E-03 17220   0.477E-01    0.181E+00
DAV:  17    -0.722172838530E+03    0.17507E-02   -0.95399E-03 16365   0.712E-01    0.160E+00
DAV:  18    -0.722172761741E+03    0.76790E-04   -0.42014E-03 16785   0.250E-01    0.147E+00
DAV:  19    -0.722172332540E+03    0.42920E-03   -0.93256E-04 10425   0.140E-01    0.128E+00
DAV:  20    -0.722171875036E+03    0.45750E-03   -0.11647E-03 13725   0.172E-01    0.990E-01
DAV:  21    -0.722171683569E+03    0.19147E-03   -0.46958E-04 10425   0.140E-01    0.844E-01
DAV:  22    -0.722171300323E+03    0.38325E-03   -0.33089E-04  9345   0.131E-01    0.554E-01
DAV:  23    -0.722171174312E+03    0.12601E-03   -0.28777E-04  9690   0.984E-02    0.454E-01
DAV:  24    -0.722170973815E+03    0.20050E-03   -0.17183E-04  8970   0.947E-02    0.309E-01
DAV:  25    -0.722170922085E+03    0.51730E-04   -0.93249E-05  8025   0.886E-02    0.275E-01
DAV:  26    -0.722170871958E+03    0.50127E-04   -0.63415E-05  7800   0.710E-02    0.231E-01
DAV:  27    -0.722170760555E+03    0.11140E-03   -0.63574E-05  7800   0.733E-02    0.134E-01
DAV:  28    -0.722170795655E+03   -0.35099E-04   -0.50218E-05  7800   0.673E-02    0.161E-01
DAV:  29    -0.722170754097E+03    0.41557E-04   -0.44136E-05  7800   0.595E-02    0.121E-01
DAV:  30    -0.722170676229E+03    0.77868E-04   -0.44714E-05  7800   0.579E-02    0.500E-02
DAV:  31    -0.722170683095E+03   -0.68655E-05   -0.37494E-05  7800   0.585E-02
   1 F= -.72217068E+03 E0= -.72217068E+03  d E =-.580671E-21  mag=    12.0000
```

Transport needs the bands' slopes within a few kT of each edge, which a uniform mesh smooths over where a valley is narrow. So the levels were found on a 4×4×4 mesh. No band bends sharply enough near an edge to need a finer spacing there. The mesh has 36 distinct k-points. 69 valence and 8 conduction levels come within 1.2 eV of the edges, and BoltzTraP2 fitted each by a Fourier series that reaches 92 Å in real space.

These are the levels in eV that VASP returned at those k-points, beginning with the nearest to either edge. V1 is the highest valence level and C1 the lowest conduction level.

| k | V3 | V2 | V1 | C1 | C2 | C3 |
| --- | --- | --- | --- | --- | --- | --- |
| (0, 0, 0) | −0.1039 | −0.0902 | −0.0509 | 2.0001 | 2.0655 | 2.0991 |
| (0.5, 0.5, 0) | −0.1123 | −0.0803 | −0.0667 | 1.9800 | 2.0844 | 2.1502 |
| (0.5, 0.5, 0.25) | −0.1167 | −0.0801 | −0.0645 | 1.9823 | 2.0834 | 2.1548 |
| (0.5, 0.5, 0.5) | −0.1219 | −0.0812 | −0.0610 | 1.9845 | 2.0824 | 2.1595 |
| (0, 0, 0.25) | −0.1141 | −0.0846 | −0.0582 | 1.9987 | 2.0648 | 2.0993 |
| (0.25, 0.25, 0) | −0.1076 | −0.0868 | −0.0589 | 2.0168 | 2.0990 | 2.1231 |
| (0.25, 0.5, −0.25) | −0.1225 | −0.1076 | −0.0649 | 1.9886 | 2.1113 | 2.1247 |
| (0.25, 0.5, 0.5) | −0.1328 | −0.1018 | −0.0679 | 1.9896 | 2.1119 | 2.1261 |
| (0.25, 0.5, 0) | −0.1236 | −0.1017 | −0.0744 | 1.9897 | 2.1098 | 2.1235 |
| (0.25, 0, 0.25) | −0.1172 | −0.1144 | −0.0613 | 2.0229 | 2.0726 | 2.1060 |
| (0.25, 0.25, 0.25) | −0.1157 | −0.0842 | −0.0614 | 2.0164 | 2.1004 | 2.1253 |
| (0.25, 0.5, 0.25) | −0.1218 | −0.0909 | −0.0826 | 1.9909 | 2.1100 | 2.1254 |
| (0.25, 0.25, −0.25) | −0.1133 | −0.0816 | −0.0622 | 2.0154 | 2.0977 | 2.1236 |
| (0.25, 0, 0) | −0.1144 | −0.1124 | −0.0623 | 2.0235 | 2.0732 | 2.1065 |
| (0.5, 0.25, 0.25) | −0.1206 | −0.1142 | −0.0630 | 2.0051 | 2.0965 | 2.1435 |
| (0, 0.25, −0.25) | −0.1193 | −0.1138 | −0.0636 | 2.0041 | 2.0832 | 2.1017 |
| (0.25, −0.25, 0) | −0.1366 | −0.1005 | −0.0857 | 1.9928 | 2.0750 | 2.1216 |
| (0.25, −0.25, −0.25) | −0.1351 | −0.1053 | −0.0883 | 1.9928 | 2.0752 | 2.1228 |
| (0.25, 0.25, 0.5) | −0.1255 | −0.0795 | −0.0645 | 2.0150 | 2.0991 | 2.1258 |
| (0.25, −0.25, 0.25) | −0.1317 | −0.1131 | −0.0840 | 1.9937 | 2.0726 | 2.1225 |
| (0.25, −0.25, 0.5) | −0.1305 | −0.1074 | −0.0923 | 1.9937 | 2.0727 | 2.1237 |
| (0.5, 0.25, 0.5) | −0.1262 | −0.1061 | −0.0665 | 2.0035 | 2.0973 | 2.1432 |
| (0, 0.25, 0) | −0.1170 | −0.1121 | −0.0668 | 2.0050 | 2.0830 | 2.1021 |
| (0, 0, 0.5) | −0.1288 | −0.0759 | −0.0685 | 1.9974 | 2.0642 | 2.0995 |
| (0.5, 0.25, 0) | −0.1171 | −0.1067 | −0.0718 | 2.0033 | 2.0961 | 2.1402 |
| (0.5, 0.25, −0.25) | −0.1168 | −0.0933 | −0.0820 | 2.0016 | 2.0968 | 2.1401 |
| (0, 0.25, 0.5) | −0.1379 | −0.1033 | −0.0760 | 2.0027 | 2.0834 | 2.1027 |
| (0.25, 0, 0.5) | −0.1281 | −0.1004 | −0.0742 | 2.0222 | 2.0712 | 2.1056 |
| (0, 0.25, 0.25) | −0.1348 | −0.0968 | −0.0839 | 2.0036 | 2.0833 | 2.1032 |
| (0.25, 0, −0.25) | −0.1216 | −0.0967 | −0.0775 | 2.0228 | 2.0718 | 2.1061 |
| (0, 0.5, 0.5) | −0.1309 | −0.1164 | −0.1031 | 2.0103 | 2.0761 | 2.1509 |
| (0, 0.5, 0.25) | −0.1353 | −0.1184 | −0.0973 | 2.0113 | 2.0771 | 2.1490 |
| (0.5, 0, 0.25) | −0.1304 | −0.1085 | −0.0834 | 2.0419 | 2.0759 | 2.1558 |
| (0, 0.5, 0) | −0.1478 | −0.1083 | −0.1001 | 2.0123 | 2.0782 | 2.1469 |
| (0.5, 0, 0) | −0.1394 | −0.0952 | −0.0865 | 2.0438 | 2.0770 | 2.1558 |
| (0.5, 0, 0.5) | −0.1313 | −0.1061 | −0.0900 | 2.0401 | 2.0747 | 2.1559 |

BoltzTraP2 returned −0.0509 eV for the valence band's top and 1.9796 eV for the conduction band's bottom. Their difference is a gap of 2.031 eV, against 1.841 eV in the run that relaxed the cell, which had rVV10 and other settings, and no Hubbard term. The gap is left as it is, with no hybrid's correction.

A series can swing between its points, so 36 further k-points beside the edges were calculated and kept out of the fit:

| k | V1 calculated | V1 fitted | C1 calculated | C1 fitted |
| --- | --- | --- | --- | --- |
| (0.007, −0.018, −0.011) | −0.0511 | −0.0511 | 2.0001 | 2.0001 |
| (−0.039, −0.013, 0.028) | −0.0513 | −0.0513 | 2.0011 | 2.0012 |
| (−0.024, 0.048, −0.071) | −0.0516 | −0.0512 | 1.9997 | 2.0003 |
| (−0.102, 0.088, 0.057) | −0.0597 | −0.0617 | 1.9996 | 2.0025 |
| (0.007, −0.018, 0.239) | −0.0566 | −0.0566 | 1.9988 | 1.9988 |
| (−0.039, −0.013, 0.278) | −0.0606 | −0.0607 | 1.9994 | 1.9997 |
| (−0.024, 0.048, 0.179) | −0.0587 | −0.0596 | 1.9989 | 1.9995 |
| (−0.102, 0.088, 0.307) | −0.0759 | −0.0749 | 1.9980 | 2.0014 |
| (0.257, −0.018, 0.239) | −0.0624 | −0.0629 | 2.0219 | 2.0225 |
| (0.211, −0.013, 0.278) | −0.0606 | −0.0607 | 2.0159 | 2.0171 |
| (0.226, 0.048, 0.179) | −0.0570 | −0.0559 | 2.0239 | 2.0225 |
| (0.148, 0.088, 0.307) | −0.0603 | −0.0592 | 2.0149 | 2.0126 |
| (0.257, 0.232, −0.011) | −0.0586 | −0.0585 | 2.0186 | 2.0186 |
| (0.211, 0.237, 0.028) | −0.0583 | −0.0583 | 2.0196 | 2.0170 |
| (0.226, 0.298, −0.071) | −0.0597 | −0.0606 | 2.0121 | 2.0115 |
| (0.148, 0.338, 0.057) | −0.0694 | −0.0716 | 2.0135 | 2.0098 |
| (0.257, 0.482, −0.011) | −0.0717 | −0.0721 | 1.9902 | 1.9904 |
| (0.211, 0.487, 0.028) | −0.0786 | −0.0785 | 1.9946 | 1.9948 |
| (0.226, −0.452, −0.071) | −0.0772 | −0.0777 | 1.9889 | 1.9888 |
| (0.148, −0.412, 0.057) | −0.0961 | −0.0896 | 1.9954 | 1.9974 |
| (0.257, 0.482, −0.261) | −0.0632 | −0.0629 | 1.9890 | 1.9894 |
| (0.211, 0.487, −0.222) | −0.0680 | −0.0691 | 1.9931 | 1.9933 |
| (0.226, −0.452, −0.321) | −0.0705 | −0.0722 | 1.9883 | 1.9882 |
| (0.148, −0.412, −0.193) | −0.0881 | −0.0870 | 1.9940 | 1.9959 |
| (−0.493, 0.482, −0.011) | −0.0669 | −0.0669 | 1.9801 | 1.9800 |
| (0.461, 0.487, 0.028) | −0.0669 | −0.0668 | 1.9806 | 1.9805 |
| (0.476, −0.452, −0.071) | −0.0652 | −0.0659 | 1.9811 | 1.9805 |
| (0.398, −0.412, 0.057) | −0.0732 | −0.0736 | 1.9825 | 1.9801 |
| (−0.493, 0.482, 0.239) | −0.0636 | −0.0637 | 1.9824 | 1.9823 |
| (0.461, 0.487, 0.278) | −0.0648 | −0.0647 | 1.9835 | 1.9833 |
| (0.476, −0.452, 0.179) | −0.0702 | −0.0696 | 1.9818 | 1.9810 |
| (0.398, −0.412, 0.307) | −0.0713 | −0.0748 | 1.9851 | 1.9820 |
| (−0.493, 0.482, 0.489) | −0.0609 | −0.0610 | 1.9846 | 1.9845 |
| (0.461, 0.487, −0.472) | −0.0608 | −0.0604 | 1.9845 | 1.9845 |
| (0.476, −0.452, 0.429) | −0.0620 | −0.0624 | 1.9848 | 1.9839 |
| (0.398, −0.412, −0.443) | −0.0604 | −0.0631 | 1.9858 | 1.9830 |

Over all the bands, weighted by how near each level is to its edge, the root mean square miss is 2.4 meV. The series doesn't overshoot the calculated edges.

#### Valleys and band edges

A valley is a minimum of a band's distance from the gap. Minima with a barrier of under 15 meV between them count as one valley, which is placed at a point of symmetry if it holds one, and its depth is that of its lowest point. These lie within 0.3 eV of their edge. Copies are those that symmetry makes, less any that are joined in that way, and more copies or bands hold more carriers at the same energy. Each band here holds one electron to a cell, since the two spins are counted apart.

| Carriers | k | Depth (eV) | Copies | Bands |
| --- | --- | --- | --- | --- |
| holes | (0, 0, 0) | 0.000 | 1 | 1 |
| holes | (0, 0, 0.5) | 0.025 | 1 | 1 |
| holes | (0, 0, 0) | 0.052 | 1 | 1 |
| holes | (0.5, 0.5, 0) | 0.065 | 1 | 1 |
| holes | (0, 0, 0.5) | 0.084 | 1 | 1 |
| holes | (0.5, 0.5, 0.5) | 0.090 | 1 | 1 |
| holes | (0.5, 0.5, 0) | 0.117 | 1 | 2 |
| holes | (0.5, 0, 0.5) | 0.156 | 1 | 2 |
| holes | (0.5, 0, 0.5) | 0.202 | 1 | 2 |
| holes | (0.5, 0, 0.5) | 0.231 | 1 | 1 |
| electrons | (0.5, 0.5, 0) | 0.000 | 1 | 1 |
| electrons | (0, 0, 0.5) | 0.085 | 1 | 1 |
| electrons | (0, 0, 0) | 0.115 | 1 | 1 |
| electrons | (0.5, 0, 0) | 0.216 | 1 | 1 |

The highest valence band is 0.05 eV wide among the calculated points, and the lowest conduction band 0.06 eV.

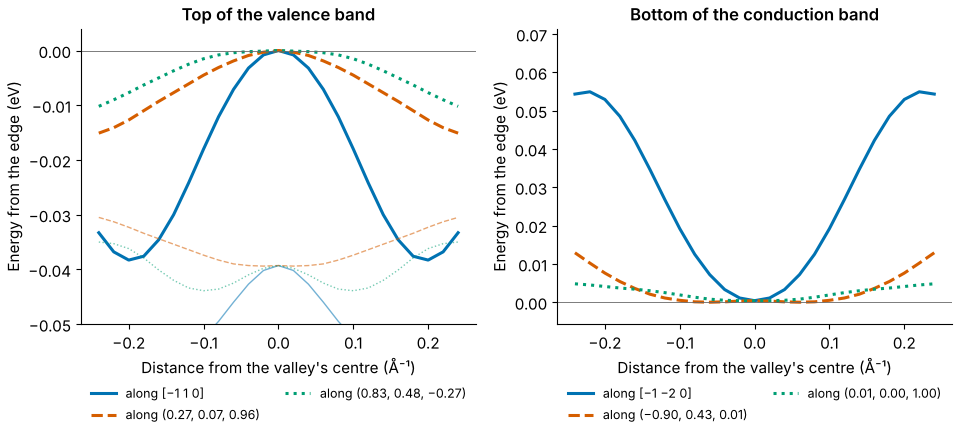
The interpolated bands of ordering F1-3 of AlCrGaAgBr8O (F1) near each edge, in r²SCAN+U, along the three principal axes of that side's conductivity. Thick lines are the band at the edge, and thin ones any of the next three that come into view. The two panels have their own scales.

The band at the holes' edge, in eV from that edge, through k = (0, 0, 0):

| Distance (Å⁻¹) | Along [−1 1 0] | Along (0.27, 0.07, 0.96) | Along (0.83, 0.48, −0.27) |
| --- | --- | --- | --- |
| −0.24 | −0.0333 | −0.0151 | −0.0102 |
| −0.22 | −0.0368 | −0.0141 | −0.0090 |
| −0.20 | −0.0383 | −0.0127 | −0.0077 |
| −0.18 | −0.0376 | −0.0110 | −0.0063 |
| −0.16 | −0.0346 | −0.0093 | −0.0050 |
| −0.14 | −0.0300 | −0.0077 | −0.0037 |
| −0.12 | −0.0242 | −0.0061 | −0.0025 |
| −0.10 | −0.0180 | −0.0045 | −0.0015 |
| −0.08 | −0.0121 | −0.0031 | −0.0008 |
| −0.06 | −0.0071 | −0.0019 | −0.0004 |
| −0.04 | −0.0032 | −0.0009 | −0.0002 |
| −0.02 | −0.0008 | −0.0003 | −0.0001 |
| 0.00 | 0.0000 | 0.0000 | 0.0000 |
| 0.02 | −0.0008 | −0.0003 | −0.0001 |
| 0.04 | −0.0032 | −0.0009 | −0.0002 |
| 0.06 | −0.0071 | −0.0019 | −0.0004 |
| 0.08 | −0.0121 | −0.0031 | −0.0008 |
| 0.10 | −0.0180 | −0.0045 | −0.0015 |
| 0.12 | −0.0242 | −0.0061 | −0.0025 |
| 0.14 | −0.0300 | −0.0077 | −0.0037 |
| 0.16 | −0.0346 | −0.0093 | −0.0050 |
| 0.18 | −0.0376 | −0.0110 | −0.0063 |
| 0.20 | −0.0383 | −0.0127 | −0.0077 |
| 0.22 | −0.0368 | −0.0141 | −0.0090 |
| 0.24 | −0.0333 | −0.0151 | −0.0102 |

Its rise is its mean move away from the gap at ±0.04 Å⁻¹, and a parabola has m/mₑ = 3.81 eV Å² × k² over that rise. These masses are the fitted series' at this one point, and the next section's average over all the warm carriers. A rise that is smaller than the fit's miss of 2.4 meV gives only a rough one.

| Along | Rise (meV) | Mass (mₑ) |
| --- | --- | --- |
| [−1 1 0] | 3.20 | 1.9 |
| (0.27, 0.07, 0.96) | 0.90 | 6.8 |
| (0.83, 0.48, −0.27) | 0.20 | flat |

The band at the electrons' edge, in eV from that edge, through k = (0.5, 0.5, 0):

| Distance (Å⁻¹) | Along [−1 −2 0] | Along (−0.90, 0.43, 0.01) | Along (0.01, 0.00, 1.00) |
| --- | --- | --- | --- |
| −0.24 | 0.0543 | 0.0129 | 0.0048 |
| −0.22 | 0.0549 | 0.0102 | 0.0045 |
| −0.20 | 0.0529 | 0.0076 | 0.0041 |
| −0.18 | 0.0485 | 0.0054 | 0.0037 |
| −0.16 | 0.0422 | 0.0036 | 0.0034 |
| −0.14 | 0.0347 | 0.0021 | 0.0030 |
| −0.12 | 0.0268 | 0.0011 | 0.0025 |
| −0.10 | 0.0192 | 0.0005 | 0.0019 |
| −0.08 | 0.0125 | 0.0001 | 0.0013 |
| −0.06 | 0.0072 | 0.0000 | 0.0008 |
| −0.04 | 0.0033 | 0.0001 | 0.0005 |
| −0.02 | 0.0011 | 0.0003 | 0.0004 |
| 0.00 | 0.0004 | 0.0004 | 0.0004 |
| 0.02 | 0.0011 | 0.0003 | 0.0004 |
| 0.04 | 0.0033 | 0.0001 | 0.0005 |
| 0.06 | 0.0072 | 0.0000 | 0.0008 |
| 0.08 | 0.0125 | 0.0001 | 0.0013 |
| 0.10 | 0.0192 | 0.0005 | 0.0019 |
| 0.12 | 0.0268 | 0.0011 | 0.0025 |
| 0.14 | 0.0347 | 0.0021 | 0.0030 |
| 0.16 | 0.0422 | 0.0036 | 0.0034 |
| 0.18 | 0.0485 | 0.0054 | 0.0037 |
| 0.20 | 0.0529 | 0.0076 | 0.0041 |
| 0.22 | 0.0549 | 0.0102 | 0.0045 |
| 0.24 | 0.0543 | 0.0129 | 0.0048 |

Its rises and masses are found in the same way.

| Along | Rise (meV) | Mass (mₑ) |
| --- | --- | --- |
| [−1 −2 0] | 2.90 | 2.1 |
| (−0.90, 0.43, 0.01) | −0.30 | bends towards the gap |
| (0.01, 0.00, 1.00) | 0.10 | flat |

#### Effective masses

The mass that counts for conduction averages over every valley and band that the carriers occupy. With one time τ between collisions, σ = ne²τ/m, so the calculated σ/τ and n give the tensor 1/m without any knowledge of τ.

For holes at 300 K, BoltzTraP2 returned these densities and conductivities, with σ/τ in 10¹⁶ S/(m s):

| Fermi level into the band (eV) | Holes per cm³ | xx | xy | xz | yy | yz | zz |
| --- | --- | --- | --- | --- | --- | --- | --- |
| −0.270 | 1.45×10¹⁶ | 0.0016 | −0.0021 | −0.0001 | 0.0042 | 0.0004 | 0.0009 |
| −0.250 | 3.14×10¹⁶ | 0.0034 | −0.0046 | −0.0001 | 0.0092 | 0.0008 | 0.0019 |
| −0.230 | 6.80×10¹⁶ | 0.0074 | −0.0099 | −0.0002 | 0.0199 | 0.0017 | 0.0041 |
| −0.210 | 1.47×10¹⁷ | 0.0161 | −0.0214 | −0.0005 | 0.0430 | 0.0037 | 0.0089 |
| −0.190 | 3.19×10¹⁷ | 0.0349 | −0.0464 | −0.0011 | 0.0933 | 0.0080 | 0.0192 |
| −0.170 | 6.92×10¹⁷ | 0.0757 | −0.1006 | −0.0024 | 0.2021 | 0.0174 | 0.0416 |
| −0.150 | 1.50×10¹⁸ | 0.1639 | −0.2179 | −0.0052 | 0.4375 | 0.0376 | 0.0901 |
| −0.130 | 3.24×10¹⁸ | 0.3545 | −0.4712 | −0.0112 | 0.9462 | 0.0812 | 0.1948 |
| −0.110 | 7.01×10¹⁸ | 0.7648 | −1.0161 | −0.0240 | 2.0403 | 0.1748 | 0.4201 |
| −0.090 | 1.51×10¹⁹ | 1.6406 | −2.1782 | −0.0510 | 4.3734 | 0.3737 | 0.9004 |
| −0.070 | 3.23×10¹⁹ | 3.4784 | −4.6112 | −0.1059 | 9.2570 | 0.7865 | 1.9054 |
| −0.050 | 6.82×10¹⁹ | 7.1996 | −9.5135 | −0.2102 | 19.0949 | 1.6046 | 3.9303 |

Between those rows, the 1.0×10¹⁷ holes per cm³ of a net doping of 10¹⁷ have this σ/τ, in the same unit:

```
    0.010946    -0.014551    -0.000347
   -0.014551     0.029221     0.002509
   -0.000347     0.002509     0.006017
```

Dividing by ne²/mₑ = 0.2818, also in that unit, gives 1/m in 1/mₑ:

```
    0.03884    -0.05164    -0.00123
   -0.05164     0.10370     0.00891
   -0.00123     0.00891     0.02135
```

Its principal masses are 7.5 along [−1 1 0], over 30 along (0.27, 0.07, 0.96) and over 30 along (0.83, 0.48, −0.27). The conductivity mass of grains side by side is their harmonic mean, 18.3 mₑ. The Fermi level lies 0.220 eV from the edge, inside the gap, where one parabolic band of free electrons would hold 5.05×10¹⁵ per cm³. The density-of-states mass is therefore (1.00×10¹⁷/5.05×10¹⁵)^(2/3) = 7.32 mₑ.

With four different tenths of the k-points left out of the fit, though never the two at the edges, the conductivity mass is 18.48, 18.68, 19.43 and 18.62. Its largest change, 1.1 mₑ, is taken as the error from the sampling.

For electrons at 300 K, BoltzTraP2 returned these densities and conductivities, with σ/τ in 10¹⁶ S/(m s):

| Fermi level into the band (eV) | Electrons per cm³ | xx | xy | xz | yy | yz | zz |
| --- | --- | --- | --- | --- | --- | --- | --- |
| −0.261 | 1.22×10¹⁶ | 0.0019 | 0.0022 | 0.0000 | 0.0054 | 0.0000 | 0.0000 |
| −0.241 | 2.64×10¹⁶ | 0.0041 | 0.0047 | 0.0000 | 0.0117 | 0.0000 | 0.0000 |
| −0.221 | 5.73×10¹⁶ | 0.0090 | 0.0101 | −0.0001 | 0.0254 | 0.0000 | 0.0001 |
| −0.201 | 1.24×10¹⁷ | 0.0195 | 0.0219 | −0.0001 | 0.0550 | −0.0001 | 0.0002 |
| −0.181 | 2.69×10¹⁷ | 0.0421 | 0.0475 | −0.0002 | 0.1191 | −0.0002 | 0.0005 |
| −0.161 | 5.83×10¹⁷ | 0.0913 | 0.1028 | −0.0005 | 0.2579 | −0.0003 | 0.0010 |
| −0.141 | 1.26×10¹⁸ | 0.1974 | 0.2224 | −0.0011 | 0.5579 | −0.0007 | 0.0022 |
| −0.121 | 2.73×10¹⁸ | 0.4262 | 0.4798 | −0.0024 | 1.2041 | −0.0015 | 0.0048 |
| −0.101 | 5.88×10¹⁸ | 0.9152 | 1.0299 | −0.0051 | 2.5857 | −0.0033 | 0.0104 |
| −0.081 | 1.26×10¹⁹ | 1.9448 | 2.1860 | −0.0108 | 5.4932 | −0.0070 | 0.0219 |
| −0.061 | 2.66×10¹⁹ | 4.0424 | 4.5321 | −0.0219 | 11.4121 | −0.0142 | 0.0449 |
| −0.041 | 5.48×10¹⁹ | 8.0387 | 8.9623 | −0.0418 | 22.6713 | −0.0270 | 0.0872 |

Between those rows, the 1.0×10¹⁷ electrons per cm³ of a net doping of 10¹⁷ have this σ/τ, in the same unit:

```
    0.015674     0.017657    -0.000089
    0.017657     0.044293    -0.000057
   -0.000089    -0.000057     0.000178
```

Dividing by ne²/mₑ = 0.2818, also in that unit, gives 1/m in 1/mₑ:

```
    0.05562     0.06266    -0.00031
    0.06266     0.15718    -0.00020
   -0.00031    -0.00020     0.00063
```

Its principal masses are 5.3 along [1 2 0], over 30 along (0.90, −0.43, −0.01) and over 30 along (0.01, 0.00, 1.00). The conductivity mass of grains side by side is their harmonic mean, 14.1 mₑ. The Fermi level lies 0.206 eV from the edge, inside the gap, where one parabolic band of free electrons would hold 8.66×10¹⁵ per cm³. The density-of-states mass is therefore (1.00×10¹⁷/8.66×10¹⁵)^(2/3) = 5.11 mₑ.

With four different tenths of the k-points left out of the fit, though never the two at the edges, the conductivity mass is 14.72, 14.01, 14.26 and 14.35. Its largest change, 0.66 mₑ, is taken as the error from the sampling. BoltzTraP2's four fits and sums, for both carriers, took 24 s on 4 CPUs (AMD EPYC).

Hotter carriers reach further from the edge, where a band is no longer a parabola and other valleys begin:

| Carriers | T (K) | Lightest | Middle | Heaviest | Conductivity mass | Density-of-states mass |
| --- | --- | --- | --- | --- | --- | --- |
| holes | 300 | 7.53 | over 30 | over 30 | 18.3 | 7.32 |
| holes | 600 | 16.3 | over 30 | over 30 | over 30 | 6.86 |
| holes | 900 | 25.3 | over 30 | over 30 | over 30 | 6.36 |
| electrons | 300 | 5.35 | over 30 | over 30 | 14.1 | 5.11 |
| electrons | 600 | 10.5 | over 30 | over 30 | 26.0 | 3.88 |
| electrons | 900 | 15.6 | over 30 | over 30 | over 30 | 3.27 |

#### Polarons

A carrier in a polar crystal polarises the ions round it, and drags that cloud along. The coupling comes from the gap between the electronic permittivity ε∞ and the static one ε₀, which were calculated with the infrared response:

```
    3.333    -0.233     0.113
   -0.233     3.234    -0.028
    0.113    -0.028     3.190
```

```
    4.570    -0.497     0.178
   -0.497     4.950     0.078
    0.178     0.078     4.495
```

For long waves along x, y and z the longitudinal modes are the zeros of ε(ω), and each contributes a part of 1/ε∞ − 1/ε₀, here divided by three for the mean over the directions. The strongest are:

| Wave along | Energy (meV) | Frequency (THz) | Part of 1/ε∞ − 1/ε₀ |
| --- | --- | --- | --- |
| y | 4.0 | 0.98 | 0.0076 |
| x | 40.4 | 9.78 | 0.0041 |
| z | 72.0 | 17.41 | 0.0039 |
| z | 69.5 | 16.80 | 0.0035 |
| z | 4.9 | 1.18 | 0.0026 |
| y | 30.2 | 7.31 | 0.0022 |
| z | 45.5 | 11.01 | 0.0021 |
| y | 40.1 | 9.70 | 0.0020 |
| x | 52.6 | 12.71 | 0.0019 |
| y | 52.6 | 12.72 | 0.0019 |
| x | 3.1 | 0.75 | 0.0018 |
| z | 34.2 | 8.26 | 0.0015 |
| x | 56.4 | 13.64 | 0.0014 |
| z | 33.1 | 8.00 | 0.0014 |
| x | 37.3 | 9.03 | 0.0013 |
| z | 17.7 | 4.29 | 0.0013 |
| y | 37.3 | 9.02 | 0.0012 |
| z | 67.9 | 16.43 | 0.0012 |
| x | 32.4 | 7.84 | 0.0011 |
| y | 16.0 | 3.88 | 0.0011 |
| z | 32.4 | 7.85 | 0.0011 |
| y | 53.0 | 12.81 | 0.0011 |
| x | 6.5 | 1.57 | 0.0011 |
| y | 102.6 | 24.80 | 0.0010 |
| y | 56.3 | 13.61 | 0.0010 |
| y | 11.3 | 2.72 | 0.0009 |
| y | 11.1 | 2.69 | 0.0008 |
| y | 12.0 | 2.90 | 0.0008 |
| z | 17.2 | 4.16 | 0.0008 |
| z | 44.5 | 10.76 | 0.0008 |

All of them add up to 0.0931. They are replaced by the one phonon that a slow carrier would absorb as often, which is 17.0 meV at 300 K.

For holes, with their conductivity mass at 300 K, Fröhlich's coupling is α = (1/ε∞ − 1/ε₀) √(m Ry/ħω) = 0.0931 × √(18.3 × 13.606/0.0170) = 11.29. Feynman's model ties the carrier by a spring to a second particle that stands for the cloud, and chooses its two frequencies v and w, in units of ω, to make the energy least. At 0 K they are 16.32 and 1.15, which binds the polaron by 278 meV. At 300 K the free energy is least for 24.34 and 4.97. The length √(ħ/mω) is 5.0 Å, so the radius is 5.0 × √(3v/(2(v² − w²))) = 1.3 Å. That is under 5 Å, no more than a few bonds, so the continuum fails: its binding isn't to be believed, and its mass and mobility aren't given. Such a carrier is likely to trap itself on one site and move by hopping.

For electrons, with their conductivity mass at 300 K, Fröhlich's coupling is α = (1/ε∞ − 1/ε₀) √(m Ry/ħω) = 0.0931 × √(14.1 × 13.606/0.0170) = 9.89. Feynman's model ties the carrier by a spring to a second particle that stands for the cloud, and chooses its two frequencies v and w, in units of ω, to make the energy least. At 0 K they are 12.18 and 1.22, which binds the polaron by 225 meV. At 300 K the free energy is least for 20.86 and 5.63. The length √(ħ/mω) is 5.7 Å, so the radius is 5.7 × √(3v/(2(v² − w²))) = 1.6 Å. That is under 5 Å, no more than a few bonds, so the continuum fails: its binding isn't to be believed, and its mass and mobility aren't given. Such a carrier is likely to trap itself on one site and move by hopping.

| Carriers | T (K) | Phonon (meV) | α | v | w | Radius (Å) |
| --- | --- | --- | --- | --- | --- | --- |
| holes | 300 | 17.0 | 11.29 | 24.34 | 4.97 | 1.3 |
| holes | 600 | 17.2 | 11.21 | 33.79 | 12.74 | 1.1 |
| holes | 900 | 17.1 | 11.25 | 44.70 | 21.40 | 1.0 |
| electrons | 300 | 17.0 | 9.89 | 20.86 | 5.63 | 1.6 |
| electrons | 600 | 17.2 | 9.83 | 30.88 | 13.76 | 1.4 |
| electrons | 900 | 17.1 | 9.86 | 41.89 | 22.59 | 1.3 |

The model takes one round, parabolic band, with its mass at 300 K in every row, and one phonon, and leaves out the short-range pull of the lattice, which can trap a carrier even where the radius is large.

#### The undoped crystal, and its dopants

A band holds carriers as N = 2(m kT/2πħ²)^(3/2) levels at its edge would, with m the density-of-states mass above. Heat then excites nᵢ = √(N_c N_v) exp(−E_g/2kT) of each kind. The gap is 2.031 eV, as these bands have it, and is kept at its value for atoms at rest.

| T (K) | N_c (per cm³) | N_v (per cm³) | E_g/2kT | nᵢ (per cm³) | Fermi level above the valence top (eV) |
| --- | --- | --- | --- | --- | --- |
| 300 | 2.90×10²⁰ | 4.97×10²⁰ | 39.27 | 3340 | 1.022 |
| 600 | 5.42×10²⁰ | 1.28×10²¹ | 19.64 | 2.47×10¹² | 1.037 |
| 900 | 7.71×10²⁰ | 2.09×10²¹ | 13.09 | 2.62×10¹⁵ | 1.054 |

A singly charged acceptor that kept the band's shape would hold one of its holes as a hydrogen atom does. With the mean static permittivity of 4.672, it is bound by 13.606 eV × 18.3/4.672² = 11400 meV, at a radius of 0.529 Å × 4.672/18.3 = 0.14 Å. That is under 5 Å, too small for this picture, so the real level depends on the dopant and is likely to be deep.

A singly charged donor that kept the band's shape would hold one of its electrons as a hydrogen atom does. With the mean static permittivity of 4.672, it is bound by 13.606 eV × 14.1/4.672² = 8760 meV, at a radius of 0.529 Å × 4.672/14.1 = 0.18 Å. That is under 5 Å, too small for this picture, so the real level depends on the dopant and is likely to be deep.

### The polymorph's means

Each ordering counts by the share that it stands for at 300 K, among those that have the value.

| Ordering | Share | Holes' mass | Electrons' mass |
| --- | --- | --- | --- |
| F1-1 | 0.030 | 10.5 | 7.18 |
| F1-7 | 0.497 | 17.2 | 11.6 |
| F1-3 | 0.333 | 18.3 | 14.1 |
| Mean | 0.859 | 17.4 | 12.4 |

#### Limits

A mass's error bar is its largest change when a tenth of the k-points is left out of the fit. That covers the sampling alone, and not the functional or the model. Two of the holes' bands meet within 0.1 eV of the edge. The series rounds such a crossing, which can move the mass by more than its error bar. Spin–orbit coupling is left out of F1-1, F1-7 and F1-3, though heavy elements make up much of a band edge in the run that relaxed the cell, so that side's mass is uncertain. U − J is 2.3 eV on Cr d, as fixed by matching HSE06's moment in this compound. For F1-1: The moments were started parallel, as in the lowest of the calculated orders that fit this cell, and the cell ended with 6.0 μB. That state is kept at every temperature. That parts the two spins' edges by 57 meV for holes and over 1.2 eV for electrons. For F1-7: The moments were started parallel, which needn't be the lowest order, and the cell ended with 12.0 μB. That state is kept at every temperature. That parts the two spins' edges by 50 meV for holes and over 1.2 eV for electrons. For F1-3: The moments were started parallel, which needn't be the lowest order, and the cell ended with 12.0 μB. That state is kept at every temperature. That parts the two spins' edges by 53 meV for holes and over 1.2 eV for electrons. Once heat disorders the moments both spins would count alike, which can double a band's effective density of states and add up to (k/e) ln 2 to the size of its Seebeck coefficient. Any open shell's filling is the one in which the run settled, and wasn't compared with others. No Boltzmann mobility is given. Moments that heat has disordered would scatter the carriers and change their bands, which this calculation leaves out. Whether the crystal can be doped is a question for its defects.

## Thermoelectric transport

The bands are VASP's, in r²SCAN, with a Hubbard U where the polymorph has one.

### Thermoelectric transport in AlCrGaAgBr8O (F1)

The values are means over the orderings F1-1 (3%), F1-7 (50%) and F1-3 (33%), by the shares that they stand for at 300 K. The other 14% of the polymorph is left out, and may differ. Each is treated as a perfect crystal, so the scattering by disorder among them is left out. The bands, and any rates of scattering, are those of the calculation of the carriers.

### Ordering F1-1

#### From the bands alone

The Seebeck coefficient S is the mean entropy that a carrier takes with it, over its charge. It depends on how the time between collisions changes with energy, and not on its size, so with few carriers, all of one kind, the bands nearly settle it. Rigid bands are filled to each doping. Two simple models show how much it hangs on the scattering: one time for all carriers, and a rate in proportion to the density of states, as sound waves give. σ/τ is the conductivity for each second of that one time. A mean S is tr(σS)/tr σ, in which each direction counts by its conductivity, so off-diagonal terms can put it outside the three entries shown. The second model's rate can turn the sign of S, which is that model's doing and no prediction. Where heat excites about as many carriers as the doping gives, electrons and holes cancel in S, which then hangs on the gap and on the ratio of their times.

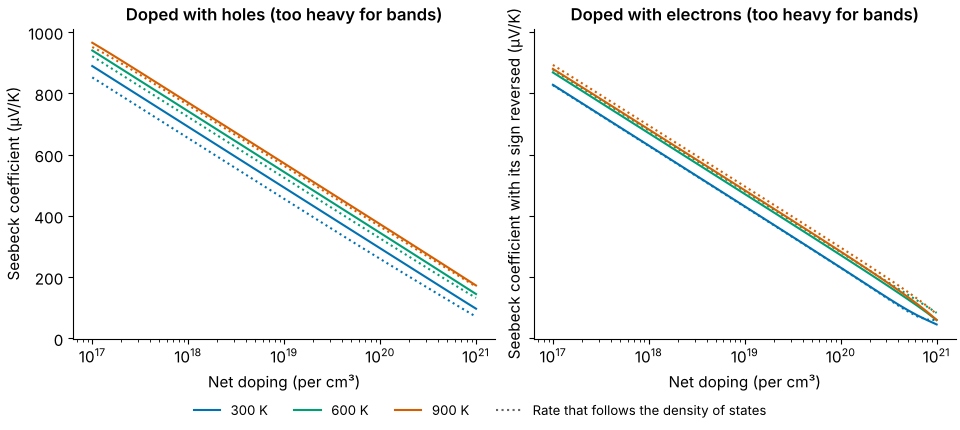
The Seebeck coefficient of ordering F1-1 of AlCrGaAgBr8O (F1) from its bands alone, for grains side by side. Solid lines give every carrier the same time between collisions, and dotted ones a rate of scattering in proportion to the density of states. Where the carriers are too heavy for bands, the values are only formal.

With holes, which are too heavy for band transport, so that these are formal values, BoltzTraP2's sums give the following, with S in μV/K:

| T (K) | Net doping per cm³ | Fermi level into the band (eV) | S xx | S yy | S zz | Mean S | Mean S in the second model | σ/τ (S/(m s)) |
| --- | --- | --- | --- | --- | --- | --- | --- | --- |
| 300 | 10¹⁷ | −0.216 | +897 | +879 | +865 | +890 | +852 | 2.67×10¹⁴ |
| 300 | 3×10¹⁷ | −0.187 | +802 | +784 | +771 | +795 | +758 | 8.02×10¹⁴ |
| 300 | 10¹⁸ | −0.156 | +699 | +681 | +667 | +691 | +654 | 2.67×10¹⁵ |
| 300 | 3×10¹⁸ | −0.128 | +604 | +586 | +572 | +597 | +559 | 8.02×10¹⁵ |
| 300 | 10¹⁹ | −0.097 | +500 | +483 | +469 | +493 | +456 | 2.67×10¹⁶ |
| 300 | 3×10¹⁹ | −0.068 | +405 | +390 | +375 | +398 | +362 | 7.96×10¹⁶ |
| 300 | 10²⁰ | −0.035 | +301 | +291 | +272 | +295 | +260 | 2.61×10¹⁷ |
| 300 | 3×10²⁰ | −0.003 | +205 | +210 | +182 | +200 | +169 | 7.42×10¹⁷ |
| 300 | 10²¹ | +0.042 | +97 | +145 | +94 | +97 | +71 | 2.03×10¹⁸ |
| 600 | 10¹⁷ | −0.484 | +939 | +1006 | +938 | +940 | +922 | 1.64×10¹⁴ |
| 600 | 3×10¹⁷ | −0.427 | +844 | +912 | +844 | +846 | +827 | 4.93×10¹⁴ |
| 600 | 10¹⁸ | −0.365 | +740 | +808 | +740 | +742 | +723 | 1.64×10¹⁵ |
| 600 | 3×10¹⁸ | −0.308 | +646 | +713 | +645 | +647 | +629 | 4.92×10¹⁵ |
| 600 | 10¹⁹ | −0.246 | +542 | +610 | +542 | +544 | +525 | 1.64×10¹⁶ |
| 600 | 3×10¹⁹ | −0.189 | +447 | +515 | +447 | +449 | +430 | 4.90×10¹⁶ |
| 600 | 10²⁰ | −0.125 | +343 | +413 | +344 | +345 | +327 | 1.61×10¹⁷ |
| 600 | 3×10²⁰ | −0.065 | +247 | +322 | +250 | +250 | +233 | 4.64×10¹⁷ |
| 600 | 10²¹ | +0.009 | +140 | +227 | +150 | +145 | +132 | 1.34×10¹⁸ |
| 900 | 10¹⁷ | −0.767 | +962 | +1004 | +981 | +966 | +952 | 1.17×10¹⁴ |
| 900 | 3×10¹⁷ | −0.681 | +868 | +944 | +886 | +874 | +865 | 3.51×10¹⁴ |
| 900 | 10¹⁸ | −0.588 | +764 | +844 | +783 | +770 | +762 | 1.17×10¹⁵ |
| 900 | 3×10¹⁸ | −0.503 | +669 | +750 | +688 | +676 | +667 | 3.50×10¹⁵ |
| 900 | 10¹⁹ | −0.409 | +566 | +646 | +584 | +572 | +564 | 1.17×10¹⁶ |
| 900 | 3×10¹⁹ | −0.324 | +471 | +551 | +490 | +477 | +469 | 3.49×10¹⁶ |
| 900 | 10²⁰ | −0.229 | +367 | +448 | +386 | +373 | +365 | 1.15×10¹⁷ |
| 900 | 3×10²⁰ | −0.141 | +271 | +353 | +292 | +278 | +271 | 3.35×10¹⁷ |
| 900 | 10²¹ | −0.036 | +165 | +250 | +191 | +173 | +169 | 1.00×10¹⁸ |

With four different tenths of the k-points left out of the fit, the mean S at 300 K and 10¹⁹ holes per cm³ is +494.0, +492.2, +493.6 and +492.7.

With electrons, which are too heavy for band transport, so that these are formal values, BoltzTraP2's sums give the following, with S in μV/K:

| T (K) | Net doping per cm³ | Fermi level into the band (eV) | S xx | S yy | S zz | Mean S | Mean S in the second model | σ/τ (S/(m s)) |
| --- | --- | --- | --- | --- | --- | --- | --- | --- |
| 300 | 10¹⁷ | −0.203 | −810 | −846 | −764 | −828 | −827 | 3.93×10¹⁴ |
| 300 | 3×10¹⁷ | −0.175 | −715 | −751 | −669 | −734 | −732 | 1.18×10¹⁵ |
| 300 | 10¹⁸ | −0.144 | −611 | −648 | −566 | −630 | −629 | 3.92×10¹⁵ |
| 300 | 3×10¹⁸ | −0.115 | −517 | −553 | −471 | −535 | −534 | 1.18×10¹⁶ |
| 300 | 10¹⁹ | −0.084 | −413 | −449 | −368 | −431 | −430 | 3.91×10¹⁶ |
| 300 | 3×10¹⁹ | −0.054 | −318 | −353 | −275 | −336 | −335 | 1.17×10¹⁷ |
| 300 | 10²⁰ | −0.020 | −216 | −247 | −176 | −231 | −230 | 3.80×10¹⁷ |
| 300 | 3×10²⁰ | +0.019 | −126 | −146 | −106 | −135 | −133 | 1.05×10¹⁸ |
| 300 | 10²¹ | +0.091 | −39 | −49 | −71 | −46 | −60 | 2.52×10¹⁸ |
| 600 | 10¹⁷ | −0.444 | −860 | −876 | −850 | −869 | −877 | 2.94×10¹⁴ |
| 600 | 3×10¹⁷ | −0.387 | −766 | −782 | −756 | −774 | −783 | 8.81×10¹⁴ |
| 600 | 10¹⁸ | −0.325 | −662 | −678 | −652 | −670 | −679 | 2.94×10¹⁵ |
| 600 | 3×10¹⁸ | −0.268 | −567 | −583 | −557 | −576 | −584 | 8.81×10¹⁵ |
| 600 | 10¹⁹ | −0.205 | −463 | −479 | −454 | −472 | −480 | 2.93×10¹⁶ |
| 600 | 3×10¹⁹ | −0.148 | −369 | −384 | −360 | −377 | −386 | 8.73×10¹⁶ |
| 600 | 10²⁰ | −0.082 | −265 | −279 | −258 | −272 | −282 | 2.85×10¹⁷ |
| 600 | 3×10²⁰ | −0.015 | −169 | −180 | −169 | −175 | −187 | 8.01×10¹⁷ |
| 600 | 10²¹ | +0.086 | −56 | −62 | −64 | −60 | −84 | 2.07×10¹⁸ |
| 900 | 10¹⁷ | −0.696 | −872 | −885 | −814 | −880 | −893 | 2.34×10¹⁴ |
| 900 | 3×10¹⁷ | −0.610 | −781 | −790 | −774 | −786 | −799 | 7.01×10¹⁴ |
| 900 | 10¹⁸ | −0.517 | −678 | −687 | −677 | −682 | −695 | 2.34×10¹⁵ |
| 900 | 3×10¹⁸ | −0.432 | −584 | −592 | −583 | −588 | −600 | 7.01×10¹⁵ |
| 900 | 10¹⁹ | −0.338 | −480 | −488 | −479 | −484 | −497 | 2.33×10¹⁶ |
| 900 | 3×10¹⁹ | −0.252 | −385 | −393 | −385 | −389 | −402 | 6.95×10¹⁶ |
| 900 | 10²⁰ | −0.155 | −280 | −287 | −281 | −284 | −297 | 2.27×10¹⁷ |
| 900 | 3×10²⁰ | −0.059 | −181 | −188 | −185 | −185 | −199 | 6.42×10¹⁷ |
| 900 | 10²¹ | +0.078 | −60 | −62 | −67 | −61 | −80 | 1.66×10¹⁸ |

With four different tenths of the k-points left out of the fit, the mean S at 300 K and 10¹⁹ electrons per cm³ is −431.5, −430.7, −431.1 and −431.2.

### Ordering F1-7

#### From the bands alone

The Seebeck coefficient S is the mean entropy that a carrier takes with it, over its charge. It depends on how the time between collisions changes with energy, and not on its size, so with few carriers, all of one kind, the bands nearly settle it. Rigid bands are filled to each doping. Two simple models show how much it hangs on the scattering: one time for all carriers, and a rate in proportion to the density of states, as sound waves give. σ/τ is the conductivity for each second of that one time. A mean S is tr(σS)/tr σ, in which each direction counts by its conductivity, so off-diagonal terms can put it outside the three entries shown. The second model's rate can turn the sign of S, which is that model's doing and no prediction. Where heat excites about as many carriers as the doping gives, electrons and holes cancel in S, which then hangs on the gap and on the ratio of their times.

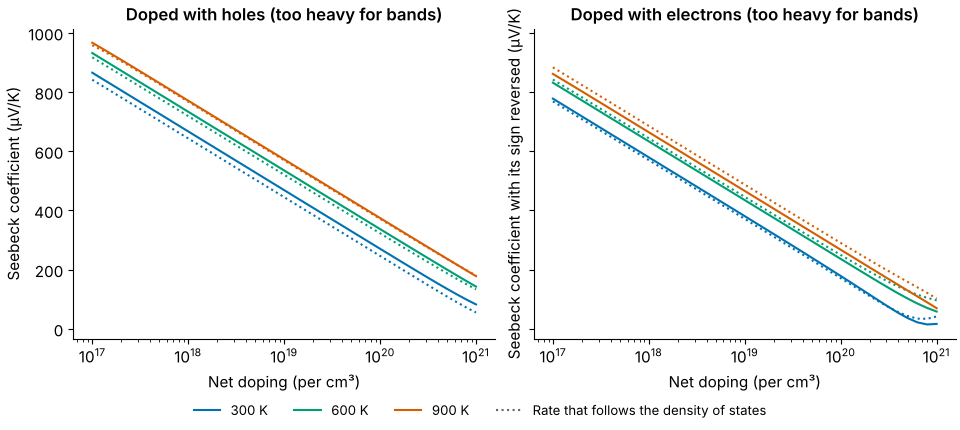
The Seebeck coefficient of ordering F1-7 of AlCrGaAgBr8O (F1) from its bands alone, for grains side by side. Solid lines give every carrier the same time between collisions, and dotted ones a rate of scattering in proportion to the density of states. Where the carriers are too heavy for bands, the values are only formal.

With holes, which are too heavy for band transport, so that these are formal values, BoltzTraP2's sums give the following, with S in μV/K:

| T (K) | Net doping per cm³ | Fermi level into the band (eV) | S xx | S yy | S zz | Mean S | Mean S in the second model | σ/τ (S/(m s)) |
| --- | --- | --- | --- | --- | --- | --- | --- | --- |
| 300 | 10¹⁷ | −0.223 | +896 | +873 | +879 | +866 | +842 | 1.63×10¹⁴ |
| 300 | 3×10¹⁷ | −0.195 | +802 | +778 | +784 | +771 | +747 | 4.90×10¹⁴ |
| 300 | 10¹⁸ | −0.164 | +698 | +675 | +681 | +667 | +643 | 1.63×10¹⁵ |
| 300 | 3×10¹⁸ | −0.135 | +603 | +580 | +586 | +573 | +549 | 4.90×10¹⁵ |
| 300 | 10¹⁹ | −0.104 | +500 | +476 | +482 | +469 | +445 | 1.63×10¹⁶ |
| 300 | 3×10¹⁹ | −0.075 | +405 | +382 | +388 | +374 | +350 | 4.82×10¹⁶ |
| 300 | 10²⁰ | −0.043 | +303 | +279 | +286 | +271 | +246 | 1.55×10¹⁷ |
| 300 | 3×10²⁰ | −0.011 | +212 | +187 | +197 | +177 | +152 | 4.18×10¹⁷ |
| 300 | 10²¹ | +0.034 | +121 | +94 | +110 | +82 | +55 | 9.87×10¹⁷ |
| 600 | 10¹⁷ | −0.493 | +962 | +947 | +950 | +932 | +917 | 8.46×10¹³ |
| 600 | 3×10¹⁷ | −0.436 | +867 | +852 | +855 | +837 | +823 | 2.54×10¹⁴ |
| 600 | 10¹⁸ | −0.374 | +763 | +749 | +752 | +734 | +719 | 8.46×10¹⁴ |
| 600 | 3×10¹⁸ | −0.317 | +669 | +654 | +657 | +639 | +624 | 2.54×10¹⁵ |
| 600 | 10¹⁹ | −0.254 | +565 | +550 | +553 | +535 | +521 | 8.44×10¹⁵ |
| 600 | 3×10¹⁹ | −0.197 | +470 | +456 | +459 | +441 | +426 | 2.52×10¹⁶ |
| 600 | 10²⁰ | −0.134 | +367 | +352 | +355 | +337 | +323 | 8.23×10¹⁶ |
| 600 | 3×10²⁰ | −0.074 | +272 | +258 | +261 | +243 | +230 | 2.34×10¹⁷ |
| 600 | 10²¹ | −0.001 | +169 | +158 | +160 | +143 | +133 | 6.53×10¹⁷ |
| 900 | 10¹⁷ | −0.776 | +983 | +976 | +985 | +967 | +958 | 5.88×10¹³ |
| 900 | 3×10¹⁷ | −0.690 | +895 | +887 | +890 | +875 | +871 | 1.76×10¹⁴ |
| 900 | 10¹⁸ | −0.597 | +792 | +784 | +787 | +771 | +768 | 5.87×10¹⁴ |
| 900 | 3×10¹⁸ | −0.512 | +697 | +689 | +692 | +676 | +673 | 1.76×10¹⁵ |
| 900 | 10¹⁹ | −0.418 | +593 | +585 | +588 | +573 | +570 | 5.86×10¹⁵ |
| 900 | 3×10¹⁹ | −0.333 | +499 | +491 | +494 | +478 | +475 | 1.75×10¹⁶ |
| 900 | 10²⁰ | −0.238 | +395 | +387 | +390 | +374 | +372 | 5.77×10¹⁶ |
| 900 | 3×10²⁰ | −0.150 | +300 | +293 | +296 | +280 | +278 | 1.67×10¹⁷ |
| 900 | 10²¹ | −0.046 | +195 | +190 | +193 | +178 | +180 | 4.97×10¹⁷ |

With four different tenths of the k-points left out of the fit, the mean S at 300 K and 10¹⁹ holes per cm³ is +469.3, +468.9, +469.8 and +469.0.

With electrons, which are too heavy for band transport, so that these are formal values, BoltzTraP2's sums give the following, with S in μV/K:

| T (K) | Net doping per cm³ | Fermi level into the band (eV) | S xx | S yy | S zz | Mean S | Mean S in the second model | σ/τ (S/(m s)) |
| --- | --- | --- | --- | --- | --- | --- | --- | --- |
| 300 | 10¹⁷ | −0.204 | −800 | −776 | −755 | −778 | −769 | 2.42×10¹⁴ |
| 300 | 3×10¹⁷ | −0.175 | −706 | −682 | −661 | −683 | −674 | 7.26×10¹⁴ |
| 300 | 10¹⁸ | −0.144 | −602 | −578 | −557 | −580 | −570 | 2.42×10¹⁵ |
| 300 | 3×10¹⁸ | −0.116 | −507 | −483 | −462 | −485 | −475 | 7.24×10¹⁵ |
| 300 | 10¹⁹ | −0.084 | −404 | −379 | −359 | −381 | −371 | 2.39×10¹⁶ |
| 300 | 3×10¹⁹ | −0.055 | −309 | −283 | −264 | −285 | −276 | 6.98×10¹⁶ |
| 300 | 10²⁰ | −0.020 | −205 | −177 | −162 | −179 | −171 | 2.10×10¹⁷ |
| 300 | 3×10²⁰ | +0.018 | −112 | −75 | −75 | −79 | −77 | 4.66×10¹⁷ |
| 300 | 10²¹ | +0.091 | +4 | −35 | −51 | −17 | −42 | 6.03×10¹⁷ |
| 600 | 10¹⁷ | −0.445 | −843 | −833 | −833 | −832 | −842 | 1.24×10¹⁴ |
| 600 | 3×10¹⁷ | −0.388 | −748 | −738 | −738 | −737 | −748 | 3.73×10¹⁴ |
| 600 | 10¹⁸ | −0.325 | −644 | −635 | −634 | −633 | −644 | 1.24×10¹⁵ |
| 600 | 3×10¹⁸ | −0.269 | −550 | −540 | −540 | −539 | −549 | 3.72×10¹⁵ |
| 600 | 10¹⁹ | −0.206 | −446 | −436 | −436 | −435 | −446 | 1.23×10¹⁶ |
| 600 | 3×10¹⁹ | −0.148 | −351 | −342 | −342 | −340 | −352 | 3.64×10¹⁶ |
| 600 | 10²⁰ | −0.083 | −246 | −238 | −240 | −236 | −250 | 1.14×10¹⁷ |
| 600 | 3×10²⁰ | −0.016 | −148 | −145 | −152 | −143 | −162 | 2.90×10¹⁷ |
| 600 | 10²¹ | +0.089 | −39 | −66 | −71 | −58 | −96 | 6.00×10¹⁷ |
| 900 | 10¹⁷ | −0.695 | −862 | −863 | −788 | −862 | −884 | 8.81×10¹³ |
| 900 | 3×10¹⁷ | −0.610 | −769 | −770 | −765 | −768 | −789 | 2.64×10¹⁴ |
| 900 | 10¹⁸ | −0.517 | −665 | −666 | −670 | −664 | −686 | 8.79×10¹⁴ |
| 900 | 3×10¹⁸ | −0.431 | −571 | −572 | −576 | −570 | −591 | 2.64×10¹⁵ |
| 900 | 10¹⁹ | −0.338 | −467 | −468 | −473 | −466 | −487 | 8.75×10¹⁵ |
| 900 | 3×10¹⁹ | −0.251 | −372 | −373 | −378 | −371 | −393 | 2.60×10¹⁶ |
| 900 | 10²⁰ | −0.154 | −267 | −269 | −275 | −267 | −290 | 8.32×10¹⁶ |
| 900 | 3×10²⁰ | −0.058 | −169 | −175 | −182 | −173 | −199 | 2.24×10¹⁷ |
| 900 | 10²¹ | +0.081 | −56 | −71 | −79 | −70 | −102 | 5.40×10¹⁷ |

With four different tenths of the k-points left out of the fit, the mean S at 300 K and 10¹⁹ electrons per cm³ is −380.8, −378.8, −379.7 and −380.4.

### Ordering F1-3

#### From the bands alone

The Seebeck coefficient S is the mean entropy that a carrier takes with it, over its charge. It depends on how the time between collisions changes with energy, and not on its size, so with few carriers, all of one kind, the bands nearly settle it. Rigid bands are filled to each doping. Two simple models show how much it hangs on the scattering: one time for all carriers, and a rate in proportion to the density of states, as sound waves give. σ/τ is the conductivity for each second of that one time. A mean S is tr(σS)/tr σ, in which each direction counts by its conductivity, so off-diagonal terms can put it outside the three entries shown. The second model's rate can turn the sign of S, which is that model's doing and no prediction. Where heat excites about as many carriers as the doping gives, electrons and holes cancel in S, which then hangs on the gap and on the ratio of their times.

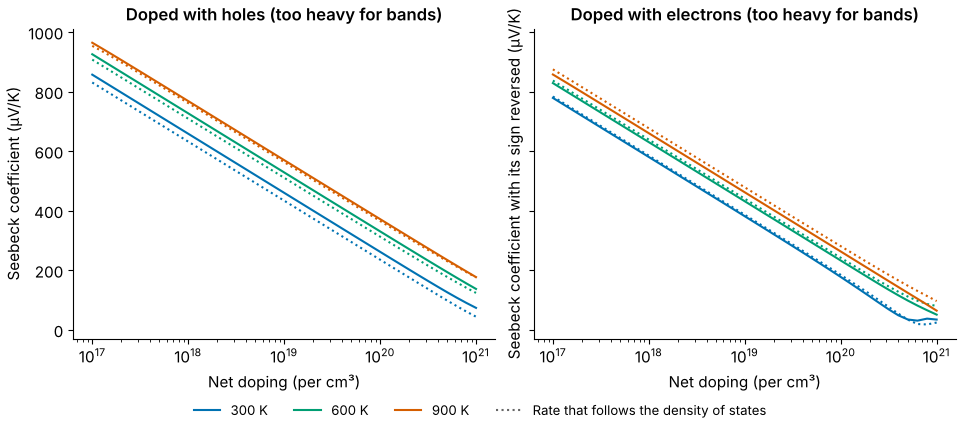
The Seebeck coefficient of ordering F1-3 of AlCrGaAgBr8O (F1) from its bands alone, for grains side by side. Solid lines give every carrier the same time between collisions, and dotted ones a rate of scattering in proportion to the density of states. Where the carriers are too heavy for bands, the values are only formal.

With holes, which are too heavy for band transport, so that these are formal values, BoltzTraP2's sums give the following, with S in μV/K:

| T (K) | Net doping per cm³ | Fermi level into the band (eV) | S xx | S yy | S zz | Mean S | Mean S in the second model | σ/τ (S/(m s)) |
| --- | --- | --- | --- | --- | --- | --- | --- | --- |
| 300 | 10¹⁷ | −0.220 | +891 | +863 | +866 | +857 | +830 | 1.54×10¹⁴ |
| 300 | 3×10¹⁷ | −0.192 | +796 | +768 | +771 | +762 | +736 | 4.62×10¹⁴ |
| 300 | 10¹⁸ | −0.160 | +692 | +664 | +668 | +658 | +632 | 1.54×10¹⁵ |
| 300 | 3×10¹⁸ | −0.132 | +598 | +570 | +573 | +564 | +537 | 4.61×10¹⁵ |
| 300 | 10¹⁹ | −0.101 | +494 | +466 | +469 | +460 | +433 | 1.53×10¹⁶ |
| 300 | 3×10¹⁹ | −0.072 | +400 | +372 | +375 | +365 | +339 | 4.53×10¹⁶ |
| 300 | 10²⁰ | −0.039 | +298 | +269 | +273 | +262 | +235 | 1.45×10¹⁷ |
| 300 | 3×10²⁰ | −0.007 | +207 | +177 | +185 | +168 | +141 | 3.85×10¹⁷ |
| 300 | 10²¹ | +0.038 | +117 | +86 | +101 | +73 | +44 | 8.71×10¹⁷ |
| 600 | 10¹⁷ | −0.489 | +959 | +942 | +944 | +925 | +907 | 7.60×10¹³ |
| 600 | 3×10¹⁷ | −0.432 | +864 | +847 | +849 | +830 | +812 | 2.28×10¹⁴ |
| 600 | 10¹⁸ | −0.370 | +760 | +743 | +746 | +727 | +709 | 7.59×10¹⁴ |
| 600 | 3×10¹⁸ | −0.313 | +665 | +649 | +651 | +632 | +614 | 2.28×10¹⁵ |
| 600 | 10¹⁹ | −0.251 | +562 | +545 | +547 | +528 | +510 | 7.57×10¹⁵ |
| 600 | 3×10¹⁹ | −0.193 | +467 | +450 | +453 | +434 | +416 | 2.26×10¹⁶ |
| 600 | 10²⁰ | −0.130 | +364 | +347 | +349 | +330 | +312 | 7.36×10¹⁶ |
| 600 | 3×10²⁰ | −0.070 | +269 | +254 | +256 | +236 | +219 | 2.08×10¹⁷ |
| 600 | 10²¹ | +0.003 | +166 | +154 | +157 | +137 | +124 | 5.67×10¹⁷ |
| 900 | 10¹⁷ | −0.772 | +984 | +974 | +984 | +964 | +953 | 5.18×10¹³ |
| 900 | 3×10¹⁷ | −0.686 | +895 | +885 | +889 | +871 | +864 | 1.55×10¹⁴ |
| 900 | 10¹⁸ | −0.593 | +792 | +782 | +785 | +768 | +761 | 5.17×10¹⁴ |
| 900 | 3×10¹⁸ | −0.508 | +697 | +688 | +691 | +673 | +667 | 1.55×10¹⁵ |
| 900 | 10¹⁹ | −0.414 | +594 | +584 | +587 | +570 | +563 | 5.16×10¹⁵ |
| 900 | 3×10¹⁹ | −0.329 | +499 | +489 | +492 | +475 | +468 | 1.54×10¹⁶ |
| 900 | 10²⁰ | −0.234 | +395 | +386 | +389 | +371 | +365 | 5.07×10¹⁶ |
| 900 | 3×10²⁰ | −0.146 | +300 | +292 | +295 | +278 | +272 | 1.46×10¹⁷ |
| 900 | 10²¹ | −0.041 | +197 | +190 | +193 | +177 | +176 | 4.31×10¹⁷ |

With four different tenths of the k-points left out of the fit, the mean S at 300 K and 10¹⁹ holes per cm³ is +460.5, +460.0, +460.4 and +460.5.

With electrons, which are too heavy for band transport, so that these are formal values, BoltzTraP2's sums give the following, with S in μV/K:

| T (K) | Net doping per cm³ | Fermi level into the band (eV) | S xx | S yy | S zz | Mean S | Mean S in the second model | σ/τ (S/(m s)) |
| --- | --- | --- | --- | --- | --- | --- | --- | --- |
| 300 | 10¹⁷ | −0.206 | −797 | −788 | −758 | −778 | −783 | 2.00×10¹⁴ |
| 300 | 3×10¹⁷ | −0.178 | −702 | −693 | −664 | −684 | −689 | 6.01×10¹⁴ |
| 300 | 10¹⁸ | −0.147 | −598 | −589 | −560 | −580 | −585 | 2.00×10¹⁵ |
| 300 | 3×10¹⁸ | −0.118 | −504 | −494 | −465 | −485 | −490 | 5.99×10¹⁵ |
| 300 | 10¹⁹ | −0.087 | −400 | −390 | −361 | −381 | −386 | 1.98×10¹⁶ |
| 300 | 3×10¹⁹ | −0.057 | −305 | −295 | −266 | −285 | −291 | 5.79×10¹⁶ |
| 300 | 10²⁰ | −0.023 | −200 | −188 | −161 | −177 | −184 | 1.76×10¹⁷ |
| 300 | 3×10²⁰ | +0.017 | −110 | −88 | −70 | −73 | −82 | 3.90×10¹⁷ |
| 300 | 10²¹ | +0.099 | −72 | −18 | −66 | −34 | −24 | 5.94×10¹⁷ |
| 600 | 10¹⁷ | −0.445 | −865 | −831 | −831 | −828 | −837 | 1.09×10¹⁴ |
| 600 | 3×10¹⁷ | −0.388 | −771 | −736 | −736 | −734 | −742 | 3.25×10¹⁴ |
| 600 | 10¹⁸ | −0.325 | −667 | −632 | −633 | −630 | −638 | 1.08×10¹⁵ |
| 600 | 3×10¹⁸ | −0.269 | −572 | −537 | −538 | −535 | −544 | 3.25×10¹⁵ |
| 600 | 10¹⁹ | −0.206 | −469 | −434 | −434 | −431 | −440 | 1.08×10¹⁶ |
| 600 | 3×10¹⁹ | −0.148 | −374 | −339 | −340 | −337 | −345 | 3.17×10¹⁶ |
| 600 | 10²⁰ | −0.082 | −271 | −234 | −238 | −232 | −242 | 9.98×10¹⁶ |
| 600 | 3×10²⁰ | −0.014 | −179 | −136 | −150 | −139 | −149 | 2.53×10¹⁷ |
| 600 | 10²¹ | +0.093 | −79 | −34 | −68 | −51 | −80 | 5.20×10¹⁷ |
| 900 | 10¹⁷ | −0.694 | −887 | −851 | −804 | −857 | −874 | 7.69×10¹³ |
| 900 | 3×10¹⁷ | −0.609 | −794 | −758 | −765 | −764 | −780 | 2.30×10¹⁴ |
| 900 | 10¹⁸ | −0.516 | −690 | −655 | −667 | −660 | −677 | 7.68×10¹⁴ |
| 900 | 3×10¹⁸ | −0.430 | −596 | −560 | −573 | −565 | −582 | 2.30×10¹⁵ |
| 900 | 10¹⁹ | −0.336 | −492 | −456 | −470 | −461 | −478 | 7.64×10¹⁵ |
| 900 | 3×10¹⁹ | −0.250 | −397 | −361 | −375 | −367 | −384 | 2.26×10¹⁶ |
| 900 | 10²⁰ | −0.153 | −293 | −256 | −272 | −263 | −281 | 7.25×10¹⁶ |
| 900 | 3×10²⁰ | −0.056 | −197 | −159 | −179 | −168 | −188 | 1.94×10¹⁷ |
| 900 | 10²¹ | +0.085 | −82 | −50 | −73 | −64 | −96 | 4.56×10¹⁷ |

With four different tenths of the k-points left out of the fit, the mean S at 300 K and 10¹⁹ electrons per cm³ is −379.7, −379.1, −379.8 and −381.6.

#### Limits

The error bar on a Seebeck coefficient from the bands alone is its largest change when a tenth of the k-points is left out of the fit. That covers the sampling alone, and not the functional or the model. Two of the holes' bands meet within 0.1 eV of the edge. The series rounds such a crossing, which can move the mass by more than its error bar. Spin–orbit coupling is left out of F1-1, F1-7 and F1-3, though heavy elements make up much of a band edge in the run that relaxed the cell, so that side's mass is uncertain. U − J is 2.3 eV on Cr d, as fixed by matching HSE06's moment in this compound. For F1-1: The moments were started parallel, as in the lowest of the calculated orders that fit this cell, and the cell ended with 6.0 μB. That state is kept at every temperature. That parts the two spins' edges by 57 meV for holes and over 1.2 eV for electrons. For F1-7: The moments were started parallel, which needn't be the lowest order, and the cell ended with 12.0 μB. That state is kept at every temperature. That parts the two spins' edges by 50 meV for holes and over 1.2 eV for electrons. For F1-3: The moments were started parallel, which needn't be the lowest order, and the cell ended with 12.0 μB. That state is kept at every temperature. That parts the two spins' edges by 53 meV for holes and over 1.2 eV for electrons. Once heat disorders the moments both spins would count alike, which can double a band's effective density of states and add up to (k/e) ln 2 to the size of its Seebeck coefficient. Any open shell's filling is the one in which the run settled, and wasn't compared with others. No power factor is given. Moments that heat has disordered would scatter the carriers and change their bands, which this calculation leaves out. The holes are so heavy that they may hop, and the Seebeck coefficient of a band then doesn't apply. The electrons are so heavy that they may hop, and the Seebeck coefficient of a band then doesn't apply. The bands are taken as rigid, and as they are at 0 K. Whether the crystal can be doped so far, or survives these temperatures, isn't decided here.

## The gap against temperature of AlCrGaAgBr8O in polymorph F1

Structure: F1-7 (P-1), 52 atoms, which stands for 50% of the polymorph's weight at 300 K; these results are for that ordering alone
Spins: parallel (Cr↑, Cr↑, Cr↑, Cr↑), held fully ordered at every temperature; U − J: Cr 2.3 eV, from the calculation of the Hubbard U

Atoms move even at 0 K, and that moves the band edges. The shift is found here by freezing the motion. In a supercell every phonon is given its root mean square amplitude at a temperature, with a random sign, and DFT gives the levels of that one arrangement. Each pattern of signs is calculated forward and reversed, which cancels every term that is odd in the displacements, and several patterns show how much is left of the cross terms between modes. The same signs serve at every temperature. Freezing the atoms is sound between levels that lie far more than a phonon's energy apart, and is rough for closer ones.

The levels are from VASP with r²SCAN+rVV10+U at a cutoff of 500 eV. The density is summed at the one wave vector (¼, ¼, ¼) of the supercell, which can split degenerate levels a little, and the wave vectors of the band edges are added with no weight. The weighted point alone sets the Fermi level, so the occupations that VASP prints at the others mean nothing, and the edges are found by counting bands. Only differences from the same supercell at rest are used. A single edge's shift is measured from the cell's mean electrostatic potential, and only the gap's is free of that reference.

### The magnetic state

The crystal's own cell was first run in r²SCAN+rVV10+U with its moment free, at 600 eV and on a 3×2×2 mesh. VASP's last line, and its levels at the edges, were:

```
   1 F= -.70806597E+03 E0= -.70806597E+03  d E =-.332865E-62  mag=    11.9997
 spin component 1
 k-point     1 :       0.0000    0.0000    0.0000
  band No.  band energies     occupation
    227      -0.1052      1.00000
    228      -0.0719      1.00000
    229       1.9939      0.00000
    230       2.0253      0.00000
 spin component 1
 k-point     4 :       0.3333    0.5000    0.0000
  band No.  band energies     occupation
    227      -0.1065      1.00000
    228      -0.0886      1.00000
    229       1.9678      0.00000
    230       2.0665      0.00000
```

The moments within the atoms' spheres, in μB, are +2.50 on Cr, +2.50 on Cr, +2.50 on Cr and +2.50 on Cr, and the gap is 2.040 eV. Every supercell is held at this cell's net moment, 12 μB for each cell in it, and takes these edges' wave vectors. The supercells' energies can't be compared with this one, as their cutoff and wave vectors differ.

### The supercells and their phonons

A displaced supercell samples only the phonons whose waves fit it, so it should be wide in every direction. Among the multiples of the cell of its size, the roundest was taken. There is no smaller one to check it against.

| Supercell | Atoms | Rows, in the cell's vectors | Lengths (Å) | Volume (Å³) |
| --- | --- | --- | --- | --- |
| Main | 52 | 1 0 0; 0 1 0; 0 0 1 | 9.28, 13.24, 13.28 | 1529 |

The phonons come from PET-MAD, a potential learned from r²SCAN, which is the one meant here unless another is named, by displacements of 0.02 Å at DFT's lattice. Relaxed in it, the atoms moved by up to 0.46 Å, to another structure, so its curvatures were taken at DFT's own positions, where its forces reach 0.53 eV/Å. The main supercell has 153 modes besides the translations, of which 2 lie under 0.25 THz or are imaginary and are given no amplitude. Their frequencies in THz are:

```
3.34i 3.11i 0.40 0.54 0.63 0.66 0.71 0.73 0.73 0.80 0.80 0.82 0.89 0.90 0.92 0.96
1.10 1.12 1.13 1.20 1.24 1.26 1.28 1.30 1.33 1.36 1.38 1.39 1.40 1.43 1.43 1.48
1.55 1.57 1.62 1.63 1.66 1.70 1.73 1.76 1.84 1.94 2.00 2.02 2.05 2.27 2.31 2.34
2.38 2.40 2.42 2.42 2.49 2.54 2.56 2.64 2.66 2.68 2.70 2.75 2.78 2.93 2.95 2.97
3.02 3.04 3.10 3.13 3.15 3.15 3.18 3.23 3.24 3.27 3.33 3.36 3.40 3.41 3.46 3.46
3.48 3.64 3.70 3.72 3.75 3.79 3.80 3.92 3.96 3.98 4.11 4.15 4.25 4.34 4.38 4.50
4.54 4.96 4.98 5.00 5.01 5.18 5.28 5.36 5.48 5.50 5.51 5.81 5.83 5.96 5.99 6.20
6.34 6.40 6.47 6.78 6.78 6.94 6.98 7.45 7.56 7.83 7.88 7.95 7.99 8.20 8.23 8.56
8.61 8.71 8.74 9.30 9.32 9.66 9.74 10.40 10.68 11.52 11.55 12.64 12.70 12.95 13.19 13.54
13.56 13.80 14.12 15.61 16.01 21.90 21.92 26.03 26.06
```

A mode of angular frequency ω has the mean square amplitude σ² = (ħ/2ω) coth(ħω/2kT), in coordinates weighted by the square root of the mass. Summed over the modes, that gives each element's root mean square displacement along one axis, in pm:

| T (K) | O | Al | Cr | Ga | Br | Ag |
| --- | --- | --- | --- | --- | --- | --- |
| 0 | 5.9 | 5.3 | 4.4 | 4.5 | 5.4 | 6.0 |
| 75 | 7.2 | 7.0 | 6.3 | 6.6 | 8.8 | 11.6 |
| 150 | 8.9 | 9.0 | 8.2 | 8.9 | 12.1 | 16.2 |
| 300 | 11.8 | 12.2 | 11.4 | 12.3 | 17.0 | 22.8 |
| 600 | 16.3 | 17.1 | 16.0 | 17.4 | 24.0 | 32.2 |

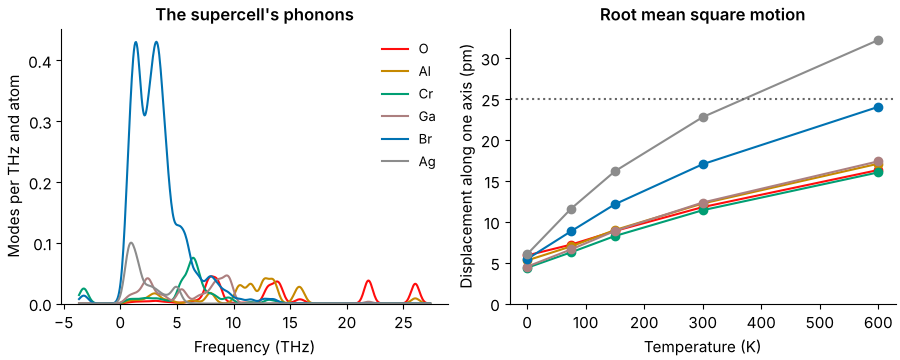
The phonons from which the supercell of 52 atoms is displaced, divided among the elements by their shares of each mode's kinetic energy (left), and each element's harmonic motion (right). Temperatures at which any element passes the dotted line aren't used.

Harmonic motion is taken as a guide only up to 25 pm, and the supercells are displaced as at 0, 150 and 300 K.

### The main supercell, of 52 atoms

At rest its 444 electrons fill 228 and 216 bands in the two spins. VASP's settings, its cycles and its levels round the gap were:

```
ENCUT = 500
EDIFF = 1.56e-05
NBANDS = 275
ISMEAR = 0
SIGMA = 0.02
ISPIN = 2
NUPDOWN = 12
LDAU = True
LDAUL = -1 -1 2 -1 -1 -1
LDAUU = 0.0 0.0 2.3 0.0 0.0 0.0
METAGGA = R2SCAN
LUSE_VDW = True
BPARAM = 11.95
CPARAM = 0.0093
ISYM = -1
```

```
       N       E                     dE             d eps       ncg     rms          rms(c)
DAV:   1     0.503091585258E+04    0.50309E+04   -0.19668E+05  3740   0.150E+03
DAV:   2     0.199170889056E+03   -0.48317E+04   -0.45836E+04  4210   0.574E+02
DAV:   3    -0.697250595566E+03   -0.89642E+03   -0.86296E+03  6480   0.359E+02
DAV:   4    -0.830588266127E+03   -0.13334E+03   -0.12886E+03  6570   0.189E+02
DAV:   5    -0.852361421339E+03   -0.21773E+02   -0.21085E+02  6600   0.831E+01
DAV:   6    -0.857339967770E+03   -0.49785E+01   -0.48135E+01  6600   0.340E+01    0.470E+01
DAV:   7    -0.721876577289E+03    0.13546E+03   -0.60903E+01  5880   0.403E+01    0.330E+01
DAV:   8    -0.712439931786E+03    0.94366E+01   -0.23942E+01  6320   0.244E+01    0.253E+01
DAV:   9    -0.706488860161E+03    0.59511E+01   -0.52710E+01  6330   0.521E+01    0.180E+01
DAV:  10    -0.707307567570E+03   -0.81871E+00   -0.89316E+00  6230   0.247E+01    0.158E+01
DAV:  11    -0.707394300898E+03   -0.86733E-01   -0.23222E+00  6320   0.162E+01    0.115E+01
DAV:  12    -0.707547717717E+03   -0.15342E+00   -0.52509E+00  6390   0.241E+01    0.867E+00
DAV:  13    -0.707936226728E+03   -0.38851E+00   -0.20891E+00  6090   0.105E+01    0.489E+00
DAV:  14    -0.707908010910E+03    0.28216E-01   -0.62281E-01  6350   0.607E+00    0.329E+00
DAV:  15    -0.707927403109E+03   -0.19392E-01   -0.76700E-02  6500   0.146E+00    0.324E+00
DAV:  16    -0.707941973390E+03   -0.14570E-01   -0.12894E-02  6460   0.840E-01    0.356E+00
DAV:  17    -0.707883164080E+03    0.58809E-01   -0.11034E-01  5940   0.428E+00    0.189E+00
DAV:  18    -0.707881613327E+03    0.15508E-02   -0.16259E-01  6530   0.183E+00    0.160E+00
DAV:  19    -0.707884565151E+03   -0.29518E-02   -0.14199E-02  6390   0.841E-01    0.180E+00
DAV:  20    -0.707882722991E+03    0.18422E-02   -0.37475E-03  6260   0.335E-01    0.177E+00
DAV:  21    -0.707883520653E+03   -0.79766E-03   -0.13548E-02  5600   0.119E+00    0.110E+00
DAV:  22    -0.707884303150E+03   -0.78250E-03   -0.12397E-02  6450   0.347E-01    0.102E+00
DAV:  23    -0.707884046254E+03    0.25690E-03   -0.16032E-03  6330   0.200E-01    0.108E+00
DAV:  24    -0.707883263758E+03    0.78250E-03   -0.91389E-04  5780   0.242E-01    0.996E-01
DAV:  25    -0.707882912507E+03    0.35125E-03   -0.25636E-03  5950   0.412E-01    0.630E-01
DAV:  26    -0.707883153582E+03   -0.24108E-03   -0.78611E-04  6240   0.175E-01    0.540E-01
DAV:  27    -0.707882495189E+03    0.65839E-03   -0.52347E-04  5470   0.204E-01    0.459E-01
DAV:  28    -0.707881805857E+03    0.68933E-03   -0.15080E-03  5970   0.257E-01    0.390E-01
DAV:  29    -0.707881753370E+03    0.52487E-04   -0.66915E-04  5880   0.110E-01    0.317E-01
DAV:  30    -0.707881538103E+03    0.21527E-03   -0.39319E-04  5070   0.202E-01    0.245E-01
DAV:  31    -0.707881478454E+03    0.59649E-04   -0.88338E-04  5790   0.129E-01    0.182E-01
DAV:  32    -0.707881525391E+03   -0.46937E-04   -0.22336E-04  5020   0.117E-01    0.105E-01
DAV:  33    -0.707881579532E+03   -0.54141E-04   -0.10561E-04  4290   0.487E-02    0.567E-02
DAV:  34    -0.707881591567E+03   -0.12035E-04   -0.12589E-05  2640   0.391E-02
   1 F= -.70788159E+03 E0= -.70788159E+03  d E =-.724095E-86  mag=    12.0003
```

```
 spin component 1
 k-point     2 :       0.0000    0.0000    0.0000
  band No.  band energies     occupation
    223      -0.2375      1.00000
    224      -0.2189      1.00000
    225      -0.1907      1.00000
    226      -0.1641      1.00000
    227      -0.1055      1.00000
    228      -0.0722      1.00000
    229       1.9932      0.00000
    230       2.0244      0.00000
    231       2.0885      0.00000
    232       2.2790      0.00000
    233       2.5894      0.00000
    234       2.6029      0.00000
 spin component 1
 k-point     3 :       0.3333   -0.5000    0.0000
  band No.  band energies     occupation
    223      -0.2914      1.00000
    224      -0.1951      1.00000
    225      -0.1800      1.00000
    226      -0.1427      1.00000
    227      -0.1067      1.00000
    228      -0.0889      1.00000
    229       1.9669      0.00000
    230       2.0657      0.00000
    231       2.1324      0.00000
    232       2.1932      0.00000
    233       2.5738      0.00000
    234       2.5890      0.00000
```
The first 8 valence levels, from the gap outwards: −0.0722 −0.1055 −0.1641 −0.1907 −0.2189 −0.2375 −0.3050 −0.3857

In the supercell's zone the valence edge lies at Γ in spin 1, and the conduction edge at (0.333, −0.5, 0) in spin 1. The gap at rest is 1.9669 − (−0.0722) = 2.0391 eV, the energy is −707.8816 eV, and the root mean square force 0.048 eV/Å.

Vibrations mix levels that are closer than a phonon's energy, which here reaches 108 meV. So each edge is followed as the mean of a group of levels, cut off at the widest spacing that starts within 100 meV of the edge and ends beyond 35 meV. That is the mean of 2 levels within 0.033 eV for the valence edge, at −0.0888 eV, and one level for the conduction edge, at 1.9669 eV. Their separation at rest is 2.0558 eV, and its change is taken as the gap's shift.

#### Main supercell at 0 K

Pattern 1, forward: 36 cycles, energy −706.9955 eV, root mean square force 0.447 eV/Å.

```
 spin component 1
 k-point     2 :       0.0000    0.0000    0.0000
  band No.  band energies     occupation
    223      -0.2956      1.00000
    224      -0.2083      1.00000
    225      -0.1653      1.00000
    226      -0.1311      1.00000
    227      -0.0533      1.00000
    228      -0.0182      1.00000
    229       1.9376      0.00000
    230       2.0353      0.00000
    231       2.1045      0.00000
    232       2.2588      0.00000
    233       2.4868      0.00000
    234       2.5872      0.00000
 spin component 1
 k-point     3 :       0.3333   -0.5000    0.0000
  band No.  band energies     occupation
    223      -0.3020      1.00000
    224      -0.2169      1.00000
    225      -0.1474      1.00000
    226      -0.1364      1.00000
    227      -0.0512      1.00000
    228      -0.0238      1.00000
    229       1.9333      0.00000
    230       2.0567      0.00000
    231       2.1240      0.00000
    232       2.1921      0.00000
    233       2.4832      0.00000
    234       2.5743      0.00000
```
The first 8 valence levels, from the gap outwards: −0.0182 −0.0533 −0.1311 −0.1653 −0.2083 −0.2956 −0.3149 −0.4024

Pattern 1, reversed: 46 cycles, energy −707.0123 eV, root mean square force 0.486 eV/Å.

```
 spin component 1
 k-point     2 :       0.0000    0.0000    0.0000
  band No.  band energies     occupation
    223      -0.2647      1.00000
    224      -0.2300      1.00000
    225      -0.1919      1.00000
    226      -0.1264      1.00000
    227      -0.0746      1.00000
    228      -0.0530      1.00000
    229       1.9198      0.00000
    230       1.9707      0.00000
    231       2.1600      0.00000
    232       2.3408      0.00000
    233       2.5106      0.00000
    234       2.6272      0.00000
 spin component 1
 k-point     3 :       0.3333   -0.5000    0.0000
  band No.  band energies     occupation
    223      -0.2677      1.00000
    224      -0.1935      1.00000
    225      -0.1698      1.00000
    226      -0.1465      1.00000
    227      -0.0792      1.00000
    228      -0.0646      1.00000
    229       1.9034      0.00000
    230       2.0029      0.00000
    231       2.1582      0.00000
    232       2.3148      0.00000
    233       2.4807      0.00000
    234       2.6115      0.00000
```
The first 8 valence levels, from the gap outwards: −0.0530 −0.0746 −0.1264 −0.1919 −0.2300 −0.2647 −0.2741 −0.3896

Pattern 2, forward: 38 cycles, energy −706.9781 eV, root mean square force 0.459 eV/Å.

```
 spin component 1
 k-point     2 :       0.0000    0.0000    0.0000
  band No.  band energies     occupation
    223      -0.2939      1.00000
    224      -0.2537      1.00000
    225      -0.2366      1.00000
    226      -0.2120      1.00000
    227      -0.1531      1.00000
    228      -0.0859      1.00000
    229       1.9249      0.00000
    230       2.0191      0.00000
    231       2.1217      0.00000
    232       2.3146      0.00000
    233       2.4996      0.00000
    234       2.7030      0.00000
 spin component 1
 k-point     3 :       0.3333   -0.5000    0.0000
  band No.  band energies     occupation
    223      -0.3190      1.00000
    224      -0.2435      1.00000
    225      -0.2255      1.00000
    226      -0.2056      1.00000
    227      -0.1553      1.00000
    228      -0.0950      1.00000
    229       1.9177      0.00000
    230       2.0434      0.00000
    231       2.1299      0.00000
    232       2.2719      0.00000
    233       2.4797      0.00000
    234       2.6858      0.00000
```
The first 8 valence levels, from the gap outwards: −0.0859 −0.1531 −0.2120 −0.2366 −0.2537 −0.2939 −0.3374 −0.4253

Pattern 2, reversed: 32 cycles, energy −706.9769 eV, root mean square force 0.472 eV/Å.

```
 spin component 1
 k-point     2 :       0.0000    0.0000    0.0000
  band No.  band energies     occupation
    223      -0.1922      1.00000
    224      -0.1453      1.00000
    225      -0.1210      1.00000
    226      -0.0885      1.00000
    227      -0.0611      1.00000
    228       0.0113      1.00000
    229       1.8727      0.00000
    230       2.0588      0.00000
    231       2.1313      0.00000
    232       2.3241      0.00000
    233       2.4126      0.00000
    234       2.6527      0.00000
 spin component 1
 k-point     3 :       0.3333   -0.5000    0.0000
  band No.  band energies     occupation
    223      -0.2213      1.00000
    224      -0.1272      1.00000
    225      -0.1019      1.00000
    226      -0.0948      1.00000
    227      -0.0544      1.00000
    228      -0.0016      1.00000
    229       1.8711      0.00000
    230       2.0596      0.00000
    231       2.1582      0.00000
    232       2.2660      0.00000
    233       2.4045      0.00000
    234       2.6475      0.00000
```
The first 8 valence levels, from the gap outwards: 0.0113 −0.0611 −0.0885 −0.1210 −0.1453 −0.1922 −0.2518 −0.2944

Pattern 3, forward: 31 cycles, energy −706.9871 eV, root mean square force 0.465 eV/Å.

```
 spin component 1
 k-point     2 :       0.0000    0.0000    0.0000
  band No.  band energies     occupation
    223      -0.2238      1.00000
    224      -0.1901      1.00000
    225      -0.1748      1.00000
    226      -0.1470      1.00000
    227      -0.0605      1.00000
    228      -0.0365      1.00000
    229       1.8166      0.00000
    230       1.8960      0.00000
    231       2.0269      0.00000
    232       2.1834      0.00000
    233       2.4254      0.00000
    234       2.4425      0.00000
 spin component 1
 k-point     3 :       0.3333   -0.5000    0.0000
  band No.  band energies     occupation
    223      -0.2611      1.00000
    224      -0.1953      1.00000
    225      -0.1689      1.00000
    226      -0.1243      1.00000
    227      -0.0624      1.00000
    228      -0.0435      1.00000
    229       1.8035      0.00000
    230       1.9139      0.00000
    231       2.0750      0.00000
    232       2.1033      0.00000
    233       2.4091      0.00000
    234       2.4301      0.00000
```
The first 8 valence levels, from the gap outwards: −0.0365 −0.0605 −0.1470 −0.1748 −0.1901 −0.2238 −0.3043 −0.3685

Pattern 3, reversed: 52 cycles, energy −706.9835 eV, root mean square force 0.448 eV/Å.

```
 spin component 1
 k-point     2 :       0.0000    0.0000    0.0000
  band No.  band energies     occupation
    223      -0.2577      1.00000
    224      -0.2084      1.00000
    225      -0.1960      1.00000
    226      -0.1168      1.00000
    227      -0.1108      1.00000
    228      -0.0638      1.00000
    229       2.0849      0.00000
    230       2.1408      0.00000
    231       2.1992      0.00000
    232       2.4129      0.00000
    233       2.5330      0.00000
    234       2.6960      0.00000
 spin component 1
 k-point     3 :       0.3333   -0.5000    0.0000
  band No.  band energies     occupation
    223      -0.2661      1.00000
    224      -0.1907      1.00000
    225      -0.1652      1.00000
    226      -0.1338      1.00000
    227      -0.1149      1.00000
    228      -0.0779      1.00000
    229       2.0738      0.00000
    230       2.1739      0.00000
    231       2.2203      0.00000
    232       2.3427      0.00000
    233       2.5169      0.00000
    234       2.6901      0.00000
```
The first 8 valence levels, from the gap outwards: −0.0638 −0.1108 −0.1168 −0.1960 −0.2084 −0.2577 −0.3116 −0.3845

| Pattern | Separation, forward (eV) | Reversed (eV) | Their mean (eV) | Less that at rest (meV) | Valence edge's shift (meV) | Conduction edge's shift (meV) |
| --- | --- | --- | --- | --- | --- | --- |
| 1 | 1.9690 | 1.9672 | 1.9681 | −87.6 | +39.1 | −48.6 |
| 2 | 2.0372 | 1.8960 | 1.9666 | −89.2 | +16.6 | −72.5 |
| 3 | 1.8520 | 2.1611 | 2.0065 | −49.2 | +21.0 | −28.3 |

The mean shift of the gap is −75.3 meV, with a standard error of 13.1 meV over the 3 patterns.

#### Main supercell at 150 K

Pattern 1, forward: 37 cycles, energy −706.3642 eV, root mean square force 0.501 eV/Å.

```
 spin component 1
 k-point     2 :       0.0000    0.0000    0.0000
  band No.  band energies     occupation
    223      -0.3234      1.00000
    224      -0.2082      1.00000
    225      -0.1611      1.00000
    226      -0.0887      1.00000
    227      -0.0281      1.00000
    228       0.0263      1.00000
    229       1.9453      0.00000
    230       2.0305      0.00000
    231       2.1118      0.00000
    232       2.2518      0.00000
    233       2.4715      0.00000
    234       2.5750      0.00000
 spin component 1
 k-point     3 :       0.3333   -0.5000    0.0000
  band No.  band energies     occupation
    223      -0.3188      1.00000
    224      -0.2306      1.00000
    225      -0.1566      1.00000
    226      -0.0985      1.00000
    227      -0.0213      1.00000
    228       0.0254      1.00000
    229       1.9459      0.00000
    230       2.0524      0.00000
    231       2.1208      0.00000
    232       2.1884      0.00000
    233       2.4758      0.00000
    234       2.5608      0.00000
```
The first 8 valence levels, from the gap outwards: 0.0263 −0.0281 −0.0887 −0.1611 −0.2082 −0.3234 −0.3432 −0.4147

Pattern 1, reversed: 30 cycles, energy −706.5192 eV, root mean square force 0.509 eV/Å.

```
 spin component 1
 k-point     2 :       0.0000    0.0000    0.0000
  band No.  band energies     occupation
    223      -0.2652      1.00000
    224      -0.2301      1.00000
    225      -0.1948      1.00000
    226      -0.1572      1.00000
    227      -0.0874      1.00000
    228      -0.0335      1.00000
    229       1.8854      0.00000
    230       1.9541      0.00000
    231       2.1572      0.00000
    232       2.3204      0.00000
    233       2.4894      0.00000
    234       2.6296      0.00000
 spin component 1
 k-point     3 :       0.3333   -0.5000    0.0000
  band No.  band energies     occupation
    223      -0.2479      1.00000
    224      -0.2256      1.00000
    225      -0.1925      1.00000
    226      -0.1470      1.00000
    227      -0.1068      1.00000
    228      -0.0461      1.00000
    229       1.8717      0.00000
    230       1.9811      0.00000
    231       2.1601      0.00000
    232       2.2965      0.00000
    233       2.4598      0.00000
    234       2.6125      0.00000
```
The first 8 valence levels, from the gap outwards: −0.0335 −0.0874 −0.1572 −0.1948 −0.2301 −0.2652 −0.3011 −0.3887

Pattern 2, forward: 30 cycles, energy −706.4380 eV, root mean square force 0.490 eV/Å.

```
 spin component 1
 k-point     2 :       0.0000    0.0000    0.0000
  band No.  band energies     occupation
    223      -0.2873      1.00000
    224      -0.2684      1.00000
    225      -0.2497      1.00000
    226      -0.2229      1.00000
    227      -0.1472      1.00000
    228      -0.0915      1.00000
    229       1.8911      0.00000
    230       1.9936      0.00000
    231       2.1628      0.00000
    232       2.3518      0.00000
    233       2.5018      0.00000
    234       2.7219      0.00000
 spin component 1
 k-point     3 :       0.3333   -0.5000    0.0000
  band No.  band energies     occupation
    223      -0.3125      1.00000
    224      -0.2564      1.00000
    225      -0.2425      1.00000
    226      -0.2312      1.00000
    227      -0.1493      1.00000
    228      -0.0936      1.00000
    229       1.8845      0.00000
    230       2.0107      0.00000
    231       2.1612      0.00000
    232       2.3254      0.00000
    233       2.4850      0.00000
    234       2.7032      0.00000
```
The first 8 valence levels, from the gap outwards: −0.0915 −0.1472 −0.2229 −0.2497 −0.2684 −0.2873 −0.3358 −0.4102

Pattern 2, reversed: 29 cycles, energy −706.3513 eV, root mean square force 0.506 eV/Å.

```
 spin component 1
 k-point     2 :       0.0000    0.0000    0.0000
  band No.  band energies     occupation
    223      -0.1667      1.00000
    224      -0.1416      1.00000
    225      -0.1099      1.00000
    226      -0.0830      1.00000
    227      -0.0370      1.00000
    228       0.0541      1.00000
    229       1.8316      0.00000
    230       2.0477      0.00000
    231       2.1321      0.00000
    232       2.3281      0.00000
    233       2.3451      0.00000
    234       2.6485      0.00000
 spin component 1
 k-point     3 :       0.3333   -0.5000    0.0000
  band No.  band energies     occupation
    223      -0.2073      1.00000
    224      -0.1069      1.00000
    225      -0.0957      1.00000
    226      -0.0806      1.00000
    227      -0.0318      1.00000
    228       0.0454      1.00000
    229       1.8310      0.00000
    230       2.0453      0.00000
    231       2.1528      0.00000
    232       2.2793      0.00000
    233       2.3416      0.00000
    234       2.6432      0.00000
```
The first 8 valence levels, from the gap outwards: 0.0541 −0.0370 −0.0830 −0.1099 −0.1416 −0.1667 −0.2263 −0.2661

Pattern 3, forward: 29 cycles, energy −706.4333 eV, root mean square force 0.498 eV/Å.

```
 spin component 1
 k-point     2 :       0.0000    0.0000    0.0000
  band No.  band energies     occupation
    223      -0.2024      1.00000
    224      -0.1910      1.00000
    225      -0.1571      1.00000
    226      -0.1463      1.00000
    227      -0.0812      1.00000
    228      -0.0555      1.00000
    229       1.7918      0.00000
    230       1.8871      0.00000
    231       1.9892      0.00000
    232       2.1542      0.00000
    233       2.4282      0.00000
    234       2.4538      0.00000
 spin component 1
 k-point     3 :       0.3333   -0.5000    0.0000
  band No.  band energies     occupation
    223      -0.2486      1.00000
    224      -0.1893      1.00000
    225      -0.1704      1.00000
    226      -0.1140      1.00000
    227      -0.0812      1.00000
    228      -0.0679      1.00000
    229       1.7777      0.00000
    230       1.9038      0.00000
    231       2.0383      0.00000
    232       2.0751      0.00000
    233       2.4125      0.00000
    234       2.4433      0.00000
```
The first 8 valence levels, from the gap outwards: −0.0555 −0.0812 −0.1463 −0.1571 −0.1910 −0.2024 −0.3024 −0.3752

Pattern 3, reversed: 37 cycles, energy −706.4234 eV, root mean square force 0.481 eV/Å.

```
 spin component 1
 k-point     2 :       0.0000    0.0000    0.0000
  band No.  band energies     occupation
    223      -0.2594      1.00000
    224      -0.2114      1.00000
    225      -0.2014      1.00000
    226      -0.1207      1.00000
    227      -0.0909      1.00000
    228      -0.0412      1.00000
    229       2.0785      0.00000
    230       2.1525      0.00000
    231       2.1952      0.00000
    232       2.4365      0.00000
    233       2.4969      0.00000
    234       2.7028      0.00000
 spin component 1
 k-point     3 :       0.3333   -0.5000    0.0000
  band No.  band energies     occupation
    223      -0.2615      1.00000
    224      -0.2070      1.00000
    225      -0.1800      1.00000
    226      -0.1199      1.00000
    227      -0.0980      1.00000
    228      -0.0684      1.00000
    229       2.0753      0.00000
    230       2.1766      0.00000
    231       2.2123      0.00000
    232       2.3680      0.00000
    233       2.4794      0.00000
    234       2.6972      0.00000
```
The first 8 valence levels, from the gap outwards: −0.0412 −0.0909 −0.1207 −0.2014 −0.2114 −0.2594 −0.3116 −0.4046

| Pattern | Separation, forward (eV) | Reversed (eV) | Their mean (eV) | Less that at rest (meV) | Valence edge's shift (meV) | Conduction edge's shift (meV) |
| --- | --- | --- | --- | --- | --- | --- |
| 1 | 1.9468 | 1.9322 | 1.9395 | −116.3 | +58.2 | −58.1 |
| 2 | 2.0038 | 1.8224 | 1.9131 | −142.6 | +33.5 | −109.2 |
| 3 | 1.8460 | 2.1414 | 1.9937 | −62.1 | +21.7 | −40.4 |

The mean shift of the gap is −107.0 meV, with a standard error of 23.7 meV over the 3 patterns.

#### Main supercell at 300 K

Pattern 1, forward: 42 cycles, energy −705.2063 eV, root mean square force 0.615 eV/Å.

```
 spin component 1
 k-point     2 :       0.0000    0.0000    0.0000
  band No.  band energies     occupation
    223      -0.3307      1.00000
    224      -0.2036      1.00000
    225      -0.1733      1.00000
    226      -0.0567      1.00000
    227      -0.0016      1.00000
    228       0.1088      1.00000
    229       1.9345      0.00000
    230       2.0275      0.00000
    231       2.1212      0.00000
    232       2.2546      0.00000
    233       2.4249      0.00000
    234       2.5832      0.00000
 spin component 1
 k-point     3 :       0.3333   -0.5000    0.0000
  band No.  band energies     occupation
    223      -0.3180      1.00000
    224      -0.2344      1.00000
    225      -0.1727      1.00000
    226      -0.0669      1.00000
    227       0.0100      1.00000
    228       0.1092      1.00000
    229       1.9365      0.00000
    230       2.0487      0.00000
    231       2.1140      0.00000
    232       2.2058      0.00000
    233       2.4342      0.00000
    234       2.5677      0.00000
```
The first 8 valence levels, from the gap outwards: 0.1088 −0.0016 −0.0567 −0.1733 −0.2036 −0.3307 −0.3543 −0.4181

Pattern 1, reversed: 29 cycles, energy −705.6160 eV, root mean square force 0.590 eV/Å.

```
 spin component 1
 k-point     2 :       0.0000    0.0000    0.0000
  band No.  band energies     occupation
    223      -0.2669      1.00000
    224      -0.2230      1.00000
    225      -0.1919      1.00000
    226      -0.1486      1.00000
    227      -0.0700      1.00000
    228      -0.0046      1.00000
    229       1.8310      0.00000
    230       1.9221      0.00000
    231       2.1520      0.00000
    232       2.3128      0.00000
    233       2.4722      0.00000
    234       2.6152      0.00000
 spin component 1
 k-point     3 :       0.3333   -0.5000    0.0000
  band No.  band energies     occupation
    223      -0.2495      1.00000
    224      -0.2298      1.00000
    225      -0.1846      1.00000
    226      -0.1302      1.00000
    227      -0.1018      1.00000
    228      -0.0157      1.00000
    229       1.8213      0.00000
    230       1.9447      0.00000
    231       2.1482      0.00000
    232       2.3056      0.00000
    233       2.4380      0.00000
    234       2.5960      0.00000
```
The first 8 valence levels, from the gap outwards: −0.0046 −0.0700 −0.1486 −0.1919 −0.2230 −0.2669 −0.3199 −0.3943

Pattern 2, forward: 38 cycles, energy −705.4687 eV, root mean square force 0.586 eV/Å.

```
 spin component 1
 k-point     2 :       0.0000    0.0000    0.0000
  band No.  band energies     occupation
    223      -0.2910      1.00000
    224      -0.2726      1.00000
    225      -0.2496      1.00000
    226      -0.2294      1.00000
    227      -0.1458      1.00000
    228      -0.0794      1.00000
    229       1.8417      0.00000
    230       1.9647      0.00000
    231       2.2038      0.00000
    232       2.4055      0.00000
    233       2.4999      0.00000
    234       2.7460      0.00000
 spin component 1
 k-point     3 :       0.3333   -0.5000    0.0000
  band No.  band energies     occupation
    223      -0.3031      1.00000
    224      -0.2745      1.00000
    225      -0.2520      1.00000
    226      -0.2420      1.00000
    227      -0.1496      1.00000
    228      -0.0778      1.00000
    229       1.8366      0.00000
    230       1.9747      0.00000
    231       2.1946      0.00000
    232       2.3969      0.00000
    233       2.4819      0.00000
    234       2.7252      0.00000
```
The first 8 valence levels, from the gap outwards: −0.0794 −0.1458 −0.2294 −0.2496 −0.2726 −0.2910 −0.3351 −0.3789

Pattern 2, reversed: 35 cycles, energy −705.2052 eV, root mean square force 0.604 eV/Å.

```
 spin component 1
 k-point     2 :       0.0000    0.0000    0.0000
  band No.  band energies     occupation
    223      -0.1403      1.00000
    224      -0.1183      1.00000
    225      -0.0853      1.00000
    226      -0.0617      1.00000
    227      -0.0149      1.00000
    228       0.1088      1.00000
    229       1.7801      0.00000
    230       2.0412      0.00000
    231       2.1286      0.00000
    232       2.2670      0.00000
    233       2.3350      0.00000
    234       2.6287      0.00000
 spin component 1
 k-point     3 :       0.3333   -0.5000    0.0000
  band No.  band energies     occupation
    223      -0.1805      1.00000
    224      -0.0844      1.00000
    225      -0.0747      1.00000
    226      -0.0488      1.00000
    227      -0.0111      1.00000
    228       0.1014      1.00000
    229       1.7801      0.00000
    230       2.0317      0.00000
    231       2.1473      0.00000
    232       2.2558      0.00000
    233       2.3057      0.00000
    234       2.6159      0.00000
```
The first 8 valence levels, from the gap outwards: 0.1088 −0.0149 −0.0617 −0.0853 −0.1183 −0.1403 −0.1835 −0.2337

Pattern 3, forward: 35 cycles, energy −705.3916 eV, root mean square force 0.595 eV/Å.

```
 spin component 1
 k-point     2 :       0.0000    0.0000    0.0000
  band No.  band energies     occupation
    223      -0.1906      1.00000
    224      -0.1801      1.00000
    225      -0.1439      1.00000
    226      -0.1126      1.00000
    227      -0.0852      1.00000
    228      -0.0526      1.00000
    229       1.7544      0.00000
    230       1.8525      0.00000
    231       1.9378      0.00000
    232       2.1064      0.00000
    233       2.4057      0.00000
    234       2.4578      0.00000
 spin component 1
 k-point     3 :       0.3333   -0.5000    0.0000
  band No.  band energies     occupation
    223      -0.2308      1.00000
    224      -0.1821      1.00000
    225      -0.1621      1.00000
    226      -0.0971      1.00000
    227      -0.0831      1.00000
    228      -0.0630      1.00000
    229       1.7392      0.00000
    230       1.8670      0.00000
    231       1.9867      0.00000
    232       2.0306      0.00000
    233       2.3926      0.00000
    234       2.4478      0.00000
```
The first 8 valence levels, from the gap outwards: −0.0526 −0.0852 −0.1126 −0.1439 −0.1801 −0.1906 −0.2960 −0.3634

Pattern 3, reversed: 25 cycles, energy −705.3727 eV, root mean square force 0.580 eV/Å.

```
 spin component 1
 k-point     2 :       0.0000    0.0000    0.0000
  band No.  band energies     occupation
    223      -0.2528      1.00000
    224      -0.2128      1.00000
    225      -0.1915      1.00000
    226      -0.1179      1.00000
    227      -0.0454      1.00000
    228       0.0142      1.00000
    229       2.0826      0.00000
    230       2.1694      0.00000
    231       2.2040      0.00000
    232       2.4365      0.00000
    233       2.4819      0.00000
    234       2.6938      0.00000
 spin component 1
 k-point     3 :       0.3333   -0.5000    0.0000
  band No.  band energies     occupation
    223      -0.2620      1.00000
    224      -0.2131      1.00000
    225      -0.1794      1.00000
    226      -0.1250      1.00000
    227      -0.0508      1.00000
    228      -0.0088      1.00000
    229       2.0839      0.00000
    230       2.1858      0.00000
    231       2.2209      0.00000
    232       2.4038      0.00000
    233       2.4273      0.00000
    234       2.6894      0.00000
```
The first 8 valence levels, from the gap outwards: 0.0142 −0.0454 −0.1179 −0.1915 −0.2128 −0.2528 −0.3099 −0.3211

| Pattern | Separation, forward (eV) | Reversed (eV) | Their mean (eV) | Less that at rest (meV) | Valence edge's shift (meV) | Conduction edge's shift (meV) |
| --- | --- | --- | --- | --- | --- | --- |
| 1 | 1.8829 | 1.8586 | 1.8708 | −185.0 | +97.0 | −88.0 |
| 2 | 1.9492 | 1.7331 | 1.8412 | −214.6 | +56.0 | −158.6 |
| 3 | 1.8081 | 2.0995 | 1.9538 | −102.0 | +46.6 | −55.4 |

The mean shift of the gap is −167.2 meV, with a standard error of 33.7 meV over the 3 patterns.

### Wider groups of levels

Displacements also make the edge's levels repel those a little further out. That narrows the gap in the real crystal too, but a supercell holds only a few of those levels, and one that happens to lie close can push far too hard. In a flat band the outermost level is also just that of the site which the displacements favour most. The mean of a wider group, cut off at the widest spacing between 0.15 and 0.35 eV from the edge, has none of these effects among its own levels, real or not, though it keeps those with deeper ones, and may take in other bands that move differently. Its difference from the edge's own shift is counted as an error. In the main supercell the wide groups have 8 and 4 of the valence and conduction levels, whose means lie 2.2995 eV apart at rest.

| Supercell | T (K) | Pattern | Separation, forward (eV) | Reversed (eV) | Their mean less that at rest (meV) |
| --- | --- | --- | --- | --- | --- |
| Main | 0 | 1 | 2.2752 | 2.2954 | −14.2 |
| Main | 0 | 2 | 2.3405 | 2.2316 | −13.5 |
| Main | 0 | 3 | 2.1621 | 2.4089 | −14.0 |
| Main | 150 | 1 | 2.2695 | 2.2846 | −22.4 |
| Main | 150 | 2 | 2.3471 | 2.1992 | −26.4 |
| Main | 150 | 3 | 2.1376 | 2.4132 | −24.1 |
| Main | 300 | 1 | 2.2549 | 2.2573 | −43.4 |
| Main | 300 | 2 | 2.3484 | 2.1448 | −52.9 |
| Main | 300 | 3 | 2.0839 | 2.4033 | −55.9 |

### The amplitudes against DFT's forces

The displaced supercells also test the amplitudes. DFT's forces F do the work W = −F·u against the displacements u, which for harmonic motion is twice the energy E above rest. So 2E − W/2 is the quadratic part of DFT's energy, which should equal the potential's harmonic energy, and W/2 − E is the quartic part.

| T (K) | Pattern | Potential's harmonic energy (eV) | E, mean of the pair (eV) | W, mean of the pair (eV) | Quadratic part (eV) | Quartic part (eV) |
| --- | --- | --- | --- | --- | --- | --- |
| 0 | 1 | 0.792 | 0.878 | 1.761 | 0.875 | 0.003 |
| 0 | 2 | 0.792 | 0.904 | 1.806 | 0.905 | −0.001 |
| 0 | 3 | 0.792 | 0.896 | 1.802 | 0.892 | 0.005 |
| 150 | 1 | 1.285 | 1.440 | 2.953 | 1.404 | 0.036 |
| 150 | 2 | 1.285 | 1.487 | 3.007 | 1.470 | 0.017 |
| 150 | 3 | 1.285 | 1.453 | 2.992 | 1.411 | 0.043 |
| 300 | 1 | 2.135 | 2.470 | 5.230 | 2.326 | 0.144 |
| 300 | 2 | 2.135 | 2.545 | 5.271 | 2.454 | 0.091 |
| 300 | 3 | 2.135 | 2.499 | 5.333 | 2.332 | 0.167 |

The mean work over twice the potential's mean harmonic energy is r = 1.130 at 0 K, r = 1.161 at 150 K and r = 1.236 at 300 K. A ratio above 1, from either part, means that DFT's own amplitudes would be smaller. Their squares, and with them the shift, go as 1/√r at 0 K and nearer to 1/r when warm.

### Polar waves longer than the supercell

A periodic supercell holds no wave longer than itself, and so misses the long-range field of those longitudinal optical phonons, which binds a free electron and a free hole. That part is added by Fröhlich's model, to lowest order, over a sphere of wave vectors with the volume of the supercell's zone. Its radius is q = (6π²/1529)^(1/3) = 0.3383 Å⁻¹. A phonon of energy ħω and strength s moves an edge of mass m into the gap by s (e²k/π) [(n + 1) arctan(q/k) + (n/2) ln|(q − k)/(q + k)|], where k = √(2mω/ħ), n is its Bose occupation and e² = 14.400 eV Å. The second term, for absorption, works against the first, so this part need not grow on warming. Its singularity at q = k is rounded off over a tenth of k.

The phonons and strengths are the poles of the inverse of the direction-averaged permittivity, from this structure's Born charges, modes at Γ and electronic permittivity, ε∞ = 3.255. Those three are taken from the calculation of the permittivity and Born charges, by perturbation theory and finite displacements. The strengths add up to 0.0934, which is 1/ε∞ less the inverse of the static permittivity. The bands' curvatures are second differences of VASP's r²SCAN levels in the relaxed structure, at each edge and 0.05 Å⁻¹ to either side of it:

| Inverse mass (1/mₑ) | Along x | Along y | Along z |
| --- | --- | --- | --- |
| Holes | 0.110 | 0.163 | 0.178 |
| Electrons | 0.189 | 0.415 | 0.026 |

The masses are the inverses of these, and are capped at 50 electron masses. An inverse mass under 0.1 means that the level moves by under 1 meV over that step, or the wrong way, so it shows little more than that the band is flat there. The formula is averaged over 400 directions d, along each of which the inverse mass is the sum of d²/m over x, y and z. Those masses are from a run without a U that started from parallel spins, and the permittivity has its own calculation's spin order and U, so they need not be of the supercell's electronic state.

| Phonon (meV) | Strength s | Hole at 0 K (meV) | Electron at 0 K (meV) | Hole at 150 K (meV) | Electron at 150 K (meV) | Hole at 300 K (meV) | Electron at 300 K (meV) |
| --- | --- | --- | --- | --- | --- | --- | --- |
| 3.02 | 0.0004 | 0.2 | 0.2 | 0.7 | 0.7 | 1.3 | 1.2 |
| 3.11 | 0.0015 | 0.7 | 0.7 | 2.8 | 2.6 | 5.2 | 4.9 |
| 3.24 | 0.0002 | 0.1 | 0.1 | 0.3 | 0.3 | 0.6 | 0.6 |
| 3.42 | 0.0013 | 0.6 | 0.6 | 2.2 | 2.1 | 4.1 | 3.8 |
| 3.89 | 0.0086 | 4.4 | 4.1 | 14.4 | 13.4 | 26.1 | 24.2 |
| 4.60 | 0.0002 | 0.1 | 0.1 | 0.2 | 0.2 | 0.4 | 0.4 |
| 4.85 | 0.0036 | 2.0 | 1.9 | 5.4 | 5.0 | 9.4 | 8.7 |
| 5.71 | 0.0007 | 0.4 | 0.4 | 1.0 | 0.9 | 1.6 | 1.5 |
| 6.07 | 0.0002 | 0.1 | 0.1 | 0.2 | 0.2 | 0.4 | 0.4 |
| 6.18 | 0.0003 | 0.2 | 0.2 | 0.5 | 0.4 | 0.8 | 0.7 |
| 6.41 | 0.0003 | 0.2 | 0.2 | 0.4 | 0.3 | 0.6 | 0.6 |
| 6.52 | 0.0011 | 0.7 | 0.6 | 1.4 | 1.3 | 2.4 | 2.2 |
| 6.93 | 0.0023 | 1.5 | 1.4 | 3.0 | 2.8 | 5.0 | 4.6 |
| 6.97 | 0.0002 | 0.1 | 0.1 | 0.3 | 0.3 | 0.5 | 0.4 |
| 8.30 | 0.0010 | 0.7 | 0.6 | 1.2 | 1.1 | 1.9 | 1.8 |
| 9.56 | 0.0003 | 0.2 | 0.2 | 0.3 | 0.3 | 0.5 | 0.4 |
| 9.80 | 0.0001 | 0.1 | 0.1 | 0.1 | 0.1 | 0.2 | 0.2 |
| 10.10 | 0.0009 | 0.7 | 0.6 | 1.0 | 0.9 | 1.6 | 1.4 |
| 10.65 | 0.0008 | 0.6 | 0.6 | 0.9 | 0.8 | 1.4 | 1.2 |
| 10.69 | 0.0012 | 0.9 | 0.9 | 1.4 | 1.3 | 2.1 | 1.8 |
| 11.02 | 0.0024 | 1.8 | 1.7 | 2.7 | 2.4 | 4.0 | 3.6 |
| 11.35 | 0.0002 | 0.1 | 0.1 | 0.2 | 0.2 | 0.2 | 0.2 |
| 11.58 | 0.0004 | 0.3 | 0.3 | 0.4 | 0.4 | 0.6 | 0.5 |
| 11.91 | 0.0001 | 0.1 | 0.1 | 0.2 | 0.1 | 0.2 | 0.2 |
| 12.31 | 0.0004 | 0.3 | 0.3 | 0.4 | 0.3 | 0.5 | 0.5 |
| 12.65 | 0.0004 | 0.3 | 0.3 | 0.4 | 0.4 | 0.6 | 0.5 |
| 12.94 | 0.0009 | 0.7 | 0.6 | 0.9 | 0.8 | 1.3 | 1.1 |
| 13.26 | 0.0015 | 1.2 | 1.1 | 1.6 | 1.4 | 2.2 | 2.0 |
| 13.46 | 0.0010 | 0.8 | 0.7 | 1.0 | 0.9 | 1.4 | 1.2 |
| 14.07 | 0.0003 | 0.2 | 0.2 | 0.3 | 0.3 | 0.4 | 0.4 |
| 14.22 | 0.0002 | 0.2 | 0.2 | 0.2 | 0.2 | 0.3 | 0.3 |
| 14.80 | 0.0003 | 0.3 | 0.3 | 0.3 | 0.3 | 0.5 | 0.4 |
| 15.42 | 0.0003 | 0.2 | 0.2 | 0.3 | 0.3 | 0.4 | 0.4 |
| 15.90 | 0.0011 | 1.0 | 0.9 | 1.2 | 1.1 | 1.5 | 1.4 |
| 16.52 | 0.0003 | 0.3 | 0.3 | 0.3 | 0.3 | 0.4 | 0.4 |
| 17.18 | 0.0010 | 0.8 | 0.8 | 1.0 | 0.9 | 1.3 | 1.1 |
| 17.46 | 0.0026 | 2.2 | 2.1 | 2.6 | 2.4 | 3.3 | 3.0 |
| 18.35 | 0.0003 | 0.2 | 0.2 | 0.3 | 0.2 | 0.3 | 0.3 |
| 19.01 | 0.0009 | 0.8 | 0.8 | 0.9 | 0.9 | 1.2 | 1.0 |
| 19.69 | 0.0016 | 1.5 | 1.4 | 1.6 | 1.5 | 2.0 | 1.8 |
| 21.21 | 0.0014 | 1.3 | 1.2 | 1.4 | 1.3 | 1.7 | 1.5 |
| 22.74 | 0.0002 | 0.2 | 0.2 | 0.2 | 0.2 | 0.3 | 0.2 |
| 27.30 | 0.0002 | 0.2 | 0.2 | 0.2 | 0.2 | 0.2 | 0.2 |
| 28.87 | 0.0006 | 0.6 | 0.6 | 0.6 | 0.6 | 0.6 | 0.6 |
| 29.30 | 0.0010 | 1.0 | 0.9 | 1.0 | 0.9 | 1.1 | 1.0 |
| 29.83 | 0.0012 | 1.2 | 1.2 | 1.3 | 1.2 | 1.3 | 1.2 |
| 31.26 | 0.0018 | 1.9 | 1.8 | 1.9 | 1.8 | 2.0 | 1.9 |
| 32.23 | 0.0018 | 1.9 | 1.8 | 1.9 | 1.8 | 2.0 | 1.9 |
| 32.73 | 0.0024 | 2.5 | 2.4 | 2.5 | 2.4 | 2.6 | 2.4 |
| 34.10 | 0.0024 | 2.5 | 2.4 | 2.5 | 2.4 | 2.6 | 2.5 |
| 35.16 | 0.0003 | 0.3 | 0.3 | 0.3 | 0.3 | 0.3 | 0.3 |
| 37.20 | 0.0049 | 5.3 | 5.1 | 5.3 | 5.1 | 5.2 | 5.1 |
| 37.64 | 0.0014 | 1.5 | 1.4 | 1.5 | 1.4 | 1.4 | 1.4 |
| 39.77 | 0.0064 | 7.0 | 6.6 | 6.9 | 6.6 | 6.7 | 6.6 |
| 42.26 | 0.0003 | 0.4 | 0.3 | 0.3 | 0.3 | 0.3 | 0.3 |
| 44.48 | 0.0054 | 6.1 | 5.8 | 6.1 | 5.8 | 5.7 | 5.7 |
| 48.89 | 0.0003 | 0.3 | 0.3 | 0.3 | 0.3 | 0.3 | 0.3 |
| 52.41 | 0.0021 | 2.5 | 2.3 | 2.4 | 2.3 | 2.2 | 2.3 |
| 56.70 | 0.0039 | 4.6 | 4.4 | 4.6 | 4.4 | 4.2 | 4.3 |
| 58.40 | 0.0018 | 2.2 | 2.0 | 2.1 | 2.0 | 2.0 | 2.0 |
| 68.75 | 0.0042 | 5.1 | 4.9 | 5.1 | 4.9 | 4.8 | 4.8 |
| 71.04 | 0.0046 | 5.7 | 5.5 | 5.7 | 5.5 | 5.4 | 5.3 |
| 92.29 | 0.0020 | 2.6 | 2.5 | 2.6 | 2.5 | 2.6 | 2.5 |
| 107.93 | 0.0016 | 2.2 | 2.1 | 2.2 | 2.1 | 2.1 | 2.1 |
| Sum | 0.0934 | 86.9 | 82.3 | 113.8 | 106.8 | 146.7 | 137.7 |

Both edges move into the gap, so its shift is minus their sum. A band isn't parabolic over the whole sphere, so the sum is repeated with every mass halved and doubled, and the larger change is its error bar.

| T (K) | Shift of the gap (meV) | With the masses halved | Doubled | Error bar |
| --- | --- | --- | --- | --- |
| 0 | −169.1 | −138.1 | −199.2 | 31.0 |
| 150 | −220.6 | −183.9 | −247.3 | 36.8 |
| 300 | −284.4 | −247.3 | −296.3 | 37.1 |

Fröhlich's coupling constant, the sum of s e²k/2ħω averaged over directions, is 7.05 for holes and 6.73 for electrons with these masses. The carriers' calculation uses its own bands' thermally averaged masses and one effective phonon, so its constants differ.

### Thermal expansion

The supercells keep the static lattice. In the calculation of compression and biaxial strain, VASP's relaxations under pressure changed this polymorph's gap by dE/d ln V = −0.71 eV. The calculation of thermal expansion and heat capacity works to first order in the phonons' Grüneisen tensors, in the structure search's learned potential, which isn't PET-MAD. It gave the volume's expansion coefficient, in 10⁻⁶/K, as 78.8 at 100 K, 85.6 at 200 K and 87.5 at 300 K. That is joined by straight lines from zero at 0 K and integrated. This leaves out the expansion by zero-point motion, and takes the cell to swell in the shape in which it shrinks under pressure.

| T (K) | ΔV/V | Shift of the gap (meV) |
| --- | --- | --- |
| 150 | 0.00796 | −0.71 eV × 0.00796 = −5.7 |
| 300 | 0.02082 | −0.71 eV × 0.02082 = −14.9 |

### Error bars and the sum

The sampling error is the standard error over the patterns. The error from the choice of levels is the difference from the wide groups' mean shifts, of −13.9 meV at 0 K, −24.3 meV at 150 K and −50.7 meV at 300 K. The error from the amplitudes is the shift times |1/√r − 1| at 0 K, and times |1/r − 1| above.

| T (K) | Sampling (meV) | Choice of levels (meV) | Supercell's size, by the wider groups (meV) | Amplitudes (meV) | In quadrature (meV) | DFT's restoring work over the harmonic one |
| --- | --- | --- | --- | --- | --- | --- |
| 0 | 13.1 | 61.4 | not tested | 4.4 | 63.0 | 1.13 |
| 150 | 23.7 | 82.7 | not tested | 14.8 | 87.3 | 1.16 |
| 300 | 33.7 | 116.5 | not tested | 31.9 | 125.4 | 1.24 |

The parts add up as follows, and their bars in quadrature.

| T (K) | In the supercell (meV) | By longer polar waves (meV) | By expansion (meV) | In all (meV) |
| --- | --- | --- | --- | --- |
| 0 | −75 ± 63 | −169 ± 31 | 0 | −244 ± 70 |
| 150 | −107 ± 87 | −221 ± 37 | −6 | −334 ± 95 |
| 300 | −167 ± 125 | −284 ± 37 | −15 | −466 ± 131 |

Between 150 and 300 K the slope is (−466 − (−334))/150 = −0.880 meV/K. The patterns' own slopes in the supercell are −0.458, −0.480 and −0.266 meV/K, with a standard error of 0.068. The errors from the levels, the size and the amplitudes change between those temperatures by 0.225, 0.000 and 0.114 meV/K, and all four in quadrature give ±0.262 meV/K.

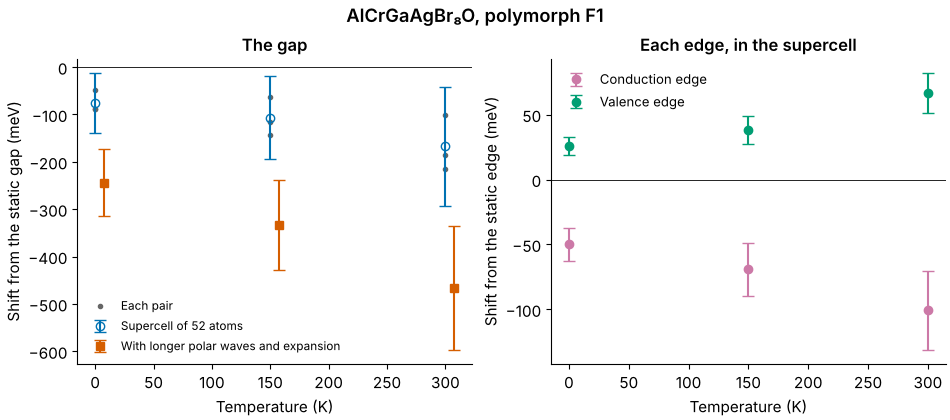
The gap's shift from its value with the atoms at rest, with its error bars (left), and each edge's shift in the main supercell, with its standard error (right). Points of one temperature are set a little apart.

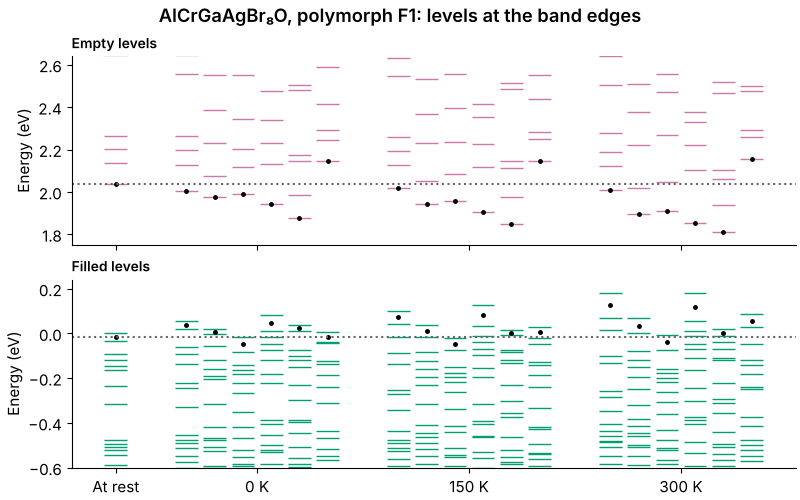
The levels at each band edge's wave vector in the main supercell, at rest and in each displaced arrangement that is used, measured from the highest filled level at rest. Black dots are the means that stand for the edges, and the dotted lines are those at rest.

### Limits

No bar covers the functional's error in the coupling, or the error of the expansion's part. Self-trapping, spin disorder and spin–orbit coupling are left out. Each edge is followed at one wave vector and in one spin, and another may pass it.

The valence edge lies among many close levels, so its outermost ones pick out whichever sites the displacements favour. Reversal doesn't cancel that, and it grows with the supercell. Its wider group moves by +12, +15 and +30 meV, which that edge's standard errors don't cover, and the error from the choice of levels is one-sided, towards a smaller shift.

2 of the supercell's 153 modes are imaginary or under 0.25 THz in the potential. They are given no amplitude, so their part of the harmonic shift is missing and no bar covers it.

The potential has no minimum at this structure, as relaxing moved its atoms by up to 0.46 Å. Its curvatures were taken at DFT's positions, where its forces reach 0.53 eV/Å, and no dynamics was run in it. It has no spins.

Fröhlich's coupling constant is 7.1 for holes and 6.7 for electrons, from the masses at the very edges and summed over all polar phonons (thermally averaged masses and one effective phonon, as used for mobility, give other values). The longer polar waves are taken only to lowest order, which no bar covers.

The longer polar waves' part is for a free electron and a free hole, and would be smaller for a bound pair. Its bar is from halving and doubling the masses. They come from a run without a U that started from parallel spins, so this state's own may lie outside that range.

The expansion by zero-point motion is left out.

Harmonic motion would pass 25 pm at 600 K, so no harmonic displacements were made above 300 K.

### Wall time and hardware

Phonons by finite displacements in PET-MAD, supercells of 52 atoms: 83 s of wall time on 16 virtual x86-64 CPUs (AMD EPYC), loading included

## Absorption with the atoms in motion, of AlCrGaAgBr8O in polymorph F1

Structure: F1-7 (P-1), 52 atoms, which stands for 50% of the polymorph's weight at 300 K; these results are for that ordering alone
Spins: parallel (Cr↑, Cr↑, Cr↑, Cr↑), held fully ordered at every temperature; U − J: Cr 2.3 eV, from the calculation of the Hubbard U

Displacing a supercell's atoms lets light drive transitions that the static crystal forbids, by momentum or by symmetry, and it shifts and smears the allowed ones. So the independent-particle spectrum of the main supercell of 52 atoms, from the calculation of the gap against temperature, is compared at rest and as displaced for 300 K. Each is VASP's, in r²SCAN+rVV10+U at the held density, on a 3×2×2 mesh of 6 distinct wave vectors, with Gaussians of 0.1 eV. It is used up to 6.06 eV, within which the empty bands cover every transition. The density comes from one wave vector and the mesh need not have the crystal's symmetry, so directions that should be alike can differ a little.

### At rest

The least gap on the mesh is 2.0586 eV. VASP printed these diagonal components:

```
  frequency dependent IMAGINARY DIELECTRIC FUNCTION (independent particle, no local field effects) density-density
     E(ev)      X         Y         Z
    1.000000    0.000000    0.000000    0.000000
    1.100000    0.000000    0.000000    0.000000
    1.200000    0.000000    0.000000    0.000000
    1.300000    0.000000    0.000000    0.000000
    1.400000    0.000000    0.000000    0.000000
    1.500000    0.000000    0.000000    0.000000
    1.600000    0.000000    0.000000    0.000000
    1.700000    0.000000    0.000000    0.000000
    1.800000    0.000004    0.000001    0.000001
    1.900000    0.000629    0.000292    0.000132
    2.000000    0.016516    0.010877    0.003779
    2.100000    0.106973    0.088274    0.026689
    2.200000    0.220814    0.237510    0.059107
    2.300000    0.220797    0.304190    0.065868
    2.400000    0.238401    0.244162    0.057441
    2.500000    0.340204    0.219973    0.049090
    2.600000    0.560795    0.221348    0.070190
    2.700000    0.689907    0.393784    0.176831
    2.800000    0.740757    0.684141    0.281741
    2.900000    0.769142    0.900960    0.253815
    3.000000    0.722254    0.853217    0.162996
    3.100000    0.840949    0.835251    0.123979
    3.200000    1.055676    0.837163    0.123446
    3.300000    1.082104    0.739966    0.179957
    3.400000    0.920428    0.526683    0.295298
    3.500000    0.751108    0.479174    0.397274
    3.600000    0.789586    0.531455    0.505155
    3.700000    0.986227    0.642685    0.530203
    3.800000    1.191704    0.816379    0.521810
    3.900000    1.318504    1.012226    0.545562
    4.000000    1.630493    1.275584    0.683353
    4.100000    1.810519    1.572927    0.832992
    4.200000    1.770529    1.772669    0.973872
    4.300000    1.798891    1.818595    1.334943
    4.400000    1.969241    1.998123    1.865298
    4.500000    2.237270    2.144279    2.399116
    4.600000    2.280485    2.154836    2.429850
    4.700000    2.184084    2.165574    2.170778
    4.800000    2.149229    2.077240    2.005186
    4.900000    2.169441    2.002821    1.906417
    5.000000    2.132302    2.048225    1.971554
    5.100000    2.086965    1.916508    2.116904
    5.200000    2.081202    1.757446    2.436734
    5.300000    1.990210    1.726463    2.485670
    5.400000    2.268691    1.787048    2.476227
    5.500000    2.526132    1.916681    2.476909
    5.600000    2.551051    1.974053    2.494301
    5.700000    2.529077    2.142649    2.467224
    5.800000    2.299132    2.248760    2.454791
    5.900000    2.033514    2.108483    2.371886
    6.000000    1.921369    2.041516    2.290464
```

### At 300 K, pattern 1, forward

The least gap on the mesh is 1.8304 eV. VASP printed these diagonal components:

```
  frequency dependent IMAGINARY DIELECTRIC FUNCTION (independent particle, no local field effects) density-density
     E(ev)      X         Y         Z
    1.000000    0.000000    0.000000    0.000000
    1.100000    0.000000    0.000000    0.000000
    1.200000    0.000000    0.000000    0.000000
    1.300000    0.000000    0.000000    0.000000
    1.400000    0.000000    0.000000    0.000000
    1.500000    0.000000    0.000000    0.000000
    1.600000    0.000039    0.000131    0.000010
    1.700000    0.001735    0.005621    0.000499
    1.800000    0.016139    0.037572    0.006290
    1.900000    0.067786    0.068132    0.028272
    2.000000    0.132327    0.091663    0.038724
    2.100000    0.162210    0.132746    0.044320
    2.200000    0.236048    0.196662    0.053532
    2.300000    0.421353    0.301731    0.070508
    2.400000    0.487149    0.432236    0.102317
    2.500000    0.570856    0.540645    0.163995
    2.600000    0.612327    0.591459    0.227247
    2.700000    0.708599    0.825258    0.226945
    2.800000    0.805942    1.000789    0.217531
    2.900000    0.858457    0.964668    0.259981
    3.000000    0.998995    1.093088    0.294812
    3.100000    1.068908    1.096488    0.339563
    3.200000    0.993441    0.878777    0.378805
    3.300000    0.827494    0.714030    0.380253
    3.400000    0.814561    0.683659    0.454433
    3.500000    0.949135    0.756223    0.619169
    3.600000    1.106133    0.862503    0.751150
    3.700000    1.238692    1.019774    0.832966
    3.800000    1.329682    1.172928    0.894284
    3.900000    1.577185    1.358024    0.994908
    4.000000    1.885338    1.527273    1.190262
    4.100000    2.062939    1.666021    1.477684
    4.200000    2.087407    1.760421    1.794832
    4.300000    2.043877    1.828469    1.842845
    4.400000    2.000496    1.909284    1.777946
    4.500000    2.137010    1.991031    1.930720
    4.600000    2.337020    2.076096    2.096913
    4.700000    2.399808    2.179738    2.200973
    4.800000    2.371127    2.295057    2.286405
    4.900000    2.330585    2.278480    2.514688
    5.000000    2.247027    2.227149    2.603476
    5.100000    2.242101    2.248550    2.461994
    5.200000    2.244921    2.317170    2.431611
    5.300000    2.359934    2.219617    2.488572
    5.400000    2.350709    2.079839    2.496867
    5.500000    2.317950    2.096143    2.482712
    5.600000    2.232173    2.211787    2.552317
    5.700000    2.244842    2.231374    2.597530
    5.800000    2.236073    2.120114    2.479744
    5.900000    2.271254    2.085795    2.384016
    6.000000    2.396770    2.150550    2.360282
```

### At 300 K, pattern 1, reversed

The least gap on the mesh is 1.8387 eV. VASP printed these diagonal components:

```
  frequency dependent IMAGINARY DIELECTRIC FUNCTION (independent particle, no local field effects) density-density
     E(ev)      X         Y         Z
    1.000000    0.000000    0.000000    0.000000
    1.100000    0.000000    0.000000    0.000000
    1.200000    0.000000    0.000000    0.000000
    1.300000    0.000000    0.000000    0.000000
    1.400000    0.000000    0.000000    0.000000
    1.500000    0.000000    0.000000    0.000000
    1.600000    0.000012    0.000067    0.000014
    1.700000    0.001102    0.003565    0.000705
    1.800000    0.023694    0.034849    0.005069
    1.900000    0.101929    0.107562    0.010179
    2.000000    0.111076    0.144958    0.024478
    2.100000    0.126204    0.163278    0.036734
    2.200000    0.235915    0.270346    0.046828
    2.300000    0.306172    0.296574    0.076669
    2.400000    0.348917    0.398749    0.086310
    2.500000    0.520654    0.522842    0.107276
    2.600000    0.561232    0.568435    0.121320
    2.700000    0.625711    0.645016    0.171704
    2.800000    0.849114    0.747461    0.216070
    2.900000    0.999470    0.634615    0.219077
    3.000000    1.056077    0.530771    0.228711
    3.100000    1.115720    0.650715    0.214011
    3.200000    0.989406    0.657911    0.214878
    3.300000    0.838883    0.554252    0.242886
    3.400000    0.808591    0.597468    0.299744
    3.500000    0.948024    0.638819    0.374618
    3.600000    1.054326    0.688066    0.495597
    3.700000    1.145650    0.915936    0.592915
    3.800000    1.268855    1.027378    0.713426
    3.900000    1.502826    1.107788    0.779437
    4.000000    1.812511    1.389858    0.907834
    4.100000    1.931674    1.889069    1.106918
    4.200000    2.035453    2.180417    1.295487
    4.300000    2.240171    2.176225    1.664961
    4.400000    2.382396    2.018874    1.948101
    4.500000    2.260241    1.923299    2.052534
    4.600000    2.254523    1.957818    2.081300
    4.700000    2.278395    1.988014    1.951686
    4.800000    2.297926    1.985035    1.849645
    4.900000    2.379281    1.991511    1.892449
    5.000000    2.329433    2.006422    2.002154
    5.100000    2.360012    1.935861    2.092244
    5.200000    2.496487    1.876927    2.169615
    5.300000    2.438026    1.945486    2.364472
    5.400000    2.336282    2.037821    2.456347
    5.500000    2.356454    2.110139    2.460083
    5.600000    2.538042    2.130165    2.541258
    5.700000    2.578314    2.116676    2.525803
    5.800000    2.403340    2.050986    2.415888
    5.900000    2.271972    1.954416    2.325638
    6.000000    2.149138    1.917105    2.243597
```

### At 300 K, pattern 2, forward

The least gap on the mesh is 1.9209 eV. VASP printed these diagonal components:

```
  frequency dependent IMAGINARY DIELECTRIC FUNCTION (independent particle, no local field effects) density-density
     E(ev)      X         Y         Z
    1.000000    0.000000    0.000000    0.000000
    1.100000    0.000000    0.000000    0.000000
    1.200000    0.000000    0.000000    0.000000
    1.300000    0.000000    0.000000    0.000000
    1.400000    0.000000    0.000000    0.000000
    1.500000    0.000000    0.000000    0.000000
    1.600000    0.000000    0.000000    0.000000
    1.700000    0.000050    0.000042    0.000016
    1.800000    0.002245    0.001804    0.000698
    1.900000    0.019241    0.014843    0.005825
    2.000000    0.080633    0.067321    0.021807
    2.100000    0.205464    0.174763    0.048700
    2.200000    0.228364    0.192455    0.053313
    2.300000    0.197810    0.172989    0.054052
    2.400000    0.223271    0.195813    0.064421
    2.500000    0.366928    0.341388    0.105816
    2.600000    0.496138    0.440922    0.128768
    2.700000    0.497951    0.532510    0.126678
    2.800000    0.582367    0.624069    0.159579
    2.900000    0.675305    0.610721    0.201848
    3.000000    0.765602    0.602015    0.242475
    3.100000    0.811609    0.584438    0.245770
    3.200000    0.825603    0.644269    0.254986
    3.300000    0.804902    0.642024    0.237093
    3.400000    0.831107    0.563483    0.277073
    3.500000    0.903876    0.515993    0.390635
    3.600000    1.006040    0.576838    0.473288
    3.700000    1.094350    0.702265    0.575629
    3.800000    1.231552    0.837935    0.749832
    3.900000    1.344144    1.006795    0.842851
    4.000000    1.520606    1.291057    0.951250
    4.100000    1.675042    1.501035    1.097627
    4.200000    1.861331    1.627861    1.282969
    4.300000    2.033589    1.822141    1.597233
    4.400000    2.135758    1.921833    1.813897
    4.500000    2.232250    2.073630    2.041884
    4.600000    2.309191    2.321410    2.346092
    4.700000    2.359733    2.315850    2.494128
    4.800000    2.421811    2.148678    2.518793
    4.900000    2.516681    2.167591    2.582383
    5.000000    2.601893    2.217787    2.641614
    5.100000    2.597075    2.136641    2.522335
    5.200000    2.562405    2.057986    2.473135
    5.300000    2.433486    1.941685    2.375002
    5.400000    2.316056    1.857704    2.365868
    5.500000    2.216130    1.870567    2.385050
    5.600000    2.126463    2.019430    2.385229
    5.700000    2.127806    2.132238    2.433861
    5.800000    2.095003    2.127643    2.372249
    5.900000    1.985527    2.087856    2.309883
    6.000000    1.897988    2.043757    2.264405
```

### At 300 K, pattern 2, reversed

The least gap on the mesh is 1.6773 eV. VASP printed these diagonal components:

```
  frequency dependent IMAGINARY DIELECTRIC FUNCTION (independent particle, no local field effects) density-density
     E(ev)      X         Y         Z
    1.000000    0.000000    0.000000    0.000000
    1.100000    0.000000    0.000000    0.000000
    1.200000    0.000000    0.000000    0.000000
    1.300000    0.000000    0.000000    0.000000
    1.400000    0.000008    0.000001    0.000000
    1.500000    0.000834    0.000053    0.000012
    1.600000    0.012317    0.000976    0.000280
    1.700000    0.036249    0.010023    0.003567
    1.800000    0.085760    0.066210    0.018672
    1.900000    0.137442    0.149902    0.029698
    2.000000    0.135370    0.151424    0.031807
    2.100000    0.181058    0.186199    0.056829
    2.200000    0.291350    0.346245    0.098261
    2.300000    0.436803    0.407987    0.117487
    2.400000    0.562671    0.546253    0.129232
    2.500000    0.609011    0.571783    0.142190
    2.600000    0.809771    0.545261    0.198853
    2.700000    0.969752    0.632033    0.321967
    2.800000    0.953580    0.866663    0.265593
    2.900000    1.076743    1.223376    0.232100
    3.000000    1.125272    1.230914    0.294214
    3.100000    0.997313    1.000981    0.364786
    3.200000    0.956238    0.873941    0.393109
    3.300000    1.064485    0.989016    0.487388
    3.400000    1.132754    1.021940    0.549886
    3.500000    1.151675    0.907351    0.631062
    3.600000    1.220827    0.908277    0.825798
    3.700000    1.315088    1.012170    0.932447
    3.800000    1.557586    1.195522    1.088016
    3.900000    1.682883    1.468374    1.250505
    4.000000    1.791138    1.700428    1.321580
    4.100000    2.009279    1.958753    1.686109
    4.200000    1.971268    1.981038    1.952076
    4.300000    1.953968    1.803504    1.862714
    4.400000    2.014376    1.769437    1.893617
    4.500000    2.117937    1.886911    2.106323
    4.600000    2.254596    1.983903    2.123691
    4.700000    2.196592    1.956134    2.095669
    4.800000    2.145580    2.001782    2.008276
    4.900000    2.239311    2.120083    2.074876
    5.000000    2.404174    2.179515    2.171509
    5.100000    2.470670    2.217006    2.297742
    5.200000    2.444673    2.155977    2.501437
    5.300000    2.553161    2.214921    2.498434
    5.400000    2.573072    2.218710    2.411775
    5.500000    2.546433    2.151642    2.364841
    5.600000    2.559563    2.165354    2.310624
    5.700000    2.532609    2.310944    2.295552
    5.800000    2.552410    2.441612    2.342771
    5.900000    2.640981    2.375443    2.439617
    6.000000    2.736707    2.268956    2.488918
```

### The onset and the weight

VASP's data file has the same curves more finely. Averaged over the three directions, over steps of 0.02 eV, and over each pair of arrangements, they are:

```
E (eV), at rest, pattern 1, pattern 2
1.48 0.0000 0.0000 0.0001
1.50 0.0000 0.0000 0.0002
1.52 0.0000 0.0000 0.0003
1.54 0.0000 0.0000 0.0006
1.56 0.0000 0.0000 0.0010
1.58 0.0000 0.0000 0.0015
1.60 0.0000 0.0000 0.0023
1.62 0.0000 0.0001 0.0032
1.64 0.0000 0.0003 0.0042
1.66 0.0000 0.0006 0.0053
1.68 0.0000 0.0012 0.0067
1.70 0.0000 0.0022 0.0084
1.72 0.0000 0.0039 0.0106
1.74 0.0000 0.0065 0.0137
1.76 0.0000 0.0100 0.0178
1.78 0.0000 0.0147 0.0231
1.80 0.0000 0.0207 0.0293
1.82 0.0000 0.0279 0.0361
1.84 0.0000 0.0361 0.0429
1.86 0.0000 0.0452 0.0493
1.88 0.0002 0.0547 0.0549
1.90 0.0004 0.0639 0.0594
1.92 0.0008 0.0722 0.0631
1.94 0.0017 0.0791 0.0665
1.96 0.0033 0.0842 0.0701
1.98 0.0061 0.0879 0.0749
2.00 0.0105 0.0905 0.0815
2.02 0.0173 0.0928 0.0904
2.04 0.0268 0.0955 0.1014
2.06 0.0395 0.0991 0.1142
2.08 0.0554 0.1042 0.1280
2.10 0.0741 0.1110 0.1422
2.12 0.0948 0.1199 0.1560
2.14 0.1162 0.1307 0.1691
2.16 0.1371 0.1434 0.1812
2.18 0.1561 0.1578 0.1921
2.20 0.1722 0.1732 0.2016
2.22 0.1847 0.1892 0.2093
2.24 0.1931 0.2049 0.2154
2.26 0.1976 0.2198 0.2205
2.28 0.1986 0.2333 0.2254
2.30 0.1968 0.2454 0.2313
2.32 0.1932 0.2566 0.2390
2.34 0.1886 0.2677 0.2488
2.36 0.1844 0.2796 0.2605
2.38 0.1813 0.2933 0.2734
2.40 0.1801 0.3094 0.2870
2.42 0.1812 0.3278 0.3007
2.44 0.1843 0.3478 0.3144
2.46 0.1892 0.3681 0.3282
2.48 0.1955 0.3873 0.3420
2.50 0.2032 0.4042 0.3562
2.52 0.2131 0.4177 0.3709
2.54 0.2257 0.4277 0.3863
2.56 0.2418 0.4350 0.4025
2.58 0.2615 0.4408 0.4194
2.60 0.2842 0.4472 0.4366
2.62 0.3095 0.4561 0.4538
2.64 0.3362 0.4691 0.4703
2.66 0.3639 0.4867 0.4859
2.68 0.3919 0.5088 0.5003
2.70 0.4202 0.5340 0.5134
2.72 0.4490 0.5603 0.5254
2.74 0.4786 0.5857 0.5368
2.76 0.5088 0.6082 0.5484
2.78 0.5392 0.6262 0.5610
2.80 0.5687 0.6392 0.5755
2.82 0.5955 0.6473 0.5920
2.84 0.6176 0.6515 0.6106
2.86 0.6331 0.6532 0.6305
2.88 0.6410 0.6543 0.6507
2.90 0.6409 0.6562 0.6699
2.92 0.6336 0.6601 0.6866
2.94 0.6212 0.6666 0.6996
2.96 0.6061 0.6758 0.7080
2.98 0.5914 0.6874 0.7113
3.00 0.5798 0.7004 0.7098
3.02 0.5734 0.7140 0.7043
3.04 0.5730 0.7267 0.6960
3.06 0.5782 0.7373 0.6863
3.08 0.5878 0.7446 0.6765
3.10 0.6001 0.7472 0.6676
3.12 0.6140 0.7446 0.6603
3.14 0.6286 0.7365 0.6553
3.16 0.6436 0.7233 0.6531
3.18 0.6584 0.7058 0.6540
3.20 0.6719 0.6854 0.6582
3.22 0.6822 0.6638 0.6653
3.24 0.6874 0.6424 0.6745
3.26 0.6864 0.6227 0.6847
3.28 0.6793 0.6060 0.6949
3.30 0.6671 0.5933 0.7041
3.32 0.6515 0.5854 0.7118
3.34 0.6340 0.5831 0.7179
3.36 0.6158 0.5866 0.7227
3.38 0.5978 0.5958 0.7263
3.40 0.5809 0.6100 0.7294
3.42 0.5660 0.6281 0.7320
3.44 0.5540 0.6488 0.7347
3.46 0.5458 0.6706 0.7381
3.48 0.5420 0.6927 0.7430
3.50 0.5428 0.7143 0.7503
3.52 0.5481 0.7355 0.7609
3.54 0.5577 0.7568 0.7753
3.56 0.5714 0.7787 0.7931
3.58 0.5887 0.8018 0.8136
3.60 0.6088 0.8264 0.8352
3.62 0.6307 0.8524 0.8565
3.64 0.6532 0.8794 0.8769
3.66 0.6755 0.9064 0.8965
3.68 0.6975 0.9327 0.9165
3.70 0.7198 0.9575 0.9389
3.72 0.7429 0.9808 0.9653
3.74 0.7674 1.0028 0.9965
3.76 0.7929 1.0241 1.0321
3.78 0.8186 1.0455 1.0706
3.80 0.8432 1.0679 1.1100
3.82 0.8658 1.0921 1.1478
3.84 0.8867 1.1188 1.1826
3.86 0.9075 1.1487 1.2134
3.88 0.9307 1.1825 1.2407
3.90 0.9592 1.2203 1.2659
3.92 0.9949 1.2620 1.2911
3.94 1.0383 1.3070 1.3186
3.96 1.0881 1.3543 1.3503
3.98 1.1418 1.4030 1.3874
4.00 1.1964 1.4522 1.4296
4.02 1.2488 1.5013 1.4757
4.04 1.2969 1.5500 1.5235
4.06 1.3392 1.5980 1.5706
4.08 1.3753 1.6445 1.6148
4.10 1.4052 1.6889 1.6543
4.12 1.4297 1.7301 1.6885
4.14 1.4504 1.7677 1.7174
4.16 1.4689 1.8014 1.7415
4.18 1.4868 1.8316 1.7619
4.20 1.5058 1.8589 1.7793
4.22 1.5271 1.8840 1.7945
4.24 1.5516 1.9075 1.8082
4.26 1.5800 1.9293 1.8209
4.28 1.6129 1.9489 1.8332
4.30 1.6512 1.9659 1.8456
4.32 1.6955 1.9796 1.8586
4.34 1.7468 1.9899 1.8726
4.36 1.8056 1.9971 1.8881
4.38 1.8719 2.0022 1.9053
4.40 1.9444 2.0062 1.9250
4.42 2.0201 2.0104 1.9480
4.44 2.0943 2.0162 1.9749
4.46 2.1617 2.0243 2.0058
4.48 2.2176 2.0353 2.0401
4.50 2.2593 2.0493 2.0765
4.52 2.2862 2.0656 2.1130
4.54 2.3000 2.0834 2.1475
4.56 2.3033 2.1015 2.1781
4.58 2.2988 2.1187 2.2034
4.60 2.2881 2.1338 2.2228
4.62 2.2719 2.1460 2.2360
4.64 2.2510 2.1550 2.2433
4.66 2.2264 2.1610 2.2452
4.68 2.1998 2.1645 2.2425
4.70 2.1736 2.1664 2.2362
4.72 2.1494 2.1675 2.2278
4.74 2.1281 2.1687 2.2189
4.76 2.1096 2.1710 2.2115
4.78 2.0929 2.1749 2.2073
4.80 2.0773 2.1810 2.2078
4.82 2.0623 2.1894 2.2138
4.84 2.0486 2.1996 2.2252
4.86 2.0373 2.2108 2.2415
4.88 2.0296 2.2217 2.2615
4.90 2.0265 2.2310 2.2835
4.92 2.0282 2.2378 2.3059
4.94 2.0336 2.2415 2.3269
4.96 2.0408 2.2421 2.3451
4.98 2.0472 2.2400 2.3593
5.00 2.0504 2.2359 2.3692
5.02 2.0494 2.2310 2.3747
5.04 2.0449 2.2264 2.3768
5.06 2.0395 2.2232 2.3765
5.08 2.0371 2.2222 2.3751
5.10 2.0406 2.2236 2.3736
5.12 2.0506 2.2271 2.3724
5.14 2.0651 2.2324 2.3713
5.16 2.0795 2.2391 2.3702
5.18 2.0892 2.2471 2.3684
5.20 2.0913 2.2562 2.3659
5.22 2.0862 2.2663 2.3623
5.24 2.0771 2.2770 2.3576
5.26 2.0684 2.2873 2.3516
5.28 2.0646 2.2962 2.3444
5.30 2.0680 2.3025 2.3361
5.32 2.0790 2.3056 2.3271
5.34 2.0969 2.3054 2.3179
5.36 2.1201 2.3024 2.3086
5.38 2.1473 2.2979 2.2995
5.40 2.1774 2.2930 2.2906
5.42 2.2088 2.2893 2.2818
5.44 2.2395 2.2880 2.2735
5.46 2.2671 2.2898 2.2661
5.48 2.2896 2.2952 2.2601
5.50 2.3062 2.3041 2.2559
5.52 2.3172 2.3157 2.2534
5.54 2.3242 2.3289 2.2527
5.56 2.3291 2.3427 2.2536
5.58 2.3339 2.3558 2.2564
5.60 2.3399 2.3675 2.2613
5.62 2.3476 2.3772 2.2682
5.64 2.3567 2.3843 2.2770
5.66 2.3660 2.3881 2.2869
5.68 2.3741 2.3876 2.2967
5.70 2.3794 2.3821 2.3054
5.72 2.3807 2.3708 2.3122
5.74 2.3772 2.3540 2.3169
5.76 2.3684 2.3327 2.3199
5.78 2.3541 2.3088 2.3214
5.80 2.3339 2.2845 2.3219
5.82 2.3078 2.2621 2.3214
5.84 2.2766 2.2436 2.3197
5.86 2.2419 2.2298 2.3166
5.88 2.2059 2.2208 2.3122
5.90 2.1716 2.2157 2.3065
5.92 2.1417 2.2129 2.3003
5.94 2.1181 2.2110 2.2944
5.96 2.1014 2.2088 2.2894
5.98 2.0908 2.2060 2.2857
6.00 2.0846 2.2030 2.2835
6.02 2.0805 2.2006 2.2827
```

Each is summed from zero, a row standing for 0.01 eV on either side, and the table gives the photon energy by which the area reaches each value. Areas are used since the mesh leaves spikes in the curve itself.

| Area under ε₂ from zero (eV) | Reached at rest by (eV) | At 300 K, pattern 1 (eV) | At 300 K, pattern 2 (eV) | Shift (meV) |
| --- | --- | --- | --- | --- |
| 0.01 | 2.158 | 1.964 | 1.950 | −201 ± 7 |
| 0.03 | 2.271 | 2.156 | 2.135 | −125 ± 11 |
| 0.1 | 2.611 | 2.444 | 2.435 | −172 ± 4 |
| 0.3 | 2.992 | 2.844 | 2.861 | −139 ± 9 |
| 1 | 3.992 | 3.795 | 3.789 | −200 ± 3 |
| 3 | 5.045 | 4.880 | 4.879 | −166 ± 1 |

The area in each window, in eV, shows how the motion changes the absorption there.

| Window (eV) | At rest | At 300 K |
| --- | --- | --- |
| 1.5 to 2.0 | 0.0004 | 0.0134 ± 0.0003 |
| 2.0 to 2.5 | 0.0729 | 0.1080 ± 0.0001 |
| 2.5 to 3.0 | 0.2313 | 0.2783 ± 0.0047 |
| 3.0 to 3.5 | 0.3076 | 0.3412 ± 0.0072 |
| 3.5 to 4.0 | 0.3980 | 0.5185 ± 0.0040 |
| 4.0 to 4.5 | 0.8243 | 0.9122 ± 0.0162 |
| 4.5 to 5.0 | 1.0733 | 1.1024 ± 0.0161 |
| 5.0 to 5.5 | 1.0551 | 1.1511 ± 0.0172 |
| 5.5 to 6.0 | 1.1427 | 1.1486 ± 0.0023 |

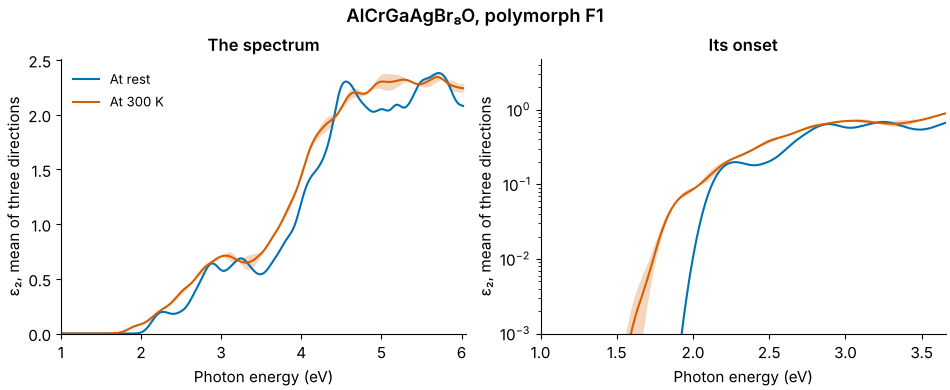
The imaginary part of the permittivity in a supercell of 52 atoms, at rest and displaced as at 300 K, on a linear and a logarithmic scale. The shading spans the two pairs of arrangements. Both curves have the same Gaussian smearing of 0.1 eV.

### Limits

The mesh's least gap at rest is 2.06 eV, against 2.04 eV at the wave vectors where the gap's shift is followed. A mesh this coarse can leave false peaks in either curve, and no finer one was tried.

The smallest areas can follow the smearing's tail and each arrangement's outermost levels, whose least gaps on the mesh are 1.83, 1.84, 1.92 and 1.68 eV. Those depend on the supercell's size, so these shifts aren't the gap's.

Electrons and holes don't interact, the gap is that of r²SCAN+rVV10+U, and spin–orbit coupling, thermal expansion and polar waves longer than the supercell are left out.

The bars are half the difference between two pairs of arrangements, and at least one in the last digit. They cover sampling alone, and two pairs can agree by chance.

The displacements are those of PET-MAD's harmonic phonons, and DFT's restoring work on them is 1.24 times the harmonic one.

### Wall time and hardware

